# Simulated properties of Yb8Sm4Eu15, polymorph F3 (part 1 of 3)

Yb8Sm4Eu15 is treated as an alloy, with no charges. A structure search gave the polymorphs and their orderings their names. “The learned potential” is the interatomic potential of that search. Our DFT code, like VASP, is a plane-wave DFT code. These logs supplement a report on the compound, whose other calculations supply the inputs that aren't derived here.

F3-333, an ordering of polymorph F3, as calculated in r²SCAN+rVV10 with no U, in fractional coordinates:
P1; a 12.844, b 13.028, c 14.246, α 75.3, β 85.6, γ 73.7
Yb 0.999 0.000 0.999
Yb 0.781 0.111 0.223
Yb 0.704 0.148 0.964
Yb 0.665 0.667 0.332
Yb 0.444 0.779 0.554
Yb 0.685 0.908 0.647
Yb 0.925 0.037 0.741
Yb 0.222 0.891 0.776
Yb 0.204 0.647 0.463
Yb 0.575 0.463 0.760
Yb 0.426 0.536 0.241
Yb 0.758 0.871 0.907
Yb 0.389 0.056 0.610
Yb 0.650 0.426 0.020
Yb 0.165 0.166 0.834
Yb 0.148 0.926 0.516
Sm 0.462 0.020 0.870
Sm 0.353 0.574 0.981
Sm 0.186 0.407 0.149
Sm 0.316 0.091 0.352
Sm 0.484 0.258 0.186
Sm 0.630 0.185 0.704
Sm 0.518 0.742 0.813
Sm 0.408 0.297 0.927
Eu 0.833 0.834 0.166
Eu 0.241 0.130 0.092
Eu 0.537 0.980 0.129
Eu 0.945 0.276 0.056
Eu 0.075 0.962 0.257
Eu 0.592 0.704 0.073
Eu 0.741 0.630 0.591
Eu 0.037 0.482 0.631
Eu 0.112 0.444 0.890
Eu 0.056 0.723 0.943
Eu 0.853 0.075 0.482
Eu 0.815 0.593 0.850
Eu 0.982 0.760 0.684
Eu 0.093 0.203 0.575
Eu 0.962 0.518 0.371
Eu 0.889 0.555 0.111
Eu 0.369 0.814 0.295
Eu 0.130 0.685 0.203
Eu 0.333 0.332 0.668
Eu 0.557 0.221 0.446
Eu 0.723 0.388 0.280
Eu 0.796 0.351 0.539
Eu 0.613 0.944 0.387
Eu 0.908 0.798 0.425
Eu 0.871 0.314 0.797
Eu 0.500 0.499 0.500
Eu 0.278 0.612 0.722
Eu 0.295 0.853 0.036
Eu 0.261 0.368 0.408
Eu 0.020 0.239 0.315
Yb has 13 or 14 neighbours at 3.73–4.39 Å (uncounted ones from 4.35); Sm has 14 neighbours at 3.75–4.38 Å; Eu has 13 or 14 neighbours at 3.73–4.39 Å (uncounted ones from 4.38).

F3-596, an ordering of polymorph F3, as calculated in r²SCAN+rVV10 with no U, in fractional coordinates:
P1; a 12.844, b 13.028, c 14.246, α 75.3, β 85.6, γ 73.7
Yb 0.241 0.130 0.092
Yb 0.945 0.276 0.056
Yb 0.704 0.148 0.964
Yb 0.741 0.630 0.591
Yb 0.462 0.020 0.870
Yb 0.853 0.075 0.482
Yb 0.925 0.037 0.741
Yb 0.982 0.760 0.684
Yb 0.353 0.574 0.981
Yb 0.426 0.536 0.241
Yb 0.723 0.388 0.280
Yb 0.389 0.056 0.610
Yb 0.871 0.314 0.797
Yb 0.650 0.426 0.020
Yb 0.278 0.612 0.722
Yb 0.020 0.239 0.315
Sm 0.222 0.891 0.776
Sm 0.333 0.332 0.668
Sm 0.316 0.091 0.352
Sm 0.484 0.258 0.186
Sm 0.500 0.499 0.500
Sm 0.408 0.297 0.927
Sm 0.261 0.368 0.408
Sm 0.148 0.926 0.516
Eu 0.833 0.834 0.166
Eu 0.537 0.980 0.129
Eu 0.999 0.000 0.999
Eu 0.781 0.111 0.223
Eu 0.075 0.962 0.257
Eu 0.592 0.704 0.073
Eu 0.037 0.482 0.631
Eu 0.112 0.444 0.890
Eu 0.665 0.667 0.332
Eu 0.444 0.779 0.554
Eu 0.056 0.723 0.943
Eu 0.685 0.908 0.647
Eu 0.815 0.593 0.850
Eu 0.204 0.647 0.463
Eu 0.575 0.463 0.760
Eu 0.093 0.203 0.575
Eu 0.962 0.518 0.371
Eu 0.889 0.555 0.111
Eu 0.369 0.814 0.295
Eu 0.130 0.685 0.203
Eu 0.557 0.221 0.446
Eu 0.186 0.407 0.149
Eu 0.796 0.351 0.539
Eu 0.613 0.944 0.387
Eu 0.908 0.798 0.425
Eu 0.758 0.871 0.907
Eu 0.630 0.185 0.704
Eu 0.295 0.853 0.036
Eu 0.518 0.742 0.813
Eu 0.165 0.166 0.834
Yb has 13 or 14 neighbours at 3.74–4.39 Å (uncounted ones from 4.37); Sm has 13 or 14 neighbours at 3.75–4.38 Å (uncounted ones from 4.38); Eu has 13 or 14 neighbours at 3.73–4.39 Å (uncounted ones from 4.37).

F3-866, an ordering of polymorph F3, as calculated in r²SCAN+rVV10 with no U, in fractional coordinates:
P1; a 12.844, b 13.028, c 14.246, α 75.3, β 85.6, γ 73.7
Yb 0.075 0.962 0.257
Yb 0.462 0.020 0.870
Yb 0.056 0.723 0.943
Yb 0.222 0.891 0.776
Yb 0.575 0.463 0.760
Yb 0.962 0.518 0.371
Yb 0.130 0.685 0.203
Yb 0.316 0.091 0.352
Yb 0.426 0.536 0.241
Yb 0.613 0.944 0.387
Yb 0.908 0.798 0.425
Yb 0.758 0.871 0.907
Yb 0.650 0.426 0.020
Yb 0.295 0.853 0.036
Yb 0.408 0.297 0.927
Yb 0.148 0.926 0.516
Sm 0.592 0.704 0.073
Sm 0.741 0.630 0.591
Sm 0.037 0.482 0.631
Sm 0.665 0.667 0.332
Sm 0.853 0.075 0.482
Sm 0.369 0.814 0.295
Sm 0.333 0.332 0.668
Sm 0.500 0.499 0.500
Eu 0.833 0.834 0.166
Eu 0.241 0.130 0.092
Eu 0.537 0.980 0.129
Eu 0.999 0.000 0.999
Eu 0.945 0.276 0.056
Eu 0.781 0.111 0.223
Eu 0.704 0.148 0.964
Eu 0.112 0.444 0.890
Eu 0.444 0.779 0.554
Eu 0.685 0.908 0.647
Eu 0.815 0.593 0.850
Eu 0.925 0.037 0.741
Eu 0.204 0.647 0.463
Eu 0.982 0.760 0.684
Eu 0.093 0.203 0.575
Eu 0.889 0.555 0.111
Eu 0.557 0.221 0.446
Eu 0.353 0.574 0.981
Eu 0.186 0.407 0.149
Eu 0.723 0.388 0.280
Eu 0.796 0.351 0.539
Eu 0.484 0.258 0.186
Eu 0.389 0.056 0.610
Eu 0.871 0.314 0.797
Eu 0.630 0.185 0.704
Eu 0.278 0.612 0.722
Eu 0.518 0.742 0.813
Eu 0.261 0.368 0.408
Eu 0.165 0.166 0.834
Eu 0.020 0.239 0.315
Yb has 13 or 14 neighbours at 3.73–4.39 Å (uncounted ones from 4.35); Sm has 13 or 14 neighbours at 3.74–4.38 Å (uncounted ones from 4.39); Eu has 13 or 14 neighbours at 3.73–4.39 Å (uncounted ones from 4.38).

A calculation below may use another cell or other axes, or relax the structure again.

## Magnetism of Yb8Sm4Eu15, polymorph F3

The report has this polymorph's magnetic study, which fixed its Hubbard U as follows.

Our DFT code, linear response in r²SCAN+U, polymorph F3, in a first state, with U in = Eu 4.0 eV, Sm 4.0 eV, cell repeated 1×1×1
Crystal: 54 atoms, lattice volume = 2197.512 Å³
The response gave no U.

Our DFT code, linear response in r²SCAN+U, polymorph F3, in the lowest state of that study, with U in = Eu 4.0 eV, Sm 4.0 eV, cell repeated 1×1×1
Crystal: 54 atoms, lattice volume = 2197.512 Å³
The response gave no U.

U by element, polymorph F3. The U used comes from the state before the last search, as the mean over that element's sites, and the last column is how far it moves when recalculated in that search's lowest state
element  U used (eV)  from                           change (eV)
Eu       4.0          not calculated: a trial value  0.12
Sm       4.0          not calculated: a trial value  -0.38

## Vibrations at the zone centre, in DFT: polymorph F3 of Yb8Sm4Eu15

Polymorph F3 of Yb8Sm4Eu15 has several orderings, and each that is calculated stands for those nearest to it. At 300 K, ordering F3-333 (P1) stands for 64%, ordering F3-596 (P1) stands for 23% and ordering F3-866 (P1) stands for 12% of the polymorph. Orderings that stand for the other 1% weren't taken further.

### Ordering F3-333 (P1)

#### The relaxed cell

A calculation with spin can converge on a state that isn't the lowest. With a U, here 4 eV on Eu, several fillings of a partly filled shell can each be self-consistent too. So a single point in r²SCAN+rVV10+U came before the relaxation, on a coarse k-mesh and with scf.lower_state_search set to standard. At that setting our DFT code can try other magnetic orders of the same cell and keep a lower one. It doesn't always try any, and no setting proves that a state is the lowest.

That run ended at an energy of -541682.9177 eV, with a net moment of 210.31 μB in its cell. The relaxed cell has a net moment of 207.93 μB, with opposed moments (29 Eu up, 1 Eu down).

Frequencies are curvatures of the energy at its minimum, and a low one moves a lot with a small error in the structure. So the cell and the atoms were relaxed again with the settings that give the forces: r²SCAN+rVV10 with a Hubbard U of 4 eV on Eu in our DFT code, with projector-augmented waves up to 500 eV and a mesh of 3×3×3 k-points through Γ. All the runs here are without spin–orbit coupling. Our DFT code's steps follow, between which the energy can also shift slightly as the basis follows the cell. The aim was forces under 0.004 eV/Å and stresses under 0.01 GPa.

| Step | Energy above the lowest (meV/atom) | Largest force component (eV/Å) | Pressure (GPa) |
| --- | --- | --- | --- |
| 1 | 19.378 | 0.5151 | -0.869 |
| 2 | 3.040 | 0.1352 | -0.327 |
| 3 | 0.360 | 0.0687 | 0.068 |
| 4 | 0.097 | 0.0189 | 0.029 |
| 5 | 0.018 | 0.0132 | -0.003 |
| 6 | 0.011 | 0.0194 | -0.003 |
| 7 | 0.000 | 0.0084 | 0.004 |
| 8 | 0.000 | 0.0026 | 0.000 |
| 9 | 0.492 | 0.0026 | -0.013 |
| 10 | 0.482 | 0.0014 | 0.000 |
| 11 | 0.490 | 0.0014 | 0.000 |

The volume went from 40.978 to 39.107 Å³ per atom. The total energy at rest is -10031.1832 eV per atom, which compares only with runs of the same build and settings and the same U. The space group is P1 and the point group 1. The primitive cell that it returned, averaged over that symmetry, has these vectors, as rows in Å. They fix the Cartesian axes x, y and z of every tensor below:

```
12.6627   0.0199   0.0527
 3.6269  12.3088  -0.0024
 1.1357   3.3785  13.5552
```

| Atom | Fractional coordinates in the primitive cell | Moment (μB) |
| --- | --- | --- |
| Eu1 | 0.83548 0.83170 0.16068 | 7.21 |
| Eu2 | 0.24583 0.13069 0.09102 | 7.14 |
| Eu3 | 0.53830 0.98538 0.12444 | 7.15 |
| Eu4 | 0.94249 0.27356 0.05769 | 7.16 |
| Eu5 | 0.07203 0.96150 0.25510 | 7.19 |
| Eu6 | 0.59354 0.70023 0.06607 | 7.16 |
| Eu7 | 0.72768 0.63426 0.59405 | 7.19 |
| Eu8 | 0.03407 0.48315 0.63645 | 7.29 |
| Eu9 | 0.12217 0.43748 0.89719 | 7.20 |
| Eu10 | 0.06326 0.72568 0.93917 | 7.21 |
| Eu11 | 0.85192 0.07024 0.48373 | 7.16 |
| Eu12 | 0.80692 0.59958 0.85106 | 7.20 |
| Eu13 | 0.98124 0.76922 0.68133 | 7.17 |
| Eu14 | 0.09545 0.19928 0.57622 | 7.11 |
| Eu15 | 0.96070 0.51759 0.37009 | 7.19 |
| Eu16 | 0.89841 0.55297 0.10829 | 7.23 |
| Eu17 | 0.37086 0.81819 0.29559 | 7.19 |
| Eu18 | 0.13629 0.68172 0.19854 | 7.17 |
| Eu19 | 0.33869 0.32762 0.67609 | 7.15 |
| Eu20 | 0.55797 0.21698 0.45072 | 7.16 |
| Eu21 | 0.72006 0.38660 0.27519 | 7.19 |
| Eu22 | 0.79158 0.34992 0.54419 | 7.23 |
| Eu23 | 0.60529 0.94477 0.39038 | 7.11 |
| Eu24 | 0.90248 0.79304 0.42417 | 7.21 |
| Eu25 | 0.86756 0.31022 0.80312 | 7.16 |
| Eu26 | 0.49779 0.50606 0.50407 | 7.15 |
| Eu27 | 0.28092 0.61400 0.72548 | 7.17 |
| Eu28 | 0.29519 0.85356 0.02509 | 7.18 |
| Eu29 | 0.26482 0.37353 0.40672 | -7.18 |
| Eu30 | 0.02226 0.23894 0.31328 | 7.15 |
| Yb1 | 0.99215 0.00592 0.99115 | -0.08 |
| Yb2 | 0.76807 0.11212 0.21545 | -0.04 |
| Yb3 | 0.70127 0.14838 0.96290 | -0.06 |
| Yb4 | 0.66446 0.66663 0.33038 | 0.01 |
| Yb5 | 0.43640 0.78868 0.55738 | -0.12 |
| Yb6 | 0.67206 0.91158 0.65810 | -0.08 |
| Yb7 | 0.92364 0.04005 0.74257 | -0.12 |
| Yb8 | 0.22177 0.89771 0.76789 | -0.09 |
| Yb9 | 0.20299 0.65442 0.46335 | -0.07 |
| Yb10 | 0.56987 0.45930 0.77078 | -0.09 |
| Yb11 | 0.42688 0.53490 0.23765 | -0.07 |
| Yb12 | 0.75491 0.88506 0.89966 | -0.09 |
| Yb13 | 0.38872 0.05165 0.61287 | -0.11 |
| Yb14 | 0.64461 0.41600 0.01816 | -0.07 |
| Yb15 | 0.17203 0.15710 0.83507 | -0.09 |
| Yb16 | 0.15696 0.92961 0.51291 | -0.13 |
| Sm1 | 0.46571 0.01681 0.85885 | -0.04 |
| Sm2 | 0.36721 0.55379 0.98798 | -0.12 |
| Sm3 | 0.20533 0.39909 0.15242 | -0.21 |
| Sm4 | 0.31789 0.10149 0.35293 | -0.21 |
| Sm5 | 0.48077 0.26677 0.18144 | -0.11 |
| Sm6 | 0.62971 0.17739 0.71965 | -0.17 |
| Sm7 | 0.50408 0.74447 0.81031 | -0.06 |
| Sm8 | 0.42387 0.28577 0.93016 | -0.12 |

The PAW data set of Sm is a trivalent one, with the 4f shell in the core. That fixes the shell's number of electrons, and leaves it with no bands and no magnetic moment in this calculation. So transitions from or to 4f levels are in none of the results, and nor is any coupling of those transitions to the vibrations.

The spins are collinear and not all parallel, with 207.9 μB in the cell: opposed moments (29 Eu up, 1 Eu down); the magnetic calculations found this polymorph's lowest order in another arrangement of its atoms, so it isn't used here.

The U is a setting shared with the magnetic calculations, and not calculated for this polymorph. A U belongs to its program's projectors, so this one is our DFT code's alone.

The tensors are averaged over the crystal's symmetry without its spins, which this order may break slightly.

On the 3×3×3 k-mesh, r²SCAN+rVV10+U gives this structure no gap. The levels are filled as a metal's, with a Gaussian smearing of 0.05 eV, and the frequencies can depend on both that width and the mesh. The response to an electric field wasn't calculated, as that is done here only for gaps above 0.3 eV.

#### Displaced cells and force constants

Each atom that symmetry doesn't relate to an earlier one was moved by 0.015 Å, in as many directions as its site's symmetry needs, and in both senses unless symmetry turns one into the other. That takes 324 cells, where there would be 324 without symmetry. Our DFT code returned these energies in eV (at zero smearing) and forces along x, y and z in eV/Å, with the shifts in Å:

```
at rest; energy -541683.894309
Eu1 0.00029 0.00040 0.00002
Eu2 -0.00050 -0.00043 -0.00042
Eu3 0.00063 -0.00013 0.00016
Eu4 0.00038 -0.00006 -0.00012
Eu5 0.00042 0.00020 0.00026
Eu6 0.00029 0.00033 0.00005
Eu7 0.00047 -0.00019 -0.00014
Eu8 -0.00014 -0.00015 -0.00011
Eu9 -0.00053 0.00045 -0.00008
Eu10 -0.00023 -0.00026 0.00003
Eu11 -0.00019 -0.00006 0.00010
Eu12 0.00067 -0.00009 -0.00032
Eu13 -0.00003 0.00004 0.00017
Eu14 -0.00027 0.00050 -0.00050
Eu15 0.00026 -0.00039 0.00016
Eu16 -0.00042 0.00030 -0.00013
Eu17 0.00005 0.00040 -0.00022
Eu18 -0.00007 -0.00006 -0.00021
Eu19 -0.00117 0.00057 -0.00080
Eu20 0.00069 0.00014 -0.00023
Eu21 0.00038 0.00027 0.00022
Eu22 0.00064 0.00041 -0.00056
Eu23 0.00025 0.00005 -0.00004
Eu24 -0.00013 0.00014 -0.00006
Eu25 0.00084 0.00108 -0.00064
Eu26 0.00023 -0.00006 0.00001
Eu27 -0.00066 -0.00052 0.00007
Eu28 0.00006 -0.00015 0.00058
Eu29 -0.00012 0.00028 0.00000
Eu30 -0.00032 -0.00007 0.00011
Yb1 -0.00007 -0.00003 0.00000
Yb2 -0.00028 -0.00095 0.00015
Yb3 -0.00101 -0.00142 0.00076
Yb4 -0.00027 0.00004 0.00007
Yb5 -0.00022 0.00022 0.00001
Yb6 -0.00028 -0.00009 -0.00003
Yb7 0.00010 -0.00031 0.00023
Yb8 0.00041 0.00030 0.00016
Yb9 0.00041 0.00031 -0.00001
Yb10 -0.00014 -0.00019 -0.00027
Yb11 -0.00054 0.00011 -0.00015
Yb12 -0.00029 0.00028 0.00004
Yb13 -0.00048 -0.00058 0.00031
Yb14 -0.00062 0.00069 0.00068
Yb15 0.00065 -0.00034 0.00033
Yb16 0.00045 -0.00065 -0.00025
Sm1 -0.00043 -0.00003 -0.00013
Sm2 -0.00001 0.00013 0.00047
Sm3 -0.00008 -0.00001 0.00020
Sm4 -0.00085 -0.00068 -0.00011
Sm5 0.00063 0.00101 -0.00024
Sm6 0.00056 -0.00064 0.00043
Sm7 0.00007 -0.00011 -0.00021
Sm8 0.00042 -0.00006 0.00020

Eu1 moved by 0.01500 0.00002 0.00006; energy -541683.894104
Eu1 -0.02754 -0.00013 0.00041
Eu2 -0.00020 -0.00038 -0.00099
Eu3 0.00739 -0.00485 0.00163
Eu4 -0.00014 -0.00099 0.00027
Eu5 0.00205 0.00041 0.00041
Eu6 0.00155 0.00055 0.00053
Eu7 0.00024 -0.00038 0.00018
Eu8 -0.00032 -0.00014 -0.00001
Eu9 -0.00076 0.00034 -0.00017
Eu10 0.00083 -0.00074 -0.00061
Eu11 0.00000 -0.00006 -0.00025
Eu12 0.00081 -0.00040 -0.00089
Eu13 -0.00032 0.00008 0.00016
Eu14 -0.00025 0.00038 -0.00065
Eu15 0.00040 -0.00028 0.00019
Eu16 -0.00045 0.00147 0.00010
Eu17 -0.00017 0.00051 0.00024
Eu18 0.00619 -0.00378 0.00102
Eu19 -0.00096 0.00056 -0.00092
Eu20 0.00040 0.00001 -0.00022
Eu21 0.00006 -0.00035 0.00044
Eu22 0.00052 0.00059 -0.00024
Eu23 0.00086 0.00001 0.00026
Eu24 0.00005 0.00002 0.00242
Eu25 0.00088 0.00123 -0.00073
Eu26 0.00010 -0.00021 0.00016
Eu27 -0.00063 -0.00038 0.00042
Eu28 -0.00030 0.00023 0.00066
Eu29 -0.00009 0.00053 -0.00005
Eu30 -0.00058 0.00034 0.00025
Yb1 0.00574 0.00387 -0.00534
Yb2 -0.00068 -0.00020 -0.00003
Yb3 0.00013 -0.00172 0.00106
Yb4 0.00464 0.00320 -0.00429
Yb5 0.00001 0.00014 -0.00026
Yb6 -0.00036 -0.00010 -0.00018
Yb7 0.00007 -0.00033 0.00050
Yb8 0.00065 0.00026 -0.00023
Yb9 0.00038 0.00036 -0.00024
Yb10 -0.00015 -0.00020 -0.00051
Yb11 -0.00042 0.00000 -0.00023
Yb12 0.00086 0.00050 0.00335
Yb13 -0.00053 -0.00059 0.00045
Yb14 -0.00054 0.00097 0.00079
Yb15 0.00052 -0.00049 0.00026
Yb16 0.00041 -0.00049 0.00000
Sm1 -0.00099 0.00073 -0.00052
Sm2 -0.00011 0.00039 0.00008
Sm3 -0.00027 -0.00007 0.00019
Sm4 -0.00074 -0.00090 -0.00030
Sm5 0.00049 0.00174 -0.00003
Sm6 0.00043 -0.00088 0.00062
Sm7 0.00010 -0.00004 0.00031
Sm8 0.00063 -0.00039 0.00053

Eu1 moved by -0.01500 -0.00002 -0.00006; energy -541683.894096
Eu1 0.02798 0.00095 -0.00030
Eu2 -0.00080 -0.00045 0.00015
Eu3 -0.00628 0.00467 -0.00133
Eu4 0.00089 0.00088 -0.00051
Eu5 -0.00116 0.00002 0.00013
Eu6 -0.00103 0.00010 -0.00044
Eu7 0.00072 0.00001 -0.00048
Eu8 0.00004 -0.00018 -0.00019
Eu9 -0.00030 0.00055 0.00002
Eu10 -0.00129 0.00023 0.00069
Eu11 -0.00039 -0.00005 0.00042
Eu12 0.00053 0.00024 0.00021
Eu13 0.00024 -0.00002 0.00017
Eu14 -0.00029 0.00064 -0.00035
Eu15 0.00010 -0.00048 0.00008
Eu16 -0.00028 -0.00081 -0.00029
Eu17 0.00028 0.00028 -0.00070
Eu18 -0.00617 0.00353 -0.00141
Eu19 -0.00138 0.00057 -0.00068
Eu20 0.00099 0.00029 -0.00025
Eu21 0.00071 0.00087 0.00002
Eu22 0.00077 0.00024 -0.00091
Eu23 -0.00031 0.00007 -0.00037
Eu24 -0.00032 0.00025 -0.00257
Eu25 0.00079 0.00094 -0.00055
Eu26 0.00036 0.00008 -0.00016
Eu27 -0.00070 -0.00068 -0.00026
Eu28 0.00040 -0.00053 0.00053
Eu29 -0.00014 0.00001 0.00004
Eu30 -0.00003 -0.00046 -0.00001
Yb1 -0.00581 -0.00390 0.00529
Yb2 0.00012 -0.00175 0.00032
Yb3 -0.00216 -0.00111 0.00047
Yb4 -0.00526 -0.00319 0.00453
Yb5 -0.00045 0.00031 0.00027
Yb6 -0.00021 -0.00008 0.00010
Yb7 0.00014 -0.00028 -0.00003
Yb8 0.00019 0.00034 0.00055
Yb9 0.00044 0.00027 0.00020
Yb10 -0.00014 -0.00018 -0.00002
Yb11 -0.00065 0.00022 -0.00007
Yb12 -0.00144 0.00004 -0.00325
Yb13 -0.00043 -0.00055 0.00015
Yb14 -0.00070 0.00040 0.00057
Yb15 0.00080 -0.00019 0.00039
Yb16 0.00049 -0.00079 -0.00049
Sm1 0.00011 -0.00078 0.00024
Sm2 0.00007 -0.00012 0.00085
Sm3 0.00008 0.00005 0.00020
Sm4 -0.00099 -0.00046 0.00008
Sm5 0.00078 0.00023 -0.00044
Sm6 0.00071 -0.00040 0.00026
Sm7 0.00003 -0.00018 -0.00073
Sm8 0.00021 0.00024 -0.00012

Eu1 moved by 0.00424 0.01439 0.00000; energy -541683.894036
Eu1 -0.00805 -0.02832 0.00062
Eu2 0.00002 -0.00002 -0.00068
Eu3 -0.00147 0.00015 -0.00017
Eu4 -0.00021 -0.00158 0.00048
Eu5 0.00153 0.00160 0.00038
Eu6 0.00073 0.00088 0.00037
Eu7 0.00012 -0.00028 0.00026
Eu8 -0.00021 -0.00066 -0.00061
Eu9 -0.00065 0.00069 -0.00016
Eu10 -0.00012 0.00014 -0.00024
Eu11 -0.00036 -0.00073 -0.00017
Eu12 0.00054 -0.00114 -0.00082
Eu13 0.00006 0.00035 0.00055
Eu14 -0.00031 0.00053 -0.00042
Eu15 0.00027 0.00006 -0.00006
Eu16 -0.00001 0.01010 0.00195
Eu17 -0.00017 -0.00001 0.00022
Eu18 -0.00195 0.00102 -0.00002
Eu19 -0.00106 0.00054 -0.00075
Eu20 0.00059 0.00075 -0.00022
Eu21 -0.00010 -0.00110 0.00022
Eu22 0.00119 0.00060 -0.00067
Eu23 0.00067 0.00098 -0.00027
Eu24 -0.00005 0.00021 0.00155
Eu25 0.00122 0.00149 -0.00083
Eu26 0.00003 -0.00002 -0.00010
Eu27 -0.00061 -0.00026 -0.00007
Eu28 0.00025 -0.00043 0.00098
Eu29 -0.00030 0.00019 -0.00002
Eu30 -0.00034 0.00070 0.00030
Yb1 0.00490 0.00305 -0.00469
Yb2 0.00034 0.01006 0.00196
Yb3 -0.00070 -0.00084 0.00109
Yb4 0.00393 0.00214 -0.00377
Yb5 -0.00022 0.00014 -0.00009
Yb6 -0.00030 -0.00004 -0.00005
Yb7 0.00013 -0.00024 0.00045
Yb8 0.00037 0.00014 0.00001
Yb9 0.00072 0.00020 0.00004
Yb10 -0.00017 -0.00010 -0.00031
Yb11 -0.00015 0.00043 -0.00014
Yb12 0.00007 0.00026 0.00209
Yb13 -0.00044 -0.00056 0.00020
Yb14 -0.00024 0.00147 0.00062
Yb15 0.00058 -0.00048 0.00039
Yb16 0.00032 -0.00065 -0.00012
Sm1 -0.00044 0.00027 -0.00024
Sm2 -0.00028 0.00003 0.00054
Sm3 -0.00052 -0.00031 0.00020
Sm4 -0.00113 -0.00099 -0.00025
Sm5 0.00103 0.00048 -0.00006
Sm6 0.00038 -0.00090 0.00010
Sm7 0.00044 -0.00005 0.00023
Sm8 0.00004 0.00006 0.00016

Eu1 moved by -0.00424 -0.01439 0.00000; energy -541683.894132
Eu1 0.00860 0.02914 -0.00060
Eu2 -0.00103 -0.00082 -0.00017
Eu3 0.00273 -0.00043 0.00051
Eu4 0.00097 0.00144 -0.00072
Eu5 -0.00069 -0.00123 0.00014
Eu6 -0.00020 -0.00019 -0.00028
Eu7 0.00083 -0.00010 -0.00055
Eu8 -0.00006 0.00034 0.00040
Eu9 -0.00041 0.00020 -0.00001
Eu10 -0.00033 -0.00062 0.00036
Eu11 -0.00001 0.00060 0.00035
Eu12 0.00079 0.00097 0.00012
Eu13 -0.00014 -0.00029 -0.00022
Eu14 -0.00023 0.00048 -0.00058
Eu15 0.00026 -0.00081 0.00037
Eu16 -0.00074 -0.00970 -0.00219
Eu17 0.00028 0.00080 -0.00067
Eu18 0.00177 -0.00116 -0.00039
Eu19 -0.00128 0.00061 -0.00085
Eu20 0.00079 -0.00046 -0.00025
Eu21 0.00086 0.00161 0.00025
Eu22 0.00011 0.00022 -0.00045
Eu23 -0.00013 -0.00089 0.00015
Eu24 -0.00024 0.00007 -0.00171
Eu25 0.00045 0.00069 -0.00047
Eu26 0.00043 -0.00010 0.00011
Eu27 -0.00072 -0.00080 0.00022
Eu28 -0.00015 0.00014 0.00020
Eu29 0.00006 0.00036 0.00003
Eu30 -0.00028 -0.00082 -0.00005
Yb1 -0.00495 -0.00310 0.00465
Yb2 -0.00090 -0.01169 -0.00160
Yb3 -0.00132 -0.00193 0.00040
Yb4 -0.00453 -0.00207 0.00395
Yb5 -0.00022 0.00031 0.00009
Yb6 -0.00027 -0.00012 -0.00002
Yb7 0.00008 -0.00035 0.00000
Yb8 0.00048 0.00046 0.00029
Yb9 0.00011 0.00042 -0.00007
Yb10 -0.00012 -0.00028 -0.00022
Yb11 -0.00090 -0.00022 -0.00016
Yb12 -0.00063 0.00029 -0.00197
Yb13 -0.00053 -0.00058 0.00039
Yb14 -0.00100 -0.00010 0.00073
Yb15 0.00074 -0.00020 0.00024
Yb16 0.00058 -0.00064 -0.00038
Sm1 -0.00045 -0.00031 -0.00004
Sm2 0.00025 0.00024 0.00038
Sm3 0.00034 0.00027 0.00020
Sm4 -0.00062 -0.00036 0.00004
Sm5 0.00022 0.00149 -0.00041
Sm6 0.00078 -0.00040 0.00078
Sm7 -0.00031 -0.00018 -0.00064
Sm8 0.00080 -0.00020 0.00027

Eu1 moved by 0.00122 0.00362 0.01451; energy -541683.894074
Eu1 -0.00166 -0.00635 -0.02772
Eu2 -0.00044 -0.00026 -0.00050
Eu3 0.00145 -0.00053 -0.00026
Eu4 0.00038 -0.00016 0.00034
Eu5 0.00097 0.00078 0.00067
Eu6 0.00049 0.00055 0.00109
Eu7 0.00017 -0.00028 -0.00094
Eu8 -0.00008 -0.00059 -0.00015
Eu9 -0.00035 0.00086 -0.00033
Eu10 -0.00118 0.00022 0.00104
Eu11 -0.00049 -0.00015 -0.00091
Eu12 0.00031 -0.00099 -0.00114
Eu13 0.00021 0.00040 0.00103
Eu14 -0.00018 0.00056 -0.00046
Eu15 -0.00002 -0.00084 0.00096
Eu16 -0.00020 0.00452 0.00058
Eu17 0.00061 0.00013 -0.00025
Eu18 0.00115 -0.00029 -0.00002
Eu19 -0.00124 0.00058 -0.00080
Eu20 0.00081 0.00059 -0.00008
Eu21 0.00079 0.00024 0.00024
Eu22 0.00059 0.00063 -0.00057
Eu23 0.00018 0.00034 0.00039
Eu24 0.00262 0.00093 0.00874
Eu25 0.00103 0.00126 -0.00073
Eu26 0.00042 -0.00023 -0.00031
Eu27 -0.00050 -0.00045 -0.00005
Eu28 0.00048 0.00019 0.00051
Eu29 -0.00018 0.00010 -0.00015
Eu30 -0.00060 0.00010 -0.00014
Yb1 -0.00387 -0.00266 0.00330
Yb2 -0.00014 0.00407 0.00099
Yb3 -0.00094 -0.00096 0.00153
Yb4 -0.00367 -0.00231 0.00302
Yb5 -0.00055 0.00026 0.00042
Yb6 -0.00031 -0.00016 -0.00017
Yb7 0.00043 0.00000 -0.00069
Yb8 0.00005 0.00007 0.00029
Yb9 0.00040 0.00034 -0.00022
Yb10 -0.00016 -0.00022 -0.00013
Yb11 -0.00061 0.00022 -0.00017
Yb12 0.00300 0.00077 0.01051
Yb13 -0.00040 -0.00072 0.00040
Yb14 -0.00034 0.00088 0.00056
Yb15 0.00077 -0.00048 0.00031
Yb16 0.00047 -0.00052 -0.00008
Sm1 -0.00077 0.00031 -0.00095
Sm2 -0.00015 0.00042 0.00056
Sm3 -0.00040 0.00004 0.00024
Sm4 -0.00106 -0.00068 -0.00021
Sm5 0.00091 0.00067 -0.00009
Sm6 0.00067 -0.00092 0.00045
Sm7 0.00060 0.00012 0.00001
Sm8 0.00043 -0.00043 0.00007

Eu1 moved by -0.00122 -0.00362 -0.01451; energy -541683.894113
Eu1 0.00218 0.00715 0.02788
Eu2 -0.00059 -0.00058 -0.00036
Eu3 -0.00018 0.00022 0.00054
Eu4 0.00038 0.00005 -0.00059
Eu5 -0.00015 -0.00041 -0.00017
Eu6 0.00008 0.00015 -0.00097
Eu7 0.00077 -0.00010 0.00065
Eu8 -0.00020 0.00027 -0.00006
Eu9 -0.00072 0.00002 0.00018
Eu10 0.00075 -0.00073 -0.00094
Eu11 0.00010 0.00006 0.00109
Eu12 0.00103 0.00082 0.00045
Eu13 -0.00028 -0.00033 -0.00068
Eu14 -0.00037 0.00046 -0.00054
Eu15 0.00054 0.00009 -0.00069
Eu16 -0.00053 -0.00391 -0.00078
Eu17 -0.00050 0.00065 -0.00020
Eu18 -0.00130 0.00016 -0.00037
Eu19 -0.00111 0.00057 -0.00081
Eu20 0.00058 -0.00030 -0.00039
Eu21 -0.00003 0.00029 0.00024
Eu22 0.00070 0.00019 -0.00055
Eu23 0.00035 -0.00024 -0.00048
Eu24 -0.00283 -0.00066 -0.00870
Eu25 0.00066 0.00092 -0.00056
Eu26 0.00005 0.00010 0.00032
Eu27 -0.00082 -0.00061 0.00020
Eu28 -0.00039 -0.00049 0.00066
Eu29 -0.00005 0.00044 0.00016
Eu30 -0.00001 -0.00021 0.00039
Yb1 0.00378 0.00260 -0.00329
Yb2 -0.00041 -0.00593 -0.00070
Yb3 -0.00108 -0.00186 -0.00001
Yb4 0.00312 0.00236 -0.00290
Yb5 0.00009 0.00019 -0.00041
Yb6 -0.00024 0.00000 0.00010
Yb7 -0.00022 -0.00061 0.00117
Yb8 0.00080 0.00053 0.00003
Yb9 0.00043 0.00028 0.00019
Yb10 -0.00015 -0.00015 -0.00039
Yb11 -0.00045 0.00000 -0.00012
Yb12 -0.00368 -0.00023 -0.01067
Yb13 -0.00056 -0.00043 0.00020
Yb14 -0.00090 0.00049 0.00079
Yb15 0.00055 -0.00019 0.00033
Yb16 0.00043 -0.00077 -0.00041
Sm1 -0.00013 -0.00037 0.00068
Sm2 0.00010 -0.00013 0.00036
Sm3 0.00021 -0.00006 0.00015
Sm4 -0.00068 -0.00065 0.00002
Sm5 0.00035 0.00128 -0.00038
Sm6 0.00048 -0.00037 0.00043
Sm7 -0.00048 -0.00035 -0.00043
Sm8 0.00041 0.00028 0.00036

Eu2 moved by 0.01500 0.00002 0.00006; energy -541683.894072
Eu1 0.00057 0.00085 -0.00005
Eu2 -0.03139 -0.00059 -0.00104
Eu3 0.00976 -0.00536 0.00187
Eu4 0.00796 -0.00405 0.00088
Eu5 0.00478 0.00305 -0.00408
Eu6 -0.00003 0.00021 -0.00001
Eu7 0.00034 -0.00005 -0.00022
Eu8 -0.00008 -0.00013 0.00004
Eu9 0.00005 -0.00025 0.00026
Eu10 -0.00012 0.00010 0.00003
Eu11 -0.00025 -0.00007 -0.00021
Eu12 0.00070 -0.00033 0.00020
Eu13 0.00033 -0.00006 0.00016
Eu14 -0.00038 0.00069 -0.00050
Eu15 0.00003 -0.00049 0.00038
Eu16 -0.00126 0.00044 -0.00035
Eu17 0.00040 0.00011 0.00002
Eu18 0.00026 -0.00019 -0.00012
Eu19 -0.00146 0.00045 -0.00029
Eu20 0.00069 0.00006 0.00036
Eu21 0.00094 -0.00003 -0.00014
Eu22 0.00076 0.00058 -0.00033
Eu23 -0.00007 0.00054 -0.00020
Eu24 -0.00019 0.00002 -0.00007
Eu25 0.00037 0.00112 -0.00115
Eu26 0.00034 -0.00019 -0.00031
Eu27 -0.00103 -0.00023 -0.00007
Eu28 0.00000 0.00080 0.00078
Eu29 -0.00008 0.00030 -0.00022
Eu30 0.00044 -0.00081 -0.00085
Yb1 -0.00014 -0.00031 -0.00017
Yb2 0.00011 -0.00124 0.00027
Yb3 -0.00142 -0.00172 0.00100
Yb4 -0.00020 -0.00009 0.00038
Yb5 -0.00032 0.00002 0.00023
Yb6 -0.00024 0.00000 0.00026
Yb7 0.00022 -0.00023 0.00054
Yb8 0.00029 0.00014 0.00013
Yb9 0.00032 0.00043 -0.00010
Yb10 -0.00030 -0.00045 0.00015
Yb11 -0.00061 0.00037 -0.00028
Yb12 -0.00007 0.00025 -0.00021
Yb13 -0.00041 -0.00060 -0.00007
Yb14 -0.00048 0.00122 0.00051
Yb15 0.00157 0.00036 0.00378
Yb16 0.00042 -0.00075 0.00009
Sm1 0.00039 0.00022 0.00005
Sm2 -0.00030 0.00021 0.00028
Sm3 -0.00095 0.00194 0.00118
Sm4 -0.00027 -0.00022 0.00275
Sm5 0.00209 0.00183 0.00081
Sm6 0.00086 -0.00094 0.00004
Sm7 -0.00002 -0.00037 -0.00042
Sm8 0.00709 0.00334 -0.00599

Eu2 moved by -0.01500 -0.00002 -0.00006; energy -541683.894084
Eu1 -0.00001 -0.00006 0.00008
Eu2 0.03050 -0.00032 0.00016
Eu3 -0.00838 0.00500 -0.00152
Eu4 -0.00736 0.00401 -0.00117
Eu5 -0.00399 -0.00268 0.00469
Eu6 0.00059 0.00048 0.00010
Eu7 0.00061 -0.00031 -0.00005
Eu8 -0.00021 -0.00019 -0.00026
Eu9 -0.00111 0.00108 -0.00037
Eu10 -0.00033 -0.00061 0.00005
Eu11 -0.00013 -0.00004 0.00042
Eu12 0.00062 0.00016 -0.00090
Eu13 -0.00040 0.00011 0.00017
Eu14 -0.00017 0.00034 -0.00051
Eu15 0.00051 -0.00031 -0.00007
Eu16 0.00051 0.00017 0.00012
Eu17 -0.00033 0.00074 -0.00049
Eu18 -0.00039 0.00004 -0.00030
Eu19 -0.00088 0.00069 -0.00130
Eu20 0.00068 0.00022 -0.00084
Eu21 -0.00018 0.00055 0.00060
Eu22 0.00054 0.00023 -0.00083
Eu23 0.00055 -0.00043 0.00013
Eu24 -0.00005 0.00025 -0.00006
Eu25 0.00132 0.00105 -0.00013
Eu26 0.00013 0.00007 0.00031
Eu27 -0.00029 -0.00081 0.00022
Eu28 0.00013 -0.00106 0.00042
Eu29 -0.00014 0.00025 0.00022
Eu30 -0.00102 0.00067 0.00108
Yb1 -0.00006 0.00022 0.00017
Yb2 -0.00066 -0.00065 0.00003
Yb3 -0.00061 -0.00111 0.00053
Yb4 -0.00034 0.00017 -0.00024
Yb5 -0.00011 0.00042 -0.00022
Yb6 -0.00032 -0.00018 -0.00032
Yb7 0.00000 -0.00038 -0.00008
Yb8 0.00054 0.00045 0.00020
Yb9 0.00049 0.00019 0.00007
Yb10 0.00000 0.00008 -0.00069
Yb11 -0.00045 -0.00015 -0.00002
Yb12 -0.00052 0.00029 0.00030
Yb13 -0.00055 -0.00055 0.00067
Yb14 -0.00075 0.00016 0.00086
Yb15 -0.00024 -0.00102 -0.00312
Yb16 0.00048 -0.00054 -0.00061
Sm1 -0.00127 -0.00028 -0.00031
Sm2 0.00026 0.00005 0.00065
Sm3 0.00074 -0.00200 -0.00081
Sm4 -0.00144 -0.00115 -0.00296
Sm5 -0.00078 0.00026 -0.00123
Sm6 0.00028 -0.00035 0.00083
Sm7 0.00016 0.00014 -0.00001
Sm8 -0.00617 -0.00343 0.00631

Eu2 moved by 0.00424 0.01439 0.00000; energy -541683.894057
Eu1 0.00040 0.00092 0.00006
Eu2 -0.00935 -0.03260 -0.00007
Eu3 -0.00193 0.00009 -0.00037
Eu4 -0.00098 0.00064 -0.00043
Eu5 0.00426 0.00191 -0.00330
Eu6 0.00020 -0.00020 0.00010
Eu7 0.00045 -0.00027 -0.00007
Eu8 -0.00026 -0.00037 -0.00051
Eu9 -0.00106 0.00301 -0.00210
Eu10 0.00000 0.00070 0.00014
Eu11 -0.00031 -0.00035 -0.00008
Eu12 0.00053 -0.00027 -0.00043
Eu13 0.00011 0.00003 0.00031
Eu14 -0.00029 0.00057 -0.00038
Eu15 0.00011 -0.00014 0.00042
Eu16 -0.00016 -0.00052 -0.00012
Eu17 -0.00016 0.00152 -0.00147
Eu18 -0.00036 -0.00089 -0.00018
Eu19 -0.00137 0.00041 -0.00043
Eu20 0.00077 0.00023 -0.00015
Eu21 0.00020 0.00065 0.00033
Eu22 0.00089 0.00052 -0.00072
Eu23 0.00058 0.00018 -0.00034
Eu24 -0.00014 0.00037 -0.00017
Eu25 0.00085 0.00108 -0.00071
Eu26 0.00025 -0.00005 -0.00003
Eu27 -0.00059 -0.00036 -0.00002
Eu28 0.00109 0.00881 0.00313
Eu29 -0.00032 0.00028 -0.00039
Eu30 -0.00043 0.00033 0.00089
Yb1 -0.00051 0.00043 -0.00006
Yb2 0.00017 -0.00118 0.00023
Yb3 -0.00115 -0.00175 0.00088
Yb4 -0.00047 -0.00008 0.00002
Yb5 -0.00030 0.00012 -0.00003
Yb6 -0.00028 -0.00008 -0.00005
Yb7 0.00015 -0.00028 0.00057
Yb8 0.00016 -0.00009 -0.00004
Yb9 0.00057 0.00048 -0.00012
Yb10 -0.00048 -0.00022 -0.00010
Yb11 -0.00034 0.00078 -0.00014
Yb12 -0.00032 0.00023 -0.00008
Yb13 -0.00050 -0.00046 0.00035
Yb14 -0.00008 0.00091 0.00067
Yb15 0.00182 -0.00001 0.00307
Yb16 0.00035 -0.00061 -0.00003
Sm1 -0.00027 0.00062 0.00066
Sm2 -0.00075 -0.00022 0.00011
Sm3 0.00142 0.01312 0.00376
Sm4 -0.00060 -0.00119 0.00215
Sm5 0.00198 0.00189 0.00044
Sm6 0.00055 -0.00062 0.00027
Sm7 0.00017 0.00026 -0.00033
Sm8 0.00564 0.00171 -0.00511

Eu2 moved by -0.00424 -0.01439 0.00000; energy -541683.894060
Eu1 0.00017 -0.00013 -0.00002
Eu2 0.00830 0.03170 -0.00078
Eu3 0.00313 -0.00032 0.00068
Eu4 0.00178 -0.00077 0.00018
Eu5 -0.00344 -0.00155 0.00388
Eu6 0.00036 0.00090 0.00000
Eu7 0.00050 -0.00009 -0.00022
Eu8 -0.00003 0.00006 0.00030
Eu9 -0.00003 -0.00210 0.00190
Eu10 -0.00044 -0.00122 -0.00007
Eu11 -0.00008 0.00024 0.00030
Eu12 0.00079 0.00009 -0.00027
Eu13 -0.00018 0.00004 0.00002
Eu14 -0.00025 0.00044 -0.00062
Eu15 0.00042 -0.00066 -0.00011
Eu16 -0.00059 0.00114 -0.00010
Eu17 0.00026 -0.00071 0.00106
Eu18 0.00024 0.00077 -0.00023
Eu19 -0.00096 0.00073 -0.00117
Eu20 0.00061 0.00005 -0.00031
Eu21 0.00054 -0.00012 0.00013
Eu22 0.00039 0.00029 -0.00042
Eu23 -0.00009 -0.00007 0.00027
Eu24 -0.00012 -0.00009 0.00004
Eu25 0.00083 0.00108 -0.00057
Eu26 0.00021 -0.00007 0.00003
Eu27 -0.00073 -0.00068 0.00017
Eu28 -0.00100 -0.00932 -0.00203
Eu29 0.00008 0.00026 0.00038
Eu30 -0.00015 -0.00049 -0.00067
Yb1 0.00036 -0.00050 0.00006
Yb2 -0.00074 -0.00071 0.00007
Yb3 -0.00087 -0.00108 0.00064
Yb4 -0.00006 0.00016 0.00012
Yb5 -0.00014 0.00032 0.00005
Yb6 -0.00029 -0.00010 -0.00002
Yb7 0.00007 -0.00033 -0.00011
Yb8 0.00068 0.00069 0.00036
Yb9 0.00025 0.00015 0.00010
Yb10 0.00018 -0.00015 -0.00043
Yb11 -0.00073 -0.00057 -0.00015
Yb12 -0.00026 0.00032 0.00016
Yb13 -0.00047 -0.00069 0.00027
Yb14 -0.00116 0.00046 0.00070
Yb15 -0.00050 -0.00065 -0.00239
Yb16 0.00055 -0.00068 -0.00047
Sm1 -0.00063 -0.00067 -0.00091
Sm2 0.00069 0.00049 0.00081
Sm3 -0.00158 -0.01289 -0.00328
Sm4 -0.00112 -0.00017 -0.00237
Sm5 -0.00065 0.00016 -0.00089
Sm6 0.00059 -0.00066 0.00062
Sm7 -0.00003 -0.00048 -0.00011
Sm8 -0.00474 -0.00183 0.00545

Eu2 moved by 0.00122 0.00362 0.01451; energy -541683.894067
Eu1 -0.00022 0.00042 0.00002
Eu2 -0.00346 -0.00803 -0.03111
Eu3 0.00169 -0.00146 -0.00041
Eu4 0.00114 -0.00023 -0.00032
Eu5 -0.00256 -0.00181 0.00287
Eu6 -0.00001 0.00030 0.00016
Eu7 0.00041 -0.00004 -0.00015
Eu8 -0.00010 -0.00050 -0.00009
Eu9 -0.00002 -0.00069 0.00127
Eu10 -0.00008 0.00028 -0.00009
Eu11 -0.00043 -0.00022 0.00030
Eu12 0.00079 -0.00026 -0.00054
Eu13 -0.00004 0.00023 0.00023
Eu14 -0.00047 0.00073 -0.00030
Eu15 0.00031 -0.00041 0.00024
Eu16 -0.00035 0.00016 0.00031
Eu17 0.00005 -0.00024 0.00009
Eu18 0.00027 -0.00034 -0.00006
Eu19 -0.00084 0.00063 -0.00196
Eu20 0.00103 0.00041 -0.00017
Eu21 0.00001 0.00041 0.00038
Eu22 0.00089 0.00032 -0.00066
Eu23 -0.00013 0.00015 -0.00078
Eu24 0.00011 0.00033 0.00003
Eu25 0.00007 0.00104 -0.00112
Eu26 0.00014 -0.00022 0.00000
Eu27 -0.00048 -0.00077 0.00013
Eu28 0.00027 0.00400 0.00146
Eu29 -0.00040 0.00012 -0.00033
Eu30 -0.00096 0.00095 0.00156
Yb1 -0.00078 -0.00023 0.00077
Yb2 0.00004 -0.00099 0.00016
Yb3 -0.00085 -0.00142 0.00067
Yb4 0.00004 -0.00010 -0.00001
Yb5 -0.00005 -0.00005 0.00055
Yb6 -0.00022 -0.00010 0.00001
Yb7 0.00040 -0.00017 0.00043
Yb8 0.00027 0.00004 -0.00021
Yb9 0.00032 0.00014 0.00004
Yb10 -0.00002 -0.00005 -0.00032
Yb11 -0.00049 0.00040 -0.00012
Yb12 -0.00055 0.00042 -0.00003
Yb13 -0.00061 -0.00051 0.00044
Yb14 -0.00067 0.00059 0.00082
Yb15 0.00455 0.00127 0.01147
Yb16 0.00040 -0.00056 -0.00102
Sm1 0.00014 0.00007 0.00108
Sm2 -0.00010 0.00005 0.00066
Sm3 0.00129 0.00654 0.00086
Sm4 0.00224 0.00066 0.01053
Sm5 0.00146 0.00137 -0.00069
Sm6 0.00014 -0.00064 0.00061
Sm7 0.00004 0.00020 -0.00044
Sm8 -0.00371 -0.00226 0.00277

Eu2 moved by -0.00122 -0.00362 -0.01451; energy -541683.894072
Eu1 0.00080 0.00035 0.00001
Eu2 0.00251 0.00716 0.03035
Eu3 -0.00051 0.00123 0.00073
Eu4 -0.00035 0.00009 0.00004
Eu5 0.00342 0.00214 -0.00234
Eu6 0.00059 0.00040 -0.00007
Eu7 0.00053 -0.00034 -0.00012
Eu8 -0.00018 0.00020 -0.00012
Eu9 -0.00105 0.00156 -0.00140
Eu10 -0.00037 -0.00081 0.00016
Eu11 0.00005 0.00012 -0.00010
Eu12 0.00053 0.00011 -0.00017
Eu13 -0.00002 -0.00019 0.00012
Eu14 -0.00006 0.00029 -0.00068
Eu15 0.00021 -0.00036 0.00006
Eu16 -0.00041 0.00047 -0.00053
Eu17 0.00004 0.00106 -0.00059
Eu18 -0.00039 0.00021 -0.00034
Eu19 -0.00151 0.00052 0.00037
Eu20 0.00034 -0.00013 -0.00030
Eu21 0.00072 0.00010 0.00009
Eu22 0.00039 0.00051 -0.00047
Eu23 0.00060 -0.00002 0.00068
Eu24 -0.00035 -0.00008 -0.00015
Eu25 0.00162 0.00114 -0.00015
Eu26 0.00032 0.00010 0.00000
Eu27 -0.00083 -0.00029 0.00003
Eu28 -0.00017 -0.00433 -0.00029
Eu29 0.00015 0.00040 0.00032
Eu30 0.00032 -0.00106 -0.00131
Yb1 0.00066 0.00016 -0.00075
Yb2 -0.00062 -0.00091 0.00013
Yb3 -0.00115 -0.00140 0.00087
Yb4 -0.00056 0.00018 0.00015
Yb5 -0.00039 0.00050 -0.00056
Yb6 -0.00035 -0.00005 -0.00006
Yb7 -0.00017 -0.00043 0.00002
Yb8 0.00058 0.00057 0.00054
Yb9 0.00050 0.00048 -0.00007
Yb10 -0.00030 -0.00032 -0.00020
Yb11 -0.00057 -0.00019 -0.00019
Yb12 -0.00003 0.00013 0.00012
Yb13 -0.00035 -0.00064 0.00017
Yb14 -0.00059 0.00078 0.00053
Yb15 -0.00337 -0.00199 -0.01114
Yb16 0.00051 -0.00071 0.00049
Sm1 -0.00102 -0.00015 -0.00141
Sm2 0.00004 0.00021 0.00025
Sm3 -0.00147 -0.00654 -0.00047
Sm4 -0.00385 -0.00196 -0.01043
Sm5 -0.00022 0.00066 0.00019
Sm6 0.00104 -0.00066 0.00029
Sm7 0.00008 -0.00045 0.00001
Sm8 0.00460 0.00216 -0.00232

Eu3 moved by 0.01500 0.00002 0.00006; energy -541683.894094
Eu1 0.00719 -0.00384 0.00135
Eu2 0.00849 -0.00569 0.00124
Eu3 -0.03169 0.00043 0.00103
Eu4 0.00087 0.00037 -0.00031
Eu5 0.00039 0.00045 0.00073
Eu6 0.00030 0.00128 0.00014
Eu7 0.00038 -0.00042 0.00002
Eu8 -0.00011 -0.00012 -0.00018
Eu9 -0.00031 0.00022 0.00005
Eu10 -0.00011 -0.00086 -0.00062
Eu11 -0.00040 0.00002 0.00043
Eu12 0.00072 -0.00014 -0.00005
Eu13 -0.00014 0.00013 0.00033
Eu14 -0.00011 0.00054 -0.00029
Eu15 0.00037 -0.00053 0.00063
Eu16 -0.00103 0.00031 -0.00036
Eu17 0.00442 0.00274 -0.00460
Eu18 0.00012 0.00012 -0.00030
Eu19 -0.00123 0.00056 -0.00064
Eu20 0.00091 -0.00006 -0.00030
Eu21 0.00038 0.00074 0.00021
Eu22 0.00058 0.00047 -0.00060
Eu23 0.00110 0.00024 0.00236
Eu24 -0.00050 0.00051 -0.00032
Eu25 0.00076 0.00097 -0.00048
Eu26 0.00027 0.00016 0.00006
Eu27 -0.00043 -0.00059 -0.00016
Eu28 0.00126 0.00009 0.00103
Eu29 -0.00023 0.00013 0.00000
Eu30 -0.00046 -0.00042 0.00003
Yb1 -0.00074 -0.00006 0.00029
Yb2 0.00199 -0.00007 0.00061
Yb3 0.00541 0.00280 -0.00507
Yb4 0.00036 -0.00005 0.00012
Yb5 -0.00036 0.00023 0.00004
Yb6 -0.00029 0.00000 -0.00016
Yb7 0.00031 -0.00028 -0.00013
Yb8 0.00057 0.00046 0.00057
Yb9 0.00048 0.00018 0.00008
Yb10 -0.00017 0.00012 -0.00043
Yb11 -0.00072 0.00006 -0.00014
Yb12 0.00064 0.00030 -0.00070
Yb13 -0.00039 -0.00063 0.00005
Yb14 -0.00102 0.00028 0.00062
Yb15 0.00032 -0.00013 -0.00005
Yb16 0.00052 -0.00056 -0.00056
Sm1 -0.00011 0.00023 0.00282
Sm2 -0.00020 0.00038 0.00062
Sm3 -0.00016 0.00043 0.00047
Sm4 -0.00001 -0.00119 -0.00045
Sm5 -0.00024 0.00146 -0.00029
Sm6 0.00053 -0.00094 0.00095
Sm7 0.00018 -0.00028 -0.00051
Sm8 0.00123 -0.00064 0.00083

Eu3 moved by -0.01500 -0.00002 -0.00006; energy -541683.894040
Eu1 -0.00648 0.00455 -0.00129
Eu2 -0.00966 0.00494 -0.00213
Eu3 0.03276 -0.00073 -0.00064
Eu4 -0.00010 -0.00049 0.00006
Eu5 0.00049 -0.00005 -0.00020
Eu6 0.00028 -0.00059 -0.00002
Eu7 0.00057 0.00004 -0.00030
Eu8 -0.00017 -0.00019 -0.00004
Eu9 -0.00074 0.00067 -0.00021
Eu10 -0.00032 0.00033 0.00068
Eu11 0.00002 -0.00013 -0.00022
Eu12 0.00061 -0.00004 -0.00060
Eu13 0.00008 -0.00006 0.00000
Eu14 -0.00043 0.00047 -0.00072
Eu15 0.00016 -0.00029 -0.00032
Eu16 0.00022 0.00028 0.00012
Eu17 -0.00436 -0.00196 0.00422
Eu18 -0.00026 -0.00026 -0.00012
Eu19 -0.00112 0.00059 -0.00097
Eu20 0.00046 0.00034 -0.00016
Eu21 0.00038 -0.00020 0.00024
Eu22 0.00071 0.00036 -0.00055
Eu23 -0.00061 -0.00016 -0.00246
Eu24 0.00025 -0.00022 0.00019
Eu25 0.00091 0.00119 -0.00079
Eu26 0.00019 -0.00028 -0.00004
Eu27 -0.00090 -0.00047 0.00030
Eu28 -0.00118 -0.00043 0.00012
Eu29 0.00000 0.00043 0.00000
Eu30 -0.00016 0.00029 0.00021
Yb1 0.00058 0.00000 -0.00029
Yb2 -0.00245 -0.00175 -0.00027
Yb3 -0.00736 -0.00556 0.00647
Yb4 -0.00091 0.00014 0.00000
Yb5 -0.00008 0.00021 -0.00003
Yb6 -0.00027 -0.00018 0.00010
Yb7 -0.00010 -0.00033 0.00058
Yb8 0.00025 0.00013 -0.00025
Yb9 0.00034 0.00044 -0.00011
Yb10 -0.00011 -0.00049 -0.00011
Yb11 -0.00035 0.00015 -0.00016
Yb12 -0.00123 0.00024 0.00077
Yb13 -0.00058 -0.00052 0.00055
Yb14 -0.00022 0.00108 0.00075
Yb15 0.00100 -0.00055 0.00072
Yb16 0.00037 -0.00073 0.00006
Sm1 -0.00075 -0.00026 -0.00308
Sm2 0.00017 -0.00011 0.00031
Sm3 0.00000 -0.00046 -0.00007
Sm4 -0.00166 -0.00018 0.00025
Sm5 0.00148 0.00054 -0.00021
Sm6 0.00060 -0.00033 -0.00007
Sm7 -0.00005 0.00007 0.00010
Sm8 -0.00037 0.00046 -0.00039

Eu3 moved by 0.00424 0.01439 0.00000; energy -541683.894056
Eu1 -0.00237 0.00086 -0.00001
Eu2 -0.00289 -0.00028 -0.00128
Eu3 -0.00795 -0.03000 0.00303
Eu4 0.00091 0.00021 -0.00012
Eu5 0.00017 -0.00023 0.00041
Eu6 0.00120 0.00866 0.00163
Eu7 0.00026 -0.00041 -0.00032
Eu8 -0.00015 -0.00026 0.00021
Eu9 -0.00045 0.00042 -0.00026
Eu10 -0.00045 -0.00036 -0.00009
Eu11 0.00000 0.00012 0.00010
Eu12 0.00059 0.00032 0.00001
Eu13 0.00008 0.00002 0.00004
Eu14 -0.00018 0.00062 -0.00038
Eu15 0.00000 -0.00044 0.00001
Eu16 -0.00058 -0.00026 -0.00025
Eu17 0.00396 0.00238 -0.00417
Eu18 0.00020 0.00036 -0.00031
Eu19 -0.00119 0.00059 -0.00093
Eu20 0.00057 -0.00062 -0.00018
Eu21 0.00083 0.00127 0.00017
Eu22 0.00055 0.00026 -0.00034
Eu23 0.00079 -0.00022 0.00184
Eu24 0.00003 0.00031 -0.00013
Eu25 0.00075 0.00119 -0.00072
Eu26 0.00042 0.00003 -0.00016
Eu27 -0.00073 -0.00050 0.00002
Eu28 0.00066 0.00029 0.00064
Eu29 -0.00016 0.00044 0.00002
Eu30 -0.00094 0.00003 0.00023
Yb1 -0.00026 -0.00027 -0.00002
Yb2 0.00118 -0.00007 0.00045
Yb3 0.00472 0.00209 -0.00427
Yb4 -0.00008 0.00063 0.00010
Yb5 -0.00020 0.00027 0.00002
Yb6 -0.00027 0.00017 0.00028
Yb7 0.00018 -0.00035 0.00006
Yb8 0.00049 0.00037 0.00026
Yb9 0.00028 0.00032 0.00006
Yb10 -0.00012 0.00017 -0.00046
Yb11 -0.00095 -0.00073 -0.00017
Yb12 -0.00041 0.00142 0.00052
Yb13 -0.00046 -0.00047 0.00028
Yb14 -0.00120 -0.00042 0.00065
Yb15 0.00038 -0.00034 0.00029
Yb16 0.00029 -0.00077 -0.00028
Sm1 0.00003 -0.00043 0.00235
Sm2 0.00019 0.00087 -0.00007
Sm3 0.00005 -0.00092 0.00044
Sm4 -0.00115 0.00028 0.00053
Sm5 0.00209 0.01177 0.00187
Sm6 0.00054 -0.00086 0.00076
Sm7 -0.00016 -0.00048 -0.00022
Sm8 0.00080 0.00288 -0.00213

Eu3 moved by -0.00424 -0.01439 0.00000; energy -541683.894097
Eu1 0.00290 -0.00003 0.00004
Eu2 0.00192 -0.00061 0.00044
Eu3 0.00909 0.02956 -0.00264
Eu4 -0.00016 -0.00034 -0.00013
Eu5 0.00069 0.00060 0.00012
Eu6 -0.00065 -0.00817 -0.00158
Eu7 0.00070 0.00005 0.00004
Eu8 -0.00013 -0.00005 -0.00042
Eu9 -0.00062 0.00047 0.00009
Eu10 0.00002 -0.00017 0.00017
Eu11 -0.00037 -0.00024 0.00010
Eu12 0.00075 -0.00050 -0.00072
Eu13 -0.00016 0.00004 0.00028
Eu14 -0.00037 0.00038 -0.00062
Eu15 0.00052 -0.00034 0.00030
Eu16 -0.00018 0.00089 0.00003
Eu17 -0.00390 -0.00159 0.00375
Eu18 -0.00034 -0.00051 -0.00010
Eu19 -0.00114 0.00057 -0.00067
Eu20 0.00080 0.00089 -0.00029
Eu21 -0.00005 -0.00076 0.00031
Eu22 0.00074 0.00056 -0.00080
Eu23 -0.00030 0.00032 -0.00197
Eu24 -0.00029 -0.00002 0.00003
Eu25 0.00093 0.00099 -0.00056
Eu26 0.00004 -0.00014 0.00018
Eu27 -0.00058 -0.00056 0.00014
Eu28 -0.00057 -0.00060 0.00052
Eu29 -0.00007 0.00010 -0.00002
Eu30 0.00031 -0.00016 0.00001
Yb1 0.00013 0.00020 0.00003
Yb2 -0.00169 -0.00181 -0.00012
Yb3 -0.00666 -0.00491 0.00572
Yb4 -0.00044 -0.00057 0.00007
Yb5 -0.00023 0.00017 -0.00003
Yb6 -0.00029 -0.00034 -0.00034
Yb7 0.00004 -0.00026 0.00039
Yb8 0.00035 0.00023 0.00006
Yb9 0.00054 0.00030 -0.00009
Yb10 -0.00019 -0.00054 -0.00008
Yb11 -0.00011 0.00095 -0.00014
Yb12 -0.00018 -0.00085 -0.00042
Yb13 -0.00051 -0.00068 0.00032
Yb14 -0.00006 0.00178 0.00073
Yb15 0.00092 -0.00033 0.00035
Yb16 0.00061 -0.00051 -0.00022
Sm1 -0.00090 0.00040 -0.00261
Sm2 -0.00026 -0.00059 0.00098
Sm3 -0.00023 0.00087 -0.00003
Sm4 -0.00057 -0.00165 -0.00071
Sm5 -0.00082 -0.00943 -0.00226
Sm6 0.00062 -0.00043 0.00012
Sm7 0.00029 0.00026 -0.00019
Sm8 0.00002 -0.00298 0.00248

Eu3 moved by 0.00122 0.00362 0.01451; energy -541683.894063
Eu1 0.00110 -0.00028 -0.00030
Eu2 0.00065 -0.00148 -0.00108
Eu3 -0.00094 -0.00504 -0.02908
Eu4 0.00031 -0.00004 0.00009
Eu5 0.00024 0.00035 0.00010
Eu6 0.00051 0.00466 0.00052
Eu7 0.00058 -0.00052 0.00001
Eu8 -0.00030 -0.00008 -0.00012
Eu9 -0.00026 0.00044 -0.00007
Eu10 -0.00032 -0.00014 -0.00031
Eu11 0.00048 0.00014 0.00010
Eu12 0.00086 0.00014 -0.00012
Eu13 0.00022 -0.00009 0.00031
Eu14 -0.00026 0.00055 -0.00034
Eu15 0.00037 -0.00038 0.00012
Eu16 -0.00057 -0.00001 0.00008
Eu17 -0.00266 -0.00143 0.00212
Eu18 -0.00037 0.00015 -0.00031
Eu19 -0.00103 0.00020 -0.00054
Eu20 0.00034 -0.00027 -0.00025
Eu21 0.00070 0.00054 -0.00005
Eu22 0.00053 0.00054 -0.00036
Eu23 0.00273 0.00060 0.00973
Eu24 -0.00061 0.00002 -0.00044
Eu25 0.00104 0.00124 -0.00073
Eu26 0.00017 -0.00022 -0.00010
Eu27 -0.00097 -0.00035 0.00010
Eu28 0.00103 0.00015 0.00050
Eu29 -0.00025 0.00037 0.00004
Eu30 -0.00095 -0.00018 -0.00026
Yb1 0.00025 -0.00019 -0.00009
Yb2 0.00084 -0.00046 0.00107
Yb3 -0.00563 -0.00404 0.00457
Yb4 -0.00018 0.00029 0.00061
Yb5 0.00004 0.00038 -0.00023
Yb6 -0.00058 0.00006 0.00032
Yb7 0.00002 -0.00026 0.00033
Yb8 0.00071 0.00043 0.00026
Yb9 0.00051 0.00040 0.00002
Yb10 -0.00015 -0.00027 -0.00005
Yb11 -0.00049 -0.00027 -0.00017
Yb12 -0.00111 0.00088 0.00147
Yb13 -0.00054 -0.00051 0.00027
Yb14 -0.00079 0.00055 0.00079
Yb15 0.00009 -0.00034 -0.00009
Yb16 0.00008 -0.00091 -0.00008
Sm1 0.00270 0.00094 0.00912
Sm2 0.00021 0.00023 0.00041
Sm3 0.00000 -0.00038 0.00031
Sm4 -0.00051 0.00004 0.00170
Sm5 0.00142 0.00687 -0.00023
Sm6 0.00048 -0.00069 -0.00082
Sm7 -0.00024 0.00011 -0.00047
Sm8 0.00039 -0.00251 0.00160

Eu3 moved by -0.00122 -0.00362 -0.01451; energy -541683.894109
Eu1 -0.00056 0.00111 0.00035
Eu2 -0.00161 0.00057 0.00022
Eu3 0.00213 0.00476 0.02932
Eu4 0.00045 -0.00009 -0.00034
Eu5 0.00062 0.00002 0.00042
Eu6 0.00005 -0.00397 -0.00042
Eu7 0.00036 0.00014 -0.00029
Eu8 0.00002 -0.00023 -0.00009
Eu9 -0.00081 0.00046 -0.00010
Eu10 -0.00011 -0.00038 0.00038
Eu11 -0.00084 -0.00024 0.00011
Eu12 0.00046 -0.00032 -0.00057
Eu13 -0.00028 0.00015 0.00003
Eu14 -0.00028 0.00046 -0.00066
Eu15 0.00015 -0.00040 0.00018
Eu16 -0.00020 0.00063 -0.00031
Eu17 0.00277 0.00221 -0.00257
Eu18 0.00023 -0.00030 -0.00009
Eu19 -0.00131 0.00095 -0.00106
Eu20 0.00102 0.00054 -0.00023
Eu21 0.00005 -0.00002 0.00051
Eu22 0.00075 0.00030 -0.00076
Eu23 -0.00217 -0.00048 -0.00959
Eu24 0.00035 0.00025 0.00031
Eu25 0.00064 0.00094 -0.00055
Eu26 0.00029 0.00009 0.00012
Eu27 -0.00035 -0.00072 0.00005
Eu28 -0.00092 -0.00045 0.00069
Eu29 0.00001 0.00018 -0.00003
Eu30 0.00031 0.00004 0.00050
Yb1 -0.00038 0.00012 0.00010
Yb2 -0.00141 -0.00144 -0.00079
Yb3 0.00365 0.00125 -0.00304
Yb4 -0.00035 -0.00022 -0.00047
Yb5 -0.00047 0.00007 0.00022
Yb6 0.00001 -0.00023 -0.00040
Yb7 0.00020 -0.00035 0.00012
Yb8 0.00012 0.00017 0.00006
Yb9 0.00031 0.00021 -0.00004
Yb10 -0.00016 -0.00010 -0.00048
Yb11 -0.00057 0.00048 -0.00013
Yb12 0.00059 -0.00037 -0.00145
Yb13 -0.00041 -0.00064 0.00035
Yb14 -0.00047 0.00082 0.00057
Yb15 0.00123 -0.00035 0.00075
Yb16 0.00081 -0.00038 -0.00041
Sm1 -0.00369 -0.00102 -0.00967
Sm2 -0.00027 0.00004 0.00051
Sm3 -0.00019 0.00034 0.00011
Sm4 -0.00122 -0.00134 -0.00183
Sm5 -0.00015 -0.00481 -0.00028
Sm6 0.00067 -0.00060 0.00173
Sm7 0.00037 -0.00032 0.00005
Sm8 0.00048 0.00239 -0.00115

Eu4 moved by 0.01500 0.00002 0.00006; energy -541683.894061
Eu1 -0.00022 -0.00006 0.00019
Eu2 0.00723 -0.00417 0.00063
Eu3 0.00112 0.00028 -0.00006
Eu4 -0.03095 -0.00163 -0.00038
Eu5 0.00097 0.00027 0.00057
Eu6 -0.00006 0.00078 0.00000
Eu7 0.00037 -0.00041 -0.00017
Eu8 -0.00054 -0.00057 0.00008
Eu9 0.00485 0.00339 -0.00428
Eu10 -0.00045 -0.00052 0.00022
Eu11 -0.00031 -0.00024 0.00023
Eu12 0.00146 -0.00007 -0.00029
Eu13 -0.00037 0.00034 0.00018
Eu14 -0.00023 0.00078 -0.00032
Eu15 0.00022 -0.00065 -0.00005
Eu16 -0.00104 0.00214 0.00017
Eu17 0.00021 0.00027 0.00029
Eu18 -0.00039 0.00019 -0.00030
Eu19 -0.00121 0.00040 -0.00114
Eu20 0.00091 0.00023 -0.00037
Eu21 0.00168 0.00020 -0.00041
Eu22 0.00060 0.00054 -0.00082
Eu23 0.00047 -0.00028 -0.00013
Eu24 -0.00009 0.00043 0.00002
Eu25 0.00172 0.00160 0.00263
Eu26 0.00038 0.00020 0.00008
Eu27 -0.00053 -0.00060 0.00026
Eu28 -0.00046 0.00012 0.00037
Eu29 -0.00020 0.00040 0.00017
Eu30 0.00045 0.00045 0.00397
Yb1 0.00011 0.00139 0.00018
Yb2 0.00617 0.00269 -0.00516
Yb3 -0.00051 -0.00192 0.00080
Yb4 -0.00045 -0.00016 0.00012
Yb5 -0.00036 0.00030 -0.00015
Yb6 -0.00012 -0.00001 0.00007
Yb7 -0.00010 -0.00042 0.00020
Yb8 0.00048 0.00031 0.00012
Yb9 0.00051 0.00028 -0.00003
Yb10 -0.00058 -0.00010 -0.00070
Yb11 -0.00009 0.00001 -0.00024
Yb12 -0.00043 0.00030 0.00022
Yb13 -0.00046 -0.00052 0.00030
Yb14 0.00833 -0.00371 0.00162
Yb15 0.00172 -0.00038 0.00030
Yb16 0.00047 -0.00067 -0.00017
Sm1 -0.00006 -0.00026 -0.00036
Sm2 -0.00020 0.00080 0.00009
Sm3 0.00154 -0.00096 0.00005
Sm4 -0.00135 -0.00070 -0.00047
Sm5 -0.00111 0.00034 0.00033
Sm6 0.00037 -0.00034 0.00069
Sm7 0.00007 -0.00043 0.00016
Sm8 0.00042 0.00028 0.00068

Eu4 moved by -0.01500 -0.00002 -0.00006; energy -541683.894084
Eu1 0.00080 0.00087 -0.00013
Eu2 -0.00808 0.00323 -0.00147
Eu3 0.00014 -0.00055 0.00038
Eu4 0.03179 0.00145 0.00010
Eu5 -0.00014 0.00016 -0.00008
Eu6 0.00066 -0.00012 0.00008
Eu7 0.00057 0.00001 -0.00011
Eu8 0.00024 0.00026 -0.00030
Eu9 -0.00585 -0.00247 0.00405
Eu10 0.00000 -0.00001 -0.00017
Eu11 -0.00006 0.00014 -0.00003
Eu12 -0.00011 -0.00013 -0.00032
Eu13 0.00032 -0.00026 0.00017
Eu14 -0.00030 0.00024 -0.00068
Eu15 0.00030 -0.00014 0.00036
Eu16 0.00017 -0.00154 -0.00045
Eu17 -0.00014 0.00052 -0.00073
Eu18 0.00024 -0.00032 -0.00011
Eu19 -0.00113 0.00074 -0.00046
Eu20 0.00046 0.00004 -0.00010
Eu21 -0.00090 0.00032 0.00085
Eu22 0.00069 0.00030 -0.00032
Eu23 0.00002 0.00039 0.00004
Eu24 -0.00014 -0.00018 -0.00017
Eu25 -0.00002 0.00060 -0.00389
Eu26 0.00008 -0.00033 -0.00008
Eu27 -0.00079 -0.00043 -0.00011
Eu28 0.00058 -0.00042 0.00080
Eu29 -0.00003 0.00015 -0.00017
Eu30 -0.00109 -0.00060 -0.00371
Yb1 -0.00022 -0.00144 -0.00016
Yb2 -0.00684 -0.00466 0.00558
Yb3 -0.00160 -0.00095 0.00069
Yb4 -0.00008 0.00025 0.00001
Yb5 -0.00008 0.00013 0.00016
Yb6 -0.00043 -0.00017 -0.00013
Yb7 0.00032 -0.00020 0.00025
Yb8 0.00035 0.00029 0.00021
Yb9 0.00031 0.00035 0.00000
Yb10 0.00029 -0.00026 0.00017
Yb11 -0.00099 0.00021 -0.00007
Yb12 -0.00017 0.00026 -0.00014
Yb13 -0.00051 -0.00063 0.00032
Yb14 -0.00982 0.00522 -0.00029
Yb15 -0.00038 -0.00031 0.00034
Yb16 0.00043 -0.00062 -0.00033
Sm1 -0.00080 0.00020 0.00009
Sm2 0.00019 -0.00054 0.00085
Sm3 -0.00162 0.00095 0.00038
Sm4 -0.00036 -0.00064 0.00026
Sm5 0.00238 0.00168 -0.00083
Sm6 0.00078 -0.00094 0.00021
Sm7 0.00006 0.00023 -0.00058
Sm8 0.00044 -0.00041 -0.00027

Eu4 moved by 0.00424 0.01439 0.00000; energy -541683.894086
Eu1 -0.00076 -0.00095 0.00035
Eu2 -0.00221 0.00037 -0.00043
Eu3 0.00118 0.00014 0.00006
Eu4 -0.00992 -0.03176 -0.00154
Eu5 0.00059 0.00204 -0.00036
Eu6 0.00046 -0.00056 -0.00015
Eu7 0.00042 -0.00054 -0.00046
Eu8 -0.00059 -0.00011 0.00020
Eu9 0.00416 0.00254 -0.00324
Eu10 -0.00073 -0.00154 0.00020
Eu11 -0.00046 -0.00028 0.00028
Eu12 0.00082 0.00047 -0.00024
Eu13 0.00000 0.00023 -0.00006
Eu14 -0.00021 0.00062 -0.00041
Eu15 0.00008 -0.00112 -0.00036
Eu16 0.00073 0.01184 0.00204
Eu17 0.00002 0.00038 -0.00008
Eu18 0.00014 0.00072 -0.00022
Eu19 -0.00117 0.00038 -0.00099
Eu20 0.00075 0.00004 -0.00013
Eu21 0.00045 0.00135 0.00081
Eu22 0.00064 0.00063 -0.00071
Eu23 0.00014 -0.00006 -0.00006
Eu24 0.00008 0.00037 -0.00005
Eu25 0.00139 0.00101 0.00167
Eu26 0.00056 -0.00002 0.00010
Eu27 -0.00056 -0.00031 0.00027
Eu28 0.00019 -0.00116 0.00039
Eu29 -0.00013 0.00020 0.00016
Eu30 0.00052 -0.00016 0.00238
Yb1 0.00149 0.01221 0.00299
Yb2 0.00493 0.00192 -0.00414
Yb3 -0.00117 -0.00082 0.00060
Yb4 -0.00048 0.00019 0.00017
Yb5 -0.00026 0.00022 0.00014
Yb6 -0.00008 -0.00004 0.00002
Yb7 -0.00010 -0.00075 -0.00005
Yb8 0.00042 0.00066 0.00036
Yb9 0.00039 0.00032 -0.00012
Yb10 -0.00019 -0.00031 -0.00014
Yb11 -0.00066 0.00022 -0.00011
Yb12 -0.00009 0.00086 0.00018
Yb13 -0.00042 -0.00056 0.00039
Yb14 -0.00252 0.00162 0.00041
Yb15 0.00109 0.00038 0.00015
Yb16 0.00044 -0.00077 -0.00039
Sm1 -0.00074 -0.00008 -0.00014
Sm2 0.00017 0.00057 -0.00029
Sm3 0.00063 0.00001 0.00038
Sm4 -0.00100 -0.00057 -0.00009
Sm5 0.00035 0.00057 -0.00046
Sm6 0.00078 -0.00051 0.00051
Sm7 -0.00032 0.00005 -0.00017
Sm8 0.00067 -0.00017 0.00039

Eu4 moved by -0.00424 -0.01439 0.00000; energy -541683.894028
Eu1 0.00133 0.00179 -0.00030
Eu2 0.00119 -0.00123 -0.00043
Eu3 0.00008 -0.00040 0.00027
Eu4 0.01066 0.03175 0.00127
Eu5 0.00027 -0.00163 0.00090
Eu6 0.00011 0.00120 0.00023
Eu7 0.00053 0.00016 0.00019
Eu8 0.00031 -0.00020 -0.00040
Eu9 -0.00518 -0.00165 0.00307
Eu10 0.00027 0.00100 -0.00016
Eu11 0.00007 0.00018 -0.00009
Eu12 0.00052 -0.00064 -0.00041
Eu13 -0.00008 -0.00015 0.00038
Eu14 -0.00033 0.00041 -0.00058
Eu15 0.00044 0.00029 0.00066
Eu16 -0.00153 -0.01100 -0.00224
Eu17 0.00007 0.00044 -0.00036
Eu18 -0.00028 -0.00089 -0.00020
Eu19 -0.00117 0.00076 -0.00061
Eu20 0.00063 0.00024 -0.00033
Eu21 0.00035 -0.00086 -0.00037
Eu22 0.00064 0.00021 -0.00044
Eu23 0.00037 0.00018 -0.00002
Eu24 -0.00034 -0.00008 -0.00006
Eu25 0.00032 0.00118 -0.00291
Eu26 -0.00009 -0.00011 -0.00010
Eu27 -0.00075 -0.00072 -0.00013
Eu28 -0.00008 0.00088 0.00080
Eu29 -0.00010 0.00034 -0.00018
Eu30 -0.00118 0.00004 -0.00215
Yb1 -0.00165 -0.01258 -0.00308
Yb2 -0.00555 -0.00384 0.00450
Yb3 -0.00090 -0.00202 0.00089
Yb4 -0.00006 -0.00010 -0.00003
Yb5 -0.00018 0.00021 -0.00014
Yb6 -0.00048 -0.00014 -0.00008
Yb7 0.00032 0.00014 0.00051
Yb8 0.00041 -0.00006 -0.00003
Yb9 0.00043 0.00031 0.00008
Yb10 -0.00010 -0.00006 -0.00038
Yb11 -0.00043 0.00001 -0.00019
Yb12 -0.00050 -0.00028 -0.00010
Yb13 -0.00054 -0.00058 0.00022
Yb14 0.00128 -0.00026 0.00096
Yb15 0.00022 -0.00106 0.00051
Yb16 0.00046 -0.00052 -0.00011
Sm1 -0.00012 0.00002 -0.00012
Sm2 -0.00021 -0.00032 0.00122
Sm3 -0.00074 -0.00001 0.00004
Sm4 -0.00070 -0.00080 -0.00012
Sm5 0.00088 0.00143 -0.00002
Sm6 0.00037 -0.00079 0.00037
Sm7 0.00044 -0.00026 -0.00025
Sm8 0.00019 0.00004 0.00003

Eu4 moved by 0.00122 0.00362 0.01451; energy -541683.894057
Eu1 0.00038 0.00055 0.00042
Eu2 0.00013 -0.00087 -0.00051
Eu3 0.00059 0.00000 0.00036
Eu4 -0.00261 -0.00943 -0.03143
Eu5 0.00020 -0.00009 0.00079
Eu6 0.00024 0.00005 0.00018
Eu7 0.00045 -0.00073 0.00000
Eu8 -0.00029 -0.00020 -0.00105
Eu9 -0.00380 -0.00085 0.00212
Eu10 -0.00005 -0.00064 0.00016
Eu11 -0.00012 0.00019 -0.00109
Eu12 0.00067 -0.00003 0.00003
Eu13 -0.00013 0.00000 0.00033
Eu14 -0.00024 0.00067 0.00007
Eu15 -0.00016 -0.00053 -0.00065
Eu16 0.00055 0.00542 0.00020
Eu17 0.00046 0.00026 -0.00033
Eu18 -0.00013 0.00000 -0.00025
Eu19 -0.00138 0.00039 -0.00066
Eu20 0.00044 -0.00009 0.00002
Eu21 -0.00017 0.00108 0.00149
Eu22 0.00051 0.00076 -0.00019
Eu23 0.00056 -0.00010 -0.00026
Eu24 -0.00025 0.00020 -0.00007
Eu25 0.00512 0.00252 0.01018
Eu26 0.00048 -0.00025 0.00014
Eu27 -0.00044 -0.00041 -0.00002
Eu28 0.00006 -0.00007 0.00074
Eu29 -0.00025 0.00011 0.00005
Eu30 0.00259 0.00110 0.01040
Yb1 0.00070 0.00621 0.00149
Yb2 -0.00383 -0.00304 0.00293
Yb3 -0.00097 -0.00124 0.00173
Yb4 -0.00027 0.00019 0.00013
Yb5 -0.00030 0.00044 0.00008
Yb6 -0.00033 -0.00005 0.00009
Yb7 0.00001 -0.00067 -0.00007
Yb8 0.00038 0.00041 0.00021
Yb9 0.00030 0.00017 -0.00002
Yb10 -0.00061 -0.00013 -0.00047
Yb11 -0.00084 0.00034 -0.00034
Yb12 -0.00030 0.00031 -0.00005
Yb13 -0.00040 -0.00071 0.00046
Yb14 0.00030 0.00037 0.00094
Yb15 0.00074 -0.00007 0.00095
Yb16 0.00048 -0.00092 -0.00005
Sm1 -0.00042 -0.00007 -0.00034
Sm2 0.00001 0.00043 0.00030
Sm3 0.00039 -0.00047 0.00121
Sm4 -0.00128 -0.00033 -0.00045
Sm5 0.00117 0.00068 -0.00032
Sm6 0.00084 -0.00066 0.00045
Sm7 0.00013 -0.00009 -0.00021
Sm8 0.00061 -0.00012 0.00009

Eu4 moved by -0.00122 -0.00362 -0.01451; energy -541683.894068
Eu1 0.00018 0.00026 -0.00037
Eu2 -0.00116 0.00002 -0.00030
Eu3 0.00066 -0.00026 -0.00003
Eu4 0.00339 0.00934 0.03110
Eu5 0.00065 0.00053 -0.00029
Eu6 0.00035 0.00059 -0.00009
Eu7 0.00049 0.00036 -0.00028
Eu8 0.00002 -0.00011 0.00085
Eu9 0.00276 0.00175 -0.00228
Eu10 -0.00040 0.00010 -0.00011
Eu11 -0.00027 -0.00029 0.00127
Eu12 0.00066 -0.00015 -0.00066
Eu13 0.00007 0.00007 0.00001
Eu14 -0.00030 0.00035 -0.00107
Eu15 0.00068 -0.00028 0.00094
Eu16 -0.00137 -0.00479 -0.00044
Eu17 -0.00037 0.00056 -0.00012
Eu18 0.00000 -0.00015 -0.00017
Eu19 -0.00097 0.00076 -0.00094
Eu20 0.00092 0.00036 -0.00048
Eu21 0.00093 -0.00053 -0.00102
Eu22 0.00078 0.00007 -0.00095
Eu23 -0.00006 0.00021 0.00018
Eu24 0.00000 0.00008 -0.00006
Eu25 -0.00352 -0.00037 -0.01166
Eu26 -0.00001 0.00012 -0.00014
Eu27 -0.00087 -0.00064 0.00016
Eu28 0.00006 -0.00022 0.00044
Eu29 0.00000 0.00043 -0.00005
Eu30 -0.00314 -0.00120 -0.00995
Yb1 -0.00084 -0.00635 -0.00148
Yb2 0.00324 0.00112 -0.00264
Yb3 -0.00107 -0.00160 -0.00023
Yb4 -0.00026 -0.00010 0.00000
Yb5 -0.00015 0.00000 -0.00008
Yb6 -0.00024 -0.00013 -0.00015
Yb7 0.00020 0.00007 0.00053
Yb8 0.00044 0.00019 0.00011
Yb9 0.00053 0.00045 -0.00001
Yb10 0.00032 -0.00024 -0.00006
Yb11 -0.00025 -0.00011 0.00003
Yb12 -0.00029 0.00026 0.00013
Yb13 -0.00056 -0.00043 0.00015
Yb14 -0.00152 0.00099 0.00043
Yb15 0.00060 -0.00064 -0.00035
Yb16 0.00042 -0.00037 -0.00046
Sm1 -0.00046 0.00002 0.00008
Sm2 -0.00006 -0.00016 0.00063
Sm3 -0.00052 0.00046 -0.00081
Sm4 -0.00042 -0.00102 0.00026
Sm5 0.00008 0.00132 -0.00016
Sm6 0.00030 -0.00062 0.00044
Sm7 0.00000 -0.00013 -0.00022
Sm8 0.00025 0.00000 0.00033

Eu5 moved by 0.01500 0.00002 0.00006; energy -541683.894146
Eu1 0.00188 0.00107 0.00028
Eu2 0.00392 0.00230 -0.00458
Eu3 0.00056 -0.00038 0.00002
Eu4 0.00094 -0.00008 -0.00037
Eu5 -0.02867 -0.00034 0.00076
Eu6 0.00053 0.00023 -0.00053
Eu7 0.00072 -0.00018 -0.00025
Eu8 -0.00024 0.00015 0.00004
Eu9 -0.00079 0.00076 -0.00017
Eu10 -0.00016 -0.00061 -0.00024
Eu11 0.00072 -0.00048 -0.00024
Eu12 0.00063 -0.00017 -0.00045
Eu13 -0.00025 -0.00018 0.00003
Eu14 -0.00040 0.00026 -0.00083
Eu15 0.00041 -0.00085 0.00037
Eu16 -0.00060 0.00046 -0.00038
Eu17 0.00796 -0.00406 0.00151
Eu18 0.00011 0.00088 -0.00001
Eu19 -0.00114 0.00050 -0.00077
Eu20 0.00114 -0.00010 -0.00056
Eu21 -0.00021 0.00081 0.00023
Eu22 0.00053 0.00019 -0.00066
Eu23 -0.00012 0.00002 0.00037
Eu24 0.00481 0.00308 -0.00408
Eu25 0.00073 0.00102 -0.00020
Eu26 0.00021 -0.00011 0.00021
Eu27 -0.00070 -0.00064 0.00022
Eu28 0.00072 -0.00043 -0.00012
Eu29 -0.00005 0.00051 0.00039
Eu30 -0.00063 0.00141 0.00053
Yb1 0.00107 0.00010 0.00281
Yb2 0.00665 -0.00461 0.00162
Yb3 -0.00153 -0.00123 0.00004
Yb4 -0.00037 0.00034 -0.00014
Yb5 -0.00040 0.00025 -0.00033
Yb6 -0.00011 -0.00016 -0.00047
Yb7 -0.00004 -0.00033 0.00027
Yb8 0.00029 0.00040 0.00010
Yb9 0.00103 0.00044 -0.00014
Yb10 -0.00013 -0.00009 -0.00040
Yb11 -0.00058 0.00024 -0.00004
Yb12 -0.00026 0.00040 0.00054
Yb13 -0.00040 -0.00044 0.00081
Yb14 -0.00044 0.00057 0.00093
Yb15 0.00047 -0.00043 0.00054
Yb16 0.00179 -0.00014 0.00297
Sm1 -0.00046 -0.00017 -0.00001
Sm2 0.00004 -0.00033 0.00041
Sm3 -0.00030 -0.00028 0.00008
Sm4 -0.00045 -0.00068 0.00028
Sm5 0.00045 0.00141 -0.00097
Sm6 0.00060 -0.00032 0.00026
Sm7 0.00012 0.00002 -0.00016
Sm8 0.00033 -0.00005 0.00044

Eu5 moved by -0.01500 -0.00002 -0.00006; energy -541683.894035
Eu1 -0.00134 -0.00030 -0.00026
Eu2 -0.00485 -0.00312 0.00365
Eu3 0.00066 0.00013 0.00029
Eu4 -0.00017 -0.00009 0.00018
Eu5 0.02952 0.00072 -0.00027
Eu6 0.00005 0.00046 0.00062
Eu7 0.00023 -0.00020 -0.00003
Eu8 -0.00005 -0.00046 -0.00026
Eu9 -0.00026 0.00014 0.00000
Eu10 -0.00029 0.00009 0.00032
Eu11 -0.00108 0.00038 0.00042
Eu12 0.00070 -0.00002 -0.00023
Eu13 0.00017 0.00025 0.00032
Eu14 -0.00015 0.00076 -0.00017
Eu15 0.00012 0.00009 -0.00008
Eu16 -0.00016 0.00016 0.00015
Eu17 -0.00772 0.00477 -0.00194
Eu18 -0.00023 -0.00100 -0.00037
Eu19 -0.00119 0.00066 -0.00083
Eu20 0.00023 0.00038 0.00009
Eu21 0.00099 -0.00031 0.00023
Eu22 0.00077 0.00064 -0.00045
Eu23 0.00065 0.00009 -0.00045
Eu24 -0.00513 -0.00284 0.00402
Eu25 0.00094 0.00115 -0.00111
Eu26 0.00024 -0.00002 -0.00020
Eu27 -0.00062 -0.00042 -0.00007
Eu28 -0.00060 0.00013 0.00129
Eu29 -0.00018 0.00002 -0.00040
Eu30 -0.00003 -0.00157 -0.00030
Yb1 -0.00119 -0.00017 -0.00278
Yb2 -0.00739 0.00281 -0.00136
Yb3 -0.00048 -0.00159 0.00150
Yb4 -0.00017 -0.00026 0.00027
Yb5 -0.00004 0.00020 0.00033
Yb6 -0.00046 -0.00001 0.00041
Yb7 0.00026 -0.00026 0.00017
Yb8 0.00055 0.00019 0.00022
Yb9 -0.00021 0.00019 0.00010
Yb10 -0.00017 -0.00028 -0.00013
Yb11 -0.00049 -0.00002 -0.00027
Yb12 -0.00032 0.00015 -0.00045
Yb13 -0.00057 -0.00070 -0.00019
Yb14 -0.00080 0.00082 0.00043
Yb15 0.00085 -0.00025 0.00011
Yb16 -0.00091 -0.00115 -0.00345
Sm1 -0.00041 0.00013 -0.00027
Sm2 -0.00008 0.00061 0.00052
Sm3 0.00012 0.00023 0.00031
Sm4 -0.00121 -0.00062 -0.00047
Sm5 0.00080 0.00059 0.00051
Sm6 0.00054 -0.00098 0.00062
Sm7 0.00001 -0.00024 -0.00024
Sm8 0.00050 -0.00009 -0.00003

Eu5 moved by 0.00424 0.01439 0.00000; energy -541683.894142
Eu1 0.00090 0.00196 0.00033
Eu2 0.00351 0.00125 -0.00401
Eu3 0.00085 -0.00069 0.00038
Eu4 0.00059 0.00177 -0.00097
Eu5 -0.00828 -0.02806 0.00119
Eu6 -0.00007 0.00030 0.00000
Eu7 0.00034 -0.00015 -0.00040
Eu8 0.00002 -0.00009 -0.00020
Eu9 -0.00023 0.00058 -0.00013
Eu10 -0.00027 -0.00113 -0.00020
Eu11 -0.00011 0.00041 0.00061
Eu12 0.00054 -0.00012 -0.00036
Eu13 -0.00036 0.00028 0.00024
Eu14 -0.00054 -0.00009 -0.00065
Eu15 0.00053 -0.00124 0.00047
Eu16 -0.00024 0.00098 -0.00012
Eu17 -0.00158 0.00096 -0.00048
Eu18 0.00099 0.00902 0.00170
Eu19 -0.00116 0.00043 -0.00092
Eu20 0.00080 0.00040 -0.00027
Eu21 0.00043 -0.00068 -0.00003
Eu22 0.00046 0.00070 -0.00040
Eu23 0.00023 -0.00042 -0.00007
Eu24 0.00447 0.00211 -0.00367
Eu25 0.00077 0.00101 -0.00104
Eu26 0.00010 -0.00014 -0.00006
Eu27 -0.00063 -0.00062 -0.00034
Eu28 -0.00007 0.00047 0.00106
Eu29 -0.00016 0.00023 0.00047
Eu30 0.00092 0.01098 0.00190
Yb1 0.00051 0.00012 0.00210
Yb2 -0.00160 0.00009 -0.00013
Yb3 -0.00150 -0.00145 0.00023
Yb4 -0.00007 0.00032 -0.00025
Yb5 -0.00019 0.00021 0.00013
Yb6 -0.00044 -0.00022 -0.00019
Yb7 0.00005 -0.00044 0.00045
Yb8 0.00022 0.00035 0.00020
Yb9 0.00023 0.00131 -0.00066
Yb10 -0.00021 -0.00012 -0.00020
Yb11 -0.00047 -0.00007 -0.00011
Yb12 -0.00044 0.00046 0.00029
Yb13 -0.00024 -0.00054 0.00050
Yb14 -0.00051 0.00068 0.00059
Yb15 0.00053 -0.00035 0.00056
Yb16 0.00120 -0.00025 0.00194
Sm1 -0.00051 -0.00037 0.00004
Sm2 0.00046 -0.00002 0.00101
Sm3 -0.00079 -0.00091 0.00003
Sm4 -0.00086 0.00016 -0.00006
Sm5 0.00087 0.00078 -0.00069
Sm6 0.00049 -0.00048 0.00020
Sm7 0.00026 0.00013 -0.00041
Sm8 0.00016 0.00012 0.00038

Eu5 moved by -0.00424 -0.01439 0.00000; energy -541683.894035
Eu1 -0.00037 -0.00115 -0.00030
Eu2 -0.00450 -0.00210 0.00313
Eu3 0.00038 0.00042 -0.00007
Eu4 0.00016 -0.00188 0.00071
Eu5 0.00911 0.02844 -0.00070
Eu6 0.00065 0.00040 0.00010
Eu7 0.00061 -0.00023 0.00011
Eu8 -0.00030 -0.00022 -0.00001
Eu9 -0.00083 0.00032 -0.00003
Eu10 -0.00019 0.00061 0.00029
Eu11 -0.00024 -0.00054 -0.00045
Eu12 0.00080 -0.00007 -0.00033
Eu13 0.00029 -0.00022 0.00009
Eu14 -0.00001 0.00109 -0.00036
Eu15 0.00000 0.00048 -0.00016
Eu16 -0.00051 -0.00036 -0.00011
Eu17 0.00163 -0.00016 0.00000
Eu18 -0.00111 -0.00940 -0.00214
Eu19 -0.00118 0.00072 -0.00069
Eu20 0.00057 -0.00012 -0.00019
Eu21 0.00034 0.00116 0.00050
Eu22 0.00084 0.00014 -0.00073
Eu23 0.00028 0.00051 -0.00001
Eu24 -0.00476 -0.00185 0.00357
Eu25 0.00090 0.00117 -0.00026
Eu26 0.00036 0.00002 0.00006
Eu27 -0.00068 -0.00045 0.00048
Eu28 0.00016 -0.00073 0.00013
Eu29 -0.00009 0.00029 -0.00047
Eu30 -0.00153 -0.01087 -0.00160
Yb1 -0.00062 -0.00020 -0.00204
Yb2 0.00107 -0.00202 0.00043
Yb3 -0.00052 -0.00137 0.00129
Yb4 -0.00045 -0.00023 0.00039
Yb5 -0.00025 0.00024 -0.00014
Yb6 -0.00013 0.00005 0.00012
Yb7 0.00017 -0.00016 0.00000
Yb8 0.00061 0.00025 0.00012
Yb9 0.00061 -0.00072 0.00067
Yb10 -0.00009 -0.00026 -0.00032
Yb11 -0.00060 0.00031 -0.00021
Yb12 -0.00015 0.00010 -0.00019
Yb13 -0.00072 -0.00061 0.00011
Yb14 -0.00074 0.00070 0.00077
Yb15 0.00078 -0.00032 0.00009
Yb16 -0.00033 -0.00103 -0.00244
Sm1 -0.00037 0.00032 -0.00031
Sm2 -0.00050 0.00029 -0.00009
Sm3 0.00058 0.00085 0.00035
Sm4 -0.00080 -0.00145 -0.00012
Sm5 0.00039 0.00122 0.00023
Sm6 0.00067 -0.00080 0.00066
Sm7 -0.00013 -0.00036 -0.00001
Sm8 0.00068 -0.00026 0.00003

Eu5 moved by 0.00122 0.00362 0.01451; energy -541683.894167
Eu1 0.00062 0.00089 0.00050
Eu2 -0.00372 -0.00235 0.00220
Eu3 0.00112 -0.00026 0.00001
Eu4 0.00076 -0.00035 0.00039
Eu5 -0.00148 -0.00615 -0.02678
Eu6 -0.00019 0.00037 -0.00042
Eu7 0.00041 -0.00016 -0.00039
Eu8 -0.00021 -0.00043 0.00010
Eu9 -0.00065 0.00038 0.00018
Eu10 -0.00040 -0.00073 -0.00069
Eu11 -0.00029 0.00023 0.00181
Eu12 0.00035 0.00004 -0.00041
Eu13 0.00018 0.00025 -0.00111
Eu14 -0.00052 -0.00002 -0.00116
Eu15 0.00054 -0.00110 0.00033
Eu16 -0.00028 0.00040 -0.00026
Eu17 0.00076 -0.00030 -0.00009
Eu18 0.00040 0.00408 0.00031
Eu19 -0.00117 0.00047 -0.00081
Eu20 0.00051 0.00021 -0.00033
Eu21 0.00027 0.00023 0.00025
Eu22 0.00073 0.00046 -0.00074
Eu23 0.00040 0.00010 -0.00008
Eu24 -0.00299 -0.00170 0.00259
Eu25 0.00093 0.00111 -0.00041
Eu26 0.00045 -0.00001 0.00007
Eu27 -0.00072 -0.00069 0.00023
Eu28 -0.00033 0.00015 0.00184
Eu29 -0.00013 0.00027 0.00026
Eu30 0.00054 0.00472 0.00018
Yb1 0.00260 0.00048 0.00928
Yb2 0.00070 -0.00124 0.00058
Yb3 -0.00169 -0.00129 0.00013
Yb4 -0.00047 0.00011 0.00001
Yb5 -0.00038 0.00025 -0.00025
Yb6 -0.00038 -0.00016 -0.00007
Yb7 -0.00006 -0.00027 0.00035
Yb8 0.00026 0.00053 0.00039
Yb9 0.00051 0.00053 0.00074
Yb10 -0.00028 0.00001 -0.00042
Yb11 -0.00040 0.00007 -0.00020
Yb12 -0.00004 0.00043 0.00042
Yb13 -0.00011 -0.00040 0.00056
Yb14 -0.00023 0.00064 0.00070
Yb15 0.00091 -0.00026 -0.00077
Yb16 0.00382 0.00067 0.00988
Sm1 -0.00079 -0.00031 0.00035
Sm2 0.00025 -0.00012 0.00094
Sm3 -0.00058 0.00002 0.00011
Sm4 -0.00130 -0.00071 0.00073
Sm5 0.00071 0.00120 -0.00089
Sm6 0.00033 -0.00042 0.00020
Sm7 0.00028 -0.00010 -0.00040
Sm8 0.00033 0.00013 0.00005

Eu5 moved by -0.00122 -0.00362 -0.01451; energy -541683.894037
Eu1 -0.00002 -0.00007 -0.00043
Eu2 0.00269 0.00148 -0.00305
Eu3 0.00010 -0.00001 0.00030
Eu4 0.00000 0.00020 -0.00058
Eu5 0.00226 0.00651 0.02721
Eu6 0.00076 0.00033 0.00053
Eu7 0.00054 -0.00021 0.00012
Eu8 -0.00007 0.00012 -0.00030
Eu9 -0.00041 0.00051 -0.00034
Eu10 -0.00005 0.00020 0.00078
Eu11 -0.00011 -0.00031 -0.00159
Eu12 0.00098 -0.00023 -0.00030
Eu13 -0.00025 -0.00019 0.00142
Eu14 -0.00003 0.00102 0.00013
Eu15 -0.00002 0.00033 -0.00002
Eu16 -0.00048 0.00022 0.00004
Eu17 -0.00072 0.00111 -0.00037
Eu18 -0.00054 -0.00424 -0.00071
Eu19 -0.00117 0.00067 -0.00080
Eu20 0.00087 0.00007 -0.00014
Eu21 0.00049 0.00027 0.00022
Eu22 0.00056 0.00038 -0.00040
Eu23 0.00012 0.00000 -0.00001
Eu24 0.00274 0.00195 -0.00272
Eu25 0.00074 0.00107 -0.00089
Eu26 0.00001 -0.00012 -0.00007
Eu27 -0.00060 -0.00036 -0.00007
Eu28 0.00047 -0.00045 -0.00067
Eu29 -0.00010 0.00028 -0.00026
Eu30 -0.00114 -0.00482 0.00008
Yb1 -0.00280 -0.00057 -0.00950
Yb2 -0.00123 -0.00069 -0.00029
Yb3 -0.00031 -0.00154 0.00140
Yb4 -0.00006 -0.00003 0.00012
Yb5 -0.00006 0.00020 0.00025
Yb6 -0.00020 -0.00001 0.00000
Yb7 0.00028 -0.00033 0.00011
Yb8 0.00058 0.00006 -0.00007
Yb9 0.00031 0.00008 -0.00077
Yb10 -0.00002 -0.00039 -0.00011
Yb11 -0.00067 0.00015 -0.00011
Yb12 -0.00054 0.00012 -0.00033
Yb13 -0.00085 -0.00075 0.00005
Yb14 -0.00103 0.00074 0.00066
Yb15 0.00040 -0.00042 0.00144
Yb16 -0.00282 -0.00191 -0.01010
Sm1 -0.00008 0.00027 -0.00062
Sm2 -0.00031 0.00040 -0.00001
Sm3 0.00039 -0.00007 0.00027
Sm4 -0.00040 -0.00062 -0.00092
Sm5 0.00054 0.00081 0.00042
Sm6 0.00081 -0.00087 0.00066
Sm7 -0.00016 -0.00012 -0.00001
Sm8 0.00051 -0.00026 0.00036

Eu6 moved by 0.01500 0.00002 0.00006; energy -541683.894061
Eu1 0.00161 0.00052 0.00012
Eu2 -0.00081 -0.00043 -0.00072
Eu3 0.00062 0.00084 0.00015
Eu4 0.00001 0.00022 -0.00023
Eu5 0.00066 -0.00027 -0.00013
Eu6 -0.02992 -0.00074 -0.00018
Eu7 0.00014 -0.00032 -0.00018
Eu8 0.00019 0.00017 0.00031
Eu9 -0.00018 0.00011 -0.00043
Eu10 -0.00067 -0.00040 0.00011
Eu11 -0.00024 -0.00008 -0.00013
Eu12 0.00224 -0.00086 -0.00175
Eu13 0.00025 -0.00009 -0.00017
Eu14 -0.00019 0.00046 -0.00049
Eu15 -0.00067 0.00012 -0.00025
Eu16 0.00550 -0.00325 0.00105
Eu17 0.00078 0.00031 -0.00028
Eu18 -0.00093 -0.00016 0.00018
Eu19 -0.00108 0.00050 -0.00097
Eu20 0.00054 0.00039 -0.00026
Eu21 0.00125 0.00021 0.00044
Eu22 0.00046 0.00057 -0.00038
Eu23 0.00034 -0.00019 -0.00041
Eu24 -0.00044 0.00021 0.00038
Eu25 0.00065 0.00066 -0.00041
Eu26 0.00018 -0.00027 0.00031
Eu27 -0.00040 -0.00046 0.00068
Eu28 0.00787 -0.00462 0.00208
Eu29 -0.00021 0.00004 0.00035
Eu30 -0.00048 -0.00016 0.00037
Yb1 0.00018 0.00022 -0.00015
Yb2 -0.00028 -0.00073 0.00029
Yb3 -0.00123 -0.00184 0.00087
Yb4 0.00063 0.00039 0.00296
Yb5 -0.00024 0.00009 -0.00048
Yb6 -0.00045 -0.00014 0.00032
Yb7 0.00001 -0.00036 0.00016
Yb8 0.00033 0.00047 0.00001
Yb9 0.00056 0.00033 -0.00035
Yb10 -0.00006 -0.00030 -0.00026
Yb11 0.00474 0.00320 -0.00500
Yb12 0.00454 0.00336 -0.00392
Yb13 -0.00046 -0.00063 0.00043
Yb14 -0.00063 0.00173 0.00064
Yb15 0.00071 -0.00017 0.00048
Yb16 0.00066 -0.00060 -0.00020
Sm1 -0.00017 -0.00046 0.00009
Sm2 0.00241 0.00141 0.00050
Sm3 0.00026 0.00048 0.00023
Sm4 -0.00110 -0.00065 -0.00015
Sm5 0.00024 0.00029 -0.00006
Sm6 0.00069 -0.00058 0.00056
Sm7 0.00089 0.00088 0.00345
Sm8 0.00067 0.00053 0.00042

Eu6 moved by -0.01500 -0.00002 -0.00006; energy -541683.894102
Eu1 -0.00098 0.00032 -0.00007
Eu2 -0.00019 -0.00044 -0.00013
Eu3 0.00061 -0.00113 0.00015
Eu4 0.00074 -0.00035 -0.00004
Eu5 0.00019 0.00064 0.00068
Eu6 0.03060 0.00143 0.00030
Eu7 0.00081 -0.00007 -0.00010
Eu8 -0.00048 -0.00047 -0.00051
Eu9 -0.00086 0.00077 0.00027
Eu10 0.00022 -0.00012 -0.00005
Eu11 -0.00014 -0.00002 0.00033
Eu12 -0.00092 0.00072 0.00112
Eu13 -0.00031 0.00016 0.00048
Eu14 -0.00034 0.00055 -0.00051
Eu15 0.00119 -0.00092 0.00055
Eu16 -0.00618 0.00378 -0.00128
Eu17 -0.00069 0.00048 -0.00017
Eu18 0.00082 0.00003 -0.00060
Eu19 -0.00127 0.00064 -0.00063
Eu20 0.00083 -0.00011 -0.00021
Eu21 -0.00052 0.00038 -0.00002
Eu22 0.00084 0.00025 -0.00075
Eu23 0.00015 0.00030 0.00033
Eu24 0.00021 0.00008 -0.00051
Eu25 0.00103 0.00150 -0.00087
Eu26 0.00029 0.00015 -0.00030
Eu27 -0.00093 -0.00058 -0.00053
Eu28 -0.00791 0.00440 -0.00093
Eu29 -0.00002 0.00051 -0.00035
Eu30 -0.00012 0.00003 -0.00012
Yb1 -0.00030 -0.00030 0.00015
Yb2 -0.00029 -0.00117 0.00002
Yb3 -0.00079 -0.00099 0.00066
Yb4 -0.00117 -0.00031 -0.00282
Yb5 -0.00020 0.00034 0.00048
Yb6 -0.00011 -0.00002 -0.00037
Yb7 0.00020 -0.00025 0.00029
Yb8 0.00050 0.00014 0.00031
Yb9 0.00026 0.00029 0.00032
Yb10 -0.00023 -0.00007 -0.00027
Yb11 -0.00589 -0.00303 0.00480
Yb12 -0.00507 -0.00275 0.00393
Yb13 -0.00050 -0.00052 0.00017
Yb14 -0.00063 -0.00033 0.00074
Yb15 0.00059 -0.00050 0.00018
Yb16 0.00024 -0.00069 -0.00031
Sm1 -0.00070 0.00038 -0.00035
Sm2 -0.00254 -0.00127 0.00039
Sm3 -0.00040 -0.00050 0.00017
Sm4 -0.00059 -0.00070 -0.00005
Sm5 0.00101 0.00173 -0.00043
Sm6 0.00046 -0.00070 0.00033
Sm7 -0.00077 -0.00108 -0.00388
Sm8 0.00018 -0.00065 -0.00001

Eu6 moved by 0.00424 0.01439 0.00000; energy -541683.894102
Eu1 0.00088 0.00091 0.00011
Eu2 -0.00072 -0.00093 -0.00043
Eu3 0.00152 0.00839 0.00236
Eu4 0.00072 -0.00098 -0.00021
Eu5 0.00038 0.00006 0.00019
Eu6 -0.00922 -0.02807 -0.00083
Eu7 0.00054 -0.00020 -0.00018
Eu8 0.00007 0.00004 -0.00036
Eu9 -0.00075 0.00048 0.00017
Eu10 -0.00021 -0.00066 0.00074
Eu11 -0.00036 -0.00007 0.00011
Eu12 0.00027 0.00091 0.00046
Eu13 -0.00012 -0.00011 0.00005
Eu14 -0.00018 0.00044 -0.00054
Eu15 0.00048 -0.00012 0.00007
Eu16 -0.00122 0.00095 -0.00012
Eu17 0.00020 0.00150 0.00015
Eu18 -0.00038 -0.00046 0.00020
Eu19 -0.00116 0.00059 -0.00068
Eu20 0.00102 0.00040 -0.00047
Eu21 0.00078 0.00122 0.00058
Eu22 0.00045 0.00026 -0.00085
Eu23 -0.00003 -0.00066 -0.00033
Eu24 -0.00022 -0.00023 0.00013
Eu25 0.00053 0.00111 -0.00048
Eu26 0.00001 -0.00016 0.00017
Eu27 -0.00032 -0.00075 0.00051
Eu28 -0.00229 0.00047 -0.00019
Eu29 -0.00024 0.00015 0.00014
Eu30 -0.00020 -0.00008 0.00013
Yb1 0.00038 0.00020 -0.00004
Yb2 -0.00014 -0.00008 0.00017
Yb3 -0.00137 -0.00248 0.00102
Yb4 0.00065 0.00031 0.00193
Yb5 -0.00014 0.00048 0.00007
Yb6 -0.00047 -0.00019 0.00025
Yb7 -0.00003 -0.00026 0.00026
Yb8 0.00060 0.00025 0.00007
Yb9 0.00031 0.00018 -0.00011
Yb10 -0.00050 -0.00079 -0.00075
Yb11 0.00370 0.00284 -0.00412
Yb12 0.00404 0.00320 -0.00356
Yb13 -0.00058 -0.00062 0.00028
Yb14 0.00089 0.01120 0.00252
Yb15 0.00055 -0.00036 0.00035
Yb16 0.00054 -0.00058 -0.00032
Sm1 -0.00058 0.00041 -0.00136
Sm2 0.00038 0.00235 0.00036
Sm3 0.00041 0.00013 -0.00003
Sm4 -0.00109 -0.00050 0.00029
Sm5 -0.00026 -0.00074 -0.00022
Sm6 0.00102 -0.00004 -0.00009
Sm7 0.00058 -0.00023 0.00198
Sm8 0.00083 0.00089 0.00046

Eu6 moved by -0.00424 -0.01439 0.00000; energy -541683.894066
Eu1 -0.00029 -0.00011 -0.00007
Eu2 -0.00028 0.00007 -0.00042
Eu3 -0.00025 -0.00846 -0.00199
Eu4 0.00006 0.00087 -0.00006
Eu5 0.00047 0.00032 0.00035
Eu6 0.00988 0.02883 0.00097
Eu7 0.00042 -0.00017 -0.00010
Eu8 -0.00036 -0.00035 0.00016
Eu9 -0.00029 0.00040 -0.00032
Eu10 -0.00024 0.00014 -0.00068
Eu11 -0.00002 -0.00004 0.00009
Eu12 0.00106 -0.00102 -0.00107
Eu13 0.00005 0.00017 0.00026
Eu14 -0.00036 0.00057 -0.00047
Eu15 0.00005 -0.00068 0.00023
Eu16 0.00036 -0.00036 -0.00015
Eu17 -0.00010 -0.00070 -0.00059
Eu18 0.00024 0.00032 -0.00062
Eu19 -0.00119 0.00054 -0.00092
Eu20 0.00036 -0.00012 0.00000
Eu21 -0.00002 -0.00069 -0.00009
Eu22 0.00083 0.00056 -0.00031
Eu23 0.00052 0.00077 0.00025
Eu24 -0.00001 0.00052 -0.00024
Eu25 0.00115 0.00105 -0.00080
Eu26 0.00046 0.00003 -0.00016
Eu27 -0.00100 -0.00028 -0.00035
Eu28 0.00242 -0.00080 0.00136
Eu29 0.00001 0.00040 -0.00014
Eu30 -0.00040 -0.00005 0.00012
Yb1 -0.00050 -0.00026 0.00005
Yb2 -0.00042 -0.00181 0.00014
Yb3 -0.00065 -0.00035 0.00051
Yb4 -0.00119 -0.00024 -0.00182
Yb5 -0.00030 -0.00004 -0.00006
Yb6 -0.00008 0.00002 -0.00031
Yb7 0.00024 -0.00035 0.00020
Yb8 0.00024 0.00035 0.00025
Yb9 0.00051 0.00044 0.00008
Yb10 0.00021 0.00043 0.00022
Yb11 -0.00483 -0.00264 0.00387
Yb12 -0.00455 -0.00263 0.00359
Yb13 -0.00039 -0.00053 0.00033
Yb14 -0.00217 -0.01012 -0.00122
Yb15 0.00076 -0.00031 0.00031
Yb16 0.00037 -0.00071 -0.00018
Sm1 -0.00034 -0.00044 0.00104
Sm2 -0.00050 -0.00214 0.00056
Sm3 -0.00059 -0.00014 0.00042
Sm4 -0.00062 -0.00087 -0.00048
Sm5 0.00153 0.00278 -0.00026
Sm6 0.00013 -0.00124 0.00097
Sm7 -0.00044 0.00000 -0.00238
Sm8 0.00001 -0.00101 -0.00004

Eu6 moved by 0.00122 0.00362 0.01451; energy -541683.894058
Eu1 0.00091 0.00071 0.00098
Eu2 -0.00061 -0.00049 -0.00033
Eu3 0.00093 0.00361 0.00077
Eu4 0.00041 -0.00047 0.00003
Eu5 -0.00015 0.00025 -0.00022
Eu6 -0.00253 -0.00769 -0.02985
Eu7 0.00025 -0.00015 0.00006
Eu8 -0.00005 -0.00020 -0.00020
Eu9 -0.00061 0.00061 0.00001
Eu10 0.00029 0.00003 0.00015
Eu11 -0.00020 -0.00018 -0.00011
Eu12 -0.00129 0.00127 0.00226
Eu13 -0.00026 -0.00012 0.00024
Eu14 -0.00038 0.00054 -0.00059
Eu15 -0.00023 -0.00010 -0.00026
Eu16 0.00063 0.00003 0.00012
Eu17 0.00043 0.00063 0.00054
Eu18 0.00029 -0.00021 -0.00044
Eu19 -0.00124 0.00053 -0.00075
Eu20 0.00053 0.00012 -0.00030
Eu21 0.00016 0.00015 0.00134
Eu22 0.00085 0.00046 -0.00042
Eu23 0.00005 -0.00042 -0.00086
Eu24 -0.00017 0.00001 -0.00002
Eu25 0.00090 0.00149 -0.00057
Eu26 0.00062 0.00013 -0.00084
Eu27 -0.00008 -0.00054 0.00028
Eu28 0.00092 -0.00074 0.00006
Eu29 -0.00012 0.00031 -0.00009
Eu30 0.00022 -0.00032 0.00003
Yb1 -0.00008 0.00009 0.00014
Yb2 -0.00014 -0.00080 0.00002
Yb3 -0.00090 -0.00153 0.00075
Yb4 0.00256 0.00124 0.00911
Yb5 -0.00041 0.00036 -0.00006
Yb6 -0.00023 0.00011 -0.00112
Yb7 0.00011 -0.00023 0.00023
Yb8 0.00075 0.00026 -0.00011
Yb9 0.00001 0.00021 0.00017
Yb10 -0.00059 -0.00055 -0.00098
Yb11 -0.00423 -0.00195 0.00346
Yb12 -0.00302 -0.00118 0.00252
Yb13 -0.00025 -0.00094 0.00060
Yb14 0.00006 0.00514 0.00159
Yb15 0.00091 -0.00050 0.00037
Yb16 0.00050 -0.00061 -0.00020
Sm1 -0.00094 -0.00003 0.00003
Sm2 0.00056 0.00119 0.00078
Sm3 0.00020 -0.00002 0.00017
Sm4 -0.00092 -0.00052 -0.00003
Sm5 0.00072 0.00073 -0.00035
Sm6 0.00031 -0.00076 0.00059
Sm7 0.00388 0.00133 0.01141
Sm8 0.00059 -0.00033 -0.00012

Eu6 moved by -0.00122 -0.00362 -0.01451; energy -541683.894091
Eu1 -0.00034 0.00007 -0.00096
Eu2 -0.00039 -0.00037 -0.00052
Eu3 0.00032 -0.00383 -0.00045
Eu4 0.00034 0.00036 -0.00029
Eu5 0.00099 0.00011 0.00076
Eu6 0.00308 0.00840 0.02985
Eu7 0.00070 -0.00022 -0.00033
Eu8 -0.00024 -0.00010 -0.00001
Eu9 -0.00044 0.00028 -0.00017
Eu10 -0.00075 -0.00055 -0.00008
Eu11 -0.00018 0.00007 0.00031
Eu12 0.00267 -0.00145 -0.00298
Eu13 0.00020 0.00018 0.00009
Eu14 -0.00017 0.00047 -0.00041
Eu15 0.00075 -0.00069 0.00055
Eu16 -0.00142 0.00060 -0.00032
Eu17 -0.00036 0.00018 -0.00096
Eu18 -0.00042 0.00007 0.00004
Eu19 -0.00110 0.00061 -0.00086
Eu20 0.00084 0.00015 -0.00016
Eu21 0.00058 0.00039 -0.00091
Eu22 0.00044 0.00035 -0.00069
Eu23 0.00045 0.00053 0.00077
Eu24 -0.00008 0.00027 -0.00009
Eu25 0.00077 0.00068 -0.00071
Eu26 -0.00015 -0.00025 0.00084
Eu27 -0.00124 -0.00051 -0.00012
Eu28 -0.00077 0.00039 0.00111
Eu29 -0.00010 0.00023 0.00008
Eu30 -0.00082 0.00018 0.00021
Yb1 -0.00004 -0.00016 -0.00014
Yb2 -0.00044 -0.00109 0.00027
Yb3 -0.00110 -0.00129 0.00078
Yb4 -0.00300 -0.00112 -0.00871
Yb5 -0.00003 0.00009 0.00007
Yb6 -0.00035 -0.00028 0.00109
Yb7 0.00011 -0.00038 0.00022
Yb8 0.00009 0.00034 0.00042
Yb9 0.00081 0.00042 -0.00020
Yb10 0.00031 0.00019 0.00046
Yb11 0.00314 0.00214 -0.00376
Yb12 0.00246 0.00173 -0.00244
Yb13 -0.00073 -0.00021 0.00001
Yb14 -0.00132 -0.00381 -0.00021
Yb15 0.00040 -0.00017 0.00027
Yb16 0.00041 -0.00068 -0.00031
Sm1 0.00005 -0.00001 -0.00031
Sm2 -0.00062 -0.00096 0.00017
Sm3 -0.00037 0.00002 0.00023
Sm4 -0.00078 -0.00081 -0.00016
Sm5 0.00053 0.00127 -0.00012
Sm6 0.00084 -0.00053 0.00030
Sm7 -0.00387 -0.00157 -0.01210
Sm8 0.00027 0.00020 0.00055

Eu7 moved by 0.01500 0.00002 0.00006; energy -541683.894140
Eu1 0.00004 0.00010 -0.00020
Eu2 -0.00065 -0.00040 -0.00047
Eu3 0.00053 -0.00034 0.00033
Eu4 0.00029 -0.00009 -0.00013
Eu5 0.00068 -0.00002 0.00024
Eu6 -0.00006 0.00051 -0.00018
Eu7 -0.03096 -0.00040 -0.00092
Eu8 0.00583 -0.00296 0.00121
Eu9 -0.00075 0.00082 -0.00008
Eu10 -0.00053 -0.00018 0.00062
Eu11 -0.00026 -0.00030 0.00046
Eu12 0.00149 0.00057 0.00283
Eu13 0.00067 0.00032 0.00036
Eu14 -0.00064 0.00036 -0.00077
Eu15 0.00096 -0.00074 -0.00021
Eu16 -0.00022 0.00048 -0.00017
Eu17 -0.00076 0.00063 -0.00084
Eu18 0.00008 -0.00013 -0.00045
Eu19 -0.00075 0.00090 -0.00094
Eu20 0.00073 0.00032 -0.00034
Eu21 0.00036 -0.00004 0.00017
Eu22 0.00074 0.00074 -0.00049
Eu23 0.00072 0.00004 0.00011
Eu24 0.00480 0.00280 -0.00491
Eu25 0.00122 0.00057 -0.00041
Eu26 0.00290 0.00096 0.00067
Eu27 -0.00174 -0.00035 0.00060
Eu28 0.00009 -0.00023 0.00080
Eu29 -0.00008 0.00029 -0.00002
Eu30 -0.00031 -0.00020 0.00035
Yb1 -0.00014 0.00001 0.00001
Yb2 -0.00029 -0.00067 0.00005
Yb3 -0.00102 -0.00125 0.00065
Yb4 0.00069 0.00040 0.00258
Yb5 0.00957 -0.00506 0.00162
Yb6 0.00001 0.00161 0.00023
Yb7 0.00012 -0.00006 0.00025
Yb8 0.00086 0.00000 0.00005
Yb9 0.00069 0.00039 0.00012
Yb10 0.00453 0.00254 -0.00455
Yb11 -0.00042 0.00030 0.00017
Yb12 -0.00048 0.00000 -0.00006
Yb13 -0.00088 -0.00022 0.00040
Yb14 -0.00072 0.00062 0.00086
Yb15 0.00068 -0.00054 0.00042
Yb16 0.00037 -0.00058 -0.00039
Sm1 -0.00052 -0.00029 -0.00023
Sm2 0.00027 -0.00005 -0.00017
Sm3 0.00005 0.00017 0.00011
Sm4 -0.00071 -0.00119 0.00024
Sm5 0.00068 0.00101 -0.00017
Sm6 0.00013 -0.00069 0.00060
Sm7 0.00188 -0.00023 -0.00047
Sm8 0.00018 -0.00036 0.00043

Eu7 moved by -0.01500 -0.00002 -0.00006; energy -541683.894004
Eu1 0.00052 0.00068 0.00025
Eu2 -0.00037 -0.00044 -0.00037
Eu3 0.00071 0.00007 -0.00003
Eu4 0.00049 -0.00002 -0.00013
Eu5 0.00019 0.00041 0.00031
Eu6 0.00062 0.00019 0.00029
Eu7 0.03197 -0.00006 0.00063
Eu8 -0.00596 0.00254 -0.00140
Eu9 -0.00032 0.00007 -0.00006
Eu10 0.00010 -0.00034 -0.00054
Eu11 -0.00012 0.00019 -0.00025
Eu12 -0.00019 -0.00077 -0.00353
Eu13 -0.00069 -0.00021 -0.00001
Eu14 0.00010 0.00066 -0.00024
Eu15 -0.00043 -0.00004 0.00052
Eu16 -0.00053 0.00013 -0.00005
Eu17 0.00086 0.00017 0.00040
Eu18 -0.00021 -0.00002 0.00004
Eu19 -0.00160 0.00023 -0.00067
Eu20 0.00065 -0.00004 -0.00013
Eu21 0.00040 0.00059 0.00031
Eu22 0.00058 0.00011 -0.00063
Eu23 -0.00022 0.00002 -0.00016
Eu24 -0.00498 -0.00249 0.00469
Eu25 0.00045 0.00163 -0.00090
Eu26 -0.00250 -0.00110 -0.00067
Eu27 0.00047 -0.00071 -0.00046
Eu28 0.00002 -0.00008 0.00035
Eu29 -0.00014 0.00027 0.00002
Eu30 -0.00028 0.00006 -0.00012
Yb1 0.00002 -0.00007 0.00000
Yb2 -0.00029 -0.00123 0.00024
Yb3 -0.00100 -0.00159 0.00086
Yb4 -0.00121 -0.00032 -0.00245
Yb5 -0.01022 0.00565 -0.00166
Yb6 -0.00058 -0.00182 -0.00032
Yb7 0.00009 -0.00055 0.00021
Yb8 -0.00003 0.00059 0.00027
Yb9 0.00012 0.00023 -0.00014
Yb10 -0.00487 -0.00297 0.00411
Yb11 -0.00066 -0.00009 -0.00047
Yb12 -0.00010 0.00054 0.00013
Yb13 -0.00009 -0.00094 0.00021
Yb14 -0.00052 0.00075 0.00049
Yb15 0.00063 -0.00014 0.00022
Yb16 0.00053 -0.00070 -0.00011
Sm1 -0.00035 0.00023 -0.00003
Sm2 -0.00033 0.00032 0.00110
Sm3 -0.00023 -0.00019 0.00027
Sm4 -0.00099 -0.00016 -0.00043
Sm5 0.00056 0.00099 -0.00032
Sm6 0.00101 -0.00056 0.00028
Sm7 -0.00177 0.00003 0.00007
Sm8 0.00065 0.00023 -0.00002

Eu7 moved by 0.00424 0.01439 0.00000; energy -541683.894071
Eu1 0.00002 0.00027 -0.00011
Eu2 -0.00042 -0.00055 -0.00026
Eu3 0.00039 -0.00035 -0.00005
Eu4 0.00016 -0.00035 -0.00057
Eu5 0.00051 0.00018 0.00028
Eu6 0.00007 0.00040 0.00003
Eu7 -0.00854 -0.02948 -0.00069
Eu8 -0.00167 0.00090 -0.00038
Eu9 -0.00019 0.00058 -0.00011
Eu10 -0.00037 -0.00071 0.00046
Eu11 -0.00074 -0.00082 0.00042
Eu12 0.00152 0.00008 0.00153
Eu13 0.00007 0.00077 0.00017
Eu14 -0.00062 0.00017 -0.00068
Eu15 0.00058 0.00006 0.00030
Eu16 -0.00009 0.00048 -0.00004
Eu17 0.00005 0.00055 -0.00023
Eu18 -0.00004 -0.00034 -0.00048
Eu19 -0.00084 0.00078 -0.00092
Eu20 0.00105 0.00098 -0.00029
Eu21 0.00021 -0.00077 0.00028
Eu22 0.00176 0.00874 0.00137
Eu23 -0.00008 0.00173 -0.00053
Eu24 0.00393 0.00238 -0.00365
Eu25 0.00091 0.00114 -0.00084
Eu26 0.00175 0.00144 0.00068
Eu27 -0.00091 -0.00092 0.00035
Eu28 0.00021 -0.00018 0.00069
Eu29 -0.00018 0.00024 -0.00027
Eu30 -0.00030 0.00038 0.00042
Yb1 0.00001 0.00002 0.00004
Yb2 -0.00009 -0.00067 0.00005
Yb3 -0.00081 -0.00111 0.00064
Yb4 0.00020 0.00062 0.00236
Yb5 -0.00261 0.00137 -0.00048
Yb6 0.00092 0.01022 0.00243
Yb7 0.00057 0.00030 0.00043
Yb8 0.00025 0.00040 0.00028
Yb9 0.00041 0.00019 0.00006
Yb10 0.00398 0.00270 -0.00427
Yb11 -0.00041 0.00015 0.00002
Yb12 -0.00048 -0.00028 -0.00021
Yb13 -0.00029 -0.00140 0.00035
Yb14 -0.00084 0.00050 0.00108
Yb15 0.00048 -0.00029 0.00032
Yb16 0.00094 -0.00049 -0.00033
Sm1 -0.00046 0.00065 0.00015
Sm2 -0.00001 -0.00001 0.00026
Sm3 0.00000 0.00006 0.00015
Sm4 -0.00105 -0.00092 -0.00040
Sm5 0.00080 0.00123 -0.00013
Sm6 0.00001 -0.00177 0.00035
Sm7 0.00003 0.00100 -0.00021
Sm8 0.00017 -0.00031 0.00018

Eu7 moved by -0.00424 -0.01439 0.00000; energy -541683.894085
Eu1 0.00054 0.00052 0.00015
Eu2 -0.00059 -0.00031 -0.00058
Eu3 0.00086 0.00009 0.00036
Eu4 0.00060 0.00024 0.00032
Eu5 0.00035 0.00023 0.00026
Eu6 0.00050 0.00027 0.00007
Eu7 0.00948 0.02914 0.00044
Eu8 0.00138 -0.00123 0.00016
Eu9 -0.00088 0.00031 -0.00005
Eu10 -0.00008 0.00019 -0.00038
Eu11 0.00037 0.00069 -0.00022
Eu12 -0.00021 -0.00026 -0.00223
Eu13 -0.00012 -0.00070 0.00016
Eu14 0.00008 0.00085 -0.00031
Eu15 -0.00007 -0.00083 0.00003
Eu16 -0.00071 0.00012 -0.00021
Eu17 0.00004 0.00025 -0.00021
Eu18 -0.00009 0.00018 0.00005
Eu19 -0.00150 0.00036 -0.00068
Eu20 0.00032 -0.00070 -0.00017
Eu21 0.00056 0.00131 0.00019
Eu22 -0.00048 -0.00815 -0.00257
Eu23 0.00058 -0.00161 0.00043
Eu24 -0.00418 -0.00207 0.00352
Eu25 0.00077 0.00104 -0.00043
Eu26 -0.00132 -0.00157 -0.00068
Eu27 -0.00040 -0.00014 -0.00019
Eu28 -0.00008 -0.00013 0.00048
Eu29 -0.00005 0.00031 0.00026
Eu30 -0.00032 -0.00052 -0.00019
Yb1 -0.00013 -0.00009 -0.00004
Yb2 -0.00047 -0.00123 0.00024
Yb3 -0.00120 -0.00172 0.00088
Yb4 -0.00072 -0.00053 -0.00222
Yb5 0.00220 -0.00095 0.00050
Yb6 -0.00147 -0.01012 -0.00242
Yb7 -0.00036 -0.00091 0.00003
Yb8 0.00058 0.00020 0.00004
Yb9 0.00040 0.00043 -0.00008
Yb10 -0.00432 -0.00309 0.00380
Yb11 -0.00066 0.00007 -0.00033
Yb12 -0.00011 0.00082 0.00028
Yb13 -0.00066 0.00024 0.00026
Yb14 -0.00040 0.00087 0.00028
Yb15 0.00083 -0.00039 0.00033
Yb16 -0.00004 -0.00079 -0.00018
Sm1 -0.00042 -0.00070 -0.00043
Sm2 -0.00003 0.00028 0.00067
Sm3 -0.00017 -0.00009 0.00026
Sm4 -0.00066 -0.00045 0.00020
Sm5 0.00045 0.00077 -0.00034
Sm6 0.00113 0.00047 0.00051
Sm7 0.00009 -0.00124 -0.00023
Sm8 0.00067 0.00018 0.00023

Eu7 moved by 0.00122 0.00362 0.01451; energy -541683.894036
Eu1 0.00056 0.00068 -0.00090
Eu2 -0.00057 -0.00036 -0.00042
Eu3 0.00072 -0.00041 0.00029
Eu4 0.00030 -0.00046 -0.00001
Eu5 0.00034 -0.00005 0.00008
Eu6 0.00018 0.00033 0.00024
Eu7 -0.00271 -0.00796 -0.03256
Eu8 0.00045 -0.00024 -0.00022
Eu9 -0.00027 0.00035 -0.00049
Eu10 0.00008 -0.00015 0.00010
Eu11 -0.00013 -0.00030 0.00028
Eu12 0.00411 0.00161 0.00996
Eu13 0.00024 0.00032 0.00058
Eu14 -0.00054 0.00049 -0.00050
Eu15 0.00050 -0.00009 0.00087
Eu16 -0.00047 0.00030 0.00016
Eu17 -0.00070 0.00049 -0.00087
Eu18 -0.00029 -0.00017 0.00005
Eu19 -0.00130 0.00068 -0.00087
Eu20 0.00080 0.00033 -0.00026
Eu21 0.00014 -0.00045 -0.00035
Eu22 0.00107 0.00376 0.00026
Eu23 0.00041 -0.00014 0.00125
Eu24 -0.00329 -0.00140 0.00270
Eu25 0.00089 0.00109 -0.00013
Eu26 0.00124 0.00081 0.00114
Eu27 -0.00028 -0.00067 -0.00005
Eu28 0.00033 -0.00021 0.00070
Eu29 -0.00029 0.00027 -0.00008
Eu30 -0.00037 0.00027 0.00025
Yb1 -0.00002 -0.00012 0.00015
Yb2 -0.00030 -0.00106 0.00019
Yb3 -0.00110 -0.00151 0.00100
Yb4 0.00258 0.00152 0.01018
Yb5 0.00083 -0.00039 0.00027
Yb6 0.00011 0.00496 0.00144
Yb7 0.00038 -0.00013 0.00013
Yb8 0.00021 0.00045 0.00023
Yb9 0.00069 0.00011 -0.00015
Yb10 -0.00357 -0.00245 0.00319
Yb11 -0.00013 0.00021 -0.00007
Yb12 -0.00042 0.00012 -0.00031
Yb13 -0.00046 -0.00084 0.00027
Yb14 -0.00057 0.00078 0.00012
Yb15 0.00077 -0.00042 0.00032
Yb16 0.00047 -0.00067 -0.00031
Sm1 -0.00040 0.00059 -0.00007
Sm2 -0.00045 0.00014 0.00072
Sm3 -0.00017 -0.00012 0.00033
Sm4 -0.00055 -0.00095 -0.00023
Sm5 0.00055 0.00113 -0.00042
Sm6 0.00070 -0.00099 0.00015
Sm7 -0.00109 0.00071 0.00141
Sm8 0.00073 0.00015 0.00029

Eu7 moved by -0.00122 -0.00362 -0.01451; energy -541683.894074
Eu1 0.00003 0.00013 0.00096
Eu2 -0.00044 -0.00049 -0.00042
Eu3 0.00053 0.00016 0.00002
Eu4 0.00047 0.00033 -0.00024
Eu5 0.00051 0.00044 0.00045
Eu6 0.00038 0.00034 -0.00016
Eu7 0.00367 0.00757 0.03238
Eu8 -0.00075 -0.00007 0.00001
Eu9 -0.00079 0.00053 0.00032
Eu10 -0.00052 -0.00037 -0.00003
Eu11 -0.00025 0.00020 -0.00006
Eu12 -0.00269 -0.00177 -0.01045
Eu13 -0.00031 -0.00025 -0.00027
Eu14 0.00000 0.00053 -0.00050
Eu15 0.00006 -0.00071 -0.00056
Eu16 -0.00031 0.00030 -0.00040
Eu17 0.00079 0.00030 0.00044
Eu18 0.00017 0.00003 -0.00046
Eu19 -0.00105 0.00046 -0.00073
Eu20 0.00058 -0.00006 -0.00020
Eu21 0.00063 0.00098 0.00083
Eu22 0.00021 -0.00295 -0.00139
Eu23 0.00008 0.00025 -0.00133
Eu24 0.00303 0.00168 -0.00283
Eu25 0.00078 0.00109 -0.00117
Eu26 -0.00078 -0.00092 -0.00111
Eu27 -0.00102 -0.00039 0.00021
Eu28 -0.00020 -0.00010 0.00047
Eu29 0.00005 0.00028 0.00007
Eu30 -0.00025 -0.00041 -0.00002
Yb1 -0.00010 0.00005 -0.00014
Yb2 -0.00027 -0.00083 0.00010
Yb3 -0.00092 -0.00132 0.00053
Yb4 -0.00320 -0.00147 -0.01035
Yb5 -0.00122 0.00081 -0.00028
Yb6 -0.00066 -0.00510 -0.00152
Yb7 -0.00017 -0.00048 0.00032
Yb8 0.00061 0.00014 0.00008
Yb9 0.00013 0.00051 0.00013
Yb10 0.00324 0.00204 -0.00371
Yb11 -0.00094 0.00001 -0.00023
Yb12 -0.00018 0.00042 0.00038
Yb13 -0.00050 -0.00031 0.00034
Yb14 -0.00067 0.00060 0.00124
Yb15 0.00055 -0.00026 0.00033
Yb16 0.00043 -0.00060 -0.00020
Sm1 -0.00047 -0.00064 -0.00021
Sm2 0.00041 0.00013 0.00021
Sm3 -0.00001 0.00009 0.00007
Sm4 -0.00116 -0.00041 0.00004
Sm5 0.00069 0.00087 -0.00006
Sm6 0.00045 -0.00029 0.00072
Sm7 0.00114 -0.00088 -0.00176
Sm8 0.00011 -0.00029 0.00014

Eu8 moved by 0.01500 0.00002 0.00006; energy -541683.894088
Eu1 0.00011 0.00037 0.00010
Eu2 -0.00045 -0.00057 -0.00037
Eu3 0.00065 -0.00016 -0.00001
Eu4 0.00000 -0.00041 -0.00018
Eu5 0.00034 0.00038 0.00016
Eu6 0.00062 0.00047 0.00007
Eu7 0.00629 -0.00347 0.00080
Eu8 -0.02447 -0.00066 0.00134
Eu9 -0.00025 0.00088 0.00302
Eu10 -0.00028 -0.00026 -0.00034
Eu11 -0.00038 0.00015 0.00009
Eu12 0.00165 -0.00079 -0.00086
Eu13 0.00004 0.00092 0.00054
Eu14 -0.00019 0.00104 -0.00045
Eu15 0.00053 0.00021 0.00285
Eu16 -0.00052 0.00056 0.00000
Eu17 -0.00010 0.00024 -0.00016
Eu18 -0.00009 -0.00017 -0.00008
Eu19 0.00550 -0.00313 0.00043
Eu20 0.00075 0.00002 -0.00053
Eu21 0.00009 0.00028 0.00077
Eu22 0.00107 0.00099 -0.00031
Eu23 0.00055 -0.00008 0.00018
Eu24 0.00015 -0.00001 0.00014
Eu25 0.00488 0.00390 -0.00472
Eu26 -0.00038 0.00013 0.00037
Eu27 0.00022 -0.00052 0.00013
Eu28 0.00008 -0.00014 0.00040
Eu29 0.00071 -0.00049 -0.00085
Eu30 -0.00007 -0.00035 -0.00024
Yb1 -0.00005 0.00013 -0.00001
Yb2 -0.00027 -0.00093 0.00014
Yb3 -0.00105 -0.00150 0.00091
Yb4 -0.00051 0.00035 -0.00019
Yb5 0.00002 0.00066 -0.00022
Yb6 -0.00073 -0.00008 0.00004
Yb7 0.00003 -0.00067 0.00029
Yb8 0.00041 0.00054 0.00022
Yb9 0.00531 0.00323 -0.00457
Yb10 -0.00017 -0.00014 -0.00009
Yb11 -0.00039 0.00008 -0.00024
Yb12 -0.00035 0.00020 0.00001
Yb13 -0.00065 -0.00040 0.00023
Yb14 -0.00049 0.00055 0.00042
Yb15 0.00117 -0.00026 0.00017
Yb16 0.00043 -0.00079 -0.00010
Sm1 -0.00036 -0.00007 0.00006
Sm2 -0.00022 0.00035 0.00073
Sm3 0.00001 -0.00003 -0.00012
Sm4 -0.00095 -0.00066 0.00000
Sm5 0.00090 0.00085 -0.00010
Sm6 0.00037 -0.00034 0.00029
Sm7 0.00011 -0.00054 -0.00008
Sm8 0.00027 0.00012 -0.00011

Eu8 moved by -0.01500 -0.00002 -0.00006; energy -541683.894164
Eu1 0.00047 0.00044 -0.00006
Eu2 -0.00057 -0.00029 -0.00048
Eu3 0.00060 -0.00011 0.00032
Eu4 0.00078 0.00029 -0.00009
Eu5 0.00052 0.00001 0.00038
Eu6 -0.00005 0.00021 0.00001
Eu7 -0.00549 0.00319 -0.00111
Eu8 0.02410 0.00038 -0.00153
Eu9 -0.00085 -0.00001 -0.00319
Eu10 -0.00016 -0.00028 0.00040
Eu11 0.00001 -0.00026 0.00011
Eu12 -0.00031 0.00061 0.00015
Eu13 -0.00014 -0.00090 -0.00024
Eu14 -0.00035 0.00003 -0.00053
Eu15 0.00001 -0.00098 -0.00250
Eu16 -0.00026 0.00005 -0.00022
Eu17 0.00018 0.00056 -0.00028
Eu18 -0.00006 0.00003 -0.00032
Eu19 -0.00772 0.00418 -0.00203
Eu20 0.00063 0.00025 0.00006
Eu21 0.00066 0.00025 -0.00031
Eu22 0.00020 -0.00020 -0.00086
Eu23 -0.00005 0.00019 -0.00026
Eu24 -0.00039 0.00024 -0.00023
Eu25 -0.00324 -0.00176 0.00349
Eu26 0.00081 -0.00022 -0.00034
Eu27 -0.00149 -0.00051 0.00002
Eu28 0.00004 -0.00016 0.00077
Eu29 -0.00094 0.00102 0.00083
Eu30 -0.00054 0.00022 0.00048
Yb1 -0.00008 -0.00020 0.00001
Yb2 -0.00030 -0.00097 0.00015
Yb3 -0.00095 -0.00133 0.00061
Yb4 -0.00002 -0.00026 0.00033
Yb5 -0.00044 -0.00021 0.00022
Yb6 0.00017 -0.00010 -0.00010
Yb7 0.00018 0.00006 0.00017
Yb8 0.00043 0.00006 0.00010
Yb9 -0.00441 -0.00255 0.00445
Yb10 -0.00010 -0.00023 -0.00044
Yb11 -0.00068 0.00014 -0.00006
Yb12 -0.00024 0.00035 0.00008
Yb13 -0.00032 -0.00073 0.00039
Yb14 -0.00076 0.00083 0.00094
Yb15 0.00014 -0.00041 0.00047
Yb16 0.00047 -0.00051 -0.00041
Sm1 -0.00053 0.00002 -0.00034
Sm2 0.00017 -0.00008 0.00020
Sm3 -0.00018 0.00001 0.00052
Sm4 -0.00076 -0.00069 -0.00020
Sm5 0.00035 0.00117 -0.00037
Sm6 0.00076 -0.00094 0.00059
Sm7 -0.00001 0.00031 -0.00034
Sm8 0.00057 -0.00025 0.00053

Eu8 moved by 0.00424 0.01439 0.00000; energy -541683.894076
Eu1 0.00026 -0.00011 -0.00025
Eu2 -0.00046 -0.00069 -0.00071
Eu3 0.00067 -0.00025 0.00022
Eu4 -0.00012 0.00000 -0.00020
Eu5 0.00069 0.00022 -0.00006
Eu6 0.00069 0.00048 -0.00006
Eu7 -0.00048 0.00071 -0.00019
Eu8 -0.00747 -0.02387 -0.00049
Eu9 0.00020 0.00008 0.00149
Eu10 -0.00027 -0.00099 -0.00004
Eu11 0.00016 0.00089 0.00013
Eu12 0.00023 0.00034 -0.00011
Eu13 0.00056 0.00860 0.00166
Eu14 0.00069 0.00888 0.00106
Eu15 0.00070 -0.00023 0.00203
Eu16 -0.00020 0.00076 0.00002
Eu17 -0.00004 0.00030 -0.00039
Eu18 -0.00026 0.00011 0.00017
Eu19 -0.00261 0.00152 -0.00110
Eu20 0.00046 0.00026 -0.00023
Eu21 0.00028 0.00019 0.00024
Eu22 0.00077 0.00103 -0.00029
Eu23 0.00007 0.00017 -0.00010
Eu24 0.00000 -0.00029 -0.00036
Eu25 0.00461 0.00317 -0.00430
Eu26 -0.00001 -0.00038 0.00045
Eu27 -0.00066 -0.00035 -0.00027
Eu28 -0.00006 -0.00021 0.00065
Eu29 -0.00066 0.00098 0.00086
Eu30 -0.00066 -0.00084 -0.00010
Yb1 0.00008 0.00025 -0.00014
Yb2 -0.00038 -0.00098 0.00028
Yb3 -0.00103 -0.00138 0.00098
Yb4 -0.00004 0.00032 0.00003
Yb5 0.00008 0.00057 -0.00026
Yb6 -0.00039 -0.00040 0.00004
Yb7 -0.00035 -0.00118 0.00039
Yb8 0.00064 0.00104 0.00023
Yb9 0.00441 0.00284 -0.00358
Yb10 -0.00004 -0.00049 0.00001
Yb11 -0.00055 0.00008 -0.00027
Yb12 -0.00038 0.00067 0.00005
Yb13 -0.00033 -0.00103 0.00044
Yb14 -0.00049 0.00044 0.00074
Yb15 0.00082 0.00005 0.00074
Yb16 0.00023 -0.00164 -0.00021
Sm1 -0.00085 0.00003 -0.00050
Sm2 0.00000 -0.00003 0.00066
Sm3 0.00002 0.00004 0.00040
Sm4 -0.00080 -0.00022 0.00001
Sm5 0.00073 0.00109 -0.00019
Sm6 0.00120 -0.00067 0.00031
Sm7 -0.00027 -0.00023 0.00001
Sm8 0.00052 0.00029 0.00011

Eu8 moved by -0.00424 -0.01439 0.00000; energy -541683.894171
Eu1 0.00032 0.00090 0.00028
Eu2 -0.00055 -0.00017 -0.00013
Eu3 0.00057 -0.00001 0.00009
Eu4 0.00088 -0.00012 -0.00008
Eu5 0.00017 0.00016 0.00061
Eu6 -0.00012 0.00022 0.00013
Eu7 0.00147 -0.00108 -0.00008
Eu8 0.00717 0.02352 0.00030
Eu9 -0.00129 0.00081 -0.00168
Eu10 -0.00017 0.00046 0.00012
Eu11 -0.00055 -0.00102 0.00008
Eu12 0.00111 -0.00054 -0.00065
Eu13 -0.00062 -0.00827 -0.00131
Eu14 -0.00125 -0.00805 -0.00213
Eu15 -0.00015 -0.00056 -0.00169
Eu16 -0.00054 -0.00013 -0.00021
Eu17 0.00013 0.00051 -0.00005
Eu18 0.00012 -0.00029 -0.00056
Eu19 0.00024 -0.00036 -0.00054
Eu20 0.00093 0.00001 -0.00024
Eu21 0.00047 0.00033 0.00023
Eu22 0.00051 -0.00022 -0.00085
Eu23 0.00043 -0.00006 0.00003
Eu24 -0.00025 0.00055 0.00025
Eu25 -0.00298 -0.00102 0.00305
Eu26 0.00046 0.00027 -0.00042
Eu27 -0.00065 -0.00072 0.00041
Eu28 0.00017 -0.00010 0.00052
Eu29 0.00045 -0.00043 -0.00086
Eu30 0.00006 0.00073 0.00036
Yb1 -0.00020 -0.00032 0.00015
Yb2 -0.00020 -0.00092 0.00002
Yb3 -0.00098 -0.00145 0.00055
Yb4 -0.00049 -0.00022 0.00010
Yb5 -0.00051 -0.00012 0.00025
Yb6 -0.00018 0.00023 -0.00010
Yb7 0.00058 0.00059 0.00007
Yb8 0.00020 -0.00044 0.00009
Yb9 -0.00356 -0.00222 0.00353
Yb10 -0.00025 0.00011 -0.00054
Yb11 -0.00052 0.00014 -0.00004
Yb12 -0.00021 -0.00012 0.00005
Yb13 -0.00064 -0.00010 0.00017
Yb14 -0.00076 0.00093 0.00063
Yb15 0.00050 -0.00076 -0.00007
Yb16 0.00066 0.00034 -0.00030
Sm1 -0.00006 -0.00007 0.00022
Sm2 -0.00006 0.00029 0.00026
Sm3 -0.00021 -0.00008 -0.00001
Sm4 -0.00090 -0.00112 -0.00021
Sm5 0.00051 0.00093 -0.00029
Sm6 -0.00006 -0.00062 0.00058
Sm7 0.00038 0.00001 -0.00042
Sm8 0.00032 -0.00041 0.00033

Eu8 moved by 0.00122 0.00362 0.01451; energy -541683.894086
Eu1 0.00036 -0.00025 0.00003
Eu2 -0.00036 -0.00094 -0.00038
Eu3 0.00056 0.00017 0.00008
Eu4 0.00044 0.00020 -0.00118
Eu5 0.00064 0.00006 0.00040
Eu6 0.00079 0.00000 -0.00001
Eu7 0.00157 -0.00065 -0.00020
Eu8 -0.00073 -0.00693 -0.02592
Eu9 0.00258 0.00075 0.00864
Eu10 -0.00051 -0.00069 -0.00070
Eu11 -0.00004 0.00014 0.00010
Eu12 -0.00038 0.00083 0.00125
Eu13 0.00071 0.00397 0.00020
Eu14 0.00029 0.00473 0.00022
Eu15 0.00250 0.00045 0.00858
Eu16 -0.00070 0.00041 0.00037
Eu17 -0.00010 0.00024 -0.00044
Eu18 0.00027 0.00016 -0.00149
Eu19 -0.00040 0.00015 -0.00098
Eu20 0.00044 0.00014 -0.00015
Eu21 0.00100 0.00046 0.00003
Eu22 0.00098 0.00089 -0.00046
Eu23 0.00047 -0.00004 -0.00009
Eu24 -0.00008 -0.00013 0.00109
Eu25 -0.00212 -0.00076 0.00156
Eu26 0.00044 0.00008 -0.00004
Eu27 -0.00019 -0.00059 0.00041
Eu28 -0.00025 -0.00011 0.00068
Eu29 -0.00135 0.00136 0.00231
Eu30 -0.00095 -0.00041 -0.00032
Yb1 0.00000 0.00009 0.00001
Yb2 -0.00044 -0.00095 0.00035
Yb3 -0.00078 -0.00133 0.00076
Yb4 -0.00057 0.00019 -0.00006
Yb5 -0.00026 0.00023 -0.00013
Yb6 -0.00043 -0.00024 0.00016
Yb7 0.00002 -0.00050 0.00033
Yb8 0.00051 0.00063 0.00017
Yb9 -0.00258 -0.00135 0.00287
Yb10 0.00006 -0.00013 -0.00027
Yb11 -0.00077 0.00023 0.00009
Yb12 -0.00026 0.00059 0.00001
Yb13 -0.00032 -0.00066 0.00027
Yb14 -0.00104 0.00043 0.00086
Yb15 0.00072 -0.00010 0.00077
Yb16 0.00053 -0.00091 -0.00028
Sm1 -0.00007 -0.00032 -0.00046
Sm2 -0.00005 0.00042 0.00043
Sm3 -0.00019 0.00014 0.00026
Sm4 -0.00085 -0.00027 -0.00018
Sm5 0.00078 0.00080 0.00013
Sm6 0.00066 -0.00063 0.00070
Sm7 -0.00064 -0.00038 -0.00021
Sm8 0.00004 0.00029 -0.00018

Eu8 moved by -0.00122 -0.00362 -0.01451; energy -541683.894131
Eu1 0.00021 0.00108 0.00000
Eu2 -0.00066 0.00008 -0.00046
Eu3 0.00068 -0.00043 0.00023
Eu4 0.00033 -0.00032 0.00091
Eu5 0.00021 0.00033 0.00012
Eu6 -0.00021 0.00067 0.00011
Eu7 -0.00059 0.00026 -0.00008
Eu8 0.00044 0.00668 0.02582
Eu9 -0.00356 0.00013 -0.00860
Eu10 0.00007 0.00015 0.00075
Eu11 -0.00033 -0.00026 0.00010
Eu12 0.00167 -0.00099 -0.00192
Eu13 -0.00078 -0.00391 0.00011
Eu14 -0.00085 -0.00371 -0.00122
Eu15 -0.00203 -0.00127 -0.00849
Eu16 -0.00008 0.00020 -0.00060
Eu17 0.00019 0.00056 0.00000
Eu18 -0.00041 -0.00031 0.00111
Eu19 -0.00201 0.00104 -0.00062
Eu20 0.00095 0.00014 -0.00032
Eu21 -0.00025 0.00006 0.00041
Eu22 0.00034 -0.00005 -0.00066
Eu23 0.00003 0.00016 0.00000
Eu24 -0.00018 0.00038 -0.00120
Eu25 0.00381 0.00293 -0.00286
Eu26 0.00002 -0.00019 0.00005
Eu27 -0.00115 -0.00048 -0.00029
Eu28 0.00036 -0.00018 0.00048
Eu29 0.00119 -0.00088 -0.00238
Eu30 0.00034 0.00029 0.00058
Yb1 -0.00012 -0.00016 0.00001
Yb2 -0.00013 -0.00095 -0.00005
Yb3 -0.00123 -0.00150 0.00077
Yb4 0.00004 -0.00011 0.00019
Yb5 -0.00017 0.00021 0.00013
Yb6 -0.00014 0.00007 -0.00022
Yb7 0.00019 -0.00010 0.00012
Yb8 0.00033 -0.00003 0.00015
Yb9 0.00343 0.00201 -0.00290
Yb10 -0.00035 -0.00024 -0.00026
Yb11 -0.00030 -0.00001 -0.00039
Yb12 -0.00033 -0.00004 0.00008
Yb13 -0.00065 -0.00049 0.00033
Yb14 -0.00021 0.00095 0.00050
Yb15 0.00060 -0.00058 -0.00011
Yb16 0.00036 -0.00037 -0.00023
Sm1 -0.00080 0.00027 0.00019
Sm2 0.00000 -0.00017 0.00051
Sm3 0.00001 -0.00017 0.00013
Sm4 -0.00086 -0.00107 -0.00003
Sm5 0.00048 0.00122 -0.00060
Sm6 0.00049 -0.00066 0.00019
Sm7 0.00076 0.00016 -0.00021
Sm8 0.00080 -0.00041 0.00060

Eu9 moved by 0.01500 0.00002 0.00006; energy -541683.894088
Eu1 0.00005 0.00034 0.00025
Eu2 0.00007 -0.00112 0.00023
Eu3 0.00083 -0.00011 0.00042
Eu4 0.00571 0.00319 -0.00475
Eu5 0.00016 0.00058 0.00008
Eu6 0.00062 0.00000 0.00002
Eu7 0.00026 0.00023 0.00005
Eu8 0.00017 0.00053 0.00291
Eu9 -0.02801 -0.00037 0.00021
Eu10 -0.00057 0.00022 -0.00001
Eu11 -0.00021 -0.00002 -0.00007
Eu12 0.00456 -0.00220 0.00041
Eu13 0.00026 -0.00028 0.00023
Eu14 -0.00039 0.00044 -0.00052
Eu15 0.00011 -0.00026 0.00016
Eu16 0.00049 -0.00082 -0.00181
Eu17 0.00011 0.00030 -0.00058
Eu18 0.00028 -0.00010 -0.00066
Eu19 -0.00045 0.00009 -0.00194
Eu20 0.00095 0.00014 -0.00005
Eu21 0.00053 0.00039 -0.00020
Eu22 0.00050 0.00037 0.00012
Eu23 0.00019 0.00015 -0.00026
Eu24 -0.00015 0.00017 -0.00013
Eu25 0.00159 0.00100 -0.00055
Eu26 0.00037 -0.00020 -0.00041
Eu27 0.00337 0.00253 -0.00460
Eu28 -0.00015 0.00034 0.00081
Eu29 -0.00006 0.00015 -0.00048
Eu30 -0.00061 -0.00046 0.00025
Yb1 -0.00034 -0.00048 0.00006
Yb2 -0.00022 -0.00116 0.00033
Yb3 -0.00108 -0.00074 0.00046
Yb4 -0.00001 -0.00003 0.00019
Yb5 -0.00055 0.00025 0.00024
Yb6 -0.00040 -0.00017 0.00022
Yb7 0.00004 -0.00012 0.00026
Yb8 0.00031 0.00027 0.00010
Yb9 0.00037 0.00026 0.00020
Yb10 -0.00096 -0.00026 0.00020
Yb11 -0.00057 -0.00003 0.00009
Yb12 -0.00023 0.00044 -0.00010
Yb13 -0.00050 -0.00078 0.00030
Yb14 -0.00056 0.00061 0.00093
Yb15 0.00093 0.00111 0.00057
Yb16 0.00046 -0.00052 -0.00024
Sm1 -0.00112 0.00018 -0.00015
Sm2 0.00276 0.00116 0.00160
Sm3 0.00069 0.00102 0.00478
Sm4 -0.00074 -0.00076 -0.00004
Sm5 0.00020 0.00107 -0.00030
Sm6 0.00122 -0.00119 0.00020
Sm7 0.00033 0.00041 -0.00065
Sm8 0.00929 -0.00581 0.00162

Eu9 moved by -0.01500 -0.00002 -0.00006; energy -541683.894118
Eu1 0.00052 0.00046 -0.00020
Eu2 -0.00109 0.00031 -0.00110
Eu3 0.00040 -0.00017 -0.00010
Eu4 -0.00499 -0.00336 0.00455
Eu5 0.00069 -0.00019 0.00047
Eu6 -0.00006 0.00069 0.00007
Eu7 0.00070 -0.00062 -0.00032
Eu8 -0.00044 -0.00085 -0.00313
Eu9 0.02686 0.00130 -0.00043
Eu10 0.00012 -0.00078 0.00006
Eu11 -0.00015 -0.00009 0.00028
Eu12 -0.00336 0.00209 -0.00110
Eu13 -0.00031 0.00034 0.00012
Eu14 -0.00016 0.00059 -0.00048
Eu15 0.00043 -0.00055 0.00015
Eu16 -0.00125 0.00142 0.00157
Eu17 -0.00002 0.00051 0.00014
Eu18 -0.00042 -0.00004 0.00026
Eu19 -0.00192 0.00104 0.00033
Eu20 0.00042 0.00014 -0.00043
Eu21 0.00021 0.00016 0.00067
Eu22 0.00078 0.00044 -0.00126
Eu23 0.00029 -0.00004 0.00017
Eu24 -0.00009 0.00011 -0.00002
Eu25 0.00003 0.00112 -0.00074
Eu26 0.00010 0.00008 0.00041
Eu27 -0.00466 -0.00353 0.00468
Eu28 0.00026 -0.00064 0.00036
Eu29 -0.00016 0.00039 0.00047
Eu30 0.00002 0.00034 0.00000
Yb1 0.00020 0.00042 -0.00006
Yb2 -0.00034 -0.00073 -0.00004
Yb3 -0.00095 -0.00208 0.00106
Yb4 -0.00053 0.00011 -0.00006
Yb5 0.00010 0.00019 -0.00022
Yb6 -0.00017 0.00000 -0.00029
Yb7 0.00017 -0.00049 0.00020
Yb8 0.00052 0.00033 0.00022
Yb9 0.00045 0.00037 -0.00023
Yb10 0.00064 -0.00012 -0.00073
Yb11 -0.00050 0.00025 -0.00039
Yb12 -0.00036 0.00009 0.00019
Yb13 -0.00047 -0.00037 0.00030
Yb14 -0.00064 0.00075 0.00043
Yb15 0.00041 -0.00175 0.00010
Yb16 0.00044 -0.00076 -0.00026
Sm1 0.00025 -0.00022 -0.00011
Sm2 -0.00269 -0.00082 -0.00059
Sm3 -0.00089 -0.00105 -0.00438
Sm4 -0.00096 -0.00060 -0.00016
Sm5 0.00101 0.00095 -0.00019
Sm6 -0.00008 -0.00009 0.00068
Sm7 -0.00020 -0.00063 0.00023
Sm8 -0.00826 0.00551 -0.00116

Eu9 moved by 0.00424 0.01439 0.00000; energy -541683.894123
Eu1 0.00011 0.00066 0.00045
Eu2 -0.00096 0.00212 -0.00197
Eu3 0.00047 -0.00009 0.00024
Eu4 0.00470 0.00213 -0.00328
Eu5 0.00065 0.00036 0.00013
Eu6 0.00005 0.00038 0.00019
Eu7 0.00078 -0.00003 -0.00022
Eu8 0.00037 -0.00046 0.00114
Eu9 -0.00903 -0.02688 -0.00009
Eu10 0.00039 0.00945 0.00183
Eu11 -0.00016 -0.00016 0.00006
Eu12 -0.00044 0.00052 -0.00062
Eu13 0.00007 -0.00007 0.00021
Eu14 -0.00036 -0.00001 -0.00095
Eu15 0.00038 -0.00024 0.00021
Eu16 -0.00101 0.00148 0.00060
Eu17 -0.00007 0.00038 -0.00039
Eu18 -0.00017 -0.00094 -0.00032
Eu19 -0.00159 0.00173 -0.00025
Eu20 0.00079 0.00019 -0.00039
Eu21 0.00051 0.00008 -0.00017
Eu22 0.00078 0.00028 -0.00014
Eu23 0.00026 -0.00008 0.00001
Eu24 -0.00024 -0.00020 -0.00048
Eu25 0.00079 0.00128 -0.00077
Eu26 0.00020 -0.00024 -0.00011
Eu27 0.00346 0.00240 -0.00401
Eu28 0.00010 0.00065 0.00081
Eu29 -0.00022 0.00032 -0.00006
Eu30 -0.00071 0.00000 0.00016
Yb1 -0.00066 -0.00127 0.00000
Yb2 -0.00044 -0.00093 0.00033
Yb3 -0.00048 -0.00099 0.00053
Yb4 -0.00017 0.00013 0.00003
Yb5 -0.00037 0.00026 0.00014
Yb6 -0.00049 -0.00017 -0.00013
Yb7 0.00030 0.00026 0.00048
Yb8 0.00019 -0.00027 0.00018
Yb9 0.00039 0.00024 0.00010
Yb10 -0.00015 -0.00047 -0.00009
Yb11 -0.00037 0.00014 0.00016
Yb12 -0.00035 0.00009 -0.00003
Yb13 -0.00066 -0.00037 0.00046
Yb14 -0.00077 0.00052 0.00079
Yb15 0.00183 0.00872 0.00249
Yb16 0.00057 -0.00053 -0.00032
Sm1 -0.00023 -0.00107 -0.00017
Sm2 0.00176 0.00050 0.00091
Sm3 0.00110 -0.00034 0.00308
Sm4 -0.00086 -0.00084 -0.00028
Sm5 0.00068 0.00116 -0.00073
Sm6 0.00044 -0.00036 0.00045
Sm7 0.00057 0.00035 -0.00026
Sm8 -0.00178 0.00018 0.00004

Eu9 moved by -0.00424 -0.01439 0.00000; energy -541683.894064
Eu1 0.00046 0.00016 -0.00038
Eu2 -0.00003 -0.00298 0.00115
Eu3 0.00078 -0.00018 0.00009
Eu4 -0.00396 -0.00226 0.00305
Eu5 0.00019 0.00005 0.00042
Eu6 0.00051 0.00028 -0.00009
Eu7 0.00017 -0.00035 -0.00006
Eu8 -0.00064 0.00013 -0.00133
Eu9 0.00800 0.02782 -0.00007
Eu10 -0.00083 -0.00976 -0.00174
Eu11 -0.00021 0.00005 0.00014
Eu12 0.00180 -0.00070 -0.00002
Eu13 -0.00014 0.00015 0.00011
Eu14 -0.00018 0.00104 -0.00004
Eu15 0.00015 -0.00056 0.00010
Eu16 0.00022 -0.00091 -0.00088
Eu17 0.00016 0.00043 -0.00006
Eu18 0.00002 0.00079 -0.00010
Eu19 -0.00078 -0.00057 -0.00131
Eu20 0.00058 0.00009 -0.00008
Eu21 0.00025 0.00046 0.00063
Eu22 0.00049 0.00055 -0.00100
Eu23 0.00023 0.00018 -0.00009
Eu24 0.00000 0.00047 0.00034
Eu25 0.00088 0.00090 -0.00051
Eu26 0.00027 0.00012 0.00011
Eu27 -0.00476 -0.00342 0.00410
Eu28 0.00002 -0.00096 0.00035
Eu29 -0.00002 0.00023 0.00005
Eu30 0.00011 -0.00014 0.00007
Yb1 0.00053 0.00122 0.00000
Yb2 -0.00012 -0.00097 -0.00004
Yb3 -0.00154 -0.00184 0.00100
Yb4 -0.00037 -0.00006 0.00009
Yb5 -0.00007 0.00019 -0.00013
Yb6 -0.00007 -0.00001 0.00006
Yb7 -0.00009 -0.00087 -0.00001
Yb8 0.00062 0.00086 0.00014
Yb9 0.00043 0.00039 -0.00013
Yb10 -0.00014 0.00010 -0.00044
Yb11 -0.00071 0.00008 -0.00045
Yb12 -0.00024 0.00045 0.00011
Yb13 -0.00030 -0.00079 0.00014
Yb14 -0.00046 0.00085 0.00057
Yb15 -0.00055 -0.00967 -0.00191
Yb16 0.00033 -0.00076 -0.00018
Sm1 -0.00065 0.00106 -0.00008
Sm2 -0.00174 -0.00027 0.00005
Sm3 -0.00128 0.00033 -0.00268
Sm4 -0.00085 -0.00053 0.00007
Sm5 0.00056 0.00086 0.00024
Sm6 0.00071 -0.00092 0.00041
Sm7 -0.00044 -0.00056 -0.00016
Sm8 0.00259 -0.00030 0.00036

Eu9 moved by 0.00122 0.00362 0.01451; energy -541683.894101
Eu1 0.00015 0.00041 -0.00012
Eu2 -0.00032 -0.00190 0.00103
Eu3 0.00071 -0.00034 0.00023
Eu4 -0.00250 -0.00147 0.00206
Eu5 0.00040 0.00022 0.00051
Eu6 -0.00012 0.00070 0.00012
Eu7 0.00054 -0.00016 -0.00055
Eu8 0.00291 0.00049 0.00831
Eu9 -0.00250 -0.00660 -0.03083
Eu10 -0.00010 0.00320 0.00100
Eu11 -0.00037 -0.00005 0.00023
Eu12 0.00159 -0.00063 -0.00053
Eu13 -0.00013 -0.00013 0.00018
Eu14 -0.00045 0.00024 -0.00106
Eu15 0.00031 -0.00029 0.00057
Eu16 -0.00138 0.00217 0.00172
Eu17 -0.00020 0.00061 -0.00025
Eu18 -0.00058 -0.00070 -0.00085
Eu19 -0.00241 0.00185 0.00102
Eu20 0.00078 0.00029 -0.00023
Eu21 0.00003 0.00005 0.00042
Eu22 0.00111 0.00054 -0.00054
Eu23 0.00015 0.00001 -0.00002
Eu24 -0.00009 -0.00015 -0.00004
Eu25 0.00122 0.00121 -0.00010
Eu26 -0.00011 -0.00020 0.00013
Eu27 -0.00389 -0.00228 0.00292
Eu28 0.00004 -0.00002 0.00050
Eu29 -0.00021 0.00022 -0.00040
Eu30 -0.00017 0.00014 -0.00083
Yb1 -0.00007 -0.00030 0.00000
Yb2 -0.00008 -0.00084 0.00011
Yb3 -0.00114 -0.00155 0.00094
Yb4 -0.00018 0.00007 0.00009
Yb5 -0.00006 0.00038 -0.00018
Yb6 -0.00010 -0.00013 -0.00018
Yb7 0.00003 -0.00019 0.00043
Yb8 0.00030 0.00014 0.00008
Yb9 0.00055 0.00028 -0.00023
Yb10 -0.00007 -0.00031 -0.00047
Yb11 0.00000 0.00011 0.00009
Yb12 -0.00040 0.00018 0.00006
Yb13 -0.00059 -0.00034 0.00034
Yb14 -0.00044 0.00066 0.00074
Yb15 0.00096 0.00449 0.00144
Yb16 0.00041 -0.00060 -0.00027
Sm1 -0.00049 -0.00057 -0.00001
Sm2 0.00171 0.00079 0.00036
Sm3 0.00371 0.00154 0.01297
Sm4 -0.00033 -0.00107 0.00030
Sm5 0.00014 0.00080 -0.00045
Sm6 0.00021 -0.00052 0.00034
Sm7 0.00033 0.00008 -0.00012
Sm8 0.00110 -0.00059 -0.00103

Eu9 moved by -0.00122 -0.00362 -0.01451; energy -541683.894043
Eu1 0.00043 0.00039 0.00016
Eu2 -0.00070 0.00104 -0.00190
Eu3 0.00052 0.00007 0.00008
Eu4 0.00328 0.00134 -0.00233
Eu5 0.00045 0.00016 0.00004
Eu6 0.00066 -0.00001 -0.00003
Eu7 0.00041 -0.00020 0.00028
Eu8 -0.00328 -0.00082 -0.00875
Eu9 0.00146 0.00747 0.03057
Eu10 -0.00034 -0.00375 -0.00092
Eu11 -0.00001 -0.00007 -0.00002
Eu12 -0.00025 0.00044 -0.00018
Eu13 0.00005 0.00020 0.00015
Eu14 -0.00009 0.00080 0.00007
Eu15 0.00024 -0.00051 -0.00027
Eu16 0.00059 -0.00151 -0.00192
Eu17 0.00029 0.00022 -0.00019
Eu18 0.00044 0.00053 0.00045
Eu19 0.00010 -0.00075 -0.00265
Eu20 0.00060 -0.00001 -0.00024
Eu21 0.00072 0.00047 0.00005
Eu22 0.00016 0.00027 -0.00061
Eu23 0.00034 0.00011 -0.00005
Eu24 -0.00015 0.00045 -0.00009
Eu25 0.00047 0.00098 -0.00117
Eu26 0.00058 0.00009 -0.00012
Eu27 0.00259 0.00125 -0.00277
Eu28 0.00007 -0.00029 0.00067
Eu29 -0.00002 0.00033 0.00040
Eu30 -0.00041 -0.00027 0.00106
Yb1 -0.00006 0.00023 0.00001
Yb2 -0.00049 -0.00106 0.00019
Yb3 -0.00086 -0.00128 0.00059
Yb4 -0.00035 0.00002 0.00004
Yb5 -0.00038 0.00006 0.00018
Yb6 -0.00047 -0.00004 0.00011
Yb7 0.00018 -0.00042 0.00004
Yb8 0.00052 0.00046 0.00024
Yb9 0.00027 0.00033 0.00022
Yb10 -0.00024 -0.00006 -0.00007
Yb11 -0.00107 0.00010 -0.00039
Yb12 -0.00019 0.00036 0.00003
Yb13 -0.00038 -0.00081 0.00027
Yb14 -0.00079 0.00072 0.00063
Yb15 0.00035 -0.00521 -0.00080
Yb16 0.00049 -0.00068 -0.00025
Sm1 -0.00040 0.00053 -0.00028
Sm2 -0.00173 -0.00053 0.00054
Sm3 -0.00381 -0.00153 -0.01229
Sm4 -0.00137 -0.00029 -0.00050
Sm5 0.00108 0.00122 -0.00005
Sm6 0.00094 -0.00077 0.00054
Sm7 -0.00020 -0.00030 -0.00030
Sm8 -0.00030 0.00048 0.00147

Eu10 moved by 0.01500 0.00002 0.00006; energy -541683.894057
Eu1 0.00136 0.00020 -0.00101
Eu2 -0.00040 -0.00023 -0.00033
Eu3 0.00072 -0.00040 0.00011
Eu4 0.00015 -0.00051 0.00019
Eu5 0.00048 0.00014 0.00009
Eu6 -0.00015 0.00047 0.00059
Eu7 0.00016 -0.00024 0.00020
Eu8 -0.00021 -0.00019 -0.00039
Eu9 -0.00086 0.00122 -0.00010
Eu10 -0.02735 -0.00189 0.00119
Eu11 -0.00039 -0.00015 0.00016
Eu12 0.00177 -0.00043 -0.00024
Eu13 0.00090 0.00019 0.00357
Eu14 -0.00014 0.00046 -0.00058
Eu15 0.00009 -0.00064 0.00002
Eu16 0.00380 0.00319 -0.00432
Eu17 0.00019 0.00071 0.00005
Eu18 0.00070 0.00026 0.00333
Eu19 -0.00122 0.00027 -0.00075
Eu20 0.00067 0.00014 -0.00038
Eu21 0.00042 0.00017 0.00002
Eu22 0.00081 0.00058 -0.00079
Eu23 0.00027 0.00015 -0.00004
Eu24 -0.00010 0.00034 -0.00001
Eu25 0.00096 0.00147 -0.00042
Eu26 0.00023 0.00005 -0.00004
Eu27 0.00036 -0.00105 -0.00141
Eu28 0.00287 0.00163 0.00136
Eu29 -0.00017 0.00037 0.00016
Eu30 -0.00029 0.00020 0.00010
Yb1 -0.00007 0.00007 0.00001
Yb2 -0.00034 -0.00097 0.00013
Yb3 -0.00126 -0.00109 0.00074
Yb4 -0.00024 -0.00002 -0.00014
Yb5 0.00000 0.00015 -0.00027
Yb6 -0.00072 0.00025 -0.00051
Yb7 0.00069 -0.00051 0.00032
Yb8 0.00563 0.00369 -0.00480
Yb9 0.00038 0.00021 -0.00018
Yb10 0.00024 -0.00040 -0.00056
Yb11 -0.00093 0.00034 -0.00044
Yb12 0.00552 -0.00323 0.00121
Yb13 -0.00075 -0.00062 0.00049
Yb14 -0.00073 0.00129 0.00053
Yb15 0.00047 -0.00086 0.00055
Yb16 0.00034 -0.00069 -0.00009
Sm1 -0.00001 0.00033 -0.00041
Sm2 0.00615 -0.00404 0.00184
Sm3 0.00051 -0.00001 0.00028
Sm4 -0.00071 -0.00096 -0.00001
Sm5 0.00072 0.00090 -0.00004
Sm6 0.00073 -0.00073 0.00059
Sm7 -0.00105 0.00026 0.00020
Sm8 -0.00022 0.00011 0.00022

Eu10 moved by -0.01500 -0.00002 -0.00006; energy -541683.894152
Eu1 -0.00077 0.00060 0.00104
Eu2 -0.00061 -0.00063 -0.00051
Eu3 0.00051 0.00015 0.00020
Eu4 0.00061 0.00040 -0.00044
Eu5 0.00036 0.00026 0.00045
Eu6 0.00074 0.00018 -0.00049
Eu7 0.00079 -0.00013 -0.00049
Eu8 -0.00008 -0.00013 0.00019
Eu9 -0.00018 -0.00031 -0.00004
Eu10 0.02707 0.00138 -0.00115
Eu11 0.00001 0.00003 0.00003
Eu12 -0.00048 0.00024 -0.00045
Eu13 -0.00098 -0.00011 -0.00323
Eu14 -0.00040 0.00055 -0.00042
Eu15 0.00043 -0.00016 0.00029
Eu16 -0.00462 -0.00263 0.00414
Eu17 -0.00010 0.00011 -0.00049
Eu18 -0.00087 -0.00042 -0.00376
Eu19 -0.00112 0.00088 -0.00085
Eu20 0.00071 0.00013 -0.00009
Eu21 0.00034 0.00034 0.00045
Eu22 0.00049 0.00025 -0.00035
Eu23 0.00025 -0.00005 -0.00005
Eu24 -0.00016 -0.00004 -0.00010
Eu25 0.00073 0.00071 -0.00086
Eu26 0.00023 -0.00018 0.00006
Eu27 -0.00171 0.00000 0.00156
Eu28 -0.00273 -0.00188 -0.00016
Eu29 -0.00007 0.00017 -0.00016
Eu30 -0.00033 -0.00032 0.00014
Yb1 -0.00005 -0.00020 0.00000
Yb2 -0.00022 -0.00091 0.00017
Yb3 -0.00076 -0.00174 0.00078
Yb4 -0.00030 0.00010 0.00027
Yb5 -0.00044 0.00029 0.00028
Yb6 0.00016 -0.00042 0.00044
Yb7 -0.00048 -0.00011 0.00014
Yb8 -0.00474 -0.00304 0.00503
Yb9 0.00044 0.00042 0.00015
Yb10 -0.00052 0.00004 0.00003
Yb11 -0.00016 -0.00012 0.00012
Yb12 -0.00626 0.00388 -0.00117
Yb13 -0.00022 -0.00053 0.00012
Yb14 -0.00052 0.00009 0.00084
Yb15 0.00085 0.00018 0.00011
Yb16 0.00055 -0.00060 -0.00041
Sm1 -0.00084 -0.00038 0.00015
Sm2 -0.00603 0.00420 -0.00085
Sm3 -0.00068 -0.00001 0.00012
Sm4 -0.00101 -0.00041 -0.00021
Sm5 0.00054 0.00109 -0.00044
Sm6 0.00040 -0.00057 0.00030
Sm7 0.00114 -0.00048 -0.00060
Sm8 0.00106 -0.00024 0.00019

Eu10 moved by 0.00424 0.01439 0.00000; energy -541683.894059
Eu1 0.00013 0.00086 0.00008
Eu2 -0.00013 0.00050 -0.00010
Eu3 0.00007 -0.00014 0.00029
Eu4 0.00008 -0.00138 -0.00009
Eu5 0.00012 -0.00061 -0.00002
Eu6 0.00002 0.00001 0.00058
Eu7 0.00046 -0.00068 0.00018
Eu8 -0.00014 -0.00089 -0.00042
Eu9 -0.00018 0.01002 0.00095
Eu10 -0.00941 -0.02985 -0.00069
Eu11 -0.00028 -0.00018 -0.00022
Eu12 0.00085 0.00032 -0.00055
Eu13 0.00095 -0.00040 0.00223
Eu14 -0.00020 0.00067 -0.00059
Eu15 0.00005 -0.00053 0.00015
Eu16 0.00386 0.00294 -0.00365
Eu17 0.00025 0.00038 -0.00013
Eu18 0.00041 -0.00050 0.00133
Eu19 -0.00133 0.00054 -0.00058
Eu20 0.00060 0.00005 -0.00028
Eu21 0.00021 0.00061 0.00022
Eu22 0.00063 0.00062 -0.00066
Eu23 0.00045 0.00022 -0.00021
Eu24 0.00019 0.00048 0.00008
Eu25 0.00113 0.00178 -0.00047
Eu26 0.00050 -0.00001 -0.00022
Eu27 -0.00136 0.00075 0.00100
Eu28 0.00177 0.00125 0.00084
Eu29 -0.00014 0.00042 -0.00010
Eu30 0.00032 0.00018 0.00012
Yb1 0.00069 0.01115 0.00226
Yb2 -0.00030 -0.00059 0.00047
Yb3 -0.00088 -0.00196 0.00070
Yb4 -0.00038 -0.00009 0.00000
Yb5 -0.00023 0.00013 -0.00002
Yb6 -0.00031 -0.00008 -0.00004
Yb7 0.00010 0.00054 0.00003
Yb8 0.00508 0.00328 -0.00402
Yb9 0.00046 0.00033 0.00014
Yb10 -0.00032 0.00016 -0.00030
Yb11 -0.00049 0.00007 -0.00018
Yb12 -0.00167 0.00102 0.00001
Yb13 -0.00072 -0.00058 0.00043
Yb14 -0.00024 0.00093 0.00061
Yb15 0.00008 -0.00160 0.00043
Yb16 0.00033 -0.00081 -0.00008
Sm1 0.00041 0.00049 -0.00026
Sm2 -0.00179 0.00109 -0.00009
Sm3 -0.00025 0.00048 0.00048
Sm4 -0.00080 -0.00064 -0.00013
Sm5 0.00050 0.00090 -0.00025
Sm6 0.00044 -0.00038 0.00021
Sm7 -0.00001 -0.00045 0.00009
Sm8 0.00036 -0.00082 0.00046

Eu10 moved by -0.00424 -0.01439 0.00000; energy -541683.894094
Eu1 0.00046 -0.00007 -0.00009
Eu2 -0.00087 -0.00134 -0.00074
Eu3 0.00114 -0.00012 0.00003
Eu4 0.00069 0.00127 -0.00017
Eu5 0.00074 0.00098 0.00056
Eu6 0.00055 0.00067 -0.00050
Eu7 0.00049 0.00031 -0.00046
Eu8 -0.00013 0.00059 0.00021
Eu9 -0.00091 -0.00934 -0.00112
Eu10 0.00901 0.02934 0.00076
Eu11 -0.00009 0.00006 0.00042
Eu12 0.00046 -0.00049 -0.00014
Eu13 -0.00101 0.00044 -0.00188
Eu14 -0.00034 0.00034 -0.00041
Eu15 0.00049 -0.00028 0.00014
Eu16 -0.00468 -0.00237 0.00344
Eu17 -0.00017 0.00043 -0.00031
Eu18 -0.00056 0.00037 -0.00176
Eu19 -0.00101 0.00059 -0.00103
Eu20 0.00077 0.00023 -0.00020
Eu21 0.00055 -0.00009 0.00025
Eu22 0.00067 0.00020 -0.00048
Eu23 0.00006 -0.00011 0.00013
Eu24 -0.00043 -0.00019 -0.00018
Eu25 0.00054 0.00039 -0.00079
Eu26 -0.00005 -0.00011 0.00024
Eu27 0.00002 -0.00176 -0.00082
Eu28 -0.00166 -0.00157 0.00033
Eu29 -0.00010 0.00013 0.00009
Eu30 -0.00093 -0.00029 0.00013
Yb1 -0.00081 -0.01095 -0.00218
Yb2 -0.00026 -0.00129 -0.00017
Yb3 -0.00113 -0.00088 0.00083
Yb4 -0.00017 0.00018 0.00014
Yb5 -0.00021 0.00032 0.00002
Yb6 -0.00026 -0.00010 -0.00003
Yb7 0.00009 -0.00110 0.00039
Yb8 -0.00418 -0.00266 0.00429
Yb9 0.00037 0.00029 -0.00017
Yb10 0.00004 -0.00053 -0.00023
Yb11 -0.00058 0.00015 -0.00012
Yb12 0.00111 -0.00050 0.00010
Yb13 -0.00025 -0.00056 0.00018
Yb14 -0.00100 0.00044 0.00076
Yb15 0.00122 0.00090 0.00023
Yb16 0.00057 -0.00047 -0.00043
Sm1 -0.00127 -0.00052 -0.00001
Sm2 0.00176 -0.00085 0.00101
Sm3 0.00010 -0.00051 -0.00006
Sm4 -0.00091 -0.00073 -0.00008
Sm5 0.00075 0.00111 -0.00023
Sm6 0.00070 -0.00091 0.00067
Sm7 0.00012 0.00024 -0.00050
Sm8 0.00045 0.00070 -0.00004

Eu10 moved by 0.00122 0.00362 0.01451; energy -541683.894107
Eu1 -0.00039 0.00042 0.00111
Eu2 -0.00042 -0.00009 -0.00050
Eu3 -0.00013 -0.00008 -0.00010
Eu4 0.00051 -0.00026 -0.00002
Eu5 0.00006 -0.00017 -0.00050
Eu6 0.00031 0.00093 0.00012
Eu7 0.00103 -0.00005 -0.00011
Eu8 -0.00050 -0.00030 -0.00089
Eu9 -0.00047 0.00467 0.00069
Eu10 -0.00159 -0.00883 -0.03086
Eu11 -0.00020 -0.00037 0.00018
Eu12 0.00062 -0.00036 -0.00018
Eu13 0.00328 0.00011 0.00947
Eu14 -0.00037 0.00047 -0.00078
Eu15 0.00046 -0.00004 -0.00052
Eu16 -0.00269 -0.00120 0.00240
Eu17 0.00057 0.00067 0.00006
Eu18 0.00325 0.00076 0.01049
Eu19 -0.00096 0.00069 -0.00074
Eu20 0.00069 0.00009 -0.00033
Eu21 -0.00008 0.00041 0.00029
Eu22 0.00073 0.00027 -0.00024
Eu23 0.00048 -0.00016 0.00006
Eu24 -0.00018 0.00039 0.00046
Eu25 0.00073 0.00130 -0.00087
Eu26 0.00056 -0.00012 0.00014
Eu27 -0.00187 0.00047 0.00176
Eu28 0.00132 0.00069 0.00123
Eu29 0.00001 0.00053 0.00025
Eu30 -0.00006 -0.00009 0.00037
Yb1 0.00021 0.00501 0.00102
Yb2 -0.00014 -0.00041 0.00028
Yb3 -0.00097 -0.00179 0.00059
Yb4 -0.00067 -0.00005 0.00012
Yb5 -0.00049 0.00036 0.00033
Yb6 -0.00055 0.00011 -0.00042
Yb7 0.00011 -0.00005 0.00110
Yb8 -0.00307 -0.00149 0.00355
Yb9 0.00028 0.00036 0.00028
Yb10 -0.00039 -0.00003 -0.00026
Yb11 -0.00088 0.00015 -0.00049
Yb12 0.00051 0.00010 0.00048
Yb13 -0.00039 -0.00059 0.00032
Yb14 -0.00039 0.00071 0.00071
Yb15 0.00067 -0.00060 0.00029
Yb16 0.00063 -0.00061 -0.00084
Sm1 -0.00070 0.00009 -0.00032
Sm2 -0.00017 -0.00014 0.00048
Sm3 0.00072 -0.00009 0.00065
Sm4 -0.00113 -0.00057 -0.00008
Sm5 0.00050 0.00010 -0.00025
Sm6 0.00061 -0.00058 0.00028
Sm7 0.00044 -0.00030 -0.00045
Sm8 0.00049 -0.00049 0.00014

Eu10 moved by -0.00122 -0.00362 -0.01451; energy -541683.894029
Eu1 0.00093 0.00041 -0.00106
Eu2 -0.00058 -0.00077 -0.00035
Eu3 0.00136 -0.00018 0.00042
Eu4 0.00027 0.00016 -0.00025
Eu5 0.00077 0.00053 0.00101
Eu6 0.00028 -0.00027 -0.00004
Eu7 -0.00008 -0.00031 -0.00017
Eu8 0.00023 0.00000 0.00070
Eu9 -0.00058 -0.00381 -0.00084
Eu10 0.00107 0.00828 0.03075
Eu11 -0.00017 0.00025 0.00002
Eu12 0.00074 0.00023 -0.00047
Eu13 -0.00345 -0.00002 -0.00933
Eu14 -0.00017 0.00053 -0.00022
Eu15 0.00006 -0.00075 0.00083
Eu16 0.00188 0.00180 -0.00262
Eu17 -0.00047 0.00013 -0.00050
Eu18 -0.00331 -0.00088 -0.01068
Eu19 -0.00139 0.00046 -0.00086
Eu20 0.00070 0.00019 -0.00014
Eu21 0.00084 0.00012 0.00018
Eu22 0.00055 0.00055 -0.00089
Eu23 0.00003 0.00025 -0.00015
Eu24 -0.00008 -0.00009 -0.00058
Eu25 0.00095 0.00085 -0.00041
Eu26 -0.00011 0.00000 -0.00013
Eu27 0.00061 -0.00152 -0.00159
Eu28 -0.00123 -0.00101 -0.00009
Eu29 -0.00025 0.00003 -0.00026
Eu30 -0.00057 -0.00005 -0.00013
Yb1 -0.00033 -0.00506 -0.00102
Yb2 -0.00043 -0.00148 0.00002
Yb3 -0.00104 -0.00103 0.00094
Yb4 0.00012 0.00015 0.00003
Yb5 0.00005 0.00009 -0.00033
Yb6 -0.00002 -0.00028 0.00035
Yb7 0.00010 -0.00056 -0.00066
Yb8 0.00393 0.00210 -0.00326
Yb9 0.00054 0.00026 -0.00031
Yb10 0.00010 -0.00034 -0.00026
Yb11 -0.00021 0.00007 0.00019
Yb12 -0.00106 0.00041 -0.00038
Yb13 -0.00057 -0.00055 0.00029
Yb14 -0.00087 0.00065 0.00065
Yb15 0.00064 -0.00007 0.00037
Yb16 0.00027 -0.00068 0.00036
Sm1 -0.00019 -0.00014 0.00005
Sm2 0.00015 0.00042 0.00050
Sm3 -0.00087 0.00004 -0.00024
Sm4 -0.00058 -0.00079 -0.00014
Sm5 0.00075 0.00190 -0.00023
Sm6 0.00054 -0.00072 0.00060
Sm7 -0.00034 0.00007 0.00004
Sm8 0.00035 0.00038 0.00029

Eu11 moved by 0.01500 0.00002 0.00006; energy -541683.894099
Eu1 0.00049 0.00017 -0.00024
Eu2 -0.00056 -0.00054 -0.00064
Eu3 0.00040 0.00012 0.00079
Eu4 0.00025 -0.00030 0.00001
Eu5 0.00131 0.00000 0.00015
Eu6 0.00024 0.00018 0.00008
Eu7 0.00041 -0.00075 0.00006
Eu8 -0.00034 0.00028 -0.00005
Eu9 -0.00057 0.00049 -0.00028
Eu10 -0.00042 -0.00031 0.00004
Eu11 -0.03017 0.00032 -0.00140
Eu12 0.00057 0.00017 -0.00040
Eu13 0.00063 -0.00043 0.00054
Eu14 0.00126 0.00055 0.00003
Eu15 0.00026 -0.00040 0.00044
Eu16 -0.00050 0.00054 -0.00038
Eu17 0.00041 0.00020 -0.00035
Eu18 -0.00018 -0.00003 -0.00002
Eu19 -0.00064 0.00053 -0.00064
Eu20 0.00932 -0.00451 0.00074
Eu21 0.00024 0.00023 0.00008
Eu22 0.00050 0.00120 -0.00022
Eu23 0.00116 0.00028 -0.00014
Eu24 -0.00016 0.00151 0.00024
Eu25 0.00073 0.00085 -0.00087
Eu26 -0.00017 0.00000 0.00000
Eu27 -0.00063 -0.00072 0.00028
Eu28 0.00014 -0.00004 0.00053
Eu29 -0.00052 0.00049 0.00002
Eu30 0.00413 0.00261 -0.00412
Yb1 -0.00014 -0.00005 -0.00009
Yb2 0.00075 -0.00067 0.00263
Yb3 -0.00106 -0.00129 0.00073
Yb4 -0.00036 0.00032 0.00003
Yb5 -0.00001 0.00059 -0.00006
Yb6 0.00453 0.00248 -0.00409
Yb7 0.00150 0.00016 0.00357
Yb8 -0.00014 0.00050 -0.00028
Yb9 -0.00006 0.00086 -0.00005
Yb10 -0.00005 -0.00034 -0.00023
Yb11 -0.00028 0.00002 -0.00004
Yb12 -0.00054 0.00011 0.00026
Yb13 -0.00056 -0.00071 0.00065
Yb14 -0.00053 0.00066 0.00067
Yb15 0.00070 -0.00026 0.00066
Yb16 0.00840 -0.00469 0.00098
Sm1 -0.00001 -0.00003 -0.00059
Sm2 -0.00001 0.00022 0.00049
Sm3 -0.00044 -0.00036 0.00072
Sm4 -0.00145 -0.00072 0.00007
Sm5 0.00067 0.00112 -0.00062
Sm6 0.00102 -0.00038 0.00033
Sm7 -0.00023 -0.00020 -0.00027
Sm8 0.00058 -0.00011 0.00023

Eu11 moved by -0.01500 -0.00002 -0.00006; energy -541683.894066
Eu1 0.00010 0.00064 0.00029
Eu2 -0.00044 -0.00033 -0.00021
Eu3 0.00083 -0.00039 -0.00048
Eu4 0.00051 0.00018 -0.00027
Eu5 -0.00048 0.00039 0.00039
Eu6 0.00033 0.00051 0.00002
Eu7 0.00054 0.00038 -0.00035
Eu8 0.00005 -0.00059 -0.00017
Eu9 -0.00050 0.00040 0.00012
Eu10 -0.00002 -0.00022 0.00003
Eu11 0.02976 -0.00045 0.00164
Eu12 0.00075 -0.00035 -0.00030
Eu13 -0.00072 0.00055 -0.00024
Eu14 -0.00174 0.00049 -0.00101
Eu15 0.00027 -0.00038 -0.00012
Eu16 -0.00026 0.00008 0.00016
Eu17 -0.00031 0.00061 -0.00008
Eu18 0.00004 -0.00012 -0.00039
Eu19 -0.00170 0.00061 -0.00096
Eu20 -0.00809 0.00488 -0.00121
Eu21 0.00052 0.00024 0.00040
Eu22 0.00078 -0.00040 -0.00094
Eu23 -0.00072 -0.00020 0.00005
Eu24 -0.00007 -0.00121 -0.00036
Eu25 0.00094 0.00132 -0.00042
Eu26 0.00063 -0.00012 0.00001
Eu27 -0.00069 -0.00033 -0.00014
Eu28 -0.00002 -0.00026 0.00065
Eu29 0.00029 0.00006 -0.00003
Eu30 -0.00468 -0.00271 0.00430
Yb1 0.00002 -0.00002 0.00010
Yb2 -0.00130 -0.00122 -0.00234
Yb3 -0.00095 -0.00154 0.00080
Yb4 -0.00018 -0.00023 0.00009
Yb5 -0.00043 -0.00015 0.00006
Yb6 -0.00518 -0.00271 0.00411
Yb7 -0.00129 -0.00078 -0.00311
Yb8 0.00097 0.00010 0.00059
Yb9 0.00087 -0.00023 0.00002
Yb10 -0.00026 -0.00004 -0.00031
Yb11 -0.00080 0.00019 -0.00027
Yb12 -0.00006 0.00044 -0.00019
Yb13 -0.00040 -0.00044 -0.00005
Yb14 -0.00072 0.00072 0.00068
Yb15 0.00061 -0.00041 -0.00001
Yb16 -0.00730 0.00330 -0.00146
Sm1 -0.00087 -0.00002 0.00031
Sm2 -0.00003 0.00005 0.00043
Sm3 0.00025 0.00033 -0.00033
Sm4 -0.00027 -0.00062 -0.00026
Sm5 0.00058 0.00089 0.00015
Sm6 0.00013 -0.00090 0.00057
Sm7 0.00037 -0.00003 -0.00014
Sm8 0.00026 -0.00003 0.00017

Eu11 moved by 0.00424 0.01439 0.00000; energy -541683.894067
Eu1 0.00034 -0.00034 0.00000
Eu2 -0.00053 -0.00075 -0.00058
Eu3 0.00062 0.00011 0.00047
Eu4 0.00015 -0.00031 0.00020
Eu5 0.00026 0.00075 0.00040
Eu6 0.00024 0.00030 -0.00007
Eu7 0.00022 -0.00102 -0.00013
Eu8 0.00001 0.00086 -0.00013
Eu9 -0.00051 0.00034 -0.00010
Eu10 -0.00036 -0.00038 -0.00022
Eu11 -0.00824 -0.03114 -0.00013
Eu12 0.00081 0.00015 -0.00035
Eu13 -0.00040 0.00207 -0.00138
Eu14 0.00081 0.00148 0.00021
Eu15 -0.00031 -0.00040 0.00017
Eu16 0.00002 0.00064 -0.00031
Eu17 0.00002 0.00048 -0.00031
Eu18 -0.00021 0.00028 0.00006
Eu19 -0.00149 0.00090 -0.00079
Eu20 -0.00115 0.00124 -0.00045
Eu21 0.00011 0.00125 -0.00039
Eu22 0.00111 0.01004 0.00210
Eu23 0.00104 0.00082 -0.00007
Eu24 0.00102 0.00991 0.00175
Eu25 0.00059 0.00027 -0.00118
Eu26 0.00015 -0.00072 -0.00009
Eu27 -0.00079 -0.00065 -0.00002
Eu28 0.00024 0.00009 0.00056
Eu29 0.00006 0.00011 -0.00003
Eu30 0.00336 0.00218 -0.00383
Yb1 0.00001 -0.00004 0.00007
Yb2 0.00020 -0.00058 0.00164
Yb3 -0.00103 -0.00128 0.00099
Yb4 0.00005 0.00069 0.00017
Yb5 0.00004 0.00044 -0.00010
Yb6 0.00350 0.00232 -0.00340
Yb7 0.00120 0.00009 0.00285
Yb8 0.00029 0.00034 0.00010
Yb9 0.00071 -0.00045 -0.00009
Yb10 -0.00016 0.00008 -0.00001
Yb11 -0.00070 0.00007 -0.00027
Yb12 -0.00052 0.00024 0.00018
Yb13 -0.00060 -0.00083 0.00041
Yb14 -0.00070 0.00063 0.00042
Yb15 0.00086 -0.00037 0.00053
Yb16 -0.00090 0.00025 -0.00028
Sm1 -0.00064 -0.00038 -0.00026
Sm2 0.00003 0.00012 0.00049
Sm3 -0.00046 -0.00019 0.00061
Sm4 -0.00089 -0.00046 -0.00016
Sm5 0.00085 0.00078 -0.00018
Sm6 0.00088 0.00004 0.00099
Sm7 -0.00009 -0.00012 -0.00027
Sm8 0.00077 -0.00001 0.00019

Eu11 moved by -0.00424 -0.01439 0.00000; energy -541683.894066
Eu1 0.00024 0.00116 0.00004
Eu2 -0.00047 -0.00011 -0.00027
Eu3 0.00062 -0.00036 -0.00015
Eu4 0.00060 0.00019 -0.00045
Eu5 0.00057 -0.00032 0.00015
Eu6 0.00033 0.00037 0.00016
Eu7 0.00073 0.00067 -0.00014
Eu8 -0.00027 -0.00118 -0.00009
Eu9 -0.00055 0.00055 -0.00007
Eu10 -0.00008 -0.00015 0.00030
Eu11 0.00785 0.03107 0.00031
Eu12 0.00051 -0.00032 -0.00033
Eu13 0.00034 -0.00200 0.00173
Eu14 -0.00133 -0.00048 -0.00119
Eu15 0.00083 -0.00041 0.00014
Eu16 -0.00079 -0.00003 0.00009
Eu17 0.00008 0.00033 -0.00013
Eu18 0.00008 -0.00045 -0.00049
Eu19 -0.00085 0.00025 -0.00082
Eu20 0.00257 -0.00096 -0.00001
Eu21 0.00064 -0.00075 0.00083
Eu22 0.00018 -0.00902 -0.00316
Eu23 -0.00054 -0.00071 -0.00001
Eu24 -0.00132 -0.00981 -0.00190
Eu25 0.00108 0.00188 -0.00012
Eu26 0.00032 0.00059 0.00010
Eu27 -0.00053 -0.00040 0.00017
Eu28 -0.00013 -0.00039 0.00062
Eu29 -0.00030 0.00043 0.00002
Eu30 -0.00396 -0.00230 0.00402
Yb1 -0.00013 -0.00003 -0.00006
Yb2 -0.00075 -0.00132 -0.00133
Yb3 -0.00098 -0.00155 0.00053
Yb4 -0.00060 -0.00060 -0.00004
Yb5 -0.00047 0.00000 0.00010
Yb6 -0.00413 -0.00249 0.00338
Yb7 -0.00099 -0.00070 -0.00243
Yb8 0.00054 0.00026 0.00022
Yb9 0.00011 0.00107 0.00006
Yb10 -0.00014 -0.00046 -0.00052
Yb11 -0.00038 0.00014 -0.00004
Yb12 -0.00007 0.00031 -0.00010
Yb13 -0.00036 -0.00032 0.00019
Yb14 -0.00055 0.00074 0.00094
Yb15 0.00045 -0.00031 0.00012
Yb16 0.00178 -0.00153 -0.00022
Sm1 -0.00025 0.00033 -0.00001
Sm2 -0.00007 0.00015 0.00045
Sm3 0.00028 0.00017 -0.00021
Sm4 -0.00083 -0.00090 -0.00005
Sm5 0.00039 0.00122 -0.00029
Sm6 0.00026 -0.00135 -0.00009
Sm7 0.00023 -0.00011 -0.00015
Sm8 0.00009 -0.00012 0.00022

Eu11 moved by 0.00122 0.00362 0.01451; energy -541683.894070
Eu1 -0.00001 0.00006 -0.00090
Eu2 -0.00082 -0.00061 -0.00021
Eu3 0.00093 -0.00016 0.00023
Eu4 0.00046 0.00002 -0.00127
Eu5 0.00009 0.00095 0.00186
Eu6 0.00005 0.00039 -0.00019
Eu7 0.00075 -0.00018 -0.00005
Eu8 -0.00011 0.00013 -0.00012
Eu9 -0.00070 0.00042 0.00006
Eu10 -0.00019 -0.00064 0.00012
Eu11 -0.00388 -0.00769 -0.02787
Eu12 0.00073 -0.00003 -0.00050
Eu13 0.00025 -0.00122 0.00170
Eu14 0.00020 0.00091 0.00018
Eu15 0.00049 -0.00026 0.00019
Eu16 -0.00037 0.00022 0.00000
Eu17 -0.00031 0.00050 -0.00018
Eu18 -0.00003 0.00029 -0.00018
Eu19 -0.00140 0.00073 -0.00086
Eu20 0.00166 -0.00049 -0.00028
Eu21 0.00034 -0.00009 0.00079
Eu22 0.00108 0.00472 -0.00003
Eu23 0.00063 0.00054 0.00078
Eu24 0.00048 0.00513 0.00033
Eu25 0.00068 0.00043 -0.00131
Eu26 -0.00009 0.00010 0.00003
Eu27 -0.00053 -0.00062 0.00019
Eu28 0.00017 -0.00021 0.00053
Eu29 0.00018 0.00019 0.00010
Eu30 -0.00352 -0.00204 0.00280
Yb1 -0.00021 0.00008 -0.00015
Yb2 0.00211 -0.00008 0.00778
Yb3 -0.00096 -0.00130 0.00116
Yb4 -0.00021 0.00026 -0.00010
Yb5 -0.00032 0.00023 -0.00022
Yb6 -0.00318 -0.00165 0.00257
Yb7 0.00385 0.00116 0.01153
Yb8 0.00000 0.00036 -0.00016
Yb9 0.00051 -0.00003 -0.00005
Yb10 -0.00010 0.00014 -0.00017
Yb11 -0.00044 0.00002 -0.00020
Yb12 0.00000 0.00014 -0.00084
Yb13 -0.00027 -0.00067 0.00015
Yb14 -0.00052 0.00058 0.00090
Yb15 0.00109 -0.00023 0.00064
Yb16 0.00109 -0.00073 0.00034
Sm1 -0.00084 -0.00001 0.00024
Sm2 -0.00017 0.00019 0.00063
Sm3 -0.00003 -0.00009 0.00001
Sm4 -0.00055 -0.00062 -0.00030
Sm5 0.00032 0.00141 -0.00094
Sm6 0.00104 -0.00078 0.00124
Sm7 0.00008 0.00000 -0.00029
Sm8 0.00039 0.00007 0.00030

Eu11 moved by -0.00122 -0.00362 -0.01451; energy -541683.894109
Eu1 0.00060 0.00076 0.00097
Eu2 -0.00019 -0.00025 -0.00064
Eu3 0.00030 -0.00009 0.00008
Eu4 0.00030 -0.00014 0.00102
Eu5 0.00080 -0.00059 -0.00135
Eu6 0.00052 0.00027 0.00029
Eu7 0.00019 -0.00019 -0.00022
Eu8 -0.00016 -0.00045 -0.00009
Eu9 -0.00036 0.00046 -0.00021
Eu10 -0.00025 0.00011 -0.00006
Eu11 0.00346 0.00760 0.02801
Eu12 0.00059 -0.00014 -0.00019
Eu13 -0.00033 0.00130 -0.00140
Eu14 -0.00077 0.00011 -0.00118
Eu15 0.00003 -0.00054 0.00012
Eu16 -0.00040 0.00039 -0.00024
Eu17 0.00040 0.00031 -0.00026
Eu18 -0.00010 -0.00046 -0.00022
Eu19 -0.00094 0.00041 -0.00074
Eu20 -0.00024 0.00075 -0.00019
Eu21 0.00044 0.00058 -0.00031
Eu22 0.00023 -0.00388 -0.00113
Eu23 -0.00011 -0.00041 -0.00085
Eu24 -0.00074 -0.00485 -0.00043
Eu25 0.00099 0.00172 0.00002
Eu26 0.00054 -0.00023 -0.00003
Eu27 -0.00079 -0.00042 -0.00003
Eu28 -0.00005 -0.00008 0.00065
Eu29 -0.00042 0.00034 -0.00012
Eu30 0.00288 0.00192 -0.00257
Yb1 0.00009 -0.00015 0.00014
Yb2 -0.00276 -0.00184 -0.00771
Yb3 -0.00105 -0.00153 0.00037
Yb4 -0.00034 -0.00017 0.00023
Yb5 -0.00011 0.00020 0.00022
Yb6 0.00258 0.00145 -0.00263
Yb7 -0.00352 -0.00173 -0.01077
Yb8 0.00082 0.00025 0.00049
Yb9 0.00031 0.00066 0.00002
Yb10 -0.00020 -0.00051 -0.00037
Yb11 -0.00063 0.00020 -0.00010
Yb12 -0.00058 0.00041 0.00089
Yb13 -0.00069 -0.00048 0.00046
Yb14 -0.00073 0.00080 0.00045
Yb15 0.00023 -0.00045 0.00002
Yb16 -0.00021 -0.00055 -0.00084
Sm1 -0.00004 -0.00005 -0.00051
Sm2 0.00013 0.00006 0.00031
Sm3 -0.00017 0.00008 0.00037
Sm4 -0.00116 -0.00074 0.00010
Sm5 0.00092 0.00061 0.00048
Sm6 0.00006 -0.00047 -0.00028
Sm7 0.00006 -0.00022 -0.00013
Sm8 0.00046 -0.00021 0.00009

Eu12 moved by 0.01500 0.00002 0.00006; energy -541683.894114
Eu1 0.00043 0.00023 -0.00032
Eu2 -0.00046 -0.00059 -0.00025
Eu3 0.00069 -0.00023 0.00039
Eu4 0.00116 -0.00012 -0.00017
Eu5 0.00039 0.00006 -0.00003
Eu6 0.00190 -0.00054 -0.00191
Eu7 0.00133 0.00047 0.00320
Eu8 0.00084 -0.00090 -0.00105
Eu9 0.00349 -0.00193 0.00112
Eu10 0.00092 -0.00037 -0.00010
Eu11 -0.00028 0.00013 0.00014
Eu12 -0.02535 -0.00004 -0.00053
Eu13 0.00399 0.00273 -0.00385
Eu14 -0.00030 0.00037 -0.00043
Eu15 0.00031 -0.00009 0.00045
Eu16 0.00020 0.00071 0.00320
Eu17 0.00022 0.00051 -0.00005
Eu18 -0.00033 0.00001 0.00028
Eu19 -0.00095 0.00043 -0.00097
Eu20 0.00077 0.00012 -0.00026
Eu21 0.00020 0.00010 0.00072
Eu22 0.00078 0.00037 -0.00093
Eu23 0.00029 -0.00014 0.00000
Eu24 -0.00047 -0.00035 0.00007
Eu25 0.00077 0.00159 -0.00048
Eu26 0.00006 0.00002 0.00043
Eu27 -0.00027 -0.00042 0.00066
Eu28 0.00023 -0.00055 0.00024
Eu29 -0.00012 0.00027 -0.00007
Eu30 -0.00055 0.00001 0.00029
Yb1 -0.00010 0.00026 0.00005
Yb2 -0.00031 -0.00076 0.00013
Yb3 -0.00114 -0.00166 0.00088
Yb4 -0.00035 0.00005 -0.00012
Yb5 -0.00045 0.00041 -0.00035
Yb6 0.00016 -0.00028 0.00024
Yb7 -0.00008 -0.00093 0.00027
Yb8 0.00037 0.00082 -0.00010
Yb9 0.00054 0.00047 -0.00035
Yb10 0.00110 0.00033 -0.00031
Yb11 -0.00046 0.00004 -0.00035
Yb12 -0.00019 0.00171 0.00019
Yb13 -0.00042 -0.00079 0.00064
Yb14 0.00347 0.00337 -0.00310
Yb15 0.00048 -0.00014 0.00032
Yb16 0.00048 -0.00085 -0.00007
Sm1 -0.00099 0.00003 -0.00036
Sm2 -0.00148 0.00053 0.00030
Sm3 0.00008 -0.00009 0.00012
Sm4 -0.00083 -0.00065 -0.00037
Sm5 0.00043 0.00081 0.00029
Sm6 0.00068 -0.00033 0.00074
Sm7 0.00816 -0.00454 0.00147
Sm8 0.00083 0.00030 0.00004

Eu12 moved by -0.01500 -0.00002 -0.00006; energy -541683.894113
Eu1 0.00014 0.00058 0.00035
Eu2 -0.00054 -0.00029 -0.00059
Eu3 0.00058 -0.00004 -0.00006
Eu4 -0.00041 0.00004 -0.00010
Eu5 0.00046 0.00034 0.00056
Eu6 -0.00127 0.00120 0.00199
Eu7 -0.00036 -0.00085 -0.00345
Eu8 -0.00113 0.00059 0.00084
Eu9 -0.00443 0.00274 -0.00128
Eu10 -0.00133 -0.00012 0.00015
Eu11 -0.00009 -0.00024 0.00007
Eu12 0.02676 -0.00008 -0.00012
Eu13 -0.00399 -0.00262 0.00413
Eu14 -0.00025 0.00064 -0.00057
Eu15 0.00022 -0.00071 -0.00014
Eu16 -0.00108 -0.00013 -0.00345
Eu17 -0.00013 0.00029 -0.00040
Eu18 0.00019 -0.00013 -0.00068
Eu19 -0.00139 0.00072 -0.00064
Eu20 0.00060 0.00016 -0.00020
Eu21 0.00057 0.00044 -0.00028
Eu22 0.00052 0.00045 -0.00020
Eu23 0.00021 0.00024 -0.00008
Eu24 0.00022 0.00062 -0.00020
Eu25 0.00093 0.00061 -0.00078
Eu26 0.00039 -0.00015 -0.00042
Eu27 -0.00108 -0.00062 -0.00052
Eu28 -0.00012 0.00025 0.00093
Eu29 -0.00012 0.00028 0.00008
Eu30 -0.00008 -0.00014 -0.00005
Yb1 -0.00003 -0.00033 -0.00005
Yb2 -0.00026 -0.00114 0.00016
Yb3 -0.00086 -0.00116 0.00065
Yb4 -0.00020 0.00004 0.00026
Yb5 0.00001 0.00002 0.00036
Yb6 -0.00071 0.00010 -0.00029
Yb7 0.00030 0.00032 0.00018
Yb8 0.00046 -0.00023 0.00042
Yb9 0.00030 0.00015 0.00033
Yb10 -0.00148 -0.00077 -0.00025
Yb11 -0.00062 0.00019 0.00005
Yb12 -0.00041 -0.00120 -0.00010
Yb13 -0.00055 -0.00035 -0.00003
Yb14 -0.00480 -0.00206 0.00456
Yb15 0.00082 -0.00052 0.00034
Yb16 0.00042 -0.00044 -0.00043
Sm1 0.00010 -0.00011 0.00009
Sm2 0.00148 -0.00026 0.00062
Sm3 -0.00026 0.00007 0.00029
Sm4 -0.00088 -0.00071 0.00016
Sm5 0.00084 0.00120 -0.00077
Sm6 0.00047 -0.00097 0.00013
Sm7 -0.00823 0.00447 -0.00193
Sm8 0.00001 -0.00041 0.00036

Eu12 moved by 0.00424 0.01439 0.00000; energy -541683.894117
Eu1 0.00001 -0.00064 -0.00072
Eu2 -0.00073 -0.00059 -0.00051
Eu3 0.00059 0.00027 0.00035
Eu4 0.00063 0.00047 -0.00023
Eu5 0.00036 0.00016 0.00033
Eu6 -0.00002 0.00127 0.00058
Eu7 0.00135 -0.00001 0.00242
Eu8 -0.00054 0.00028 0.00044
Eu9 -0.00147 0.00099 -0.00040
Eu10 -0.00023 0.00019 -0.00040
Eu11 0.00003 0.00016 0.00012
Eu12 -0.00660 -0.02534 -0.00163
Eu13 0.00325 0.00216 -0.00290
Eu14 -0.00046 0.00087 -0.00018
Eu15 0.00030 -0.00028 0.00032
Eu16 -0.00009 -0.00024 0.00088
Eu17 0.00034 0.00059 -0.00044
Eu18 -0.00012 -0.00016 0.00003
Eu19 -0.00149 0.00064 -0.00078
Eu20 0.00072 -0.00002 -0.00026
Eu21 0.00004 0.00023 0.00094
Eu22 0.00058 -0.00032 -0.00049
Eu23 0.00036 -0.00023 -0.00035
Eu24 -0.00041 0.00052 0.00020
Eu25 0.00127 0.00893 0.00102
Eu26 0.00041 -0.00022 0.00028
Eu27 -0.00018 -0.00079 0.00074
Eu28 -0.00041 -0.00003 0.00053
Eu29 -0.00004 0.00031 -0.00018
Eu30 -0.00039 -0.00034 -0.00025
Yb1 0.00018 0.00078 0.00016
Yb2 -0.00014 -0.00066 -0.00007
Yb3 -0.00124 -0.00205 0.00066
Yb4 -0.00023 0.00009 0.00019
Yb5 -0.00029 0.00033 -0.00016
Yb6 -0.00045 0.00132 -0.00050
Yb7 -0.00024 -0.00134 0.00013
Yb8 0.00102 0.00058 -0.00003
Yb9 0.00031 0.00032 -0.00023
Yb10 0.00081 0.00065 -0.00027
Yb11 -0.00064 -0.00016 -0.00027
Yb12 0.00112 0.01051 0.00199
Yb13 -0.00065 -0.00048 0.00020
Yb14 0.00307 0.00327 -0.00303
Yb15 0.00062 -0.00052 0.00025
Yb16 0.00032 -0.00064 0.00003
Sm1 -0.00023 -0.00145 0.00003
Sm2 -0.00006 -0.00010 0.00078
Sm3 0.00005 -0.00011 0.00034
Sm4 -0.00086 -0.00080 -0.00001
Sm5 0.00032 0.00107 0.00000
Sm6 0.00095 0.00022 0.00086
Sm7 -0.00210 0.00009 -0.00076
Sm8 0.00123 0.00020 0.00022

Eu12 moved by -0.00424 -0.01439 0.00000; energy -541683.894105
Eu1 0.00054 0.00139 0.00073
Eu2 -0.00028 -0.00028 -0.00033
Eu3 0.00065 -0.00052 -0.00003
Eu4 0.00013 -0.00058 -0.00004
Eu5 0.00052 0.00024 0.00021
Eu6 0.00062 -0.00062 -0.00054
Eu7 -0.00038 -0.00033 -0.00268
Eu8 0.00026 -0.00058 -0.00061
Eu9 0.00040 -0.00012 0.00023
Eu10 -0.00022 -0.00074 0.00044
Eu11 -0.00042 -0.00027 0.00010
Eu12 0.00801 0.02520 0.00090
Eu13 -0.00333 -0.00206 0.00321
Eu14 -0.00009 0.00013 -0.00084
Eu15 0.00023 -0.00053 -0.00003
Eu16 -0.00071 0.00086 -0.00113
Eu17 -0.00026 0.00023 0.00000
Eu18 -0.00001 -0.00002 -0.00044
Eu19 -0.00083 0.00050 -0.00083
Eu20 0.00065 0.00029 -0.00021
Eu21 0.00075 0.00029 -0.00046
Eu22 0.00071 0.00113 -0.00066
Eu23 0.00014 0.00034 0.00029
Eu24 0.00016 -0.00023 -0.00030
Eu25 0.00037 -0.00694 -0.00233
Eu26 0.00006 0.00010 -0.00026
Eu27 -0.00112 -0.00027 -0.00056
Eu28 0.00051 -0.00028 0.00064
Eu29 -0.00019 0.00024 0.00018
Eu30 -0.00021 0.00022 0.00050
Yb1 -0.00030 -0.00084 -0.00016
Yb2 -0.00043 -0.00123 0.00037
Yb3 -0.00076 -0.00077 0.00086
Yb4 -0.00031 0.00001 -0.00006
Yb5 -0.00014 0.00011 0.00015
Yb6 -0.00014 -0.00146 0.00039
Yb7 0.00045 0.00071 0.00033
Yb8 -0.00017 0.00003 0.00036
Yb9 0.00052 0.00031 0.00019
Yb10 -0.00117 -0.00105 -0.00026
Yb11 -0.00044 0.00038 -0.00003
Yb12 -0.00167 -0.00968 -0.00185
Yb13 -0.00031 -0.00066 0.00041
Yb14 -0.00440 -0.00194 0.00446
Yb15 0.00069 -0.00014 0.00040
Yb16 0.00059 -0.00064 -0.00054
Sm1 -0.00065 0.00136 -0.00029
Sm2 0.00003 0.00035 0.00014
Sm3 -0.00023 0.00009 0.00004
Sm4 -0.00083 -0.00055 -0.00018
Sm5 0.00092 0.00093 -0.00049
Sm6 0.00022 -0.00152 0.00003
Sm7 0.00220 -0.00029 0.00037
Sm8 -0.00037 -0.00033 0.00019

Eu12 moved by 0.00122 0.00362 0.01451; energy -541683.894069
Eu1 -0.00033 -0.00020 -0.00085
Eu2 0.00000 -0.00073 -0.00060
Eu3 0.00088 0.00028 0.00034
Eu4 0.00045 0.00016 0.00014
Eu5 0.00031 0.00018 0.00023
Eu6 -0.00116 0.00173 0.00257
Eu7 0.00370 0.00087 0.01016
Eu8 -0.00070 0.00035 0.00155
Eu9 0.00000 0.00008 -0.00025
Eu10 -0.00013 -0.00041 0.00007
Eu11 -0.00020 0.00004 -0.00004
Eu12 -0.00149 -0.00768 -0.02883
Eu13 -0.00252 -0.00131 0.00279
Eu14 -0.00016 0.00079 -0.00028
Eu15 -0.00001 -0.00030 0.00106
Eu16 0.00196 0.00077 0.00776
Eu17 0.00037 0.00031 -0.00005
Eu18 0.00040 0.00010 -0.00026
Eu19 -0.00165 0.00075 -0.00085
Eu20 0.00056 0.00010 0.00004
Eu21 0.00063 0.00083 -0.00072
Eu22 0.00024 0.00025 -0.00105
Eu23 0.00028 -0.00030 0.00007
Eu24 0.00012 0.00054 -0.00093
Eu25 0.00101 0.00436 0.00031
Eu26 0.00099 -0.00025 -0.00002
Eu27 -0.00027 0.00018 -0.00020
Eu28 -0.00032 -0.00027 0.00045
Eu29 0.00013 0.00018 -0.00025
Eu30 -0.00054 -0.00040 0.00041
Yb1 -0.00015 0.00006 -0.00019
Yb2 -0.00027 -0.00114 0.00025
Yb3 -0.00112 -0.00127 0.00046
Yb4 -0.00030 0.00009 0.00032
Yb5 -0.00076 0.00036 -0.00026
Yb6 0.00027 -0.00039 0.00111
Yb7 0.00005 -0.00054 -0.00008
Yb8 0.00020 0.00039 0.00018
Yb9 -0.00003 0.00041 0.00010
Yb10 0.00068 0.00016 0.00053
Yb11 -0.00124 0.00017 0.00006
Yb12 0.00060 0.00505 0.00068
Yb13 -0.00030 -0.00082 0.00030
Yb14 -0.00378 -0.00125 0.00319
Yb15 0.00049 -0.00037 0.00047
Yb16 0.00060 -0.00061 -0.00023
Sm1 -0.00052 -0.00070 0.00034
Sm2 0.00053 0.00002 0.00058
Sm3 0.00015 0.00012 0.00060
Sm4 -0.00087 -0.00055 -0.00023
Sm5 0.00064 0.00095 -0.00049
Sm6 0.00053 -0.00087 0.00075
Sm7 0.00111 -0.00051 -0.00141
Sm8 0.00083 0.00018 0.00021

Eu12 moved by -0.00122 -0.00362 -0.01451; energy -541683.894105
Eu1 0.00087 0.00096 0.00085
Eu2 -0.00097 -0.00016 -0.00025
Eu3 0.00038 -0.00051 -0.00001
Eu4 0.00030 -0.00025 -0.00045
Eu5 0.00056 0.00020 0.00030
Eu6 0.00177 -0.00109 -0.00252
Eu7 -0.00283 -0.00125 -0.01062
Eu8 0.00047 -0.00067 -0.00175
Eu9 -0.00106 0.00085 0.00009
Eu10 -0.00034 -0.00016 -0.00006
Eu11 -0.00019 -0.00014 0.00026
Eu12 0.00284 0.00755 0.02838
Eu13 0.00247 0.00138 -0.00250
Eu14 -0.00038 0.00021 -0.00072
Eu15 0.00053 -0.00050 -0.00075
Eu16 -0.00279 -0.00018 -0.00789
Eu17 -0.00027 0.00048 -0.00041
Eu18 -0.00054 -0.00026 -0.00018
Eu19 -0.00069 0.00042 -0.00077
Eu20 0.00081 0.00017 -0.00050
Eu21 0.00015 -0.00028 0.00117
Eu22 0.00104 0.00057 -0.00010
Eu23 0.00020 0.00043 -0.00014
Eu24 -0.00036 -0.00026 0.00082
Eu25 0.00066 -0.00220 -0.00161
Eu26 -0.00053 0.00012 0.00003
Eu27 -0.00103 -0.00122 0.00037
Eu28 0.00041 -0.00005 0.00074
Eu29 -0.00035 0.00036 0.00024
Eu30 -0.00011 0.00028 -0.00015
Yb1 0.00003 -0.00015 0.00019
Yb2 -0.00031 -0.00076 0.00006
Yb3 -0.00089 -0.00153 0.00108
Yb4 -0.00024 0.00002 -0.00017
Yb5 0.00031 0.00007 0.00026
Yb6 -0.00085 0.00025 -0.00115
Yb7 0.00017 -0.00008 0.00051
Yb8 0.00063 0.00022 0.00013
Yb9 0.00087 0.00022 -0.00014
Yb10 -0.00099 -0.00054 -0.00102
Yb11 0.00014 0.00007 -0.00035
Yb12 -0.00117 -0.00444 -0.00062
Yb13 -0.00066 -0.00032 0.00031
Yb14 0.00245 0.00259 -0.00183
Yb15 0.00080 -0.00027 0.00020
Yb16 0.00031 -0.00068 -0.00027
Sm1 -0.00037 0.00061 -0.00059
Sm2 -0.00053 0.00022 0.00035
Sm3 -0.00031 -0.00016 -0.00018
Sm4 -0.00080 -0.00079 0.00003
Sm5 0.00060 0.00107 -0.00001
Sm6 0.00064 -0.00043 0.00015
Sm7 -0.00103 0.00027 0.00093
Sm8 0.00008 -0.00029 0.00023

Eu13 moved by 0.01500 0.00002 0.00006; energy -541683.894108
Eu1 0.00001 0.00059 0.00025
Eu2 -0.00014 -0.00039 -0.00047
Eu3 0.00051 0.00003 0.00037
Eu4 0.00003 0.00008 -0.00025
Eu5 0.00021 -0.00009 0.00057
Eu6 0.00056 0.00019 -0.00018
Eu7 0.00114 -0.00030 0.00011
Eu8 -0.00004 0.00045 0.00053
Eu9 -0.00026 0.00048 -0.00021
Eu10 0.00071 0.00048 0.00329
Eu11 0.00050 -0.00067 0.00051
Eu12 0.00464 0.00215 -0.00379
Eu13 -0.02781 -0.00090 -0.00112
Eu14 -0.00051 0.00002 -0.00020
Eu15 0.00011 -0.00071 -0.00019
Eu16 -0.00072 0.00007 0.00006
Eu17 0.00013 0.00034 -0.00051
Eu18 0.00015 0.00015 -0.00035
Eu19 -0.00137 0.00064 -0.00085
Eu20 0.00078 0.00004 -0.00003
Eu21 0.00047 0.00039 -0.00004
Eu22 0.00037 0.00068 -0.00071
Eu23 -0.00027 0.00028 -0.00080
Eu24 0.00096 0.00096 0.00325
Eu25 0.00087 0.00084 -0.00042
Eu26 0.00036 -0.00028 -0.00044
Eu27 0.00583 -0.00407 0.00123
Eu28 0.00011 0.00008 0.00091
Eu29 -0.00002 0.00003 0.00004
Eu30 -0.00028 0.00017 0.00021
Yb1 -0.00014 -0.00029 -0.00021
Yb2 -0.00023 -0.00111 0.00028
Yb3 -0.00098 -0.00148 0.00062
Yb4 -0.00031 0.00010 0.00041
Yb5 -0.00074 0.00011 0.00038
Yb6 0.00680 -0.00386 0.00089
Yb7 0.00031 0.00107 0.00034
Yb8 0.00146 0.00065 0.00026
Yb9 0.00145 0.00008 -0.00025
Yb10 -0.00037 0.00008 -0.00039
Yb11 -0.00040 0.00030 -0.00003
Yb12 0.00075 -0.00001 -0.00014
Yb13 -0.00023 -0.00032 0.00009
Yb14 -0.00058 0.00050 0.00078
Yb15 0.00061 -0.00016 0.00037
Yb16 0.00611 0.00260 -0.00511
Sm1 -0.00006 -0.00037 -0.00004
Sm2 -0.00022 0.00028 0.00034
Sm3 -0.00047 0.00016 0.00020
Sm4 -0.00104 -0.00091 0.00009
Sm5 0.00068 0.00108 -0.00038
Sm6 -0.00013 0.00002 0.00051
Sm7 -0.00010 -0.00015 0.00008
Sm8 0.00067 -0.00017 0.00011

Eu13 moved by -0.01500 -0.00002 -0.00006; energy -541683.894093
Eu1 0.00056 0.00022 -0.00022
Eu2 -0.00087 -0.00047 -0.00038
Eu3 0.00074 -0.00029 -0.00007
Eu4 0.00073 -0.00020 -0.00002
Eu5 0.00064 0.00048 -0.00002
Eu6 0.00000 0.00050 0.00027
Eu7 -0.00023 -0.00010 -0.00040
Eu8 -0.00022 -0.00078 -0.00072
Eu9 -0.00082 0.00042 0.00005
Eu10 -0.00118 -0.00102 -0.00322
Eu11 -0.00086 0.00050 -0.00027
Eu12 -0.00336 -0.00233 0.00315
Eu13 0.02760 0.00096 0.00146
Eu14 -0.00004 0.00100 -0.00079
Eu15 0.00043 -0.00008 0.00051
Eu16 -0.00004 0.00052 -0.00028
Eu17 -0.00005 0.00045 0.00008
Eu18 -0.00029 -0.00031 -0.00004
Eu19 -0.00097 0.00050 -0.00075
Eu20 0.00060 0.00023 -0.00045
Eu21 0.00028 0.00012 0.00051
Eu22 0.00093 0.00013 -0.00044
Eu23 0.00079 -0.00017 0.00072
Eu24 -0.00121 -0.00063 -0.00337
Eu25 0.00082 0.00134 -0.00086
Eu26 0.00011 0.00019 0.00045
Eu27 -0.00700 0.00292 -0.00106
Eu28 0.00001 -0.00039 0.00026
Eu29 -0.00020 0.00052 -0.00004
Eu30 -0.00034 -0.00030 0.00004
Yb1 0.00002 0.00022 0.00022
Yb2 -0.00034 -0.00079 0.00001
Yb3 -0.00102 -0.00135 0.00091
Yb4 -0.00023 -0.00002 -0.00029
Yb5 0.00029 0.00033 -0.00038
Yb6 -0.00756 0.00381 -0.00098
Yb7 -0.00011 -0.00171 0.00010
Yb8 -0.00053 0.00002 0.00008
Yb9 -0.00061 0.00053 0.00022
Yb10 0.00006 -0.00045 -0.00015
Yb11 -0.00066 -0.00008 -0.00026
Yb12 -0.00134 0.00056 0.00024
Yb13 -0.00074 -0.00082 0.00051
Yb14 -0.00067 0.00087 0.00058
Yb15 0.00070 -0.00051 0.00027
Yb16 -0.00512 -0.00383 0.00449
Sm1 -0.00082 0.00030 -0.00024
Sm2 0.00015 -0.00002 0.00058
Sm3 0.00029 -0.00018 0.00020
Sm4 -0.00070 -0.00045 -0.00028
Sm5 0.00056 0.00093 -0.00010
Sm6 0.00128 -0.00131 0.00037
Sm7 0.00023 -0.00009 -0.00051
Sm8 0.00018 0.00004 0.00032

Eu13 moved by 0.00424 0.01439 0.00000; energy -541683.894064
Eu1 0.00026 0.00078 0.00037
Eu2 -0.00048 -0.00040 -0.00022
Eu3 0.00069 -0.00012 0.00010
Eu4 0.00057 0.00009 -0.00025
Eu5 0.00016 0.00043 0.00051
Eu6 0.00025 0.00018 -0.00013
Eu7 0.00091 0.00045 0.00003
Eu8 0.00073 0.00805 0.00184
Eu9 -0.00075 0.00042 -0.00024
Eu10 0.00017 -0.00051 0.00107
Eu11 -0.00046 0.00195 -0.00155
Eu12 0.00436 0.00189 -0.00318
Eu13 -0.00874 -0.02950 -0.00069
Eu14 -0.00105 -0.00063 -0.00028
Eu15 0.00044 -0.00098 -0.00003
Eu16 -0.00090 0.00019 0.00039
Eu17 0.00008 0.00030 -0.00002
Eu18 0.00000 -0.00008 -0.00015
Eu19 -0.00126 0.00022 -0.00118
Eu20 0.00072 0.00026 -0.00030
Eu21 0.00038 0.00022 0.00023
Eu22 0.00099 0.00089 -0.00055
Eu23 0.00038 0.00010 -0.00014
Eu24 0.00063 0.00027 0.00237
Eu25 0.00080 0.00025 -0.00063
Eu26 -0.00023 0.00007 -0.00005
Eu27 -0.00234 0.00033 -0.00011
Eu28 0.00030 -0.00003 0.00072
Eu29 -0.00002 0.00038 -0.00013
Eu30 -0.00004 0.00025 0.00016
Yb1 -0.00022 -0.00066 -0.00060
Yb2 -0.00029 -0.00101 -0.00002
Yb3 -0.00119 -0.00109 0.00094
Yb4 -0.00035 -0.00003 0.00022
Yb5 -0.00032 0.00008 0.00010
Yb6 -0.00107 0.00038 -0.00022
Yb7 0.00135 0.01229 0.00299
Yb8 0.00090 0.00120 0.00021
Yb9 0.00006 0.00113 0.00069
Yb10 -0.00002 0.00001 -0.00034
Yb11 -0.00045 0.00008 -0.00016
Yb12 -0.00005 0.00094 0.00012
Yb13 -0.00006 -0.00043 0.00020
Yb14 -0.00077 0.00065 0.00074
Yb15 0.00089 0.00018 0.00032
Yb16 0.00447 0.00220 -0.00377
Sm1 -0.00042 -0.00005 0.00018
Sm2 0.00007 0.00029 0.00047
Sm3 -0.00025 -0.00042 -0.00031
Sm4 -0.00110 -0.00088 0.00007
Sm5 0.00058 0.00092 -0.00012
Sm6 0.00091 -0.00132 0.00026
Sm7 0.00043 -0.00004 -0.00022
Sm8 0.00023 -0.00017 0.00024

Eu13 moved by -0.00424 -0.01439 0.00000; energy -541683.894090
Eu1 0.00033 0.00005 -0.00031
Eu2 -0.00053 -0.00046 -0.00064
Eu3 0.00058 -0.00014 0.00022
Eu4 0.00020 -0.00021 -0.00001
Eu5 0.00068 -0.00004 0.00002
Eu6 0.00033 0.00048 0.00023
Eu7 0.00001 -0.00083 -0.00032
Eu8 -0.00103 -0.00864 -0.00211
Eu9 -0.00032 0.00046 0.00009
Eu10 -0.00064 0.00000 -0.00107
Eu11 0.00009 -0.00207 0.00174
Eu12 -0.00306 -0.00208 0.00257
Eu13 0.00860 0.02963 0.00106
Eu14 0.00049 0.00162 -0.00072
Eu15 0.00009 0.00020 0.00036
Eu16 0.00008 0.00040 -0.00064
Eu17 0.00001 0.00049 -0.00040
Eu18 -0.00014 -0.00006 -0.00025
Eu19 -0.00109 0.00092 -0.00043
Eu20 0.00065 0.00001 -0.00017
Eu21 0.00038 0.00030 0.00022
Eu22 0.00030 -0.00008 -0.00057
Eu23 0.00012 0.00002 0.00006
Eu24 -0.00088 0.00002 -0.00251
Eu25 0.00089 0.00192 -0.00064
Eu26 0.00069 -0.00018 0.00007
Eu27 0.00101 -0.00137 0.00024
Eu28 -0.00019 -0.00027 0.00044
Eu29 -0.00022 0.00017 0.00012
Eu30 -0.00058 -0.00038 0.00007
Yb1 0.00009 0.00058 0.00059
Yb2 -0.00028 -0.00089 0.00031
Yb3 -0.00082 -0.00174 0.00059
Yb4 -0.00019 0.00010 -0.00009
Yb5 -0.00012 0.00036 -0.00010
Yb6 0.00053 -0.00055 0.00014
Yb7 -0.00113 -0.01261 -0.00245
Yb8 -0.00001 -0.00057 0.00012
Yb9 0.00076 -0.00051 -0.00071
Yb10 -0.00027 -0.00039 -0.00019
Yb11 -0.00063 0.00014 -0.00013
Yb12 -0.00054 -0.00038 -0.00004
Yb13 -0.00091 -0.00071 0.00040
Yb14 -0.00047 0.00072 0.00062
Yb15 0.00042 -0.00086 0.00034
Yb16 -0.00352 -0.00346 0.00321
Sm1 -0.00045 0.00000 -0.00045
Sm2 -0.00013 -0.00003 0.00046
Sm3 0.00008 0.00040 0.00071
Sm4 -0.00061 -0.00047 -0.00028
Sm5 0.00067 0.00109 -0.00036
Sm6 0.00024 0.00001 0.00061
Sm7 -0.00028 -0.00018 -0.00021
Sm8 0.00060 0.00004 0.00018

Eu13 moved by 0.00122 0.00362 0.01451; energy -541683.894065
Eu1 0.00027 0.00089 0.00087
Eu2 -0.00051 -0.00027 -0.00036
Eu3 0.00079 -0.00031 0.00030
Eu4 0.00043 -0.00024 0.00005
Eu5 0.00022 0.00036 -0.00094
Eu6 -0.00004 0.00030 0.00010
Eu7 0.00078 -0.00007 0.00033
Eu8 0.00045 0.00331 0.00007
Eu9 -0.00053 0.00047 -0.00013
Eu10 0.00318 0.00080 0.00927
Eu11 0.00012 -0.00124 0.00165
Eu12 -0.00223 -0.00152 0.00235
Eu13 -0.00364 -0.00794 -0.03020
Eu14 -0.00022 0.00045 -0.00035
Eu15 0.00023 -0.00053 0.00003
Eu16 -0.00026 0.00045 -0.00052
Eu17 -0.00005 0.00033 0.00008
Eu18 -0.00041 -0.00002 0.00021
Eu19 -0.00146 0.00058 -0.00088
Eu20 0.00095 0.00018 -0.00012
Eu21 0.00033 0.00017 0.00035
Eu22 0.00044 0.00057 -0.00054
Eu23 -0.00001 0.00021 -0.00059
Eu24 0.00289 0.00117 0.00927
Eu25 0.00101 0.00085 -0.00077
Eu26 -0.00012 -0.00003 -0.00015
Eu27 0.00075 -0.00114 0.00034
Eu28 0.00058 0.00009 0.00055
Eu29 -0.00010 0.00024 -0.00003
Eu30 -0.00028 -0.00003 0.00013
Yb1 -0.00029 -0.00049 -0.00078
Yb2 -0.00020 -0.00126 0.00036
Yb3 -0.00109 -0.00113 0.00094
Yb4 0.00015 0.00000 0.00019
Yb5 0.00001 0.00018 -0.00010
Yb6 0.00038 -0.00029 0.00028
Yb7 0.00057 0.00596 0.00146
Yb8 0.00080 0.00054 0.00078
Yb9 -0.00011 0.00084 0.00127
Yb10 -0.00022 -0.00019 -0.00018
Yb11 -0.00044 -0.00002 -0.00011
Yb12 -0.00063 0.00081 0.00110
Yb13 -0.00046 -0.00059 0.00015
Yb14 -0.00049 0.00083 0.00052
Yb15 0.00070 -0.00027 0.00021
Yb16 -0.00297 -0.00237 0.00312
Sm1 -0.00076 -0.00001 0.00001
Sm2 -0.00010 0.00021 0.00039
Sm3 -0.00025 -0.00023 0.00026
Sm4 -0.00088 -0.00066 -0.00033
Sm5 0.00052 0.00114 -0.00012
Sm6 0.00107 -0.00088 0.00036
Sm7 0.00052 -0.00019 -0.00036
Sm8 0.00051 -0.00002 0.00025

Eu13 moved by -0.00122 -0.00362 -0.01451; energy -541683.894076
Eu1 0.00030 -0.00007 -0.00082
Eu2 -0.00051 -0.00058 -0.00050
Eu3 0.00046 0.00003 0.00001
Eu4 0.00034 0.00013 -0.00031
Eu5 0.00063 0.00003 0.00149
Eu6 0.00060 0.00038 -0.00001
Eu7 0.00017 -0.00030 -0.00060
Eu8 -0.00074 -0.00366 -0.00028
Eu9 -0.00053 0.00040 -0.00004
Eu10 -0.00355 -0.00130 -0.00904
Eu11 -0.00050 0.00112 -0.00141
Eu12 0.00356 0.00133 -0.00303
Eu13 0.00352 0.00806 0.03063
Eu14 -0.00033 0.00057 -0.00065
Eu15 0.00032 -0.00026 0.00030
Eu16 -0.00052 0.00014 0.00029
Eu17 0.00014 0.00047 -0.00050
Eu18 0.00028 -0.00014 -0.00062
Eu19 -0.00089 0.00056 -0.00072
Eu20 0.00042 0.00010 -0.00036
Eu21 0.00043 0.00035 0.00011
Eu22 0.00085 0.00025 -0.00058
Eu23 0.00051 -0.00009 0.00052
Eu24 -0.00322 -0.00091 -0.00962
Eu25 0.00067 0.00133 -0.00050
Eu26 0.00059 -0.00007 0.00016
Eu27 -0.00209 0.00012 -0.00019
Eu28 -0.00046 -0.00039 0.00062
Eu29 -0.00013 0.00031 0.00003
Eu30 -0.00033 -0.00010 0.00011
Yb1 0.00016 0.00042 0.00078
Yb2 -0.00037 -0.00063 -0.00007
Yb3 -0.00093 -0.00170 0.00059
Yb4 -0.00069 0.00008 -0.00006
Yb5 -0.00045 0.00025 0.00011
Yb6 -0.00094 0.00011 -0.00037
Yb7 -0.00035 -0.00653 -0.00103
Yb8 0.00004 0.00007 -0.00047
Yb9 0.00098 -0.00027 -0.00135
Yb10 -0.00007 -0.00018 -0.00035
Yb11 -0.00063 0.00024 -0.00018
Yb12 0.00000 -0.00022 -0.00095
Yb13 -0.00051 -0.00055 0.00045
Yb14 -0.00075 0.00055 0.00084
Yb15 0.00061 -0.00040 0.00044
Yb16 0.00390 0.00111 -0.00364
Sm1 -0.00012 -0.00005 -0.00027
Sm2 0.00005 0.00005 0.00055
Sm3 0.00005 0.00022 0.00012
Sm4 -0.00083 -0.00070 0.00012
Sm5 0.00073 0.00087 -0.00036
Sm6 0.00007 -0.00042 0.00051
Sm7 -0.00038 -0.00004 -0.00006
Sm8 0.00033 -0.00011 0.00016

Eu14 moved by 0.01500 0.00002 0.00006; energy -541683.894043
Eu1 0.00031 0.00036 0.00013
Eu2 -0.00061 -0.00042 -0.00063
Eu3 0.00078 -0.00008 0.00014
Eu4 0.00042 -0.00001 -0.00011
Eu5 0.00030 -0.00005 0.00009
Eu6 0.00036 0.00042 -0.00009
Eu7 0.00011 -0.00045 -0.00033
Eu8 -0.00008 0.00083 0.00023
Eu9 -0.00065 0.00038 -0.00024
Eu10 -0.00009 -0.00023 -0.00009
Eu11 0.00128 0.00061 0.00030
Eu12 0.00064 -0.00027 -0.00019
Eu13 -0.00027 -0.00070 0.00043
Eu14 -0.03468 0.00038 0.00072
Eu15 0.00060 -0.00069 0.00059
Eu16 -0.00043 0.00047 -0.00012
Eu17 0.00007 0.00025 -0.00032
Eu18 -0.00014 0.00013 -0.00030
Eu19 0.00044 0.00054 0.00012
Eu20 -0.00006 0.00021 0.00022
Eu21 0.00017 0.00061 0.00021
Eu22 0.00718 -0.00292 0.00030
Eu23 0.00066 -0.00037 -0.00018
Eu24 -0.00020 0.00028 -0.00023
Eu25 0.00168 0.00121 -0.00116
Eu26 0.00048 0.00025 -0.00019
Eu27 -0.00059 -0.00025 0.00019
Eu28 -0.00003 -0.00032 0.00070
Eu29 0.00543 0.00377 -0.00526
Eu30 0.00008 0.00007 0.00286
Yb1 -0.00016 -0.00019 0.00037
Yb2 -0.00043 -0.00108 0.00040
Yb3 -0.00079 -0.00142 0.00048
Yb4 -0.00004 -0.00016 0.00035
Yb5 -0.00038 0.00067 0.00019
Yb6 -0.00029 0.00014 -0.00025
Yb7 0.00635 0.00306 -0.00501
Yb8 0.00121 0.00008 0.00027
Yb9 0.00016 0.00000 0.00003
Yb10 0.00015 -0.00022 -0.00027
Yb11 -0.00080 -0.00014 0.00007
Yb12 -0.00051 0.00018 0.00011
Yb13 0.00940 -0.00594 0.00227
Yb14 -0.00063 0.00068 0.00072
Yb15 0.00178 0.00005 0.00295
Yb16 0.00060 0.00085 -0.00011
Sm1 -0.00103 0.00018 -0.00106
Sm2 -0.00005 0.00011 0.00028
Sm3 0.00006 0.00008 0.00064
Sm4 0.00064 -0.00118 -0.00075
Sm5 0.00061 0.00099 -0.00079
Sm6 0.00016 -0.00083 0.00069
Sm7 0.00016 -0.00035 -0.00001
Sm8 0.00059 0.00038 0.00062

Eu14 moved by -0.01500 -0.00002 -0.00006; energy -541683.894057
Eu1 0.00027 0.00044 -0.00008
Eu2 -0.00041 -0.00044 -0.00021
Eu3 0.00046 -0.00018 0.00018
Eu4 0.00035 -0.00011 -0.00014
Eu5 0.00055 0.00044 0.00045
Eu6 0.00021 0.00026 0.00018
Eu7 0.00084 0.00008 0.00004
Eu8 -0.00023 -0.00117 -0.00046
Eu9 -0.00042 0.00050 0.00008
Eu10 -0.00036 -0.00029 0.00016
Eu11 -0.00171 -0.00076 -0.00012
Eu12 0.00069 0.00010 -0.00050
Eu13 0.00020 0.00077 -0.00010
Eu14 0.03408 0.00064 -0.00171
Eu15 -0.00006 -0.00011 -0.00025
Eu16 -0.00034 0.00014 -0.00012
Eu17 0.00002 0.00055 -0.00012
Eu18 0.00000 -0.00028 -0.00011
Eu19 -0.00271 0.00065 -0.00167
Eu20 0.00140 0.00007 -0.00069
Eu21 0.00059 -0.00008 0.00024
Eu22 -0.00601 0.00383 -0.00145
Eu23 -0.00017 0.00048 0.00012
Eu24 -0.00005 -0.00001 0.00010
Eu25 0.00001 0.00095 -0.00013
Eu26 -0.00003 -0.00036 0.00020
Eu27 -0.00073 -0.00080 -0.00006
Eu28 0.00014 0.00002 0.00047
Eu29 -0.00560 -0.00317 0.00517
Eu30 -0.00068 -0.00019 -0.00261
Yb1 0.00003 0.00012 -0.00036
Yb2 -0.00014 -0.00082 -0.00011
Yb3 -0.00122 -0.00141 0.00104
Yb4 -0.00050 0.00024 -0.00022
Yb5 -0.00006 -0.00021 -0.00018
Yb6 -0.00028 -0.00031 0.00018
Yb7 -0.00621 -0.00372 0.00556
Yb8 -0.00038 0.00054 0.00003
Yb9 0.00067 0.00062 -0.00006
Yb10 -0.00044 -0.00016 -0.00026
Yb11 -0.00028 0.00036 -0.00037
Yb12 -0.00008 0.00037 -0.00002
Yb13 -0.01014 0.00464 -0.00161
Yb14 -0.00061 0.00070 0.00064
Yb15 -0.00047 -0.00074 -0.00231
Yb16 0.00032 -0.00209 -0.00037
Sm1 0.00014 -0.00024 0.00078
Sm2 0.00000 0.00016 0.00066
Sm3 -0.00023 -0.00010 -0.00024
Sm4 -0.00233 -0.00020 0.00051
Sm5 0.00063 0.00102 0.00031
Sm6 0.00099 -0.00044 0.00018
Sm7 -0.00004 0.00014 -0.00042
Sm8 0.00025 -0.00050 -0.00022

Eu14 moved by 0.00424 0.01439 0.00000; energy -541683.894064
Eu1 0.00018 0.00044 0.00009
Eu2 -0.00037 -0.00041 -0.00027
Eu3 0.00069 -0.00001 0.00016
Eu4 0.00064 -0.00002 0.00001
Eu5 0.00016 -0.00040 -0.00014
Eu6 0.00026 0.00032 0.00006
Eu7 0.00023 -0.00056 -0.00013
Eu8 0.00033 0.00855 0.00209
Eu9 -0.00063 -0.00008 -0.00027
Eu10 -0.00022 -0.00007 -0.00006
Eu11 0.00025 0.00110 0.00031
Eu12 0.00052 0.00027 -0.00012
Eu13 -0.00057 -0.00115 0.00045
Eu14 -0.01008 -0.03331 0.00061
Eu15 0.00000 0.00075 -0.00072
Eu16 -0.00044 -0.00013 -0.00033
Eu17 0.00002 0.00088 -0.00013
Eu18 0.00015 0.00002 -0.00031
Eu19 -0.00027 0.00133 -0.00024
Eu20 0.00049 -0.00011 0.00002
Eu21 0.00067 0.00025 0.00026
Eu22 -0.00073 0.00114 -0.00068
Eu23 0.00001 0.00014 0.00007
Eu24 0.00021 0.00092 -0.00006
Eu25 0.00069 0.00199 -0.00021
Eu26 0.00060 0.00002 -0.00024
Eu27 -0.00045 0.00010 -0.00001
Eu28 0.00004 -0.00013 0.00054
Eu29 0.00536 0.00285 -0.00510
Eu30 0.00018 0.00027 0.00161
Yb1 -0.00012 -0.00013 0.00013
Yb2 -0.00026 -0.00093 0.00020
Yb3 -0.00103 -0.00152 0.00065
Yb4 -0.00034 0.00006 0.00002
Yb5 -0.00004 -0.00041 0.00006
Yb6 0.00013 0.00002 -0.00019
Yb7 0.00515 0.00279 -0.00386
Yb8 0.00015 0.00225 -0.00073
Yb9 -0.00025 -0.00071 0.00007
Yb10 -0.00016 -0.00002 -0.00034
Yb11 -0.00084 -0.00005 -0.00002
Yb12 -0.00048 0.00019 0.00022
Yb13 -0.00239 0.00046 -0.00001
Yb14 -0.00062 0.00073 0.00067
Yb15 0.00150 -0.00011 0.00238
Yb16 0.00162 0.01174 0.00235
Sm1 -0.00048 0.00008 -0.00015
Sm2 -0.00004 0.00015 0.00029
Sm3 -0.00001 0.00005 0.00091
Sm4 -0.00078 0.00019 -0.00019
Sm5 0.00054 0.00120 -0.00039
Sm6 0.00013 -0.00091 0.00071
Sm7 0.00007 0.00000 -0.00039
Sm8 0.00053 -0.00011 0.00035

Eu14 moved by -0.00424 -0.01439 0.00000; energy -541683.894025
Eu1 0.00040 0.00035 -0.00005
Eu2 -0.00065 -0.00044 -0.00057
Eu3 0.00054 -0.00025 0.00015
Eu4 0.00011 -0.00010 -0.00027
Eu5 0.00070 0.00078 0.00069
Eu6 0.00030 0.00038 0.00003
Eu7 0.00072 0.00018 -0.00016
Eu8 -0.00063 -0.00866 -0.00225
Eu9 -0.00043 0.00096 0.00011
Eu10 -0.00021 -0.00045 0.00014
Eu11 -0.00064 -0.00123 -0.00012
Eu12 0.00079 -0.00044 -0.00060
Eu13 0.00051 0.00124 -0.00015
Eu14 0.00952 0.03440 -0.00161
Eu15 0.00052 -0.00151 0.00100
Eu16 -0.00029 0.00075 0.00012
Eu17 0.00007 -0.00007 -0.00031
Eu18 -0.00029 -0.00019 -0.00009
Eu19 -0.00203 -0.00017 -0.00134
Eu20 0.00088 0.00039 -0.00050
Eu21 0.00008 0.00026 0.00021
Eu22 0.00205 -0.00031 -0.00045
Eu23 0.00049 -0.00002 -0.00014
Eu24 -0.00046 -0.00064 -0.00005
Eu25 0.00100 0.00017 -0.00110
Eu26 -0.00014 -0.00014 0.00025
Eu27 -0.00086 -0.00115 0.00016
Eu28 0.00007 -0.00017 0.00064
Eu29 -0.00553 -0.00230 0.00504
Eu30 -0.00076 -0.00040 -0.00133
Yb1 -0.00001 0.00006 -0.00012
Yb2 -0.00032 -0.00097 0.00010
Yb3 -0.00098 -0.00130 0.00088
Yb4 -0.00020 0.00003 0.00011
Yb5 -0.00040 0.00087 -0.00006
Yb6 -0.00070 -0.00019 0.00012
Yb7 -0.00499 -0.00340 0.00437
Yb8 0.00070 -0.00171 0.00111
Yb9 0.00106 0.00132 -0.00010
Yb10 -0.00016 -0.00035 -0.00019
Yb11 -0.00022 0.00027 -0.00028
Yb12 -0.00011 0.00035 -0.00013
Yb13 0.00140 -0.00159 0.00061
Yb14 -0.00062 0.00064 0.00068
Yb15 -0.00020 -0.00056 -0.00176
Yb16 -0.00074 -0.01333 -0.00294
Sm1 -0.00041 -0.00013 -0.00012
Sm2 -0.00001 0.00012 0.00063
Sm3 -0.00018 -0.00008 -0.00052
Sm4 -0.00094 -0.00153 0.00002
Sm5 0.00070 0.00081 -0.00010
Sm6 0.00102 -0.00037 0.00018
Sm7 0.00005 -0.00022 -0.00003
Sm8 0.00031 -0.00002 0.00008

Eu14 moved by 0.00122 0.00362 0.01451; energy -541683.894004
Eu1 0.00012 0.00052 0.00006
Eu2 -0.00047 -0.00031 -0.00024
Eu3 0.00084 -0.00003 0.00028
Eu4 0.00061 -0.00002 0.00046
Eu5 0.00005 -0.00002 -0.00044
Eu6 0.00029 0.00030 -0.00004
Eu7 0.00016 -0.00039 -0.00009
Eu8 0.00002 0.00363 0.00077
Eu9 -0.00058 -0.00014 -0.00059
Eu10 -0.00030 -0.00028 -0.00025
Eu11 0.00044 0.00080 0.00066
Eu12 0.00070 0.00032 -0.00015
Eu13 0.00011 -0.00014 0.00033
Eu14 -0.00179 -0.00726 -0.03386
Eu15 0.00029 -0.00070 0.00108
Eu16 -0.00041 0.00000 -0.00008
Eu17 0.00024 0.00078 -0.00008
Eu18 -0.00026 -0.00011 0.00007
Eu19 -0.00107 0.00065 0.00016
Eu20 0.00102 -0.00003 -0.00016
Eu21 0.00052 0.00010 -0.00004
Eu22 0.00092 0.00042 -0.00053
Eu23 0.00010 0.00017 -0.00018
Eu24 -0.00007 0.00046 -0.00032
Eu25 0.00055 0.00140 0.00030
Eu26 0.00025 -0.00008 -0.00008
Eu27 -0.00048 -0.00027 0.00006
Eu28 0.00024 -0.00017 0.00060
Eu29 -0.00425 -0.00242 0.00267
Eu30 0.00226 0.00114 0.00933
Yb1 0.00017 0.00013 -0.00091
Yb2 0.00006 -0.00102 0.00023
Yb3 -0.00141 -0.00149 0.00100
Yb4 -0.00005 -0.00001 0.00008
Yb5 -0.00011 -0.00004 -0.00008
Yb6 -0.00044 -0.00004 0.00000
Yb7 -0.00376 -0.00213 0.00375
Yb8 0.00065 -0.00031 0.00170
Yb9 0.00039 0.00023 -0.00009
Yb10 -0.00047 -0.00003 -0.00015
Yb11 -0.00051 0.00028 -0.00040
Yb12 -0.00006 0.00045 0.00000
Yb13 0.00056 -0.00112 0.00050
Yb14 -0.00072 0.00072 0.00067
Yb15 0.00423 0.00062 0.01132
Yb16 0.00100 0.00522 0.00135
Sm1 -0.00100 0.00026 -0.00081
Sm2 -0.00003 0.00016 0.00040
Sm3 0.00022 0.00008 -0.00026
Sm4 -0.00169 0.00007 0.00151
Sm5 0.00042 0.00089 -0.00014
Sm6 0.00121 -0.00098 0.00036
Sm7 0.00018 -0.00039 -0.00051
Sm8 0.00105 0.00007 0.00076

Eu14 moved by -0.00122 -0.00362 -0.01451; energy -541683.894101
Eu1 0.00046 0.00027 -0.00001
Eu2 -0.00055 -0.00055 -0.00062
Eu3 0.00040 -0.00022 0.00003
Eu4 0.00015 -0.00011 -0.00071
Eu5 0.00081 0.00040 0.00099
Eu6 0.00029 0.00037 0.00013
Eu7 0.00080 0.00001 -0.00020
Eu8 -0.00030 -0.00391 -0.00097
Eu9 -0.00049 0.00101 0.00041
Eu10 -0.00015 -0.00024 0.00031
Eu11 -0.00081 -0.00092 -0.00045
Eu12 0.00063 -0.00049 -0.00053
Eu13 -0.00018 0.00020 0.00000
Eu14 0.00120 0.00831 0.03279
Eu15 0.00023 -0.00009 -0.00076
Eu16 -0.00037 0.00061 -0.00016
Eu17 -0.00016 0.00002 -0.00035
Eu18 0.00012 -0.00004 -0.00048
Eu19 -0.00127 0.00049 -0.00176
Eu20 0.00036 0.00031 -0.00031
Eu21 0.00024 0.00042 0.00049
Eu22 0.00040 0.00039 -0.00062
Eu23 0.00041 -0.00006 0.00011
Eu24 -0.00019 -0.00018 0.00021
Eu25 0.00111 0.00081 -0.00156
Eu26 0.00021 -0.00003 0.00010
Eu27 -0.00084 -0.00077 0.00009
Eu28 -0.00013 -0.00013 0.00057
Eu29 0.00404 0.00300 -0.00266
Eu30 -0.00297 -0.00129 -0.00928
Yb1 -0.00029 -0.00019 0.00089
Yb2 -0.00063 -0.00088 0.00006
Yb3 -0.00060 -0.00134 0.00052
Yb4 -0.00049 0.00010 0.00006
Yb5 -0.00033 0.00047 0.00009
Yb6 -0.00012 -0.00014 -0.00007
Yb7 0.00395 0.00150 -0.00329
Yb8 0.00019 0.00089 -0.00137
Yb9 0.00044 0.00039 0.00006
Yb10 0.00017 -0.00034 -0.00038
Yb11 -0.00056 -0.00006 0.00009
Yb12 -0.00052 0.00010 0.00008
Yb13 -0.00156 0.00000 0.00011
Yb14 -0.00052 0.00066 0.00069
Yb15 -0.00281 -0.00127 -0.01038
Yb16 -0.00012 -0.00654 -0.00185
Sm1 0.00011 -0.00032 0.00053
Sm2 -0.00001 0.00012 0.00052
Sm3 -0.00042 -0.00010 0.00068
Sm4 0.00006 -0.00147 -0.00180
Sm5 0.00083 0.00112 -0.00034
Sm6 -0.00006 -0.00030 0.00050
Sm7 -0.00005 0.00016 0.00008
Sm8 -0.00021 -0.00019 -0.00034

Eu15 moved by 0.01500 0.00002 0.00006; energy -541683.894110
Eu1 0.00045 0.00035 -0.00025
Eu2 -0.00075 -0.00052 -0.00033
Eu3 0.00073 -0.00043 0.00033
Eu4 0.00035 -0.00024 -0.00051
Eu5 0.00057 0.00042 0.00049
Eu6 -0.00063 0.00083 -0.00050
Eu7 0.00118 -0.00006 -0.00001
Eu8 0.00011 0.00021 0.00216
Eu9 -0.00069 0.00061 -0.00007
Eu10 -0.00039 -0.00044 0.00031
Eu11 -0.00018 -0.00065 0.00048
Eu12 0.00072 -0.00007 -0.00063
Eu13 -0.00020 0.00025 0.00008
Eu14 0.00007 0.00015 -0.00041
Eu15 -0.02837 0.00105 -0.00147
Eu16 0.00016 0.00052 0.00285
Eu17 0.00005 0.00074 -0.00030
Eu18 0.00467 0.00250 -0.00440
Eu19 -0.00164 0.00075 -0.00166
Eu20 0.00065 0.00037 -0.00054
Eu21 0.00115 0.00097 0.00062
Eu22 0.00513 0.00259 -0.00449
Eu23 -0.00046 0.00039 0.00009
Eu24 -0.00023 0.00065 0.00028
Eu25 0.00061 0.00100 -0.00038
Eu26 -0.00063 -0.00020 0.00065
Eu27 -0.00080 -0.00054 0.00038
Eu28 0.00014 -0.00038 0.00069
Eu29 0.01020 -0.00527 0.00208
Eu30 -0.00027 0.00121 0.00041
Yb1 -0.00009 0.00017 0.00010
Yb2 -0.00038 -0.00079 0.00004
Yb3 -0.00105 -0.00149 0.00059
Yb4 0.00845 -0.00453 0.00161
Yb5 0.00018 0.00014 -0.00025
Yb6 -0.00023 -0.00019 -0.00010
Yb7 0.00039 -0.00036 0.00031
Yb8 0.00044 0.00022 0.00008
Yb9 0.00124 0.00034 -0.00001
Yb10 -0.00004 -0.00017 -0.00047
Yb11 -0.00111 0.00003 0.00014
Yb12 -0.00035 0.00022 0.00019
Yb13 -0.00047 -0.00065 0.00062
Yb14 -0.00055 0.00082 0.00106
Yb15 0.00060 -0.00048 0.00029
Yb16 0.00038 -0.00045 -0.00026
Sm1 -0.00064 0.00025 -0.00018
Sm2 0.00001 0.00008 0.00000
Sm3 0.00097 0.00009 0.00022
Sm4 -0.00126 0.00007 0.00002
Sm5 0.00064 0.00096 -0.00045
Sm6 0.00043 -0.00084 0.00044
Sm7 0.00026 -0.00014 0.00008
Sm8 0.00042 -0.00012 -0.00007

Eu15 moved by -0.01500 -0.00002 -0.00006; energy -541683.894078
Eu1 0.00015 0.00042 0.00033
Eu2 -0.00028 -0.00034 -0.00053
Eu3 0.00052 0.00018 -0.00002
Eu4 0.00041 0.00012 0.00027
Eu5 0.00028 -0.00006 0.00004
Eu6 0.00124 -0.00017 0.00061
Eu7 -0.00022 -0.00034 -0.00030
Eu8 -0.00041 -0.00054 -0.00237
Eu9 -0.00037 0.00028 -0.00009
Eu10 -0.00005 -0.00008 -0.00024
Eu11 -0.00019 0.00055 -0.00029
Eu12 0.00061 -0.00010 -0.00005
Eu13 0.00013 -0.00020 0.00026
Eu14 -0.00060 0.00088 -0.00059
Eu15 0.02877 -0.00178 0.00179
Eu16 -0.00091 0.00011 -0.00302
Eu17 0.00004 0.00005 -0.00015
Eu18 -0.00477 -0.00260 0.00392
Eu19 -0.00070 0.00039 0.00005
Eu20 0.00072 -0.00009 0.00008
Eu21 -0.00039 -0.00047 -0.00017
Eu22 -0.00387 -0.00177 0.00338
Eu23 0.00098 -0.00030 -0.00017
Eu24 -0.00006 -0.00043 -0.00043
Eu25 0.00107 0.00118 -0.00091
Eu26 0.00109 0.00008 -0.00065
Eu27 -0.00051 -0.00051 -0.00024
Eu28 -0.00003 0.00009 0.00050
Eu29 -0.01023 0.00566 -0.00204
Eu30 -0.00038 -0.00129 -0.00017
Yb1 -0.00002 -0.00024 -0.00010
Yb2 -0.00020 -0.00111 0.00025
Yb3 -0.00096 -0.00133 0.00095
Yb4 -0.00916 0.00473 -0.00152
Yb5 -0.00062 0.00029 0.00025
Yb6 -0.00034 0.00002 0.00003
Yb7 -0.00018 -0.00024 0.00013
Yb8 0.00040 0.00037 0.00024
Yb9 -0.00033 0.00034 0.00000
Yb10 -0.00027 -0.00021 -0.00006
Yb11 0.00002 0.00020 -0.00043
Yb12 -0.00024 0.00033 -0.00011
Yb13 -0.00049 -0.00050 -0.00001
Yb14 -0.00071 0.00055 0.00029
Yb15 0.00072 -0.00020 0.00036
Yb16 0.00051 -0.00084 -0.00024
Sm1 -0.00023 -0.00031 -0.00010
Sm2 -0.00006 0.00018 0.00092
Sm3 -0.00111 -0.00014 0.00014
Sm4 -0.00045 -0.00141 -0.00022
Sm5 0.00060 0.00105 -0.00002
Sm6 0.00072 -0.00045 0.00046
Sm7 -0.00013 -0.00008 -0.00051
Sm8 0.00042 -0.00002 0.00050

Eu15 moved by 0.00424 0.01439 0.00000; energy -541683.894059
Eu1 0.00041 0.00079 -0.00064
Eu2 -0.00066 -0.00017 -0.00050
Eu3 0.00053 -0.00023 0.00023
Eu4 0.00013 -0.00073 -0.00018
Eu5 0.00002 -0.00047 -0.00016
Eu6 0.00052 0.00062 0.00010
Eu7 0.00034 0.00037 0.00008
Eu8 0.00048 -0.00005 0.00132
Eu9 -0.00044 0.00062 -0.00001
Eu10 -0.00051 -0.00037 0.00050
Eu11 -0.00020 -0.00021 0.00035
Eu12 0.00097 -0.00004 -0.00035
Eu13 -0.00039 -0.00040 0.00015
Eu14 -0.00045 0.00161 -0.00105
Eu15 -0.00640 -0.02767 -0.00026
Eu16 0.00023 0.00022 0.00165
Eu17 0.00035 0.00052 -0.00048
Eu18 0.00394 0.00168 -0.00344
Eu19 -0.00113 0.00080 -0.00086
Eu20 0.00118 0.00025 -0.00019
Eu21 0.00074 0.00124 0.00076
Eu22 0.00380 0.00188 -0.00338
Eu23 -0.00003 -0.00057 -0.00014
Eu24 0.00069 0.00968 0.00199
Eu25 0.00060 0.00098 -0.00067
Eu26 0.00036 -0.00041 0.00051
Eu27 -0.00067 -0.00078 0.00028
Eu28 0.00010 0.00005 0.00054
Eu29 -0.00248 0.00008 -0.00023
Eu30 0.00071 0.01051 0.00243
Yb1 0.00034 0.00024 0.00003
Yb2 -0.00028 -0.00046 0.00011
Yb3 -0.00099 -0.00140 0.00082
Yb4 -0.00189 0.00094 -0.00041
Yb5 -0.00032 0.00048 -0.00010
Yb6 -0.00022 0.00009 0.00000
Yb7 0.00038 -0.00010 0.00009
Yb8 0.00047 0.00033 -0.00008
Yb9 0.00071 0.00090 -0.00003
Yb10 -0.00029 -0.00043 -0.00015
Yb11 -0.00075 0.00001 -0.00015
Yb12 -0.00028 0.00004 -0.00029
Yb13 -0.00072 -0.00070 0.00041
Yb14 -0.00068 0.00067 0.00074
Yb15 0.00066 -0.00054 0.00011
Yb16 0.00068 -0.00005 -0.00016
Sm1 -0.00073 0.00014 -0.00003
Sm2 -0.00025 0.00019 0.00030
Sm3 0.00002 0.00076 0.00021
Sm4 -0.00065 -0.00123 -0.00011
Sm5 0.00058 0.00094 -0.00013
Sm6 0.00060 -0.00072 0.00046
Sm7 0.00017 -0.00020 -0.00025
Sm8 0.00062 0.00028 0.00027

Eu15 moved by -0.00424 -0.01439 0.00000; energy -541683.894140
Eu1 0.00013 0.00000 0.00066
Eu2 -0.00035 -0.00069 -0.00034
Eu3 0.00070 -0.00003 0.00008
Eu4 0.00064 0.00063 -0.00007
Eu5 0.00084 0.00086 0.00071
Eu6 0.00005 0.00006 0.00000
Eu7 0.00063 -0.00078 -0.00038
Eu8 -0.00079 -0.00026 -0.00155
Eu9 -0.00062 0.00027 -0.00015
Eu10 0.00006 -0.00015 -0.00041
Eu11 -0.00018 0.00012 -0.00015
Eu12 0.00036 -0.00013 -0.00033
Eu13 0.00032 0.00046 0.00016
Eu14 -0.00008 -0.00060 0.00007
Eu15 0.00693 0.02684 0.00057
Eu16 -0.00098 0.00038 -0.00182
Eu17 -0.00026 0.00028 0.00004
Eu18 -0.00406 -0.00184 0.00299
Eu19 -0.00122 0.00034 -0.00074
Eu20 0.00019 0.00001 -0.00028
Eu21 0.00000 -0.00071 -0.00031
Eu22 -0.00254 -0.00107 0.00226
Eu23 0.00054 0.00069 0.00006
Eu24 -0.00092 -0.00916 -0.00206
Eu25 0.00109 0.00120 -0.00063
Eu26 0.00011 0.00029 -0.00049
Eu27 -0.00065 -0.00027 -0.00012
Eu28 0.00002 -0.00035 0.00063
Eu29 0.00223 0.00047 0.00022
Eu30 -0.00134 -0.01086 -0.00226
Yb1 -0.00046 -0.00031 -0.00003
Yb2 -0.00030 -0.00143 0.00019
Yb3 -0.00103 -0.00143 0.00070
Yb4 0.00137 -0.00086 0.00055
Yb5 -0.00012 -0.00004 0.00010
Yb6 -0.00034 -0.00027 -0.00007
Yb7 -0.00017 -0.00051 0.00037
Yb8 0.00036 0.00027 0.00040
Yb9 0.00015 -0.00025 0.00002
Yb10 0.00000 0.00006 -0.00038
Yb11 -0.00031 0.00021 -0.00015
Yb12 -0.00031 0.00051 0.00038
Yb13 -0.00024 -0.00044 0.00020
Yb14 -0.00057 0.00070 0.00062
Yb15 0.00065 -0.00013 0.00054
Yb16 0.00022 -0.00123 -0.00036
Sm1 -0.00014 -0.00019 -0.00024
Sm2 0.00020 0.00008 0.00063
Sm3 -0.00016 -0.00080 0.00018
Sm4 -0.00107 -0.00010 -0.00009
Sm5 0.00066 0.00107 -0.00034
Sm6 0.00054 -0.00056 0.00044
Sm7 -0.00005 -0.00003 -0.00016
Sm8 0.00023 -0.00040 0.00016

Eu15 moved by 0.00122 0.00362 0.01451; energy -541683.894111
Eu1 0.00038 0.00027 0.00075
Eu2 -0.00033 -0.00016 -0.00041
Eu3 0.00105 -0.00044 0.00018
Eu4 0.00012 -0.00069 -0.00080
Eu5 0.00054 0.00028 0.00025
Eu6 -0.00005 0.00044 -0.00032
Eu7 0.00008 0.00022 0.00061
Eu8 0.00261 0.00100 0.00843
Eu9 -0.00051 0.00056 0.00035
Eu10 -0.00043 -0.00024 -0.00052
Eu11 0.00007 -0.00015 0.00019
Eu12 0.00102 0.00001 0.00051
Eu13 -0.00048 -0.00018 0.00006
Eu14 0.00008 -0.00021 0.00049
Eu15 -0.00318 -0.00722 -0.02733
Eu16 0.00228 0.00152 0.00912
Eu17 -0.00011 0.00035 -0.00026
Eu18 -0.00334 -0.00171 0.00248
Eu19 -0.00157 0.00078 -0.00117
Eu20 0.00073 0.00022 -0.00038
Eu21 0.00035 0.00071 0.00105
Eu22 -0.00218 -0.00129 0.00161
Eu23 -0.00004 0.00001 0.00001
Eu24 0.00028 0.00462 0.00020
Eu25 0.00090 0.00127 -0.00075
Eu26 0.00065 0.00002 -0.00011
Eu27 -0.00027 -0.00046 0.00012
Eu28 0.00016 -0.00027 0.00063
Eu29 0.00146 -0.00059 -0.00070
Eu30 0.00043 0.00490 0.00099
Yb1 -0.00004 -0.00003 0.00014
Yb2 -0.00029 -0.00081 0.00007
Yb3 -0.00106 -0.00152 0.00091
Yb4 0.00110 -0.00065 -0.00026
Yb5 -0.00039 0.00023 -0.00001
Yb6 -0.00030 -0.00002 -0.00006
Yb7 -0.00008 -0.00017 0.00020
Yb8 0.00032 0.00016 0.00023
Yb9 0.00049 0.00039 0.00068
Yb10 -0.00040 -0.00029 -0.00013
Yb11 -0.00029 0.00012 -0.00010
Yb12 -0.00025 0.00001 -0.00002
Yb13 -0.00030 -0.00079 0.00029
Yb14 -0.00027 0.00077 0.00064
Yb15 0.00069 -0.00050 0.00041
Yb16 0.00053 -0.00054 -0.00022
Sm1 -0.00045 0.00029 -0.00003
Sm2 -0.00034 -0.00022 0.00099
Sm3 -0.00084 0.00052 0.00088
Sm4 -0.00075 -0.00098 -0.00007
Sm5 0.00054 0.00121 -0.00038
Sm6 0.00088 -0.00076 0.00046
Sm7 0.00040 -0.00004 -0.00041
Sm8 0.00033 -0.00001 0.00049

Eu15 moved by -0.00122 -0.00362 -0.01451; energy -541683.894080
Eu1 0.00020 0.00054 -0.00069
Eu2 -0.00069 -0.00069 -0.00041
Eu3 0.00019 0.00018 0.00014
Eu4 0.00065 0.00057 0.00056
Eu5 0.00030 0.00011 0.00028
Eu6 0.00062 0.00022 0.00043
Eu7 0.00085 -0.00057 -0.00088
Eu8 -0.00281 -0.00130 -0.00842
Eu9 -0.00056 0.00033 -0.00050
Eu10 -0.00002 -0.00027 0.00060
Eu11 -0.00045 0.00005 0.00001
Eu12 0.00031 -0.00019 -0.00119
Eu13 0.00040 0.00023 0.00024
Eu14 -0.00064 0.00122 -0.00150
Eu15 0.00367 0.00644 0.02758
Eu16 -0.00309 -0.00093 -0.00955
Eu17 0.00019 0.00046 -0.00017
Eu18 0.00320 0.00158 -0.00289
Eu19 -0.00078 0.00036 -0.00044
Eu20 0.00065 0.00005 -0.00008
Eu21 0.00042 -0.00018 -0.00058
Eu22 0.00346 0.00210 -0.00275
Eu23 0.00054 0.00009 -0.00009
Eu24 -0.00054 -0.00432 -0.00033
Eu25 0.00078 0.00090 -0.00055
Eu26 -0.00018 -0.00013 0.00012
Eu27 -0.00104 -0.00059 0.00002
Eu28 -0.00005 -0.00002 0.00054
Eu29 -0.00171 0.00114 0.00068
Eu30 -0.00106 -0.00503 -0.00074
Yb1 -0.00009 -0.00004 -0.00013
Yb2 -0.00028 -0.00109 0.00023
Yb3 -0.00095 -0.00132 0.00061
Yb4 -0.00159 0.00071 0.00041
Yb5 -0.00005 0.00021 0.00002
Yb6 -0.00027 -0.00015 -0.00001
Yb7 0.00028 -0.00044 0.00026
Yb8 0.00051 0.00044 0.00009
Yb9 0.00035 0.00025 -0.00070
Yb10 0.00010 -0.00009 -0.00041
Yb11 -0.00078 0.00011 -0.00021
Yb12 -0.00034 0.00053 0.00010
Yb13 -0.00067 -0.00036 0.00031
Yb14 -0.00096 0.00061 0.00072
Yb15 0.00062 -0.00018 0.00025
Yb16 0.00037 -0.00074 -0.00029
Sm1 -0.00041 -0.00034 -0.00024
Sm2 0.00029 0.00048 -0.00004
Sm3 0.00074 -0.00060 -0.00057
Sm4 -0.00096 -0.00038 -0.00014
Sm5 0.00070 0.00081 -0.00008
Sm6 0.00025 -0.00052 0.00042
Sm7 -0.00027 -0.00019 0.00000
Sm8 0.00050 -0.00012 -0.00009

Eu16 moved by 0.01500 0.00002 0.00006; energy -541683.894147
Eu1 0.00020 0.00082 0.00008
Eu2 -0.00139 0.00005 -0.00044
Eu3 0.00002 -0.00016 0.00004
Eu4 -0.00019 0.00134 0.00060
Eu5 0.00020 0.00042 0.00034
Eu6 0.00608 -0.00218 0.00125
Eu7 0.00062 0.00010 -0.00032
Eu8 -0.00029 0.00008 -0.00047
Eu9 0.00032 -0.00046 -0.00095
Eu10 0.00401 0.00295 -0.00349
Eu11 -0.00031 0.00036 0.00002
Eu12 0.00134 0.00008 0.00208
Eu13 -0.00039 -0.00037 0.00042
Eu14 -0.00032 0.00043 -0.00051
Eu15 0.00078 0.00008 0.00277
Eu16 -0.02394 -0.00063 -0.00044
Eu17 0.00029 0.00028 -0.00062
Eu18 0.00188 0.00122 0.00056
Eu19 -0.00079 0.00074 -0.00045
Eu20 0.00077 -0.00018 -0.00024
Eu21 0.00451 0.00219 -0.00307
Eu22 0.00032 -0.00005 -0.00035
Eu23 -0.00008 0.00015 0.00036
Eu24 -0.00002 -0.00042 -0.00049
Eu25 0.00084 0.00127 -0.00113
Eu26 0.00020 -0.00003 -0.00011
Eu27 -0.00057 -0.00084 -0.00019
Eu28 0.00019 0.00018 0.00018
Eu29 -0.00081 0.00034 -0.00061
Eu30 -0.00002 -0.00008 0.00017
Yb1 -0.00008 -0.00034 0.00017
Yb2 -0.00046 -0.00100 0.00014
Yb3 -0.00092 -0.00142 0.00097
Yb4 0.00065 0.00006 -0.00024
Yb5 -0.00012 0.00055 0.00012
Yb6 -0.00041 -0.00030 -0.00005
Yb7 0.00016 -0.00006 0.00050
Yb8 0.00043 0.00009 0.00037
Yb9 0.00023 0.00035 0.00041
Yb10 -0.00052 -0.00028 -0.00013
Yb11 -0.00022 0.00006 -0.00005
Yb12 0.00046 -0.00009 0.00032
Yb13 -0.00062 -0.00049 0.00022
Yb14 0.00033 0.00049 0.00058
Yb15 0.00073 -0.00072 0.00003
Yb16 0.00050 -0.00065 -0.00040
Sm1 -0.00052 0.00008 0.00009
Sm2 -0.00057 0.00027 0.00093
Sm3 0.00648 -0.00417 0.00159
Sm4 -0.00070 -0.00102 0.00043
Sm5 0.00071 0.00167 -0.00042
Sm6 0.00056 -0.00056 0.00011
Sm7 -0.00016 -0.00005 -0.00024
Sm8 0.00054 -0.00025 -0.00048

Eu16 moved by -0.01500 -0.00002 -0.00006; energy -541683.894115
Eu1 0.00036 -0.00003 -0.00007
Eu2 0.00039 -0.00092 -0.00040
Eu3 0.00125 -0.00009 0.00029
Eu4 0.00101 -0.00146 -0.00084
Eu5 0.00065 -0.00004 0.00019
Eu6 -0.00559 0.00289 -0.00119
Eu7 0.00033 -0.00045 0.00004
Eu8 0.00000 -0.00039 0.00028
Eu9 -0.00140 0.00137 0.00078
Eu10 -0.00442 -0.00347 0.00346
Eu11 -0.00009 -0.00048 0.00019
Eu12 0.00007 -0.00021 -0.00271
Eu13 0.00031 0.00045 -0.00009
Eu14 -0.00022 0.00058 -0.00048
Eu15 -0.00028 -0.00091 -0.00251
Eu16 0.02316 0.00115 0.00020
Eu17 -0.00021 0.00052 0.00018
Eu18 -0.00202 -0.00134 -0.00097
Eu19 -0.00154 0.00042 -0.00115
Eu20 0.00059 0.00045 -0.00022
Eu21 -0.00381 -0.00168 0.00359
Eu22 0.00097 0.00088 -0.00080
Eu23 0.00058 -0.00001 -0.00043
Eu24 -0.00024 0.00071 0.00037
Eu25 0.00085 0.00088 -0.00016
Eu26 0.00025 -0.00008 0.00011
Eu27 -0.00074 -0.00021 0.00034
Eu28 -0.00008 -0.00049 0.00100
Eu29 0.00058 0.00019 0.00060
Eu30 -0.00065 0.00002 0.00004
Yb1 -0.00003 0.00024 -0.00018
Yb2 -0.00012 -0.00091 0.00016
Yb3 -0.00109 -0.00138 0.00056
Yb4 -0.00121 0.00004 0.00039
Yb5 -0.00033 -0.00013 -0.00014
Yb6 -0.00016 0.00013 -0.00001
Yb7 0.00006 -0.00056 -0.00006
Yb8 0.00039 0.00052 -0.00004
Yb9 0.00060 0.00028 -0.00043
Yb10 0.00023 -0.00009 -0.00038
Yb11 -0.00086 0.00019 -0.00023
Yb12 -0.00104 0.00066 -0.00023
Yb13 -0.00035 -0.00065 0.00038
Yb14 -0.00173 0.00083 0.00076
Yb15 0.00057 0.00006 0.00062
Yb16 0.00040 -0.00064 -0.00011
Sm1 -0.00034 -0.00017 -0.00037
Sm2 0.00056 -0.00005 0.00001
Sm3 -0.00646 0.00405 -0.00117
Sm4 -0.00098 -0.00034 -0.00062
Sm5 0.00056 0.00038 -0.00008
Sm6 0.00061 -0.00075 0.00078
Sm7 0.00027 -0.00015 -0.00021
Sm8 0.00035 0.00015 0.00093

Eu16 moved by 0.00424 0.01439 0.00000; energy -541683.894113
Eu1 0.00133 0.01020 0.00176
Eu2 -0.00063 -0.00115 -0.00038
Eu3 0.00047 -0.00073 -0.00005
Eu4 0.00193 0.01113 0.00224
Eu5 0.00051 0.00089 0.00022
Eu6 -0.00143 0.00128 -0.00002
Eu7 0.00068 0.00002 -0.00024
Eu8 0.00005 0.00029 -0.00022
Eu9 -0.00138 0.00172 0.00124
Eu10 0.00378 0.00249 -0.00315
Eu11 0.00000 0.00032 -0.00008
Eu12 0.00126 -0.00072 0.00094
Eu13 -0.00035 -0.00011 0.00042
Eu14 -0.00013 0.00000 -0.00070
Eu15 0.00060 -0.00040 0.00208
Eu16 -0.00784 -0.02716 -0.00123
Eu17 -0.00031 0.00030 -0.00050
Eu18 0.00125 0.00072 -0.00005
Eu19 -0.00101 0.00082 -0.00076
Eu20 0.00054 -0.00002 -0.00012
Eu21 0.00374 0.00158 -0.00251
Eu22 0.00016 0.00065 -0.00037
Eu23 0.00021 0.00041 0.00037
Eu24 -0.00041 -0.00098 -0.00015
Eu25 0.00050 0.00062 -0.00131
Eu26 0.00024 -0.00030 0.00001
Eu27 -0.00058 -0.00100 -0.00012
Eu28 0.00041 0.00002 0.00042
Eu29 -0.00018 0.00036 -0.00002
Eu30 -0.00054 0.00174 -0.00119
Yb1 -0.00033 -0.00116 0.00021
Yb2 -0.00078 -0.00163 0.00034
Yb3 -0.00085 -0.00081 0.00084
Yb4 0.00018 0.00075 0.00001
Yb5 -0.00009 0.00034 -0.00011
Yb6 -0.00041 -0.00026 -0.00024
Yb7 0.00026 0.00005 0.00032
Yb8 0.00037 0.00029 0.00040
Yb9 0.00034 0.00040 0.00020
Yb10 -0.00022 -0.00024 -0.00006
Yb11 -0.00056 -0.00015 -0.00032
Yb12 0.00028 0.00023 0.00049
Yb13 -0.00052 -0.00058 0.00047
Yb14 -0.00057 0.00094 0.00050
Yb15 0.00073 -0.00033 0.00020
Yb16 0.00040 -0.00069 -0.00032
Sm1 -0.00084 0.00022 -0.00016
Sm2 0.00004 -0.00004 0.00056
Sm3 -0.00166 -0.00066 0.00017
Sm4 -0.00099 -0.00039 -0.00011
Sm5 0.00139 0.00154 -0.00039
Sm6 0.00047 -0.00102 0.00055
Sm7 0.00006 0.00005 -0.00016
Sm8 0.00029 0.00009 0.00006

Eu16 moved by -0.00424 -0.01439 0.00000; energy -541683.894078
Eu1 -0.00074 -0.00919 -0.00168
Eu2 -0.00038 0.00030 -0.00046
Eu3 0.00078 0.00046 0.00036
Eu4 -0.00120 -0.01147 -0.00255
Eu5 0.00034 -0.00051 0.00033
Eu6 0.00202 -0.00059 0.00013
Eu7 0.00026 -0.00040 -0.00004
Eu8 -0.00034 -0.00060 0.00001
Eu9 0.00030 -0.00079 -0.00136
Eu10 -0.00421 -0.00299 0.00318
Eu11 -0.00038 -0.00044 0.00030
Eu12 0.00012 0.00053 -0.00159
Eu13 0.00029 0.00018 -0.00007
Eu14 -0.00041 0.00101 -0.00029
Eu15 -0.00009 -0.00039 -0.00183
Eu16 0.00707 0.02775 0.00099
Eu17 0.00038 0.00050 0.00006
Eu18 -0.00138 -0.00089 -0.00034
Eu19 -0.00133 0.00034 -0.00085
Eu20 0.00083 0.00029 -0.00035
Eu21 -0.00301 -0.00107 0.00299
Eu22 0.00113 0.00017 -0.00076
Eu23 0.00027 -0.00028 -0.00044
Eu24 0.00016 0.00122 0.00000
Eu25 0.00120 0.00155 0.00002
Eu26 0.00021 0.00019 0.00000
Eu27 -0.00073 -0.00006 0.00026
Eu28 -0.00029 -0.00033 0.00075
Eu29 -0.00004 0.00018 0.00001
Eu30 -0.00008 -0.00186 0.00147
Yb1 0.00020 0.00107 -0.00021
Yb2 0.00021 -0.00026 -0.00005
Yb3 -0.00116 -0.00200 0.00069
Yb4 -0.00071 -0.00066 0.00012
Yb5 -0.00035 0.00009 0.00011
Yb6 -0.00015 0.00009 0.00019
Yb7 -0.00005 -0.00067 0.00013
Yb8 0.00046 0.00031 -0.00008
Yb9 0.00049 0.00022 -0.00023
Yb10 -0.00008 -0.00013 -0.00046
Yb11 -0.00051 0.00038 0.00002
Yb12 -0.00086 0.00035 -0.00042
Yb13 -0.00045 -0.00056 0.00014
Yb14 -0.00074 0.00040 0.00084
Yb15 0.00057 -0.00035 0.00045
Yb16 0.00049 -0.00060 -0.00019
Sm1 -0.00005 -0.00028 -0.00012
Sm2 -0.00008 0.00031 0.00036
Sm3 0.00149 0.00065 0.00023
Sm4 -0.00072 -0.00096 -0.00009
Sm5 -0.00013 0.00047 -0.00011
Sm6 0.00068 -0.00027 0.00032
Sm7 0.00005 -0.00028 -0.00025
Sm8 0.00058 -0.00021 0.00037

Eu16 moved by 0.00122 0.00362 0.01451; energy -541683.894028
Eu1 0.00074 0.00487 0.00061
Eu2 -0.00077 -0.00054 0.00001
Eu3 0.00035 -0.00034 0.00034
Eu4 0.00107 0.00487 0.00027
Eu5 0.00019 0.00045 0.00011
Eu6 0.00106 0.00021 0.00024
Eu7 0.00046 -0.00002 0.00010
Eu8 0.00001 0.00005 0.00031
Eu9 -0.00235 0.00196 0.00187
Eu10 -0.00327 -0.00190 0.00264
Eu11 -0.00040 -0.00010 0.00023
Eu12 0.00397 -0.00016 0.00748
Eu13 0.00005 0.00046 -0.00030
Eu14 -0.00024 0.00014 -0.00046
Eu15 0.00318 0.00055 0.00964
Eu16 -0.00268 -0.00771 -0.02734
Eu17 -0.00021 0.00071 -0.00048
Eu18 0.00095 0.00041 0.00044
Eu19 -0.00085 0.00034 -0.00083
Eu20 0.00077 0.00035 -0.00027
Eu21 -0.00212 -0.00143 0.00234
Eu22 0.00066 0.00040 -0.00109
Eu23 0.00047 0.00018 0.00002
Eu24 -0.00057 0.00008 -0.00025
Eu25 0.00028 0.00069 -0.00121
Eu26 -0.00025 -0.00020 0.00031
Eu27 -0.00099 -0.00088 0.00029
Eu28 0.00007 -0.00010 0.00056
Eu29 -0.00082 0.00052 -0.00005
Eu30 -0.00002 -0.00060 0.00118
Yb1 0.00019 -0.00004 0.00008
Yb2 -0.00021 -0.00099 0.00007
Yb3 -0.00094 -0.00134 0.00077
Yb4 -0.00030 0.00011 0.00052
Yb5 0.00000 0.00030 0.00004
Yb6 -0.00027 -0.00034 -0.00004
Yb7 0.00016 -0.00020 0.00021
Yb8 0.00066 0.00038 0.00012
Yb9 0.00082 0.00012 0.00001
Yb10 0.00009 -0.00020 -0.00031
Yb11 -0.00005 0.00012 -0.00021
Yb12 -0.00022 0.00070 0.00019
Yb13 -0.00057 -0.00032 0.00019
Yb14 -0.00037 0.00067 0.00129
Yb15 0.00078 -0.00024 0.00029
Yb16 0.00032 -0.00064 -0.00018
Sm1 -0.00021 -0.00005 -0.00003
Sm2 0.00014 0.00035 0.00021
Sm3 0.00149 -0.00094 -0.00098
Sm4 -0.00068 -0.00088 0.00014
Sm5 0.00040 0.00109 0.00029
Sm6 0.00014 -0.00065 0.00050
Sm7 -0.00023 -0.00025 0.00010
Sm8 0.00009 -0.00008 -0.00001

Eu16 moved by -0.00122 -0.00362 -0.01451; energy -541683.894165
Eu1 -0.00016 -0.00407 -0.00057
Eu2 -0.00023 -0.00031 -0.00084
Eu3 0.00090 0.00009 -0.00001
Eu4 -0.00030 -0.00499 -0.00053
Eu5 0.00067 -0.00006 0.00042
Eu6 -0.00045 0.00043 -0.00017
Eu7 0.00048 -0.00034 -0.00035
Eu8 -0.00029 -0.00038 -0.00053
Eu9 0.00134 -0.00110 -0.00204
Eu10 0.00283 0.00138 -0.00262
Eu11 0.00001 -0.00001 -0.00001
Eu12 -0.00270 0.00000 -0.00828
Eu13 -0.00012 -0.00039 0.00064
Eu14 -0.00030 0.00086 -0.00054
Eu15 -0.00259 -0.00133 -0.00912
Eu16 0.00193 0.00824 0.02701
Eu17 0.00029 0.00010 0.00003
Eu18 -0.00111 -0.00057 -0.00088
Eu19 -0.00150 0.00081 -0.00077
Eu20 0.00061 -0.00008 -0.00019
Eu21 0.00288 0.00196 -0.00183
Eu22 0.00063 0.00041 -0.00008
Eu23 0.00002 -0.00006 -0.00009
Eu24 0.00032 0.00019 0.00011
Eu25 0.00141 0.00148 -0.00007
Eu26 0.00071 0.00007 -0.00030
Eu27 -0.00030 -0.00016 -0.00014
Eu28 0.00003 -0.00020 0.00061
Eu29 0.00059 0.00003 0.00004
Eu30 -0.00062 0.00050 -0.00095
Yb1 -0.00031 -0.00004 -0.00008
Yb2 -0.00035 -0.00090 0.00023
Yb3 -0.00109 -0.00148 0.00075
Yb4 -0.00027 0.00000 -0.00034
Yb5 -0.00045 0.00013 -0.00004
Yb6 -0.00029 0.00016 -0.00003
Yb7 0.00005 -0.00042 0.00024
Yb8 0.00017 0.00022 0.00020
Yb9 0.00000 0.00051 -0.00004
Yb10 -0.00038 -0.00017 -0.00021
Yb11 -0.00103 0.00011 -0.00009
Yb12 -0.00036 -0.00012 -0.00011
Yb13 -0.00040 -0.00083 0.00042
Yb14 -0.00090 0.00070 0.00006
Yb15 0.00052 -0.00044 0.00037
Yb16 0.00058 -0.00064 -0.00032
Sm1 -0.00066 0.00000 -0.00024
Sm2 -0.00020 -0.00010 0.00075
Sm3 -0.00163 0.00093 0.00137
Sm4 -0.00100 -0.00048 -0.00034
Sm5 0.00085 0.00093 -0.00077
Sm6 0.00100 -0.00065 0.00039
Sm7 0.00033 0.00003 -0.00054
Sm8 0.00076 -0.00005 0.00043

Eu17 moved by 0.01500 0.00002 0.00006; energy -541683.894016
Eu1 0.00005 0.00023 0.00066
Eu2 -0.00013 -0.00077 -0.00035
Eu3 0.00503 0.00268 -0.00375
Eu4 0.00055 -0.00013 0.00030
Eu5 0.00820 -0.00376 0.00136
Eu6 0.00100 0.00030 0.00041
Eu7 -0.00035 0.00006 -0.00091
Eu8 -0.00028 -0.00021 -0.00024
Eu9 -0.00046 0.00031 -0.00030
Eu10 -0.00008 -0.00008 0.00052
Eu11 0.00017 -0.00019 -0.00026
Eu12 0.00083 0.00018 -0.00011
Eu13 0.00005 0.00004 0.00005
Eu14 -0.00024 0.00047 -0.00028
Eu15 0.00028 -0.00008 -0.00008
Eu16 -0.00011 -0.00012 -0.00029
Eu17 -0.03407 0.00144 0.00016
Eu18 0.00065 -0.00005 -0.00021
Eu19 -0.00110 0.00057 -0.00084
Eu20 0.00057 0.00047 -0.00004
Eu21 0.00005 0.00069 0.00038
Eu22 0.00088 0.00019 -0.00031
Eu23 0.00201 0.00105 0.00074
Eu24 -0.00062 0.00019 0.00017
Eu25 0.00082 0.00102 -0.00078
Eu26 0.00143 -0.00012 0.00010
Eu27 -0.00074 -0.00064 0.00039
Eu28 0.00100 0.00019 0.00236
Eu29 -0.00024 -0.00021 -0.00017
Eu30 -0.00078 0.00023 -0.00018
Yb1 -0.00013 0.00014 -0.00017
Yb2 -0.00009 -0.00064 -0.00006
Yb3 -0.00106 -0.00143 0.00093
Yb4 0.00928 -0.00566 0.00168
Yb5 0.00105 0.00048 0.00308
Yb6 -0.00031 0.00000 0.00046
Yb7 0.00024 -0.00025 0.00005
Yb8 0.00051 0.00022 -0.00015
Yb9 0.00580 0.00362 -0.00492
Yb10 -0.00022 -0.00036 -0.00007
Yb11 -0.00020 0.00096 -0.00009
Yb12 -0.00024 0.00031 -0.00012
Yb13 -0.00049 -0.00071 0.00011
Yb14 -0.00078 0.00060 0.00061
Yb15 0.00060 -0.00035 0.00039
Yb16 0.00157 -0.00111 -0.00094
Sm1 -0.00070 -0.00028 -0.00032
Sm2 -0.00015 0.00021 0.00031
Sm3 -0.00003 0.00028 0.00040
Sm4 -0.00080 0.00039 0.00030
Sm5 0.00055 0.00055 -0.00016
Sm6 0.00068 -0.00059 0.00030
Sm7 -0.00002 -0.00010 -0.00038
Sm8 0.00053 -0.00029 0.00021

Eu17 moved by -0.01500 -0.00002 -0.00006; energy -541683.894088
Eu1 0.00049 0.00056 -0.00062
Eu2 -0.00087 -0.00011 -0.00046
Eu3 -0.00375 -0.00290 0.00398
Eu4 0.00021 0.00001 -0.00057
Eu5 -0.00749 0.00422 -0.00084
Eu6 -0.00046 0.00041 -0.00032
Eu7 0.00128 -0.00041 0.00063
Eu8 0.00000 -0.00011 0.00002
Eu9 -0.00060 0.00058 0.00016
Eu10 -0.00037 -0.00044 -0.00043
Eu11 -0.00055 0.00007 0.00047
Eu12 0.00048 -0.00034 -0.00061
Eu13 -0.00013 0.00002 0.00027
Eu14 -0.00030 0.00054 -0.00072
Eu15 0.00026 -0.00071 0.00038
Eu16 -0.00060 0.00074 0.00007
Eu17 0.03429 -0.00060 -0.00068
Eu18 -0.00083 -0.00015 -0.00022
Eu19 -0.00124 0.00057 -0.00077
Eu20 0.00081 -0.00019 -0.00043
Eu21 0.00068 -0.00015 0.00010
Eu22 0.00040 0.00062 -0.00083
Eu23 -0.00147 -0.00088 -0.00079
Eu24 0.00039 0.00009 -0.00031
Eu25 0.00085 0.00115 -0.00050
Eu26 -0.00097 0.00003 -0.00012
Eu27 -0.00056 -0.00042 -0.00024
Eu28 -0.00089 -0.00048 -0.00118
Eu29 0.00001 0.00076 0.00016
Eu30 0.00020 -0.00037 0.00043
Yb1 0.00001 -0.00020 0.00018
Yb2 -0.00049 -0.00125 0.00036
Yb3 -0.00095 -0.00139 0.00059
Yb4 -0.00960 0.00560 -0.00152
Yb5 -0.00150 -0.00004 -0.00310
Yb6 -0.00026 -0.00016 -0.00053
Yb7 -0.00002 -0.00036 0.00041
Yb8 0.00034 0.00037 0.00047
Yb9 -0.00505 -0.00305 0.00499
Yb10 -0.00009 -0.00001 -0.00045
Yb11 -0.00087 -0.00073 -0.00020
Yb12 -0.00033 0.00023 0.00020
Yb13 -0.00048 -0.00044 0.00050
Yb14 -0.00046 0.00077 0.00074
Yb15 0.00071 -0.00033 0.00025
Yb16 -0.00068 -0.00015 0.00046
Sm1 -0.00020 0.00023 0.00005
Sm2 0.00009 0.00006 0.00062
Sm3 -0.00016 -0.00031 -0.00001
Sm4 -0.00091 -0.00177 -0.00050
Sm5 0.00070 0.00145 -0.00032
Sm6 0.00048 -0.00070 0.00057
Sm7 0.00015 -0.00014 -0.00003
Sm8 0.00031 0.00015 0.00021

Eu17 moved by 0.00424 0.01439 0.00000; energy -541683.894079
Eu1 0.00032 -0.00009 0.00005
Eu2 -0.00071 0.00067 -0.00133
Eu3 0.00415 0.00199 -0.00327
Eu4 0.00032 -0.00008 -0.00014
Eu5 -0.00157 0.00089 -0.00021
Eu6 0.00040 0.00146 0.00012
Eu7 0.00047 -0.00004 -0.00030
Eu8 -0.00033 -0.00023 -0.00027
Eu9 -0.00061 0.00040 0.00007
Eu10 0.00011 -0.00032 0.00045
Eu11 -0.00028 0.00004 0.00007
Eu12 0.00082 0.00014 -0.00040
Eu13 -0.00006 -0.00005 0.00009
Eu14 -0.00041 0.00102 -0.00018
Eu15 0.00060 -0.00028 -0.00001
Eu16 -0.00043 0.00011 0.00016
Eu17 -0.00858 -0.02743 0.00147
Eu18 0.00015 0.00075 -0.00014
Eu19 -0.00097 0.00041 -0.00097
Eu20 0.00085 0.00129 0.00002
Eu21 0.00049 -0.00067 0.00004
Eu22 0.00054 0.00039 -0.00085
Eu23 0.00138 0.00103 0.00076
Eu24 -0.00011 -0.00003 0.00024
Eu25 0.00081 0.00093 -0.00068
Eu26 0.00040 0.00060 -0.00041
Eu27 -0.00087 -0.00057 0.00021
Eu28 0.00048 -0.00001 0.00164
Eu29 -0.00061 -0.00106 -0.00018
Eu30 0.00025 -0.00099 -0.00008
Yb1 0.00011 0.00004 0.00010
Yb2 0.00017 -0.00062 0.00001
Yb3 -0.00133 -0.00135 0.00091
Yb4 -0.00269 0.00088 -0.00022
Yb5 0.00047 0.00045 0.00222
Yb6 -0.00021 -0.00015 0.00018
Yb7 0.00015 -0.00027 0.00016
Yb8 0.00040 0.00043 0.00017
Yb9 0.00506 0.00324 -0.00404
Yb10 -0.00026 -0.00031 -0.00047
Yb11 0.00047 0.00878 0.00137
Yb12 -0.00046 0.00013 -0.00009
Yb13 -0.00056 -0.00094 -0.00005
Yb14 -0.00073 0.00095 0.00096
Yb15 0.00047 -0.00036 0.00020
Yb16 0.00034 0.00015 0.00033
Sm1 -0.00061 -0.00040 -0.00011
Sm2 -0.00029 -0.00058 0.00005
Sm3 0.00025 0.00108 0.00013
Sm4 0.00047 0.00919 0.00223
Sm5 0.00004 0.00013 -0.00029
Sm6 0.00068 -0.00062 0.00045
Sm7 0.00012 0.00004 -0.00011
Sm8 0.00085 -0.00015 -0.00008

Eu17 moved by -0.00424 -0.01439 0.00000; energy -541683.894100
Eu1 0.00023 0.00089 0.00001
Eu2 -0.00033 -0.00155 0.00045
Eu3 -0.00287 -0.00223 0.00356
Eu4 0.00045 -0.00005 -0.00011
Eu5 0.00247 -0.00050 0.00075
Eu6 0.00015 -0.00075 0.00001
Eu7 0.00048 -0.00035 0.00001
Eu8 0.00005 -0.00009 0.00007
Eu9 -0.00044 0.00049 -0.00021
Eu10 -0.00054 -0.00021 -0.00038
Eu11 -0.00010 -0.00014 0.00013
Eu12 0.00050 -0.00031 -0.00027
Eu13 -0.00001 0.00011 0.00024
Eu14 -0.00014 0.00001 -0.00081
Eu15 -0.00007 -0.00050 0.00032
Eu16 -0.00033 0.00050 -0.00040
Eu17 0.00871 0.02836 -0.00193
Eu18 -0.00029 -0.00088 -0.00028
Eu19 -0.00138 0.00074 -0.00063
Eu20 0.00052 -0.00101 -0.00048
Eu21 0.00026 0.00121 0.00042
Eu22 0.00075 0.00044 -0.00029
Eu23 -0.00086 -0.00094 -0.00082
Eu24 -0.00012 0.00029 -0.00038
Eu25 0.00087 0.00125 -0.00061
Eu26 0.00007 -0.00074 0.00044
Eu27 -0.00046 -0.00048 -0.00007
Eu28 -0.00036 -0.00031 -0.00046
Eu29 0.00038 0.00161 0.00018
Eu30 -0.00087 0.00085 0.00031
Yb1 -0.00023 -0.00011 -0.00009
Yb2 -0.00075 -0.00128 0.00028
Yb3 -0.00068 -0.00147 0.00061
Yb4 0.00215 -0.00078 0.00034
Yb5 -0.00092 -0.00001 -0.00223
Yb6 -0.00035 -0.00002 -0.00025
Yb7 0.00007 -0.00034 0.00029
Yb8 0.00044 0.00017 0.00015
Yb9 -0.00430 -0.00264 0.00406
Yb10 -0.00004 -0.00006 -0.00006
Yb11 -0.00157 -0.00881 -0.00173
Yb12 -0.00013 0.00041 0.00017
Yb13 -0.00040 -0.00021 0.00065
Yb14 -0.00051 0.00043 0.00039
Yb15 0.00084 -0.00031 0.00045
Yb16 0.00055 -0.00144 -0.00082
Sm1 -0.00028 0.00033 -0.00016
Sm2 0.00024 0.00085 0.00086
Sm3 -0.00043 -0.00111 0.00027
Sm4 -0.00214 -0.01033 -0.00238
Sm5 0.00122 0.00191 -0.00018
Sm6 0.00046 -0.00066 0.00042
Sm7 0.00001 -0.00026 -0.00029
Sm8 -0.00001 0.00001 0.00048

Eu17 moved by 0.00122 0.00362 0.01451; energy -541683.894111
Eu1 0.00074 0.00059 -0.00010
Eu2 -0.00031 -0.00150 0.00002
Eu3 -0.00273 -0.00230 0.00264
Eu4 0.00086 -0.00006 -0.00027
Eu5 0.00169 -0.00043 0.00033
Eu6 0.00028 0.00100 0.00073
Eu7 -0.00014 0.00002 -0.00083
Eu8 -0.00013 -0.00037 -0.00033
Eu9 -0.00090 0.00037 -0.00003
Eu10 0.00012 -0.00027 0.00040
Eu11 -0.00034 -0.00009 0.00016
Eu12 0.00088 -0.00030 -0.00012
Eu13 -0.00032 0.00028 0.00040
Eu14 -0.00040 0.00076 -0.00031
Eu15 0.00028 -0.00061 0.00014
Eu16 -0.00078 0.00008 -0.00023
Eu17 -0.00194 -0.00507 -0.02824
Eu18 -0.00004 0.00025 0.00065
Eu19 -0.00125 0.00014 -0.00084
Eu20 0.00071 0.00047 -0.00017
Eu21 0.00074 -0.00028 -0.00001
Eu22 0.00081 0.00015 -0.00074
Eu23 0.00141 0.00075 0.00110
Eu24 0.00031 0.00044 0.00003
Eu25 0.00085 0.00101 -0.00076
Eu26 0.00033 -0.00010 0.00131
Eu27 -0.00050 -0.00029 -0.00107
Eu28 0.00275 0.00067 0.00730
Eu29 -0.00023 0.00005 0.00008
Eu30 -0.00049 -0.00022 0.00047
Yb1 -0.00009 0.00002 -0.00047
Yb2 -0.00026 -0.00082 0.00024
Yb3 -0.00108 -0.00145 0.00077
Yb4 0.00034 -0.00057 0.00019
Yb5 0.00279 0.00111 0.01038
Yb6 0.00020 -0.00002 -0.00005
Yb7 0.00004 -0.00039 0.00035
Yb8 0.00015 0.00059 0.00050
Yb9 -0.00304 -0.00165 0.00320
Yb10 -0.00008 -0.00041 -0.00015
Yb11 -0.00009 0.00457 0.00095
Yb12 -0.00050 0.00005 0.00014
Yb13 -0.00054 -0.00088 0.00003
Yb14 -0.00062 0.00107 0.00076
Yb15 0.00059 -0.00039 0.00070
Yb16 -0.00010 0.00022 0.00132
Sm1 -0.00058 -0.00006 -0.00053
Sm2 -0.00021 -0.00014 -0.00069
Sm3 -0.00028 0.00020 -0.00010
Sm4 -0.00037 0.00343 0.00026
Sm5 0.00050 0.00088 -0.00011
Sm6 0.00060 -0.00060 0.00042
Sm7 0.00003 0.00001 -0.00019
Sm8 0.00023 0.00004 0.00034

Eu17 moved by -0.00122 -0.00362 -0.01451; energy -541683.894078
Eu1 -0.00019 0.00020 0.00016
Eu2 -0.00070 0.00065 -0.00084
Eu3 0.00397 0.00205 -0.00232
Eu4 -0.00010 -0.00005 0.00002
Eu5 -0.00078 0.00079 0.00020
Eu6 0.00031 -0.00034 -0.00063
Eu7 0.00109 -0.00038 0.00055
Eu8 -0.00016 0.00005 0.00012
Eu9 -0.00015 0.00053 -0.00012
Eu10 -0.00057 -0.00027 -0.00033
Eu11 -0.00005 -0.00003 0.00005
Eu12 0.00045 0.00013 -0.00057
Eu13 0.00025 -0.00022 -0.00007
Eu14 -0.00014 0.00026 -0.00070
Eu15 0.00026 -0.00019 0.00017
Eu16 0.00002 0.00053 0.00000
Eu17 0.00203 0.00584 0.02757
Eu18 -0.00007 -0.00037 -0.00105
Eu19 -0.00109 0.00100 -0.00076
Eu20 0.00067 -0.00019 -0.00031
Eu21 0.00001 0.00082 0.00048
Eu22 0.00048 0.00067 -0.00041
Eu23 -0.00093 -0.00064 -0.00120
Eu24 -0.00055 -0.00017 -0.00016
Eu25 0.00082 0.00116 -0.00051
Eu26 0.00013 -0.00001 -0.00132
Eu27 -0.00084 -0.00076 0.00121
Eu28 -0.00270 -0.00101 -0.00630
Eu29 0.00000 0.00049 -0.00008
Eu30 -0.00011 0.00009 -0.00023
Yb1 -0.00002 -0.00008 0.00049
Yb2 -0.00031 -0.00107 0.00005
Yb3 -0.00093 -0.00138 0.00074
Yb4 -0.00091 0.00067 -0.00007
Yb5 -0.00314 -0.00063 -0.01007
Yb6 -0.00076 -0.00016 -0.00002
Yb7 0.00017 -0.00023 0.00011
Yb8 0.00068 0.00000 -0.00017
Yb9 0.00383 0.00224 -0.00322
Yb10 -0.00021 0.00004 -0.00038
Yb11 -0.00098 -0.00437 -0.00125
Yb12 -0.00008 0.00049 -0.00006
Yb13 -0.00044 -0.00028 0.00056
Yb14 -0.00062 0.00031 0.00061
Yb15 0.00071 -0.00029 -0.00005
Yb16 0.00094 -0.00145 -0.00176
Sm1 -0.00030 0.00001 0.00028
Sm2 0.00017 0.00038 0.00161
Sm3 0.00010 -0.00021 0.00049
Sm4 -0.00131 -0.00476 -0.00046
Sm5 0.00075 0.00113 -0.00035
Sm6 0.00054 -0.00068 0.00046
Sm7 0.00010 -0.00022 -0.00024
Sm8 0.00061 -0.00017 0.00007

Eu18 moved by 0.01500 0.00002 0.00006; energy -541683.894047
Eu1 0.00639 -0.00331 0.00170
Eu2 -0.00018 -0.00084 -0.00001
Eu3 0.00081 0.00009 -0.00022
Eu4 0.00007 0.00025 -0.00025
Eu5 0.00059 0.00124 0.00048
Eu6 -0.00061 0.00027 0.00050
Eu7 0.00061 -0.00021 -0.00038
Eu8 -0.00016 -0.00034 0.00028
Eu9 -0.00018 0.00024 -0.00059
Eu10 0.00058 0.00003 0.00334
Eu11 -0.00029 -0.00017 0.00018
Eu12 0.00041 -0.00008 0.00017
Eu13 0.00019 0.00004 -0.00021
Eu14 -0.00034 0.00075 -0.00075
Eu15 0.00497 0.00236 -0.00426
Eu16 0.00154 0.00108 0.00057
Eu17 0.00080 0.00043 -0.00026
Eu18 -0.03143 0.00029 -0.00152
Eu19 -0.00125 0.00059 -0.00077
Eu20 0.00089 -0.00006 -0.00004
Eu21 0.00042 0.00054 -0.00011
Eu22 0.00079 0.00043 -0.00047
Eu23 0.00066 -0.00015 -0.00033
Eu24 0.00054 0.00024 -0.00030
Eu25 0.00076 0.00103 -0.00067
Eu26 -0.00033 0.00019 -0.00084
Eu27 -0.00090 -0.00057 -0.00019
Eu28 0.00422 0.00286 -0.00390
Eu29 0.00050 -0.00032 0.00025
Eu30 -0.00023 -0.00063 0.00052
Yb1 0.00040 0.00002 -0.00017
Yb2 -0.00035 -0.00101 0.00004
Yb3 -0.00096 -0.00142 0.00070
Yb4 -0.00005 0.00014 0.00017
Yb5 -0.00027 0.00037 0.00054
Yb6 -0.00027 -0.00002 0.00001
Yb7 -0.00001 -0.00038 0.00044
Yb8 0.00031 0.00027 0.00026
Yb9 0.00129 0.00068 0.00245
Yb10 -0.00004 -0.00023 -0.00004
Yb11 0.01026 -0.00553 0.00192
Yb12 -0.00038 0.00051 0.00000
Yb13 -0.00040 -0.00063 0.00015
Yb14 -0.00027 0.00021 0.00043
Yb15 0.00056 -0.00022 0.00032
Yb16 0.00032 -0.00068 -0.00034
Sm1 -0.00059 -0.00011 0.00018
Sm2 0.00102 -0.00032 0.00067
Sm3 -0.00101 0.00152 0.00055
Sm4 -0.00106 -0.00011 -0.00006
Sm5 0.00043 0.00131 0.00005
Sm6 0.00050 -0.00063 0.00032
Sm7 0.00020 -0.00004 -0.00074
Sm8 0.00038 -0.00003 0.00024

Eu18 moved by -0.01500 -0.00002 -0.00006; energy -541683.894099
Eu1 -0.00596 0.00420 -0.00168
Eu2 -0.00083 -0.00002 -0.00083
Eu3 0.00044 -0.00036 0.00054
Eu4 0.00069 -0.00038 -0.00001
Eu5 0.00025 -0.00091 0.00004
Eu6 0.00114 0.00040 -0.00041
Eu7 0.00032 -0.00018 0.00011
Eu8 -0.00012 0.00004 -0.00050
Eu9 -0.00087 0.00065 0.00043
Eu10 -0.00100 -0.00054 -0.00326
Eu11 -0.00008 0.00007 0.00003
Eu12 0.00092 -0.00011 -0.00084
Eu13 -0.00024 0.00002 0.00055
Eu14 -0.00020 0.00026 -0.00025
Eu15 -0.00447 -0.00317 0.00465
Eu16 -0.00236 -0.00052 -0.00084
Eu17 -0.00068 0.00039 -0.00017
Eu18 0.03121 -0.00033 0.00109
Eu19 -0.00110 0.00057 -0.00083
Eu20 0.00049 0.00034 -0.00044
Eu21 0.00032 0.00000 0.00057
Eu22 0.00049 0.00039 -0.00066
Eu23 -0.00019 0.00027 0.00024
Eu24 -0.00077 0.00001 0.00015
Eu25 0.00092 0.00114 -0.00061
Eu26 0.00077 -0.00030 0.00085
Eu27 -0.00044 -0.00048 0.00034
Eu28 -0.00407 -0.00312 0.00502
Eu29 -0.00075 0.00087 -0.00028
Eu30 -0.00038 0.00052 -0.00028
Yb1 -0.00053 -0.00010 0.00018
Yb2 -0.00022 -0.00089 0.00026
Yb3 -0.00106 -0.00141 0.00083
Yb4 -0.00047 -0.00005 -0.00004
Yb5 -0.00017 0.00008 -0.00052
Yb6 -0.00029 -0.00016 -0.00008
Yb7 0.00022 -0.00024 0.00002
Yb8 0.00051 0.00033 0.00007
Yb9 -0.00048 -0.00006 -0.00248
Yb10 -0.00025 -0.00014 -0.00049
Yb11 -0.01111 0.00559 -0.00217
Yb12 -0.00020 0.00004 0.00009
Yb13 -0.00057 -0.00052 0.00046
Yb14 -0.00097 0.00117 0.00094
Yb15 0.00075 -0.00047 0.00033
Yb16 0.00058 -0.00061 -0.00016
Sm1 -0.00028 0.00006 -0.00045
Sm2 -0.00107 0.00055 0.00028
Sm3 0.00086 -0.00152 -0.00014
Sm4 -0.00065 -0.00125 -0.00015
Sm5 0.00081 0.00074 -0.00052
Sm6 0.00062 -0.00065 0.00056
Sm7 -0.00007 -0.00017 0.00032
Sm8 0.00045 -0.00009 0.00015

Eu18 moved by 0.00424 0.01439 0.00000; energy -541683.894008
Eu1 -0.00146 0.00145 0.00006
Eu2 -0.00053 -0.00135 -0.00037
Eu3 0.00086 0.00032 0.00016
Eu4 0.00053 0.00075 -0.00030
Eu5 0.00137 0.00953 0.00218
Eu6 -0.00007 -0.00003 0.00013
Eu7 0.00045 -0.00044 -0.00024
Eu8 -0.00024 0.00001 0.00019
Eu9 -0.00046 -0.00045 -0.00061
Eu10 0.00033 -0.00071 0.00188
Eu11 -0.00017 0.00028 0.00041
Eu12 0.00065 -0.00017 -0.00001
Eu13 0.00025 -0.00004 0.00012
Eu14 -0.00009 0.00062 -0.00063
Eu15 0.00404 0.00144 -0.00319
Eu16 0.00138 0.00099 0.00035
Eu17 0.00030 0.00120 -0.00014
Eu18 -0.00858 -0.03062 0.00064
Eu19 -0.00121 0.00055 -0.00082
Eu20 0.00071 0.00011 -0.00035
Eu21 0.00054 0.00048 -0.00001
Eu22 0.00062 0.00052 -0.00051
Eu23 -0.00013 0.00016 -0.00017
Eu24 -0.00007 0.00026 -0.00042
Eu25 0.00096 0.00087 -0.00039
Eu26 0.00016 0.00008 -0.00009
Eu27 -0.00087 -0.00044 0.00028
Eu28 0.00434 0.00188 -0.00394
Eu29 -0.00045 0.00257 -0.00167
Eu30 -0.00068 -0.00119 0.00045
Yb1 0.00003 0.00032 0.00017
Yb2 -0.00061 -0.00145 0.00017
Yb3 -0.00081 -0.00143 0.00085
Yb4 -0.00008 -0.00017 0.00035
Yb5 -0.00012 0.00026 0.00019
Yb6 -0.00013 0.00007 -0.00007
Yb7 -0.00004 -0.00042 -0.00001
Yb8 0.00049 0.00013 0.00020
Yb9 0.00106 0.00068 0.00222
Yb10 -0.00011 -0.00012 -0.00025
Yb11 -0.00272 0.00079 -0.00047
Yb12 -0.00020 0.00016 -0.00002
Yb13 -0.00052 -0.00052 0.00024
Yb14 -0.00066 0.00085 0.00088
Yb15 0.00077 -0.00023 0.00030
Yb16 0.00036 -0.00100 -0.00055
Sm1 -0.00048 0.00008 0.00004
Sm2 -0.00041 0.00062 0.00073
Sm3 0.00105 0.01277 0.00179
Sm4 -0.00088 0.00020 -0.00027
Sm5 0.00102 0.00026 -0.00016
Sm6 0.00046 -0.00072 0.00069
Sm7 -0.00007 -0.00016 -0.00022
Sm8 0.00003 0.00035 0.00020

Eu18 moved by -0.00424 -0.01439 0.00000; energy -541683.894133
Eu1 0.00206 -0.00067 0.00001
Eu2 -0.00049 0.00048 -0.00046
Eu3 0.00039 -0.00058 0.00015
Eu4 0.00022 -0.00087 0.00004
Eu5 -0.00049 -0.00894 -0.00158
Eu6 0.00061 0.00074 -0.00004
Eu7 0.00049 0.00007 -0.00003
Eu8 -0.00004 -0.00032 -0.00041
Eu9 -0.00061 0.00136 0.00047
Eu10 -0.00075 0.00018 -0.00176
Eu11 -0.00020 -0.00039 -0.00020
Eu12 0.00067 -0.00001 -0.00071
Eu13 -0.00032 0.00009 0.00021
Eu14 -0.00045 0.00039 -0.00037
Eu15 -0.00354 -0.00222 0.00352
Eu16 -0.00215 -0.00036 -0.00058
Eu17 -0.00021 -0.00040 -0.00032
Eu18 0.00845 0.03054 -0.00108
Eu19 -0.00112 0.00060 -0.00079
Eu20 0.00067 0.00017 -0.00013
Eu21 0.00021 0.00003 0.00049
Eu22 0.00067 0.00031 -0.00063
Eu23 0.00060 -0.00002 0.00010
Eu24 -0.00016 -0.00002 0.00025
Eu25 0.00072 0.00131 -0.00089
Eu26 0.00030 -0.00019 0.00009
Eu27 -0.00045 -0.00061 -0.00013
Eu28 -0.00419 -0.00220 0.00508
Eu29 0.00024 -0.00208 0.00173
Eu30 0.00008 0.00108 -0.00022
Yb1 -0.00017 -0.00038 -0.00017
Yb2 0.00003 -0.00047 0.00012
Yb3 -0.00120 -0.00139 0.00068
Yb4 -0.00044 0.00025 -0.00022
Yb5 -0.00032 0.00018 -0.00019
Yb6 -0.00043 -0.00024 0.00000
Yb7 0.00025 -0.00018 0.00046
Yb8 0.00034 0.00047 0.00012
Yb9 -0.00025 -0.00006 -0.00227
Yb10 -0.00020 -0.00025 -0.00028
Yb11 0.00163 -0.00055 0.00015
Yb12 -0.00038 0.00040 0.00011
Yb13 -0.00045 -0.00062 0.00036
Yb14 -0.00058 0.00053 0.00048
Yb15 0.00054 -0.00044 0.00034
Yb16 0.00053 -0.00029 0.00004
Sm1 -0.00039 -0.00013 -0.00031
Sm2 0.00036 -0.00035 0.00022
Sm3 -0.00124 -0.01313 -0.00145
Sm4 -0.00081 -0.00153 0.00008
Sm5 0.00020 0.00180 -0.00032
Sm6 0.00069 -0.00058 0.00019
Sm7 0.00020 -0.00007 -0.00020
Sm8 0.00081 -0.00048 0.00021

Eu18 moved by 0.00122 0.00362 0.01451; energy -541683.894065
Eu1 0.00110 0.00045 0.00015
Eu2 -0.00042 -0.00066 -0.00027
Eu3 0.00058 -0.00010 0.00007
Eu4 0.00032 0.00017 -0.00022
Eu5 0.00085 0.00442 0.00077
Eu6 0.00056 0.00055 -0.00028
Eu7 0.00024 -0.00045 0.00016
Eu8 -0.00005 0.00021 -0.00144
Eu9 -0.00094 0.00024 -0.00083
Eu10 0.00327 0.00019 0.01058
Eu11 -0.00001 0.00026 0.00013
Eu12 0.00112 -0.00001 -0.00035
Eu13 -0.00011 0.00011 0.00055
Eu14 -0.00033 0.00046 -0.00024
Eu15 -0.00276 -0.00196 0.00280
Eu16 0.00083 0.00041 0.00063
Eu17 0.00010 0.00067 0.00062
Eu18 -0.00367 -0.00657 -0.02963
Eu19 -0.00127 0.00037 -0.00078
Eu20 0.00094 -0.00008 -0.00022
Eu21 0.00009 0.00006 0.00015
Eu22 0.00061 0.00061 -0.00056
Eu23 0.00005 0.00022 -0.00023
Eu24 -0.00024 -0.00059 0.00048
Eu25 0.00063 0.00094 -0.00061
Eu26 -0.00053 0.00008 -0.00052
Eu27 -0.00097 -0.00051 0.00025
Eu28 -0.00295 -0.00252 0.00320
Eu29 0.00028 -0.00153 0.00148
Eu30 -0.00015 -0.00050 0.00018
Yb1 -0.00006 0.00038 0.00030
Yb2 -0.00051 -0.00112 0.00023
Yb3 -0.00080 -0.00158 0.00086
Yb4 0.00010 0.00010 0.00004
Yb5 0.00016 0.00037 0.00013
Yb6 -0.00011 -0.00009 -0.00012
Yb7 0.00015 -0.00043 0.00025
Yb8 0.00066 0.00027 -0.00008
Yb9 0.00324 0.00201 0.00949
Yb10 0.00005 -0.00020 -0.00026
Yb11 0.00072 -0.00058 0.00000
Yb12 -0.00036 0.00022 -0.00002
Yb13 -0.00057 -0.00059 0.00044
Yb14 -0.00072 0.00083 0.00074
Yb15 0.00063 -0.00053 0.00042
Yb16 0.00025 -0.00109 -0.00065
Sm1 -0.00043 0.00010 -0.00015
Sm2 -0.00021 0.00078 0.00118
Sm3 0.00013 0.00615 0.00082
Sm4 -0.00099 -0.00037 -0.00022
Sm5 0.00088 0.00096 -0.00026
Sm6 0.00055 -0.00035 0.00049
Sm7 -0.00031 -0.00022 0.00013
Sm8 0.00027 -0.00001 0.00021

Eu18 moved by -0.00122 -0.00362 -0.01451; energy -541683.894098
Eu1 -0.00049 0.00031 -0.00013
Eu2 -0.00060 -0.00019 -0.00057
Eu3 0.00065 -0.00016 0.00024
Eu4 0.00043 -0.00029 -0.00005
Eu5 0.00003 -0.00402 -0.00023
Eu6 -0.00001 0.00014 0.00038
Eu7 0.00071 0.00008 -0.00043
Eu8 -0.00023 -0.00052 0.00121
Eu9 -0.00011 0.00066 0.00069
Eu10 -0.00379 -0.00071 -0.01072
Eu11 -0.00036 -0.00036 0.00008
Eu12 0.00021 -0.00017 -0.00035
Eu13 0.00004 -0.00005 -0.00023
Eu14 -0.00022 0.00055 -0.00077
Eu15 0.00330 0.00118 -0.00249
Eu16 -0.00156 0.00021 -0.00084
Eu17 -0.00003 0.00012 -0.00108
Eu18 0.00352 0.00640 0.02921
Eu19 -0.00106 0.00077 -0.00082
Eu20 0.00044 0.00036 -0.00027
Eu21 0.00066 0.00045 0.00032
Eu22 0.00067 0.00021 -0.00057
Eu23 0.00043 -0.00010 0.00016
Eu24 -0.00004 0.00086 -0.00059
Eu25 0.00105 0.00124 -0.00067
Eu26 0.00099 -0.00020 0.00051
Eu27 -0.00035 -0.00054 -0.00009
Eu28 0.00306 0.00223 -0.00203
Eu29 -0.00051 0.00204 -0.00149
Eu30 -0.00044 0.00037 0.00006
Yb1 -0.00007 -0.00043 -0.00030
Yb2 -0.00007 -0.00078 0.00007
Yb3 -0.00121 -0.00125 0.00066
Yb4 -0.00062 -0.00001 0.00008
Yb5 -0.00060 0.00008 -0.00012
Yb6 -0.00046 -0.00008 0.00005
Yb7 0.00007 -0.00018 0.00021
Yb8 0.00016 0.00033 0.00041
Yb9 -0.00232 -0.00134 -0.00924
Yb10 -0.00037 -0.00017 -0.00026
Yb11 -0.00182 0.00081 -0.00029
Yb12 -0.00022 0.00033 0.00011
Yb13 -0.00040 -0.00054 0.00017
Yb14 -0.00051 0.00055 0.00062
Yb15 0.00068 -0.00015 0.00022
Yb16 0.00064 -0.00021 0.00013
Sm1 -0.00046 -0.00014 -0.00012
Sm2 0.00019 -0.00056 -0.00027
Sm3 -0.00033 -0.00621 -0.00041
Sm4 -0.00071 -0.00098 0.00003
Sm5 0.00037 0.00107 -0.00022
Sm6 0.00059 -0.00094 0.00039
Sm7 0.00043 -0.00001 -0.00054
Sm8 0.00057 -0.00012 0.00020

Eu19 moved by 0.01500 0.00002 0.00006; energy -541683.894057
Eu1 0.00050 0.00044 -0.00009
Eu2 -0.00080 -0.00055 -0.00002
Eu3 0.00056 -0.00015 0.00031
Eu4 0.00034 -0.00005 -0.00034
Eu5 0.00046 0.00020 0.00028
Eu6 0.00037 0.00034 -0.00004
Eu7 0.00090 0.00004 -0.00036
Eu8 0.00640 -0.00354 0.00103
Eu9 0.00020 -0.00019 -0.00126
Eu10 -0.00027 -0.00041 0.00031
Eu11 0.00034 -0.00055 -0.00005
Eu12 0.00088 -0.00049 -0.00078
Eu13 -0.00024 -0.00001 -0.00011
Eu14 0.00127 0.00093 -0.00065
Eu15 -0.00019 -0.00021 -0.00027
Eu16 0.00002 0.00037 0.00017
Eu17 0.00012 0.00060 -0.00036
Eu18 -0.00014 -0.00011 -0.00030
Eu19 -0.03622 0.00098 -0.00098
Eu20 0.00158 -0.00020 -0.00112
Eu21 0.00041 0.00002 -0.00017
Eu22 0.00035 0.00053 -0.00009
Eu23 0.00019 0.00002 0.00007
Eu24 -0.00011 -0.00007 0.00028
Eu25 0.00072 0.00107 -0.00057
Eu26 0.00528 0.00280 -0.00460
Eu27 -0.00039 0.00069 0.00007
Eu28 -0.00001 -0.00004 0.00071
Eu29 0.00043 0.00078 0.00371
Eu30 -0.00041 0.00003 0.00053
Yb1 -0.00018 -0.00014 0.00014
Yb2 -0.00015 -0.00089 0.00028
Yb3 -0.00103 -0.00135 0.00068
Yb4 -0.00055 0.00003 0.00029
Yb5 -0.00032 -0.00010 -0.00012
Yb6 -0.00051 0.00016 -0.00012
Yb7 -0.00002 0.00014 0.00014
Yb8 0.00023 -0.00016 0.00035
Yb9 0.00104 0.00030 0.00002
Yb10 0.00143 0.00053 0.00039
Yb11 -0.00044 0.00016 -0.00017
Yb12 -0.00003 0.00013 0.00027
Yb13 -0.00014 0.00060 0.00047
Yb14 -0.00048 0.00090 0.00108
Yb15 0.00632 0.00316 -0.00453
Yb16 0.00051 -0.00037 -0.00015
Sm1 0.00002 -0.00057 0.00006
Sm2 0.00011 -0.00015 0.00026
Sm3 -0.00030 -0.00002 -0.00009
Sm4 -0.00102 -0.00115 -0.00013
Sm5 0.00069 0.00124 -0.00079
Sm6 0.01103 -0.00675 0.00226
Sm7 0.00006 0.00053 -0.00021
Sm8 0.00116 0.00042 0.00431

Eu19 moved by -0.01500 -0.00002 -0.00006; energy -541683.894036
Eu1 0.00007 0.00034 0.00012
Eu2 -0.00021 -0.00030 -0.00081
Eu3 0.00066 -0.00013 0.00000
Eu4 0.00042 -0.00006 0.00007
Eu5 0.00042 0.00019 0.00029
Eu6 0.00018 0.00035 0.00012
Eu7 0.00006 -0.00040 0.00008
Eu8 -0.00682 0.00332 -0.00125
Eu9 -0.00126 0.00108 0.00111
Eu10 -0.00017 -0.00011 -0.00022
Eu11 -0.00072 0.00044 0.00026
Eu12 0.00044 0.00032 0.00006
Eu13 0.00016 0.00006 0.00042
Eu14 -0.00189 0.00004 -0.00038
Eu15 0.00074 -0.00059 0.00057
Eu16 -0.00075 0.00024 -0.00040
Eu17 -0.00003 0.00021 -0.00009
Eu18 0.00000 -0.00006 -0.00011
Eu19 0.03396 0.00016 -0.00066
Eu20 -0.00020 0.00047 0.00064
Eu21 0.00034 0.00050 0.00065
Eu22 0.00092 0.00028 -0.00105
Eu23 0.00030 0.00010 -0.00014
Eu24 -0.00012 0.00036 -0.00040
Eu25 0.00097 0.00111 -0.00072
Eu26 -0.00478 -0.00286 0.00453
Eu27 -0.00096 -0.00176 0.00007
Eu28 0.00012 -0.00027 0.00046
Eu29 -0.00064 -0.00022 -0.00372
Eu30 -0.00017 -0.00016 -0.00029
Yb1 0.00005 0.00007 -0.00013
Yb2 -0.00043 -0.00099 0.00003
Yb3 -0.00100 -0.00148 0.00083
Yb4 0.00001 0.00006 -0.00016
Yb5 -0.00011 0.00054 0.00013
Yb6 -0.00005 -0.00032 0.00004
Yb7 0.00023 -0.00076 0.00032
Yb8 0.00061 0.00077 -0.00003
Yb9 -0.00022 0.00032 -0.00004
Yb10 -0.00163 -0.00084 -0.00088
Yb11 -0.00063 0.00005 -0.00013
Yb12 -0.00056 0.00041 -0.00018
Yb13 -0.00081 -0.00170 0.00016
Yb14 -0.00076 0.00047 0.00028
Yb15 -0.00509 -0.00391 0.00527
Yb16 0.00039 -0.00091 -0.00036
Sm1 -0.00093 0.00054 -0.00036
Sm2 -0.00016 0.00040 0.00068
Sm3 0.00010 0.00001 0.00047
Sm4 -0.00067 -0.00021 -0.00005
Sm5 0.00057 0.00077 0.00031
Sm6 -0.00967 0.00533 -0.00134
Sm7 0.00007 -0.00075 -0.00021
Sm8 -0.00037 -0.00056 -0.00389

Eu19 moved by 0.00424 0.01439 0.00000; energy -541683.894052
Eu1 0.00034 0.00039 0.00001
Eu2 -0.00070 -0.00059 -0.00022
Eu3 0.00061 -0.00012 -0.00017
Eu4 0.00020 -0.00020 -0.00031
Eu5 0.00036 0.00007 0.00020
Eu6 0.00025 0.00037 -0.00003
Eu7 0.00092 -0.00003 -0.00015
Eu8 -0.00177 0.00085 -0.00042
Eu9 -0.00078 0.00154 0.00057
Eu10 -0.00053 -0.00024 0.00022
Eu11 -0.00007 0.00014 0.00014
Eu12 0.00058 -0.00009 -0.00029
Eu13 -0.00002 -0.00035 0.00019
Eu14 0.00011 0.00139 -0.00064
Eu15 0.00030 -0.00016 0.00019
Eu16 -0.00016 0.00052 -0.00035
Eu17 0.00007 0.00029 -0.00065
Eu18 -0.00008 -0.00010 -0.00041
Eu19 -0.01065 -0.03040 -0.00062
Eu20 0.00032 0.00105 0.00030
Eu21 0.00031 -0.00012 0.00008
Eu22 0.00069 0.00037 -0.00012
Eu23 0.00016 0.00057 0.00020
Eu24 -0.00030 -0.00007 -0.00017
Eu25 0.00061 0.00075 -0.00061
Eu26 0.00435 0.00282 -0.00396
Eu27 0.00002 0.00815 0.00142
Eu28 0.00040 0.00022 0.00035
Eu29 0.00032 -0.00032 0.00177
Eu30 -0.00045 -0.00003 0.00034
Yb1 -0.00038 -0.00010 0.00011
Yb2 -0.00020 -0.00094 0.00008
Yb3 -0.00107 -0.00130 0.00066
Yb4 -0.00046 0.00022 0.00018
Yb5 -0.00040 -0.00031 -0.00011
Yb6 -0.00012 -0.00065 0.00011
Yb7 0.00064 0.00002 0.00008
Yb8 -0.00001 -0.00076 0.00026
Yb9 0.00089 0.00049 0.00043
Yb10 0.00093 0.00062 0.00034
Yb11 -0.00060 0.00024 -0.00002
Yb12 -0.00037 0.00045 -0.00006
Yb13 0.00110 0.00939 0.00270
Yb14 -0.00056 0.00077 0.00078
Yb15 0.00572 0.00256 -0.00362
Yb16 0.00058 0.00006 -0.00010
Sm1 -0.00091 0.00246 -0.00124
Sm2 -0.00003 -0.00075 0.00055
Sm3 0.00008 -0.00001 0.00016
Sm4 -0.00112 -0.00103 -0.00036
Sm5 0.00077 0.00136 -0.00046
Sm6 -0.00136 -0.00027 -0.00002
Sm7 0.00014 0.00118 -0.00037
Sm8 0.00126 -0.00043 0.00302

Eu19 moved by -0.00424 -0.01439 0.00000; energy -541683.894079
Eu1 0.00024 0.00042 0.00004
Eu2 -0.00030 -0.00027 -0.00063
Eu3 0.00065 -0.00014 0.00049
Eu4 0.00055 0.00008 0.00007
Eu5 0.00049 0.00031 0.00033
Eu6 0.00033 0.00030 0.00012
Eu7 0.00003 -0.00036 -0.00013
Eu8 0.00151 -0.00116 0.00022
Eu9 -0.00028 -0.00068 -0.00077
Eu10 0.00009 -0.00028 -0.00016
Eu11 -0.00029 -0.00026 0.00006
Eu12 0.00074 -0.00009 -0.00037
Eu13 -0.00004 0.00041 0.00014
Eu14 -0.00068 -0.00039 -0.00036
Eu15 0.00022 -0.00062 0.00013
Eu16 -0.00066 0.00009 0.00010
Eu17 0.00003 0.00050 0.00021
Eu18 -0.00006 -0.00004 0.00002
Eu19 0.00832 0.03161 -0.00100
Eu20 0.00105 -0.00076 -0.00075
Eu21 0.00045 0.00065 0.00036
Eu22 0.00059 0.00047 -0.00101
Eu23 0.00035 -0.00046 -0.00029
Eu24 0.00005 0.00033 0.00004
Eu25 0.00108 0.00142 -0.00068
Eu26 -0.00384 -0.00292 0.00392
Eu27 -0.00134 -0.00896 -0.00125
Eu28 -0.00028 -0.00051 0.00082
Eu29 -0.00054 0.00087 -0.00174
Eu30 -0.00019 -0.00011 -0.00010
Yb1 0.00024 0.00002 -0.00011
Yb2 -0.00037 -0.00097 0.00021
Yb3 -0.00094 -0.00152 0.00087
Yb4 -0.00008 -0.00014 -0.00005
Yb5 -0.00005 0.00075 0.00012
Yb6 -0.00046 0.00049 -0.00018
Yb7 -0.00043 -0.00063 0.00038
Yb8 0.00086 0.00138 0.00005
Yb9 -0.00008 0.00017 -0.00049
Yb10 -0.00116 -0.00097 -0.00083
Yb11 -0.00047 -0.00002 -0.00028
Yb12 -0.00022 0.00011 0.00015
Yb13 -0.00210 -0.01084 -0.00217
Yb14 -0.00069 0.00060 0.00057
Yb15 -0.00448 -0.00326 0.00433
Yb16 0.00032 -0.00135 -0.00040
Sm1 0.00007 -0.00258 0.00101
Sm2 -0.00001 0.00100 0.00038
Sm3 -0.00026 -0.00002 0.00025
Sm4 -0.00059 -0.00030 0.00018
Sm5 0.00048 0.00066 -0.00003
Sm6 0.00249 -0.00100 0.00088
Sm7 -0.00002 -0.00141 -0.00006
Sm8 -0.00043 0.00030 -0.00262

Eu19 moved by 0.00122 0.00362 0.01451; energy -541683.894041
Eu1 0.00019 0.00047 0.00000
Eu2 -0.00006 -0.00024 -0.00164
Eu3 0.00077 -0.00031 0.00036
Eu4 0.00000 -0.00019 0.00001
Eu5 0.00044 0.00003 0.00028
Eu6 0.00011 0.00053 0.00005
Eu7 0.00046 -0.00022 -0.00019
Eu8 0.00072 -0.00058 -0.00029
Eu9 -0.00173 0.00159 0.00182
Eu10 -0.00025 -0.00005 0.00010
Eu11 0.00000 -0.00004 0.00004
Eu12 0.00048 -0.00002 -0.00040
Eu13 -0.00008 -0.00043 0.00018
Eu14 0.00070 0.00103 0.00027
Eu15 -0.00055 -0.00015 -0.00019
Eu16 0.00005 0.00031 -0.00020
Eu17 0.00001 0.00022 -0.00032
Eu18 -0.00005 -0.00011 -0.00023
Eu19 -0.00393 -0.00701 -0.03377
Eu20 -0.00067 0.00130 0.00136
Eu21 0.00003 0.00015 0.00040
Eu22 0.00076 0.00062 -0.00054
Eu23 0.00013 0.00034 0.00020
Eu24 0.00003 -0.00006 -0.00006
Eu25 0.00133 0.00126 -0.00081
Eu26 -0.00261 -0.00185 0.00268
Eu27 -0.00040 0.00348 0.00092
Eu28 -0.00009 -0.00024 0.00084
Eu29 0.00331 0.00140 0.01007
Eu30 -0.00017 0.00008 0.00023
Yb1 -0.00016 0.00003 -0.00005
Yb2 -0.00030 -0.00105 0.00018
Yb3 -0.00111 -0.00142 0.00064
Yb4 -0.00005 0.00005 -0.00013
Yb5 -0.00032 0.00013 0.00002
Yb6 -0.00021 -0.00032 -0.00001
Yb7 -0.00001 -0.00017 0.00031
Yb8 0.00039 0.00010 0.00019
Yb9 0.00026 0.00076 0.00011
Yb10 0.00062 0.00031 0.00015
Yb11 -0.00044 0.00018 -0.00056
Yb12 -0.00004 0.00004 0.00016
Yb13 0.00030 0.00446 0.00154
Yb14 -0.00008 0.00088 0.00092
Yb15 -0.00313 -0.00248 0.00342
Yb16 0.00045 -0.00049 -0.00025
Sm1 -0.00011 -0.00148 0.00085
Sm2 -0.00042 -0.00046 0.00017
Sm3 -0.00032 0.00026 -0.00017
Sm4 -0.00133 -0.00134 -0.00035
Sm5 0.00031 0.00119 -0.00034
Sm6 0.00181 -0.00174 0.00026
Sm7 0.00018 0.00022 -0.00039
Sm8 0.00469 0.00094 0.01213

Eu19 moved by -0.00122 -0.00362 -0.01451; energy -541683.894066
Eu1 0.00039 0.00032 0.00003
Eu2 -0.00094 -0.00061 0.00078
Eu3 0.00046 0.00005 -0.00005
Eu4 0.00075 0.00007 -0.00026
Eu5 0.00041 0.00035 0.00026
Eu6 0.00046 0.00016 0.00003
Eu7 0.00049 -0.00014 -0.00010
Eu8 -0.00098 0.00027 0.00008
Eu9 0.00061 -0.00067 -0.00194
Eu10 -0.00020 -0.00047 -0.00002
Eu11 -0.00038 -0.00008 0.00016
Eu12 0.00085 -0.00016 -0.00031
Eu13 0.00000 0.00049 0.00014
Eu14 -0.00125 -0.00003 -0.00128
Eu15 0.00109 -0.00064 0.00049
Eu16 -0.00079 0.00031 -0.00002
Eu17 0.00008 0.00059 -0.00012
Eu18 -0.00009 -0.00005 -0.00017
Eu19 0.00157 0.00819 0.03227
Eu20 0.00209 -0.00107 -0.00188
Eu21 0.00074 0.00037 0.00006
Eu22 0.00052 0.00020 -0.00060
Eu23 0.00036 -0.00024 -0.00027
Eu24 -0.00028 0.00033 -0.00006
Eu25 0.00035 0.00092 -0.00049
Eu26 0.00309 0.00175 -0.00265
Eu27 -0.00093 -0.00453 -0.00080
Eu28 0.00020 -0.00006 0.00032
Eu29 -0.00363 -0.00087 -0.01032
Eu30 -0.00043 -0.00021 0.00001
Yb1 0.00003 -0.00010 0.00006
Yb2 -0.00027 -0.00085 0.00012
Yb3 -0.00090 -0.00141 0.00087
Yb4 -0.00048 0.00004 0.00025
Yb5 -0.00011 0.00031 -0.00001
Yb6 -0.00036 0.00014 -0.00005
Yb7 0.00022 -0.00043 0.00015
Yb8 0.00044 0.00050 0.00014
Yb9 0.00056 -0.00013 -0.00015
Yb10 -0.00089 -0.00066 -0.00069
Yb11 -0.00064 0.00003 0.00028
Yb12 -0.00054 0.00050 -0.00007
Yb13 -0.00128 -0.00565 -0.00091
Yb14 -0.00115 0.00049 0.00045
Yb15 0.00443 0.00180 -0.00279
Yb16 0.00045 -0.00080 -0.00026
Sm1 -0.00076 0.00141 -0.00113
Sm2 0.00037 0.00070 0.00076
Sm3 0.00013 -0.00027 0.00057
Sm4 -0.00036 0.00000 0.00016
Sm5 0.00094 0.00083 -0.00013
Sm6 -0.00071 0.00049 0.00060
Sm7 -0.00005 -0.00044 -0.00004
Sm8 -0.00375 -0.00104 -0.01146

Eu20 moved by 0.01500 0.00002 0.00006; energy -541683.894053
Eu1 -0.00001 0.00038 0.00017
Eu2 -0.00051 -0.00035 -0.00008
Eu3 0.00085 -0.00032 -0.00016
Eu4 0.00061 -0.00006 -0.00039
Eu5 0.00089 0.00018 0.00004
Eu6 0.00013 0.00072 -0.00020
Eu7 0.00051 0.00018 -0.00013
Eu8 -0.00008 -0.00042 -0.00031
Eu9 -0.00027 0.00048 -0.00002
Eu10 -0.00025 -0.00034 0.00005
Eu11 0.00859 -0.00461 0.00149
Eu12 0.00075 -0.00007 -0.00049
Eu13 0.00005 0.00005 0.00042
Eu14 -0.00099 0.00052 -0.00011
Eu15 0.00023 0.00013 0.00006
Eu16 -0.00029 0.00013 0.00000
Eu17 -0.00008 0.00061 -0.00025
Eu18 0.00013 -0.00011 0.00005
Eu19 -0.00028 -0.00007 -0.00212
Eu20 -0.03611 0.00084 0.00002
Eu21 0.00488 0.00287 -0.00413
Eu22 0.00240 0.00134 0.00004
Eu23 0.00042 0.00131 0.00009
Eu24 -0.00054 0.00008 -0.00029
Eu25 0.00095 0.00124 -0.00042
Eu26 0.00043 0.00093 0.00019
Eu27 -0.00066 -0.00071 0.00012
Eu28 0.00018 -0.00016 0.00068
Eu29 0.01037 -0.00596 0.00153
Eu30 -0.00048 -0.00004 0.00046
Yb1 0.00004 0.00009 0.00013
Yb2 0.00040 -0.00092 -0.00018
Yb3 -0.00109 -0.00138 0.00058
Yb4 -0.00033 -0.00054 0.00020
Yb5 -0.00059 -0.00020 0.00008
Yb6 0.00033 -0.00033 0.00020
Yb7 -0.00021 -0.00017 -0.00021
Yb8 0.00034 0.00013 0.00029
Yb9 0.00030 0.00077 -0.00001
Yb10 -0.00015 -0.00037 -0.00039
Yb11 0.00000 0.00008 -0.00015
Yb12 -0.00037 0.00018 0.00012
Yb13 0.00530 0.00278 -0.00456
Yb14 -0.00060 0.00064 0.00067
Yb15 0.00088 -0.00036 0.00008
Yb16 0.00056 -0.00017 -0.00036
Sm1 -0.00061 -0.00019 0.00011
Sm2 -0.00009 0.00010 0.00081
Sm3 -0.00024 -0.00006 -0.00039
Sm4 0.00137 0.00036 0.00024
Sm5 0.00068 0.00130 0.00297
Sm6 0.00144 -0.00033 0.00375
Sm7 0.00015 -0.00009 -0.00046
Sm8 0.00062 -0.00016 0.00014

Eu20 moved by -0.01500 -0.00002 -0.00006; energy -541683.894010
Eu1 0.00059 0.00042 -0.00013
Eu2 -0.00051 -0.00052 -0.00075
Eu3 0.00040 0.00006 0.00048
Eu4 0.00016 -0.00006 0.00015
Eu5 -0.00003 0.00021 0.00049
Eu6 0.00044 -0.00005 0.00029
Eu7 0.00044 -0.00056 -0.00016
Eu8 -0.00020 0.00011 0.00009
Eu9 -0.00079 0.00042 -0.00015
Eu10 -0.00019 -0.00019 0.00002
Eu11 -0.00881 0.00439 -0.00126
Eu12 0.00059 -0.00011 -0.00019
Eu13 -0.00012 0.00002 -0.00010
Eu14 0.00047 0.00049 -0.00090
Eu15 0.00030 -0.00092 0.00025
Eu16 -0.00050 0.00048 -0.00024
Eu17 0.00017 0.00018 -0.00021
Eu18 -0.00027 -0.00003 -0.00046
Eu19 -0.00207 0.00122 0.00053
Eu20 0.03767 -0.00055 -0.00048
Eu21 -0.00410 -0.00231 0.00454
Eu22 -0.00106 -0.00045 -0.00115
Eu23 0.00010 -0.00115 -0.00015
Eu24 0.00027 0.00020 0.00018
Eu25 0.00072 0.00094 -0.00086
Eu26 0.00005 -0.00109 -0.00018
Eu27 -0.00066 -0.00035 0.00003
Eu28 -0.00007 -0.00014 0.00050
Eu29 -0.01079 0.00665 -0.00157
Eu30 -0.00016 -0.00009 -0.00022
Yb1 -0.00017 -0.00016 -0.00012
Yb2 -0.00097 -0.00099 0.00046
Yb3 -0.00092 -0.00144 0.00094
Yb4 -0.00021 0.00061 -0.00007
Yb5 0.00016 0.00065 -0.00007
Yb6 -0.00090 0.00017 -0.00028
Yb7 0.00042 -0.00043 0.00066
Yb8 0.00049 0.00047 0.00003
Yb9 0.00052 -0.00016 -0.00002
Yb10 -0.00014 0.00000 -0.00015
Yb11 -0.00108 0.00013 -0.00015
Yb12 -0.00022 0.00037 -0.00004
Yb13 -0.00635 -0.00400 0.00529
Yb14 -0.00065 0.00073 0.00070
Yb15 0.00043 -0.00032 0.00057
Yb16 0.00034 -0.00112 -0.00014
Sm1 -0.00026 0.00014 -0.00040
Sm2 0.00005 0.00017 0.00012
Sm3 0.00008 0.00003 0.00081
Sm4 -0.00322 -0.00179 -0.00050
Sm5 0.00059 0.00072 -0.00347
Sm6 -0.00030 -0.00096 -0.00288
Sm7 -0.00002 -0.00014 0.00003
Sm8 0.00022 0.00004 0.00028

Eu20 moved by 0.00424 0.01439 0.00000; energy -541683.894069
Eu1 0.00007 0.00103 0.00035
Eu2 -0.00058 -0.00030 -0.00008
Eu3 0.00050 -0.00088 -0.00014
Eu4 0.00054 -0.00019 -0.00040
Eu5 0.00033 0.00053 0.00021
Eu6 0.00048 0.00063 -0.00011
Eu7 0.00066 0.00071 -0.00014
Eu8 -0.00024 -0.00007 -0.00019
Eu9 -0.00045 0.00051 0.00007
Eu10 -0.00023 -0.00037 0.00001
Eu11 -0.00226 0.00112 -0.00035
Eu12 0.00067 -0.00023 -0.00037
Eu13 -0.00010 0.00019 0.00025
Eu14 -0.00041 0.00024 -0.00049
Eu15 0.00048 -0.00019 0.00017
Eu16 -0.00068 0.00020 0.00016
Eu17 0.00032 0.00153 -0.00019
Eu18 -0.00021 -0.00005 -0.00035
Eu19 -0.00124 0.00138 -0.00024
Eu20 -0.00899 -0.03207 0.00018
Eu21 0.00409 0.00271 -0.00364
Eu22 0.00208 0.00161 -0.00024
Eu23 0.00168 0.01101 0.00222
Eu24 -0.00013 -0.00037 -0.00014
Eu25 0.00093 0.00098 -0.00032
Eu26 0.00153 0.00873 0.00165
Eu27 -0.00088 -0.00017 0.00024
Eu28 0.00012 -0.00016 0.00070
Eu29 -0.00330 0.00094 -0.00061
Eu30 -0.00015 -0.00031 0.00048
Yb1 0.00004 0.00011 -0.00002
Yb2 0.00021 -0.00022 0.00019
Yb3 -0.00115 -0.00127 0.00070
Yb4 -0.00062 -0.00108 0.00022
Yb5 -0.00074 -0.00102 0.00007
Yb6 -0.00013 0.00109 -0.00085
Yb7 0.00006 -0.00026 0.00029
Yb8 0.00019 0.00036 0.00031
Yb9 0.00061 -0.00021 -0.00003
Yb10 -0.00018 -0.00049 -0.00045
Yb11 -0.00005 0.00045 -0.00017
Yb12 -0.00047 0.00022 -0.00017
Yb13 0.00446 0.00232 -0.00396
Yb14 -0.00050 0.00060 0.00061
Yb15 0.00071 -0.00043 0.00018
Yb16 0.00095 -0.00037 -0.00035
Sm1 -0.00064 -0.00007 0.00049
Sm2 -0.00021 -0.00001 0.00032
Sm3 -0.00004 0.00024 0.00026
Sm4 0.00025 0.00047 0.00006
Sm5 0.00080 0.00102 0.00178
Sm6 0.00094 -0.00079 0.00234
Sm7 0.00035 0.00015 -0.00071
Sm8 0.00047 0.00044 0.00014

Eu20 moved by -0.00424 -0.01439 0.00000; energy -541683.894044
Eu1 0.00051 -0.00024 -0.00031
Eu2 -0.00042 -0.00057 -0.00076
Eu3 0.00075 0.00063 0.00047
Eu4 0.00023 0.00007 0.00016
Eu5 0.00054 -0.00012 0.00032
Eu6 0.00009 0.00003 0.00019
Eu7 0.00029 -0.00107 -0.00013
Eu8 -0.00005 -0.00024 -0.00002
Eu9 -0.00060 0.00038 -0.00024
Eu10 -0.00022 -0.00016 0.00006
Eu11 0.00184 -0.00120 0.00054
Eu12 0.00066 0.00005 -0.00030
Eu13 0.00003 -0.00012 0.00008
Eu14 -0.00013 0.00077 -0.00051
Eu15 0.00006 -0.00061 0.00013
Eu16 -0.00012 0.00042 -0.00041
Eu17 -0.00024 -0.00071 -0.00025
Eu18 0.00007 -0.00009 -0.00007
Eu19 -0.00109 -0.00026 -0.00138
Eu20 0.01043 0.03237 -0.00065
Eu21 -0.00330 -0.00218 0.00406
Eu22 -0.00075 -0.00078 -0.00087
Eu23 -0.00120 -0.01114 -0.00236
Eu24 -0.00012 0.00066 0.00002
Eu25 0.00074 0.00119 -0.00096
Eu26 -0.00104 -0.00864 -0.00159
Eu27 -0.00045 -0.00088 -0.00009
Eu28 0.00000 -0.00015 0.00048
Eu29 0.00308 -0.00042 0.00061
Eu30 -0.00048 0.00019 -0.00024
Yb1 -0.00017 -0.00018 0.00003
Yb2 -0.00078 -0.00168 0.00010
Yb3 -0.00087 -0.00156 0.00082
Yb4 0.00008 0.00116 -0.00008
Yb5 0.00032 0.00148 -0.00006
Yb6 -0.00041 -0.00131 0.00084
Yb7 0.00014 -0.00036 0.00017
Yb8 0.00064 0.00024 0.00001
Yb9 0.00022 0.00082 0.00000
Yb10 -0.00011 0.00010 -0.00010
Yb11 -0.00103 -0.00019 -0.00017
Yb12 -0.00012 0.00033 0.00025
Yb13 -0.00549 -0.00349 0.00464
Yb14 -0.00075 0.00078 0.00076
Yb15 0.00060 -0.00025 0.00047
Yb16 -0.00005 -0.00092 -0.00015
Sm1 -0.00022 0.00002 -0.00078
Sm2 0.00018 0.00028 0.00061
Sm3 -0.00012 -0.00026 0.00013
Sm4 -0.00202 -0.00184 -0.00030
Sm5 0.00046 0.00097 -0.00224
Sm6 0.00018 -0.00049 -0.00148
Sm7 -0.00022 -0.00036 0.00028
Sm8 0.00037 -0.00056 0.00027

Eu20 moved by 0.00122 0.00362 0.01451; energy -541683.894073
Eu1 0.00024 0.00057 0.00026
Eu2 0.00005 -0.00048 -0.00030
Eu3 0.00052 -0.00024 0.00006
Eu4 0.00029 0.00005 0.00003
Eu5 0.00010 0.00033 0.00017
Eu6 0.00030 0.00019 -0.00001
Eu7 0.00041 0.00002 -0.00016
Eu8 -0.00045 -0.00006 -0.00004
Eu9 -0.00033 0.00025 0.00001
Eu10 -0.00036 -0.00029 -0.00006
Eu11 0.00030 -0.00029 0.00000
Eu12 0.00063 -0.00014 -0.00008
Eu13 0.00015 -0.00004 0.00032
Eu14 0.00012 0.00057 -0.00050
Eu15 0.00002 -0.00020 0.00000
Eu16 -0.00046 0.00039 -0.00011
Eu17 0.00030 0.00088 -0.00020
Eu18 0.00010 -0.00024 -0.00019
Eu19 -0.00206 0.00156 0.00086
Eu20 -0.00177 -0.00762 -0.02831
Eu21 -0.00267 -0.00157 0.00280
Eu22 0.00174 0.00097 -0.00032
Eu23 0.00101 0.00574 0.00084
Eu24 -0.00023 -0.00007 -0.00003
Eu25 0.00144 0.00138 -0.00055
Eu26 0.00065 0.00363 0.00066
Eu27 -0.00052 -0.00024 -0.00003
Eu28 -0.00007 0.00001 0.00063
Eu29 0.00152 -0.00117 -0.00100
Eu30 -0.00037 0.00005 0.00011
Yb1 0.00005 -0.00012 -0.00003
Yb2 -0.00033 -0.00047 0.00076
Yb3 -0.00133 -0.00126 0.00076
Yb4 -0.00019 -0.00028 0.00016
Yb5 -0.00045 0.00008 0.00003
Yb6 -0.00014 -0.00063 0.00104
Yb7 -0.00004 -0.00036 -0.00016
Yb8 0.00051 0.00040 0.00017
Yb9 0.00041 0.00026 -0.00004
Yb10 -0.00037 -0.00034 -0.00043
Yb11 -0.00059 0.00003 0.00027
Yb12 -0.00021 0.00000 0.00030
Yb13 -0.00437 -0.00301 0.00358
Yb14 -0.00060 0.00072 0.00048
Yb15 0.00031 -0.00035 0.00054
Yb16 0.00032 -0.00059 -0.00023
Sm1 -0.00058 -0.00007 -0.00128
Sm2 0.00045 -0.00027 0.00075
Sm3 -0.00041 0.00018 0.00011
Sm4 0.00046 0.00022 0.00060
Sm5 0.00285 0.00146 0.00834
Sm6 0.00339 0.00040 0.00906
Sm7 0.00013 -0.00033 -0.00014
Sm8 0.00004 0.00034 0.00059

Eu20 moved by -0.00122 -0.00362 -0.01451; energy -541683.894105
Eu1 0.00033 0.00023 -0.00021
Eu2 -0.00107 -0.00037 -0.00055
Eu3 0.00073 -0.00001 0.00027
Eu4 0.00047 -0.00017 -0.00028
Eu5 0.00077 0.00007 0.00037
Eu6 0.00026 0.00049 0.00009
Eu7 0.00053 -0.00039 -0.00013
Eu8 0.00016 -0.00026 -0.00017
Eu9 -0.00073 0.00063 -0.00015
Eu10 -0.00008 -0.00023 0.00012
Eu11 -0.00073 0.00021 0.00020
Eu12 0.00069 -0.00003 -0.00060
Eu13 -0.00022 0.00012 0.00001
Eu14 -0.00067 0.00044 -0.00051
Eu15 0.00051 -0.00059 0.00031
Eu16 -0.00032 0.00021 -0.00012
Eu17 -0.00022 -0.00007 -0.00023
Eu18 -0.00023 0.00009 -0.00022
Eu19 -0.00033 -0.00040 -0.00241
Eu20 0.00313 0.00794 0.02794
Eu21 0.00346 0.00212 -0.00234
Eu22 -0.00044 -0.00014 -0.00085
Eu23 -0.00052 -0.00566 -0.00090
Eu24 -0.00001 0.00035 -0.00009
Eu25 0.00024 0.00079 -0.00073
Eu26 -0.00017 -0.00373 -0.00065
Eu27 -0.00080 -0.00080 0.00017
Eu28 0.00018 -0.00032 0.00055
Eu29 -0.00171 0.00170 0.00101
Eu30 -0.00025 -0.00018 0.00013
Yb1 -0.00018 0.00006 0.00004
Yb2 -0.00020 -0.00147 -0.00053
Yb3 -0.00068 -0.00158 0.00076
Yb4 -0.00036 0.00035 -0.00002
Yb5 0.00002 0.00036 -0.00002
Yb6 -0.00043 0.00044 -0.00109
Yb7 0.00025 -0.00025 0.00062
Yb8 0.00032 0.00020 0.00015
Yb9 0.00041 0.00037 0.00001
Yb10 0.00008 -0.00005 -0.00011
Yb11 -0.00049 0.00020 -0.00058
Yb12 -0.00037 0.00055 -0.00022
Yb13 0.00339 0.00184 -0.00298
Yb14 -0.00065 0.00064 0.00090
Yb15 0.00100 -0.00032 0.00011
Yb16 0.00059 -0.00069 -0.00028
Sm1 -0.00029 0.00003 0.00099
Sm2 -0.00050 0.00053 0.00018
Sm3 0.00025 -0.00021 0.00029
Sm4 -0.00219 -0.00159 -0.00078
Sm5 -0.00168 0.00053 -0.00909
Sm6 -0.00217 -0.00166 -0.00794
Sm7 0.00001 0.00011 -0.00029
Sm8 0.00080 -0.00046 -0.00016

Eu21 moved by 0.01500 0.00002 0.00006; energy -541683.894129
Eu1 -0.00004 -0.00002 0.00058
Eu2 0.00006 -0.00078 -0.00074
Eu3 0.00062 0.00034 0.00038
Eu4 0.00166 -0.00038 -0.00072
Eu5 -0.00018 0.00040 0.00015
Eu6 0.00117 0.00048 -0.00025
Eu7 0.00046 -0.00037 -0.00036
Eu8 -0.00042 -0.00017 0.00057
Eu9 -0.00037 0.00053 -0.00047
Eu10 -0.00018 -0.00045 -0.00039
Eu11 -0.00033 -0.00026 0.00011
Eu12 0.00048 -0.00040 -0.00001
Eu13 0.00007 -0.00001 0.00012
Eu14 -0.00048 0.00087 -0.00043
Eu15 0.00104 -0.00020 0.00002
Eu16 0.00382 0.00261 -0.00363
Eu17 -0.00026 0.00061 0.00012
Eu18 -0.00001 0.00008 -0.00054
Eu19 -0.00113 0.00050 -0.00116
Eu20 0.00515 0.00265 -0.00437
Eu21 -0.02858 -0.00058 -0.00033
Eu22 0.00110 0.00053 0.00145
Eu23 0.00005 -0.00015 0.00044
Eu24 -0.00024 0.00090 -0.00016
Eu25 0.00092 0.00130 -0.00089
Eu26 0.00049 0.00030 0.00006
Eu27 -0.00054 -0.00041 0.00010
Eu28 0.00019 -0.00035 0.00098
Eu29 -0.00122 0.00023 0.00028
Eu30 0.00592 -0.00351 0.00061
Yb1 -0.00003 -0.00029 -0.00026
Yb2 -0.00044 0.00055 0.00082
Yb3 -0.00112 -0.00151 0.00072
Yb4 -0.00032 0.00145 0.00058
Yb5 -0.00026 -0.00014 -0.00017
Yb6 -0.00027 0.00004 -0.00002
Yb7 0.00015 -0.00037 0.00024
Yb8 0.00032 0.00031 0.00022
Yb9 0.00082 0.00013 -0.00026
Yb10 -0.00014 -0.00014 -0.00077
Yb11 0.00947 -0.00484 0.00139
Yb12 -0.00041 0.00051 0.00006
Yb13 -0.00066 -0.00058 0.00039
Yb14 0.00034 0.00138 0.00395
Yb15 0.00062 -0.00025 0.00045
Yb16 0.00059 -0.00074 0.00002
Sm1 -0.00005 -0.00043 -0.00080
Sm2 -0.00099 0.00050 -0.00054
Sm3 0.00007 -0.00023 0.00055
Sm4 -0.00050 -0.00027 -0.00033
Sm5 0.00237 0.00087 0.00048
Sm6 0.00047 -0.00063 0.00077
Sm7 0.00001 -0.00012 0.00011
Sm8 0.00065 0.00046 0.00092

Eu21 moved by -0.01500 -0.00002 -0.00006; energy -541683.894054
Eu1 0.00060 0.00080 -0.00052
Eu2 -0.00105 -0.00008 -0.00009
Eu3 0.00062 -0.00058 -0.00006
Eu4 -0.00093 0.00026 0.00047
Eu5 0.00102 -0.00003 0.00038
Eu6 -0.00060 0.00016 0.00038
Eu7 0.00049 -0.00001 0.00006
Eu8 0.00015 -0.00013 -0.00078
Eu9 -0.00068 0.00036 0.00032
Eu10 -0.00027 -0.00007 0.00047
Eu11 -0.00005 0.00020 0.00006
Eu12 0.00084 0.00023 -0.00068
Eu13 -0.00013 0.00006 0.00021
Eu14 -0.00007 0.00014 -0.00057
Eu15 -0.00050 -0.00054 0.00029
Eu16 -0.00452 -0.00196 0.00335
Eu17 0.00037 0.00020 -0.00058
Eu18 -0.00011 -0.00024 0.00013
Eu19 -0.00121 0.00066 -0.00046
Eu20 -0.00383 -0.00238 0.00395
Eu21 0.02932 0.00107 0.00084
Eu22 0.00019 0.00029 -0.00259
Eu23 0.00046 0.00027 -0.00053
Eu24 -0.00001 -0.00062 0.00004
Eu25 0.00075 0.00088 -0.00039
Eu26 0.00001 -0.00044 -0.00007
Eu27 -0.00078 -0.00065 0.00004
Eu28 -0.00007 0.00005 0.00019
Eu29 0.00098 0.00030 -0.00028
Eu30 -0.00638 0.00330 -0.00034
Yb1 -0.00009 0.00021 0.00026
Yb2 -0.00010 -0.00243 -0.00050
Yb3 -0.00089 -0.00131 0.00081
Yb4 -0.00022 -0.00139 -0.00046
Yb5 -0.00018 0.00058 0.00017
Yb6 -0.00030 -0.00021 -0.00004
Yb7 0.00006 -0.00025 0.00021
Yb8 0.00051 0.00029 0.00010
Yb9 0.00001 0.00050 0.00023
Yb10 -0.00017 -0.00023 0.00025
Yb11 -0.01073 0.00520 -0.00173
Yb12 -0.00017 0.00005 0.00002
Yb13 -0.00029 -0.00056 0.00022
Yb14 -0.00158 0.00000 -0.00260
Yb15 0.00069 -0.00042 0.00020
Yb16 0.00031 -0.00056 -0.00052
Sm1 -0.00084 0.00037 0.00056
Sm2 0.00098 -0.00024 0.00149
Sm3 -0.00027 0.00021 -0.00014
Sm4 -0.00119 -0.00106 0.00014
Sm5 -0.00123 0.00106 -0.00100
Sm6 0.00069 -0.00067 0.00012
Sm7 0.00011 -0.00011 -0.00054
Sm8 0.00023 -0.00060 -0.00050

Eu21 moved by 0.00424 0.01439 0.00000; energy -541683.894067
Eu1 -0.00038 -0.00091 0.00050
Eu2 -0.00061 -0.00007 -0.00045
Eu3 0.00107 0.00089 0.00024
Eu4 0.00067 0.00098 0.00025
Eu5 0.00079 -0.00083 0.00044
Eu6 0.00046 0.00136 -0.00041
Eu7 0.00017 -0.00120 -0.00065
Eu8 -0.00021 -0.00023 0.00031
Eu9 -0.00037 0.00025 -0.00036
Eu10 -0.00029 0.00006 -0.00005
Eu11 -0.00022 0.00089 -0.00047
Eu12 0.00045 -0.00016 0.00032
Eu13 0.00013 -0.00005 0.00006
Eu14 0.00001 0.00051 -0.00063
Eu15 0.00117 0.00043 0.00032
Eu16 0.00266 0.00175 -0.00315
Eu17 0.00036 -0.00061 -0.00044
Eu18 0.00021 0.00012 -0.00055
Eu19 -0.00139 0.00023 -0.00091
Eu20 0.00444 0.00255 -0.00386
Eu21 -0.00855 -0.02903 -0.00088
Eu22 0.00094 0.00035 0.00091
Eu23 -0.00032 -0.00127 -0.00018
Eu24 0.00004 0.00093 -0.00036
Eu25 0.00096 0.00145 -0.00040
Eu26 0.00044 0.00064 0.00020
Eu27 -0.00036 -0.00040 -0.00001
Eu28 -0.00029 -0.00011 0.00046
Eu29 -0.00014 0.00028 0.00001
Eu30 -0.00192 0.00033 -0.00010
Yb1 -0.00018 0.00027 0.00015
Yb2 0.00133 0.01039 0.00319
Yb3 -0.00108 -0.00193 0.00022
Yb4 0.00074 0.01081 0.00234
Yb5 -0.00032 0.00057 0.00024
Yb6 0.00010 0.00008 -0.00018
Yb7 -0.00014 -0.00060 0.00003
Yb8 0.00039 0.00018 0.00015
Yb9 0.00015 0.00044 0.00001
Yb10 -0.00008 -0.00018 -0.00005
Yb11 -0.00302 0.00102 -0.00047
Yb12 -0.00012 0.00055 -0.00023
Yb13 -0.00075 -0.00062 0.00055
Yb14 -0.00008 0.00073 0.00288
Yb15 0.00062 -0.00025 0.00043
Yb16 0.00020 -0.00058 -0.00024
Sm1 -0.00038 -0.00011 -0.00039
Sm2 -0.00019 -0.00005 0.00034
Sm3 0.00083 0.00001 0.00037
Sm4 -0.00033 -0.00040 -0.00022
Sm5 0.00112 0.00151 0.00049
Sm6 0.00063 -0.00066 0.00003
Sm7 -0.00003 -0.00032 -0.00045
Sm8 0.00056 -0.00003 0.00067

Eu21 moved by -0.00424 -0.01439 0.00000; energy -541683.894091
Eu1 0.00097 0.00169 -0.00046
Eu2 -0.00036 -0.00081 -0.00040
Eu3 0.00018 -0.00113 0.00007
Eu4 0.00006 -0.00108 -0.00046
Eu5 0.00006 0.00123 0.00010
Eu6 0.00011 -0.00069 0.00049
Eu7 0.00078 0.00080 0.00037
Eu8 -0.00008 -0.00007 -0.00051
Eu9 -0.00068 0.00064 0.00019
Eu10 -0.00015 -0.00058 0.00010
Eu11 -0.00014 -0.00100 0.00069
Eu12 0.00088 -0.00001 -0.00097
Eu13 -0.00019 0.00012 0.00026
Eu14 -0.00055 0.00050 -0.00036
Eu15 -0.00064 -0.00122 0.00000
Eu16 -0.00344 -0.00111 0.00289
Eu17 -0.00027 0.00140 -0.00001
Eu18 -0.00034 -0.00027 0.00014
Eu19 -0.00096 0.00092 -0.00070
Eu20 -0.00309 -0.00229 0.00342
Eu21 0.00929 0.02954 0.00136
Eu22 0.00034 0.00051 -0.00207
Eu23 0.00082 0.00139 0.00011
Eu24 -0.00028 -0.00065 0.00023
Eu25 0.00072 0.00072 -0.00088
Eu26 0.00005 -0.00079 -0.00022
Eu27 -0.00094 -0.00065 0.00014
Eu28 0.00039 -0.00019 0.00071
Eu29 -0.00011 0.00026 -0.00001
Eu30 0.00124 -0.00046 0.00034
Yb1 0.00005 -0.00035 -0.00015
Yb2 -0.00194 -0.01259 -0.00299
Yb3 -0.00093 -0.00087 0.00133
Yb4 -0.00125 -0.01044 -0.00213
Yb5 -0.00013 -0.00013 -0.00024
Yb6 -0.00067 -0.00024 0.00012
Yb7 0.00036 -0.00001 0.00041
Yb8 0.00044 0.00043 0.00017
Yb9 0.00067 0.00019 -0.00004
Yb10 -0.00023 -0.00019 -0.00047
Yb11 0.00197 -0.00081 0.00018
Yb12 -0.00046 0.00002 0.00031
Yb13 -0.00021 -0.00053 0.00005
Yb14 -0.00117 0.00063 -0.00151
Yb15 0.00069 -0.00042 0.00023
Yb16 0.00069 -0.00071 -0.00026
Sm1 -0.00050 0.00005 0.00013
Sm2 0.00015 0.00031 0.00060
Sm3 -0.00101 -0.00003 0.00006
Sm4 -0.00136 -0.00092 0.00002
Sm5 0.00008 0.00047 -0.00100
Sm6 0.00052 -0.00064 0.00087
Sm7 0.00015 0.00009 0.00001
Sm8 0.00031 -0.00008 -0.00023

Eu21 moved by 0.00122 0.00362 0.01451; energy -541683.894136
Eu1 0.00032 0.00000 0.00016
Eu2 -0.00088 -0.00014 -0.00032
Eu3 0.00074 0.00007 -0.00007
Eu4 -0.00013 0.00097 0.00108
Eu5 0.00050 -0.00032 0.00038
Eu6 0.00057 0.00085 0.00098
Eu7 0.00033 -0.00039 -0.00088
Eu8 0.00037 -0.00031 -0.00019
Eu9 -0.00090 0.00011 0.00013
Eu10 -0.00045 -0.00013 0.00006
Eu11 -0.00035 -0.00040 0.00065
Eu12 0.00110 0.00046 -0.00128
Eu13 -0.00026 0.00010 0.00026
Eu14 -0.00022 0.00053 -0.00081
Eu15 0.00084 0.00025 0.00085
Eu16 -0.00285 -0.00113 0.00188
Eu17 0.00026 -0.00009 -0.00046
Eu18 -0.00033 -0.00016 -0.00032
Eu19 -0.00163 0.00047 -0.00062
Eu20 -0.00253 -0.00189 0.00240
Eu21 -0.00260 -0.00806 -0.02714
Eu22 0.00261 0.00140 0.00692
Eu23 0.00036 -0.00032 -0.00050
Eu24 -0.00023 0.00011 -0.00054
Eu25 0.00085 0.00110 0.00024
Eu26 -0.00002 0.00026 0.00072
Eu27 -0.00050 -0.00069 0.00015
Eu28 0.00010 -0.00027 0.00035
Eu29 0.00018 0.00014 -0.00029
Eu30 0.00064 -0.00076 0.00001
Yb1 -0.00010 0.00022 0.00019
Yb2 0.00040 0.00431 0.00159
Yb3 -0.00108 -0.00182 0.00030
Yb4 0.00056 0.00514 0.00091
Yb5 -0.00043 0.00057 0.00016
Yb6 -0.00021 -0.00022 -0.00005
Yb7 -0.00003 -0.00027 0.00022
Yb8 0.00044 0.00021 -0.00004
Yb9 0.00012 0.00041 -0.00002
Yb10 -0.00021 -0.00009 -0.00028
Yb11 0.00031 -0.00056 -0.00005
Yb12 -0.00020 0.00011 0.00012
Yb13 -0.00047 -0.00048 0.00042
Yb14 0.00268 0.00225 0.01141
Yb15 0.00074 -0.00035 0.00034
Yb16 0.00054 -0.00053 -0.00024
Sm1 -0.00037 0.00004 -0.00006
Sm2 -0.00129 0.00053 -0.00047
Sm3 0.00042 -0.00003 0.00014
Sm4 -0.00062 -0.00069 0.00007
Sm5 0.00086 0.00087 0.00084
Sm6 0.00086 -0.00064 0.00020
Sm7 0.00018 -0.00060 -0.00007
Sm8 0.00092 -0.00016 0.00056

Eu21 moved by -0.00122 -0.00362 -0.01451; energy -541683.894048
Eu1 0.00025 0.00081 -0.00009
Eu2 -0.00010 -0.00073 -0.00054
Eu3 0.00052 -0.00032 0.00040
Eu4 0.00092 -0.00111 -0.00132
Eu5 0.00033 0.00071 0.00013
Eu6 0.00002 -0.00021 -0.00087
Eu7 0.00061 0.00001 0.00058
Eu8 -0.00063 0.00001 0.00000
Eu9 -0.00014 0.00077 -0.00028
Eu10 0.00000 -0.00039 -0.00002
Eu11 -0.00003 0.00029 -0.00048
Eu12 0.00024 -0.00063 0.00065
Eu13 0.00019 -0.00003 0.00006
Eu14 -0.00032 0.00048 -0.00019
Eu15 -0.00037 -0.00105 -0.00056
Eu16 0.00201 0.00174 -0.00215
Eu17 -0.00017 0.00088 0.00002
Eu18 0.00020 0.00002 -0.00010
Eu19 -0.00072 0.00069 -0.00099
Eu20 0.00389 0.00213 -0.00284
Eu21 0.00338 0.00866 0.02770
Eu22 -0.00124 -0.00052 -0.00789
Eu23 0.00016 0.00042 0.00042
Eu24 -0.00002 0.00019 0.00041
Eu25 0.00082 0.00106 -0.00152
Eu26 0.00046 -0.00035 -0.00069
Eu27 -0.00079 -0.00036 -0.00002
Eu28 0.00000 -0.00002 0.00082
Eu29 -0.00042 0.00040 0.00028
Eu30 -0.00131 0.00064 0.00024
Yb1 -0.00002 -0.00030 -0.00019
Yb2 -0.00097 -0.00624 -0.00129
Yb3 -0.00092 -0.00098 0.00124
Yb4 -0.00108 -0.00504 -0.00078
Yb5 -0.00001 -0.00013 -0.00015
Yb6 -0.00035 0.00004 -0.00002
Yb7 0.00024 -0.00034 0.00024
Yb8 0.00038 0.00039 0.00037
Yb9 0.00070 0.00022 -0.00001
Yb10 -0.00008 -0.00028 -0.00022
Yb11 -0.00135 0.00076 -0.00024
Yb12 -0.00038 0.00045 -0.00005
Yb13 -0.00048 -0.00068 0.00018
Yb14 -0.00406 -0.00092 -0.01033
Yb15 0.00056 -0.00032 0.00034
Yb16 0.00036 -0.00077 -0.00026
Sm1 -0.00049 -0.00011 -0.00021
Sm2 0.00127 -0.00027 0.00142
Sm3 -0.00061 0.00000 0.00028
Sm4 -0.00108 -0.00065 -0.00029
Sm5 0.00041 0.00113 -0.00131
Sm6 0.00028 -0.00064 0.00066
Sm7 -0.00007 0.00039 -0.00037
Sm8 -0.00007 0.00003 -0.00016

Eu22 moved by 0.01500 0.00002 0.00006; energy -541683.894096
Eu1 0.00016 0.00100 -0.00018
Eu2 -0.00040 -0.00020 -0.00022
Eu3 0.00055 -0.00021 0.00007
Eu4 0.00033 -0.00005 -0.00027
Eu5 0.00032 0.00003 0.00041
Eu6 0.00009 0.00021 0.00030
Eu7 0.00056 0.00097 0.00001
Eu8 0.00030 -0.00014 0.00020
Eu9 -0.00067 0.00064 0.00038
Eu10 -0.00006 -0.00034 0.00013
Eu11 -0.00033 0.00053 0.00044
Eu12 0.00080 -0.00019 -0.00076
Eu13 -0.00032 0.00048 -0.00014
Eu14 0.00639 -0.00292 0.00007
Eu15 0.00480 0.00157 -0.00365
Eu16 -0.00070 -0.00011 0.00004
Eu17 0.00028 0.00023 -0.00003
Eu18 0.00008 -0.00016 -0.00023
Eu19 -0.00144 0.00070 -0.00069
Eu20 0.00240 0.00109 0.00050
Eu21 0.00083 0.00046 0.00218
Eu22 -0.02756 0.00055 -0.00114
Eu23 0.00009 0.00035 0.00009
Eu24 -0.00009 -0.00013 0.00041
Eu25 0.00139 0.00102 0.00293
Eu26 0.00839 -0.00543 0.00172
Eu27 -0.00024 -0.00090 -0.00012
Eu28 -0.00002 -0.00035 0.00055
Eu29 -0.00045 0.00042 0.00019
Eu30 0.00035 0.00029 0.00047
Yb1 -0.00014 -0.00017 0.00020
Yb2 -0.00006 -0.00092 -0.00008
Yb3 -0.00104 -0.00151 0.00100
Yb4 0.00021 0.00032 -0.00033
Yb5 -0.00027 0.00038 0.00002
Yb6 -0.00022 -0.00056 0.00004
Yb7 0.00038 -0.00045 0.00043
Yb8 0.00057 0.00011 0.00029
Yb9 0.00024 0.00046 -0.00020
Yb10 0.00058 -0.00038 -0.00039
Yb11 -0.00091 0.00019 -0.00056
Yb12 -0.00034 0.00044 0.00007
Yb13 -0.00048 -0.00006 0.00002
Yb14 -0.00070 0.00084 0.00059
Yb15 0.00052 -0.00015 0.00023
Yb16 0.00016 -0.00055 -0.00038
Sm1 -0.00064 -0.00033 0.00037
Sm2 0.00011 0.00040 0.00036
Sm3 -0.00007 -0.00004 -0.00018
Sm4 -0.00053 -0.00098 -0.00014
Sm5 0.00072 0.00105 0.00036
Sm6 0.00530 0.00295 -0.00487
Sm7 0.00017 -0.00018 -0.00006
Sm8 0.00049 -0.00032 -0.00045

Eu22 moved by -0.01500 -0.00002 -0.00006; energy -541683.894098
Eu1 0.00041 -0.00020 0.00022
Eu2 -0.00063 -0.00066 -0.00062
Eu3 0.00069 -0.00006 0.00024
Eu4 0.00043 -0.00007 0.00001
Eu5 0.00055 0.00034 0.00013
Eu6 0.00047 0.00050 -0.00022
Eu7 0.00039 -0.00137 -0.00030
Eu8 -0.00057 -0.00015 -0.00039
Eu9 -0.00040 0.00025 -0.00053
Eu10 -0.00038 -0.00020 -0.00005
Eu11 -0.00003 -0.00059 -0.00021
Eu12 0.00053 0.00002 0.00004
Eu13 0.00024 -0.00041 0.00046
Eu14 -0.00680 0.00385 -0.00105
Eu15 -0.00420 -0.00233 0.00390
Eu16 -0.00005 0.00072 -0.00025
Eu17 -0.00019 0.00058 -0.00042
Eu18 -0.00022 0.00000 -0.00018
Eu19 -0.00087 0.00043 -0.00092
Eu20 -0.00106 -0.00085 -0.00099
Eu21 -0.00008 0.00009 -0.00169
Eu22 0.02882 0.00022 0.00000
Eu23 0.00041 -0.00024 -0.00017
Eu24 -0.00016 0.00040 -0.00053
Eu25 0.00028 0.00116 -0.00425
Eu26 -0.00807 0.00540 -0.00175
Eu27 -0.00107 -0.00016 0.00027
Eu28 0.00013 0.00005 0.00063
Eu29 0.00022 0.00013 -0.00019
Eu30 -0.00096 -0.00040 -0.00020
Yb1 0.00002 0.00010 -0.00019
Yb2 -0.00052 -0.00097 0.00038
Yb3 -0.00097 -0.00131 0.00052
Yb4 -0.00074 -0.00025 0.00046
Yb5 -0.00016 0.00006 -0.00002
Yb6 -0.00034 0.00041 -0.00011
Yb7 -0.00018 -0.00015 0.00002
Yb8 0.00026 0.00049 0.00003
Yb9 0.00058 0.00016 0.00016
Yb10 -0.00089 0.00002 -0.00011
Yb11 -0.00015 0.00002 0.00027
Yb12 -0.00025 0.00011 0.00002
Yb13 -0.00049 -0.00109 0.00060
Yb14 -0.00054 0.00054 0.00077
Yb15 0.00078 -0.00053 0.00041
Yb16 0.00074 -0.00073 -0.00013
Sm1 -0.00024 0.00028 -0.00064
Sm2 -0.00017 -0.00013 0.00056
Sm3 -0.00011 0.00003 0.00057
Sm4 -0.00118 -0.00036 -0.00005
Sm5 0.00051 0.00095 -0.00084
Sm6 -0.00423 -0.00430 0.00583
Sm7 -0.00004 -0.00005 -0.00036
Sm8 0.00036 0.00019 0.00087

Eu22 moved by 0.00424 0.01439 0.00000; energy -541683.894116
Eu1 0.00042 0.00071 0.00013
Eu2 -0.00031 -0.00030 -0.00049
Eu3 0.00065 -0.00032 0.00028
Eu4 0.00047 0.00011 0.00011
Eu5 0.00019 0.00048 0.00028
Eu6 0.00038 0.00011 0.00021
Eu7 0.00078 0.00862 0.00115
Eu8 0.00056 0.00029 0.00029
Eu9 -0.00061 0.00039 0.00022
Eu10 -0.00001 -0.00013 -0.00013
Eu11 0.00051 0.00930 0.00204
Eu12 0.00066 -0.00083 -0.00044
Eu13 0.00014 0.00058 0.00011
Eu14 -0.00167 0.00123 -0.00047
Eu15 0.00366 0.00102 -0.00300
Eu16 -0.00091 0.00056 -0.00012
Eu17 -0.00010 0.00039 -0.00041
Eu18 -0.00001 0.00000 -0.00004
Eu19 -0.00112 0.00052 -0.00055
Eu20 0.00202 0.00136 0.00021
Eu21 0.00063 0.00018 0.00175
Eu22 -0.00713 -0.02674 -0.00075
Eu23 0.00063 0.00066 -0.00014
Eu24 -0.00048 -0.00071 -0.00006
Eu25 0.00128 0.00094 0.00150
Eu26 -0.00142 0.00065 -0.00057
Eu27 -0.00097 -0.00022 -0.00003
Eu28 -0.00010 -0.00038 0.00074
Eu29 -0.00049 0.00049 0.00003
Eu30 -0.00012 0.00032 0.00018
Yb1 -0.00029 -0.00017 -0.00021
Yb2 -0.00031 -0.00133 0.00015
Yb3 -0.00109 -0.00143 0.00078
Yb4 -0.00007 0.00065 -0.00001
Yb5 -0.00021 -0.00007 0.00010
Yb6 -0.00054 -0.00087 0.00018
Yb7 -0.00030 0.00117 -0.00046
Yb8 0.00018 0.00032 0.00008
Yb9 0.00062 0.00046 -0.00018
Yb10 -0.00018 0.00026 0.00003
Yb11 -0.00047 0.00008 -0.00025
Yb12 -0.00018 0.00070 -0.00036
Yb13 0.00009 -0.00039 0.00024
Yb14 -0.00057 0.00084 0.00062
Yb15 0.00067 -0.00022 0.00023
Yb16 0.00027 -0.00097 -0.00037
Sm1 -0.00077 0.00029 0.00022
Sm2 0.00039 0.00003 0.00048
Sm3 -0.00044 0.00015 0.00040
Sm4 -0.00095 -0.00065 -0.00009
Sm5 0.00096 0.00096 0.00026
Sm6 0.00524 0.00108 -0.00394
Sm7 -0.00010 0.00020 -0.00011
Sm8 0.00042 -0.00041 0.00022

Eu22 moved by -0.00424 -0.01439 0.00000; energy -541683.894076
Eu1 0.00016 0.00009 -0.00010
Eu2 -0.00071 -0.00056 -0.00035
Eu3 0.00061 0.00006 0.00003
Eu4 0.00029 -0.00024 -0.00038
Eu5 0.00067 -0.00012 0.00025
Eu6 0.00019 0.00058 -0.00012
Eu7 0.00018 -0.00877 -0.00136
Eu8 -0.00082 -0.00061 -0.00049
Eu9 -0.00046 0.00051 -0.00039
Eu10 -0.00042 -0.00040 0.00020
Eu11 -0.00089 -0.00962 -0.00189
Eu12 0.00067 0.00065 -0.00026
Eu13 -0.00021 -0.00049 0.00022
Eu14 0.00109 -0.00021 -0.00054
Eu15 -0.00309 -0.00178 0.00328
Eu16 0.00013 0.00005 -0.00009
Eu17 0.00019 0.00040 -0.00003
Eu18 -0.00013 -0.00014 -0.00037
Eu19 -0.00121 0.00062 -0.00106
Eu20 -0.00066 -0.00108 -0.00069
Eu21 0.00014 0.00032 -0.00126
Eu22 0.00840 0.02761 -0.00037
Eu23 -0.00014 -0.00056 0.00007
Eu24 0.00023 0.00098 -0.00005
Eu25 0.00039 0.00124 -0.00284
Eu26 0.00191 -0.00079 0.00058
Eu27 -0.00034 -0.00084 0.00018
Eu28 0.00022 0.00007 0.00043
Eu29 0.00025 0.00006 -0.00003
Eu30 -0.00052 -0.00042 0.00009
Yb1 0.00017 0.00010 0.00022
Yb2 -0.00026 -0.00056 0.00016
Yb3 -0.00092 -0.00139 0.00075
Yb4 -0.00048 -0.00054 0.00012
Yb5 -0.00022 0.00050 -0.00010
Yb6 -0.00001 0.00073 -0.00025
Yb7 0.00055 -0.00183 0.00096
Yb8 0.00066 0.00029 0.00024
Yb9 0.00020 0.00016 0.00014
Yb10 -0.00012 -0.00064 -0.00055
Yb11 -0.00060 0.00014 -0.00005
Yb12 -0.00041 -0.00014 0.00045
Yb13 -0.00106 -0.00076 0.00038
Yb14 -0.00069 0.00054 0.00073
Yb15 0.00064 -0.00046 0.00041
Yb16 0.00062 -0.00031 -0.00013
Sm1 -0.00012 -0.00036 -0.00050
Sm2 -0.00044 0.00025 0.00044
Sm3 0.00026 -0.00018 0.00000
Sm4 -0.00075 -0.00070 -0.00011
Sm5 0.00027 0.00104 -0.00074
Sm6 -0.00416 -0.00238 0.00489
Sm7 0.00023 -0.00043 -0.00031
Sm8 0.00044 0.00029 0.00020

Eu22 moved by 0.00122 0.00362 0.01451; energy -541683.894113
Eu1 0.00064 0.00029 0.00007
Eu2 -0.00022 -0.00061 -0.00052
Eu3 0.00060 0.00005 0.00033
Eu4 0.00016 -0.00008 0.00035
Eu5 0.00026 0.00044 0.00005
Eu6 0.00048 -0.00003 0.00027
Eu7 0.00062 0.00398 0.00050
Eu8 0.00030 0.00015 0.00001
Eu9 0.00013 0.00067 -0.00006
Eu10 -0.00038 -0.00026 0.00034
Eu11 0.00032 0.00488 0.00048
Eu12 0.00031 -0.00009 -0.00087
Eu13 -0.00013 0.00023 0.00017
Eu14 0.00028 0.00031 -0.00042
Eu15 -0.00265 -0.00175 0.00228
Eu16 -0.00030 0.00050 -0.00067
Eu17 0.00027 0.00005 -0.00037
Eu18 0.00005 -0.00003 -0.00017
Eu19 -0.00070 0.00087 -0.00082
Eu20 0.00164 0.00060 0.00009
Eu21 0.00234 0.00117 0.00754
Eu22 -0.00204 -0.00646 -0.02621
Eu23 0.00042 0.00049 -0.00004
Eu24 -0.00013 -0.00053 -0.00005
Eu25 0.00445 0.00206 0.00935
Eu26 0.00163 -0.00081 -0.00006
Eu27 -0.00099 -0.00057 -0.00002
Eu28 0.00009 0.00014 0.00060
Eu29 0.00021 0.00007 0.00008
Eu30 -0.00086 0.00040 0.00055
Yb1 -0.00003 -0.00022 0.00017
Yb2 -0.00054 -0.00133 -0.00025
Yb3 -0.00072 -0.00115 0.00024
Yb4 -0.00014 0.00005 0.00074
Yb5 -0.00033 0.00023 -0.00008
Yb6 -0.00028 -0.00012 0.00006
Yb7 0.00054 -0.00077 0.00107
Yb8 0.00068 0.00019 0.00004
Yb9 0.00049 0.00034 0.00006
Yb10 -0.00058 0.00010 0.00091
Yb11 -0.00093 0.00023 -0.00054
Yb12 -0.00034 0.00007 0.00030
Yb13 -0.00073 -0.00069 0.00025
Yb14 -0.00072 0.00080 0.00069
Yb15 0.00043 -0.00027 0.00009
Yb16 0.00034 -0.00071 -0.00022
Sm1 -0.00006 0.00040 -0.00021
Sm2 0.00048 -0.00008 0.00047
Sm3 -0.00017 -0.00019 0.00053
Sm4 -0.00139 -0.00021 -0.00023
Sm5 0.00087 0.00100 -0.00014
Sm6 -0.00362 -0.00396 0.00278
Sm7 -0.00012 -0.00001 -0.00013
Sm8 -0.00003 0.00010 0.00066

Eu22 moved by -0.00122 -0.00362 -0.01451; energy -541683.894106
Eu1 -0.00007 0.00052 -0.00004
Eu2 -0.00081 -0.00024 -0.00033
Eu3 0.00064 -0.00033 -0.00001
Eu4 0.00060 -0.00004 -0.00061
Eu5 0.00060 -0.00008 0.00049
Eu6 0.00008 0.00074 -0.00020
Eu7 0.00035 -0.00434 -0.00078
Eu8 -0.00060 -0.00048 -0.00024
Eu9 -0.00118 0.00022 -0.00008
Eu10 -0.00006 -0.00028 -0.00027
Eu11 -0.00071 -0.00499 -0.00028
Eu12 0.00101 -0.00008 0.00015
Eu13 0.00006 -0.00017 0.00017
Eu14 -0.00086 0.00074 -0.00057
Eu15 0.00318 0.00096 -0.00195
Eu16 -0.00044 0.00011 0.00047
Eu17 -0.00018 0.00077 -0.00008
Eu18 -0.00018 -0.00012 -0.00023
Eu19 -0.00163 0.00027 -0.00079
Eu20 -0.00022 -0.00032 -0.00053
Eu21 -0.00164 -0.00068 -0.00725
Eu22 0.00330 0.00732 0.02509
Eu23 0.00006 -0.00039 -0.00004
Eu24 -0.00011 0.00081 -0.00007
Eu25 -0.00271 0.00012 -0.01044
Eu26 -0.00114 0.00065 0.00006
Eu27 -0.00033 -0.00049 0.00018
Eu28 0.00002 -0.00044 0.00059
Eu29 -0.00044 0.00048 -0.00008
Eu30 0.00027 -0.00054 -0.00031
Yb1 -0.00010 0.00016 -0.00017
Yb2 -0.00002 -0.00055 0.00056
Yb3 -0.00128 -0.00167 0.00128
Yb4 -0.00040 0.00003 -0.00061
Yb5 -0.00011 0.00022 0.00007
Yb6 -0.00029 -0.00004 -0.00013
Yb7 -0.00031 0.00014 -0.00061
Yb8 0.00016 0.00041 0.00028
Yb9 0.00033 0.00027 -0.00009
Yb10 0.00024 -0.00042 -0.00138
Yb11 -0.00012 -0.00002 0.00025
Yb12 -0.00025 0.00048 -0.00021
Yb13 -0.00023 -0.00046 0.00036
Yb14 -0.00053 0.00058 0.00067
Yb15 0.00088 -0.00041 0.00055
Yb16 0.00055 -0.00057 -0.00029
Sm1 -0.00082 -0.00046 -0.00006
Sm2 -0.00054 0.00034 0.00045
Sm3 -0.00002 0.00018 -0.00014
Sm4 -0.00030 -0.00116 0.00004
Sm5 0.00036 0.00102 -0.00035
Sm6 0.00473 0.00262 -0.00189
Sm7 0.00025 -0.00021 -0.00029
Sm8 0.00088 -0.00022 -0.00024

Eu23 moved by 0.01500 0.00002 0.00006; energy -541683.894048
Eu1 0.00085 0.00066 -0.00015
Eu2 -0.00080 0.00000 -0.00088
Eu3 0.00148 0.00020 0.00260
Eu4 0.00060 -0.00024 0.00023
Eu5 0.00003 0.00029 0.00042
Eu6 0.00038 0.00001 -0.00008
Eu7 0.00093 -0.00064 0.00009
Eu8 0.00017 -0.00044 0.00016
Eu9 -0.00057 0.00048 -0.00019
Eu10 -0.00021 -0.00007 0.00021
Eu11 0.00076 0.00051 0.00027
Eu12 0.00070 0.00002 -0.00031
Eu13 -0.00057 0.00033 -0.00014
Eu14 0.00015 0.00013 -0.00060
Eu15 -0.00046 -0.00048 -0.00006
Eu16 -0.00074 0.00037 0.00012
Eu17 0.00177 0.00105 0.00066
Eu18 0.00036 -0.00057 -0.00032
Eu19 -0.00121 0.00049 -0.00088
Eu20 0.00084 0.00160 0.00018
Eu21 0.00017 -0.00028 0.00048
Eu22 0.00048 0.00087 -0.00048
Eu23 -0.03382 0.00016 0.00076
Eu24 0.00822 -0.00399 0.00146
Eu25 0.00086 0.00109 -0.00078
Eu26 0.00011 -0.00077 0.00017
Eu27 -0.00061 -0.00079 0.00023
Eu28 -0.00013 0.00007 0.00105
Eu29 -0.00048 0.00078 0.00024
Eu30 -0.00064 0.00045 -0.00029
Yb1 0.00001 -0.00010 -0.00025
Yb2 0.00473 0.00218 -0.00489
Yb3 -0.00116 -0.00143 0.00076
Yb4 -0.00033 0.00085 0.00024
Yb5 0.00579 0.00381 -0.00558
Yb6 0.00063 0.00034 0.00269
Yb7 0.00015 -0.00015 0.00053
Yb8 0.00054 0.00024 -0.00010
Yb9 0.00094 0.00039 -0.00024
Yb10 -0.00023 -0.00002 -0.00038
Yb11 -0.00047 0.00056 -0.00005
Yb12 -0.00041 0.00029 0.00004
Yb13 0.00024 -0.00077 -0.00038
Yb14 -0.00064 0.00072 0.00051
Yb15 0.00087 -0.00036 0.00043
Yb16 -0.00046 -0.00054 0.00017
Sm1 -0.00041 -0.00015 -0.00057
Sm2 0.00014 0.00039 0.00029
Sm3 0.00028 -0.00037 0.00038
Sm4 0.00972 -0.00683 0.00117
Sm5 0.00049 0.00065 -0.00016
Sm6 0.00068 -0.00089 0.00043
Sm7 -0.00012 -0.00033 0.00030
Sm8 0.00033 0.00017 0.00049

Eu23 moved by -0.01500 -0.00002 -0.00006; energy -541683.894053
Eu1 -0.00030 0.00018 0.00024
Eu2 -0.00020 -0.00087 0.00004
Eu3 -0.00022 -0.00045 -0.00226
Eu4 0.00016 0.00013 -0.00047
Eu5 0.00079 0.00012 0.00010
Eu6 0.00021 0.00065 0.00020
Eu7 -0.00002 0.00032 -0.00042
Eu8 -0.00044 0.00012 -0.00038
Eu9 -0.00048 0.00041 0.00002
Eu10 -0.00023 -0.00046 -0.00013
Eu11 -0.00111 -0.00061 -0.00006
Eu12 0.00062 -0.00019 -0.00034
Eu13 0.00049 -0.00025 0.00047
Eu14 -0.00069 0.00087 -0.00040
Eu15 0.00097 -0.00030 0.00038
Eu16 -0.00007 0.00022 -0.00036
Eu17 -0.00171 -0.00027 -0.00114
Eu18 -0.00048 0.00044 -0.00010
Eu19 -0.00112 0.00065 -0.00071
Eu20 0.00052 -0.00137 -0.00066
Eu21 0.00058 0.00080 -0.00003
Eu22 0.00081 -0.00004 -0.00065
Eu23 0.03441 -0.00005 -0.00090
Eu24 -0.00835 0.00420 -0.00155
Eu25 0.00082 0.00109 -0.00050
Eu26 0.00038 0.00065 -0.00017
Eu27 -0.00071 -0.00026 -0.00009
Eu28 0.00023 -0.00038 0.00012
Eu29 0.00025 -0.00024 -0.00025
Eu30 0.00001 -0.00058 0.00052
Yb1 -0.00013 0.00003 0.00025
Yb2 -0.00523 -0.00404 0.00508
Yb3 -0.00085 -0.00139 0.00076
Yb4 -0.00017 -0.00076 -0.00010
Yb5 -0.00631 -0.00344 0.00571
Yb6 -0.00122 -0.00051 -0.00275
Yb7 0.00007 -0.00046 -0.00008
Yb8 0.00030 0.00035 0.00042
Yb9 -0.00011 0.00023 0.00022
Yb10 -0.00007 -0.00036 -0.00014
Yb11 -0.00061 -0.00035 -0.00025
Yb12 -0.00017 0.00027 0.00004
Yb13 -0.00121 -0.00037 0.00102
Yb14 -0.00061 0.00065 0.00086
Yb15 0.00043 -0.00032 0.00022
Yb16 0.00140 -0.00074 -0.00069
Sm1 -0.00046 0.00010 0.00028
Sm2 -0.00018 -0.00012 0.00065
Sm3 -0.00044 0.00034 0.00003
Sm4 -0.01159 0.00560 -0.00140
Sm5 0.00077 0.00134 -0.00031
Sm6 0.00047 -0.00042 0.00045
Sm7 0.00025 0.00010 -0.00073
Sm8 0.00052 -0.00030 -0.00007

Eu23 moved by 0.00424 0.01439 0.00000; energy -541683.894041
Eu1 0.00042 0.00142 0.00003
Eu2 -0.00013 -0.00032 -0.00051
Eu3 0.00106 -0.00037 0.00144
Eu4 0.00013 -0.00014 -0.00015
Eu5 0.00028 -0.00024 0.00048
Eu6 0.00008 -0.00038 -0.00028
Eu7 0.00062 0.00134 -0.00066
Eu8 -0.00019 -0.00007 -0.00016
Eu9 -0.00046 0.00029 -0.00013
Eu10 -0.00012 -0.00007 -0.00014
Eu11 0.00032 0.00078 0.00044
Eu12 0.00049 -0.00029 -0.00064
Eu13 0.00002 0.00009 0.00022
Eu14 -0.00057 0.00060 -0.00043
Eu15 0.00039 -0.00112 0.00021
Eu16 -0.00039 0.00065 -0.00001
Eu17 0.00144 0.00130 0.00046
Eu18 -0.00014 -0.00007 -0.00010
Eu19 -0.00122 0.00107 -0.00067
Eu20 0.00190 0.01140 0.00281
Eu21 0.00011 -0.00116 0.00027
Eu22 0.00088 0.00106 -0.00024
Eu23 -0.00923 -0.03274 0.00082
Eu24 -0.00211 0.00098 -0.00016
Eu25 0.00077 0.00090 -0.00064
Eu26 -0.00050 -0.00130 0.00010
Eu27 -0.00085 -0.00055 0.00001
Eu28 0.00029 -0.00025 0.00065
Eu29 0.00051 -0.00027 0.00004
Eu30 -0.00001 0.00038 0.00005
Yb1 -0.00017 -0.00009 -0.00010
Yb2 0.00395 0.00149 -0.00431
Yb3 -0.00098 -0.00160 0.00108
Yb4 0.00082 0.01043 0.00198
Yb5 0.00486 0.00299 -0.00455
Yb6 0.00035 0.00051 0.00191
Yb7 0.00026 -0.00025 0.00026
Yb8 0.00048 0.00011 0.00023
Yb9 0.00089 0.00048 -0.00015
Yb10 -0.00016 -0.00004 -0.00063
Yb11 -0.00033 0.00088 0.00001
Yb12 -0.00022 0.00032 0.00008
Yb13 -0.00053 0.00031 0.00070
Yb14 -0.00037 0.00100 0.00059
Yb15 0.00072 -0.00023 0.00027
Yb16 0.00025 -0.00058 -0.00015
Sm1 -0.00044 0.00035 0.00000
Sm2 -0.00010 0.00034 0.00066
Sm3 -0.00045 -0.00007 0.00006
Sm4 -0.00399 0.00072 -0.00092
Sm5 0.00049 0.00154 -0.00038
Sm6 0.00049 -0.00130 0.00043
Sm7 -0.00006 -0.00016 -0.00001
Sm8 0.00036 -0.00008 -0.00019

Eu23 moved by -0.00424 -0.01439 0.00000; energy -541683.894063
Eu1 0.00014 -0.00061 0.00004
Eu2 -0.00089 -0.00054 -0.00034
Eu3 0.00020 0.00009 -0.00110
Eu4 0.00064 0.00002 -0.00011
Eu5 0.00057 0.00063 0.00006
Eu6 0.00049 0.00109 0.00038
Eu7 0.00034 -0.00172 0.00041
Eu8 -0.00009 -0.00024 -0.00006
Eu9 -0.00061 0.00059 -0.00003
Eu10 -0.00033 -0.00045 0.00024
Eu11 -0.00068 -0.00091 -0.00022
Eu12 0.00083 0.00012 -0.00007
Eu13 -0.00011 -0.00002 0.00011
Eu14 0.00001 0.00041 -0.00057
Eu15 0.00014 0.00036 0.00010
Eu16 -0.00035 -0.00003 -0.00021
Eu17 -0.00138 -0.00048 -0.00092
Eu18 0.00002 -0.00009 -0.00031
Eu19 -0.00112 0.00007 -0.00093
Eu20 -0.00050 -0.01090 -0.00319
Eu21 0.00064 0.00168 0.00020
Eu22 0.00041 -0.00025 -0.00089
Eu23 0.00976 0.03300 -0.00090
Eu24 0.00183 -0.00071 0.00003
Eu25 0.00091 0.00128 -0.00065
Eu26 0.00098 0.00120 -0.00010
Eu27 -0.00046 -0.00051 0.00014
Eu28 -0.00019 -0.00005 0.00052
Eu29 -0.00072 0.00082 -0.00004
Eu30 -0.00060 -0.00051 0.00019
Yb1 0.00005 0.00002 0.00011
Yb2 -0.00446 -0.00338 0.00454
Yb3 -0.00103 -0.00123 0.00045
Yb4 -0.00136 -0.01065 -0.00193
Yb5 -0.00536 -0.00255 0.00460
Yb6 -0.00093 -0.00069 -0.00201
Yb7 -0.00003 -0.00036 0.00019
Yb8 0.00036 0.00049 0.00009
Yb9 -0.00008 0.00014 0.00012
Yb10 -0.00015 -0.00034 0.00011
Yb11 -0.00074 -0.00067 -0.00032
Yb12 -0.00036 0.00023 0.00001
Yb13 -0.00044 -0.00147 -0.00009
Yb14 -0.00087 0.00037 0.00077
Yb15 0.00059 -0.00044 0.00037
Yb16 0.00066 -0.00070 -0.00035
Sm1 -0.00047 -0.00040 -0.00029
Sm2 0.00004 -0.00007 0.00027
Sm3 0.00025 0.00004 0.00033
Sm4 0.00227 -0.00208 0.00074
Sm5 0.00074 0.00049 -0.00014
Sm6 0.00067 0.00002 0.00044
Sm7 0.00019 -0.00008 -0.00041
Sm8 0.00049 -0.00005 0.00061

Eu23 moved by 0.00122 0.00362 0.01451; energy -541683.894101
Eu1 0.00064 0.00037 0.00051
Eu2 -0.00057 -0.00066 -0.00110
Eu3 0.00301 0.00106 0.00957
Eu4 0.00024 -0.00007 -0.00033
Eu5 0.00077 -0.00005 0.00029
Eu6 -0.00012 -0.00004 -0.00076
Eu7 0.00063 -0.00032 0.00112
Eu8 0.00006 -0.00026 -0.00015
Eu9 -0.00072 0.00052 -0.00010
Eu10 -0.00019 -0.00038 0.00014
Eu11 -0.00015 0.00015 0.00100
Eu12 0.00066 -0.00047 -0.00022
Eu13 -0.00076 0.00017 -0.00035
Eu14 -0.00049 0.00067 -0.00065
Eu15 0.00041 -0.00071 0.00024
Eu16 -0.00003 0.00068 -0.00015
Eu17 0.00116 0.00121 0.00091
Eu18 -0.00036 -0.00012 -0.00034
Eu19 -0.00108 0.00092 -0.00060
Eu20 0.00110 0.00525 0.00081
Eu21 0.00078 -0.00038 -0.00019
Eu22 0.00083 0.00044 -0.00046
Eu23 -0.00154 -0.00763 -0.02998
Eu24 0.00102 -0.00035 0.00005
Eu25 0.00079 0.00096 -0.00066
Eu26 -0.00003 0.00002 0.00016
Eu27 -0.00055 -0.00028 -0.00011
Eu28 0.00049 0.00000 0.00062
Eu29 0.00029 0.00031 -0.00003
Eu30 -0.00038 0.00023 0.00032
Yb1 -0.00031 -0.00001 -0.00001
Yb2 -0.00388 -0.00322 0.00354
Yb3 -0.00074 -0.00144 0.00046
Yb4 0.00010 0.00559 0.00127
Yb5 -0.00440 -0.00231 0.00375
Yb6 0.00237 0.00103 0.00865
Yb7 0.00040 -0.00014 0.00041
Yb8 0.00010 0.00034 0.00055
Yb9 0.00033 0.00041 -0.00015
Yb10 -0.00023 -0.00030 -0.00032
Yb11 -0.00046 0.00032 -0.00017
Yb12 -0.00037 0.00030 0.00007
Yb13 -0.00104 -0.00003 0.00168
Yb14 -0.00073 0.00071 0.00098
Yb15 0.00058 -0.00031 0.00039
Yb16 0.00088 -0.00076 -0.00028
Sm1 -0.00071 0.00015 0.00024
Sm2 -0.00002 -0.00017 0.00072
Sm3 -0.00016 -0.00034 -0.00023
Sm4 0.00045 -0.00176 -0.00017
Sm5 0.00077 0.00147 0.00035
Sm6 0.00040 -0.00093 -0.00033
Sm7 0.00019 0.00022 -0.00132
Sm8 0.00045 -0.00009 0.00037

Eu23 moved by -0.00122 -0.00362 -0.01451; energy -541683.894051
Eu1 -0.00005 0.00046 -0.00046
Eu2 -0.00044 -0.00020 0.00026
Eu3 -0.00181 -0.00133 -0.00945
Eu4 0.00053 -0.00004 0.00008
Eu5 0.00007 0.00045 0.00024
Eu6 0.00070 0.00071 0.00087
Eu7 0.00029 -0.00005 -0.00142
Eu8 -0.00034 -0.00006 -0.00007
Eu9 -0.00034 0.00037 -0.00007
Eu10 -0.00025 -0.00014 -0.00008
Eu11 -0.00023 -0.00027 -0.00082
Eu12 0.00066 0.00030 -0.00044
Eu13 0.00069 -0.00009 0.00067
Eu14 -0.00006 0.00034 -0.00034
Eu15 0.00011 -0.00007 0.00008
Eu16 -0.00078 -0.00009 -0.00010
Eu17 -0.00106 -0.00041 -0.00134
Eu18 0.00023 -0.00002 -0.00007
Eu19 -0.00126 0.00022 -0.00100
Eu20 0.00027 -0.00495 -0.00129
Eu21 -0.00003 0.00091 0.00064
Eu22 0.00047 0.00040 -0.00068
Eu23 0.00206 0.00772 0.02986
Eu24 -0.00130 0.00064 -0.00017
Eu25 0.00089 0.00122 -0.00063
Eu26 0.00049 -0.00014 -0.00015
Eu27 -0.00077 -0.00077 0.00025
Eu28 -0.00038 -0.00030 0.00055
Eu29 -0.00053 0.00023 0.00003
Eu30 -0.00025 -0.00037 -0.00008
Yb1 0.00019 -0.00007 0.00002
Yb2 0.00333 0.00134 -0.00325
Yb3 -0.00127 -0.00138 0.00108
Yb4 -0.00064 -0.00555 -0.00113
Yb5 0.00392 0.00272 -0.00373
Yb6 -0.00284 -0.00117 -0.00844
Yb7 -0.00018 -0.00046 0.00005
Yb8 0.00073 0.00025 -0.00023
Yb9 0.00049 0.00022 0.00013
Yb10 -0.00007 -0.00008 -0.00020
Yb11 -0.00061 -0.00011 -0.00013
Yb12 -0.00023 0.00026 0.00000
Yb13 0.00002 -0.00108 -0.00100
Yb14 -0.00053 0.00066 0.00038
Yb15 0.00073 -0.00037 0.00026
Yb16 0.00003 -0.00053 -0.00022
Sm1 -0.00014 -0.00020 -0.00052
Sm2 -0.00002 0.00041 0.00023
Sm3 -0.00001 0.00032 0.00063
Sm4 -0.00213 0.00039 -0.00005
Sm5 0.00049 0.00056 -0.00085
Sm6 0.00074 -0.00037 0.00118
Sm7 -0.00006 -0.00043 0.00088
Sm8 0.00039 -0.00005 0.00004

Eu24 moved by 0.01500 0.00002 0.00006; energy -541683.894096
Eu1 0.00048 0.00048 0.00286
Eu2 -0.00058 -0.00042 -0.00017
Eu3 0.00025 0.00014 -0.00038
Eu4 0.00041 0.00015 -0.00031
Eu5 0.00542 0.00355 -0.00397
Eu6 -0.00003 0.00033 0.00003
Eu7 0.00535 0.00258 -0.00446
Eu8 0.00012 -0.00008 -0.00010
Eu9 -0.00056 0.00032 -0.00001
Eu10 -0.00019 0.00004 -0.00009
Eu11 -0.00024 0.00117 0.00042
Eu12 0.00032 -0.00029 -0.00002
Eu13 0.00104 0.00049 0.00315
Eu14 -0.00035 0.00088 -0.00053
Eu15 0.00018 0.00051 0.00039
Eu16 -0.00028 -0.00004 -0.00049
Eu17 -0.00047 0.00056 0.00022
Eu18 0.00059 -0.00021 -0.00033
Eu19 -0.00116 0.00039 -0.00060
Eu20 0.00029 0.00025 -0.00034
Eu21 0.00027 0.00046 0.00007
Eu22 0.00068 0.00004 -0.00049
Eu23 0.00848 -0.00439 0.00158
Eu24 -0.02882 -0.00076 -0.00051
Eu25 0.00075 0.00143 -0.00077
Eu26 0.00015 0.00018 -0.00008
Eu27 -0.00123 -0.00039 -0.00037
Eu28 0.00019 -0.00025 0.00029
Eu29 -0.00033 0.00072 0.00013
Eu30 -0.00007 -0.00042 0.00045
Yb1 -0.00014 -0.00020 0.00018
Yb2 0.00036 -0.00094 0.00031
Yb3 -0.00116 -0.00154 0.00078
Yb4 0.00125 0.00048 0.00030
Yb5 -0.00038 0.00015 0.00031
Yb6 0.00027 0.00008 0.00019
Yb7 -0.00009 -0.00054 0.00027
Yb8 0.00030 0.00047 0.00052
Yb9 0.00910 -0.00402 0.00162
Yb10 -0.00019 -0.00031 -0.00017
Yb11 -0.00040 -0.00010 -0.00045
Yb12 -0.00037 0.00042 -0.00002
Yb13 -0.00022 -0.00064 0.00036
Yb14 -0.00062 0.00068 0.00067
Yb15 0.00067 -0.00041 0.00034
Yb16 0.00057 -0.00122 -0.00074
Sm1 -0.00024 0.00002 -0.00008
Sm2 0.00008 0.00020 0.00086
Sm3 -0.00052 -0.00002 0.00009
Sm4 -0.00099 -0.00005 -0.00064
Sm5 0.00096 0.00087 -0.00008
Sm6 0.00052 -0.00078 0.00032
Sm7 0.00019 -0.00002 -0.00059
Sm8 0.00027 -0.00006 0.00004

Eu24 moved by -0.01500 -0.00002 -0.00006; energy -541683.894090
Eu1 0.00010 0.00038 -0.00279
Eu2 -0.00043 -0.00044 -0.00068
Eu3 0.00101 -0.00040 0.00071
Eu4 0.00035 -0.00026 0.00007
Eu5 -0.00453 -0.00312 0.00443
Eu6 0.00062 0.00033 0.00006
Eu7 -0.00445 -0.00298 0.00425
Eu8 -0.00041 -0.00018 -0.00014
Eu9 -0.00050 0.00058 -0.00015
Eu10 -0.00026 -0.00057 0.00015
Eu11 -0.00015 -0.00133 -0.00025
Eu12 0.00101 0.00011 -0.00064
Eu13 -0.00114 -0.00045 -0.00284
Eu14 -0.00019 0.00012 -0.00047
Eu15 0.00035 -0.00126 -0.00005
Eu16 -0.00052 0.00064 0.00026
Eu17 0.00053 0.00024 -0.00066
Eu18 -0.00073 0.00009 -0.00007
Eu19 -0.00118 0.00076 -0.00100
Eu20 0.00110 0.00003 -0.00013
Eu21 0.00050 0.00006 0.00037
Eu22 0.00061 0.00080 -0.00065
Eu23 -0.00809 0.00460 -0.00169
Eu24 0.02841 0.00104 0.00036
Eu25 0.00093 0.00074 -0.00052
Eu26 0.00032 -0.00030 0.00010
Eu27 -0.00009 -0.00066 0.00052
Eu28 -0.00006 -0.00005 0.00088
Eu29 0.00011 -0.00017 -0.00013
Eu30 -0.00058 0.00029 -0.00021
Yb1 0.00001 0.00014 -0.00018
Yb2 -0.00093 -0.00098 0.00000
Yb3 -0.00085 -0.00129 0.00074
Yb4 -0.00186 -0.00045 -0.00020
Yb5 -0.00005 0.00029 -0.00032
Yb6 -0.00087 -0.00024 -0.00024
Yb7 0.00030 -0.00006 0.00018
Yb8 0.00053 0.00012 -0.00020
Yb9 -0.00804 0.00451 -0.00160
Yb10 -0.00009 -0.00006 -0.00036
Yb11 -0.00067 0.00032 0.00016
Yb12 -0.00021 0.00013 0.00010
Yb13 -0.00075 -0.00052 0.00024
Yb14 -0.00062 0.00069 0.00069
Yb15 0.00064 -0.00026 0.00031
Yb16 0.00040 -0.00003 0.00026
Sm1 -0.00064 -0.00008 -0.00021
Sm2 -0.00013 0.00006 0.00008
Sm3 0.00034 -0.00002 0.00031
Sm4 -0.00073 -0.00130 0.00043
Sm5 0.00030 0.00114 -0.00039
Sm6 0.00062 -0.00051 0.00056
Sm7 -0.00005 -0.00020 0.00016
Sm8 0.00058 -0.00006 0.00036

Eu24 moved by 0.00424 0.01439 0.00000; energy -541683.894116
Eu1 0.00023 0.00052 0.00160
Eu2 -0.00063 -0.00016 -0.00020
Eu3 0.00087 0.00002 -0.00015
Eu4 0.00069 0.00014 -0.00018
Eu5 0.00471 0.00230 -0.00328
Eu6 0.00025 -0.00007 0.00001
Eu7 0.00440 0.00206 -0.00347
Eu8 -0.00017 -0.00052 -0.00025
Eu9 -0.00051 0.00007 -0.00027
Eu10 -0.00003 0.00010 0.00015
Eu11 0.00109 0.00988 0.00270
Eu12 0.00010 0.00037 0.00006
Eu13 0.00102 0.00006 0.00198
Eu14 -0.00015 0.00135 -0.00039
Eu15 0.00073 0.00901 0.00228
Eu16 -0.00089 -0.00074 0.00001
Eu17 -0.00005 0.00027 0.00025
Eu18 0.00022 0.00001 -0.00098
Eu19 -0.00137 0.00039 -0.00088
Eu20 0.00052 -0.00033 -0.00035
Eu21 0.00107 0.00089 -0.00006
Eu22 0.00040 -0.00046 -0.00099
Eu23 -0.00132 0.00081 -0.00023
Eu24 -0.00906 -0.02651 -0.00046
Eu25 0.00092 0.00148 -0.00066
Eu26 0.00033 0.00042 -0.00011
Eu27 -0.00008 -0.00025 0.00013
Eu28 0.00004 -0.00049 0.00078
Eu29 0.00012 -0.00012 -0.00004
Eu30 -0.00064 -0.00073 0.00027
Yb1 -0.00021 0.00006 0.00008
Yb2 0.00012 -0.00023 0.00007
Yb3 -0.00120 -0.00157 0.00037
Yb4 0.00022 0.00103 0.00042
Yb5 -0.00024 -0.00004 0.00010
Yb6 -0.00017 0.00041 0.00026
Yb7 -0.00019 -0.00065 0.00007
Yb8 0.00035 0.00043 0.00036
Yb9 -0.00075 0.00106 -0.00002
Yb10 -0.00037 -0.00016 -0.00035
Yb11 -0.00056 0.00014 -0.00009
Yb12 -0.00020 0.00030 0.00023
Yb13 -0.00045 -0.00043 0.00013
Yb14 -0.00060 0.00047 0.00065
Yb15 0.00054 -0.00022 0.00034
Yb16 0.00018 -0.00033 -0.00041
Sm1 -0.00005 -0.00015 -0.00027
Sm2 -0.00008 0.00056 0.00044
Sm3 -0.00008 0.00032 0.00000
Sm4 -0.00025 -0.00079 -0.00029
Sm5 0.00012 0.00078 -0.00001
Sm6 0.00039 -0.00031 0.00058
Sm7 -0.00004 -0.00044 -0.00038
Sm8 0.00063 -0.00005 0.00045

Eu24 moved by -0.00424 -0.01439 0.00000; energy -541683.894078
Eu1 0.00037 0.00028 -0.00150
Eu2 -0.00038 -0.00069 -0.00065
Eu3 0.00037 -0.00027 0.00046
Eu4 0.00007 -0.00026 -0.00008
Eu5 -0.00382 -0.00189 0.00375
Eu6 0.00032 0.00074 0.00008
Eu7 -0.00347 -0.00246 0.00321
Eu8 -0.00009 0.00022 0.00004
Eu9 -0.00055 0.00083 0.00012
Eu10 -0.00041 -0.00063 -0.00008
Eu11 -0.00144 -0.00979 -0.00244
Eu12 0.00123 -0.00055 -0.00074
Eu13 -0.00111 -0.00001 -0.00168
Eu14 -0.00038 -0.00035 -0.00061
Eu15 -0.00021 -0.01002 -0.00200
Eu16 0.00013 0.00136 -0.00023
Eu17 0.00013 0.00053 -0.00069
Eu18 -0.00038 -0.00013 0.00061
Eu19 -0.00097 0.00076 -0.00072
Eu20 0.00086 0.00059 -0.00013
Eu21 -0.00033 -0.00038 0.00050
Eu22 0.00090 0.00131 -0.00014
Eu23 0.00186 -0.00067 0.00016
Eu24 0.00876 0.02672 0.00035
Eu25 0.00075 0.00069 -0.00062
Eu26 0.00014 -0.00054 0.00013
Eu27 -0.00123 -0.00079 0.00001
Eu28 0.00009 0.00019 0.00038
Eu29 -0.00035 0.00065 0.00003
Eu30 0.00001 0.00058 -0.00004
Yb1 0.00009 -0.00012 -0.00006
Yb2 -0.00070 -0.00165 0.00019
Yb3 -0.00081 -0.00125 0.00115
Yb4 -0.00080 -0.00094 -0.00031
Yb5 -0.00019 0.00048 -0.00010
Yb6 -0.00042 -0.00057 -0.00032
Yb7 0.00040 0.00004 0.00037
Yb8 0.00049 0.00017 -0.00004
Yb9 0.00154 -0.00042 -0.00001
Yb10 0.00008 -0.00022 -0.00018
Yb11 -0.00050 0.00008 -0.00021
Yb12 -0.00039 0.00024 -0.00015
Yb13 -0.00052 -0.00072 0.00047
Yb14 -0.00064 0.00090 0.00072
Yb15 0.00077 -0.00045 0.00032
Yb16 0.00077 -0.00094 -0.00009
Sm1 -0.00083 0.00010 -0.00001
Sm2 0.00003 -0.00029 0.00051
Sm3 -0.00010 -0.00036 0.00040
Sm4 -0.00148 -0.00054 0.00009
Sm5 0.00112 0.00124 -0.00047
Sm6 0.00075 -0.00099 0.00030
Sm7 0.00016 0.00022 -0.00003
Sm8 0.00022 -0.00008 -0.00004

Eu24 moved by 0.00122 0.00362 0.01451; energy -541683.894135
Eu1 0.00262 0.00138 0.00862
Eu2 -0.00054 -0.00046 -0.00025
Eu3 0.00044 -0.00009 -0.00027
Eu4 0.00055 -0.00003 -0.00014
Eu5 -0.00239 -0.00173 0.00295
Eu6 0.00069 0.00029 0.00003
Eu7 -0.00315 -0.00184 0.00270
Eu8 0.00004 -0.00059 0.00106
Eu9 -0.00058 -0.00005 0.00001
Eu10 -0.00013 -0.00004 0.00057
Eu11 0.00042 0.00418 0.00066
Eu12 0.00064 0.00024 -0.00119
Eu13 0.00344 0.00159 0.00955
Eu14 -0.00040 0.00076 -0.00073
Eu15 0.00072 0.00395 0.00045
Eu16 -0.00091 0.00009 -0.00023
Eu17 0.00024 0.00061 -0.00008
Eu18 -0.00020 -0.00033 0.00022
Eu19 -0.00089 0.00032 -0.00079
Eu20 0.00042 0.00002 -0.00022
Eu21 0.00045 0.00014 -0.00024
Eu22 0.00103 0.00005 -0.00066
Eu23 0.00142 -0.00033 0.00004
Eu24 -0.00298 -0.00689 -0.02686
Eu25 0.00061 0.00092 -0.00054
Eu26 -0.00012 0.00016 0.00001
Eu27 -0.00093 -0.00055 -0.00033
Eu28 -0.00038 -0.00027 0.00084
Eu29 0.00013 0.00026 0.00002
Eu30 0.00001 -0.00016 0.00038
Yb1 0.00004 0.00022 -0.00049
Yb2 -0.00022 -0.00048 0.00056
Yb3 -0.00099 -0.00166 0.00076
Yb4 0.00026 0.00076 0.00101
Yb5 0.00011 0.00002 0.00001
Yb6 -0.00030 0.00004 0.00045
Yb7 0.00000 -0.00060 0.00006
Yb8 0.00067 0.00055 0.00027
Yb9 0.00139 0.00000 0.00008
Yb10 -0.00003 -0.00006 -0.00060
Yb11 -0.00065 0.00019 -0.00015
Yb12 -0.00043 0.00034 0.00027
Yb13 -0.00056 -0.00036 0.00022
Yb14 -0.00082 0.00059 0.00079
Yb15 0.00058 -0.00018 0.00032
Yb16 0.00022 -0.00075 0.00013
Sm1 -0.00037 -0.00014 -0.00020
Sm2 0.00013 0.00010 0.00041
Sm3 0.00004 -0.00005 0.00005
Sm4 -0.00104 -0.00063 -0.00029
Sm5 0.00082 0.00084 0.00005
Sm6 0.00036 -0.00017 0.00056
Sm7 -0.00009 -0.00040 -0.00004
Sm8 0.00051 0.00018 0.00018

Eu24 moved by -0.00122 -0.00362 -0.01451; energy -541683.894063
Eu1 -0.00211 -0.00058 -0.00878
Eu2 -0.00046 -0.00039 -0.00060
Eu3 0.00081 -0.00016 0.00059
Eu4 0.00022 -0.00009 -0.00012
Eu5 0.00323 0.00213 -0.00242
Eu6 -0.00014 0.00038 0.00006
Eu7 0.00408 0.00145 -0.00297
Eu8 -0.00031 0.00030 -0.00129
Eu9 -0.00048 0.00094 -0.00015
Eu10 -0.00031 -0.00048 -0.00047
Eu11 -0.00079 -0.00429 -0.00046
Eu12 0.00068 -0.00044 0.00049
Eu13 -0.00343 -0.00149 -0.00902
Eu14 -0.00013 0.00024 -0.00027
Eu15 -0.00019 -0.00473 -0.00013
Eu16 0.00016 0.00053 0.00002
Eu17 -0.00017 0.00019 -0.00036
Eu18 0.00008 0.00018 -0.00064
Eu19 -0.00145 0.00082 -0.00081
Eu20 0.00096 0.00026 -0.00025
Eu21 0.00029 0.00038 0.00068
Eu22 0.00026 0.00079 -0.00047
Eu23 -0.00086 0.00043 -0.00014
Eu24 0.00270 0.00715 0.02668
Eu25 0.00106 0.00125 -0.00074
Eu26 0.00058 -0.00028 0.00001
Eu27 -0.00040 -0.00050 0.00046
Eu28 0.00052 -0.00003 0.00032
Eu29 -0.00035 0.00028 -0.00002
Eu30 -0.00062 0.00003 -0.00014
Yb1 -0.00017 -0.00029 0.00050
Yb2 -0.00035 -0.00142 -0.00027
Yb3 -0.00102 -0.00117 0.00077
Yb4 -0.00079 -0.00068 -0.00088
Yb5 -0.00055 0.00042 -0.00001
Yb6 -0.00032 -0.00017 -0.00046
Yb7 0.00021 -0.00002 0.00040
Yb8 0.00016 0.00005 0.00004
Yb9 -0.00060 0.00062 -0.00011
Yb10 -0.00027 -0.00032 0.00008
Yb11 -0.00041 0.00003 -0.00015
Yb12 -0.00015 0.00022 -0.00020
Yb13 -0.00040 -0.00079 0.00038
Yb14 -0.00042 0.00078 0.00057
Yb15 0.00074 -0.00049 0.00033
Yb16 0.00071 -0.00053 -0.00063
Sm1 -0.00051 0.00010 -0.00008
Sm2 -0.00019 0.00017 0.00053
Sm3 -0.00022 0.00000 0.00035
Sm4 -0.00069 -0.00071 0.00008
Sm5 0.00042 0.00116 -0.00053
Sm6 0.00076 -0.00114 0.00032
Sm7 0.00023 0.00018 -0.00038
Sm8 0.00033 -0.00030 0.00024

Eu25 moved by 0.01500 0.00002 0.00006; energy -541683.894104
Eu1 0.00032 0.00078 0.00011
Eu2 -0.00099 -0.00029 -0.00122
Eu3 0.00054 -0.00021 0.00039
Eu4 0.00124 0.00025 0.00423
Eu5 0.00033 0.00016 0.00039
Eu6 0.00010 0.00007 0.00020
Eu7 0.00087 -0.00025 -0.00009
Eu8 0.00394 0.00261 -0.00423
Eu9 0.00027 0.00018 0.00032
Eu10 -0.00011 0.00001 -0.00017
Eu11 -0.00030 -0.00028 0.00000
Eu12 0.00060 0.00041 -0.00027
Eu13 -0.00002 -0.00003 0.00035
Eu14 0.00056 0.00012 -0.00075
Eu15 0.00003 -0.00059 0.00029
Eu16 -0.00041 -0.00006 -0.00062
Eu17 0.00003 0.00037 -0.00020
Eu18 -0.00015 0.00007 -0.00045
Eu19 -0.00130 0.00037 -0.00024
Eu20 0.00081 0.00020 0.00036
Eu21 0.00047 0.00037 0.00023
Eu22 0.00121 0.00073 0.00304
Eu23 0.00028 -0.00003 -0.00007
Eu24 -0.00021 0.00026 -0.00030
Eu25 -0.02976 0.00076 -0.00072
Eu26 -0.00030 0.00019 -0.00066
Eu27 -0.00032 0.00002 -0.00014
Eu28 0.00007 -0.00010 0.00079
Eu29 -0.00015 0.00041 -0.00009
Eu30 -0.00057 0.00015 0.00004
Yb1 0.00075 -0.00044 0.00022
Yb2 -0.00043 -0.00098 0.00047
Yb3 0.00568 0.00255 -0.00496
Yb4 -0.00028 -0.00018 0.00020
Yb5 -0.00013 -0.00006 0.00019
Yb6 -0.00023 0.00005 0.00004
Yb7 0.00027 0.00070 0.00054
Yb8 0.00005 0.00064 0.00022
Yb9 0.00040 0.00037 -0.00011
Yb10 0.00840 -0.00486 0.00089
Yb11 -0.00044 0.00018 -0.00011
Yb12 -0.00074 -0.00013 0.00001
Yb13 0.00012 -0.00076 0.00027
Yb14 0.00065 0.00059 0.00017
Yb15 0.00804 -0.00461 0.00155
Yb16 0.00037 -0.00075 -0.00023
Sm1 -0.00019 0.00056 -0.00045
Sm2 0.00057 -0.00053 0.00030
Sm3 -0.00040 0.00017 0.00069
Sm4 -0.00093 -0.00072 -0.00014
Sm5 0.00092 0.00099 -0.00094
Sm6 0.00199 0.00004 0.00000
Sm7 -0.00034 0.00041 -0.00020
Sm8 -0.00129 0.00010 0.00085

Eu25 moved by -0.01500 -0.00002 -0.00006; energy -541683.894055
Eu1 0.00024 0.00001 -0.00007
Eu2 -0.00004 -0.00057 0.00037
Eu3 0.00069 -0.00006 -0.00007
Eu4 -0.00050 -0.00038 -0.00451
Eu5 0.00054 0.00024 0.00015
Eu6 0.00047 0.00061 -0.00011
Eu7 0.00010 -0.00014 -0.00018
Eu8 -0.00418 -0.00289 0.00394
Eu9 -0.00129 0.00073 -0.00046
Eu10 -0.00034 -0.00053 0.00023
Eu11 -0.00008 0.00018 0.00019
Eu12 0.00074 -0.00061 -0.00043
Eu13 -0.00007 0.00008 -0.00003
Eu14 -0.00111 0.00091 -0.00024
Eu15 0.00049 -0.00022 0.00002
Eu16 -0.00037 0.00067 0.00038
Eu17 0.00006 0.00044 -0.00024
Eu18 0.00000 -0.00023 0.00004
Eu19 -0.00104 0.00077 -0.00136
Eu20 0.00058 0.00007 -0.00083
Eu21 0.00030 0.00015 0.00026
Eu22 0.00010 0.00011 -0.00420
Eu23 0.00023 0.00014 0.00000
Eu24 -0.00004 0.00004 0.00020
Eu25 0.03150 0.00146 -0.00059
Eu26 0.00078 -0.00031 0.00067
Eu27 -0.00099 -0.00107 0.00028
Eu28 0.00004 -0.00020 0.00039
Eu29 -0.00008 0.00014 0.00010
Eu30 -0.00004 -0.00028 0.00021
Yb1 -0.00089 0.00040 -0.00024
Yb2 -0.00013 -0.00092 -0.00016
Yb3 -0.00777 -0.00544 0.00658
Yb4 -0.00026 0.00027 -0.00007
Yb5 -0.00031 0.00050 -0.00018
Yb6 -0.00033 -0.00023 -0.00012
Yb7 -0.00004 -0.00127 -0.00006
Yb8 0.00077 -0.00003 0.00010
Yb9 0.00042 0.00025 0.00008
Yb10 -0.00890 0.00462 -0.00145
Yb11 -0.00063 0.00004 -0.00019
Yb12 0.00015 0.00068 0.00008
Yb13 -0.00108 -0.00038 0.00035
Yb14 -0.00191 0.00080 0.00121
Yb15 -0.00654 0.00382 -0.00088
Yb16 0.00052 -0.00054 -0.00028
Sm1 -0.00069 -0.00062 0.00019
Sm2 -0.00061 0.00080 0.00063
Sm3 0.00021 -0.00019 -0.00031
Sm4 -0.00078 -0.00065 -0.00006
Sm5 0.00033 0.00102 0.00045
Sm6 -0.00097 -0.00139 0.00087
Sm7 0.00048 -0.00063 -0.00023
Sm8 0.00218 -0.00023 -0.00045

Eu25 moved by 0.00424 0.01439 0.00000; energy -541683.894087
Eu1 0.00044 0.00087 0.00012
Eu2 -0.00061 -0.00040 -0.00071
Eu3 0.00050 -0.00002 0.00035
Eu4 0.00109 -0.00019 0.00252
Eu5 0.00034 0.00012 0.00034
Eu6 -0.00018 0.00042 0.00049
Eu7 0.00007 -0.00001 -0.00014
Eu8 0.00376 0.00194 -0.00366
Eu9 -0.00036 0.00057 0.00011
Eu10 0.00018 0.00041 0.00003
Eu11 -0.00044 -0.00085 -0.00036
Eu12 0.00109 0.00794 0.00097
Eu13 -0.00027 -0.00075 0.00019
Eu14 0.00008 0.00127 -0.00049
Eu15 0.00011 -0.00053 0.00040
Eu16 -0.00020 -0.00033 -0.00054
Eu17 -0.00002 0.00025 -0.00025
Eu18 -0.00014 -0.00024 -0.00036
Eu19 -0.00122 0.00019 -0.00039
Eu20 0.00086 0.00001 0.00025
Eu21 0.00060 0.00060 0.00016
Eu22 0.00073 0.00037 0.00146
Eu23 0.00025 -0.00016 -0.00013
Eu24 0.00017 0.00046 -0.00041
Eu25 -0.00807 -0.02963 -0.00088
Eu26 0.00048 0.00000 0.00001
Eu27 0.00003 -0.00030 0.00007
Eu28 0.00014 -0.00010 0.00049
Eu29 -0.00022 0.00044 0.00011
Eu30 -0.00014 0.00011 0.00041
Yb1 -0.00003 0.00173 -0.00100
Yb2 -0.00048 -0.00110 0.00036
Yb3 0.00449 0.00189 -0.00394
Yb4 -0.00029 -0.00020 -0.00019
Yb5 -0.00036 0.00034 0.00004
Yb6 -0.00022 0.00058 0.00021
Yb7 0.00128 0.01215 0.00333
Yb8 0.00054 -0.00032 0.00024
Yb9 0.00030 0.00031 -0.00005
Yb10 -0.00232 0.00086 -0.00059
Yb11 -0.00037 0.00012 -0.00022
Yb12 -0.00096 -0.00084 0.00011
Yb13 -0.00034 -0.00048 0.00056
Yb14 -0.00082 0.00167 0.00112
Yb15 -0.00080 0.00053 -0.00002
Yb16 0.00025 -0.00028 -0.00010
Sm1 0.00035 0.00038 -0.00044
Sm2 -0.00008 0.00018 0.00045
Sm3 -0.00022 -0.00002 0.00049
Sm4 -0.00074 -0.00064 0.00004
Sm5 0.00050 0.00092 -0.00063
Sm6 0.00108 0.00091 -0.00004
Sm7 0.00022 -0.00097 -0.00021
Sm8 -0.00009 -0.00026 0.00029

Eu25 moved by -0.00424 -0.01439 0.00000; energy -541683.894050
Eu1 0.00014 -0.00006 -0.00007
Eu2 -0.00041 -0.00047 -0.00015
Eu3 0.00075 -0.00024 -0.00003
Eu4 -0.00034 0.00008 -0.00281
Eu5 0.00052 0.00027 0.00019
Eu6 0.00075 0.00025 -0.00040
Eu7 0.00087 -0.00039 -0.00015
Eu8 -0.00399 -0.00221 0.00342
Eu9 -0.00068 0.00031 -0.00026
Eu10 -0.00061 -0.00093 0.00002
Eu11 0.00007 0.00076 0.00057
Eu12 0.00024 -0.00794 -0.00159
Eu13 0.00021 0.00081 0.00014
Eu14 -0.00064 -0.00024 -0.00047
Eu15 0.00041 -0.00026 -0.00008
Eu16 -0.00060 0.00091 0.00029
Eu17 0.00011 0.00055 -0.00019
Eu18 0.00000 0.00009 -0.00004
Eu19 -0.00112 0.00095 -0.00122
Eu20 0.00052 0.00027 -0.00072
Eu21 0.00016 -0.00007 0.00030
Eu22 0.00057 0.00046 -0.00257
Eu23 0.00024 0.00027 0.00005
Eu24 -0.00041 -0.00019 0.00026
Eu25 0.00982 0.03198 -0.00041
Eu26 -0.00001 -0.00013 0.00001
Eu27 -0.00135 -0.00074 0.00007
Eu28 -0.00002 -0.00018 0.00068
Eu29 -0.00002 0.00010 -0.00011
Eu30 -0.00048 -0.00024 -0.00018
Yb1 -0.00009 -0.00185 0.00105
Yb2 -0.00009 -0.00081 -0.00007
Yb3 -0.00657 -0.00472 0.00552
Yb4 -0.00024 0.00029 0.00032
Yb5 -0.00009 0.00010 -0.00004
Yb6 -0.00034 -0.00075 -0.00028
Yb7 -0.00109 -0.01308 -0.00297
Yb8 0.00028 0.00093 0.00008
Yb9 0.00052 0.00032 0.00001
Yb10 0.00206 -0.00126 0.00007
Yb11 -0.00071 0.00010 -0.00009
Yb12 0.00038 0.00142 -0.00003
Yb13 -0.00061 -0.00066 0.00005
Yb14 -0.00043 -0.00030 0.00023
Yb15 0.00209 -0.00118 0.00067
Yb16 0.00064 -0.00102 -0.00041
Sm1 -0.00123 -0.00043 0.00017
Sm2 0.00003 0.00007 0.00048
Sm3 0.00006 0.00000 -0.00007
Sm4 -0.00096 -0.00071 -0.00024
Sm5 0.00074 0.00109 0.00014
Sm6 0.00000 -0.00224 0.00092
Sm7 -0.00009 0.00076 -0.00022
Sm8 0.00095 0.00012 0.00013

Eu25 moved by 0.00122 0.00362 0.01451; energy -541683.894049
Eu1 0.00024 0.00037 0.00001
Eu2 -0.00102 -0.00035 -0.00096
Eu3 0.00074 -0.00023 0.00014
Eu4 0.00372 0.00131 0.01100
Eu5 0.00084 -0.00034 0.00063
Eu6 0.00040 0.00044 0.00018
Eu7 0.00061 -0.00042 0.00044
Eu8 -0.00309 -0.00213 0.00213
Eu9 -0.00039 0.00030 0.00052
Eu10 0.00010 0.00001 -0.00026
Eu11 -0.00046 -0.00072 -0.00054
Eu12 0.00092 0.00357 0.00053
Eu13 0.00012 -0.00023 0.00004
Eu14 -0.00066 0.00128 0.00031
Eu15 0.00049 -0.00053 0.00013
Eu16 -0.00083 -0.00040 -0.00063
Eu17 -0.00011 0.00036 -0.00034
Eu18 -0.00012 0.00016 -0.00027
Eu19 -0.00112 0.00049 -0.00086
Eu20 0.00094 0.00037 -0.00010
Eu21 0.00019 0.00066 0.00103
Eu22 0.00406 0.00157 0.00918
Eu23 0.00012 0.00005 -0.00008
Eu24 -0.00017 0.00024 -0.00005
Eu25 -0.00162 -0.00692 -0.03419
Eu26 0.00000 0.00000 -0.00079
Eu27 -0.00077 -0.00037 0.00000
Eu28 0.00014 -0.00041 0.00058
Eu29 -0.00018 0.00028 0.00001
Eu30 -0.00008 0.00006 0.00069
Yb1 -0.00001 -0.00080 0.00137
Yb2 -0.00004 -0.00083 -0.00061
Yb3 -0.00525 -0.00383 0.00427
Yb4 -0.00027 -0.00012 0.00014
Yb5 -0.00004 0.00016 0.00009
Yb6 -0.00026 0.00008 -0.00006
Yb7 0.00057 0.00605 0.00162
Yb8 0.00053 -0.00007 0.00013
Yb9 0.00045 0.00036 -0.00009
Yb10 0.00097 -0.00082 -0.00036
Yb11 -0.00032 0.00009 -0.00001
Yb12 -0.00039 0.00004 0.00002
Yb13 -0.00061 -0.00041 0.00039
Yb14 -0.00128 0.00127 0.00221
Yb15 0.00129 -0.00046 0.00058
Yb16 0.00049 -0.00022 -0.00013
Sm1 -0.00050 0.00004 0.00000
Sm2 -0.00059 0.00030 0.00067
Sm3 0.00024 0.00025 0.00019
Sm4 -0.00066 -0.00085 0.00011
Sm5 0.00029 0.00115 0.00004
Sm6 0.00107 0.00051 0.00128
Sm7 0.00021 -0.00026 -0.00022
Sm8 0.00105 -0.00016 -0.00015

Eu25 moved by -0.00122 -0.00362 -0.01451; energy -541683.894049
Eu1 0.00034 0.00043 0.00004
Eu2 0.00002 -0.00052 0.00011
Eu3 0.00051 -0.00004 0.00018
Eu4 -0.00288 -0.00142 -0.01106
Eu5 0.00001 0.00073 -0.00009
Eu6 0.00019 0.00023 -0.00010
Eu7 0.00033 0.00004 -0.00070
Eu8 0.00284 0.00185 -0.00236
Eu9 -0.00067 0.00056 -0.00070
Eu10 -0.00054 -0.00053 0.00030
Eu11 0.00010 0.00063 0.00075
Eu12 0.00042 -0.00372 -0.00120
Eu13 -0.00020 0.00028 0.00030
Eu14 0.00015 -0.00029 -0.00133
Eu15 0.00005 -0.00026 0.00020
Eu16 0.00003 0.00100 0.00039
Eu17 0.00020 0.00044 -0.00010
Eu18 -0.00002 -0.00029 -0.00012
Eu19 -0.00123 0.00066 -0.00074
Eu20 0.00043 -0.00009 -0.00037
Eu21 0.00057 -0.00014 -0.00057
Eu22 -0.00286 -0.00077 -0.01052
Eu23 0.00038 0.00006 0.00000
Eu24 -0.00008 0.00004 -0.00009
Eu25 0.00334 0.00910 0.03287
Eu26 0.00046 -0.00012 0.00081
Eu27 -0.00056 -0.00068 0.00014
Eu28 -0.00002 0.00013 0.00059
Eu29 -0.00005 0.00027 -0.00001
Eu30 -0.00053 -0.00020 -0.00045
Yb1 -0.00012 0.00071 -0.00137
Yb2 -0.00053 -0.00107 0.00089
Yb3 0.00321 0.00099 -0.00276
Yb4 -0.00028 0.00021 -0.00001
Yb5 -0.00040 0.00028 -0.00009
Yb6 -0.00030 -0.00025 -0.00001
Yb7 -0.00035 -0.00669 -0.00116
Yb8 0.00030 0.00068 0.00019
Yb9 0.00038 0.00027 0.00005
Yb10 -0.00123 0.00042 -0.00018
Yb11 -0.00074 0.00013 -0.00030
Yb12 -0.00021 0.00051 0.00007
Yb13 -0.00035 -0.00073 0.00022
Yb14 -0.00003 0.00015 -0.00078
Yb15 -0.00001 -0.00020 0.00006
Yb16 0.00040 -0.00107 -0.00038
Sm1 -0.00037 -0.00009 -0.00025
Sm2 0.00054 -0.00005 0.00026
Sm3 -0.00042 -0.00027 0.00022
Sm4 -0.00105 -0.00050 -0.00032
Sm5 0.00096 0.00086 -0.00054
Sm6 0.00006 -0.00182 -0.00039
Sm7 -0.00007 0.00004 -0.00020
Sm8 -0.00019 0.00003 0.00057

Eu26 moved by 0.01500 0.00002 0.00006; energy -541683.894045
Eu1 0.00016 0.00023 0.00028
Eu2 -0.00040 -0.00043 -0.00052
Eu3 0.00067 0.00005 0.00005
Eu4 0.00053 0.00024 0.00004
Eu5 0.00041 0.00006 0.00053
Eu6 0.00023 0.00012 0.00051
Eu7 0.00321 0.00064 0.00049
Eu8 -0.00073 -0.00022 0.00018
Eu9 -0.00039 0.00037 -0.00044
Eu10 -0.00022 0.00003 0.00030
Eu11 -0.00058 -0.00002 -0.00019
Eu12 0.00050 0.00015 0.00041
Eu13 0.00008 -0.00048 -0.00009
Eu14 -0.00002 0.00081 -0.00058
Eu15 -0.00061 0.00001 0.00057
Eu16 -0.00042 0.00033 -0.00063
Eu17 0.00125 0.00019 -0.00016
Eu18 -0.00062 0.00003 -0.00097
Eu19 0.00384 0.00332 -0.00482
Eu20 0.00089 0.00147 -0.00013
Eu21 0.00060 0.00042 -0.00007
Eu22 0.00895 -0.00380 0.00123
Eu23 0.00011 -0.00069 -0.00012
Eu24 -0.00021 0.00026 -0.00046
Eu25 0.00028 0.00150 -0.00095
Eu26 -0.03591 -0.00123 -0.00017
Eu27 0.00090 -0.00084 -0.00058
Eu28 -0.00018 -0.00030 0.00072
Eu29 0.00284 0.00188 0.00141
Eu30 0.00012 -0.00033 -0.00006
Yb1 -0.00011 0.00001 -0.00008
Yb2 -0.00040 -0.00108 0.00021
Yb3 -0.00105 -0.00151 0.00075
Yb4 0.00517 0.00317 -0.00513
Yb5 0.00005 0.00143 0.00011
Yb6 -0.00025 0.00036 0.00000
Yb7 0.00020 -0.00044 0.00029
Yb8 0.00049 0.00018 0.00017
Yb9 0.00972 -0.00481 0.00175
Yb10 0.00068 -0.00010 0.00247
Yb11 0.00073 0.00023 0.00241
Yb12 -0.00019 0.00032 -0.00005
Yb13 -0.00071 -0.00081 0.00034
Yb14 -0.00068 0.00066 0.00061
Yb15 0.00044 -0.00053 0.00034
Yb16 0.00011 -0.00009 -0.00021
Sm1 -0.00039 0.00024 -0.00028
Sm2 -0.00007 0.00014 0.00026
Sm3 0.00030 0.00025 0.00065
Sm4 -0.00091 -0.00047 0.00004
Sm5 0.00034 0.00057 -0.00067
Sm6 0.00119 -0.00065 0.00063
Sm7 -0.00023 -0.00072 -0.00065
Sm8 0.00024 -0.00016 0.00026

Eu26 moved by -0.01500 -0.00002 -0.00006; energy -541683.894029
Eu1 0.00042 0.00057 -0.00022
Eu2 -0.00061 -0.00042 -0.00032
Eu3 0.00059 -0.00032 0.00027
Eu4 0.00024 -0.00036 -0.00029
Eu5 0.00045 0.00032 0.00001
Eu6 0.00034 0.00056 -0.00041
Eu7 -0.00219 -0.00099 -0.00074
Eu8 0.00046 -0.00009 -0.00039
Eu9 -0.00067 0.00052 0.00027
Eu10 -0.00022 -0.00056 -0.00024
Eu11 0.00021 -0.00008 0.00041
Eu12 0.00083 -0.00031 -0.00108
Eu13 -0.00016 0.00054 0.00042
Eu14 -0.00052 0.00020 -0.00042
Eu15 0.00112 -0.00078 -0.00024
Eu16 -0.00037 0.00028 0.00038
Eu17 -0.00115 0.00056 -0.00026
Eu18 0.00049 -0.00017 0.00057
Eu19 -0.00622 -0.00223 0.00328
Eu20 0.00052 -0.00115 -0.00032
Eu21 0.00012 0.00014 0.00053
Eu22 -0.00751 0.00453 -0.00233
Eu23 0.00038 0.00078 0.00003
Eu24 -0.00002 0.00001 0.00032
Eu25 0.00136 0.00068 -0.00034
Eu26 0.03654 0.00111 0.00024
Eu27 -0.00220 -0.00021 0.00073
Eu28 0.00029 0.00000 0.00045
Eu29 -0.00317 -0.00141 -0.00147
Eu30 -0.00073 0.00019 0.00030
Yb1 -0.00002 -0.00008 0.00009
Yb2 -0.00018 -0.00082 0.00008
Yb3 -0.00096 -0.00131 0.00077
Yb4 -0.00563 -0.00304 0.00514
Yb5 -0.00050 -0.00101 -0.00011
Yb6 -0.00031 -0.00053 -0.00007
Yb7 0.00000 -0.00016 0.00016
Yb8 0.00035 0.00041 0.00015
Yb9 -0.00913 0.00559 -0.00184
Yb10 -0.00099 -0.00029 -0.00300
Yb11 -0.00180 0.00000 -0.00272
Yb12 -0.00040 0.00024 0.00013
Yb13 -0.00026 -0.00033 0.00029
Yb14 -0.00058 0.00071 0.00075
Yb15 0.00088 -0.00015 0.00032
Yb16 0.00078 -0.00120 -0.00029
Sm1 -0.00048 -0.00029 0.00001
Sm2 0.00002 0.00013 0.00067
Sm3 -0.00047 -0.00028 -0.00024
Sm4 -0.00079 -0.00088 -0.00024
Sm5 0.00090 0.00143 0.00017
Sm6 -0.00005 -0.00064 0.00025
Sm7 0.00035 0.00048 0.00023
Sm8 0.00060 0.00003 0.00015

Eu26 moved by 0.00424 0.01439 0.00000; energy -541683.894066
Eu1 0.00011 0.00044 -0.00008
Eu2 -0.00060 -0.00039 -0.00061
Eu3 0.00085 -0.00006 -0.00006
Eu4 0.00068 0.00000 -0.00027
Eu5 0.00038 0.00009 0.00042
Eu6 0.00007 0.00024 0.00040
Eu7 0.00223 0.00126 0.00051
Eu8 -0.00014 -0.00055 0.00019
Eu9 -0.00063 0.00028 -0.00027
Eu10 -0.00011 -0.00016 0.00004
Eu11 -0.00024 -0.00072 0.00035
Eu12 0.00070 -0.00022 -0.00027
Eu13 -0.00023 0.00008 0.00009
Eu14 0.00010 0.00058 -0.00057
Eu15 -0.00012 -0.00059 0.00044
Eu16 -0.00038 0.00005 -0.00034
Eu17 0.00032 0.00104 -0.00044
Eu18 0.00001 0.00002 -0.00031
Eu19 0.00295 0.00342 -0.00446
Eu20 0.00168 0.00881 0.00125
Eu21 0.00079 0.00092 0.00027
Eu22 -0.00223 0.00149 -0.00092
Eu23 -0.00046 -0.00121 0.00034
Eu24 0.00008 0.00058 -0.00007
Eu25 0.00093 0.00120 -0.00068
Eu26 -0.01106 -0.02978 0.00009
Eu27 -0.00071 0.00000 0.00072
Eu28 -0.00007 -0.00042 0.00036
Eu29 0.00235 0.00220 0.00114
Eu30 -0.00035 0.00009 -0.00002
Yb1 -0.00010 -0.00001 -0.00004
Yb2 -0.00047 -0.00075 0.00038
Yb3 -0.00102 -0.00161 0.00061
Yb4 0.00418 0.00275 -0.00413
Yb5 0.00107 0.01037 0.00174
Yb6 -0.00023 0.00069 0.00008
Yb7 -0.00016 -0.00035 0.00029
Yb8 0.00047 0.00053 0.00031
Yb9 -0.00127 0.00130 -0.00026
Yb10 0.00020 0.00025 0.00088
Yb11 0.00023 0.00077 0.00213
Yb12 -0.00033 0.00011 0.00007
Yb13 -0.00075 -0.00132 0.00016
Yb14 -0.00056 0.00079 0.00083
Yb15 0.00048 -0.00031 0.00050
Yb16 0.00077 -0.00133 -0.00023
Sm1 0.00015 0.00016 -0.00068
Sm2 -0.00026 0.00033 0.00057
Sm3 0.00011 -0.00001 0.00021
Sm4 -0.00057 0.00012 0.00011
Sm5 0.00020 -0.00006 -0.00098
Sm6 0.00110 0.00021 0.00006
Sm7 -0.00026 -0.00114 -0.00049
Sm8 0.00006 -0.00027 0.00066

Eu26 moved by -0.00424 -0.01439 0.00000; energy -541683.894076
Eu1 0.00046 0.00037 0.00013
Eu2 -0.00041 -0.00047 -0.00023
Eu3 0.00040 -0.00020 0.00037
Eu4 0.00009 -0.00011 0.00003
Eu5 0.00048 0.00030 0.00012
Eu6 0.00050 0.00043 -0.00029
Eu7 -0.00126 -0.00163 -0.00078
Eu8 -0.00014 0.00024 -0.00040
Eu9 -0.00043 0.00061 0.00012
Eu10 -0.00033 -0.00036 0.00002
Eu11 -0.00013 0.00062 -0.00014
Eu12 0.00062 0.00003 -0.00040
Eu13 0.00015 -0.00001 0.00024
Eu14 -0.00064 0.00043 -0.00044
Eu15 0.00064 -0.00020 -0.00013
Eu16 -0.00042 0.00054 0.00009
Eu17 -0.00023 -0.00023 -0.00003
Eu18 -0.00015 -0.00016 -0.00009
Eu19 -0.00534 -0.00230 0.00290
Eu20 -0.00033 -0.00873 -0.00175
Eu21 -0.00005 -0.00036 0.00019
Eu22 0.00350 -0.00064 -0.00023
Eu23 0.00096 0.00130 -0.00042
Eu24 -0.00033 -0.00030 -0.00005
Eu25 0.00075 0.00097 -0.00059
Eu26 0.01157 0.02958 -0.00006
Eu27 -0.00058 -0.00109 -0.00061
Eu28 0.00018 0.00012 0.00081
Eu29 -0.00267 -0.00168 -0.00118
Eu30 -0.00026 -0.00022 0.00026
Yb1 -0.00002 -0.00006 0.00004
Yb2 -0.00010 -0.00115 -0.00009
Yb3 -0.00099 -0.00122 0.00091
Yb4 -0.00466 -0.00265 0.00420
Yb5 -0.00149 -0.00962 -0.00166
Yb6 -0.00033 -0.00085 -0.00015
Yb7 0.00036 -0.00026 0.00017
Yb8 0.00036 0.00006 0.00001
Yb9 0.00212 -0.00069 0.00024
Yb10 -0.00050 -0.00062 -0.00143
Yb11 -0.00129 -0.00055 -0.00242
Yb12 -0.00027 0.00045 0.00000
Yb13 -0.00021 0.00017 0.00044
Yb14 -0.00069 0.00059 0.00054
Yb15 0.00084 -0.00038 0.00016
Yb16 0.00013 0.00003 -0.00027
Sm1 -0.00101 -0.00021 0.00042
Sm2 0.00021 -0.00006 0.00038
Sm3 -0.00029 0.00000 0.00019
Sm4 -0.00113 -0.00147 -0.00031
Sm5 0.00106 0.00207 0.00050
Sm6 0.00005 -0.00153 0.00087
Sm7 0.00038 0.00090 0.00005
Sm8 0.00078 0.00013 -0.00024

Eu26 moved by 0.00122 0.00362 0.01451; energy -541683.894057
Eu1 0.00040 0.00026 -0.00029
Eu2 -0.00083 -0.00036 -0.00046
Eu3 0.00073 -0.00030 0.00003
Eu4 0.00054 0.00004 -0.00005
Eu5 0.00061 0.00005 0.00039
Eu6 0.00053 0.00039 -0.00073
Eu7 0.00156 0.00067 0.00096
Eu8 0.00020 0.00008 -0.00019
Eu9 -0.00096 0.00040 0.00003
Eu10 -0.00024 -0.00046 0.00023
Eu11 -0.00021 -0.00031 0.00021
Eu12 0.00109 0.00003 -0.00041
Eu13 -0.00052 0.00011 0.00001
Eu14 -0.00036 0.00034 -0.00055
Eu15 0.00079 -0.00012 -0.00001
Eu16 -0.00049 0.00028 0.00013
Eu17 0.00023 0.00009 0.00115
Eu18 -0.00087 0.00010 -0.00071
Eu19 -0.00451 -0.00136 0.00193
Eu20 0.00111 0.00393 0.00039
Eu21 0.00055 0.00062 0.00088
Eu22 0.00167 -0.00042 -0.00058
Eu23 0.00023 -0.00022 0.00017
Eu24 -0.00016 0.00015 -0.00004
Eu25 0.00021 0.00131 -0.00145
Eu26 -0.00304 -0.00745 -0.02843
Eu27 -0.00122 0.00000 0.00187
Eu28 0.00024 -0.00046 0.00092
Eu29 0.00153 0.00139 0.00124
Eu30 -0.00043 -0.00007 -0.00012
Yb1 -0.00009 0.00006 0.00000
Yb2 -0.00040 -0.00069 0.00027
Yb3 -0.00090 -0.00172 0.00108
Yb4 -0.00436 -0.00204 0.00347
Yb5 0.00025 0.00483 0.00101
Yb6 -0.00019 0.00003 -0.00025
Yb7 0.00032 -0.00035 0.00029
Yb8 0.00047 0.00055 0.00024
Yb9 0.00191 -0.00020 0.00037
Yb10 0.00283 0.00097 0.00906
Yb11 0.00192 0.00115 0.00844
Yb12 -0.00037 0.00014 0.00012
Yb13 -0.00060 -0.00073 0.00018
Yb14 -0.00086 0.00094 0.00092
Yb15 0.00088 -0.00032 0.00025
Yb16 0.00057 -0.00084 -0.00035
Sm1 -0.00061 -0.00007 -0.00019
Sm2 -0.00022 0.00042 0.00068
Sm3 0.00064 -0.00003 0.00016
Sm4 -0.00064 -0.00038 -0.00004
Sm5 0.00025 0.00032 -0.00131
Sm6 0.00033 0.00003 0.00092
Sm7 -0.00028 -0.00095 -0.00106
Sm8 0.00065 0.00011 -0.00081

Eu26 moved by -0.00122 -0.00362 -0.01451; energy -541683.894117
Eu1 0.00018 0.00054 0.00034
Eu2 -0.00018 -0.00050 -0.00039
Eu3 0.00052 0.00004 0.00027
Eu4 0.00022 -0.00015 -0.00020
Eu5 0.00024 0.00034 0.00015
Eu6 0.00004 0.00029 0.00084
Eu7 -0.00065 -0.00106 -0.00127
Eu8 -0.00048 -0.00039 -0.00003
Eu9 -0.00012 0.00048 -0.00019
Eu10 -0.00019 -0.00008 -0.00016
Eu11 -0.00016 0.00021 -0.00002
Eu12 0.00024 -0.00021 -0.00028
Eu13 0.00044 -0.00004 0.00032
Eu14 -0.00018 0.00067 -0.00045
Eu15 -0.00026 -0.00065 0.00033
Eu16 -0.00028 0.00034 -0.00036
Eu17 -0.00014 0.00069 -0.00159
Eu18 0.00073 -0.00024 0.00033
Eu19 0.00217 0.00249 -0.00354
Eu20 0.00025 -0.00366 -0.00085
Eu21 0.00021 -0.00010 -0.00043
Eu22 -0.00042 0.00128 -0.00055
Eu23 0.00026 0.00032 -0.00027
Eu24 -0.00009 0.00010 -0.00009
Eu25 0.00146 0.00087 0.00016
Eu26 0.00352 0.00731 0.02845
Eu27 -0.00012 -0.00103 -0.00169
Eu28 -0.00013 0.00017 0.00024
Eu29 -0.00179 -0.00087 -0.00123
Eu30 -0.00019 -0.00007 0.00036
Yb1 -0.00003 -0.00013 0.00001
Yb2 -0.00018 -0.00121 0.00002
Yb3 -0.00111 -0.00110 0.00045
Yb4 0.00387 0.00215 -0.00336
Yb5 -0.00069 -0.00435 -0.00101
Yb6 -0.00037 -0.00020 0.00017
Yb7 -0.00011 -0.00026 0.00016
Yb8 0.00036 0.00005 0.00008
Yb9 -0.00105 0.00080 -0.00040
Yb10 -0.00304 -0.00131 -0.00931
Yb11 -0.00308 -0.00097 -0.00902
Yb12 -0.00023 0.00041 -0.00004
Yb13 -0.00036 -0.00042 0.00043
Yb14 -0.00039 0.00043 0.00043
Yb15 0.00044 -0.00036 0.00040
Yb16 0.00033 -0.00044 -0.00016
Sm1 -0.00026 0.00002 -0.00008
Sm2 0.00016 -0.00014 0.00027
Sm3 -0.00082 0.00001 0.00024
Sm4 -0.00107 -0.00095 -0.00014
Sm5 0.00101 0.00168 0.00083
Sm6 0.00081 -0.00132 -0.00003
Sm7 0.00040 0.00071 0.00062
Sm8 0.00020 -0.00024 0.00120

Eu27 moved by 0.01500 0.00002 0.00006; energy -541683.893992
Eu1 0.00032 0.00046 0.00018
Eu2 -0.00088 -0.00024 -0.00027
Eu3 0.00087 -0.00027 -0.00014
Eu4 0.00052 0.00001 0.00008
Eu5 0.00038 0.00024 0.00019
Eu6 0.00056 0.00061 0.00056
Eu7 -0.00066 -0.00014 0.00032
Eu8 0.00069 -0.00043 0.00037
Eu9 0.00347 0.00350 -0.00450
Eu10 0.00084 -0.00128 -0.00109
Eu11 -0.00016 -0.00020 0.00028
Eu12 0.00107 0.00028 -0.00005
Eu13 0.00631 -0.00355 0.00199
Eu14 -0.00019 0.00069 -0.00037
Eu15 0.00012 -0.00035 0.00055
Eu16 -0.00034 0.00035 -0.00050
Eu17 -0.00004 0.00020 0.00001
Eu18 -0.00030 -0.00021 -0.00047
Eu19 -0.00089 0.00125 -0.00070
Eu20 0.00069 -0.00008 -0.00004
Eu21 0.00050 0.00055 0.00030
Eu22 0.00106 -0.00003 -0.00083
Eu23 0.00031 -0.00017 0.00012
Eu24 -0.00069 0.00090 -0.00050
Eu25 0.00118 0.00170 -0.00092
Eu26 0.00178 -0.00058 -0.00054
Eu27 -0.03439 -0.00078 0.00097
Eu28 0.00001 -0.00020 0.00032
Eu29 -0.00030 0.00016 -0.00020
Eu30 -0.00037 -0.00003 -0.00002
Yb1 -0.00006 -0.00017 0.00012
Yb2 -0.00031 -0.00097 0.00001
Yb3 -0.00103 -0.00161 0.00108
Yb4 -0.00019 -0.00001 -0.00035
Yb5 0.00530 0.00356 -0.00506
Yb6 0.00012 0.00050 -0.00038
Yb7 -0.00004 -0.00001 0.00009
Yb8 0.00066 0.00138 0.00023
Yb9 0.00143 0.00081 0.00294
Yb10 0.00942 -0.00548 0.00160
Yb11 -0.00065 0.00005 -0.00052
Yb12 0.00000 0.00003 0.00003
Yb13 -0.00056 -0.00100 0.00038
Yb14 -0.00110 0.00064 0.00019
Yb15 0.00066 -0.00058 0.00035
Yb16 0.00094 -0.00059 -0.00013
Sm1 -0.00022 0.00021 -0.00001
Sm2 0.00004 0.00037 0.00365
Sm3 0.00012 -0.00021 0.00024
Sm4 -0.00095 -0.00044 -0.00001
Sm5 0.00058 0.00048 -0.00015
Sm6 0.00007 -0.00031 0.00033
Sm7 0.00269 0.00088 0.00014
Sm8 0.00159 0.00004 0.00011

Eu27 moved by -0.01500 -0.00002 -0.00006; energy -541683.894116
Eu1 0.00025 0.00035 -0.00013
Eu2 -0.00014 -0.00061 -0.00058
Eu3 0.00038 0.00002 0.00045
Eu4 0.00025 -0.00013 -0.00032
Eu5 0.00047 0.00014 0.00033
Eu6 0.00003 0.00007 -0.00047
Eu7 0.00155 -0.00024 -0.00060
Eu8 -0.00101 0.00009 -0.00060
Eu9 -0.00457 -0.00267 0.00440
Eu10 -0.00123 0.00076 0.00114
Eu11 -0.00022 0.00009 -0.00007
Eu12 0.00027 -0.00047 -0.00061
Eu13 -0.00653 0.00371 -0.00170
Eu14 -0.00034 0.00031 -0.00063
Eu15 0.00041 -0.00043 -0.00025
Eu16 -0.00047 0.00025 0.00027
Eu17 0.00013 0.00059 -0.00045
Eu18 0.00016 0.00008 0.00004
Eu19 -0.00145 -0.00005 -0.00089
Eu20 0.00069 0.00036 -0.00043
Eu21 0.00026 0.00000 0.00016
Eu22 0.00022 0.00087 -0.00030
Eu23 0.00020 0.00027 -0.00020
Eu24 0.00045 -0.00063 0.00036
Eu25 0.00050 0.00048 -0.00036
Eu26 -0.00132 0.00048 0.00056
Eu27 0.03314 -0.00025 -0.00081
Eu28 0.00010 -0.00011 0.00085
Eu29 0.00006 0.00038 0.00020
Eu30 -0.00026 -0.00010 0.00025
Yb1 -0.00006 0.00010 -0.00011
Yb2 -0.00026 -0.00094 0.00028
Yb3 -0.00099 -0.00120 0.00044
Yb4 -0.00034 0.00009 0.00048
Yb5 -0.00568 -0.00305 0.00494
Yb6 -0.00067 -0.00066 0.00032
Yb7 0.00024 -0.00062 0.00036
Yb8 0.00015 -0.00082 0.00006
Yb9 -0.00060 -0.00018 -0.00296
Yb10 -0.00953 0.00495 -0.00205
Yb11 -0.00042 0.00016 0.00022
Yb12 -0.00061 0.00052 0.00005
Yb13 -0.00041 -0.00016 0.00023
Yb14 -0.00016 0.00074 0.00117
Yb15 0.00067 -0.00008 0.00030
Yb16 -0.00003 -0.00071 -0.00037
Sm1 -0.00064 -0.00025 -0.00026
Sm2 -0.00011 -0.00016 -0.00272
Sm3 -0.00028 0.00017 0.00016
Sm4 -0.00076 -0.00091 -0.00019
Sm5 0.00067 0.00152 -0.00033
Sm6 0.00108 -0.00098 0.00053
Sm7 -0.00252 -0.00106 -0.00051
Sm8 -0.00074 -0.00015 0.00033

Eu27 moved by 0.00424 0.01439 0.00000; energy -541683.894039
Eu1 0.00045 0.00065 0.00008
Eu2 -0.00033 -0.00031 -0.00066
Eu3 0.00064 -0.00012 0.00025
Eu4 0.00033 0.00019 0.00000
Eu5 0.00031 0.00016 0.00010
Eu6 0.00043 0.00015 0.00023
Eu7 0.00034 -0.00062 -0.00004
Eu8 0.00008 -0.00003 -0.00007
Eu9 0.00350 0.00336 -0.00384
Eu10 -0.00043 0.00083 0.00036
Eu11 -0.00036 -0.00017 0.00008
Eu12 0.00089 -0.00027 0.00052
Eu13 -0.00156 0.00083 -0.00011
Eu14 0.00001 0.00110 -0.00037
Eu15 0.00020 -0.00063 0.00040
Eu16 -0.00071 -0.00007 -0.00047
Eu17 -0.00009 0.00032 0.00009
Eu18 -0.00018 -0.00001 -0.00029
Eu19 0.00005 0.00886 0.00104
Eu20 0.00051 0.00049 0.00002
Eu21 0.00052 0.00044 0.00005
Eu22 0.00041 0.00071 -0.00075
Eu23 0.00002 0.00004 0.00026
Eu24 -0.00015 0.00058 -0.00027
Eu25 0.00145 0.00133 -0.00063
Eu26 0.00037 0.00044 0.00024
Eu27 -0.01042 -0.03134 0.00019
Eu28 -0.00019 -0.00110 0.00002
Eu29 -0.00020 -0.00004 -0.00058
Eu30 -0.00039 -0.00013 0.00012
Yb1 -0.00026 0.00039 0.00022
Yb2 -0.00022 -0.00116 0.00012
Yb3 -0.00123 -0.00132 0.00076
Yb4 -0.00037 -0.00012 0.00010
Yb5 0.00452 0.00314 -0.00448
Yb6 0.00037 0.00019 -0.00014
Yb7 0.00018 -0.00081 0.00011
Yb8 0.00131 0.01178 0.00212
Yb9 0.00115 0.00103 0.00179
Yb10 -0.00293 0.00103 -0.00082
Yb11 -0.00057 0.00019 -0.00011
Yb12 -0.00022 0.00028 0.00011
Yb13 -0.00091 -0.00156 0.00039
Yb14 -0.00063 0.00053 0.00065
Yb15 0.00057 -0.00108 0.00025
Yb16 0.00106 -0.00057 0.00020
Sm1 0.00011 0.00112 0.00015
Sm2 0.00009 -0.00007 0.00229
Sm3 -0.00003 0.00004 0.00030
Sm4 -0.00056 -0.00037 -0.00056
Sm5 0.00047 0.00117 -0.00037
Sm6 0.00046 -0.00136 0.00040
Sm7 0.00173 0.00215 0.00015
Sm8 0.00032 -0.00026 0.00041

Eu27 moved by -0.00424 -0.01439 0.00000; energy -541683.894092
Eu1 0.00013 0.00015 -0.00004
Eu2 -0.00068 -0.00056 -0.00019
Eu3 0.00061 -0.00013 0.00006
Eu4 0.00042 -0.00031 -0.00025
Eu5 0.00054 0.00024 0.00043
Eu6 0.00015 0.00052 -0.00015
Eu7 0.00061 0.00024 -0.00023
Eu8 -0.00039 -0.00026 -0.00014
Eu9 -0.00461 -0.00249 0.00371
Eu10 -0.00001 -0.00139 -0.00034
Eu11 -0.00001 0.00005 0.00012
Eu12 0.00046 0.00009 -0.00117
Eu13 0.00150 -0.00078 0.00045
Eu14 -0.00056 -0.00010 -0.00063
Eu15 0.00032 -0.00015 -0.00009
Eu16 -0.00011 0.00068 0.00023
Eu17 0.00017 0.00047 -0.00054
Eu18 0.00004 -0.00013 -0.00012
Eu19 -0.00242 -0.00792 -0.00268
Eu20 0.00087 -0.00021 -0.00049
Eu21 0.00023 0.00009 0.00040
Eu22 0.00088 0.00012 -0.00037
Eu23 0.00049 0.00006 -0.00033
Eu24 -0.00010 -0.00031 0.00016
Eu25 0.00022 0.00084 -0.00065
Eu26 0.00009 -0.00053 -0.00020
Eu27 0.00909 0.03025 -0.00002
Eu28 0.00030 0.00078 0.00114
Eu29 -0.00003 0.00059 0.00059
Eu30 -0.00024 0.00000 0.00012
Yb1 0.00012 -0.00045 -0.00022
Yb2 -0.00034 -0.00074 0.00017
Yb3 -0.00078 -0.00150 0.00076
Yb4 -0.00017 0.00020 0.00004
Yb5 -0.00489 -0.00266 0.00441
Yb6 -0.00093 -0.00035 0.00008
Yb7 0.00004 0.00018 0.00034
Yb8 -0.00047 -0.01086 -0.00176
Yb9 -0.00031 -0.00039 -0.00180
Yb10 0.00261 -0.00139 0.00029
Yb11 -0.00050 0.00003 -0.00019
Yb12 -0.00038 0.00028 -0.00002
Yb13 -0.00006 0.00039 0.00023
Yb14 -0.00062 0.00084 0.00072
Yb15 0.00075 0.00041 0.00040
Yb16 -0.00016 -0.00067 -0.00074
Sm1 -0.00098 -0.00115 -0.00043
Sm2 -0.00013 0.00034 -0.00138
Sm3 -0.00013 -0.00007 0.00010
Sm4 -0.00115 -0.00098 0.00034
Sm5 0.00079 0.00083 -0.00010
Sm6 0.00068 0.00005 0.00046
Sm7 -0.00157 -0.00237 -0.00056
Sm8 0.00056 0.00012 0.00006

Eu27 moved by 0.00122 0.00362 0.01451; energy -541683.894055
Eu1 0.00067 0.00022 -0.00005
Eu2 -0.00061 -0.00044 -0.00041
Eu3 0.00041 -0.00012 0.00022
Eu4 0.00056 0.00015 -0.00023
Eu5 0.00054 -0.00027 0.00047
Eu6 0.00092 0.00055 0.00018
Eu7 0.00094 -0.00018 -0.00032
Eu8 -0.00003 -0.00047 0.00035
Eu9 -0.00397 -0.00156 0.00283
Eu10 -0.00172 0.00136 0.00157
Eu11 -0.00003 -0.00025 0.00023
Eu12 0.00130 0.00036 -0.00058
Eu13 0.00077 -0.00031 0.00041
Eu14 -0.00008 0.00053 -0.00046
Eu15 0.00054 -0.00034 0.00022
Eu16 -0.00074 0.00009 0.00006
Eu17 0.00032 0.00042 -0.00130
Eu18 -0.00036 0.00023 -0.00011
Eu19 -0.00087 0.00403 0.00020
Eu20 0.00069 0.00038 -0.00031
Eu21 0.00044 0.00023 0.00029
Eu22 0.00040 0.00044 -0.00068
Eu23 0.00035 -0.00006 -0.00013
Eu24 -0.00057 0.00044 -0.00053
Eu25 0.00080 0.00121 -0.00071
Eu26 -0.00033 0.00091 0.00165
Eu27 -0.00243 -0.00843 -0.03085
Eu28 -0.00046 -0.00061 -0.00050
Eu29 -0.00030 -0.00013 -0.00049
Eu30 -0.00054 -0.00004 0.00016
Yb1 0.00003 0.00029 0.00018
Yb2 -0.00041 -0.00091 0.00007
Yb3 -0.00082 -0.00150 0.00091
Yb4 -0.00067 0.00000 0.00044
Yb5 -0.00389 -0.00222 0.00350
Yb6 -0.00045 0.00002 0.00006
Yb7 0.00029 -0.00054 0.00005
Yb8 0.00087 0.00526 0.00112
Yb9 0.00316 0.00149 0.00928
Yb10 0.00097 -0.00102 -0.00024
Yb11 -0.00063 0.00019 0.00001
Yb12 -0.00030 0.00020 -0.00002
Yb13 -0.00066 -0.00051 0.00031
Yb14 -0.00098 0.00077 0.00027
Yb15 0.00069 -0.00046 0.00016
Yb16 0.00036 -0.00004 0.00037
Sm1 -0.00021 0.00033 -0.00028
Sm2 0.00383 0.00030 0.01121
Sm3 0.00000 0.00000 -0.00052
Sm4 -0.00117 -0.00100 0.00008
Sm5 0.00095 0.00088 0.00016
Sm6 0.00068 -0.00082 0.00061
Sm7 0.00120 0.00089 0.00069
Sm8 0.00048 -0.00003 0.00041

Eu27 moved by -0.00122 -0.00362 -0.01451; energy -541683.894079
Eu1 -0.00007 0.00058 0.00011
Eu2 -0.00042 -0.00041 -0.00044
Eu3 0.00085 -0.00013 0.00009
Eu4 0.00021 -0.00027 -0.00001
Eu5 0.00031 0.00065 0.00004
Eu6 -0.00032 0.00012 -0.00010
Eu7 -0.00001 -0.00020 0.00004
Eu8 -0.00026 0.00019 -0.00055
Eu9 0.00291 0.00244 -0.00301
Eu10 0.00125 -0.00186 -0.00152
Eu11 -0.00035 0.00014 -0.00002
Eu12 0.00004 -0.00053 -0.00010
Eu13 -0.00081 0.00035 -0.00008
Eu14 -0.00046 0.00047 -0.00053
Eu15 -0.00003 -0.00043 0.00010
Eu16 -0.00009 0.00052 -0.00031
Eu17 -0.00022 0.00036 0.00088
Eu18 0.00022 -0.00036 -0.00031
Eu19 -0.00148 -0.00289 -0.00179
Eu20 0.00069 -0.00010 -0.00015
Eu21 0.00031 0.00031 0.00017
Eu22 0.00088 0.00041 -0.00044
Eu23 0.00016 0.00016 0.00004
Eu24 0.00031 -0.00018 0.00040
Eu25 0.00089 0.00097 -0.00057
Eu26 0.00085 -0.00105 -0.00168
Eu27 0.00117 0.00743 0.03120
Eu28 0.00056 0.00029 0.00165
Eu29 0.00007 0.00069 0.00050
Eu30 -0.00010 -0.00010 0.00007
Yb1 -0.00016 -0.00036 -0.00017
Yb2 -0.00016 -0.00100 0.00022
Yb3 -0.00118 -0.00132 0.00062
Yb4 0.00015 0.00007 -0.00031
Yb5 0.00347 0.00270 -0.00351
Yb6 -0.00012 -0.00019 -0.00013
Yb7 -0.00007 -0.00009 0.00040
Yb8 -0.00004 -0.00465 -0.00083
Yb9 -0.00243 -0.00089 -0.00957
Yb10 -0.00132 0.00067 -0.00028
Yb11 -0.00045 0.00003 -0.00033
Yb12 -0.00030 0.00036 0.00010
Yb13 -0.00031 -0.00064 0.00030
Yb14 -0.00030 0.00061 0.00108
Yb15 0.00063 -0.00021 0.00049
Yb16 0.00053 -0.00123 -0.00089
Sm1 -0.00066 -0.00036 -0.00002
Sm2 -0.00377 -0.00006 -0.01000
Sm3 -0.00015 -0.00003 0.00093
Sm4 -0.00055 -0.00035 -0.00028
Sm5 0.00033 0.00111 -0.00065
Sm6 0.00047 -0.00049 0.00026
Sm7 -0.00112 -0.00116 -0.00115
Sm8 0.00038 -0.00011 0.00003

Eu28 moved by 0.01500 0.00002 0.00006; energy -541683.894082
Eu1 -0.00005 0.00071 0.00042
Eu2 -0.00058 0.00068 -0.00047
Eu3 0.00186 0.00018 0.00101
Eu4 -0.00013 0.00023 -0.00016
Eu5 0.00109 -0.00012 -0.00012
Eu6 0.00826 -0.00449 0.00147
Eu7 0.00051 -0.00005 0.00010
Eu8 -0.00012 -0.00028 -0.00039
Eu9 -0.00073 0.00055 -0.00011
Eu10 0.00256 0.00069 0.00086
Eu11 -0.00010 0.00012 0.00017
Eu12 0.00084 -0.00062 -0.00060
Eu13 0.00002 0.00027 0.00063
Eu14 -0.00035 0.00051 -0.00030
Eu15 0.00035 -0.00038 0.00025
Eu16 -0.00026 0.00063 -0.00019
Eu17 0.00098 0.00056 0.00250
Eu18 0.00405 0.00312 -0.00442
Eu19 -0.00123 0.00094 -0.00103
Eu20 0.00081 0.00016 -0.00038
Eu21 0.00051 -0.00013 0.00037
Eu22 0.00057 0.00028 -0.00049
Eu23 0.00007 0.00036 0.00035
Eu24 0.00000 0.00007 -0.00052
Eu25 0.00085 0.00116 -0.00058
Eu26 0.00000 -0.00012 0.00024
Eu27 -0.00070 -0.00077 -0.00039
Eu28 -0.03013 0.00002 0.00164
Eu29 -0.00003 0.00002 0.00014
Eu30 -0.00053 -0.00020 0.00015
Yb1 0.00686 -0.00381 0.00120
Yb2 -0.00005 -0.00117 -0.00008
Yb3 -0.00104 -0.00124 0.00078
Yb4 -0.00061 0.00039 -0.00027
Yb5 -0.00015 0.00021 -0.00018
Yb6 -0.00002 -0.00030 -0.00052
Yb7 -0.00029 -0.00023 -0.00032
Yb8 0.00145 0.00062 0.00363
Yb9 0.00037 0.00027 0.00007
Yb10 -0.00022 -0.00045 -0.00046
Yb11 0.00023 0.00018 -0.00035
Yb12 -0.00036 0.00031 0.00035
Yb13 -0.00059 -0.00056 0.00040
Yb14 -0.00058 0.00078 0.00081
Yb15 0.00114 -0.00061 0.00058
Yb16 0.00042 -0.00066 -0.00042
Sm1 0.00420 0.00366 -0.00586
Sm2 -0.00096 0.00072 0.00107
Sm3 0.00000 -0.00035 0.00022
Sm4 -0.00103 -0.00056 -0.00020
Sm5 0.00033 0.00146 -0.00022
Sm6 0.00031 -0.00093 0.00074
Sm7 0.00138 -0.00176 -0.00152
Sm8 0.00071 -0.00014 0.00037

Eu28 moved by -0.01500 -0.00002 -0.00006; energy -541683.894082
Eu1 0.00064 0.00007 -0.00039
Eu2 -0.00045 -0.00158 -0.00040
Eu3 -0.00059 -0.00039 -0.00066
Eu4 0.00091 -0.00035 -0.00011
Eu5 -0.00022 0.00050 0.00065
Eu6 -0.00753 0.00507 -0.00133
Eu7 0.00044 -0.00032 -0.00038
Eu8 -0.00016 -0.00003 0.00018
Eu9 -0.00033 0.00034 -0.00005
Eu10 -0.00304 -0.00124 -0.00082
Eu11 -0.00027 -0.00023 0.00003
Eu12 0.00049 0.00045 -0.00009
Eu13 -0.00009 -0.00021 -0.00031
Eu14 -0.00019 0.00050 -0.00070
Eu15 0.00018 -0.00042 0.00005
Eu16 -0.00051 -0.00002 -0.00004
Eu17 -0.00090 0.00023 -0.00295
Eu18 -0.00423 -0.00330 0.00407
Eu19 -0.00110 0.00019 -0.00057
Eu20 0.00056 0.00012 -0.00010
Eu21 0.00025 0.00065 0.00010
Eu22 0.00072 0.00055 -0.00065
Eu23 0.00043 -0.00025 -0.00042
Eu24 -0.00025 0.00021 0.00041
Eu25 0.00083 0.00100 -0.00070
Eu26 0.00047 0.00000 -0.00022
Eu27 -0.00060 -0.00028 0.00055
Eu28 0.03019 -0.00033 -0.00049
Eu29 -0.00019 0.00053 -0.00015
Eu30 -0.00007 0.00008 0.00009
Yb1 -0.00716 0.00385 -0.00123
Yb2 -0.00053 -0.00072 0.00037
Yb3 -0.00096 -0.00160 0.00073
Yb4 0.00006 -0.00030 0.00040
Yb5 -0.00028 0.00023 0.00018
Yb6 -0.00055 0.00013 0.00046
Yb7 0.00051 -0.00038 0.00080
Yb8 -0.00060 -0.00001 -0.00329
Yb9 0.00046 0.00036 -0.00011
Yb10 -0.00007 0.00008 -0.00008
Yb11 -0.00131 0.00005 0.00004
Yb12 -0.00024 0.00024 -0.00027
Yb13 -0.00038 -0.00059 0.00022
Yb14 -0.00066 0.00061 0.00055
Yb15 0.00017 -0.00011 0.00010
Yb16 0.00049 -0.00063 -0.00009
Sm1 -0.00501 -0.00363 0.00551
Sm2 0.00091 -0.00045 -0.00013
Sm3 -0.00016 0.00034 0.00017
Sm4 -0.00068 -0.00081 -0.00001
Sm5 0.00091 0.00055 -0.00026
Sm6 0.00083 -0.00034 0.00014
Sm7 -0.00132 0.00153 0.00110
Sm8 0.00012 0.00000 0.00005

Eu28 moved by 0.00424 0.01439 0.00000; energy -541683.894123
Eu1 0.00055 0.00010 0.00054
Eu2 0.00037 0.00878 0.00146
Eu3 0.00122 0.00033 0.00058
Eu4 0.00049 -0.00107 0.00019
Eu5 0.00036 0.00078 0.00030
Eu6 -0.00183 0.00091 -0.00024
Eu7 0.00042 -0.00014 -0.00012
Eu8 -0.00012 -0.00026 -0.00013
Eu9 -0.00012 0.00115 -0.00016
Eu10 0.00223 0.00093 0.00072
Eu11 -0.00007 0.00020 -0.00001
Eu12 0.00034 0.00000 -0.00054
Eu13 0.00020 0.00015 0.00050
Eu14 -0.00046 0.00058 -0.00047
Eu15 0.00006 -0.00014 0.00001
Eu16 -0.00005 0.00048 -0.00014
Eu17 0.00061 0.00053 0.00132
Eu18 0.00396 0.00203 -0.00428
Eu19 -0.00108 0.00100 -0.00104
Eu20 0.00071 0.00014 -0.00011
Eu21 0.00023 0.00024 0.00013
Eu22 0.00043 0.00021 -0.00022
Eu23 0.00042 -0.00002 0.00025
Eu24 -0.00019 -0.00017 -0.00021
Eu25 0.00088 0.00113 -0.00090
Eu26 0.00002 -0.00031 -0.00017
Eu27 -0.00072 -0.00151 -0.00025
Eu28 -0.00828 -0.02865 0.00142
Eu29 -0.00007 0.00009 0.00001
Eu30 -0.00059 0.00015 0.00018
Yb1 -0.00187 0.00114 -0.00023
Yb2 -0.00044 -0.00084 0.00014
Yb3 -0.00084 -0.00129 0.00073
Yb4 -0.00019 0.00019 0.00003
Yb5 -0.00017 0.00045 0.00020
Yb6 -0.00017 -0.00028 -0.00022
Yb7 0.00015 -0.00039 0.00019
Yb8 0.00104 0.00044 0.00244
Yb9 0.00035 0.00024 0.00004
Yb10 -0.00030 0.00027 0.00003
Yb11 -0.00037 0.00049 -0.00017
Yb12 -0.00048 0.00013 0.00011
Yb13 -0.00048 -0.00071 0.00030
Yb14 -0.00054 0.00025 0.00060
Yb15 0.00028 0.00206 -0.00121
Yb16 0.00040 -0.00067 -0.00011
Sm1 0.00452 0.00208 -0.00497
Sm2 0.00044 0.00894 0.00115
Sm3 -0.00042 -0.00121 0.00033
Sm4 -0.00114 -0.00073 -0.00015
Sm5 0.00068 0.00223 -0.00020
Sm6 0.00009 -0.00041 0.00056
Sm7 -0.00083 0.00075 0.00159
Sm8 0.00025 -0.00084 0.00022

Eu28 moved by -0.00424 -0.01439 0.00000; energy -541683.894048
Eu1 0.00003 0.00070 -0.00049
Eu2 -0.00134 -0.00945 -0.00225
Eu3 0.00004 -0.00058 -0.00024
Eu4 0.00028 0.00095 -0.00044
Eu5 0.00052 -0.00040 0.00022
Eu6 0.00237 -0.00021 0.00032
Eu7 0.00053 -0.00023 -0.00016
Eu8 -0.00016 -0.00007 -0.00007
Eu9 -0.00095 -0.00025 0.00000
Eu10 -0.00270 -0.00144 -0.00069
Eu11 -0.00031 -0.00032 0.00021
Eu12 0.00100 -0.00018 -0.00012
Eu13 -0.00027 -0.00008 -0.00018
Eu14 -0.00008 0.00044 -0.00054
Eu15 0.00047 -0.00067 0.00030
Eu16 -0.00077 0.00013 -0.00010
Eu17 -0.00054 0.00031 -0.00178
Eu18 -0.00414 -0.00217 0.00391
Eu19 -0.00127 0.00013 -0.00056
Eu20 0.00066 0.00014 -0.00037
Eu21 0.00053 0.00028 0.00033
Eu22 0.00086 0.00062 -0.00094
Eu23 0.00008 0.00014 -0.00032
Eu24 -0.00006 0.00047 0.00010
Eu25 0.00079 0.00103 -0.00037
Eu26 0.00045 0.00017 0.00019
Eu27 -0.00061 0.00048 0.00042
Eu28 0.00835 0.02819 -0.00025
Eu29 -0.00015 0.00047 -0.00002
Eu30 -0.00002 -0.00028 0.00007
Yb1 0.00176 -0.00123 0.00024
Yb2 -0.00013 -0.00105 0.00016
Yb3 -0.00118 -0.00154 0.00079
Yb4 -0.00034 -0.00011 0.00011
Yb5 -0.00027 -0.00001 -0.00019
Yb6 -0.00038 0.00010 0.00015
Yb7 0.00006 -0.00023 0.00027
Yb8 -0.00020 0.00016 -0.00207
Yb9 0.00047 0.00039 -0.00007
Yb10 0.00002 -0.00064 -0.00057
Yb11 -0.00069 -0.00029 -0.00010
Yb12 -0.00011 0.00043 -0.00003
Yb13 -0.00049 -0.00044 0.00031
Yb14 -0.00072 0.00114 0.00077
Yb15 0.00101 -0.00269 0.00180
Yb16 0.00050 -0.00061 -0.00040
Sm1 -0.00533 -0.00211 0.00466
Sm2 -0.00050 -0.00898 -0.00025
Sm3 0.00027 0.00120 0.00003
Sm4 -0.00056 -0.00064 -0.00007
Sm5 0.00057 -0.00021 -0.00027
Sm6 0.00104 -0.00087 0.00032
Sm7 0.00094 -0.00092 -0.00199
Sm8 0.00059 0.00072 0.00019

Eu28 moved by 0.00122 0.00362 0.01451; energy -541683.894121
Eu1 0.00043 0.00068 -0.00003
Eu2 -0.00012 0.00443 0.00026
Eu3 0.00121 -0.00008 0.00015
Eu4 0.00019 -0.00046 0.00016
Eu5 -0.00028 0.00101 0.00143
Eu6 0.00128 -0.00075 -0.00035
Eu7 0.00067 -0.00013 -0.00005
Eu8 -0.00032 -0.00006 -0.00003
Eu9 -0.00022 0.00080 -0.00025
Eu10 0.00118 0.00010 0.00082
Eu11 -0.00021 0.00000 0.00002
Eu12 0.00025 -0.00002 -0.00054
Eu13 0.00034 0.00011 0.00018
Eu14 -0.00021 0.00044 -0.00046
Eu15 0.00031 -0.00039 0.00017
Eu16 -0.00068 0.00031 -0.00009
Eu17 0.00190 0.00100 0.00681
Eu18 -0.00334 -0.00279 0.00253
Eu19 -0.00102 0.00041 -0.00055
Eu20 0.00078 0.00023 -0.00020
Eu21 0.00072 0.00000 0.00001
Eu22 0.00055 0.00053 -0.00050
Eu23 0.00074 -0.00002 0.00006
Eu24 -0.00043 0.00033 0.00010
Eu25 0.00104 0.00095 -0.00069
Eu26 0.00030 -0.00039 0.00036
Eu27 -0.00092 -0.00127 -0.00093
Eu28 -0.00119 -0.00681 -0.02966
Eu29 -0.00021 0.00036 0.00010
Eu30 -0.00024 0.00025 0.00007
Yb1 0.00018 0.00004 0.00030
Yb2 -0.00045 -0.00092 0.00009
Yb3 -0.00128 -0.00136 0.00051
Yb4 -0.00065 0.00016 -0.00017
Yb5 -0.00039 0.00029 0.00032
Yb6 -0.00079 -0.00013 0.00022
Yb7 -0.00026 -0.00012 -0.00001
Yb8 0.00411 0.00139 0.01204
Yb9 0.00044 0.00031 -0.00035
Yb10 -0.00022 0.00020 -0.00018
Yb11 -0.00043 -0.00008 0.00020
Yb12 -0.00043 0.00035 0.00010
Yb13 -0.00019 -0.00045 -0.00018
Yb14 -0.00086 0.00060 0.00066
Yb15 0.00086 -0.00103 0.00159
Yb16 0.00035 -0.00058 -0.00022
Sm1 -0.00328 -0.00183 0.00227
Sm2 0.00082 0.00326 0.00063
Sm3 0.00003 -0.00005 0.00023
Sm4 -0.00095 -0.00059 -0.00041
Sm5 0.00056 0.00094 -0.00036
Sm6 0.00068 -0.00048 0.00053
Sm7 -0.00078 0.00181 0.00292
Sm8 0.00032 -0.00058 0.00033

Eu28 moved by -0.00122 -0.00362 -0.01451; energy -541683.894030
Eu1 0.00017 0.00009 0.00006
Eu2 -0.00088 -0.00527 -0.00111
Eu3 0.00001 -0.00017 0.00015
Eu4 0.00056 0.00034 -0.00041
Eu5 0.00111 -0.00063 -0.00087
Eu6 -0.00073 0.00147 0.00045
Eu7 0.00027 -0.00024 -0.00023
Eu8 0.00004 -0.00024 -0.00018
Eu9 -0.00085 0.00011 0.00008
Eu10 -0.00159 -0.00059 -0.00073
Eu11 -0.00016 -0.00012 0.00018
Eu12 0.00109 -0.00015 -0.00017
Eu13 -0.00041 -0.00005 0.00015
Eu14 -0.00033 0.00056 -0.00054
Eu15 0.00022 -0.00038 0.00014
Eu16 -0.00008 0.00032 -0.00013
Eu17 -0.00176 -0.00019 -0.00706
Eu18 0.00319 0.00264 -0.00292
Eu19 -0.00132 0.00074 -0.00106
Eu20 0.00060 0.00005 -0.00027
Eu21 0.00003 0.00050 0.00046
Eu22 0.00073 0.00030 -0.00062
Eu23 -0.00023 0.00014 -0.00012
Eu24 0.00017 -0.00007 -0.00022
Eu25 0.00063 0.00122 -0.00059
Eu26 0.00015 0.00026 -0.00034
Eu27 -0.00039 0.00022 0.00111
Eu28 0.00129 0.00647 0.03091
Eu29 -0.00002 0.00019 -0.00009
Eu30 -0.00037 -0.00038 0.00018
Yb1 -0.00027 -0.00014 -0.00029
Yb2 -0.00013 -0.00098 0.00021
Yb3 -0.00073 -0.00145 0.00101
Yb4 0.00012 -0.00006 0.00029
Yb5 -0.00005 0.00015 -0.00032
Yb6 0.00023 -0.00005 -0.00029
Yb7 0.00048 -0.00050 0.00047
Yb8 -0.00338 -0.00079 -0.01204
Yb9 0.00038 0.00032 0.00031
Yb10 -0.00008 -0.00057 -0.00035
Yb11 -0.00064 0.00030 -0.00049
Yb12 -0.00015 0.00019 -0.00002
Yb13 -0.00079 -0.00070 0.00081
Yb14 -0.00038 0.00077 0.00071
Yb15 0.00044 0.00035 -0.00095
Yb16 0.00055 -0.00071 -0.00027
Sm1 0.00237 0.00180 -0.00254
Sm2 -0.00089 -0.00302 0.00028
Sm3 -0.00020 0.00003 0.00017
Sm4 -0.00077 -0.00077 0.00020
Sm5 0.00070 0.00107 -0.00012
Sm6 0.00047 -0.00081 0.00035
Sm7 0.00096 -0.00211 -0.00342
Sm8 0.00054 0.00044 0.00010

Eu29 moved by 0.01500 0.00002 0.00006; energy -541683.894043
Eu1 0.00031 0.00020 0.00000
Eu2 -0.00048 -0.00065 -0.00065
Eu3 0.00051 -0.00015 0.00004
Eu4 0.00030 -0.00005 -0.00024
Eu5 0.00050 0.00015 0.00027
Eu6 0.00019 0.00024 0.00006
Eu7 0.00051 -0.00026 -0.00030
Eu8 0.00068 -0.00097 -0.00127
Eu9 -0.00048 0.00033 -0.00015
Eu10 -0.00027 -0.00027 0.00018
Eu11 -0.00059 0.00025 0.00037
Eu12 0.00066 -0.00001 -0.00012
Eu13 0.00005 0.00011 0.00015
Eu14 0.00522 0.00451 -0.00620
Eu15 0.01039 -0.00580 0.00227
Eu16 -0.00108 0.00043 -0.00082
Eu17 -0.00008 -0.00008 -0.00021
Eu18 0.00056 -0.00064 0.00030
Eu19 -0.00065 0.00087 0.00271
Eu20 0.01136 -0.00637 0.00217
Eu21 -0.00073 0.00058 0.00056
Eu22 0.00032 0.00012 -0.00014
Eu23 -0.00011 0.00081 0.00023
Eu24 -0.00035 0.00045 0.00013
Eu25 0.00080 0.00099 -0.00068
Eu26 0.00328 0.00170 0.00107
Eu27 -0.00084 -0.00056 -0.00009
Eu28 0.00015 -0.00014 0.00048
Eu29 -0.03830 -0.00038 -0.00216
Eu30 0.00229 0.00114 0.00109
Yb1 -0.00007 0.00005 -0.00017
Yb2 0.00016 -0.00108 0.00031
Yb3 -0.00081 -0.00160 0.00071
Yb4 -0.00046 0.00015 -0.00001
Yb5 -0.00036 0.00031 -0.00003
Yb6 -0.00010 -0.00017 0.00000
Yb7 -0.00006 -0.00047 0.00043
Yb8 0.00052 0.00012 0.00017
Yb9 0.00072 0.00116 0.00008
Yb10 -0.00010 -0.00014 -0.00014
Yb11 0.00526 0.00384 -0.00595
Yb12 -0.00022 0.00018 -0.00011
Yb13 0.00033 -0.00074 0.00023
Yb14 -0.00034 0.00071 0.00028
Yb15 0.00076 -0.00017 0.00059
Yb16 0.00030 -0.00101 -0.00033
Sm1 -0.00057 -0.00001 0.00006
Sm2 0.00006 -0.00007 0.00093
Sm3 0.00050 0.00053 0.00431
Sm4 -0.00138 0.00120 0.00062
Sm5 0.00106 0.00145 -0.00054
Sm6 0.00017 -0.00077 0.00005
Sm7 0.00040 -0.00002 -0.00034
Sm8 0.00004 -0.00006 -0.00021

Eu29 moved by -0.01500 -0.00002 -0.00006; energy -541683.894002
Eu1 0.00026 0.00059 0.00005
Eu2 -0.00054 -0.00021 -0.00019
Eu3 0.00073 -0.00012 0.00028
Eu4 0.00046 -0.00007 0.00000
Eu5 0.00036 0.00024 0.00028
Eu6 0.00038 0.00044 0.00002
Eu7 0.00044 -0.00011 0.00002
Eu8 -0.00097 0.00066 0.00106
Eu9 -0.00058 0.00057 0.00000
Eu10 -0.00017 -0.00025 -0.00011
Eu11 0.00022 -0.00035 -0.00017
Eu12 0.00066 -0.00016 -0.00059
Eu13 -0.00013 -0.00004 0.00018
Eu14 -0.00581 -0.00355 0.00530
Eu15 -0.01005 0.00515 -0.00200
Eu16 0.00032 0.00018 0.00060
Eu17 0.00017 0.00088 -0.00024
Eu18 -0.00069 0.00046 -0.00069
Eu19 -0.00171 0.00027 -0.00432
Eu20 -0.00980 0.00651 -0.00258
Eu21 0.00147 -0.00005 -0.00008
Eu22 0.00098 0.00070 -0.00101
Eu23 0.00061 -0.00069 -0.00031
Eu24 0.00009 -0.00018 -0.00025
Eu25 0.00087 0.00119 -0.00060
Eu26 -0.00273 -0.00177 -0.00101
Eu27 -0.00048 -0.00049 0.00024
Eu28 -0.00003 -0.00017 0.00070
Eu29 0.03817 0.00091 0.00209
Eu30 -0.00299 -0.00133 -0.00088
Yb1 -0.00006 -0.00012 0.00018
Yb2 -0.00073 -0.00082 -0.00001
Yb3 -0.00121 -0.00123 0.00081
Yb4 -0.00008 -0.00007 0.00014
Yb5 -0.00007 0.00013 0.00004
Yb6 -0.00046 -0.00001 -0.00008
Yb7 0.00028 -0.00015 0.00003
Yb8 0.00032 0.00048 0.00015
Yb9 0.00009 -0.00057 -0.00012
Yb10 -0.00020 -0.00023 -0.00040
Yb11 -0.00629 -0.00357 0.00554
Yb12 -0.00037 0.00037 0.00020
Yb13 -0.00130 -0.00039 0.00038
Yb14 -0.00091 0.00066 0.00108
Yb15 0.00055 -0.00051 0.00005
Yb16 0.00059 -0.00027 -0.00017
Sm1 -0.00032 -0.00005 -0.00034
Sm2 -0.00011 0.00033 0.00000
Sm3 -0.00064 -0.00053 -0.00388
Sm4 -0.00031 -0.00249 -0.00080
Sm5 0.00018 0.00056 0.00003
Sm6 0.00096 -0.00050 0.00082
Sm7 -0.00027 -0.00020 -0.00008
Sm8 0.00082 -0.00007 0.00062

Eu29 moved by 0.00424 0.01439 0.00000; energy -541683.894075
Eu1 0.00054 0.00018 -0.00014
Eu2 -0.00048 -0.00048 -0.00062
Eu3 0.00044 0.00007 0.00018
Eu4 0.00048 -0.00017 -0.00031
Eu5 0.00069 0.00007 0.00028
Eu6 0.00002 0.00026 0.00013
Eu7 0.00049 -0.00024 -0.00018
Eu8 -0.00064 0.00052 0.00049
Eu9 -0.00063 0.00049 -0.00015
Eu10 -0.00014 -0.00015 0.00030
Eu11 -0.00009 -0.00018 0.00014
Eu12 0.00066 -0.00003 -0.00040
Eu13 -0.00024 0.00023 0.00010
Eu14 0.00460 0.00324 -0.00547
Eu15 -0.00207 -0.00060 0.00001
Eu16 -0.00049 0.00041 -0.00009
Eu17 -0.00045 -0.00093 -0.00010
Eu18 -0.00047 0.00227 -0.00244
Eu19 -0.00055 -0.00008 0.00144
Eu20 -0.00238 0.00080 -0.00110
Eu21 0.00003 0.00037 0.00020
Eu22 0.00068 0.00050 -0.00071
Eu23 0.00062 -0.00041 0.00021
Eu24 0.00025 -0.00029 0.00007
Eu25 0.00095 0.00120 -0.00069
Eu26 0.00268 0.00191 0.00092
Eu27 -0.00081 -0.00082 -0.00030
Eu28 -0.00016 -0.00027 0.00069
Eu29 -0.01147 -0.03489 -0.00074
Eu30 0.00172 0.00108 0.00104
Yb1 -0.00020 -0.00002 -0.00007
Yb2 -0.00023 -0.00077 0.00028
Yb3 -0.00106 -0.00139 0.00081
Yb4 -0.00015 0.00002 0.00020
Yb5 -0.00003 0.00097 -0.00015
Yb6 -0.00034 0.00010 -0.00014
Yb7 -0.00014 -0.00041 0.00044
Yb8 0.00064 0.00039 0.00008
Yb9 0.00146 0.01108 0.00192
Yb10 -0.00003 -0.00012 -0.00021
Yb11 0.00451 0.00307 -0.00488
Yb12 -0.00021 0.00020 0.00004
Yb13 -0.00019 0.00002 0.00048
Yb14 -0.00054 0.00064 0.00062
Yb15 0.00072 -0.00035 0.00051
Yb16 0.00021 -0.00111 -0.00019
Sm1 -0.00048 -0.00027 -0.00033
Sm2 0.00000 -0.00014 0.00032
Sm3 0.00061 0.00066 0.00363
Sm4 0.00093 0.01281 0.00306
Sm5 -0.00005 0.00113 0.00018
Sm6 0.00032 -0.00071 0.00064
Sm7 0.00009 -0.00010 -0.00002
Sm8 0.00031 0.00022 0.00001

Eu29 moved by -0.00424 -0.01439 0.00000; energy -541683.893989
Eu1 0.00003 0.00061 0.00018
Eu2 -0.00054 -0.00036 -0.00021
Eu3 0.00079 -0.00033 0.00014
Eu4 0.00028 0.00004 0.00005
Eu5 0.00018 0.00030 0.00028
Eu6 0.00053 0.00044 -0.00004
Eu7 0.00046 -0.00012 -0.00010
Eu8 0.00036 -0.00086 -0.00073
Eu9 -0.00043 0.00040 0.00002
Eu10 -0.00030 -0.00037 -0.00021
Eu11 -0.00029 0.00008 0.00006
Eu12 0.00066 -0.00014 -0.00033
Eu13 0.00017 -0.00016 0.00023
Eu14 -0.00521 -0.00223 0.00452
Eu15 0.00264 -0.00021 0.00030
Eu16 -0.00023 0.00020 -0.00013
Eu17 0.00054 0.00174 -0.00034
Eu18 0.00031 -0.00241 0.00198
Eu19 -0.00179 0.00122 -0.00306
Eu20 0.00373 -0.00049 0.00061
Eu21 0.00073 0.00014 0.00028
Eu22 0.00060 0.00030 -0.00044
Eu23 -0.00015 0.00054 -0.00028
Eu24 -0.00049 0.00057 -0.00019
Eu25 0.00072 0.00098 -0.00059
Eu26 -0.00216 -0.00202 -0.00089
Eu27 -0.00050 -0.00023 0.00045
Eu28 0.00027 -0.00004 0.00048
Eu29 0.01127 0.03552 0.00072
Eu30 -0.00236 -0.00122 -0.00082
Yb1 0.00007 -0.00006 0.00008
Yb2 -0.00034 -0.00112 0.00002
Yb3 -0.00095 -0.00144 0.00071
Yb4 -0.00039 0.00007 -0.00007
Yb5 -0.00041 -0.00053 0.00016
Yb6 -0.00023 -0.00028 0.00007
Yb7 0.00036 -0.00020 0.00002
Yb8 0.00020 0.00020 0.00025
Yb9 -0.00062 -0.01017 -0.00188
Yb10 -0.00028 -0.00025 -0.00033
Yb11 -0.00551 -0.00285 0.00451
Yb12 -0.00037 0.00034 0.00006
Yb13 -0.00076 -0.00121 0.00018
Yb14 -0.00071 0.00074 0.00075
Yb15 0.00059 -0.00033 0.00013
Yb16 0.00070 -0.00015 -0.00033
Sm1 -0.00041 0.00021 0.00007
Sm2 -0.00005 0.00041 0.00060
Sm3 -0.00079 -0.00065 -0.00324
Sm4 -0.00266 -0.01452 -0.00333
Sm5 0.00129 0.00091 -0.00066
Sm6 0.00082 -0.00056 0.00024
Sm7 0.00004 -0.00011 -0.00039
Sm8 0.00054 -0.00036 0.00040

Eu29 moved by 0.00122 0.00362 0.01451; energy -541683.894068
Eu1 0.00032 0.00033 -0.00016
Eu2 -0.00072 -0.00076 -0.00071
Eu3 0.00059 -0.00006 0.00019
Eu4 0.00057 0.00003 -0.00017
Eu5 0.00086 0.00053 0.00040
Eu6 0.00056 0.00035 -0.00006
Eu7 0.00046 -0.00047 -0.00017
Eu8 -0.00111 0.00115 0.00220
Eu9 -0.00101 0.00054 -0.00048
Eu10 -0.00005 -0.00037 0.00037
Eu11 -0.00015 -0.00012 0.00023
Eu12 0.00059 -0.00023 -0.00054
Eu13 -0.00005 -0.00005 0.00014
Eu14 -0.00405 -0.00239 0.00217
Eu15 0.00180 -0.00133 -0.00050
Eu16 -0.00102 0.00048 -0.00016
Eu17 -0.00024 -0.00007 -0.00007
Eu18 0.00009 -0.00126 0.00116
Eu19 0.00259 0.00114 0.00964
Eu20 0.00151 -0.00080 -0.00130
Eu21 0.00056 0.00022 -0.00007
Eu22 0.00083 0.00041 -0.00052
Eu23 0.00058 -0.00009 -0.00002
Eu24 0.00009 -0.00004 0.00000
Eu25 0.00077 0.00125 -0.00067
Eu26 0.00226 0.00121 0.00117
Eu27 -0.00089 -0.00114 -0.00038
Eu28 0.00014 -0.00020 0.00070
Eu29 -0.00526 -0.00876 -0.03554
Eu30 0.00099 0.00062 0.00068
Yb1 -0.00017 -0.00017 0.00007
Yb2 -0.00052 -0.00077 0.00017
Yb3 -0.00110 -0.00140 0.00083
Yb4 -0.00049 0.00017 0.00012
Yb5 -0.00006 0.00034 -0.00008
Yb6 -0.00011 -0.00012 -0.00007
Yb7 0.00032 -0.00016 0.00015
Yb8 0.00033 0.00030 0.00016
Yb9 0.00083 0.00497 0.00079
Yb10 0.00010 -0.00006 -0.00023
Yb11 -0.00486 -0.00238 0.00369
Yb12 -0.00036 0.00040 0.00002
Yb13 -0.00038 -0.00065 0.00070
Yb14 -0.00081 0.00071 0.00104
Yb15 0.00098 -0.00010 -0.00047
Yb16 0.00029 -0.00055 -0.00032
Sm1 -0.00047 -0.00059 0.00045
Sm2 0.00035 -0.00007 -0.00002
Sm3 0.00463 0.00232 0.01409
Sm4 0.00015 0.00689 0.00157
Sm5 -0.00034 0.00113 0.00011
Sm6 -0.00008 -0.00060 0.00027
Sm7 -0.00002 0.00004 -0.00007
Sm8 0.00010 0.00019 -0.00053

Eu29 moved by -0.00122 -0.00362 -0.01451; energy -541683.893996
Eu1 0.00027 0.00047 0.00021
Eu2 -0.00030 -0.00008 -0.00013
Eu3 0.00067 -0.00020 0.00013
Eu4 0.00020 -0.00015 -0.00009
Eu5 -0.00002 -0.00015 0.00014
Eu6 0.00000 0.00033 0.00015
Eu7 0.00049 0.00009 -0.00012
Eu8 0.00078 -0.00142 -0.00236
Eu9 -0.00005 0.00035 0.00033
Eu10 -0.00039 -0.00016 -0.00030
Eu11 -0.00023 0.00001 -0.00002
Eu12 0.00073 0.00005 -0.00016
Eu13 -0.00002 0.00011 0.00019
Eu14 0.00349 0.00339 -0.00318
Eu15 -0.00122 0.00052 0.00083
Eu16 0.00027 0.00012 -0.00007
Eu17 0.00033 0.00087 -0.00038
Eu18 -0.00023 0.00114 -0.00157
Eu19 -0.00483 0.00002 -0.01100
Eu20 -0.00018 0.00111 0.00082
Eu21 0.00020 0.00030 0.00054
Eu22 0.00045 0.00042 -0.00061
Eu23 -0.00008 0.00019 -0.00006
Eu24 -0.00034 0.00031 -0.00012
Eu25 0.00090 0.00093 -0.00061
Eu26 -0.00179 -0.00134 -0.00117
Eu27 -0.00043 0.00008 0.00051
Eu28 -0.00002 -0.00010 0.00047
Eu29 0.00503 0.00931 0.03560
Eu30 -0.00163 -0.00077 -0.00043
Yb1 0.00004 0.00010 -0.00006
Yb2 -0.00005 -0.00113 0.00012
Yb3 -0.00091 -0.00142 0.00070
Yb4 -0.00004 -0.00009 0.00002
Yb5 -0.00038 0.00010 0.00009
Yb6 -0.00045 -0.00005 0.00000
Yb7 -0.00011 -0.00045 0.00030
Yb8 0.00050 0.00029 0.00016
Yb9 0.00000 -0.00432 -0.00083
Yb10 -0.00040 -0.00032 -0.00031
Yb11 0.00383 0.00262 -0.00398
Yb12 -0.00022 0.00015 0.00007
Yb13 -0.00058 -0.00052 -0.00006
Yb14 -0.00043 0.00066 0.00032
Yb15 0.00034 -0.00056 0.00110
Yb16 0.00061 -0.00073 -0.00019
Sm1 -0.00042 0.00055 -0.00072
Sm2 -0.00042 0.00034 0.00097
Sm3 -0.00492 -0.00237 -0.01401
Sm4 -0.00186 -0.00827 -0.00173
Sm5 0.00164 0.00083 -0.00066
Sm6 0.00121 -0.00067 0.00060
Sm7 0.00015 -0.00026 -0.00035
Sm8 0.00075 -0.00032 0.00094

Eu30 moved by 0.01500 0.00002 0.00006; energy -541683.894102
Eu1 0.00002 0.00046 -0.00029
Eu2 0.00021 -0.00078 -0.00103
Eu3 0.00050 -0.00074 -0.00033
Eu4 0.00117 0.00061 0.00265
Eu5 0.00013 0.00160 0.00083
Eu6 0.00012 0.00050 0.00056
Eu7 0.00046 -0.00019 -0.00020
Eu8 0.00008 -0.00058 -0.00069
Eu9 -0.00084 0.00009 0.00015
Eu10 -0.00020 0.00038 0.00015
Eu11 0.00421 0.00244 -0.00418
Eu12 0.00044 -0.00011 -0.00053
Eu13 0.00001 0.00030 0.00012
Eu14 0.00010 0.00088 0.00212
Eu15 0.00029 0.00068 0.00065
Eu16 -0.00007 -0.00006 0.00028
Eu17 -0.00045 0.00113 -0.00055
Eu18 0.00000 -0.00048 0.00004
Eu19 -0.00129 0.00048 -0.00064
Eu20 0.00052 0.00036 -0.00033
Eu21 0.00646 -0.00316 0.00158
Eu22 0.00131 0.00043 -0.00120
Eu23 -0.00007 0.00046 -0.00019
Eu24 0.00013 -0.00028 0.00034
Eu25 0.00058 0.00134 -0.00045
Eu26 0.00065 -0.00023 -0.00012
Eu27 -0.00071 -0.00057 -0.00014
Eu28 -0.00016 -0.00039 0.00072
Eu29 0.00257 0.00166 0.00083
Eu30 -0.03104 -0.00055 -0.00051
Yb1 -0.00035 -0.00017 0.00031
Yb2 0.00042 -0.00089 0.00016
Yb3 -0.00112 -0.00127 0.00090
Yb4 -0.00047 0.00020 -0.00009
Yb5 -0.00001 -0.00004 0.00057
Yb6 -0.00036 -0.00027 -0.00009
Yb7 0.00011 -0.00038 0.00057
Yb8 0.00038 0.00019 0.00020
Yb9 0.00033 0.00051 0.00000
Yb10 0.00008 -0.00019 -0.00028
Yb11 -0.00042 0.00004 -0.00014
Yb12 -0.00032 0.00014 -0.00001
Yb13 -0.00065 -0.00045 0.00004
Yb14 -0.00055 0.00047 0.00071
Yb15 0.00078 -0.00045 -0.00010
Yb16 0.00102 -0.00069 -0.00020
Sm1 -0.00041 0.00001 0.00034
Sm2 -0.00048 0.00007 0.00096
Sm3 0.00492 0.00365 -0.00460
Sm4 0.00940 -0.00625 0.00201
Sm5 0.00140 0.00085 -0.00045
Sm6 0.00056 -0.00035 0.00014
Sm7 0.00015 0.00001 -0.00027
Sm8 0.00039 -0.00045 -0.00037

Eu30 moved by -0.01500 -0.00002 -0.00006; energy -541683.894057
Eu1 0.00056 0.00036 0.00032
Eu2 -0.00124 -0.00007 0.00018
Eu3 0.00076 0.00048 0.00065
Eu4 -0.00040 -0.00073 -0.00290
Eu5 0.00075 -0.00120 -0.00028
Eu6 0.00046 0.00017 -0.00048
Eu7 0.00049 -0.00020 -0.00007
Eu8 -0.00037 0.00028 0.00048
Eu9 -0.00021 0.00080 -0.00030
Eu10 -0.00025 -0.00091 -0.00008
Eu11 -0.00463 -0.00254 0.00442
Eu12 0.00090 -0.00005 -0.00014
Eu13 -0.00007 -0.00024 0.00021
Eu14 -0.00066 0.00011 -0.00311
Eu15 0.00019 -0.00150 -0.00036
Eu16 -0.00068 0.00062 -0.00046
Eu17 0.00053 -0.00031 0.00011
Eu18 -0.00015 0.00033 -0.00045
Eu19 -0.00105 0.00068 -0.00097
Eu20 0.00086 -0.00008 -0.00013
Eu21 -0.00583 0.00374 -0.00114
Eu22 -0.00001 0.00040 0.00006
Eu23 0.00058 -0.00036 0.00010
Eu24 -0.00038 0.00056 -0.00048
Eu25 0.00110 0.00083 -0.00085
Eu26 -0.00020 0.00010 0.00012
Eu27 -0.00060 -0.00048 0.00029
Eu28 0.00028 0.00008 0.00043
Eu29 -0.00271 -0.00105 -0.00080
Eu30 0.03020 0.00041 0.00070
Yb1 0.00023 0.00009 -0.00031
Yb2 -0.00104 -0.00103 0.00012
Yb3 -0.00088 -0.00155 0.00064
Yb4 -0.00005 -0.00012 0.00023
Yb5 -0.00042 0.00048 -0.00058
Yb6 -0.00021 0.00011 0.00003
Yb7 0.00011 -0.00022 -0.00013
Yb8 0.00045 0.00041 0.00013
Yb9 0.00050 0.00011 -0.00003
Yb10 -0.00039 -0.00018 -0.00025
Yb11 -0.00065 0.00019 -0.00017
Yb12 -0.00026 0.00041 0.00010
Yb13 -0.00032 -0.00069 0.00055
Yb14 -0.00070 0.00092 0.00065
Yb15 0.00054 -0.00024 0.00075
Yb16 -0.00014 -0.00059 -0.00031
Sm1 -0.00049 -0.00006 -0.00059
Sm2 0.00043 0.00019 -0.00002
Sm3 -0.00503 -0.00357 0.00484
Sm4 -0.01087 0.00474 -0.00213
Sm5 -0.00016 0.00115 0.00000
Sm6 0.00060 -0.00095 0.00074
Sm7 -0.00001 -0.00023 -0.00016
Sm8 0.00047 0.00033 0.00078

Eu30 moved by 0.00424 0.01439 0.00000; energy -541683.894071
Eu1 0.00058 0.00106 -0.00012
Eu2 -0.00101 0.00010 0.00033
Eu3 0.00025 -0.00011 -0.00010
Eu4 0.00112 -0.00011 0.00181
Eu5 0.00174 0.01099 0.00239
Eu6 0.00014 0.00040 -0.00005
Eu7 0.00034 0.00031 0.00007
Eu8 -0.00035 -0.00099 -0.00042
Eu9 -0.00100 0.00052 0.00018
Eu10 0.00004 0.00008 -0.00002
Eu11 0.00360 0.00214 -0.00364
Eu12 0.00068 -0.00039 -0.00067
Eu13 0.00021 0.00036 0.00011
Eu14 -0.00006 0.00092 0.00132
Eu15 0.00146 0.01034 0.00257
Eu16 -0.00035 0.00203 -0.00101
Eu17 0.00019 -0.00038 -0.00024
Eu18 -0.00061 -0.00118 -0.00028
Eu19 -0.00112 0.00056 -0.00063
Eu20 0.00067 -0.00006 -0.00008
Eu21 -0.00113 0.00065 -0.00013
Eu22 0.00117 0.00068 -0.00039
Eu23 0.00065 0.00047 0.00010
Eu24 -0.00038 -0.00052 0.00012
Eu25 0.00097 0.00126 -0.00050
Eu26 0.00010 0.00011 -0.00007
Eu27 -0.00064 -0.00061 0.00006
Eu28 -0.00014 0.00003 0.00088
Eu29 0.00184 0.00145 0.00062
Eu30 -0.00937 -0.03105 -0.00007
Yb1 -0.00025 -0.00042 -0.00013
Yb2 -0.00049 -0.00038 -0.00008
Yb3 -0.00103 -0.00148 0.00086
Yb4 -0.00040 -0.00047 0.00009
Yb5 -0.00032 0.00026 -0.00003
Yb6 -0.00057 -0.00020 0.00002
Yb7 0.00022 -0.00036 0.00056
Yb8 0.00039 0.00017 -0.00002
Yb9 0.00061 0.00087 -0.00015
Yb10 -0.00004 -0.00022 -0.00036
Yb11 -0.00004 0.00032 -0.00017
Yb12 -0.00036 0.00026 0.00013
Yb13 -0.00049 -0.00050 0.00023
Yb14 -0.00058 0.00062 0.00085
Yb15 0.00066 -0.00026 0.00028
Yb16 0.00019 0.00061 -0.00068
Sm1 -0.00026 0.00029 -0.00010
Sm2 -0.00043 0.00044 0.00066
Sm3 0.00502 0.00185 -0.00364
Sm4 -0.00323 -0.00010 -0.00053
Sm5 0.00070 0.00084 -0.00019
Sm6 0.00042 -0.00086 0.00046
Sm7 0.00008 -0.00006 0.00002
Sm8 0.00054 -0.00029 -0.00025

Eu30 moved by -0.00424 -0.01439 0.00000; energy -541683.894061
Eu1 -0.00003 -0.00026 0.00014
Eu2 -0.00001 -0.00093 -0.00114
Eu3 0.00100 -0.00016 0.00043
Eu4 -0.00032 0.00000 -0.00205
Eu5 -0.00090 -0.01081 -0.00191
Eu6 0.00042 0.00028 0.00014
Eu7 0.00060 -0.00069 -0.00034
Eu8 0.00006 0.00066 0.00020
Eu9 -0.00006 0.00037 -0.00033
Eu10 -0.00048 -0.00061 0.00007
Eu11 -0.00402 -0.00224 0.00389
Eu12 0.00066 0.00022 -0.00001
Eu13 -0.00027 -0.00028 0.00023
Eu14 -0.00051 0.00010 -0.00236
Eu15 -0.00092 -0.01093 -0.00221
Eu16 -0.00045 -0.00141 0.00076
Eu17 -0.00011 0.00121 -0.00020
Eu18 0.00045 0.00100 -0.00012
Eu19 -0.00123 0.00058 -0.00099
Eu20 0.00071 0.00034 -0.00038
Eu21 0.00192 -0.00012 0.00061
Eu22 0.00014 0.00013 -0.00077
Eu23 -0.00016 -0.00037 -0.00018
Eu24 0.00015 0.00081 -0.00026
Eu25 0.00071 0.00090 -0.00078
Eu26 0.00035 -0.00024 0.00007
Eu27 -0.00068 -0.00043 0.00009
Eu28 0.00026 -0.00034 0.00028
Eu29 -0.00201 -0.00091 -0.00062
Eu30 0.00875 0.03100 0.00027
Yb1 0.00013 0.00037 0.00014
Yb2 -0.00010 -0.00152 0.00037
Yb3 -0.00099 -0.00135 0.00066
Yb4 -0.00014 0.00054 0.00004
Yb5 -0.00012 0.00019 0.00004
Yb6 0.00000 0.00003 -0.00008
Yb7 -0.00001 -0.00026 -0.00010
Yb8 0.00044 0.00043 0.00035
Yb9 0.00021 -0.00025 0.00012
Yb10 -0.00026 -0.00016 -0.00018
Yb11 -0.00103 -0.00010 -0.00013
Yb12 -0.00023 0.00028 -0.00004
Yb13 -0.00048 -0.00064 0.00037
Yb14 -0.00067 0.00076 0.00051
Yb15 0.00065 -0.00041 0.00038
Yb16 0.00073 -0.00194 0.00022
Sm1 -0.00062 -0.00035 -0.00016
Sm2 0.00039 -0.00018 0.00028
Sm3 -0.00513 -0.00186 0.00395
Sm4 0.00151 -0.00124 0.00032
Sm5 0.00052 0.00118 -0.00027
Sm6 0.00071 -0.00042 0.00042
Sm7 0.00005 -0.00016 -0.00043
Sm8 0.00031 0.00016 0.00065

Eu30 moved by 0.00122 0.00362 0.01451; energy -541683.894102
Eu1 0.00048 0.00070 -0.00033
Eu2 -0.00156 0.00075 0.00100
Eu3 0.00045 0.00000 -0.00033
Eu4 0.00419 0.00112 0.00985
Eu5 0.00115 0.00459 0.00042
Eu6 0.00048 0.00030 -0.00007
Eu7 0.00067 0.00019 -0.00003
Eu8 -0.00055 -0.00050 -0.00059
Eu9 -0.00053 0.00046 -0.00096
Eu10 -0.00017 -0.00018 0.00028
Eu11 -0.00328 -0.00225 0.00283
Eu12 0.00083 -0.00059 -0.00006
Eu13 0.00010 0.00014 0.00015
Eu14 0.00242 0.00134 0.00899
Eu15 0.00084 0.00458 0.00103
Eu16 -0.00031 -0.00063 0.00107
Eu17 -0.00022 0.00010 0.00017
Eu18 0.00019 -0.00013 -0.00026
Eu19 -0.00076 0.00067 -0.00071
Eu20 0.00101 0.00036 -0.00031
Eu21 0.00053 -0.00004 0.00008
Eu22 0.00110 0.00044 -0.00010
Eu23 -0.00004 0.00021 0.00022
Eu24 0.00013 0.00003 0.00021
Eu25 0.00078 0.00146 -0.00011
Eu26 0.00003 -0.00011 -0.00022
Eu27 -0.00078 -0.00051 0.00012
Eu28 0.00003 -0.00006 0.00060
Eu29 0.00135 0.00124 0.00047
Eu30 -0.00334 -0.00792 -0.02941
Yb1 -0.00030 -0.00039 -0.00024
Yb2 -0.00050 -0.00098 0.00063
Yb3 -0.00083 -0.00134 0.00077
Yb4 -0.00040 -0.00015 0.00019
Yb5 0.00007 -0.00001 -0.00003
Yb6 -0.00014 0.00001 -0.00005
Yb7 0.00035 -0.00020 -0.00013
Yb8 0.00053 0.00023 0.00035
Yb9 0.00039 0.00052 -0.00007
Yb10 0.00006 -0.00027 -0.00013
Yb11 -0.00071 0.00005 0.00002
Yb12 -0.00032 0.00034 0.00012
Yb13 -0.00083 -0.00034 0.00019
Yb14 -0.00081 0.00058 0.00067
Yb15 0.00044 -0.00025 0.00032
Yb16 0.00077 -0.00059 0.00062
Sm1 -0.00049 0.00001 0.00003
Sm2 0.00002 0.00047 0.00025
Sm3 -0.00390 -0.00191 0.00250
Sm4 0.00022 -0.00153 -0.00065
Sm5 0.00092 0.00057 0.00008
Sm6 0.00024 -0.00072 0.00035
Sm7 -0.00017 0.00012 -0.00016
Sm8 0.00007 -0.00010 0.00038

Eu30 moved by -0.00122 -0.00362 -0.01451; energy -541683.894052
Eu1 0.00008 0.00010 0.00037
Eu2 0.00057 -0.00162 -0.00185
Eu3 0.00080 -0.00027 0.00064
Eu4 -0.00352 -0.00127 -0.01031
Eu5 -0.00031 -0.00421 0.00011
Eu6 0.00008 0.00039 0.00016
Eu7 0.00028 -0.00055 -0.00025
Eu8 0.00025 0.00017 0.00036
Eu9 -0.00053 0.00043 0.00082
Eu10 -0.00027 -0.00035 -0.00022
Eu11 0.00288 0.00212 -0.00262
Eu12 0.00050 0.00041 -0.00063
Eu13 -0.00017 -0.00006 0.00018
Eu14 -0.00290 -0.00030 -0.00981
Eu15 -0.00030 -0.00536 -0.00072
Eu16 -0.00046 0.00123 -0.00129
Eu17 0.00031 0.00071 -0.00062
Eu18 -0.00032 -0.00003 -0.00016
Eu19 -0.00158 0.00047 -0.00090
Eu20 0.00037 -0.00008 -0.00017
Eu21 0.00025 0.00055 0.00037
Eu22 0.00019 0.00041 -0.00102
Eu23 0.00054 -0.00010 -0.00030
Eu24 -0.00038 0.00025 -0.00033
Eu25 0.00089 0.00071 -0.00117
Eu26 0.00043 -0.00002 0.00022
Eu27 -0.00053 -0.00054 0.00004
Eu28 0.00007 -0.00024 0.00058
Eu29 -0.00157 -0.00070 -0.00049
Eu30 0.00276 0.00777 0.02974
Yb1 0.00019 0.00033 0.00026
Yb2 -0.00006 -0.00091 -0.00034
Yb3 -0.00117 -0.00149 0.00076
Yb4 -0.00013 0.00023 -0.00006
Yb5 -0.00051 0.00045 0.00003
Yb6 -0.00043 -0.00019 -0.00002
Yb7 -0.00013 -0.00041 0.00058
Yb8 0.00030 0.00037 -0.00003
Yb9 0.00043 0.00009 0.00004
Yb10 -0.00036 -0.00011 -0.00040
Yb11 -0.00037 0.00017 -0.00032
Yb12 -0.00027 0.00020 -0.00003
Yb13 -0.00015 -0.00081 0.00041
Yb14 -0.00043 0.00079 0.00070
Yb15 0.00087 -0.00042 0.00033
Yb16 0.00013 -0.00070 -0.00113
Sm1 -0.00038 -0.00006 -0.00029
Sm2 -0.00007 -0.00020 0.00069
Sm3 0.00376 0.00192 -0.00212
Sm4 -0.00194 0.00018 0.00048
Sm5 0.00030 0.00144 -0.00055
Sm6 0.00090 -0.00057 0.00052
Sm7 0.00029 -0.00034 -0.00026
Sm8 0.00077 -0.00004 0.00003

Yb1 moved by 0.01500 0.00002 0.00006; energy -541683.894033
Eu1 0.00605 0.00377 -0.00521
Eu2 -0.00052 -0.00086 -0.00104
Eu3 -0.00003 -0.00015 0.00054
Eu4 0.00053 0.00154 0.00025
Eu5 0.00155 0.00045 0.00294
Eu6 0.00052 0.00074 -0.00009
Eu7 0.00040 -0.00008 -0.00012
Eu8 -0.00013 -0.00001 -0.00008
Eu9 -0.00081 -0.00010 0.00007
Eu10 -0.00023 0.00057 0.00015
Eu11 -0.00027 0.00004 -0.00007
Eu12 0.00063 0.00018 -0.00052
Eu13 -0.00013 -0.00012 -0.00003
Eu14 -0.00037 0.00048 -0.00026
Eu15 0.00023 0.00004 0.00007
Eu16 -0.00039 0.00005 0.00021
Eu17 -0.00003 0.00061 -0.00032
Eu18 0.00040 -0.00010 -0.00023
Eu19 -0.00128 0.00029 -0.00082
Eu20 0.00080 0.00022 -0.00014
Eu21 0.00040 0.00013 0.00023
Eu22 0.00057 0.00019 -0.00047
Eu23 0.00032 -0.00009 -0.00026
Eu24 -0.00021 0.00000 0.00009
Eu25 0.00166 0.00087 -0.00058
Eu26 0.00018 -0.00009 -0.00002
Eu27 -0.00066 -0.00072 0.00023
Eu28 0.00716 -0.00417 0.00123
Eu29 -0.00012 0.00014 -0.00007
Eu30 -0.00059 -0.00018 -0.00008
Yb1 -0.03382 -0.00103 -0.00027
Yb2 0.00016 -0.00036 0.00099
Yb3 0.00885 -0.00617 0.00212
Yb4 -0.00041 -0.00011 0.00023
Yb5 -0.00011 0.00019 -0.00013
Yb6 -0.00020 -0.00001 0.00028
Yb7 0.00231 0.00018 0.00415
Yb8 0.00055 0.00114 0.00120
Yb9 0.00037 0.00025 0.00009
Yb10 -0.00005 -0.00038 0.00009
Yb11 -0.00036 0.00000 0.00001
Yb12 -0.00010 -0.00035 -0.00017
Yb13 -0.00032 -0.00052 0.00001
Yb14 -0.00098 0.00102 0.00075
Yb15 0.00750 0.00282 -0.00461
Yb16 0.00037 -0.00061 -0.00037
Sm1 -0.00027 0.00000 0.00016
Sm2 0.00002 0.00021 0.00045
Sm3 -0.00043 0.00017 -0.00007
Sm4 -0.00080 -0.00058 0.00030
Sm5 0.00143 0.00103 -0.00031
Sm6 -0.00012 -0.00063 0.00004
Sm7 0.00055 -0.00041 -0.00033
Sm8 0.00011 0.00045 -0.00023

Yb1 moved by -0.01500 -0.00002 -0.00006; energy -541683.894079
Eu1 -0.00552 -0.00306 0.00535
Eu2 -0.00044 0.00003 0.00022
Eu3 0.00129 -0.00012 -0.00023
Eu4 0.00021 -0.00170 -0.00054
Eu5 -0.00069 -0.00008 -0.00239
Eu6 0.00004 -0.00004 0.00018
Eu7 0.00056 -0.00028 -0.00016
Eu8 -0.00016 -0.00030 -0.00013
Eu9 -0.00026 0.00099 -0.00022
Eu10 -0.00021 -0.00106 -0.00005
Eu11 -0.00011 -0.00015 0.00028
Eu12 0.00070 -0.00035 -0.00020
Eu13 0.00005 0.00017 0.00035
Eu14 -0.00018 0.00054 -0.00076
Eu15 0.00030 -0.00084 0.00023
Eu16 -0.00035 0.00058 -0.00044
Eu17 0.00011 0.00021 -0.00014
Eu18 -0.00054 -0.00005 -0.00019
Eu19 -0.00105 0.00085 -0.00078
Eu20 0.00058 0.00006 -0.00033
Eu21 0.00036 0.00039 0.00024
Eu22 0.00072 0.00062 -0.00067
Eu23 0.00017 0.00020 0.00019
Eu24 -0.00004 0.00027 -0.00021
Eu25 0.00002 0.00129 -0.00068
Eu26 0.00028 -0.00003 0.00003
Eu27 -0.00066 -0.00033 -0.00007
Eu28 -0.00686 0.00374 -0.00003
Eu29 -0.00011 0.00042 0.00007
Eu30 0.00000 0.00005 0.00033
Yb1 0.03372 0.00093 0.00033
Yb2 -0.00076 -0.00153 -0.00067
Yb3 -0.01114 0.00352 -0.00064
Yb4 -0.00012 0.00020 -0.00010
Yb5 -0.00032 0.00025 0.00014
Yb6 -0.00037 -0.00017 -0.00036
Yb7 -0.00207 -0.00079 -0.00369
Yb8 0.00031 -0.00055 -0.00089
Yb9 0.00045 0.00037 -0.00012
Yb10 -0.00025 0.00001 -0.00062
Yb11 -0.00071 0.00021 -0.00031
Yb12 -0.00060 0.00085 0.00022
Yb13 -0.00065 -0.00062 0.00060
Yb14 -0.00027 0.00035 0.00061
Yb15 -0.00606 -0.00341 0.00510
Yb16 0.00053 -0.00067 -0.00013
Sm1 -0.00064 -0.00006 -0.00042
Sm2 -0.00007 0.00006 0.00049
Sm3 0.00024 -0.00020 0.00047
Sm4 -0.00090 -0.00077 -0.00049
Sm5 -0.00019 0.00099 -0.00019
Sm6 0.00128 -0.00066 0.00086
Sm7 -0.00043 0.00019 -0.00009
Sm8 0.00076 -0.00058 0.00064

Yb1 moved by 0.00424 0.01439 0.00000; energy -541683.894018
Eu1 0.00564 0.00335 -0.00485
Eu2 -0.00076 -0.00001 -0.00090
Eu3 0.00041 -0.00036 0.00018
Eu4 0.00177 0.01255 0.00316
Eu5 0.00086 0.00038 0.00147
Eu6 0.00061 0.00059 0.00008
Eu7 0.00049 -0.00012 -0.00024
Eu8 0.00002 0.00012 -0.00005
Eu9 -0.00104 -0.00084 0.00002
Eu10 -0.00012 0.01084 0.00226
Eu11 -0.00022 -0.00003 0.00017
Eu12 0.00093 0.00072 -0.00048
Eu13 -0.00029 -0.00055 -0.00018
Eu14 -0.00045 0.00045 -0.00025
Eu15 0.00045 -0.00005 0.00007
Eu16 -0.00068 -0.00081 0.00025
Eu17 0.00019 0.00047 -0.00020
Eu18 0.00012 0.00024 0.00011
Eu19 -0.00130 0.00046 -0.00073
Eu20 0.00083 0.00028 -0.00034
Eu21 0.00015 0.00060 0.00041
Eu22 0.00049 0.00025 -0.00069
Eu23 0.00021 -0.00001 -0.00005
Eu24 -0.00031 0.00024 0.00021
Eu25 0.00066 0.00296 -0.00184
Eu26 0.00026 -0.00005 0.00008
Eu27 -0.00080 -0.00012 0.00033
Eu28 -0.00165 0.00101 0.00060
Eu29 -0.00003 0.00023 -0.00016
Eu30 -0.00051 -0.00046 -0.00020
Yb1 -0.01050 -0.03614 0.00049
Yb2 0.00034 -0.00020 -0.00043
Yb3 -0.00270 0.00021 0.00066
Yb4 -0.00044 -0.00011 0.00021
Yb5 -0.00016 0.00029 0.00001
Yb6 -0.00017 -0.00009 0.00012
Yb7 0.00132 0.00033 0.00323
Yb8 0.00113 0.00073 -0.00038
Yb9 0.00042 0.00019 -0.00013
Yb10 -0.00014 -0.00027 -0.00034
Yb11 -0.00059 0.00002 -0.00010
Yb12 -0.00040 0.00071 -0.00020
Yb13 -0.00049 -0.00068 0.00015
Yb14 -0.00011 0.00001 0.00069
Yb15 0.00581 0.00285 -0.00335
Yb16 0.00062 -0.00061 -0.00024
Sm1 -0.00048 -0.00023 -0.00006
Sm2 -0.00021 0.00010 0.00085
Sm3 0.00001 0.00062 0.00008
Sm4 -0.00079 -0.00073 0.00001
Sm5 0.00052 0.00115 0.00017
Sm6 0.00037 -0.00069 0.00056
Sm7 -0.00021 -0.00001 -0.00020
Sm8 0.00083 0.00018 -0.00004

Yb1 moved by -0.00424 -0.01439 0.00000; energy -541683.894034
Eu1 -0.00511 -0.00255 0.00497
Eu2 -0.00022 -0.00083 0.00006
Eu3 0.00084 0.00010 0.00014
Eu4 -0.00098 -0.01236 -0.00331
Eu5 -0.00002 -0.00002 -0.00097
Eu6 -0.00003 0.00007 0.00001
Eu7 0.00046 -0.00025 -0.00005
Eu8 -0.00030 -0.00043 -0.00016
Eu9 -0.00003 0.00171 -0.00017
Eu10 -0.00032 -0.01165 -0.00227
Eu11 -0.00015 -0.00009 0.00003
Eu12 0.00039 -0.00089 -0.00019
Eu13 0.00023 0.00063 0.00052
Eu14 -0.00009 0.00056 -0.00076
Eu15 0.00008 -0.00074 0.00025
Eu16 -0.00011 0.00142 -0.00049
Eu17 -0.00010 0.00032 -0.00023
Eu18 -0.00026 -0.00042 -0.00050
Eu19 -0.00104 0.00068 -0.00088
Eu20 0.00054 0.00000 -0.00013
Eu21 0.00061 -0.00008 0.00004
Eu22 0.00080 0.00057 -0.00044
Eu23 0.00029 0.00014 -0.00002
Eu24 0.00006 0.00004 -0.00034
Eu25 0.00099 -0.00074 0.00051
Eu26 0.00020 -0.00007 -0.00007
Eu27 -0.00053 -0.00093 -0.00018
Eu28 0.00174 -0.00129 0.00057
Eu29 -0.00020 0.00032 0.00016
Eu30 -0.00011 0.00032 0.00043
Yb1 0.01035 0.03604 -0.00049
Yb2 -0.00092 -0.00170 0.00072
Yb3 0.00072 -0.00306 0.00088
Yb4 -0.00010 0.00019 -0.00008
Yb5 -0.00028 0.00015 0.00000
Yb6 -0.00040 -0.00008 -0.00018
Yb7 -0.00108 -0.00092 -0.00275
Yb8 -0.00029 -0.00014 0.00070
Yb9 0.00041 0.00043 0.00011
Yb10 -0.00015 -0.00010 -0.00019
Yb11 -0.00049 0.00021 -0.00021
Yb12 -0.00025 -0.00019 0.00027
Yb13 -0.00047 -0.00046 0.00047
Yb14 -0.00113 0.00136 0.00067
Yb15 -0.00442 -0.00351 0.00393
Yb16 0.00029 -0.00068 -0.00026
Sm1 -0.00039 0.00018 -0.00021
Sm2 0.00015 0.00017 0.00009
Sm3 -0.00019 -0.00064 0.00031
Sm4 -0.00092 -0.00063 -0.00021
Sm5 0.00073 0.00087 -0.00066
Sm6 0.00076 -0.00059 0.00031
Sm7 0.00035 -0.00020 -0.00022
Sm8 0.00000 -0.00031 0.00044

Yb1 moved by 0.00122 0.00362 0.01451; energy -541683.894044
Eu1 -0.00347 -0.00205 0.00325
Eu2 -0.00075 -0.00033 0.00023
Eu3 0.00084 -0.00030 0.00007
Eu4 0.00088 0.00613 0.00140
Eu5 0.00326 0.00155 0.00958
Eu6 0.00022 0.00042 0.00020
Eu7 0.00049 -0.00012 -0.00004
Eu8 -0.00011 -0.00023 -0.00005
Eu9 -0.00061 0.00011 -0.00006
Eu10 -0.00020 0.00479 0.00110
Eu11 -0.00028 0.00004 -0.00005
Eu12 0.00078 0.00027 -0.00063
Eu13 -0.00032 -0.00065 -0.00056
Eu14 0.00003 0.00051 -0.00136
Eu15 0.00040 -0.00029 0.00026
Eu16 -0.00026 0.00020 0.00001
Eu17 -0.00009 0.00057 -0.00073
Eu18 -0.00018 0.00023 0.00014
Eu19 -0.00107 0.00062 -0.00087
Eu20 0.00085 0.00011 -0.00030
Eu21 0.00007 0.00056 0.00044
Eu22 0.00080 0.00010 -0.00038
Eu23 0.00000 0.00000 -0.00003
Eu24 0.00000 0.00018 -0.00050
Eu25 0.00102 0.00047 0.00069
Eu26 0.00015 -0.00007 0.00003
Eu27 -0.00058 -0.00024 0.00026
Eu28 0.00086 -0.00048 0.00094
Eu29 -0.00026 0.00023 0.00006
Eu30 -0.00005 -0.00040 -0.00019
Yb1 -0.00315 -0.00858 -0.03410
Yb2 0.00032 -0.00129 -0.00003
Yb3 -0.00028 -0.00136 0.00166
Yb4 -0.00018 0.00007 -0.00005
Yb5 -0.00026 0.00032 0.00021
Yb6 0.00014 0.00003 0.00007
Yb7 0.00413 0.00157 0.01405
Yb8 0.00180 -0.00079 -0.00050
Yb9 0.00049 0.00022 0.00020
Yb10 -0.00005 -0.00029 -0.00029
Yb11 -0.00040 -0.00001 -0.00012
Yb12 -0.00075 0.00004 0.00079
Yb13 -0.00081 -0.00058 0.00051
Yb14 -0.00048 0.00049 0.00056
Yb15 -0.00253 -0.00165 0.00380
Yb16 0.00032 -0.00064 -0.00029
Sm1 -0.00036 -0.00007 -0.00017
Sm2 -0.00015 0.00039 0.00052
Sm3 -0.00004 0.00031 0.00015
Sm4 -0.00069 -0.00069 0.00027
Sm5 0.00040 0.00124 -0.00032
Sm6 0.00011 -0.00061 0.00021
Sm7 -0.00033 0.00000 -0.00016
Sm8 0.00026 -0.00012 0.00013

Yb1 moved by -0.00122 -0.00362 -0.01451; energy -541683.894044
Eu1 0.00403 0.00280 -0.00321
Eu2 -0.00027 -0.00052 -0.00106
Eu3 0.00040 0.00004 0.00024
Eu4 -0.00012 -0.00620 -0.00167
Eu5 -0.00232 -0.00116 -0.00879
Eu6 0.00035 0.00027 -0.00011
Eu7 0.00047 -0.00025 -0.00025
Eu8 -0.00017 -0.00008 -0.00016
Eu9 -0.00046 0.00079 -0.00010
Eu10 -0.00025 -0.00536 -0.00099
Eu11 -0.00008 -0.00016 0.00025
Eu12 0.00055 -0.00044 -0.00008
Eu13 0.00024 0.00072 0.00090
Eu14 -0.00059 0.00049 0.00039
Eu15 0.00012 -0.00048 0.00005
Eu16 -0.00049 0.00042 -0.00024
Eu17 0.00018 0.00023 0.00027
Eu18 0.00005 -0.00037 -0.00054
Eu19 -0.00126 0.00053 -0.00073
Eu20 0.00053 0.00016 -0.00018
Eu21 0.00069 -0.00005 0.00003
Eu22 0.00049 0.00073 -0.00075
Eu23 0.00050 0.00011 -0.00004
Eu24 -0.00026 0.00009 0.00037
Eu25 0.00065 0.00173 -0.00198
Eu26 0.00031 -0.00004 -0.00002
Eu27 -0.00074 -0.00082 -0.00011
Eu28 -0.00078 0.00019 0.00024
Eu29 0.00003 0.00032 -0.00005
Eu30 -0.00056 0.00025 0.00041
Yb1 0.00307 0.00851 0.03424
Yb2 -0.00093 -0.00058 0.00039
Yb3 -0.00169 -0.00148 -0.00013
Yb4 -0.00035 0.00001 0.00018
Yb5 -0.00017 0.00012 -0.00021
Yb6 -0.00071 -0.00020 -0.00014
Yb7 -0.00405 -0.00222 -0.01402
Yb8 -0.00093 0.00136 0.00076
Yb9 0.00033 0.00040 -0.00023
Yb10 -0.00026 -0.00008 -0.00024
Yb11 -0.00067 0.00023 -0.00018
Yb12 0.00015 0.00049 -0.00071
Yb13 -0.00015 -0.00056 0.00010
Yb14 -0.00076 0.00089 0.00079
Yb15 0.00387 0.00100 -0.00317
Yb16 0.00058 -0.00065 -0.00022
Sm1 -0.00053 0.00001 -0.00010
Sm2 0.00008 -0.00010 0.00041
Sm3 -0.00015 -0.00034 0.00025
Sm4 -0.00103 -0.00065 -0.00046
Sm5 0.00084 0.00076 -0.00016
Sm6 0.00106 -0.00068 0.00068
Sm7 0.00046 -0.00023 -0.00026
Sm8 0.00059 -0.00001 0.00029

Yb2 moved by 0.01500 0.00002 0.00006; energy -541683.894051
Eu1 -0.00011 0.00122 0.00001
Eu2 -0.00013 -0.00007 -0.00020
Eu3 0.00279 0.00068 0.00091
Eu4 0.00693 0.00351 -0.00525
Eu5 0.00755 -0.00332 0.00156
Eu6 0.00029 0.00048 0.00017
Eu7 0.00048 0.00001 -0.00021
Eu8 -0.00013 -0.00026 -0.00025
Eu9 -0.00047 0.00026 0.00018
Eu10 -0.00029 -0.00026 0.00018
Eu11 0.00083 0.00015 0.00251
Eu12 0.00064 0.00008 -0.00037
Eu13 0.00001 0.00001 0.00025
Eu14 -0.00041 0.00059 -0.00015
Eu15 0.00017 -0.00036 0.00015
Eu16 -0.00056 -0.00017 0.00009
Eu17 0.00025 0.00081 -0.00031
Eu18 -0.00014 -0.00039 -0.00035
Eu19 -0.00102 0.00062 -0.00084
Eu20 0.00137 0.00046 -0.00043
Eu21 0.00022 0.00202 0.00052
Eu22 0.00087 0.00033 -0.00085
Eu23 0.00521 0.00293 -0.00485
Eu24 0.00051 0.00039 -0.00010
Eu25 0.00069 0.00094 -0.00033
Eu26 0.00013 -0.00022 -0.00006
Eu27 -0.00068 -0.00046 -0.00007
Eu28 0.00030 -0.00038 0.00047
Eu29 0.00032 0.00020 -0.00027
Eu30 0.00045 -0.00047 -0.00005
Yb1 0.00041 0.00048 0.00047
Yb2 -0.03420 -0.00211 0.00035
Yb3 0.00040 -0.00106 0.00422
Yb4 -0.00048 -0.00032 0.00011
Yb5 -0.00049 0.00000 0.00021
Yb6 -0.00034 -0.00011 -0.00008
Yb7 0.00000 -0.00042 0.00022
Yb8 0.00041 0.00031 0.00015
Yb9 0.00046 0.00017 0.00013
Yb10 -0.00012 -0.00030 -0.00017
Yb11 -0.00070 0.00024 -0.00015
Yb12 -0.00055 0.00013 -0.00008
Yb13 -0.00039 -0.00061 0.00004
Yb14 0.00027 0.00078 0.00063
Yb15 0.00070 -0.00024 0.00022
Yb16 0.00040 -0.00051 -0.00045
Sm1 -0.00043 0.00006 0.00032
Sm2 0.00028 -0.00042 0.00127
Sm3 -0.00054 0.00077 -0.00030
Sm4 -0.00137 -0.00091 0.00008
Sm5 0.00979 -0.00478 0.00151
Sm6 0.00049 -0.00071 0.00004
Sm7 0.00010 -0.00012 -0.00046
Sm8 -0.00025 0.00033 -0.00037

Yb2 moved by -0.01500 -0.00002 -0.00006; energy -541683.894057
Eu1 0.00070 -0.00036 0.00005
Eu2 -0.00090 -0.00079 -0.00064
Eu3 -0.00165 -0.00100 -0.00064
Eu4 -0.00608 -0.00356 0.00490
Eu5 -0.00650 0.00361 -0.00099
Eu6 0.00029 0.00018 -0.00008
Eu7 0.00047 -0.00038 -0.00008
Eu8 -0.00016 -0.00005 0.00003
Eu9 -0.00059 0.00063 -0.00033
Eu10 -0.00016 -0.00027 -0.00011
Eu11 -0.00122 -0.00027 -0.00232
Eu12 0.00069 -0.00024 -0.00032
Eu13 -0.00010 0.00006 0.00007
Eu14 -0.00013 0.00043 -0.00085
Eu15 0.00035 -0.00044 0.00016
Eu16 -0.00022 0.00076 -0.00032
Eu17 -0.00016 -0.00001 -0.00013
Eu18 -0.00001 0.00024 -0.00006
Eu19 -0.00131 0.00052 -0.00076
Eu20 0.00000 -0.00018 -0.00003
Eu21 0.00055 -0.00155 -0.00007
Eu22 0.00041 0.00050 -0.00030
Eu23 -0.00475 -0.00288 0.00487
Eu24 -0.00078 -0.00008 -0.00002
Eu25 0.00099 0.00124 -0.00094
Eu26 0.00034 0.00010 0.00007
Eu27 -0.00063 -0.00059 0.00022
Eu28 -0.00019 0.00008 0.00071
Eu29 -0.00056 0.00034 0.00026
Eu30 -0.00102 0.00036 0.00031
Yb1 -0.00051 -0.00056 -0.00048
Yb2 0.03362 0.00017 -0.00002
Yb3 -0.00238 -0.00176 -0.00268
Yb4 -0.00006 0.00041 0.00003
Yb5 0.00006 0.00044 -0.00021
Yb6 -0.00022 -0.00007 0.00001
Yb7 0.00022 -0.00018 0.00023
Yb8 0.00042 0.00029 0.00018
Yb9 0.00037 0.00046 -0.00016
Yb10 -0.00017 -0.00007 -0.00036
Yb11 -0.00038 -0.00003 -0.00015
Yb12 -0.00004 0.00042 0.00016
Yb13 -0.00057 -0.00054 0.00056
Yb14 -0.00151 0.00059 0.00073
Yb15 0.00061 -0.00043 0.00043
Yb16 0.00049 -0.00078 -0.00007
Sm1 -0.00045 -0.00012 -0.00059
Sm2 -0.00032 0.00069 -0.00033
Sm3 0.00035 -0.00079 0.00069
Sm4 -0.00030 -0.00045 -0.00030
Sm5 -0.00879 0.00699 -0.00204
Sm6 0.00065 -0.00058 0.00084
Sm7 0.00004 -0.00010 0.00003
Sm8 0.00110 -0.00047 0.00081

Yb2 moved by 0.00424 0.01439 0.00000; energy -541683.894069
Eu1 0.00089 0.01115 0.00221
Eu2 -0.00068 -0.00048 -0.00034
Eu3 0.00203 0.00073 0.00062
Eu4 0.00579 0.00278 -0.00441
Eu5 -0.00116 0.00133 0.00013
Eu6 0.00049 0.00117 0.00000
Eu7 0.00074 0.00007 -0.00034
Eu8 -0.00012 -0.00022 -0.00014
Eu9 -0.00072 0.00047 0.00010
Eu10 -0.00027 0.00009 0.00052
Eu11 0.00035 0.00029 0.00153
Eu12 0.00084 0.00019 -0.00061
Eu13 -0.00017 0.00001 -0.00011
Eu14 -0.00044 0.00058 -0.00047
Eu15 0.00039 0.00004 0.00017
Eu16 -0.00048 -0.00051 0.00008
Eu17 0.00039 0.00076 -0.00020
Eu18 -0.00015 -0.00063 -0.00029
Eu19 -0.00108 0.00059 -0.00091
Eu20 0.00091 0.00094 0.00002
Eu21 0.00176 0.01198 0.00271
Eu22 0.00073 -0.00001 -0.00094
Eu23 0.00463 0.00244 -0.00428
Eu24 0.00008 0.00091 0.00023
Eu25 0.00077 0.00090 -0.00040
Eu26 0.00007 0.00014 0.00020
Eu27 -0.00068 -0.00071 0.00013
Eu28 -0.00008 -0.00005 0.00056
Eu29 -0.00012 0.00047 0.00005
Eu30 -0.00002 0.00038 -0.00010
Yb1 0.00063 0.00070 -0.00041
Yb2 -0.01093 -0.03525 0.00050
Yb3 -0.00030 -0.00055 0.00305
Yb4 -0.00088 -0.00112 0.00009
Yb5 -0.00052 0.00021 0.00019
Yb6 -0.00037 -0.00013 0.00000
Yb7 -0.00002 -0.00026 0.00047
Yb8 0.00045 0.00032 0.00015
Yb9 0.00035 0.00032 -0.00003
Yb10 -0.00015 -0.00033 -0.00036
Yb11 -0.00036 -0.00022 0.00010
Yb12 -0.00049 -0.00028 -0.00027
Yb13 -0.00048 -0.00060 0.00008
Yb14 -0.00037 0.00125 0.00080
Yb15 0.00056 -0.00033 0.00032
Yb16 0.00053 -0.00069 -0.00028
Sm1 -0.00027 0.00005 0.00001
Sm2 -0.00039 0.00049 0.00021
Sm3 0.00072 0.00052 -0.00023
Sm4 -0.00118 -0.00095 0.00005
Sm5 -0.00214 0.00180 -0.00051
Sm6 0.00046 -0.00057 0.00045
Sm7 0.00001 -0.00021 -0.00009
Sm8 0.00033 -0.00002 -0.00004

Yb2 moved by -0.00424 -0.01439 0.00000; energy -541683.894010
Eu1 -0.00031 -0.01062 -0.00224
Eu2 -0.00033 -0.00038 -0.00052
Eu3 -0.00083 -0.00101 -0.00033
Eu4 -0.00497 -0.00290 0.00410
Eu5 0.00198 -0.00093 0.00040
Eu6 0.00007 -0.00051 0.00008
Eu7 0.00020 -0.00044 0.00007
Eu8 -0.00016 -0.00009 -0.00008
Eu9 -0.00034 0.00042 -0.00025
Eu10 -0.00017 -0.00063 -0.00046
Eu11 -0.00075 -0.00040 -0.00136
Eu12 0.00049 -0.00037 -0.00007
Eu13 0.00010 0.00006 0.00044
Eu14 -0.00011 0.00043 -0.00053
Eu15 0.00014 -0.00085 0.00014
Eu16 -0.00031 0.00110 -0.00030
Eu17 -0.00031 0.00004 -0.00024
Eu18 0.00000 0.00049 -0.00011
Eu19 -0.00126 0.00056 -0.00069
Eu20 0.00047 -0.00067 -0.00049
Eu21 -0.00095 -0.01116 -0.00216
Eu22 0.00056 0.00083 -0.00020
Eu23 -0.00417 -0.00233 0.00426
Eu24 -0.00033 -0.00064 -0.00032
Eu25 0.00091 0.00127 -0.00088
Eu26 0.00039 -0.00025 -0.00019
Eu27 -0.00064 -0.00034 0.00002
Eu28 0.00021 -0.00025 0.00061
Eu29 -0.00011 0.00008 -0.00006
Eu30 -0.00059 -0.00049 0.00035
Yb1 -0.00075 -0.00077 0.00041
Yb2 0.01032 0.03331 -0.00021
Yb3 -0.00169 -0.00226 -0.00147
Yb4 0.00036 0.00123 0.00004
Yb5 0.00008 0.00023 -0.00019
Yb6 -0.00019 -0.00005 -0.00007
Yb7 0.00024 -0.00034 -0.00001
Yb8 0.00039 0.00028 0.00017
Yb9 0.00048 0.00031 0.00000
Yb10 -0.00015 -0.00004 -0.00017
Yb11 -0.00070 0.00042 -0.00040
Yb12 -0.00009 0.00084 0.00037
Yb13 -0.00049 -0.00054 0.00053
Yb14 -0.00089 0.00019 0.00051
Yb15 0.00075 -0.00035 0.00033
Yb16 0.00037 -0.00059 -0.00022
Sm1 -0.00060 -0.00010 -0.00028
Sm2 0.00035 -0.00023 0.00073
Sm3 -0.00091 -0.00053 0.00061
Sm4 -0.00052 -0.00041 -0.00026
Sm5 0.00338 0.00017 0.00005
Sm6 0.00067 -0.00073 0.00043
Sm7 0.00012 -0.00001 -0.00033
Sm8 0.00051 -0.00010 0.00044

Yb2 moved by 0.00122 0.00362 0.01451; energy -541683.894097
Eu1 0.00025 0.00497 0.00099
Eu2 -0.00044 -0.00039 -0.00039
Eu3 0.00142 0.00025 0.00114
Eu4 -0.00340 -0.00212 0.00268
Eu5 0.00154 -0.00025 0.00075
Eu6 0.00046 0.00054 -0.00009
Eu7 0.00045 -0.00019 -0.00012
Eu8 -0.00015 -0.00004 0.00005
Eu9 -0.00040 0.00058 -0.00012
Eu10 -0.00026 0.00016 0.00022
Eu11 0.00237 0.00084 0.00796
Eu12 0.00069 -0.00023 -0.00027
Eu13 0.00006 -0.00018 0.00034
Eu14 -0.00007 0.00050 -0.00042
Eu15 0.00019 -0.00030 0.00008
Eu16 -0.00041 0.00029 -0.00019
Eu17 -0.00007 0.00042 -0.00008
Eu18 -0.00020 -0.00017 -0.00015
Eu19 -0.00103 0.00047 -0.00079
Eu20 0.00043 0.00050 0.00049
Eu21 0.00135 0.00614 0.00150
Eu22 0.00044 0.00036 -0.00107
Eu23 -0.00344 -0.00237 0.00340
Eu24 0.00008 0.00023 0.00044
Eu25 0.00112 0.00116 -0.00137
Eu26 0.00025 0.00021 0.00012
Eu27 -0.00079 -0.00056 0.00002
Eu28 -0.00019 -0.00008 0.00052
Eu29 0.00004 0.00040 0.00001
Eu30 -0.00020 -0.00019 0.00061
Yb1 0.00093 -0.00067 -0.00020
Yb2 -0.00297 -0.00931 -0.03095
Yb3 0.00242 0.00021 0.01325
Yb4 -0.00027 -0.00013 0.00010
Yb5 -0.00008 0.00032 -0.00011
Yb6 -0.00014 -0.00017 -0.00023
Yb7 -0.00016 -0.00023 0.00045
Yb8 0.00038 0.00036 0.00027
Yb9 0.00047 0.00036 0.00001
Yb10 0.00011 -0.00045 0.00003
Yb11 -0.00036 -0.00012 -0.00016
Yb12 -0.00048 -0.00022 -0.00055
Yb13 -0.00072 -0.00057 0.00047
Yb14 -0.00055 0.00128 0.00149
Yb15 0.00030 -0.00039 0.00040
Yb16 0.00038 -0.00067 -0.00038
Sm1 0.00018 0.00003 0.00004
Sm2 0.00029 -0.00019 0.00046
Sm3 -0.00047 0.00016 0.00022
Sm4 -0.00042 -0.00087 -0.00013
Sm5 0.00098 0.00065 -0.00032
Sm6 0.00033 -0.00057 0.00001
Sm7 -0.00003 -0.00001 -0.00021
Sm8 -0.00032 0.00018 -0.00022

Yb2 moved by -0.00122 -0.00362 -0.01451; energy -541683.894036
Eu1 0.00031 -0.00420 -0.00093
Eu2 -0.00058 -0.00047 -0.00044
Eu3 -0.00019 -0.00052 -0.00083
Eu4 0.00418 0.00202 -0.00293
Eu5 -0.00070 0.00066 -0.00020
Eu6 0.00010 0.00014 0.00018
Eu7 0.00050 -0.00018 -0.00016
Eu8 -0.00014 -0.00028 -0.00026
Eu9 -0.00066 0.00031 -0.00003
Eu10 -0.00019 -0.00069 -0.00014
Eu11 -0.00266 -0.00093 -0.00752
Eu12 0.00063 0.00006 -0.00042
Eu13 -0.00013 0.00024 -0.00002
Eu14 -0.00048 0.00051 -0.00058
Eu15 0.00034 -0.00050 0.00022
Eu16 -0.00036 0.00031 -0.00004
Eu17 0.00015 0.00038 -0.00036
Eu18 0.00006 0.00001 -0.00025
Eu19 -0.00131 0.00067 -0.00082
Eu20 0.00092 -0.00019 -0.00090
Eu21 -0.00058 -0.00558 -0.00105
Eu22 0.00084 0.00046 -0.00007
Eu23 0.00392 0.00244 -0.00348
Eu24 -0.00033 0.00005 -0.00056
Eu25 0.00054 0.00101 0.00011
Eu26 0.00021 -0.00032 -0.00011
Eu27 -0.00052 -0.00050 0.00013
Eu28 0.00030 -0.00022 0.00065
Eu29 -0.00027 0.00014 -0.00001
Eu30 -0.00040 0.00006 -0.00036
Yb1 -0.00103 0.00057 0.00015
Yb2 0.00243 0.00742 0.03134
Yb3 -0.00456 -0.00307 -0.01214
Yb4 -0.00027 0.00021 0.00003
Yb5 -0.00035 0.00012 0.00012
Yb6 -0.00041 0.00000 0.00014
Yb7 0.00037 -0.00038 0.00000
Yb8 0.00046 0.00023 0.00005
Yb9 0.00036 0.00026 -0.00003
Yb10 -0.00040 0.00008 -0.00057
Yb11 -0.00071 0.00034 -0.00014
Yb12 -0.00010 0.00079 0.00066
Yb13 -0.00025 -0.00057 0.00014
Yb14 -0.00069 0.00011 -0.00015
Yb15 0.00101 -0.00029 0.00025
Yb16 0.00051 -0.00062 -0.00013
Sm1 -0.00107 -0.00009 -0.00031
Sm2 -0.00033 0.00046 0.00048
Sm3 0.00028 -0.00018 0.00017
Sm4 -0.00128 -0.00048 -0.00007
Sm5 0.00030 0.00132 -0.00016
Sm6 0.00081 -0.00070 0.00088
Sm7 0.00016 -0.00022 -0.00021
Sm8 0.00118 -0.00031 0.00065

Yb3 moved by 0.01500 0.00002 0.00006; energy -541683.893947
Eu1 0.00144 0.00040 0.00000
Eu2 -0.00090 -0.00046 -0.00025
Eu3 0.00699 0.00386 -0.00610
Eu4 0.00096 -0.00034 -0.00003
Eu5 -0.00010 -0.00016 -0.00032
Eu6 0.00007 0.00003 0.00024
Eu7 0.00046 0.00001 -0.00028
Eu8 -0.00019 -0.00016 0.00013
Eu9 -0.00059 0.00102 -0.00037
Eu10 -0.00047 -0.00006 0.00003
Eu11 -0.00023 -0.00007 0.00016
Eu12 0.00052 -0.00030 -0.00040
Eu13 -0.00002 -0.00016 0.00013
Eu14 -0.00006 0.00041 -0.00091
Eu15 0.00022 -0.00035 0.00010
Eu16 -0.00031 0.00044 -0.00009
Eu17 -0.00001 0.00007 -0.00022
Eu18 -0.00002 0.00011 -0.00004
Eu19 -0.00118 0.00050 -0.00089
Eu20 0.00060 0.00002 -0.00053
Eu21 0.00026 0.00021 0.00017
Eu22 0.00061 0.00034 -0.00026
Eu23 0.00010 0.00013 0.00023
Eu24 -0.00029 -0.00002 0.00001
Eu25 0.00760 0.00489 -0.00656
Eu26 0.00018 -0.00006 0.00012
Eu27 -0.00067 -0.00075 0.00032
Eu28 0.00001 0.00004 0.00025
Eu29 0.00009 0.00015 -0.00008
Eu30 -0.00044 -0.00005 0.00030
Yb1 0.01007 -0.00485 0.00110
Yb2 0.00109 -0.00063 0.00361
Yb3 -0.04328 -0.00122 0.00067
Yb4 -0.00025 0.00014 0.00000
Yb5 -0.00011 0.00026 -0.00006
Yb6 -0.00048 -0.00009 -0.00008
Yb7 0.00035 0.00041 0.00098
Yb8 0.00115 0.00019 0.00004
Yb9 0.00035 0.00036 -0.00007
Yb10 0.00030 0.00011 -0.00045
Yb11 -0.00053 -0.00005 -0.00017
Yb12 0.00067 0.00162 0.00031
Yb13 -0.00056 -0.00059 0.00075
Yb14 -0.00037 0.00198 0.00114
Yb15 0.00097 -0.00045 0.00050
Yb16 0.00050 -0.00065 -0.00029
Sm1 -0.00214 -0.00030 -0.00120
Sm2 -0.00012 0.00001 0.00054
Sm3 0.00036 -0.00045 -0.00011
Sm4 -0.00062 -0.00049 -0.00037
Sm5 0.00083 0.00229 0.00031
Sm6 0.00265 -0.00009 0.00531
Sm7 0.00007 0.00036 -0.00014
Sm8 0.01437 -0.00764 0.00279

Yb3 moved by -0.01500 -0.00002 -0.00006; energy -541683.894037
Eu1 -0.00086 0.00043 0.00003
Eu2 -0.00009 -0.00040 -0.00062
Eu3 -0.00579 -0.00420 0.00654
Eu4 -0.00011 0.00026 -0.00020
Eu5 0.00095 0.00056 0.00085
Eu6 0.00051 0.00064 -0.00015
Eu7 0.00048 -0.00039 0.00000
Eu8 -0.00009 -0.00015 -0.00034
Eu9 -0.00047 -0.00013 0.00020
Eu10 0.00003 -0.00046 0.00002
Eu11 -0.00013 -0.00005 0.00004
Eu12 0.00081 0.00012 -0.00028
Eu13 -0.00006 0.00023 0.00019
Eu14 -0.00048 0.00060 -0.00009
Eu15 0.00031 -0.00044 0.00022
Eu16 -0.00049 0.00016 -0.00015
Eu17 0.00009 0.00072 -0.00022
Eu18 -0.00012 -0.00026 -0.00037
Eu19 -0.00115 0.00064 -0.00070
Eu20 0.00077 0.00026 0.00007
Eu21 0.00050 0.00030 0.00029
Eu22 0.00068 0.00049 -0.00088
Eu23 0.00041 -0.00002 -0.00030
Eu24 0.00002 0.00031 -0.00012
Eu25 -0.00585 -0.00264 0.00517
Eu26 0.00028 -0.00005 -0.00011
Eu27 -0.00065 -0.00030 -0.00018
Eu28 0.00009 -0.00034 0.00092
Eu29 -0.00032 0.00038 0.00009
Eu30 -0.00019 -0.00009 -0.00006
Yb1 -0.00992 0.00460 -0.00105
Yb2 -0.00168 -0.00128 -0.00332
Yb3 0.04122 -0.00163 0.00087
Yb4 -0.00028 -0.00006 0.00013
Yb5 -0.00032 0.00017 0.00006
Yb6 -0.00008 -0.00008 0.00000
Yb7 -0.00011 -0.00103 -0.00055
Yb8 -0.00032 0.00041 0.00029
Yb9 0.00047 0.00027 0.00004
Yb10 -0.00060 -0.00048 -0.00008
Yb11 -0.00054 0.00027 -0.00013
Yb12 -0.00124 -0.00102 -0.00020
Yb13 -0.00040 -0.00055 -0.00015
Yb14 -0.00090 -0.00065 0.00021
Yb15 0.00031 -0.00022 0.00015
Yb16 0.00039 -0.00064 -0.00021
Sm1 0.00122 0.00021 0.00089
Sm2 0.00008 0.00022 0.00040
Sm3 -0.00054 0.00043 0.00051
Sm4 -0.00110 -0.00086 0.00017
Sm5 0.00040 -0.00025 -0.00078
Sm6 -0.00147 -0.00120 -0.00443
Sm7 0.00006 -0.00059 -0.00029
Sm8 -0.01382 0.00773 -0.00243

Yb3 moved by 0.00424 0.01439 0.00000; energy -541683.893944
Eu1 0.00033 0.00100 0.00035
Eu2 -0.00092 -0.00069 -0.00031
Eu3 0.00642 0.00332 -0.00514
Eu4 0.00008 0.00060 -0.00007
Eu5 0.00046 0.00000 0.00024
Eu6 -0.00018 -0.00067 0.00024
Eu7 0.00063 0.00012 -0.00036
Eu8 -0.00023 -0.00010 0.00004
Eu9 0.00009 0.00084 -0.00040
Eu10 0.00002 -0.00084 -0.00021
Eu11 -0.00008 0.00004 0.00020
Eu12 0.00037 -0.00072 -0.00008
Eu13 -0.00010 0.00032 0.00036
Eu14 -0.00021 0.00037 -0.00067
Eu15 0.00018 -0.00034 0.00003
Eu16 -0.00037 0.00095 -0.00019
Eu17 0.00001 0.00038 -0.00027
Eu18 -0.00006 -0.00005 -0.00031
Eu19 -0.00111 0.00064 -0.00087
Eu20 0.00069 0.00024 -0.00020
Eu21 0.00025 -0.00026 -0.00007
Eu22 0.00054 0.00040 -0.00021
Eu23 0.00018 -0.00011 0.00006
Eu24 -0.00029 -0.00003 -0.00025
Eu25 0.00662 0.00433 -0.00559
Eu26 0.00012 -0.00022 -0.00021
Eu27 -0.00085 -0.00045 0.00004
Eu28 0.00022 -0.00002 0.00050
Eu29 -0.00023 0.00032 -0.00002
Eu30 -0.00021 -0.00016 0.00026
Yb1 -0.00190 0.00164 0.00000
Yb2 0.00042 -0.00010 0.00251
Yb3 -0.01270 -0.04087 0.00158
Yb4 -0.00004 0.00023 -0.00003
Yb5 -0.00026 0.00019 -0.00015
Yb6 -0.00038 -0.00011 -0.00016
Yb7 0.00097 0.00020 -0.00065
Yb8 0.00063 0.00048 0.00022
Yb9 0.00046 0.00035 0.00001
Yb10 0.00031 -0.00021 0.00044
Yb11 -0.00074 0.00050 -0.00007
Yb12 0.00094 0.01337 0.00317
Yb13 -0.00044 -0.00057 0.00062
Yb14 0.00042 0.01413 0.00344
Yb15 0.00075 -0.00050 0.00026
Yb16 0.00042 -0.00063 -0.00017
Sm1 -0.00223 -0.00015 -0.00140
Sm2 0.00054 -0.00080 0.00066
Sm3 -0.00008 -0.00013 0.00041
Sm4 -0.00092 -0.00057 -0.00014
Sm5 0.00194 0.00187 -0.00111
Sm6 0.00171 0.00017 0.00411
Sm7 0.00025 0.00127 -0.00022
Sm8 -0.00249 0.00100 -0.00026

Yb3 moved by -0.00424 -0.01439 0.00000; energy -541683.894057
Eu1 0.00027 -0.00025 -0.00027
Eu2 -0.00010 -0.00018 -0.00054
Eu3 -0.00525 -0.00359 0.00553
Eu4 0.00071 -0.00070 -0.00018
Eu5 0.00041 0.00038 0.00030
Eu6 0.00076 0.00138 -0.00016
Eu7 0.00031 -0.00050 0.00007
Eu8 -0.00005 -0.00021 -0.00025
Eu9 -0.00116 0.00005 0.00025
Eu10 -0.00047 0.00032 0.00028
Eu11 -0.00029 -0.00016 0.00001
Eu12 0.00094 0.00053 -0.00062
Eu13 0.00002 -0.00026 -0.00002
Eu14 -0.00033 0.00064 -0.00034
Eu15 0.00035 -0.00044 0.00027
Eu16 -0.00039 -0.00034 -0.00004
Eu17 0.00008 0.00043 -0.00017
Eu18 -0.00008 -0.00010 -0.00010
Eu19 -0.00123 0.00050 -0.00074
Eu20 0.00068 0.00003 -0.00027
Eu21 0.00050 0.00078 0.00053
Eu22 0.00075 0.00042 -0.00091
Eu23 0.00031 0.00022 -0.00013
Eu24 0.00003 0.00031 0.00012
Eu25 -0.00487 -0.00215 0.00424
Eu26 0.00034 0.00012 0.00023
Eu27 -0.00046 -0.00061 0.00011
Eu28 -0.00010 -0.00028 0.00067
Eu29 0.00001 0.00023 0.00002
Eu30 -0.00040 0.00003 -0.00002
Yb1 0.00176 -0.00170 0.00000
Yb2 -0.00101 -0.00181 -0.00223
Yb3 0.01067 0.03804 -0.00005
Yb4 -0.00049 -0.00014 0.00017
Yb5 -0.00017 0.00024 0.00015
Yb6 -0.00019 -0.00005 0.00011
Yb7 -0.00075 -0.00082 0.00111
Yb8 0.00021 0.00012 0.00011
Yb9 0.00037 0.00028 -0.00004
Yb10 -0.00063 -0.00010 -0.00101
Yb11 -0.00033 -0.00028 -0.00023
Yb12 -0.00155 -0.01322 -0.00321
Yb13 -0.00053 -0.00057 -0.00001
Yb14 -0.00165 -0.01233 -0.00197
Yb15 0.00055 -0.00017 0.00039
Yb16 0.00048 -0.00066 -0.00033
Sm1 0.00134 0.00008 0.00109
Sm2 -0.00057 0.00105 0.00027
Sm3 -0.00014 0.00010 -0.00001
Sm4 -0.00079 -0.00078 -0.00006
Sm5 -0.00070 0.00016 0.00062
Sm6 -0.00055 -0.00143 -0.00320
Sm7 -0.00013 -0.00149 -0.00020
Sm8 0.00338 -0.00116 0.00069

Yb3 moved by 0.00122 0.00362 0.01451; energy -541683.893947
Eu1 0.00059 0.00082 0.00079
Eu2 -0.00039 -0.00044 -0.00053
Eu3 -0.00346 -0.00263 0.00387
Eu4 0.00036 -0.00006 0.00091
Eu5 -0.00027 -0.00018 -0.00024
Eu6 0.00026 0.00031 0.00001
Eu7 0.00041 -0.00020 0.00007
Eu8 -0.00002 0.00003 -0.00013
Eu9 -0.00067 0.00040 0.00008
Eu10 -0.00018 -0.00047 -0.00019
Eu11 -0.00020 0.00021 0.00047
Eu12 0.00070 -0.00038 -0.00056
Eu13 -0.00019 0.00032 0.00035
Eu14 -0.00053 0.00043 -0.00028
Eu15 0.00007 -0.00027 0.00026
Eu16 -0.00019 0.00048 -0.00015
Eu17 0.00020 0.00050 -0.00025
Eu18 -0.00013 0.00004 -0.00015
Eu19 -0.00122 0.00050 -0.00091
Eu20 0.00052 0.00015 -0.00020
Eu21 0.00030 -0.00042 -0.00019
Eu22 0.00085 0.00034 -0.00099
Eu23 0.00024 0.00033 -0.00041
Eu24 -0.00014 -0.00030 -0.00001
Eu25 -0.00323 -0.00117 0.00284
Eu26 0.00019 -0.00025 0.00031
Eu27 -0.00040 -0.00060 0.00021
Eu28 0.00012 -0.00016 0.00032
Eu29 -0.00019 0.00035 0.00004
Eu30 -0.00016 -0.00002 0.00013
Yb1 0.00089 -0.00016 0.00092
Yb2 0.00326 0.00061 0.01307
Yb3 -0.00428 -0.01052 -0.04075
Yb4 -0.00020 0.00005 0.00018
Yb5 -0.00025 0.00022 -0.00010
Yb6 -0.00040 0.00005 0.00000
Yb7 0.00118 -0.00081 -0.00054
Yb8 0.00048 0.00052 0.00025
Yb9 0.00036 0.00030 -0.00012
Yb10 -0.00013 0.00031 0.00014
Yb11 -0.00052 0.00048 -0.00007
Yb12 0.00011 0.00638 0.00204
Yb13 -0.00008 -0.00047 0.00063
Yb14 -0.00012 0.00690 0.00264
Yb15 0.00075 -0.00052 0.00024
Yb16 0.00042 -0.00064 -0.00015
Sm1 -0.00155 -0.00013 -0.00076
Sm2 0.00012 0.00003 0.00015
Sm3 -0.00047 -0.00006 0.00033
Sm4 -0.00157 -0.00091 0.00019
Sm5 0.00198 0.00053 -0.00095
Sm6 0.00516 0.00119 0.01604
Sm7 -0.00002 -0.00009 -0.00005
Sm8 0.00158 -0.00099 0.00120

Yb3 moved by -0.00122 -0.00362 -0.01451; energy -541683.894032
Eu1 -0.00003 -0.00002 -0.00074
Eu2 -0.00063 -0.00042 -0.00031
Eu3 0.00466 0.00232 -0.00356
Eu4 0.00042 -0.00005 -0.00116
Eu5 0.00114 0.00058 0.00079
Eu6 0.00030 0.00037 0.00007
Eu7 0.00054 -0.00017 -0.00035
Eu8 -0.00027 -0.00034 -0.00008
Eu9 -0.00039 0.00049 -0.00023
Eu10 -0.00026 -0.00006 0.00025
Eu11 -0.00018 -0.00033 -0.00027
Eu12 0.00063 0.00020 -0.00013
Eu13 0.00012 -0.00025 -0.00002
Eu14 -0.00002 0.00058 -0.00073
Eu15 0.00047 -0.00052 0.00004
Eu16 -0.00058 0.00012 -0.00009
Eu17 -0.00012 0.00031 -0.00018
Eu18 -0.00001 -0.00019 -0.00027
Eu19 -0.00111 0.00063 -0.00069
Eu20 0.00086 0.00012 -0.00025
Eu21 0.00046 0.00093 0.00063
Eu22 0.00043 0.00046 -0.00013
Eu23 0.00027 -0.00022 0.00032
Eu24 -0.00010 0.00059 -0.00011
Eu25 0.00494 0.00337 -0.00410
Eu26 0.00027 0.00014 -0.00030
Eu27 -0.00092 -0.00045 -0.00006
Eu28 -0.00001 -0.00015 0.00085
Eu29 -0.00003 0.00019 -0.00005
Eu30 -0.00045 -0.00011 0.00010
Yb1 -0.00105 0.00011 -0.00092
Yb2 -0.00369 -0.00246 -0.01237
Yb3 0.00228 0.00772 0.04227
Yb4 -0.00034 0.00004 -0.00005
Yb5 -0.00018 0.00021 0.00011
Yb6 -0.00016 -0.00021 -0.00006
Yb7 -0.00093 0.00015 0.00093
Yb8 0.00035 0.00008 0.00007
Yb9 0.00046 0.00033 0.00009
Yb10 -0.00017 -0.00066 -0.00069
Yb11 -0.00055 -0.00026 -0.00022
Yb12 -0.00070 -0.00591 -0.00193
Yb13 -0.00088 -0.00067 -0.00002
Yb14 -0.00111 -0.00547 -0.00129
Yb15 0.00056 -0.00015 0.00042
Yb16 0.00048 -0.00065 -0.00036
Sm1 0.00067 0.00008 0.00048
Sm2 -0.00016 0.00023 0.00079
Sm3 0.00027 0.00004 0.00006
Sm4 -0.00013 -0.00044 -0.00039
Sm5 -0.00078 0.00153 0.00052
Sm6 -0.00418 -0.00251 -0.01558
Sm7 0.00015 -0.00013 -0.00036
Sm8 -0.00069 0.00083 -0.00077

Yb4 moved by 0.01500 0.00002 0.00006; energy -541683.894045
Eu1 0.00528 0.00336 -0.00467
Eu2 -0.00044 -0.00066 -0.00007
Eu3 0.00126 -0.00014 0.00021
Eu4 0.00020 -0.00022 -0.00008
Eu5 0.00033 0.00042 0.00000
Eu6 0.00119 0.00105 0.00271
Eu7 0.00142 0.00003 0.00275
Eu8 -0.00039 0.00015 -0.00049
Eu9 -0.00027 0.00047 -0.00001
Eu10 -0.00020 -0.00038 -0.00034
Eu11 -0.00028 0.00031 0.00009
Eu12 0.00059 -0.00002 -0.00040
Eu13 -0.00008 -0.00004 0.00062
Eu14 -0.00004 0.00036 -0.00026
Eu15 0.00917 -0.00474 0.00188
Eu16 0.00056 0.00050 -0.00025
Eu17 0.00939 -0.00482 0.00094
Eu18 0.00013 0.00005 0.00012
Eu19 -0.00145 0.00046 -0.00052
Eu20 0.00063 -0.00021 -0.00005
Eu21 0.00034 0.00136 0.00084
Eu22 0.00111 0.00049 -0.00050
Eu23 0.00016 0.00121 0.00005
Eu24 0.00146 0.00023 0.00035
Eu25 0.00083 0.00106 -0.00062
Eu26 0.00560 0.00291 -0.00538
Eu27 -0.00058 -0.00065 -0.00033
Eu28 -0.00027 0.00002 0.00017
Eu29 -0.00030 0.00045 -0.00026
Eu30 -0.00051 -0.00014 0.00001
Yb1 -0.00021 -0.00017 0.00014
Yb2 -0.00050 -0.00154 0.00031
Yb3 -0.00099 -0.00118 0.00078
Yb4 -0.03309 0.00031 -0.00010
Yb5 -0.00023 0.00101 0.00095
Yb6 -0.00033 -0.00015 0.00001
Yb7 0.00006 -0.00030 0.00000
Yb8 0.00053 0.00018 0.00013
Yb9 0.00007 0.00028 0.00024
Yb10 -0.00014 -0.00016 -0.00010
Yb11 -0.00094 -0.00049 -0.00069
Yb12 -0.00020 0.00021 0.00018
Yb13 -0.00048 -0.00068 0.00026
Yb14 -0.00068 0.00071 0.00067
Yb15 0.00063 -0.00035 0.00026
Yb16 0.00076 -0.00079 -0.00029
Sm1 -0.00052 -0.00009 0.00003
Sm2 0.00013 0.00016 0.00117
Sm3 -0.00023 -0.00004 0.00017
Sm4 -0.00080 -0.00057 0.00009
Sm5 0.00094 0.00144 -0.00030
Sm6 0.00069 -0.00057 0.00030
Sm7 0.00001 -0.00008 -0.00076
Sm8 0.00058 -0.00009 0.00001

Yb4 moved by -0.01500 -0.00002 -0.00006; energy -541683.894080
Eu1 -0.00462 -0.00251 0.00463
Eu2 -0.00058 -0.00020 -0.00078
Eu3 -0.00001 -0.00014 0.00013
Eu4 0.00056 0.00010 -0.00018
Eu5 0.00052 -0.00004 0.00053
Eu6 -0.00060 -0.00035 -0.00262
Eu7 -0.00048 -0.00040 -0.00305
Eu8 0.00010 -0.00045 0.00027
Eu9 -0.00079 0.00042 -0.00014
Eu10 -0.00025 -0.00014 0.00042
Eu11 -0.00010 -0.00042 0.00012
Eu12 0.00074 -0.00016 -0.00031
Eu13 0.00000 0.00010 -0.00028
Eu14 -0.00050 0.00065 -0.00074
Eu15 -0.00845 0.00386 -0.00155
Eu16 -0.00131 0.00012 0.00002
Eu17 -0.00950 0.00578 -0.00142
Eu18 -0.00029 -0.00019 -0.00052
Eu19 -0.00088 0.00069 -0.00108
Eu20 0.00075 0.00049 -0.00041
Eu21 0.00043 -0.00079 -0.00035
Eu22 0.00016 0.00034 -0.00065
Eu23 0.00033 -0.00115 -0.00015
Eu24 -0.00165 0.00007 -0.00045
Eu25 0.00084 0.00111 -0.00066
Eu26 -0.00520 -0.00310 0.00550
Eu27 -0.00074 -0.00040 0.00047
Eu28 0.00040 -0.00033 0.00100
Eu29 0.00007 0.00009 0.00026
Eu30 -0.00011 0.00001 0.00022
Yb1 0.00008 0.00010 -0.00013
Yb2 -0.00008 -0.00037 -0.00001
Yb3 -0.00102 -0.00164 0.00075
Yb4 0.03254 -0.00026 0.00022
Yb5 -0.00023 -0.00055 -0.00093
Yb6 -0.00024 -0.00003 -0.00008
Yb7 0.00016 -0.00030 0.00045
Yb8 0.00031 0.00042 0.00018
Yb9 0.00078 0.00034 -0.00028
Yb10 -0.00016 -0.00021 -0.00044
Yb11 -0.00021 0.00067 0.00036
Yb12 -0.00039 0.00035 -0.00009
Yb13 -0.00049 -0.00047 0.00035
Yb14 -0.00057 0.00067 0.00069
Yb15 0.00069 -0.00033 0.00039
Yb16 0.00013 -0.00050 -0.00022
Sm1 -0.00037 0.00003 -0.00030
Sm2 -0.00018 0.00011 -0.00023
Sm3 0.00005 0.00001 0.00024
Sm4 -0.00092 -0.00079 -0.00028
Sm5 0.00031 0.00057 -0.00019
Sm6 0.00046 -0.00071 0.00058
Sm7 0.00012 -0.00015 0.00034
Sm8 0.00028 -0.00005 0.00041

Yb4 moved by 0.00424 0.01439 0.00000; energy -541683.894088
Eu1 0.00480 0.00244 -0.00420
Eu2 -0.00062 -0.00057 -0.00044
Eu3 0.00070 0.00051 0.00026
Eu4 0.00013 0.00010 -0.00001
Eu5 0.00069 0.00044 0.00019
Eu6 0.00088 0.00073 0.00190
Eu7 0.00107 0.00034 0.00198
Eu8 0.00008 0.00012 -0.00014
Eu9 -0.00053 0.00057 -0.00006
Eu10 -0.00027 -0.00042 -0.00013
Eu11 0.00006 0.00061 0.00015
Eu12 0.00065 -0.00003 -0.00034
Eu13 0.00001 -0.00007 0.00027
Eu14 -0.00040 0.00053 -0.00049
Eu15 -0.00170 0.00061 -0.00022
Eu16 -0.00010 0.00107 -0.00027
Eu17 -0.00267 0.00131 -0.00065
Eu18 0.00008 -0.00028 0.00000
Eu19 -0.00126 0.00072 -0.00076
Eu20 0.00013 -0.00091 -0.00021
Eu21 0.00168 0.01065 0.00276
Eu22 0.00105 0.00093 -0.00067
Eu23 0.00097 0.01085 0.00291
Eu24 0.00077 0.00101 0.00051
Eu25 0.00062 0.00090 -0.00073
Eu26 0.00474 0.00261 -0.00429
Eu27 -0.00068 -0.00071 -0.00004
Eu28 0.00030 -0.00005 0.00054
Eu29 -0.00006 0.00027 0.00006
Eu30 -0.00021 -0.00064 0.00003
Yb1 -0.00025 -0.00018 0.00011
Yb2 -0.00071 -0.00220 0.00033
Yb3 -0.00090 -0.00119 0.00073
Yb4 -0.00923 -0.03077 0.00027
Yb5 0.00066 0.00042 -0.00081
Yb6 -0.00039 -0.00032 -0.00002
Yb7 0.00003 -0.00029 -0.00001
Yb8 0.00037 0.00046 0.00023
Yb9 0.00032 0.00034 -0.00001
Yb10 -0.00019 -0.00021 -0.00027
Yb11 -0.00119 0.00049 -0.00062
Yb12 -0.00026 0.00019 0.00022
Yb13 -0.00047 -0.00023 0.00043
Yb14 -0.00085 0.00048 0.00048
Yb15 0.00066 -0.00037 0.00040
Yb16 0.00051 -0.00060 -0.00029
Sm1 -0.00062 -0.00024 -0.00023
Sm2 0.00036 0.00009 0.00074
Sm3 -0.00039 0.00001 0.00029
Sm4 -0.00048 -0.00099 -0.00004
Sm5 0.00088 0.00197 -0.00020
Sm6 0.00068 -0.00055 0.00046
Sm7 -0.00006 -0.00004 -0.00023
Sm8 0.00053 0.00002 0.00012

Yb4 moved by -0.00424 -0.01439 0.00000; energy -541683.894049
Eu1 -0.00417 -0.00162 0.00418
Eu2 -0.00040 -0.00028 -0.00041
Eu3 0.00053 -0.00075 0.00003
Eu4 0.00063 -0.00022 -0.00026
Eu5 0.00018 -0.00005 0.00035
Eu6 -0.00029 -0.00003 -0.00178
Eu7 -0.00013 -0.00072 -0.00229
Eu8 -0.00037 -0.00043 -0.00008
Eu9 -0.00053 0.00033 -0.00009
Eu10 -0.00017 -0.00011 0.00020
Eu11 -0.00043 -0.00072 0.00006
Eu12 0.00068 -0.00015 -0.00035
Eu13 -0.00008 0.00014 0.00007
Eu14 -0.00014 0.00048 -0.00052
Eu15 0.00220 -0.00139 0.00051
Eu16 -0.00067 -0.00045 0.00005
Eu17 0.00279 -0.00052 0.00022
Eu18 -0.00022 0.00013 -0.00041
Eu19 -0.00107 0.00042 -0.00084
Eu20 0.00126 0.00121 -0.00026
Eu21 -0.00095 -0.01041 -0.00236
Eu22 0.00024 -0.00014 -0.00044
Eu23 -0.00047 -0.01045 -0.00291
Eu24 -0.00098 -0.00073 -0.00063
Eu25 0.00106 0.00127 -0.00054
Eu26 -0.00431 -0.00273 0.00436
Eu27 -0.00064 -0.00034 0.00018
Eu28 -0.00018 -0.00026 0.00063
Eu29 -0.00016 0.00028 -0.00007
Eu30 -0.00040 0.00051 0.00021
Yb1 0.00012 0.00011 -0.00010
Yb2 0.00012 0.00029 -0.00001
Yb3 -0.00111 -0.00164 0.00079
Yb4 0.00868 0.03084 -0.00016
Yb5 -0.00109 0.00003 0.00082
Yb6 -0.00018 0.00014 -0.00006
Yb7 0.00018 -0.00032 0.00046
Yb8 0.00046 0.00014 0.00009
Yb9 0.00051 0.00028 -0.00002
Yb10 -0.00011 -0.00016 -0.00026
Yb11 0.00008 -0.00031 0.00031
Yb12 -0.00033 0.00036 -0.00013
Yb13 -0.00050 -0.00091 0.00018
Yb14 -0.00039 0.00090 0.00090
Yb15 0.00065 -0.00031 0.00025
Yb16 0.00039 -0.00068 -0.00022
Sm1 -0.00026 0.00018 -0.00004
Sm2 -0.00042 0.00018 0.00019
Sm3 0.00021 -0.00003 0.00010
Sm4 -0.00120 -0.00038 -0.00015
Sm5 0.00037 0.00005 -0.00028
Sm6 0.00045 -0.00072 0.00042
Sm7 0.00020 -0.00018 -0.00019
Sm8 0.00032 -0.00016 0.00029

Yb4 moved by 0.00122 0.00362 0.01451; energy -541683.894094
Eu1 -0.00281 -0.00167 0.00290
Eu2 -0.00023 -0.00060 -0.00050
Eu3 0.00070 0.00003 0.00072
Eu4 0.00037 0.00006 -0.00005
Eu5 0.00030 0.00000 0.00027
Eu6 0.00315 0.00150 0.00882
Eu7 0.00307 0.00156 0.01023
Eu8 -0.00035 -0.00006 -0.00024
Eu9 -0.00041 0.00041 -0.00004
Eu10 -0.00043 -0.00031 0.00005
Eu11 -0.00015 0.00024 -0.00007
Eu12 0.00047 0.00010 -0.00011
Eu13 0.00032 0.00007 0.00029
Eu14 -0.00002 0.00038 -0.00048
Eu15 0.00136 -0.00111 -0.00015
Eu16 -0.00061 0.00052 0.00027
Eu17 0.00102 -0.00018 -0.00013
Eu18 0.00007 0.00014 -0.00024
Eu19 -0.00099 0.00066 -0.00101
Eu20 0.00068 -0.00002 -0.00017
Eu21 0.00120 0.00503 0.00116
Eu22 0.00037 0.00060 0.00011
Eu23 0.00059 0.00468 0.00138
Eu24 0.00036 0.00064 0.00093
Eu25 0.00092 0.00074 -0.00052
Eu26 -0.00357 -0.00211 0.00337
Eu27 -0.00107 -0.00042 0.00041
Eu28 -0.00020 -0.00007 0.00035
Eu29 -0.00018 0.00044 0.00003
Eu30 -0.00043 -0.00014 0.00021
Yb1 0.00004 0.00003 -0.00012
Yb2 -0.00035 -0.00125 0.00022
Yb3 -0.00104 -0.00144 0.00088
Yb4 -0.00288 -0.00749 -0.02956
Yb5 0.00105 -0.00075 -0.00079
Yb6 -0.00028 -0.00015 -0.00012
Yb7 0.00016 -0.00047 0.00018
Yb8 0.00033 0.00044 0.00028
Yb9 0.00067 0.00027 -0.00009
Yb10 -0.00007 -0.00013 -0.00045
Yb11 -0.00101 -0.00007 0.00031
Yb12 -0.00017 0.00034 -0.00045
Yb13 -0.00048 -0.00026 0.00035
Yb14 -0.00087 0.00053 0.00041
Yb15 0.00050 -0.00029 0.00032
Yb16 0.00035 -0.00053 -0.00023
Sm1 -0.00039 -0.00045 0.00003
Sm2 0.00048 0.00025 0.00047
Sm3 -0.00039 0.00000 0.00040
Sm4 -0.00075 -0.00074 -0.00017
Sm5 0.00076 0.00148 -0.00034
Sm6 0.00057 -0.00070 0.00046
Sm7 -0.00022 -0.00002 -0.00012
Sm8 0.00041 0.00023 0.00031

Yb4 moved by -0.00122 -0.00362 -0.01451; energy -541683.894065
Eu1 0.00340 0.00249 -0.00286
Eu2 -0.00078 -0.00025 -0.00035
Eu3 0.00054 -0.00029 -0.00041
Eu4 0.00039 -0.00019 -0.00021
Eu5 0.00057 0.00039 0.00027
Eu6 -0.00268 -0.00084 -0.00898
Eu7 -0.00203 -0.00191 -0.01023
Eu8 0.00005 -0.00026 0.00001
Eu9 -0.00066 0.00048 -0.00012
Eu10 -0.00001 -0.00021 0.00002
Eu11 -0.00021 -0.00034 0.00028
Eu12 0.00084 -0.00028 -0.00057
Eu13 -0.00038 0.00001 0.00006
Eu14 -0.00052 0.00062 -0.00053
Eu15 -0.00087 0.00034 0.00045
Eu16 -0.00014 0.00007 -0.00054
Eu17 -0.00088 0.00094 -0.00031
Eu18 -0.00021 -0.00028 -0.00016
Eu19 -0.00136 0.00048 -0.00060
Eu20 0.00070 0.00030 -0.00029
Eu21 -0.00046 -0.00451 -0.00069
Eu22 0.00092 0.00023 -0.00122
Eu23 -0.00009 -0.00454 -0.00149
Eu24 -0.00059 -0.00039 -0.00106
Eu25 0.00076 0.00143 -0.00075
Eu26 0.00401 0.00196 -0.00336
Eu27 -0.00025 -0.00063 -0.00027
Eu28 0.00033 -0.00023 0.00082
Eu29 -0.00005 0.00011 -0.00002
Eu30 -0.00017 0.00001 0.00003
Yb1 -0.00017 -0.00010 0.00013
Yb2 -0.00023 -0.00064 0.00007
Yb3 -0.00097 -0.00139 0.00063
Yb4 0.00234 0.00756 0.02964
Yb5 -0.00151 0.00123 0.00085
Yb6 -0.00027 -0.00003 0.00003
Yb7 0.00006 -0.00014 0.00028
Yb8 0.00049 0.00015 0.00004
Yb9 0.00016 0.00036 0.00006
Yb10 -0.00022 -0.00024 -0.00010
Yb11 -0.00008 0.00028 -0.00061
Yb12 -0.00043 0.00021 0.00055
Yb13 -0.00048 -0.00088 0.00026
Yb14 -0.00037 0.00086 0.00095
Yb15 0.00081 -0.00039 0.00033
Yb16 0.00054 -0.00077 -0.00027
Sm1 -0.00049 0.00039 -0.00030
Sm2 -0.00053 0.00001 0.00046
Sm3 0.00022 -0.00001 0.00000
Sm4 -0.00096 -0.00062 -0.00002
Sm5 0.00049 0.00053 -0.00015
Sm6 0.00056 -0.00059 0.00043
Sm7 0.00037 -0.00019 -0.00030
Sm8 0.00044 -0.00037 0.00010

Yb5 moved by 0.01500 0.00002 0.00006; energy -541683.894004
Eu1 0.00052 0.00033 -0.00032
Eu2 -0.00061 -0.00048 -0.00022
Eu3 0.00048 -0.00008 0.00042
Eu4 0.00024 -0.00005 -0.00020
Eu5 0.00026 0.00028 0.00011
Eu6 0.00027 0.00043 -0.00017
Eu7 0.01047 -0.00570 0.00146
Eu8 0.00008 0.00008 -0.00023
Eu9 -0.00086 0.00038 0.00013
Eu10 0.00000 -0.00034 -0.00025
Eu11 0.00003 0.00015 -0.00007
Eu12 0.00043 -0.00010 -0.00088
Eu13 -0.00053 0.00008 0.00043
Eu14 -0.00043 0.00074 -0.00044
Eu15 0.00067 -0.00062 -0.00001
Eu16 -0.00029 0.00041 0.00008
Eu17 0.00133 0.00077 0.00269
Eu18 -0.00012 0.00004 0.00017
Eu19 -0.00128 0.00042 -0.00087
Eu20 0.00031 -0.00031 -0.00034
Eu21 0.00033 0.00018 0.00004
Eu22 0.00059 0.00043 -0.00068
Eu23 0.00633 0.00362 -0.00578
Eu24 -0.00030 0.00016 0.00029
Eu25 0.00093 0.00092 -0.00042
Eu26 0.00052 0.00123 0.00017
Eu27 0.00480 0.00272 -0.00494
Eu28 0.00013 -0.00012 0.00040
Eu29 -0.00026 0.00051 0.00012
Eu30 -0.00009 -0.00023 0.00044
Yb1 0.00004 0.00000 -0.00006
Yb2 -0.00057 -0.00118 0.00037
Yb3 -0.00090 -0.00149 0.00073
Yb4 -0.00026 0.00095 0.00115
Yb5 -0.03960 0.00134 0.00079
Yb6 -0.00067 -0.00080 -0.00036
Yb7 0.00047 -0.00044 0.00021
Yb8 0.00120 0.00037 0.00032
Yb9 0.00001 -0.00094 -0.00053
Yb10 0.00038 0.00025 -0.00077
Yb11 -0.00058 -0.00001 0.00000
Yb12 -0.00032 0.00026 0.00027
Yb13 0.00067 0.00123 0.00094
Yb14 -0.00052 0.00057 0.00086
Yb15 0.00072 -0.00043 0.00027
Yb16 0.01261 -0.00665 0.00180
Sm1 -0.00041 -0.00010 -0.00019
Sm2 -0.00009 0.00019 0.00050
Sm3 0.00004 -0.00011 -0.00002
Sm4 0.00025 -0.00041 -0.00060
Sm5 0.00077 0.00116 -0.00032
Sm6 0.00065 -0.00007 0.00046
Sm7 0.00180 0.00036 0.00301
Sm8 0.00031 0.00003 0.00001

Yb5 moved by -0.01500 -0.00002 -0.00006; energy -541683.894024
Eu1 0.00005 0.00046 0.00036
Eu2 -0.00040 -0.00038 -0.00062
Eu3 0.00075 -0.00019 -0.00010
Eu4 0.00053 -0.00006 -0.00007
Eu5 0.00062 0.00011 0.00045
Eu6 0.00030 0.00026 0.00026
Eu7 -0.00932 0.00515 -0.00170
Eu8 -0.00037 -0.00041 0.00002
Eu9 -0.00021 0.00050 -0.00028
Eu10 -0.00044 -0.00018 0.00031
Eu11 -0.00040 -0.00025 0.00028
Eu12 0.00088 -0.00007 0.00017
Eu13 0.00050 -0.00001 -0.00011
Eu14 -0.00011 0.00028 -0.00058
Eu15 -0.00013 -0.00018 0.00030
Eu16 -0.00048 0.00020 -0.00031
Eu17 -0.00122 0.00005 -0.00314
Eu18 -0.00002 -0.00020 -0.00057
Eu19 -0.00107 0.00072 -0.00074
Eu20 0.00107 0.00058 -0.00013
Eu21 0.00042 0.00036 0.00043
Eu22 0.00070 0.00040 -0.00046
Eu23 -0.00576 -0.00344 0.00557
Eu24 0.00004 0.00011 -0.00042
Eu25 0.00075 0.00126 -0.00086
Eu26 -0.00003 -0.00132 -0.00015
Eu27 -0.00618 -0.00384 0.00519
Eu28 -0.00001 -0.00018 0.00077
Eu29 0.00003 0.00004 -0.00012
Eu30 -0.00049 0.00010 -0.00019
Yb1 -0.00017 -0.00007 0.00007
Yb2 -0.00001 -0.00072 -0.00007
Yb3 -0.00111 -0.00134 0.00078
Yb4 -0.00026 -0.00087 -0.00103
Yb5 0.03923 -0.00093 -0.00074
Yb6 0.00020 0.00067 0.00033
Yb7 -0.00026 -0.00017 0.00025
Yb8 -0.00040 0.00025 0.00004
Yb9 0.00072 0.00153 0.00047
Yb10 -0.00067 -0.00063 0.00023
Yb11 -0.00049 0.00022 -0.00030
Yb12 -0.00026 0.00029 -0.00018
Yb13 -0.00165 -0.00242 -0.00034
Yb14 -0.00072 0.00080 0.00050
Yb15 0.00059 -0.00025 0.00038
Yb16 -0.01202 0.00557 -0.00238
Sm1 -0.00047 0.00004 -0.00007
Sm2 0.00005 0.00008 0.00042
Sm3 -0.00023 0.00009 0.00041
Sm4 -0.00196 -0.00095 0.00041
Sm5 0.00047 0.00086 -0.00017
Sm6 0.00048 -0.00121 0.00042
Sm7 -0.00168 -0.00059 -0.00343
Sm8 0.00053 -0.00015 0.00040

Yb5 moved by 0.00424 0.01439 0.00000; energy -541683.894037
Eu1 0.00028 0.00032 -0.00002
Eu2 -0.00073 -0.00049 -0.00061
Eu3 0.00059 -0.00007 0.00037
Eu4 0.00041 -0.00008 0.00007
Eu5 0.00039 0.00018 0.00025
Eu6 0.00016 0.00067 0.00005
Eu7 -0.00188 0.00096 -0.00053
Eu8 0.00034 0.00014 -0.00022
Eu9 -0.00060 0.00046 0.00013
Eu10 -0.00022 -0.00036 0.00012
Eu11 0.00023 0.00011 0.00001
Eu12 0.00078 -0.00004 -0.00039
Eu13 -0.00029 -0.00007 0.00024
Eu14 0.00011 -0.00020 -0.00058
Eu15 0.00031 -0.00016 0.00005
Eu16 -0.00003 0.00037 -0.00001
Eu17 0.00066 0.00066 0.00140
Eu18 0.00005 -0.00004 0.00004
Eu19 -0.00150 0.00010 -0.00078
Eu20 0.00016 -0.00112 -0.00009
Eu21 0.00002 0.00068 0.00044
Eu22 0.00078 0.00009 -0.00052
Eu23 0.00548 0.00280 -0.00490
Eu24 -0.00024 -0.00010 -0.00010
Eu25 0.00059 0.00124 -0.00067
Eu26 0.00145 0.00982 0.00206
Eu27 0.00405 0.00235 -0.00452
Eu28 0.00006 0.00009 0.00054
Eu29 -0.00007 0.00107 -0.00003
Eu30 -0.00050 -0.00001 -0.00002
Yb1 -0.00006 0.00005 0.00007
Yb2 -0.00058 -0.00096 0.00031
Yb3 -0.00093 -0.00147 0.00077
Yb4 0.00049 0.00027 -0.00066
Yb5 -0.01022 -0.03429 -0.00022
Yb6 -0.00130 0.00008 -0.00037
Yb7 -0.00001 -0.00016 0.00027
Yb8 0.00088 0.00103 -0.00021
Yb9 -0.00029 0.00027 -0.00038
Yb10 0.00017 -0.00153 0.00100
Yb11 -0.00060 -0.00015 -0.00023
Yb12 -0.00020 0.00021 0.00023
Yb13 0.00120 0.01379 0.00370
Yb14 -0.00060 0.00047 0.00057
Yb15 0.00069 -0.00009 0.00053
Yb16 -0.00194 0.00149 -0.00045
Sm1 -0.00052 -0.00042 -0.00063
Sm2 -0.00017 0.00026 0.00062
Sm3 0.00001 0.00018 -0.00008
Sm4 -0.00033 -0.00113 0.00163
Sm5 0.00117 0.00109 -0.00042
Sm6 0.00078 0.00039 0.00045
Sm7 0.00086 0.00109 0.00169
Sm8 0.00055 0.00013 0.00003

Yb5 moved by -0.00424 -0.01439 0.00000; energy -541683.894043
Eu1 0.00030 0.00046 0.00005
Eu2 -0.00029 -0.00037 -0.00023
Eu3 0.00064 -0.00020 -0.00006
Eu4 0.00034 -0.00004 -0.00033
Eu5 0.00046 0.00018 0.00030
Eu6 0.00040 0.00004 0.00004
Eu7 0.00280 -0.00131 0.00024
Eu8 -0.00062 -0.00045 0.00002
Eu9 -0.00047 0.00044 -0.00028
Eu10 -0.00022 -0.00017 -0.00004
Eu11 -0.00060 -0.00023 0.00020
Eu12 0.00054 -0.00014 -0.00033
Eu13 0.00021 0.00013 0.00009
Eu14 -0.00064 0.00120 -0.00042
Eu15 0.00023 -0.00061 0.00025
Eu16 -0.00071 0.00025 -0.00021
Eu17 -0.00055 0.00015 -0.00182
Eu18 -0.00019 -0.00012 -0.00044
Eu19 -0.00083 0.00106 -0.00084
Eu20 0.00119 0.00138 -0.00038
Eu21 0.00073 -0.00017 0.00003
Eu22 0.00050 0.00074 -0.00061
Eu23 -0.00493 -0.00268 0.00477
Eu24 -0.00001 0.00037 -0.00002
Eu25 0.00108 0.00094 -0.00062
Eu26 -0.00100 -0.01021 -0.00211
Eu27 -0.00543 -0.00342 0.00475
Eu28 0.00005 -0.00040 0.00062
Eu29 -0.00016 -0.00052 0.00004
Eu30 -0.00011 -0.00013 0.00027
Yb1 -0.00006 -0.00012 -0.00006
Yb2 0.00000 -0.00094 -0.00001
Yb3 -0.00108 -0.00135 0.00076
Yb4 -0.00102 -0.00019 0.00079
Yb5 0.00978 0.03464 0.00019
Yb6 0.00078 -0.00022 0.00032
Yb7 0.00023 -0.00045 0.00018
Yb8 -0.00004 -0.00043 0.00054
Yb9 0.00107 0.00031 0.00033
Yb10 -0.00048 0.00113 -0.00151
Yb11 -0.00046 0.00037 -0.00006
Yb12 -0.00037 0.00034 -0.00014
Yb13 -0.00212 -0.01449 -0.00296
Yb14 -0.00065 0.00091 0.00079
Yb15 0.00062 -0.00058 0.00011
Yb16 0.00288 -0.00280 -0.00005
Sm1 -0.00038 0.00036 0.00033
Sm2 0.00011 0.00001 0.00030
Sm3 -0.00021 -0.00021 0.00048
Sm4 -0.00139 -0.00017 -0.00185
Sm5 0.00007 0.00092 -0.00007
Sm6 0.00038 -0.00168 0.00043
Sm7 -0.00074 -0.00132 -0.00215
Sm8 0.00030 -0.00026 0.00040

Yb5 moved by 0.00122 0.00362 0.01451; energy -541683.894061
Eu1 0.00004 0.00037 0.00045
Eu2 -0.00035 -0.00055 0.00010
Eu3 0.00065 -0.00010 -0.00001
Eu4 0.00024 0.00012 -0.00003
Eu5 0.00010 0.00041 -0.00001
Eu6 -0.00021 0.00062 -0.00003
Eu7 0.00155 -0.00091 0.00015
Eu8 -0.00023 -0.00027 -0.00019
Eu9 -0.00033 0.00052 -0.00025
Eu10 -0.00048 -0.00023 0.00039
Eu11 -0.00013 -0.00009 -0.00012
Eu12 0.00034 -0.00013 -0.00058
Eu13 0.00027 0.00000 0.00006
Eu14 0.00000 0.00034 -0.00062
Eu15 0.00003 -0.00036 0.00014
Eu16 -0.00018 0.00018 -0.00002
Eu17 0.00311 0.00182 0.00970
Eu18 0.00047 -0.00002 -0.00007
Eu19 -0.00138 0.00038 -0.00075
Eu20 0.00063 -0.00014 -0.00019
Eu21 0.00011 0.00067 0.00038
Eu22 0.00070 0.00044 -0.00065
Eu23 -0.00384 -0.00221 0.00363
Eu24 0.00015 0.00008 -0.00009
Eu25 0.00095 0.00111 -0.00057
Eu26 0.00064 0.00414 0.00112
Eu27 -0.00428 -0.00284 0.00353
Eu28 -0.00012 0.00016 0.00085
Eu29 -0.00014 0.00033 -0.00005
Eu30 0.00020 -0.00026 0.00006
Yb1 -0.00019 0.00003 0.00023
Yb2 -0.00016 -0.00082 0.00002
Yb3 -0.00104 -0.00155 0.00070
Yb4 0.00085 -0.00099 -0.00076
Yb5 -0.00225 -0.00893 -0.03566
Yb6 -0.00084 -0.00032 0.00018
Yb7 -0.00018 -0.00009 0.00038
Yb8 0.00057 0.00046 0.00069
Yb9 -0.00028 -0.00002 0.00068
Yb10 -0.00012 0.00085 -0.00092
Yb11 -0.00065 -0.00005 -0.00015
Yb12 0.00018 0.00036 0.00030
Yb13 0.00031 0.00567 0.00239
Yb14 -0.00038 0.00027 0.00099
Yb15 0.00069 -0.00013 0.00045
Yb16 0.00231 -0.00130 0.00066
Sm1 -0.00053 -0.00001 -0.00016
Sm2 -0.00011 0.00045 0.00079
Sm3 -0.00026 0.00003 0.00020
Sm4 -0.00116 0.00040 0.00028
Sm5 0.00041 0.00084 -0.00006
Sm6 0.00048 -0.00014 0.00037
Sm7 0.00345 0.00165 0.01189
Sm8 0.00031 -0.00027 0.00019

Yb5 moved by -0.00122 -0.00362 -0.01451; energy -541683.894006
Eu1 0.00055 0.00044 -0.00040
Eu2 -0.00067 -0.00031 -0.00095
Eu3 0.00059 -0.00017 0.00034
Eu4 0.00052 -0.00024 -0.00022
Eu5 0.00077 -0.00003 0.00056
Eu6 0.00077 0.00005 0.00011
Eu7 -0.00064 0.00056 -0.00045
Eu8 -0.00006 -0.00004 -0.00002
Eu9 -0.00074 0.00037 0.00010
Eu10 0.00004 -0.00029 -0.00032
Eu11 -0.00025 -0.00002 0.00032
Eu12 0.00097 -0.00005 -0.00012
Eu13 -0.00034 0.00006 0.00027
Eu14 -0.00054 0.00068 -0.00039
Eu15 0.00050 -0.00043 0.00016
Eu16 -0.00060 0.00043 -0.00021
Eu17 -0.00312 -0.00106 -0.01044
Eu18 -0.00061 -0.00013 -0.00034
Eu19 -0.00096 0.00077 -0.00085
Eu20 0.00075 0.00041 -0.00028
Eu21 0.00064 -0.00014 0.00008
Eu22 0.00060 0.00039 -0.00048
Eu23 0.00438 0.00234 -0.00371
Eu24 -0.00039 0.00020 -0.00003
Eu25 0.00072 0.00106 -0.00072
Eu26 -0.00018 -0.00429 -0.00109
Eu27 0.00293 0.00175 -0.00339
Eu28 0.00023 -0.00047 0.00033
Eu29 -0.00009 0.00022 0.00005
Eu30 -0.00081 0.00012 0.00018
Yb1 0.00007 -0.00010 -0.00022
Yb2 -0.00041 -0.00107 0.00027
Yb3 -0.00096 -0.00127 0.00082
Yb4 -0.00136 0.00105 0.00084
Yb5 0.00180 0.00932 0.03558
Yb6 0.00030 0.00016 -0.00025
Yb7 0.00040 -0.00052 0.00008
Yb8 0.00021 0.00021 -0.00028
Yb9 0.00109 0.00063 -0.00072
Yb10 -0.00018 -0.00123 0.00040
Yb11 -0.00042 0.00028 -0.00014
Yb12 -0.00077 0.00019 -0.00021
Yb13 -0.00126 -0.00675 -0.00179
Yb14 -0.00086 0.00111 0.00038
Yb15 0.00062 -0.00055 0.00019
Yb16 -0.00137 -0.00001 -0.00116
Sm1 -0.00035 -0.00006 -0.00013
Sm2 0.00007 -0.00017 0.00012
Sm3 0.00007 -0.00006 0.00020
Sm4 -0.00055 -0.00173 -0.00050
Sm5 0.00084 0.00117 -0.00042
Sm6 0.00066 -0.00114 0.00051
Sm7 -0.00319 -0.00184 -0.01192
Sm8 0.00054 0.00014 0.00022

Yb6 moved by 0.01500 0.00002 0.00006; energy -541683.894063
Eu1 0.00020 0.00041 -0.00002
Eu2 -0.00046 -0.00044 -0.00036
Eu3 0.00060 -0.00012 -0.00015
Eu4 0.00054 0.00010 -0.00024
Eu5 0.00062 -0.00001 0.00022
Eu6 0.00011 0.00019 0.00016
Eu7 0.00079 0.00103 -0.00004
Eu8 -0.00059 -0.00014 -0.00022
Eu9 -0.00065 0.00025 0.00018
Eu10 -0.00067 -0.00016 -0.00023
Eu11 0.00470 0.00250 -0.00396
Eu12 0.00110 -0.00037 0.00025
Eu13 0.00724 -0.00297 0.00098
Eu14 -0.00027 0.00094 -0.00078
Eu15 0.00032 -0.00036 0.00012
Eu16 -0.00050 0.00020 -0.00005
Eu17 0.00001 0.00049 0.00026
Eu18 -0.00006 0.00007 -0.00006
Eu19 -0.00140 0.00081 -0.00077
Eu20 0.00130 0.00009 -0.00011
Eu21 0.00041 0.00065 0.00021
Eu22 0.00070 0.00012 -0.00051
Eu23 0.00120 0.00047 0.00253
Eu24 0.00045 0.00012 -0.00008
Eu25 0.00089 0.00114 -0.00063
Eu26 0.00026 -0.00001 0.00008
Eu27 -0.00027 0.00003 -0.00027
Eu28 0.00033 -0.00012 0.00004
Eu29 0.00007 0.00016 0.00018
Eu30 -0.00038 -0.00033 0.00035
Yb1 0.00002 0.00007 0.00041
Yb2 -0.00035 -0.00102 0.00031
Yb3 -0.00121 -0.00146 0.00066
Yb4 -0.00032 -0.00005 0.00008
Yb5 -0.00070 -0.00076 -0.00032
Yb6 -0.03510 0.00146 -0.00084
Yb7 -0.00159 -0.00134 -0.00037
Yb8 0.00038 -0.00005 0.00054
Yb9 0.00057 0.00039 -0.00008
Yb10 -0.00006 -0.00012 -0.00030
Yb11 -0.00051 0.00006 -0.00029
Yb12 0.00196 0.00121 0.00459
Yb13 0.01061 -0.00604 0.00236
Yb14 -0.00074 0.00108 0.00042
Yb15 0.00124 -0.00053 0.00029
Yb16 0.00085 -0.00076 -0.00018
Sm1 0.00124 -0.00118 -0.00099
Sm2 -0.00014 -0.00032 0.00086
Sm3 -0.00012 0.00010 -0.00007
Sm4 -0.00128 -0.00066 -0.00057
Sm5 0.00075 0.00102 -0.00007
Sm6 0.00140 0.00092 0.00105
Sm7 0.00623 0.00346 -0.00465
Sm8 0.00018 -0.00025 0.00003

Yb6 moved by -0.01500 -0.00002 -0.00006; energy -541683.894033
Eu1 0.00037 0.00039 0.00005
Eu2 -0.00055 -0.00043 -0.00050
Eu3 0.00064 -0.00015 0.00046
Eu4 0.00022 -0.00022 -0.00003
Eu5 0.00025 0.00040 0.00032
Eu6 0.00045 0.00050 -0.00006
Eu7 0.00019 -0.00135 -0.00023
Eu8 0.00031 -0.00018 0.00001
Eu9 -0.00042 0.00063 -0.00033
Eu10 0.00022 -0.00036 0.00030
Eu11 -0.00500 -0.00258 0.00406
Eu12 0.00023 0.00021 -0.00098
Eu13 -0.00712 0.00292 -0.00064
Eu14 -0.00026 0.00007 -0.00023
Eu15 0.00022 -0.00044 0.00019
Eu16 -0.00025 0.00041 -0.00016
Eu17 0.00007 0.00032 -0.00070
Eu18 -0.00008 -0.00023 -0.00033
Eu19 -0.00094 0.00033 -0.00084
Eu20 0.00008 0.00016 -0.00034
Eu21 0.00036 -0.00014 0.00026
Eu22 0.00059 0.00071 -0.00063
Eu23 -0.00066 -0.00034 -0.00259
Eu24 -0.00070 0.00017 -0.00004
Eu25 0.00079 0.00104 -0.00064
Eu26 0.00020 -0.00010 -0.00007
Eu27 -0.00105 -0.00109 0.00042
Eu28 -0.00021 -0.00018 0.00114
Eu29 -0.00029 0.00038 -0.00018
Eu30 -0.00023 0.00021 -0.00011
Yb1 -0.00014 -0.00013 -0.00041
Yb2 -0.00023 -0.00088 -0.00001
Yb3 -0.00080 -0.00137 0.00086
Yb4 -0.00022 0.00013 0.00005
Yb5 0.00017 0.00116 0.00029
Yb6 0.03461 -0.00166 0.00077
Yb7 0.00189 0.00077 0.00085
Yb8 0.00049 0.00065 -0.00023
Yb9 0.00026 0.00023 0.00005
Yb10 -0.00025 -0.00025 -0.00024
Yb11 -0.00056 0.00016 -0.00001
Yb12 -0.00257 -0.00067 -0.00449
Yb13 -0.01188 0.00509 -0.00183
Yb14 -0.00051 0.00029 0.00094
Yb15 0.00007 -0.00014 0.00035
Yb16 0.00003 -0.00053 -0.00032
Sm1 -0.00213 0.00115 0.00075
Sm2 0.00009 0.00059 0.00005
Sm3 -0.00007 -0.00012 0.00045
Sm4 -0.00043 -0.00070 0.00039
Sm5 0.00049 0.00100 -0.00042
Sm6 -0.00028 -0.00225 -0.00019
Sm7 -0.00620 -0.00378 0.00436
Sm8 0.00066 0.00011 0.00039

Yb6 moved by 0.00424 0.01439 0.00000; energy -541683.894032
Eu1 0.00027 0.00044 -0.00007
Eu2 -0.00041 -0.00045 -0.00044
Eu3 0.00070 0.00010 0.00014
Eu4 0.00050 0.00001 -0.00013
Eu5 0.00041 0.00001 0.00021
Eu6 0.00018 0.00022 0.00030
Eu7 0.00217 0.00970 0.00227
Eu8 -0.00026 -0.00046 -0.00021
Eu9 -0.00065 0.00034 -0.00003
Eu10 -0.00002 -0.00032 0.00015
Eu11 0.00371 0.00233 -0.00322
Eu12 0.00061 0.00125 -0.00083
Eu13 -0.00170 0.00075 0.00011
Eu14 -0.00006 0.00067 -0.00056
Eu15 0.00018 -0.00017 0.00017
Eu16 -0.00061 0.00017 -0.00030
Eu17 0.00011 0.00034 -0.00001
Eu18 0.00000 0.00010 -0.00020
Eu19 -0.00100 0.00000 -0.00088
Eu20 0.00062 0.00142 -0.00105
Eu21 0.00049 0.00050 0.00005
Eu22 0.00018 -0.00034 -0.00037
Eu23 0.00092 0.00065 0.00162
Eu24 0.00018 0.00057 -0.00009
Eu25 0.00098 0.00173 -0.00064
Eu26 0.00067 0.00060 -0.00005
Eu27 0.00001 -0.00026 0.00001
Eu28 -0.00008 -0.00026 0.00044
Eu29 -0.00014 0.00045 -0.00002
Eu30 -0.00052 -0.00021 0.00031
Yb1 0.00004 -0.00004 0.00023
Yb2 -0.00033 -0.00101 0.00012
Yb3 -0.00107 -0.00145 0.00087
Yb4 -0.00033 -0.00020 0.00008
Yb5 -0.00107 0.00029 -0.00037
Yb6 -0.00856 -0.03491 -0.00131
Yb7 -0.00108 -0.00047 -0.00037
Yb8 0.00060 0.00008 0.00011
Yb9 0.00048 0.00036 -0.00007
Yb10 -0.00035 -0.00049 -0.00010
Yb11 -0.00053 0.00027 -0.00031
Yb12 0.00109 0.00119 0.00292
Yb13 -0.00287 0.00115 -0.00025
Yb14 -0.00072 0.00100 0.00041
Yb15 0.00065 -0.00010 0.00040
Yb16 0.00057 -0.00080 -0.00035
Sm1 -0.00064 0.00048 0.00050
Sm2 -0.00022 -0.00012 0.00066
Sm3 0.00003 -0.00019 0.00038
Sm4 -0.00101 -0.00062 0.00006
Sm5 0.00048 0.00060 -0.00051
Sm6 0.00203 0.01133 0.00340
Sm7 0.00490 0.00293 -0.00406
Sm8 0.00039 0.00079 0.00084

Yb6 moved by -0.00424 -0.01439 0.00000; energy -541683.894049
Eu1 0.00032 0.00036 0.00011
Eu2 -0.00061 -0.00041 -0.00042
Eu3 0.00054 -0.00037 0.00016
Eu4 0.00026 -0.00013 -0.00013
Eu5 0.00045 0.00036 0.00033
Eu6 0.00039 0.00047 -0.00021
Eu7 -0.00124 -0.01034 -0.00264
Eu8 -0.00002 0.00016 0.00000
Eu9 -0.00041 0.00055 -0.00012
Eu10 -0.00041 -0.00021 -0.00007
Eu11 -0.00404 -0.00245 0.00338
Eu12 0.00072 -0.00147 0.00016
Eu13 0.00160 -0.00067 0.00021
Eu14 -0.00049 0.00034 -0.00044
Eu15 0.00036 -0.00062 0.00013
Eu16 -0.00014 0.00044 0.00008
Eu17 -0.00002 0.00046 -0.00043
Eu18 -0.00015 -0.00025 -0.00020
Eu19 -0.00133 0.00113 -0.00072
Eu20 0.00075 -0.00110 0.00053
Eu21 0.00026 0.00002 0.00041
Eu22 0.00108 0.00115 -0.00075
Eu23 -0.00040 -0.00053 -0.00167
Eu24 -0.00044 -0.00029 -0.00002
Eu25 0.00068 0.00045 -0.00064
Eu26 -0.00021 -0.00072 0.00006
Eu27 -0.00133 -0.00079 0.00014
Eu28 0.00019 -0.00003 0.00074
Eu29 -0.00009 0.00010 0.00003
Eu30 -0.00010 0.00007 -0.00008
Yb1 -0.00016 -0.00003 -0.00022
Yb2 -0.00025 -0.00089 0.00017
Yb3 -0.00095 -0.00138 0.00064
Yb4 -0.00020 0.00029 0.00006
Yb5 0.00059 0.00012 0.00035
Yb6 0.00803 0.03474 0.00122
Yb7 0.00134 -0.00011 0.00083
Yb8 0.00024 0.00051 0.00021
Yb9 0.00035 0.00027 0.00004
Yb10 0.00006 0.00012 -0.00044
Yb11 -0.00053 -0.00006 0.00001
Yb12 -0.00170 -0.00066 -0.00287
Yb13 0.00195 -0.00232 0.00087
Yb14 -0.00053 0.00038 0.00095
Yb15 0.00067 -0.00057 0.00025
Yb16 0.00032 -0.00049 -0.00016
Sm1 -0.00024 -0.00055 -0.00078
Sm2 0.00017 0.00038 0.00026
Sm3 -0.00021 0.00016 0.00001
Sm4 -0.00071 -0.00074 -0.00026
Sm5 0.00077 0.00142 0.00002
Sm6 -0.00085 -0.01222 -0.00242
Sm7 -0.00486 -0.00319 0.00373
Sm8 0.00046 -0.00091 -0.00042

Yb6 moved by 0.00122 0.00362 0.01451; energy -541683.894027
Eu1 0.00015 0.00042 -0.00015
Eu2 -0.00021 -0.00053 -0.00039
Eu3 0.00051 0.00028 0.00043
Eu4 0.00050 -0.00002 -0.00003
Eu5 0.00000 0.00010 0.00026
Eu6 0.00060 0.00051 -0.00109
Eu7 0.00116 0.00469 0.00135
Eu8 -0.00011 -0.00018 0.00004
Eu9 -0.00032 0.00024 -0.00019
Eu10 -0.00064 -0.00014 -0.00031
Eu11 -0.00312 -0.00167 0.00273
Eu12 0.00090 -0.00028 0.00076
Eu13 0.00050 -0.00026 0.00053
Eu14 -0.00042 0.00046 -0.00044
Eu15 0.00019 -0.00028 0.00012
Eu16 -0.00045 0.00007 -0.00011
Eu17 0.00054 0.00046 -0.00024
Eu18 0.00000 -0.00008 -0.00028
Eu19 -0.00121 0.00061 -0.00084
Eu20 0.00090 -0.00047 0.00084
Eu21 0.00041 0.00017 0.00020
Eu22 0.00060 0.00042 -0.00046
Eu23 0.00297 0.00140 0.00829
Eu24 0.00017 0.00046 0.00029
Eu25 0.00095 0.00148 -0.00073
Eu26 0.00037 0.00022 -0.00024
Eu27 -0.00082 -0.00047 0.00018
Eu28 -0.00045 -0.00022 0.00085
Eu29 -0.00007 0.00020 -0.00001
Eu30 -0.00041 -0.00004 0.00015
Yb1 0.00027 0.00002 0.00013
Yb2 -0.00035 -0.00092 -0.00004
Yb3 -0.00106 -0.00155 0.00085
Yb4 -0.00024 0.00000 -0.00001
Yb5 -0.00078 -0.00002 0.00020
Yb6 -0.00337 -0.00994 -0.03667
Yb7 -0.00098 -0.00087 0.00073
Yb8 0.00047 0.00035 -0.00004
Yb9 0.00042 0.00022 -0.00004
Yb10 -0.00031 -0.00037 -0.00010
Yb11 -0.00060 0.00012 -0.00002
Yb12 0.00472 0.00274 0.01376
Yb13 0.00113 -0.00124 0.00087
Yb14 -0.00072 0.00029 0.00080
Yb15 0.00023 -0.00007 0.00033
Yb16 0.00060 -0.00078 -0.00022
Sm1 -0.00086 0.00138 0.00186
Sm2 0.00049 0.00029 0.00030
Sm3 -0.00022 0.00006 0.00026
Sm4 -0.00138 -0.00030 -0.00054
Sm5 0.00063 0.00057 -0.00003
Sm6 0.00131 0.00392 0.00203
Sm7 -0.00321 -0.00242 0.00342
Sm8 0.00049 0.00092 0.00062

Yb6 moved by -0.00122 -0.00362 -0.01451; energy -541683.894023
Eu1 0.00042 0.00036 0.00016
Eu2 -0.00081 -0.00033 -0.00046
Eu3 0.00072 -0.00054 -0.00011
Eu4 0.00026 -0.00010 -0.00024
Eu5 0.00087 0.00028 0.00029
Eu6 -0.00003 0.00019 0.00115
Eu7 -0.00021 -0.00510 -0.00163
Eu8 -0.00017 -0.00014 -0.00025
Eu9 -0.00075 0.00065 0.00004
Eu10 0.00019 -0.00038 0.00038
Eu11 0.00278 0.00158 -0.00252
Eu12 0.00042 0.00009 -0.00147
Eu13 -0.00061 0.00034 -0.00020
Eu14 -0.00013 0.00056 -0.00057
Eu15 0.00036 -0.00052 0.00018
Eu16 -0.00030 0.00055 -0.00011
Eu17 -0.00046 0.00034 -0.00020
Eu18 -0.00013 -0.00008 -0.00012
Eu19 -0.00113 0.00054 -0.00076
Eu20 0.00046 0.00075 -0.00132
Eu21 0.00034 0.00035 0.00025
Eu22 0.00068 0.00040 -0.00067
Eu23 -0.00257 -0.00132 -0.00865
Eu24 -0.00040 -0.00021 -0.00045
Eu25 0.00073 0.00070 -0.00055
Eu26 0.00008 -0.00033 0.00026
Eu27 -0.00049 -0.00058 -0.00003
Eu28 0.00057 -0.00008 0.00032
Eu29 -0.00015 0.00036 0.00001
Eu30 -0.00018 -0.00009 0.00009
Yb1 -0.00040 -0.00009 -0.00012
Yb2 -0.00024 -0.00098 0.00036
Yb3 -0.00095 -0.00129 0.00066
Yb4 -0.00029 0.00010 0.00014
Yb5 0.00032 0.00045 -0.00021
Yb6 0.00275 0.00972 0.03646
Yb7 0.00121 0.00026 -0.00026
Yb8 0.00037 0.00025 0.00037
Yb9 0.00041 0.00040 0.00001
Yb10 0.00001 0.00000 -0.00044
Yb11 -0.00047 0.00009 -0.00028
Yb12 -0.00512 -0.00214 -0.01327
Yb13 -0.00205 0.00007 -0.00025
Yb14 -0.00053 0.00109 0.00055
Yb15 0.00108 -0.00061 0.00031
Yb16 0.00030 -0.00051 -0.00028
Sm1 -0.00012 -0.00135 -0.00202
Sm2 -0.00054 -0.00003 0.00062
Sm3 0.00002 -0.00008 0.00013
Sm4 -0.00031 -0.00106 0.00035
Sm5 0.00061 0.00145 -0.00046
Sm6 -0.00015 -0.00517 -0.00117
Sm7 0.00333 0.00217 -0.00384
Sm8 0.00034 -0.00105 -0.00019

Yb7 moved by 0.01500 0.00002 0.00006; energy -541683.894033
Eu1 0.00026 0.00044 0.00036
Eu2 -0.00040 -0.00042 -0.00015
Eu3 0.00083 -0.00012 0.00004
Eu4 0.00017 -0.00022 -0.00017
Eu5 0.00028 0.00017 0.00011
Eu6 0.00019 0.00023 0.00008
Eu7 0.00049 0.00030 0.00002
Eu8 -0.00022 -0.00062 -0.00007
Eu9 -0.00060 0.00066 -0.00020
Eu10 0.00036 -0.00042 0.00003
Eu11 0.00122 0.00069 0.00366
Eu12 0.00047 -0.00039 -0.00031
Eu13 0.00019 0.00132 0.00033
Eu14 0.00604 0.00396 -0.00592
Eu15 0.00055 -0.00020 -0.00010
Eu16 -0.00033 0.00045 -0.00011
Eu17 0.00018 0.00041 -0.00029
Eu18 -0.00019 -0.00019 -0.00012
Eu19 -0.00129 0.00116 -0.00105
Eu20 0.00038 0.00019 -0.00037
Eu21 0.00042 -0.00001 0.00015
Eu22 0.00093 -0.00014 -0.00001
Eu23 0.00029 0.00019 0.00023
Eu24 -0.00031 -0.00011 -0.00010
Eu25 0.00099 0.00229 -0.00048
Eu26 0.00033 -0.00035 0.00030
Eu27 -0.00080 -0.00040 0.00024
Eu28 -0.00035 0.00001 0.00019
Eu29 -0.00028 0.00006 0.00029
Eu30 -0.00030 0.00006 0.00034
Yb1 0.00212 0.00058 0.00395
Yb2 -0.00040 -0.00105 -0.00009
Yb3 -0.00079 -0.00058 0.00163
Yb4 -0.00032 -0.00003 0.00014
Yb5 0.00014 -0.00001 -0.00027
Yb6 -0.00205 -0.00085 -0.00084
Yb7 -0.03390 -0.00127 0.00060
Yb8 0.00896 -0.00368 0.00122
Yb9 0.00046 0.00026 0.00000
Yb10 -0.00031 -0.00038 -0.00019
Yb11 -0.00055 0.00015 -0.00025
Yb12 0.00684 0.00395 -0.00545
Yb13 -0.00037 -0.00028 0.00050
Yb14 -0.00067 0.00075 0.00065
Yb15 -0.00021 -0.00146 -0.00030
Yb16 0.00028 0.00027 0.00114
Sm1 -0.00008 -0.00001 -0.00019
Sm2 -0.00005 0.00003 0.00071
Sm3 -0.00021 -0.00034 0.00020
Sm4 -0.00074 -0.00065 -0.00050
Sm5 0.00066 0.00102 -0.00023
Sm6 0.01006 -0.00545 0.00134
Sm7 0.00026 0.00034 -0.00043
Sm8 0.00128 -0.00036 -0.00027

Yb7 moved by -0.01500 -0.00002 -0.00006; energy -541683.894074
Eu1 0.00032 0.00037 -0.00031
Eu2 -0.00062 -0.00044 -0.00071
Eu3 0.00042 -0.00014 0.00027
Eu4 0.00059 0.00010 -0.00008
Eu5 0.00057 0.00021 0.00043
Eu6 0.00038 0.00045 0.00001
Eu7 0.00046 -0.00067 -0.00030
Eu8 -0.00007 0.00030 -0.00014
Eu9 -0.00046 0.00022 0.00004
Eu10 -0.00080 -0.00009 0.00001
Eu11 -0.00157 -0.00079 -0.00346
Eu12 0.00085 0.00022 -0.00037
Eu13 -0.00023 -0.00121 0.00002
Eu14 -0.00651 -0.00289 0.00480
Eu15 -0.00002 -0.00059 0.00042
Eu16 -0.00045 0.00015 -0.00014
Eu17 -0.00009 0.00039 -0.00014
Eu18 0.00005 0.00005 -0.00028
Eu19 -0.00104 -0.00002 -0.00055
Eu20 0.00101 0.00009 -0.00009
Eu21 0.00033 0.00054 0.00030
Eu22 0.00037 0.00092 -0.00110
Eu23 0.00020 -0.00008 -0.00030
Eu24 0.00007 0.00038 -0.00003
Eu25 0.00068 -0.00016 -0.00082
Eu26 0.00013 0.00025 -0.00028
Eu27 -0.00052 -0.00064 -0.00010
Eu28 0.00046 -0.00031 0.00097
Eu29 0.00005 0.00048 -0.00029
Eu30 -0.00031 -0.00019 -0.00010
Yb1 -0.00227 -0.00067 -0.00395
Yb2 -0.00018 -0.00085 0.00039
Yb3 -0.00124 -0.00223 -0.00009
Yb4 -0.00022 0.00011 -0.00001
Yb5 -0.00058 0.00045 0.00028
Yb6 0.00142 0.00066 0.00076
Yb7 0.03414 0.00066 -0.00019
Yb8 -0.00787 0.00413 -0.00087
Yb9 0.00036 0.00036 -0.00003
Yb10 0.00001 0.00000 -0.00034
Yb11 -0.00053 0.00006 -0.00005
Yb12 -0.00755 -0.00349 0.00568
Yb13 -0.00062 -0.00087 0.00011
Yb14 -0.00058 0.00062 0.00071
Yb15 0.00161 0.00082 0.00098
Yb16 0.00064 -0.00157 -0.00165
Sm1 -0.00075 -0.00004 -0.00009
Sm2 0.00000 0.00023 0.00023
Sm3 0.00003 0.00033 0.00019
Sm4 -0.00097 -0.00071 0.00030
Sm5 0.00058 0.00100 -0.00025
Sm6 -0.00920 0.00435 -0.00050
Sm7 -0.00015 -0.00056 0.00001
Sm8 -0.00044 0.00022 0.00068

Yb7 moved by 0.00424 0.01439 0.00000; energy -541683.893997
Eu1 0.00025 0.00047 0.00040
Eu2 -0.00041 -0.00042 -0.00023
Eu3 0.00070 -0.00018 0.00018
Eu4 0.00021 -0.00052 -0.00041
Eu5 0.00036 0.00005 0.00031
Eu6 0.00020 0.00038 0.00011
Eu7 0.00071 0.00048 -0.00007
Eu8 -0.00052 -0.00109 -0.00007
Eu9 -0.00038 0.00102 -0.00013
Eu10 -0.00024 0.00054 0.00010
Eu11 0.00066 0.00042 0.00244
Eu12 0.00001 -0.00101 -0.00032
Eu13 0.00132 0.01230 0.00323
Eu14 0.00479 0.00362 -0.00466
Eu15 0.00030 -0.00012 0.00015
Eu16 -0.00011 0.00064 -0.00009
Eu17 0.00013 0.00042 -0.00033
Eu18 -0.00017 -0.00022 -0.00027
Eu19 -0.00078 0.00093 -0.00083
Eu20 0.00072 0.00017 -0.00035
Eu21 0.00034 -0.00010 0.00033
Eu22 0.00058 0.00182 -0.00126
Eu23 0.00040 0.00011 0.00018
Eu24 -0.00040 -0.00020 -0.00027
Eu25 0.00181 0.01393 0.00262
Eu26 0.00012 -0.00015 0.00006
Eu27 -0.00041 -0.00106 0.00003
Eu28 0.00002 -0.00020 0.00068
Eu29 -0.00031 0.00016 0.00025
Eu30 -0.00037 -0.00005 0.00030
Yb1 0.00100 0.00062 0.00280
Yb2 -0.00043 -0.00090 0.00015
Yb3 -0.00025 -0.00087 0.00040
Yb4 -0.00029 0.00004 -0.00008
Yb5 -0.00025 0.00034 0.00010
Yb6 -0.00180 -0.00020 -0.00077
Yb7 -0.01036 -0.03822 -0.00016
Yb8 -0.00099 0.00210 0.00010
Yb9 0.00043 0.00048 0.00009
Yb10 0.00004 -0.00047 -0.00032
Yb11 -0.00055 0.00014 -0.00012
Yb12 0.00553 0.00381 -0.00445
Yb13 -0.00065 -0.00067 0.00026
Yb14 -0.00063 0.00108 0.00078
Yb15 -0.00008 -0.00022 -0.00013
Yb16 0.00109 -0.00029 -0.00086
Sm1 -0.00075 0.00010 -0.00027
Sm2 0.00006 0.00019 0.00041
Sm3 -0.00028 -0.00008 0.00002
Sm4 -0.00100 -0.00082 -0.00011
Sm5 0.00091 0.00106 -0.00038
Sm6 -0.00087 0.00077 0.00044
Sm7 0.00056 0.00004 -0.00050
Sm8 -0.00006 -0.00020 0.00047

Yb7 moved by -0.00424 -0.01439 0.00000; energy -541683.894032
Eu1 0.00032 0.00032 -0.00037
Eu2 -0.00061 -0.00043 -0.00062
Eu3 0.00053 -0.00008 0.00013
Eu4 0.00055 0.00039 0.00012
Eu5 0.00051 0.00032 0.00026
Eu6 0.00036 0.00032 -0.00003
Eu7 0.00024 -0.00086 -0.00020
Eu8 0.00022 0.00074 -0.00014
Eu9 -0.00069 -0.00013 -0.00001
Eu10 -0.00018 -0.00112 0.00000
Eu11 -0.00101 -0.00052 -0.00221
Eu12 0.00132 0.00086 -0.00041
Eu13 -0.00140 -0.01254 -0.00300
Eu14 -0.00529 -0.00259 0.00359
Eu15 0.00025 -0.00068 0.00014
Eu16 -0.00061 -0.00003 -0.00013
Eu17 -0.00004 0.00039 -0.00011
Eu18 0.00003 0.00005 -0.00013
Eu19 -0.00157 0.00020 -0.00078
Eu20 0.00065 0.00011 -0.00014
Eu21 0.00042 0.00061 0.00015
Eu22 0.00070 -0.00097 0.00008
Eu23 0.00007 0.00002 -0.00025
Eu24 0.00017 0.00048 0.00015
Eu25 -0.00011 -0.01143 -0.00380
Eu26 0.00034 0.00003 -0.00005
Eu27 -0.00092 0.00003 0.00014
Eu28 0.00011 -0.00010 0.00049
Eu29 0.00009 0.00039 -0.00025
Eu30 -0.00021 -0.00007 -0.00005
Yb1 -0.00114 -0.00070 -0.00283
Yb2 -0.00015 -0.00099 0.00015
Yb3 -0.00176 -0.00195 0.00113
Yb4 -0.00025 0.00005 0.00021
Yb5 -0.00019 0.00011 -0.00010
Yb6 0.00119 0.00000 0.00069
Yb7 0.01060 0.03762 0.00062
Yb8 0.00181 -0.00148 0.00022
Yb9 0.00038 0.00015 -0.00012
Yb10 -0.00033 0.00009 -0.00023
Yb11 -0.00051 0.00007 -0.00018
Yb12 -0.00621 -0.00328 0.00462
Yb13 -0.00032 -0.00046 0.00035
Yb14 -0.00061 0.00030 0.00058
Yb15 0.00144 -0.00042 0.00078
Yb16 -0.00019 -0.00100 0.00034
Sm1 -0.00014 -0.00016 0.00000
Sm2 -0.00012 0.00008 0.00052
Sm3 0.00008 0.00006 0.00035
Sm4 -0.00070 -0.00053 -0.00008
Sm5 0.00031 0.00096 -0.00010
Sm6 0.00203 -0.00207 0.00044
Sm7 -0.00042 -0.00026 0.00009
Sm8 0.00090 0.00006 -0.00005

Yb7 moved by 0.00122 0.00362 0.01451; energy -541683.894040
Eu1 0.00055 0.00058 -0.00088
Eu2 -0.00018 -0.00017 -0.00025
Eu3 0.00031 -0.00021 0.00032
Eu4 0.00032 -0.00046 -0.00042
Eu5 0.00045 0.00038 0.00033
Eu6 0.00021 0.00037 0.00007
Eu7 0.00055 0.00018 -0.00027
Eu8 -0.00018 -0.00025 -0.00004
Eu9 -0.00046 0.00083 0.00003
Eu10 -0.00014 -0.00027 0.00096
Eu11 0.00318 0.00178 0.01102
Eu12 0.00055 -0.00045 -0.00057
Eu13 0.00042 0.00586 0.00153
Eu14 -0.00405 -0.00130 0.00302
Eu15 0.00036 -0.00049 0.00017
Eu16 -0.00009 0.00039 -0.00017
Eu17 -0.00011 0.00039 -0.00011
Eu18 0.00010 -0.00040 -0.00014
Eu19 -0.00117 0.00054 -0.00070
Eu20 0.00028 0.00033 -0.00066
Eu21 0.00038 -0.00002 0.00028
Eu22 0.00083 -0.00001 0.00029
Eu23 0.00058 0.00002 0.00018
Eu24 -0.00015 -0.00012 -0.00025
Eu25 0.00137 0.00740 0.00075
Eu26 0.00026 -0.00004 0.00008
Eu27 -0.00073 -0.00073 -0.00009
Eu28 -0.00049 -0.00004 0.00038
Eu29 0.00002 0.00039 -0.00007
Eu30 0.00001 0.00017 -0.00027
Yb1 0.00403 0.00208 0.01420
Yb2 -0.00033 -0.00070 0.00031
Yb3 -0.00009 -0.00236 0.00019
Yb4 -0.00049 -0.00013 0.00004
Yb5 -0.00024 0.00029 0.00017
Yb6 -0.00127 -0.00055 0.00043
Yb7 -0.00235 -0.01041 -0.03737
Yb8 0.00087 0.00060 0.00141
Yb9 0.00043 0.00058 0.00006
Yb10 -0.00009 -0.00023 -0.00043
Yb11 -0.00063 0.00020 -0.00017
Yb12 -0.00427 -0.00164 0.00431
Yb13 -0.00028 -0.00070 0.00028
Yb14 -0.00043 0.00101 0.00074
Yb15 -0.00023 -0.00082 0.00090
Yb16 0.00168 -0.00155 -0.00121
Sm1 -0.00012 -0.00015 -0.00026
Sm2 0.00011 -0.00003 0.00046
Sm3 -0.00030 -0.00024 0.00032
Sm4 -0.00131 -0.00079 0.00016
Sm5 0.00089 0.00113 -0.00006
Sm6 0.00141 -0.00041 0.00114
Sm7 -0.00004 0.00000 -0.00024
Sm8 -0.00004 0.00009 0.00006

Yb7 moved by -0.00122 -0.00362 -0.01451; energy -541683.893994
Eu1 0.00004 0.00023 0.00090
Eu2 -0.00084 -0.00069 -0.00060
Eu3 0.00094 -0.00006 -0.00001
Eu4 0.00044 0.00033 0.00015
Eu5 0.00041 0.00001 0.00021
Eu6 0.00036 0.00030 0.00002
Eu7 0.00040 -0.00055 -0.00001
Eu8 -0.00011 -0.00007 -0.00018
Eu9 -0.00060 0.00007 -0.00019
Eu10 -0.00030 -0.00028 -0.00090
Eu11 -0.00365 -0.00193 -0.01112
Eu12 0.00078 0.00027 -0.00010
Eu13 -0.00050 -0.00583 -0.00118
Eu14 0.00353 0.00234 -0.00403
Eu15 0.00017 -0.00031 0.00015
Eu16 -0.00071 0.00021 -0.00008
Eu17 0.00019 0.00041 -0.00033
Eu18 -0.00025 0.00025 -0.00026
Eu19 -0.00118 0.00060 -0.00091
Eu20 0.00111 -0.00006 0.00020
Eu21 0.00038 0.00054 0.00017
Eu22 0.00047 0.00084 -0.00143
Eu23 -0.00009 0.00009 -0.00026
Eu24 -0.00009 0.00040 0.00014
Eu25 0.00032 -0.00517 -0.00206
Eu26 0.00019 -0.00007 -0.00006
Eu27 -0.00059 -0.00032 0.00024
Eu28 0.00061 -0.00025 0.00079
Eu29 -0.00025 0.00016 0.00007
Eu30 -0.00063 -0.00030 0.00053
Yb1 -0.00401 -0.00210 -0.01378
Yb2 -0.00024 -0.00120 -0.00001
Yb3 -0.00196 -0.00043 0.00140
Yb4 -0.00005 0.00021 0.00009
Yb5 -0.00019 0.00014 -0.00016
Yb6 0.00069 0.00037 -0.00051
Yb7 0.00253 0.00979 0.03773
Yb8 -0.00007 0.00001 -0.00109
Yb9 0.00039 0.00004 -0.00009
Yb10 -0.00020 -0.00015 -0.00011
Yb11 -0.00044 0.00002 -0.00013
Yb12 0.00364 0.00216 -0.00422
Yb13 -0.00068 -0.00044 0.00033
Yb14 -0.00081 0.00037 0.00062
Yb15 0.00156 0.00014 -0.00024
Yb16 -0.00076 0.00024 0.00065
Sm1 -0.00076 0.00009 0.00000
Sm2 -0.00015 0.00029 0.00048
Sm3 0.00012 0.00022 0.00008
Sm4 -0.00040 -0.00057 -0.00037
Sm5 0.00035 0.00089 -0.00043
Sm6 -0.00026 -0.00089 -0.00028
Sm7 0.00018 -0.00022 -0.00018
Sm8 0.00088 -0.00022 0.00035

Yb8 moved by 0.01500 0.00002 0.00006; energy -541683.894044
Eu1 0.00052 0.00028 -0.00035
Eu2 -0.00063 -0.00067 -0.00052
Eu3 0.00079 -0.00011 0.00044
Eu4 0.00045 -0.00007 -0.00016
Eu5 0.00029 0.00003 0.00016
Eu6 0.00020 0.00055 0.00034
Eu7 0.00092 -0.00050 -0.00031
Eu8 -0.00015 0.00007 -0.00007
Eu9 -0.00064 0.00025 -0.00014
Eu10 0.00494 0.00299 -0.00479
Eu11 -0.00073 -0.00003 -0.00028
Eu12 0.00061 0.00055 -0.00071
Eu13 0.00092 0.00020 0.00042
Eu14 0.00053 -0.00003 -0.00019
Eu15 0.00029 -0.00034 0.00004
Eu16 -0.00038 0.00024 0.00015
Eu17 0.00013 0.00035 -0.00049
Eu18 -0.00017 0.00003 0.00004
Eu19 -0.00136 0.00017 -0.00072
Eu20 0.00061 -0.00007 -0.00008
Eu21 0.00028 0.00027 0.00026
Eu22 0.00080 0.00012 -0.00023
Eu23 0.00037 0.00008 -0.00038
Eu24 -0.00024 0.00009 0.00022
Eu25 0.00048 0.00132 -0.00055
Eu26 0.00030 -0.00002 0.00005
Eu27 -0.00041 0.00039 0.00032
Eu28 0.00106 0.00021 0.00433
Eu29 -0.00001 0.00047 -0.00014
Eu30 -0.00034 -0.00009 0.00025
Yb1 0.00004 0.00067 0.00123
Yb2 -0.00029 -0.00091 0.00010
Yb3 -0.00027 -0.00141 0.00077
Yb4 -0.00016 -0.00004 0.00000
Yb5 0.00059 0.00046 0.00005
Yb6 -0.00035 0.00012 -0.00003
Yb7 0.00839 -0.00417 0.00098
Yb8 -0.03663 -0.00082 0.00108
Yb9 0.00021 0.00011 -0.00023
Yb10 -0.00024 -0.00056 -0.00031
Yb11 -0.00050 0.00005 -0.00011
Yb12 -0.00015 0.00014 0.00035
Yb13 0.00709 0.00364 -0.00607
Yb14 -0.00046 0.00042 0.00093
Yb15 0.00162 0.00104 0.00031
Yb16 0.00223 -0.00037 0.00314
Sm1 -0.00176 -0.00060 -0.00109
Sm2 -0.00039 0.00084 -0.00011
Sm3 -0.00014 0.00012 0.00001
Sm4 -0.00099 -0.00055 0.00027
Sm5 0.00067 0.00062 -0.00008
Sm6 0.00056 -0.00018 0.00033
Sm7 0.01098 -0.00611 0.00119
Sm8 0.00045 0.00068 0.00034

Yb8 moved by -0.01500 -0.00002 -0.00006; energy -541683.894019
Eu1 0.00006 0.00052 0.00039
Eu2 -0.00038 -0.00019 -0.00032
Eu3 0.00046 -0.00016 -0.00013
Eu4 0.00032 -0.00005 -0.00010
Eu5 0.00056 0.00036 0.00038
Eu6 0.00037 0.00012 -0.00026
Eu7 0.00003 0.00012 0.00003
Eu8 -0.00013 -0.00039 -0.00014
Eu9 -0.00042 0.00064 -0.00002
Eu10 -0.00544 -0.00358 0.00495
Eu11 0.00037 -0.00009 0.00049
Eu12 0.00071 -0.00072 0.00002
Eu13 -0.00108 -0.00018 -0.00011
Eu14 -0.00106 0.00102 -0.00080
Eu15 0.00025 -0.00045 0.00027
Eu16 -0.00040 0.00036 -0.00038
Eu17 -0.00005 0.00046 0.00005
Eu18 0.00003 -0.00019 -0.00045
Eu19 -0.00098 0.00096 -0.00089
Eu20 0.00077 0.00035 -0.00039
Eu21 0.00048 0.00026 0.00019
Eu22 0.00049 0.00070 -0.00090
Eu23 0.00013 0.00003 0.00031
Eu24 -0.00001 0.00018 -0.00034
Eu25 0.00120 0.00085 -0.00073
Eu26 0.00016 -0.00010 -0.00004
Eu27 -0.00092 -0.00139 -0.00016
Eu28 -0.00098 -0.00052 -0.00317
Eu29 -0.00022 0.00007 0.00014
Eu30 -0.00026 -0.00005 -0.00001
Yb1 -0.00019 -0.00073 -0.00121
Yb2 -0.00028 -0.00098 0.00020
Yb3 -0.00174 -0.00142 0.00075
Yb4 -0.00038 0.00012 0.00014
Yb5 -0.00100 -0.00004 -0.00007
Yb6 -0.00024 -0.00029 -0.00003
Yb7 -0.00845 0.00371 -0.00056
Yb8 0.03742 0.00145 -0.00073
Yb9 0.00060 0.00051 0.00020
Yb10 -0.00005 0.00020 -0.00023
Yb11 -0.00057 0.00017 -0.00019
Yb12 -0.00041 0.00041 -0.00027
Yb13 -0.00794 -0.00469 0.00652
Yb14 -0.00078 0.00095 0.00043
Yb15 -0.00032 -0.00176 0.00032
Yb16 -0.00132 -0.00090 -0.00364
Sm1 0.00099 0.00058 0.00085
Sm2 0.00035 -0.00059 0.00105
Sm3 -0.00005 -0.00013 0.00038
Sm4 -0.00072 -0.00081 -0.00047
Sm5 0.00058 0.00140 -0.00041
Sm6 0.00059 -0.00109 0.00054
Sm7 -0.01060 0.00571 -0.00155
Sm8 0.00039 -0.00081 0.00007

Yb8 moved by 0.00424 0.01439 0.00000; energy -541683.893999
Eu1 0.00031 0.00021 -0.00028
Eu2 -0.00069 -0.00084 -0.00061
Eu3 0.00082 -0.00011 0.00035
Eu4 0.00041 0.00029 -0.00012
Eu5 0.00050 0.00018 0.00047
Eu6 0.00041 0.00031 0.00010
Eu7 0.00033 -0.00008 -0.00005
Eu8 0.00008 0.00058 0.00004
Eu9 -0.00059 -0.00016 -0.00011
Eu10 0.00446 0.00268 -0.00386
Eu11 -0.00016 -0.00006 0.00004
Eu12 0.00115 0.00022 -0.00045
Eu13 0.00052 0.00087 0.00024
Eu14 -0.00028 0.00244 -0.00155
Eu15 0.00021 -0.00034 -0.00003
Eu16 -0.00057 0.00034 0.00004
Eu17 -0.00001 0.00055 -0.00004
Eu18 -0.00012 -0.00022 -0.00012
Eu19 -0.00168 -0.00049 -0.00071
Eu20 0.00050 0.00019 -0.00011
Eu21 0.00036 0.00013 0.00019
Eu22 0.00051 0.00039 -0.00059
Eu23 0.00023 -0.00011 -0.00004
Eu24 0.00001 0.00021 0.00024
Eu25 0.00106 0.00043 -0.00084
Eu26 0.00014 0.00022 0.00021
Eu27 0.00043 0.01058 0.00220
Eu28 0.00063 -0.00001 0.00266
Eu29 -0.00025 0.00048 -0.00006
Eu30 -0.00040 -0.00017 0.00013
Yb1 0.00078 0.00037 -0.00084
Yb2 -0.00028 -0.00092 0.00020
Yb3 -0.00090 -0.00121 0.00094
Yb4 -0.00035 0.00021 0.00015
Yb5 0.00006 0.00100 -0.00004
Yb6 -0.00064 -0.00015 0.00007
Yb7 -0.00126 0.00147 0.00034
Yb8 -0.01109 -0.03807 0.00029
Yb9 0.00039 -0.00013 -0.00049
Yb10 -0.00040 -0.00020 -0.00015
Yb11 -0.00058 -0.00001 -0.00022
Yb12 -0.00036 0.00000 0.00011
Yb13 0.00558 0.00351 -0.00480
Yb14 -0.00091 0.00058 0.00073
Yb15 0.00244 0.01332 0.00373
Yb16 0.00127 0.00020 0.00218
Sm1 -0.00215 -0.00011 -0.00118
Sm2 0.00021 -0.00156 0.00151
Sm3 0.00041 0.00016 0.00013
Sm4 -0.00077 -0.00070 0.00007
Sm5 0.00058 0.00108 -0.00054
Sm6 0.00115 -0.00041 0.00042
Sm7 -0.00240 0.00168 -0.00056
Sm8 0.00081 0.00114 0.00059

Yb8 moved by -0.00424 -0.01439 0.00000; energy -541683.894021
Eu1 0.00026 0.00058 0.00031
Eu2 -0.00032 -0.00001 -0.00023
Eu3 0.00041 -0.00016 -0.00004
Eu4 0.00035 -0.00041 -0.00015
Eu5 0.00037 0.00021 0.00009
Eu6 0.00014 0.00039 -0.00001
Eu7 0.00063 -0.00028 -0.00022
Eu8 -0.00037 -0.00090 -0.00026
Eu9 -0.00047 0.00106 -0.00004
Eu10 -0.00496 -0.00321 0.00401
Eu11 -0.00022 -0.00005 0.00017
Eu12 0.00017 -0.00040 -0.00026
Eu13 -0.00064 -0.00083 0.00007
Eu14 -0.00029 -0.00136 0.00047
Eu15 0.00033 -0.00046 0.00033
Eu16 -0.00016 0.00027 -0.00027
Eu17 0.00009 0.00027 -0.00040
Eu18 -0.00001 0.00004 -0.00029
Eu19 -0.00067 0.00161 -0.00089
Eu20 0.00088 0.00009 -0.00037
Eu21 0.00039 0.00039 0.00028
Eu22 0.00078 0.00042 -0.00055
Eu23 0.00026 0.00022 -0.00003
Eu24 -0.00026 0.00007 -0.00035
Eu25 0.00062 0.00174 -0.00045
Eu26 0.00032 -0.00034 -0.00019
Eu27 -0.00177 -0.01194 -0.00210
Eu28 -0.00053 -0.00031 -0.00152
Eu29 0.00003 0.00007 0.00006
Eu30 -0.00017 0.00004 0.00013
Yb1 -0.00090 -0.00042 0.00084
Yb2 -0.00030 -0.00097 0.00011
Yb3 -0.00111 -0.00162 0.00058
Yb4 -0.00019 -0.00012 -0.00002
Yb5 -0.00050 -0.00056 0.00004
Yb6 0.00007 -0.00003 -0.00014
Yb7 0.00148 -0.00209 0.00013
Yb8 0.01190 0.03854 0.00005
Yb9 0.00043 0.00077 0.00047
Yb10 0.00008 -0.00015 -0.00039
Yb11 -0.00049 0.00022 -0.00008
Yb12 -0.00022 0.00054 -0.00002
Yb13 -0.00646 -0.00464 0.00532
Yb14 -0.00033 0.00080 0.00064
Yb15 -0.00110 -0.01360 -0.00296
Yb16 -0.00036 -0.00147 -0.00267
Sm1 0.00131 0.00008 0.00093
Sm2 -0.00025 0.00178 -0.00058
Sm3 -0.00061 -0.00017 0.00025
Sm4 -0.00093 -0.00067 -0.00026
Sm5 0.00065 0.00093 0.00005
Sm6 -0.00001 -0.00087 0.00046
Sm7 0.00250 -0.00187 0.00014
Sm8 0.00004 -0.00128 -0.00018

Yb8 moved by 0.00122 0.00362 0.01451; energy -541683.894032
Eu1 -0.00008 0.00032 0.00011
Eu2 -0.00059 -0.00073 -0.00080
Eu3 0.00106 -0.00014 0.00027
Eu4 0.00035 0.00023 -0.00013
Eu5 0.00040 0.00024 0.00055
Eu6 0.00016 0.00029 -0.00018
Eu7 0.00033 0.00000 -0.00008
Eu8 -0.00003 0.00008 -0.00007
Eu9 -0.00061 0.00033 -0.00017
Eu10 -0.00376 -0.00229 0.00351
Eu11 -0.00060 0.00000 -0.00022
Eu12 0.00053 -0.00012 -0.00031
Eu13 0.00020 0.00027 0.00079
Eu14 -0.00016 0.00003 0.00101
Eu15 0.00017 -0.00060 0.00024
Eu16 -0.00022 0.00050 -0.00016
Eu17 -0.00027 0.00054 0.00016
Eu18 0.00002 -0.00011 -0.00045
Eu19 -0.00111 0.00035 -0.00078
Eu20 0.00076 0.00026 -0.00024
Eu21 0.00043 0.00019 0.00002
Eu22 0.00074 0.00028 -0.00068
Eu23 -0.00001 0.00016 0.00034
Eu24 0.00026 0.00026 0.00009
Eu25 0.00094 0.00099 -0.00074
Eu26 0.00022 0.00017 0.00010
Eu27 -0.00030 0.00423 0.00112
Eu28 0.00356 0.00121 0.01275
Eu29 -0.00014 0.00024 0.00001
Eu30 -0.00029 -0.00029 0.00037
Yb1 0.00115 -0.00076 -0.00068
Yb2 -0.00031 -0.00094 0.00028
Yb3 -0.00109 -0.00127 0.00088
Yb4 -0.00031 0.00017 0.00019
Yb5 0.00003 -0.00002 0.00053
Yb6 -0.00001 -0.00025 -0.00020
Yb7 0.00087 -0.00026 0.00152
Yb8 -0.00181 -0.00955 -0.03756
Yb9 0.00032 -0.00005 -0.00050
Yb10 -0.00017 -0.00011 -0.00041
Yb11 -0.00040 0.00010 0.00022
Yb12 -0.00017 0.00015 -0.00001
Yb13 -0.00461 -0.00272 0.00477
Yb14 -0.00045 0.00076 0.00068
Yb15 0.00123 0.00627 0.00254
Yb16 0.00330 0.00081 0.01099
Sm1 -0.00155 -0.00017 0.00041
Sm2 -0.00020 0.00151 -0.00053
Sm3 -0.00043 0.00005 0.00023
Sm4 -0.00050 -0.00082 -0.00075
Sm5 0.00060 0.00098 0.00007
Sm6 0.00072 -0.00053 0.00045
Sm7 0.00122 -0.00072 0.00039
Sm8 0.00055 0.00043 0.00009

Yb8 moved by -0.00122 -0.00362 -0.01451; energy -541683.894002
Eu1 0.00065 0.00048 -0.00007
Eu2 -0.00042 -0.00013 -0.00005
Eu3 0.00018 -0.00013 0.00005
Eu4 0.00042 -0.00036 -0.00013
Eu5 0.00048 0.00016 0.00001
Eu6 0.00039 0.00039 0.00026
Eu7 0.00062 -0.00036 -0.00021
Eu8 -0.00026 -0.00040 -0.00014
Eu9 -0.00045 0.00057 0.00001
Eu10 0.00330 0.00174 -0.00343
Eu11 0.00023 -0.00012 0.00043
Eu12 0.00080 -0.00005 -0.00038
Eu13 -0.00028 -0.00020 -0.00047
Eu14 -0.00039 0.00101 -0.00203
Eu15 0.00036 -0.00020 0.00007
Eu16 -0.00054 0.00011 -0.00006
Eu17 0.00035 0.00027 -0.00060
Eu18 -0.00015 -0.00006 0.00002
Eu19 -0.00123 0.00079 -0.00083
Eu20 0.00062 0.00002 -0.00024
Eu21 0.00033 0.00033 0.00044
Eu22 0.00056 0.00053 -0.00046
Eu23 0.00051 -0.00005 -0.00041
Eu24 -0.00050 0.00002 -0.00020
Eu25 0.00073 0.00118 -0.00054
Eu26 0.00024 -0.00028 -0.00008
Eu27 -0.00103 -0.00530 -0.00094
Eu28 -0.00333 -0.00149 -0.01126
Eu29 -0.00009 0.00031 -0.00001
Eu30 -0.00030 0.00016 -0.00012
Yb1 -0.00131 0.00072 0.00073
Yb2 -0.00026 -0.00095 0.00002
Yb3 -0.00093 -0.00156 0.00063
Yb4 -0.00023 -0.00008 -0.00006
Yb5 -0.00040 0.00041 -0.00060
Yb6 -0.00055 0.00007 0.00013
Yb7 -0.00063 -0.00037 -0.00106
Yb8 0.00263 0.01010 0.03793
Yb9 0.00051 0.00070 0.00049
Yb10 -0.00012 -0.00026 -0.00013
Yb11 -0.00067 0.00012 -0.00052
Yb12 -0.00042 0.00040 0.00010
Yb13 0.00368 0.00160 -0.00417
Yb14 -0.00079 0.00061 0.00069
Yb15 0.00008 -0.00688 -0.00190
Yb16 -0.00251 -0.00213 -0.01190
Sm1 0.00069 0.00012 -0.00066
Sm2 0.00017 -0.00126 0.00150
Sm3 0.00023 -0.00007 0.00016
Sm4 -0.00122 -0.00055 0.00057
Sm5 0.00065 0.00105 -0.00056
Sm6 0.00040 -0.00074 0.00043
Sm7 -0.00114 0.00052 -0.00081
Sm8 0.00030 -0.00056 0.00032

Yb9 moved by 0.01500 0.00002 0.00006; energy -541683.894051
Eu1 0.00026 0.00072 -0.00007
Eu2 -0.00059 -0.00024 -0.00055
Eu3 0.00069 -0.00028 0.00030
Eu4 0.00048 -0.00011 -0.00024
Eu5 0.00105 -0.00019 0.00043
Eu6 0.00044 0.00019 -0.00035
Eu7 0.00077 -0.00027 0.00014
Eu8 0.00468 0.00254 -0.00424
Eu9 -0.00056 0.00044 0.00007
Eu10 -0.00025 -0.00020 -0.00011
Eu11 -0.00065 0.00039 0.00013
Eu12 0.00078 -0.00023 -0.00078
Eu13 0.00099 -0.00063 -0.00030
Eu14 -0.00052 -0.00010 -0.00035
Eu15 0.00101 -0.00035 0.00014
Eu16 -0.00058 0.00029 0.00032
Eu17 0.00550 0.00370 -0.00509
Eu18 0.00082 0.00037 0.00254
Eu19 -0.00054 0.00090 -0.00109
Eu20 0.00059 0.00037 -0.00028
Eu21 0.00078 -0.00013 0.00000
Eu22 0.00046 0.00068 -0.00054
Eu23 0.00078 0.00040 -0.00025
Eu24 0.00833 -0.00352 0.00116
Eu25 0.00082 0.00098 -0.00058
Eu26 0.00977 -0.00468 0.00191
Eu27 0.00035 -0.00006 0.00280
Eu28 0.00001 -0.00019 0.00064
Eu29 0.00021 0.00130 0.00017
Eu30 -0.00040 0.00017 0.00005
Yb1 -0.00011 -0.00002 0.00009
Yb2 -0.00024 -0.00103 0.00022
Yb3 -0.00107 -0.00135 0.00070
Yb4 -0.00064 0.00005 0.00036
Yb5 -0.00053 -0.00035 -0.00050
Yb6 -0.00013 -0.00007 -0.00006
Yb7 0.00016 -0.00029 0.00024
Yb8 0.00022 0.00034 0.00006
Yb9 -0.03357 0.00053 0.00048
Yb10 -0.00032 -0.00016 -0.00046
Yb11 -0.00024 0.00079 0.00073
Yb12 -0.00030 0.00030 0.00010
Yb13 -0.00045 -0.00033 0.00028
Yb14 -0.00061 0.00066 0.00084
Yb15 0.00063 -0.00028 0.00041
Yb16 0.00163 0.00044 0.00012
Sm1 -0.00039 -0.00010 -0.00028
Sm2 -0.00007 0.00005 -0.00014
Sm3 -0.00003 -0.00031 0.00015
Sm4 -0.00107 -0.00090 -0.00023
Sm5 0.00043 0.00068 -0.00034
Sm6 0.00070 -0.00103 0.00050
Sm7 0.00000 -0.00001 0.00039
Sm8 0.00042 0.00009 0.00037

Yb9 moved by -0.01500 -0.00002 -0.00006; energy -541683.894057
Eu1 0.00032 0.00008 0.00012
Eu2 -0.00042 -0.00062 -0.00029
Eu3 0.00055 0.00003 0.00003
Eu4 0.00029 -0.00001 0.00000
Eu5 -0.00019 0.00057 0.00012
Eu6 0.00013 0.00048 0.00043
Eu7 0.00019 -0.00010 -0.00043
Eu8 -0.00503 -0.00289 0.00412
Eu9 -0.00049 0.00046 -0.00023
Eu10 -0.00019 -0.00032 0.00018
Eu11 0.00028 -0.00052 0.00007
Eu12 0.00054 0.00006 0.00011
Eu13 -0.00108 0.00071 0.00064
Eu14 -0.00002 0.00112 -0.00065
Eu15 -0.00056 -0.00048 0.00015
Eu16 -0.00021 0.00031 -0.00056
Eu17 -0.00535 -0.00284 0.00454
Eu18 -0.00095 -0.00050 -0.00294
Eu19 -0.00180 0.00025 -0.00051
Eu20 0.00080 -0.00009 -0.00018
Eu21 -0.00002 0.00065 0.00046
Eu22 0.00082 0.00015 -0.00060
Eu23 -0.00027 -0.00030 0.00018
Eu24 -0.00881 0.00392 -0.00131
Eu25 0.00085 0.00119 -0.00070
Eu26 -0.00908 0.00442 -0.00184
Eu27 -0.00169 -0.00100 -0.00266
Eu28 0.00010 -0.00010 0.00055
Eu29 -0.00043 -0.00073 -0.00016
Eu30 -0.00023 -0.00030 0.00019
Yb1 -0.00002 -0.00005 -0.00008
Yb2 -0.00033 -0.00087 0.00007
Yb3 -0.00094 -0.00148 0.00082
Yb4 0.00007 0.00004 -0.00022
Yb5 0.00019 0.00085 0.00054
Yb6 -0.00044 -0.00011 -0.00002
Yb7 0.00006 -0.00032 0.00022
Yb8 0.00061 0.00026 0.00026
Yb9 0.03440 0.00011 -0.00054
Yb10 0.00003 -0.00021 -0.00008
Yb11 -0.00082 -0.00059 -0.00106
Yb12 -0.00029 0.00025 -0.00002
Yb13 -0.00052 -0.00082 0.00033
Yb14 -0.00063 0.00072 0.00053
Yb15 0.00068 -0.00040 0.00024
Yb16 -0.00075 -0.00175 -0.00063
Sm1 -0.00048 0.00005 0.00001
Sm2 0.00003 0.00021 0.00108
Sm3 -0.00014 0.00028 0.00024
Sm4 -0.00065 -0.00048 0.00002
Sm5 0.00082 0.00134 -0.00015
Sm6 0.00044 -0.00026 0.00037
Sm7 0.00013 -0.00021 -0.00081
Sm8 0.00042 -0.00021 0.00004

Yb9 moved by 0.00424 0.01439 0.00000; energy -541683.894082
Eu1 0.00032 0.00037 0.00005
Eu2 -0.00042 -0.00024 -0.00068
Eu3 0.00052 -0.00013 0.00029
Eu4 0.00038 -0.00006 -0.00031
Eu5 0.00073 0.00108 0.00027
Eu6 0.00035 0.00016 -0.00014
Eu7 0.00063 -0.00036 -0.00023
Eu8 0.00398 0.00231 -0.00358
Eu9 -0.00060 0.00038 -0.00004
Eu10 -0.00033 -0.00020 0.00003
Eu11 0.00021 -0.00084 -0.00005
Eu12 0.00085 -0.00016 -0.00037
Eu13 0.00005 0.00073 0.00038
Eu14 -0.00063 -0.00059 -0.00029
Eu15 0.00047 0.00018 0.00007
Eu16 -0.00041 0.00037 -0.00021
Eu17 0.00481 0.00332 -0.00430
Eu18 0.00053 0.00032 0.00214
Eu19 -0.00100 0.00080 -0.00047
Eu20 0.00110 -0.00044 -0.00018
Eu21 0.00032 0.00033 0.00022
Eu22 0.00074 0.00059 -0.00057
Eu23 0.00047 0.00031 -0.00005
Eu24 -0.00176 0.00102 -0.00016
Eu25 0.00089 0.00104 -0.00057
Eu26 -0.00210 0.00113 -0.00016
Eu27 0.00008 0.00018 0.00181
Eu28 0.00000 -0.00022 0.00062
Eu29 0.00078 0.01080 0.00196
Eu30 -0.00013 0.00051 0.00018
Yb1 -0.00013 -0.00013 -0.00003
Yb2 -0.00041 -0.00092 0.00021
Yb3 -0.00098 -0.00138 0.00072
Yb4 -0.00041 0.00008 0.00009
Yb5 -0.00148 0.00040 -0.00044
Yb6 -0.00016 -0.00006 -0.00014
Yb7 0.00007 -0.00012 0.00046
Yb8 0.00017 -0.00009 -0.00012
Yb9 -0.00896 -0.03110 0.00079
Yb10 -0.00015 -0.00025 -0.00029
Yb11 0.00009 0.00039 -0.00096
Yb12 -0.00031 0.00031 0.00011
Yb13 -0.00024 0.00015 0.00041
Yb14 -0.00068 0.00078 0.00073
Yb15 0.00071 -0.00018 0.00024
Yb16 0.00239 0.01084 0.00183
Sm1 -0.00039 0.00015 -0.00015
Sm2 0.00008 0.00021 0.00053
Sm3 -0.00030 -0.00050 0.00004
Sm4 -0.00128 -0.00176 -0.00029
Sm5 0.00060 0.00142 -0.00001
Sm6 0.00033 -0.00062 0.00055
Sm7 0.00007 -0.00010 0.00001
Sm8 0.00046 -0.00023 0.00004

Yb9 moved by -0.00424 -0.01439 0.00000; energy -541683.894046
Eu1 0.00025 0.00042 -0.00002
Eu2 -0.00061 -0.00061 -0.00018
Eu3 0.00072 -0.00014 0.00002
Eu4 0.00038 -0.00006 0.00004
Eu5 0.00014 -0.00067 0.00025
Eu6 0.00022 0.00053 0.00023
Eu7 0.00032 -0.00002 -0.00006
Eu8 -0.00433 -0.00264 0.00344
Eu9 -0.00048 0.00051 -0.00011
Eu10 -0.00011 -0.00032 0.00004
Eu11 -0.00058 0.00072 0.00025
Eu12 0.00047 0.00000 -0.00032
Eu13 -0.00011 -0.00067 -0.00005
Eu14 0.00010 0.00162 -0.00073
Eu15 0.00003 -0.00100 0.00022
Eu16 -0.00035 0.00023 -0.00002
Eu17 -0.00468 -0.00252 0.00381
Eu18 -0.00066 -0.00046 -0.00252
Eu19 -0.00133 0.00030 -0.00110
Eu20 0.00027 0.00073 -0.00030
Eu21 0.00044 0.00019 0.00024
Eu22 0.00055 0.00023 -0.00058
Eu23 0.00002 -0.00019 -0.00003
Eu24 0.00156 -0.00076 0.00004
Eu25 0.00079 0.00114 -0.00070
Eu26 0.00255 -0.00123 0.00016
Eu27 -0.00142 -0.00124 -0.00169
Eu28 0.00011 -0.00007 0.00056
Eu29 -0.00101 -0.01054 -0.00203
Eu30 -0.00046 -0.00063 0.00007
Yb1 0.00001 0.00007 0.00004
Yb2 -0.00016 -0.00097 0.00008
Yb3 -0.00103 -0.00145 0.00080
Yb4 -0.00014 0.00000 0.00004
Yb5 0.00109 0.00008 0.00046
Yb6 -0.00041 -0.00011 0.00007
Yb7 0.00014 -0.00049 0.00000
Yb8 0.00066 0.00068 0.00044
Yb9 0.00975 0.03164 -0.00082
Yb10 -0.00015 -0.00011 -0.00025
Yb11 -0.00115 -0.00018 0.00065
Yb12 -0.00027 0.00024 -0.00002
Yb13 -0.00073 -0.00128 0.00020
Yb14 -0.00056 0.00060 0.00063
Yb15 0.00060 -0.00049 0.00041
Yb16 -0.00145 -0.01174 -0.00225
Sm1 -0.00049 -0.00021 -0.00012
Sm2 -0.00013 0.00006 0.00040
Sm3 0.00010 0.00049 0.00036
Sm4 -0.00044 0.00039 0.00011
Sm5 0.00064 0.00059 -0.00047
Sm6 0.00081 -0.00066 0.00033
Sm7 0.00006 -0.00013 -0.00043
Sm8 0.00037 0.00010 0.00037

Yb9 moved by 0.00122 0.00362 0.01451; energy -541683.894073
Eu1 0.00008 0.00051 -0.00019
Eu2 -0.00057 -0.00046 -0.00040
Eu3 0.00068 -0.00008 0.00020
Eu4 0.00037 -0.00016 -0.00015
Eu5 0.00040 -0.00022 0.00120
Eu6 -0.00003 0.00030 0.00020
Eu7 0.00065 -0.00020 -0.00032
Eu8 -0.00344 -0.00181 0.00280
Eu9 -0.00033 0.00048 -0.00032
Eu10 -0.00041 -0.00004 0.00030
Eu11 -0.00013 -0.00031 0.00005
Eu12 0.00038 -0.00022 -0.00020
Eu13 -0.00026 0.00099 0.00137
Eu14 -0.00032 0.00030 -0.00054
Eu15 0.00032 -0.00027 0.00082
Eu16 0.00003 0.00042 -0.00017
Eu17 -0.00351 -0.00149 0.00299
Eu18 0.00239 0.00158 0.00904
Eu19 -0.00108 0.00108 -0.00070
Eu20 0.00080 -0.00002 -0.00024
Eu21 0.00014 0.00037 0.00022
Eu22 0.00049 0.00035 -0.00046
Eu23 0.00009 0.00005 -0.00015
Eu24 0.00112 -0.00015 0.00001
Eu25 0.00076 0.00107 -0.00069
Eu26 0.00145 -0.00056 0.00041
Eu27 0.00241 0.00065 0.00963
Eu28 0.00013 -0.00014 0.00026
Eu29 0.00021 0.00483 0.00084
Eu30 -0.00024 -0.00006 0.00012
Yb1 0.00002 -0.00021 0.00024
Yb2 -0.00018 -0.00100 0.00019
Yb3 -0.00105 -0.00136 0.00064
Yb4 -0.00005 -0.00001 -0.00001
Yb5 -0.00102 0.00005 0.00069
Yb6 -0.00032 -0.00012 -0.00008
Yb7 0.00011 -0.00015 0.00034
Yb8 0.00015 -0.00023 -0.00029
Yb9 -0.00166 -0.00695 -0.03050
Yb10 -0.00024 -0.00013 -0.00034
Yb11 0.00036 -0.00063 -0.00065
Yb12 -0.00028 0.00030 0.00009
Yb13 -0.00042 -0.00032 0.00018
Yb14 -0.00056 0.00076 0.00076
Yb15 0.00053 -0.00043 0.00040
Yb16 0.00136 0.00418 0.00140
Sm1 -0.00052 -0.00006 -0.00002
Sm2 -0.00031 0.00025 0.00040
Sm3 -0.00022 -0.00047 -0.00005
Sm4 -0.00094 -0.00096 -0.00026
Sm5 0.00058 0.00149 0.00002
Sm6 0.00073 -0.00064 0.00046
Sm7 0.00065 0.00008 0.00014
Sm8 0.00064 -0.00031 0.00034

Yb9 moved by -0.00122 -0.00362 -0.01451; energy -541683.894074
Eu1 0.00050 0.00029 0.00024
Eu2 -0.00045 -0.00039 -0.00045
Eu3 0.00056 -0.00018 0.00011
Eu4 0.00039 0.00004 -0.00011
Eu5 0.00046 0.00062 -0.00067
Eu6 0.00060 0.00038 -0.00012
Eu7 0.00030 -0.00018 0.00003
Eu8 0.00313 0.00148 -0.00300
Eu9 -0.00073 0.00041 0.00016
Eu10 -0.00003 -0.00048 -0.00022
Eu11 -0.00025 0.00020 0.00016
Eu12 0.00094 0.00005 -0.00051
Eu13 0.00015 -0.00089 -0.00099
Eu14 -0.00023 0.00071 -0.00046
Eu15 0.00020 -0.00052 -0.00052
Eu16 -0.00078 0.00018 -0.00007
Eu17 0.00361 0.00231 -0.00343
Eu18 -0.00262 -0.00176 -0.00973
Eu19 -0.00124 0.00004 -0.00089
Eu20 0.00058 0.00030 -0.00023
Eu21 0.00062 0.00015 0.00024
Eu22 0.00080 0.00048 -0.00068
Eu23 0.00041 0.00006 0.00008
Eu24 -0.00133 0.00041 -0.00013
Eu25 0.00091 0.00110 -0.00059
Eu26 -0.00103 0.00047 -0.00041
Eu27 -0.00362 -0.00168 -0.00921
Eu28 -0.00002 -0.00016 0.00093
Eu29 -0.00044 -0.00433 -0.00082
Eu30 -0.00037 -0.00007 0.00013
Yb1 -0.00015 0.00014 -0.00023
Yb2 -0.00040 -0.00090 0.00011
Yb3 -0.00096 -0.00147 0.00088
Yb4 -0.00049 0.00010 0.00014
Yb5 0.00061 0.00041 -0.00067
Yb6 -0.00026 -0.00006 0.00000
Yb7 0.00011 -0.00045 0.00012
Yb8 0.00068 0.00081 0.00059
Yb9 0.00249 0.00756 0.03048
Yb10 -0.00007 -0.00023 -0.00020
Yb11 -0.00140 0.00081 0.00030
Yb12 -0.00030 0.00024 0.00000
Yb13 -0.00055 -0.00083 0.00043
Yb14 -0.00068 0.00062 0.00060
Yb15 0.00078 -0.00025 0.00025
Yb16 -0.00046 -0.00542 -0.00192
Sm1 -0.00036 0.00000 -0.00025
Sm2 0.00025 0.00001 0.00051
Sm3 0.00003 0.00048 0.00046
Sm4 -0.00077 -0.00039 0.00006
Sm5 0.00067 0.00052 -0.00050
Sm6 0.00042 -0.00065 0.00042
Sm7 -0.00052 -0.00031 -0.00056
Sm8 0.00020 0.00018 0.00008

Yb10 moved by 0.01500 0.00002 0.00006; energy -541683.894014
Eu1 0.00027 0.00038 0.00002
Eu2 -0.00066 -0.00073 -0.00018
Eu3 0.00059 -0.00009 0.00015
Eu4 -0.00005 0.00003 -0.00060
Eu5 0.00045 0.00013 0.00015
Eu6 0.00037 -0.00007 -0.00033
Eu7 0.00520 0.00275 -0.00481
Eu8 -0.00018 -0.00004 0.00008
Eu9 -0.00131 0.00067 0.00002
Eu10 0.00016 -0.00057 -0.00019
Eu11 -0.00008 -0.00009 0.00015
Eu12 0.00199 0.00059 0.00028
Eu13 -0.00024 0.00023 0.00005
Eu14 0.00003 0.00043 -0.00083
Eu15 0.00039 -0.00059 -0.00006
Eu16 -0.00078 0.00034 0.00015
Eu17 -0.00002 0.00030 -0.00012
Eu18 0.00003 -0.00006 -0.00001
Eu19 0.00032 0.00118 -0.00032
Eu20 0.00068 0.00010 -0.00046
Eu21 0.00040 0.00033 0.00013
Eu22 0.00138 0.00017 -0.00100
Eu23 0.00017 0.00008 -0.00012
Eu24 -0.00017 -0.00008 0.00013
Eu25 0.00959 -0.00381 0.00100
Eu26 0.00107 0.00007 0.00299
Eu27 0.00871 -0.00613 0.00184
Eu28 -0.00001 -0.00029 0.00057
Eu29 -0.00007 0.00038 0.00022
Eu30 -0.00007 -0.00002 0.00031
Yb1 0.00004 -0.00006 0.00011
Yb2 -0.00026 -0.00095 0.00041
Yb3 -0.00055 -0.00105 0.00065
Yb4 -0.00026 0.00001 0.00014
Yb5 0.00031 0.00041 -0.00005
Yb6 -0.00019 -0.00033 -0.00014
Yb7 -0.00006 -0.00006 0.00024
Yb8 0.00032 0.00007 0.00021
Yb9 0.00024 0.00036 -0.00009
Yb10 -0.03781 -0.00083 -0.00029
Yb11 -0.00064 0.00004 -0.00030
Yb12 -0.00031 0.00032 0.00006
Yb13 -0.00066 -0.00039 0.00023
Yb14 0.00084 0.00112 0.00520
Yb15 0.00064 0.00006 0.00024
Yb16 0.00048 -0.00072 -0.00013
Sm1 -0.00011 -0.00006 -0.00014
Sm2 0.00123 -0.00037 0.00072
Sm3 0.00028 0.00013 -0.00048
Sm4 -0.00075 -0.00070 -0.00025
Sm5 0.00065 0.00139 -0.00028
Sm6 0.00100 0.00038 0.00077
Sm7 0.00045 0.00089 0.00006
Sm8 0.00685 0.00469 -0.00610

Yb10 moved by -0.01500 -0.00002 -0.00006; energy -541683.894039
Eu1 0.00030 0.00043 0.00003
Eu2 -0.00035 -0.00013 -0.00067
Eu3 0.00066 -0.00018 0.00017
Eu4 0.00081 -0.00014 0.00034
Eu5 0.00041 0.00028 0.00039
Eu6 0.00020 0.00073 0.00042
Eu7 -0.00420 -0.00310 0.00445
Eu8 -0.00013 -0.00028 -0.00030
Eu9 0.00029 0.00021 -0.00018
Eu10 -0.00060 0.00004 0.00024
Eu11 -0.00029 -0.00002 0.00005
Eu12 -0.00058 -0.00072 -0.00091
Eu13 0.00019 -0.00016 0.00027
Eu14 -0.00057 0.00060 -0.00017
Eu15 0.00015 -0.00022 0.00038
Eu16 -0.00004 0.00026 -0.00039
Eu17 0.00010 0.00050 -0.00032
Eu18 -0.00017 -0.00008 -0.00041
Eu19 -0.00275 -0.00010 -0.00131
Eu20 0.00069 0.00017 -0.00001
Eu21 0.00037 0.00019 0.00032
Eu22 -0.00009 0.00066 -0.00015
Eu23 0.00033 0.00004 0.00004
Eu24 -0.00007 0.00037 -0.00025
Eu25 -0.00771 0.00585 -0.00223
Eu26 -0.00059 -0.00019 -0.00296
Eu27 -0.01023 0.00525 -0.00176
Eu28 0.00014 -0.00001 0.00062
Eu29 -0.00017 0.00016 -0.00022
Eu30 -0.00054 -0.00011 -0.00007
Yb1 -0.00017 -0.00001 -0.00011
Yb2 -0.00031 -0.00094 -0.00012
Yb3 -0.00146 -0.00177 0.00086
Yb4 -0.00028 0.00008 -0.00001
Yb5 -0.00075 0.00004 0.00006
Yb6 -0.00037 0.00014 0.00007
Yb7 0.00027 -0.00054 0.00023
Yb8 0.00051 0.00052 0.00012
Yb9 0.00058 0.00027 0.00007
Yb10 0.03753 0.00048 -0.00026
Yb11 -0.00043 0.00018 0.00000
Yb12 -0.00029 0.00023 0.00002
Yb13 -0.00031 -0.00076 0.00037
Yb14 -0.00211 0.00025 -0.00384
Yb15 0.00066 -0.00074 0.00041
Yb16 0.00041 -0.00056 -0.00037
Sm1 -0.00076 0.00003 -0.00013
Sm2 -0.00127 0.00063 0.00025
Sm3 -0.00045 -0.00015 0.00088
Sm4 -0.00095 -0.00067 0.00004
Sm5 0.00058 0.00063 -0.00022
Sm6 0.00014 -0.00165 0.00011
Sm7 -0.00035 -0.00115 -0.00049
Sm8 -0.00607 -0.00490 0.00665

Yb10 moved by 0.00424 0.01439 0.00000; energy -541683.894039
Eu1 0.00028 0.00048 -0.00004
Eu2 -0.00080 -0.00048 -0.00022
Eu3 0.00091 0.00014 -0.00002
Eu4 0.00034 -0.00018 -0.00018
Eu5 0.00053 0.00022 0.00042
Eu6 0.00019 -0.00036 -0.00028
Eu7 0.00450 0.00275 -0.00446
Eu8 -0.00011 -0.00044 0.00008
Eu9 -0.00083 0.00024 -0.00010
Eu10 -0.00033 0.00006 0.00003
Eu11 -0.00030 0.00024 0.00037
Eu12 0.00158 0.00081 -0.00004
Eu13 0.00016 0.00021 0.00008
Eu14 -0.00021 0.00066 -0.00048
Eu15 0.00033 -0.00071 0.00005
Eu16 -0.00059 0.00029 -0.00004
Eu17 -0.00015 0.00029 -0.00039
Eu18 -0.00009 0.00001 -0.00017
Eu19 -0.00011 0.00134 -0.00039
Eu20 0.00051 -0.00011 -0.00037
Eu21 0.00043 0.00027 0.00030
Eu22 0.00065 0.00086 -0.00054
Eu23 0.00039 0.00017 -0.00021
Eu24 -0.00025 0.00014 0.00012
Eu25 -0.00128 0.00214 -0.00102
Eu26 0.00056 0.00039 0.00187
Eu27 -0.00298 0.00054 -0.00050
Eu28 -0.00021 0.00034 0.00086
Eu29 -0.00006 0.00036 0.00017
Eu30 -0.00024 -0.00008 0.00010
Yb1 -0.00022 -0.00007 -0.00004
Yb2 -0.00039 -0.00107 0.00000
Yb3 -0.00059 -0.00148 0.00124
Yb4 -0.00025 0.00000 0.00015
Yb5 0.00035 -0.00117 0.00134
Yb6 -0.00019 -0.00048 -0.00017
Yb7 -0.00013 -0.00046 0.00026
Yb8 0.00003 0.00031 0.00026
Yb9 0.00038 0.00025 0.00003
Yb10 -0.01135 -0.03275 0.00115
Yb11 -0.00045 0.00023 0.00003
Yb12 0.00006 0.00123 -0.00002
Yb13 -0.00016 0.00046 0.00009
Yb14 0.00001 0.00141 0.00339
Yb15 0.00097 -0.00011 0.00031
Yb16 0.00030 -0.00071 -0.00031
Sm1 0.00007 -0.00019 -0.00038
Sm2 -0.00017 0.00050 0.00094
Sm3 -0.00011 -0.00018 -0.00014
Sm4 -0.00087 -0.00072 -0.00018
Sm5 0.00090 0.00115 -0.00035
Sm6 0.00178 0.00813 0.00165
Sm7 0.00091 0.01006 0.00149
Sm8 0.00624 0.00500 -0.00577

Yb10 moved by -0.00424 -0.01439 0.00000; energy -541683.894063
Eu1 0.00031 0.00031 0.00008
Eu2 -0.00021 -0.00038 -0.00064
Eu3 0.00034 -0.00041 0.00034
Eu4 0.00043 0.00006 -0.00008
Eu5 0.00033 0.00017 0.00012
Eu6 0.00037 0.00103 0.00035
Eu7 -0.00348 -0.00313 0.00412
Eu8 -0.00018 0.00013 -0.00029
Eu9 -0.00024 0.00065 -0.00006
Eu10 -0.00012 -0.00058 0.00003
Eu11 -0.00007 -0.00037 -0.00017
Eu12 -0.00020 -0.00096 -0.00063
Eu13 -0.00022 -0.00015 0.00025
Eu14 -0.00033 0.00036 -0.00053
Eu15 0.00022 -0.00009 0.00025
Eu16 -0.00019 0.00032 -0.00019
Eu17 0.00023 0.00051 -0.00005
Eu18 -0.00006 -0.00015 -0.00023
Eu19 -0.00228 -0.00022 -0.00123
Eu20 0.00087 0.00039 -0.00010
Eu21 0.00033 0.00025 0.00016
Eu22 0.00063 -0.00002 -0.00058
Eu23 0.00010 -0.00005 0.00013
Eu24 0.00001 0.00013 -0.00024
Eu25 0.00293 0.00007 -0.00027
Eu26 -0.00008 -0.00050 -0.00183
Eu27 0.00167 -0.00162 0.00066
Eu28 0.00033 -0.00064 0.00032
Eu29 -0.00017 0.00019 -0.00017
Eu30 -0.00037 -0.00005 0.00014
Yb1 0.00010 0.00000 0.00005
Yb2 -0.00018 -0.00083 0.00030
Yb3 -0.00141 -0.00140 0.00032
Yb4 -0.00029 0.00009 -0.00002
Yb5 -0.00079 0.00163 -0.00135
Yb6 -0.00038 0.00030 0.00011
Yb7 0.00033 -0.00014 0.00019
Yb8 0.00081 0.00027 0.00006
Yb9 0.00044 0.00038 -0.00006
Yb10 0.01111 0.03243 -0.00174
Yb11 -0.00062 -0.00001 -0.00034
Yb12 -0.00065 -0.00068 0.00011
Yb13 -0.00081 -0.00159 0.00052
Yb14 -0.00128 -0.00004 -0.00207
Yb15 0.00033 -0.00056 0.00034
Yb16 0.00060 -0.00058 -0.00020
Sm1 -0.00094 0.00014 0.00009
Sm2 0.00013 -0.00025 0.00000
Sm3 -0.00008 0.00017 0.00053
Sm4 -0.00083 -0.00064 -0.00003
Sm5 0.00034 0.00087 -0.00014
Sm6 -0.00066 -0.00977 -0.00086
Sm7 -0.00075 -0.00990 -0.00183
Sm8 -0.00552 -0.00515 0.00630

Yb10 moved by 0.00122 0.00362 0.01451; energy -541683.894011
Eu1 0.00005 0.00046 0.00016
Eu2 -0.00017 -0.00041 -0.00048
Eu3 0.00055 -0.00021 0.00038
Eu4 -0.00006 0.00016 -0.00037
Eu5 0.00032 0.00029 0.00013
Eu6 0.00027 -0.00034 -0.00064
Eu7 -0.00267 -0.00226 0.00324
Eu8 0.00003 0.00000 -0.00014
Eu9 -0.00016 0.00044 -0.00034
Eu10 -0.00052 -0.00013 0.00004
Eu11 -0.00017 0.00027 0.00021
Eu12 0.00087 0.00015 0.00052
Eu13 -0.00010 0.00004 0.00025
Eu14 -0.00025 0.00047 -0.00037
Eu15 0.00008 -0.00029 0.00025
Eu16 -0.00034 0.00047 -0.00020
Eu17 0.00018 0.00010 -0.00010
Eu18 0.00015 -0.00010 -0.00020
Eu19 -0.00027 0.00118 -0.00042
Eu20 0.00053 -0.00006 -0.00038
Eu21 -0.00011 0.00063 0.00016
Eu22 0.00053 0.00085 0.00049
Eu23 0.00017 -0.00026 -0.00005
Eu24 -0.00006 0.00001 -0.00034
Eu25 0.00150 0.00065 -0.00074
Eu26 0.00289 0.00044 0.00923
Eu27 0.00064 -0.00140 0.00009
Eu28 -0.00020 0.00034 0.00067
Eu29 0.00002 0.00032 0.00007
Eu30 -0.00032 -0.00016 0.00027
Yb1 0.00024 -0.00023 -0.00002
Yb2 -0.00022 -0.00110 0.00043
Yb3 -0.00107 -0.00064 0.00112
Yb4 -0.00010 -0.00003 -0.00008
Yb5 -0.00056 0.00128 -0.00064
Yb6 -0.00028 0.00000 0.00005
Yb7 0.00012 -0.00041 0.00009
Yb8 0.00028 0.00044 0.00001
Yb9 0.00022 0.00033 -0.00007
Yb10 -0.00323 -0.00697 -0.03610
Yb11 -0.00080 0.00019 0.00014
Yb12 -0.00023 0.00077 -0.00019
Yb13 -0.00036 -0.00033 0.00020
Yb14 0.00353 0.00183 0.01479
Yb15 0.00040 -0.00039 0.00027
Yb16 0.00058 -0.00075 -0.00018
Sm1 -0.00035 -0.00048 0.00006
Sm2 -0.00014 0.00010 0.00219
Sm3 -0.00034 -0.00028 0.00078
Sm4 -0.00089 -0.00044 -0.00018
Sm5 0.00102 0.00111 -0.00081
Sm6 0.00136 0.00297 0.00174
Sm7 0.00060 0.00392 0.00097
Sm8 -0.00324 -0.00260 0.00405

Yb10 moved by -0.00122 -0.00362 -0.01451; energy -541683.894060
Eu1 0.00054 0.00034 -0.00011
Eu2 -0.00084 -0.00046 -0.00037
Eu3 0.00071 -0.00006 -0.00006
Eu4 0.00081 -0.00028 0.00012
Eu5 0.00054 0.00008 0.00040
Eu6 0.00030 0.00101 0.00072
Eu7 0.00364 0.00189 -0.00354
Eu8 -0.00032 -0.00031 -0.00008
Eu9 -0.00090 0.00045 0.00017
Eu10 0.00009 -0.00039 0.00003
Eu11 -0.00019 -0.00038 -0.00001
Eu12 0.00046 -0.00032 -0.00121
Eu13 0.00003 0.00002 0.00008
Eu14 -0.00028 0.00054 -0.00064
Eu15 0.00045 -0.00049 0.00006
Eu16 -0.00045 0.00014 -0.00003
Eu17 -0.00009 0.00069 -0.00035
Eu18 -0.00028 -0.00004 -0.00021
Eu19 -0.00207 -0.00004 -0.00119
Eu20 0.00085 0.00035 -0.00008
Eu21 0.00086 -0.00010 0.00029
Eu22 0.00079 -0.00005 -0.00167
Eu23 0.00032 0.00037 -0.00003
Eu24 -0.00019 0.00025 0.00021
Eu25 0.00013 0.00156 -0.00055
Eu26 -0.00251 -0.00057 -0.00950
Eu27 -0.00191 0.00033 0.00006
Eu28 0.00031 -0.00063 0.00051
Eu29 -0.00025 0.00023 -0.00007
Eu30 -0.00031 0.00002 -0.00003
Yb1 -0.00037 0.00015 0.00003
Yb2 -0.00035 -0.00080 -0.00014
Yb3 -0.00093 -0.00220 0.00043
Yb4 -0.00044 0.00011 0.00022
Yb5 0.00011 -0.00083 0.00062
Yb6 -0.00028 -0.00016 -0.00012
Yb7 0.00009 -0.00020 0.00037
Yb8 0.00056 0.00017 0.00031
Yb9 0.00061 0.00029 0.00004
Yb10 0.00290 0.00660 0.03544
Yb11 -0.00028 0.00003 -0.00043
Yb12 -0.00036 -0.00022 0.00027
Yb13 -0.00060 -0.00082 0.00041
Yb14 -0.00462 -0.00044 -0.01301
Yb15 0.00091 -0.00029 0.00038
Yb16 0.00032 -0.00054 -0.00032
Sm1 -0.00052 0.00042 -0.00034
Sm2 0.00001 0.00022 -0.00115
Sm3 0.00015 0.00027 -0.00038
Sm4 -0.00083 -0.00091 -0.00002
Sm5 0.00024 0.00091 0.00030
Sm6 -0.00022 -0.00431 -0.00085
Sm7 -0.00047 -0.00414 -0.00140
Sm8 0.00407 0.00246 -0.00364

Yb11 moved by 0.01500 0.00002 0.00006; energy -541683.894029
Eu1 0.00041 0.00076 -0.00016
Eu2 -0.00059 -0.00020 -0.00043
Eu3 0.00044 -0.00052 0.00031
Eu4 0.00083 -0.00030 -0.00041
Eu5 0.00039 0.00027 0.00039
Eu6 0.00564 0.00323 -0.00496
Eu7 0.00059 -0.00010 0.00024
Eu8 0.00000 -0.00021 -0.00034
Eu9 -0.00057 0.00063 0.00043
Eu10 -0.00060 -0.00010 -0.00032
Eu11 0.00007 -0.00031 0.00025
Eu12 0.00075 -0.00022 -0.00102
Eu13 0.00009 0.00009 0.00023
Eu14 -0.00053 0.00026 -0.00040
Eu15 -0.00028 -0.00046 0.00047
Eu16 -0.00009 0.00018 0.00039
Eu17 0.00038 0.00137 -0.00002
Eu18 0.01050 -0.00541 0.00154
Eu19 -0.00108 0.00047 -0.00068
Eu20 0.00123 0.00050 -0.00042
Eu21 0.01058 -0.00538 0.00165
Eu22 0.00026 0.00059 -0.00100
Eu23 0.00032 0.00026 -0.00001
Eu24 0.00001 0.00007 -0.00018
Eu25 0.00093 0.00123 -0.00046
Eu26 0.00149 0.00036 0.00242
Eu27 -0.00077 -0.00052 0.00000
Eu28 0.00083 -0.00022 0.00065
Eu29 0.00564 0.00375 -0.00578
Eu30 -0.00019 0.00042 -0.00019
Yb1 0.00011 -0.00014 0.00015
Yb2 -0.00045 -0.00071 0.00028
Yb3 -0.00100 -0.00163 0.00083
Yb4 -0.00059 -0.00049 -0.00023
Yb5 -0.00026 0.00016 -0.00010
Yb6 -0.00025 -0.00009 -0.00011
Yb7 0.00010 -0.00033 0.00014
Yb8 0.00045 0.00024 0.00031
Yb9 0.00069 0.00088 0.00074
Yb10 -0.00025 -0.00007 -0.00055
Yb11 -0.03705 0.00056 0.00012
Yb12 -0.00058 -0.00006 0.00020
Yb13 -0.00046 -0.00029 0.00017
Yb14 -0.00024 0.00127 0.00132
Yb15 0.00068 -0.00039 0.00018
Yb16 0.00039 -0.00060 -0.00029
Sm1 -0.00047 0.00000 -0.00014
Sm2 0.00127 0.00039 0.00360
Sm3 -0.00024 -0.00060 -0.00003
Sm4 -0.00090 -0.00116 -0.00021
Sm5 0.00135 0.00296 0.00015
Sm6 0.00050 -0.00064 0.00061
Sm7 0.00016 0.00007 0.00041
Sm8 0.00028 0.00014 0.00028

Yb11 moved by -0.01500 -0.00002 -0.00006; energy -541683.894041
Eu1 0.00018 0.00005 0.00021
Eu2 -0.00043 -0.00065 -0.00041
Eu3 0.00079 0.00025 0.00000
Eu4 -0.00005 0.00019 0.00015
Eu5 0.00048 0.00011 0.00015
Eu6 -0.00500 -0.00250 0.00497
Eu7 0.00036 -0.00028 -0.00054
Eu8 -0.00028 -0.00011 0.00013
Eu9 -0.00050 0.00026 -0.00059
Eu10 0.00017 -0.00043 0.00040
Eu11 -0.00044 0.00019 -0.00004
Eu12 0.00058 0.00004 0.00033
Eu13 -0.00017 -0.00002 0.00009
Eu14 -0.00001 0.00076 -0.00062
Eu15 0.00084 -0.00035 -0.00015
Eu16 -0.00071 0.00042 -0.00061
Eu17 -0.00029 -0.00060 -0.00043
Eu18 -0.01088 0.00543 -0.00199
Eu19 -0.00127 0.00066 -0.00091
Eu20 0.00014 -0.00020 -0.00006
Eu21 -0.00960 0.00576 -0.00115
Eu22 0.00103 0.00024 -0.00015
Eu23 0.00017 -0.00015 -0.00005
Eu24 -0.00026 0.00021 0.00007
Eu25 0.00074 0.00094 -0.00081
Eu26 -0.00103 -0.00049 -0.00241
Eu27 -0.00056 -0.00052 0.00015
Eu28 -0.00072 -0.00009 0.00054
Eu29 -0.00591 -0.00326 0.00589
Eu30 -0.00041 -0.00055 0.00043
Yb1 -0.00024 0.00007 -0.00014
Yb2 -0.00012 -0.00116 0.00002
Yb3 -0.00102 -0.00120 0.00068
Yb4 0.00013 0.00061 0.00038
Yb5 -0.00017 0.00028 0.00011
Yb6 -0.00031 -0.00009 0.00003
Yb7 0.00011 -0.00028 0.00032
Yb8 0.00038 0.00036 0.00001
Yb9 0.00011 -0.00024 -0.00075
Yb10 -0.00003 -0.00030 0.00001
Yb11 0.03597 -0.00034 -0.00042
Yb12 -0.00002 0.00060 -0.00012
Yb13 -0.00051 -0.00086 0.00044
Yb14 -0.00097 0.00008 0.00002
Yb15 0.00064 -0.00028 0.00047
Yb16 0.00051 -0.00069 -0.00022
Sm1 -0.00040 -0.00005 -0.00012
Sm2 -0.00130 -0.00012 -0.00264
Sm3 -0.00006 0.00051 0.00035
Sm4 -0.00081 -0.00019 0.00001
Sm5 -0.00009 -0.00089 -0.00062
Sm6 0.00062 -0.00064 0.00027
Sm7 -0.00003 -0.00028 -0.00082
Sm8 0.00056 -0.00027 0.00012

Yb11 moved by 0.00424 0.01439 0.00000; energy -541683.894063
Eu1 0.00022 0.00085 0.00000
Eu2 -0.00029 0.00025 -0.00031
Eu3 0.00052 -0.00107 0.00005
Eu4 0.00041 0.00000 -0.00002
Eu5 0.00054 -0.00001 0.00032
Eu6 0.00482 0.00301 -0.00413
Eu7 0.00070 -0.00019 0.00004
Eu8 -0.00013 -0.00020 -0.00004
Eu9 -0.00069 0.00058 0.00007
Eu10 -0.00010 -0.00032 -0.00002
Eu11 -0.00018 -0.00014 0.00006
Eu12 0.00062 -0.00038 -0.00042
Eu13 0.00019 -0.00003 0.00006
Eu14 -0.00059 0.00034 -0.00026
Eu15 0.00002 -0.00049 0.00028
Eu16 -0.00036 0.00003 0.00010
Eu17 0.00093 0.00936 0.00210
Eu18 -0.00237 0.00063 -0.00049
Eu19 -0.00109 0.00065 -0.00072
Eu20 0.00082 0.00054 -0.00044
Eu21 -0.00159 0.00103 -0.00022
Eu22 0.00063 0.00042 -0.00056
Eu23 0.00070 0.00075 -0.00001
Eu24 -0.00028 0.00021 -0.00002
Eu25 0.00093 0.00112 -0.00061
Eu26 0.00068 0.00070 0.00156
Eu27 -0.00075 -0.00043 0.00011
Eu28 0.00033 0.00022 0.00030
Eu29 0.00506 0.00319 -0.00487
Eu30 -0.00034 0.00030 -0.00008
Yb1 -0.00012 -0.00012 -0.00005
Yb2 -0.00021 -0.00123 0.00004
Yb3 -0.00116 -0.00105 0.00105
Yb4 -0.00091 0.00047 -0.00028
Yb5 -0.00034 -0.00003 -0.00012
Yb6 -0.00032 0.00009 -0.00008
Yb7 0.00015 -0.00029 0.00029
Yb8 0.00037 0.00019 0.00022
Yb9 0.00116 0.00057 -0.00059
Yb10 -0.00024 -0.00001 -0.00030
Yb11 -0.01035 -0.03259 0.00038
Yb12 -0.00047 0.00024 0.00025
Yb13 -0.00025 -0.00030 0.00032
Yb14 -0.00020 0.00101 0.00040
Yb15 0.00058 -0.00024 0.00026
Yb16 0.00039 -0.00048 -0.00011
Sm1 -0.00035 -0.00008 -0.00014
Sm2 0.00101 0.00105 0.00333
Sm3 -0.00055 0.00020 0.00011
Sm4 -0.00104 -0.00135 -0.00039
Sm5 0.00226 0.01361 0.00239
Sm6 0.00052 -0.00100 0.00024
Sm7 0.00006 0.00000 0.00032
Sm8 0.00060 0.00039 0.00066

Yb11 moved by -0.00424 -0.01439 0.00000; energy -541683.894042
Eu1 0.00037 -0.00006 0.00003
Eu2 -0.00074 -0.00110 -0.00054
Eu3 0.00070 0.00080 0.00027
Eu4 0.00035 -0.00013 -0.00025
Eu5 0.00032 0.00038 0.00023
Eu6 -0.00419 -0.00231 0.00418
Eu7 0.00026 -0.00019 -0.00034
Eu8 -0.00015 -0.00012 -0.00017
Eu9 -0.00040 0.00032 -0.00021
Eu10 -0.00033 -0.00020 0.00011
Eu11 -0.00018 0.00002 0.00014
Eu12 0.00071 0.00019 -0.00031
Eu13 -0.00027 0.00009 0.00026
Eu14 0.00005 0.00066 -0.00075
Eu15 0.00050 -0.00029 0.00003
Eu16 -0.00038 0.00059 -0.00031
Eu17 -0.00083 -0.00831 -0.00248
Eu18 0.00226 -0.00080 0.00010
Eu19 -0.00125 0.00048 -0.00088
Eu20 0.00056 -0.00030 -0.00001
Eu21 0.00232 -0.00049 0.00067
Eu22 0.00067 0.00042 -0.00058
Eu23 -0.00021 -0.00065 -0.00005
Eu24 0.00003 0.00006 -0.00009
Eu25 0.00074 0.00106 -0.00067
Eu26 -0.00023 -0.00080 -0.00156
Eu27 -0.00057 -0.00063 0.00004
Eu28 -0.00023 -0.00049 0.00085
Eu29 -0.00535 -0.00263 0.00495
Eu30 -0.00026 -0.00043 0.00033
Yb1 -0.00001 0.00006 0.00006
Yb2 -0.00038 -0.00065 0.00026
Yb3 -0.00085 -0.00179 0.00047
Yb4 0.00041 -0.00034 0.00043
Yb5 -0.00009 0.00047 0.00012
Yb6 -0.00025 -0.00026 0.00001
Yb7 0.00007 -0.00032 0.00017
Yb8 0.00047 0.00042 0.00010
Yb9 -0.00034 0.00007 0.00056
Yb10 -0.00006 -0.00036 -0.00024
Yb11 0.00932 0.03290 -0.00065
Yb12 -0.00011 0.00031 -0.00017
Yb13 -0.00072 -0.00084 0.00029
Yb14 -0.00103 0.00036 0.00095
Yb15 0.00074 -0.00043 0.00039
Yb16 0.00051 -0.00081 -0.00040
Sm1 -0.00054 0.00002 -0.00013
Sm2 -0.00106 -0.00076 -0.00239
Sm3 0.00028 -0.00026 0.00024
Sm4 -0.00066 0.00001 0.00018
Sm5 -0.00103 -0.01200 -0.00297
Sm6 0.00062 -0.00029 0.00064
Sm7 0.00008 -0.00022 -0.00073
Sm8 0.00024 -0.00052 -0.00023

Yb11 moved by 0.00122 0.00362 0.01451; energy -541683.894064
Eu1 0.00020 0.00055 -0.00001
Eu2 -0.00058 -0.00021 -0.00035
Eu3 0.00060 -0.00039 0.00011
Eu4 0.00032 0.00001 -0.00030
Eu5 0.00057 0.00015 0.00023
Eu6 -0.00327 -0.00156 0.00363
Eu7 0.00085 -0.00009 -0.00006
Eu8 -0.00022 -0.00025 0.00018
Eu9 -0.00034 0.00072 0.00012
Eu10 -0.00045 -0.00023 -0.00030
Eu11 -0.00007 -0.00023 0.00007
Eu12 0.00046 -0.00023 -0.00016
Eu13 0.00013 -0.00004 0.00017
Eu14 -0.00014 0.00053 -0.00072
Eu15 0.00047 -0.00050 0.00025
Eu16 -0.00026 0.00003 -0.00006
Eu17 0.00032 0.00420 0.00106
Eu18 0.00146 -0.00086 -0.00005
Eu19 -0.00116 0.00073 -0.00124
Eu20 0.00073 0.00025 0.00014
Eu21 0.00148 -0.00038 0.00030
Eu22 0.00023 0.00043 -0.00094
Eu23 0.00046 0.00037 -0.00009
Eu24 -0.00047 0.00030 -0.00005
Eu25 0.00090 0.00102 -0.00047
Eu26 0.00286 0.00174 0.00869
Eu27 -0.00104 -0.00036 0.00025
Eu28 -0.00005 -0.00004 0.00087
Eu29 -0.00435 -0.00207 0.00378
Eu30 -0.00029 0.00001 0.00024
Yb1 0.00008 -0.00005 0.00001
Yb2 -0.00027 -0.00077 0.00004
Yb3 -0.00107 -0.00124 0.00089
Yb4 -0.00094 -0.00017 0.00056
Yb5 -0.00010 0.00002 -0.00002
Yb6 -0.00043 -0.00017 0.00012
Yb7 0.00002 -0.00024 0.00022
Yb8 0.00044 0.00019 0.00056
Yb9 0.00146 -0.00068 -0.00041
Yb10 -0.00032 0.00009 -0.00005
Yb11 -0.00295 -0.00769 -0.03401
Yb12 -0.00017 0.00033 -0.00003
Yb13 -0.00054 -0.00061 0.00039
Yb14 0.00035 -0.00002 0.00035
Yb15 0.00056 -0.00042 0.00038
Yb16 0.00054 -0.00042 -0.00007
Sm1 -0.00049 -0.00010 -0.00008
Sm2 0.00284 0.00272 0.01291
Sm3 -0.00021 -0.00002 0.00038
Sm4 -0.00079 -0.00086 -0.00023
Sm5 0.00095 0.00655 0.00166
Sm6 0.00069 -0.00073 0.00055
Sm7 0.00021 0.00005 -0.00026
Sm8 0.00075 0.00056 0.00084

Yb11 moved by -0.00122 -0.00362 -0.01451; energy -541683.894031
Eu1 0.00038 0.00025 0.00005
Eu2 -0.00044 -0.00064 -0.00049
Eu3 0.00063 0.00013 0.00019
Eu4 0.00045 -0.00014 0.00003
Eu5 0.00029 0.00022 0.00032
Eu6 0.00386 0.00229 -0.00352
Eu7 0.00011 -0.00027 -0.00024
Eu8 -0.00006 -0.00007 -0.00039
Eu9 -0.00073 0.00017 -0.00027
Eu10 0.00003 -0.00030 0.00040
Eu11 -0.00030 0.00011 0.00014
Eu12 0.00086 0.00005 -0.00057
Eu13 -0.00021 0.00010 0.00015
Eu14 -0.00040 0.00048 -0.00029
Eu15 0.00006 -0.00029 0.00007
Eu16 -0.00046 0.00058 -0.00014
Eu17 -0.00023 -0.00335 -0.00151
Eu18 -0.00155 0.00068 -0.00034
Eu19 -0.00117 0.00041 -0.00038
Eu20 0.00065 0.00003 -0.00060
Eu21 -0.00076 0.00091 0.00017
Eu22 0.00105 0.00040 -0.00022
Eu23 0.00004 -0.00027 0.00002
Eu24 0.00021 -0.00003 -0.00005
Eu25 0.00078 0.00116 -0.00081
Eu26 -0.00230 -0.00180 -0.00840
Eu27 -0.00028 -0.00069 -0.00009
Eu28 0.00017 -0.00026 0.00030
Eu29 0.00407 0.00258 -0.00378
Eu30 -0.00029 -0.00014 0.00000
Yb1 -0.00021 -0.00002 0.00000
Yb2 -0.00030 -0.00112 0.00025
Yb3 -0.00095 -0.00160 0.00063
Yb4 0.00042 0.00027 -0.00042
Yb5 -0.00033 0.00041 0.00001
Yb6 -0.00014 -0.00001 -0.00020
Yb7 0.00020 -0.00037 0.00025
Yb8 0.00039 0.00041 -0.00025
Yb9 -0.00066 0.00133 0.00043
Yb10 0.00002 -0.00046 -0.00051
Yb11 0.00192 0.00798 0.03382
Yb12 -0.00042 0.00021 0.00012
Yb13 -0.00043 -0.00053 0.00022
Yb14 -0.00155 0.00135 0.00095
Yb15 0.00076 -0.00026 0.00026
Yb16 0.00036 -0.00087 -0.00044
Sm1 -0.00040 0.00005 -0.00018
Sm2 -0.00305 -0.00251 -0.01241
Sm3 0.00000 -0.00002 -0.00001
Sm4 -0.00092 -0.00051 0.00003
Sm5 0.00028 -0.00459 -0.00210
Sm6 0.00045 -0.00055 0.00032
Sm7 -0.00009 -0.00028 -0.00013
Sm8 0.00009 -0.00068 -0.00042

Yb12 moved by 0.01500 0.00002 0.00006; energy -541683.894090
Eu1 0.00143 0.00043 0.00341
Eu2 -0.00030 -0.00053 -0.00069
Eu3 0.00155 -0.00052 -0.00069
Eu4 0.00025 0.00019 -0.00019
Eu5 0.00046 0.00003 0.00057
Eu6 0.00505 0.00338 -0.00390
Eu7 0.00029 -0.00033 -0.00023
Eu8 -0.00020 -0.00023 -0.00005
Eu9 -0.00048 0.00037 -0.00017
Eu10 0.00575 -0.00350 0.00118
Eu11 -0.00042 -0.00023 0.00046
Eu12 0.00078 0.00138 0.00018
Eu13 0.00101 -0.00002 -0.00024
Eu14 -0.00049 0.00038 -0.00022
Eu15 0.00021 -0.00036 0.00020
Eu16 0.00040 0.00070 -0.00019
Eu17 0.00009 0.00022 -0.00040
Eu18 -0.00016 0.00004 -0.00029
Eu19 -0.00091 0.00041 -0.00053
Eu20 0.00061 -0.00002 -0.00011
Eu21 0.00026 0.00046 0.00029
Eu22 0.00060 0.00054 -0.00064
Eu23 0.00013 0.00016 -0.00012
Eu24 -0.00021 0.00025 -0.00022
Eu25 0.00039 0.00052 -0.00055
Eu26 0.00033 -0.00012 -0.00006
Eu27 -0.00034 -0.00054 0.00005
Eu28 0.00001 -0.00033 0.00049
Eu29 -0.00004 0.00033 -0.00009
Eu30 -0.00033 -0.00012 0.00011
Yb1 0.00024 -0.00016 -0.00043
Yb2 -0.00055 -0.00108 0.00001
Yb3 -0.00006 -0.00039 0.00085
Yb4 -0.00017 0.00005 0.00019
Yb5 -0.00025 0.00032 0.00047
Yb6 0.00200 0.00071 0.00471
Yb7 0.00737 0.00373 -0.00550
Yb8 0.00054 0.00019 0.00030
Yb9 0.00041 0.00029 0.00000
Yb10 -0.00017 0.00018 -0.00030
Yb11 -0.00081 0.00001 0.00003
Yb12 -0.03412 0.00056 -0.00039
Yb13 -0.00067 -0.00062 0.00043
Yb14 -0.00068 0.00062 0.00064
Yb15 0.00076 0.00006 0.00020
Yb16 0.00063 -0.00071 -0.00054
Sm1 0.01025 -0.00520 0.00191
Sm2 -0.00007 0.00062 -0.00009
Sm3 0.00013 0.00003 0.00033
Sm4 -0.00078 -0.00064 -0.00023
Sm5 0.00053 0.00086 0.00002
Sm6 0.00175 -0.00073 0.00093
Sm7 -0.00209 -0.00121 -0.00103
Sm8 -0.00004 -0.00051 0.00010

Yb12 moved by -0.01500 -0.00002 -0.00006; energy -541683.894022
Eu1 -0.00087 0.00035 -0.00338
Eu2 -0.00074 -0.00033 -0.00015
Eu3 -0.00032 0.00026 0.00101
Eu4 0.00051 -0.00032 -0.00008
Eu5 0.00040 0.00034 -0.00002
Eu6 -0.00456 -0.00273 0.00409
Eu7 0.00067 -0.00004 -0.00007
Eu8 -0.00009 -0.00009 -0.00016
Eu9 -0.00061 0.00053 0.00002
Eu10 -0.00603 0.00287 -0.00105
Eu11 0.00006 0.00011 -0.00025
Eu12 0.00056 -0.00152 -0.00092
Eu13 -0.00108 0.00008 0.00055
Eu14 -0.00006 0.00063 -0.00079
Eu15 0.00033 -0.00043 0.00011
Eu16 -0.00111 -0.00006 -0.00002
Eu17 -0.00001 0.00059 -0.00004
Eu18 0.00001 -0.00020 -0.00011
Eu19 -0.00143 0.00072 -0.00108
Eu20 0.00076 0.00030 -0.00037
Eu21 0.00050 0.00004 0.00018
Eu22 0.00069 0.00028 -0.00050
Eu23 0.00036 -0.00005 0.00006
Eu24 -0.00004 0.00001 0.00011
Eu25 0.00128 0.00166 -0.00073
Eu26 0.00013 0.00001 0.00007
Eu27 -0.00097 -0.00051 0.00010
Eu28 0.00013 0.00003 0.00068
Eu29 -0.00019 0.00022 0.00009
Eu30 -0.00026 0.00000 0.00013
Yb1 -0.00026 0.00014 0.00047
Yb2 -0.00003 -0.00081 0.00030
Yb3 -0.00197 -0.00249 0.00066
Yb4 -0.00037 0.00004 -0.00006
Yb5 -0.00019 0.00012 -0.00047
Yb6 -0.00253 -0.00089 -0.00479
Yb7 -0.00702 -0.00425 0.00583
Yb8 0.00027 0.00041 0.00002
Yb9 0.00041 0.00033 -0.00003
Yb10 -0.00014 -0.00056 -0.00025
Yb11 -0.00024 0.00021 -0.00033
Yb12 0.03351 -0.00009 0.00054
Yb13 -0.00029 -0.00053 0.00019
Yb14 -0.00056 0.00077 0.00072
Yb15 0.00056 -0.00074 0.00043
Yb16 0.00027 -0.00058 0.00004
Sm1 -0.01143 0.00532 -0.00222
Sm2 0.00001 -0.00035 0.00101
Sm3 -0.00034 -0.00005 0.00005
Sm4 -0.00094 -0.00072 0.00005
Sm5 0.00072 0.00115 -0.00050
Sm6 -0.00059 -0.00057 -0.00003
Sm7 0.00217 0.00096 0.00059
Sm8 0.00088 0.00036 0.00031

Yb12 moved by 0.00424 0.01439 0.00000; energy -541683.894055
Eu1 0.00083 0.00032 0.00144
Eu2 -0.00047 -0.00050 -0.00034
Eu3 0.00091 0.00088 0.00025
Eu4 0.00036 0.00057 -0.00026
Eu5 0.00056 0.00029 0.00046
Eu6 0.00455 0.00325 -0.00325
Eu7 0.00016 -0.00070 -0.00017
Eu8 -0.00023 0.00023 0.00012
Eu9 -0.00035 0.00020 -0.00016
Eu10 -0.00197 0.00061 0.00004
Eu11 -0.00040 -0.00009 0.00008
Eu12 0.00205 0.00987 0.00195
Eu13 -0.00001 0.00076 0.00041
Eu14 -0.00042 0.00041 -0.00023
Eu15 0.00020 -0.00060 -0.00003
Eu16 -0.00052 0.00045 0.00029
Eu17 0.00009 0.00020 -0.00045
Eu18 0.00013 -0.00023 -0.00025
Eu19 -0.00123 0.00073 -0.00099
Eu20 0.00058 0.00006 -0.00046
Eu21 0.00056 0.00052 0.00000
Eu22 0.00079 0.00082 -0.00089
Eu23 0.00022 0.00013 -0.00005
Eu24 0.00000 0.00015 -0.00006
Eu25 0.00031 -0.00011 -0.00056
Eu26 0.00030 -0.00025 -0.00010
Eu27 -0.00080 -0.00046 -0.00001
Eu28 0.00008 -0.00036 0.00067
Eu29 -0.00018 0.00025 0.00012
Eu30 -0.00044 -0.00005 0.00019
Yb1 -0.00054 0.00056 -0.00044
Yb2 -0.00050 -0.00151 -0.00026
Yb3 0.00051 0.01201 0.00361
Yb4 -0.00031 -0.00001 0.00019
Yb5 -0.00024 0.00018 0.00024
Yb6 0.00125 0.00081 0.00348
Yb7 0.00576 0.00332 -0.00423
Yb8 0.00032 0.00004 0.00014
Yb9 0.00044 0.00034 0.00001
Yb10 -0.00011 0.00087 -0.00003
Yb11 -0.00094 0.00014 -0.00003
Yb12 -0.00950 -0.03468 -0.00031
Yb13 -0.00068 -0.00067 0.00022
Yb14 -0.00101 0.00014 0.00055
Yb15 0.00096 -0.00010 0.00030
Yb16 0.00058 -0.00073 -0.00046
Sm1 -0.00201 0.00108 -0.00032
Sm2 0.00061 0.00018 0.00024
Sm3 0.00031 -0.00002 0.00035
Sm4 -0.00072 -0.00042 -0.00011
Sm5 0.00047 0.00130 -0.00015
Sm6 0.00077 0.00124 -0.00029
Sm7 -0.00205 -0.00060 -0.00100
Sm8 0.00090 -0.00089 0.00052

Yb12 moved by -0.00424 -0.01439 0.00000; energy -541683.894023
Eu1 -0.00026 0.00046 -0.00145
Eu2 -0.00056 -0.00035 -0.00050
Eu3 0.00033 -0.00116 0.00006
Eu4 0.00040 -0.00070 0.00000
Eu5 0.00030 0.00010 0.00008
Eu6 -0.00405 -0.00259 0.00342
Eu7 0.00079 0.00032 -0.00012
Eu8 -0.00005 -0.00056 -0.00034
Eu9 -0.00073 0.00070 0.00001
Eu10 0.00152 -0.00112 0.00003
Eu11 0.00005 -0.00002 0.00012
Eu12 -0.00075 -0.01032 -0.00271
Eu13 -0.00005 -0.00069 -0.00007
Eu14 -0.00012 0.00060 -0.00078
Eu15 0.00033 -0.00019 0.00035
Eu16 -0.00023 0.00014 -0.00050
Eu17 -0.00001 0.00061 0.00002
Eu18 -0.00027 0.00007 -0.00014
Eu19 -0.00111 0.00040 -0.00061
Eu20 0.00079 0.00022 -0.00002
Eu21 0.00019 -0.00001 0.00045
Eu22 0.00050 0.00001 -0.00024
Eu23 0.00027 -0.00002 -0.00002
Eu24 -0.00024 0.00011 -0.00006
Eu25 0.00134 0.00225 -0.00071
Eu26 0.00016 0.00014 0.00012
Eu27 -0.00052 -0.00059 0.00016
Eu28 0.00004 0.00006 0.00050
Eu29 -0.00005 0.00030 -0.00011
Eu30 -0.00016 -0.00008 0.00005
Yb1 0.00046 -0.00059 0.00047
Yb2 -0.00008 -0.00039 0.00054
Yb3 -0.00250 -0.01444 -0.00197
Yb4 -0.00023 0.00010 -0.00006
Yb5 -0.00019 0.00025 -0.00023
Yb6 -0.00180 -0.00097 -0.00353
Yb7 -0.00547 -0.00392 0.00462
Yb8 0.00051 0.00056 0.00018
Yb9 0.00039 0.00029 -0.00004
Yb10 -0.00018 -0.00123 -0.00051
Yb11 -0.00013 0.00008 -0.00028
Yb12 0.00888 0.03513 0.00040
Yb13 -0.00029 -0.00047 0.00040
Yb14 -0.00023 0.00124 0.00080
Yb15 0.00035 -0.00058 0.00034
Yb16 0.00031 -0.00056 -0.00005
Sm1 0.00119 -0.00116 0.00008
Sm2 -0.00067 0.00007 0.00070
Sm3 -0.00050 0.00000 0.00003
Sm4 -0.00099 -0.00095 -0.00009
Sm5 0.00078 0.00073 -0.00034
Sm6 0.00033 -0.00244 0.00110
Sm7 0.00215 0.00035 0.00057
Sm8 -0.00005 0.00073 -0.00011

Yb12 moved by 0.00122 0.00362 0.01451; energy -541683.894024
Eu1 0.00364 0.00150 0.01059
Eu2 -0.00075 -0.00049 -0.00044
Eu3 -0.00004 0.00082 0.00154
Eu4 0.00055 0.00019 -0.00030
Eu5 0.00095 0.00033 0.00064
Eu6 -0.00241 -0.00137 0.00259
Eu7 0.00031 -0.00052 -0.00044
Eu8 -0.00020 -0.00005 -0.00008
Eu9 -0.00063 0.00036 -0.00006
Eu10 0.00054 -0.00045 0.00049
Eu11 -0.00002 0.00000 -0.00079
Eu12 0.00115 0.00436 0.00039
Eu13 -0.00019 0.00033 0.00119
Eu14 -0.00025 0.00064 -0.00052
Eu15 0.00040 -0.00083 0.00013
Eu16 -0.00012 0.00073 0.00003
Eu17 -0.00010 0.00027 -0.00015
Eu18 -0.00007 -0.00017 -0.00027
Eu19 -0.00096 0.00044 -0.00071
Eu20 0.00073 -0.00012 0.00002
Eu21 0.00045 0.00004 0.00033
Eu22 0.00071 0.00010 -0.00031
Eu23 0.00023 0.00011 -0.00001
Eu24 -0.00016 0.00036 0.00014
Eu25 0.00067 0.00087 -0.00066
Eu26 0.00016 -0.00004 0.00005
Eu27 -0.00070 -0.00044 -0.00002
Eu28 0.00036 -0.00022 0.00065
Eu29 -0.00028 0.00030 0.00001
Eu30 -0.00038 0.00004 0.00019
Yb1 -0.00037 -0.00007 0.00071
Yb2 -0.00046 -0.00138 -0.00049
Yb3 -0.00038 0.00510 0.00264
Yb4 -0.00015 0.00017 -0.00045
Yb5 0.00000 0.00034 0.00027
Yb6 0.00437 0.00176 0.01343
Yb7 -0.00380 -0.00232 0.00453
Yb8 0.00070 0.00021 0.00008
Yb9 0.00047 0.00037 0.00002
Yb10 -0.00012 0.00001 -0.00043
Yb11 -0.00047 0.00028 -0.00025
Yb12 -0.00323 -0.00879 -0.03835
Yb13 -0.00056 -0.00049 0.00024
Yb14 -0.00076 0.00049 0.00063
Yb15 0.00068 -0.00033 0.00028
Yb16 0.00028 -0.00074 -0.00014
Sm1 0.00031 -0.00023 0.00045
Sm2 -0.00001 0.00029 0.00026
Sm3 0.00004 -0.00005 0.00024
Sm4 -0.00103 -0.00066 0.00003
Sm5 0.00052 0.00116 -0.00027
Sm6 0.00111 -0.00084 0.00202
Sm7 -0.00129 -0.00072 0.00007
Sm8 0.00049 -0.00068 0.00022

Yb12 moved by -0.00122 -0.00362 -0.01451; energy -541683.894001
Eu1 -0.00296 -0.00070 -0.01030
Eu2 -0.00028 -0.00036 -0.00040
Eu3 0.00122 -0.00106 -0.00118
Eu4 0.00022 -0.00032 0.00002
Eu5 -0.00007 0.00007 -0.00007
Eu6 0.00294 0.00206 -0.00249
Eu7 0.00065 0.00017 0.00015
Eu8 -0.00008 -0.00029 -0.00013
Eu9 -0.00045 0.00054 -0.00008
Eu10 -0.00100 -0.00006 -0.00039
Eu11 -0.00034 -0.00012 0.00102
Eu12 0.00017 -0.00454 -0.00111
Eu13 0.00016 -0.00030 -0.00093
Eu14 -0.00029 0.00038 -0.00049
Eu15 0.00014 0.00002 0.00018
Eu16 -0.00059 -0.00012 -0.00023
Eu17 0.00018 0.00054 -0.00029
Eu18 -0.00008 0.00000 -0.00013
Eu19 -0.00137 0.00070 -0.00089
Eu20 0.00064 0.00040 -0.00050
Eu21 0.00032 0.00046 0.00014
Eu22 0.00059 0.00072 -0.00085
Eu23 0.00025 0.00000 -0.00005
Eu24 -0.00008 -0.00008 -0.00024
Eu25 0.00101 0.00132 -0.00062
Eu26 0.00030 -0.00006 -0.00004
Eu27 -0.00063 -0.00061 0.00017
Eu28 -0.00024 -0.00008 0.00053
Eu29 0.00005 0.00025 0.00000
Eu30 -0.00020 -0.00016 0.00005
Yb1 0.00026 0.00001 -0.00068
Yb2 -0.00012 -0.00053 0.00077
Yb3 -0.00163 -0.00787 -0.00113
Yb4 -0.00039 -0.00008 0.00057
Yb5 -0.00042 0.00010 -0.00026
Yb6 -0.00511 -0.00199 -0.01392
Yb7 0.00404 0.00174 -0.00406
Yb8 0.00014 0.00039 0.00024
Yb9 0.00034 0.00026 -0.00005
Yb10 -0.00018 -0.00038 -0.00012
Yb11 -0.00058 -0.00007 -0.00005
Yb12 0.00265 0.00930 0.03853
Yb13 -0.00040 -0.00065 0.00038
Yb14 -0.00047 0.00089 0.00074
Yb15 0.00063 -0.00034 0.00035
Yb16 0.00062 -0.00055 -0.00037
Sm1 -0.00115 0.00015 -0.00069
Sm2 -0.00005 -0.00003 0.00067
Sm3 -0.00024 0.00003 0.00012
Sm4 -0.00068 -0.00072 -0.00022
Sm5 0.00072 0.00086 -0.00021
Sm6 0.00001 -0.00042 -0.00115
Sm7 0.00143 0.00050 -0.00050
Sm8 0.00033 0.00054 0.00019

Yb13 moved by 0.01500 0.00002 0.00006; energy -541683.893990
Eu1 0.00024 0.00048 0.00010
Eu2 -0.00044 -0.00046 -0.00056
Eu3 0.00072 -0.00014 0.00008
Eu4 0.00041 -0.00001 -0.00006
Eu5 0.00051 0.00042 0.00060
Eu6 0.00030 0.00023 0.00033
Eu7 0.00008 0.00012 -0.00018
Eu8 -0.00031 0.00004 0.00002
Eu9 -0.00055 0.00027 -0.00014
Eu10 -0.00048 -0.00043 0.00019
Eu11 -0.00027 -0.00016 0.00035
Eu12 0.00072 -0.00029 -0.00011
Eu13 0.00022 0.00041 0.00008
Eu14 0.00939 -0.00427 0.00097
Eu15 0.00027 -0.00066 0.00042
Eu16 -0.00053 0.00030 -0.00019
Eu17 0.00003 0.00032 -0.00025
Eu18 0.00001 -0.00014 -0.00027
Eu19 -0.00085 0.00215 -0.00040
Eu20 0.00655 0.00363 -0.00564
Eu21 0.00020 0.00003 0.00030
Eu22 0.00067 0.00102 -0.00098
Eu23 0.00097 -0.00020 -0.00058
Eu24 0.00014 0.00010 -0.00016
Eu25 0.00144 0.00105 -0.00081
Eu26 0.00001 -0.00028 -0.00004
Eu27 -0.00074 -0.00094 0.00000
Eu28 -0.00005 -0.00010 0.00089
Eu29 0.00070 0.00033 0.00003
Eu30 -0.00046 -0.00003 -0.00022
Yb1 0.00010 -0.00010 -0.00034
Yb2 -0.00019 -0.00097 -0.00009
Yb3 -0.00109 -0.00134 0.00116
Yb4 -0.00027 0.00005 0.00006
Yb5 0.00096 0.00167 0.00040
Yb6 0.01112 -0.00601 0.00215
Yb7 0.00025 -0.00051 0.00047
Yb8 0.00787 0.00430 -0.00567
Yb9 0.00044 0.00056 -0.00001
Yb10 -0.00032 0.00021 -0.00023
Yb11 -0.00051 0.00035 -0.00027
Yb12 -0.00049 0.00012 0.00001
Yb13 -0.04052 0.00005 0.00176
Yb14 -0.00063 0.00062 0.00064
Yb15 0.00110 0.00014 0.00076
Yb16 -0.00005 -0.00125 -0.00090
Sm1 0.00108 0.00016 0.00429
Sm2 0.00014 0.00027 0.00034
Sm3 -0.00035 -0.00032 0.00058
Sm4 0.00059 -0.00033 0.00231
Sm5 0.00053 0.00094 -0.00008
Sm6 -0.00042 -0.00181 -0.00069
Sm7 0.00124 0.00028 -0.00073
Sm8 0.00041 0.00009 0.00033

Yb13 moved by -0.01500 -0.00002 -0.00006; energy -541683.894028
Eu1 0.00034 0.00034 -0.00006
Eu2 -0.00058 -0.00039 -0.00029
Eu3 0.00052 -0.00014 0.00023
Eu4 0.00036 -0.00012 -0.00020
Eu5 0.00034 -0.00002 -0.00005
Eu6 0.00027 0.00044 -0.00022
Eu7 0.00087 -0.00050 -0.00012
Eu8 0.00002 -0.00037 -0.00024
Eu9 -0.00052 0.00063 -0.00002
Eu10 0.00005 -0.00009 -0.00013
Eu11 -0.00011 0.00004 -0.00014
Eu12 0.00060 0.00010 -0.00057
Eu13 -0.00028 -0.00033 0.00025
Eu14 -0.01016 0.00544 -0.00202
Eu15 0.00026 -0.00015 -0.00010
Eu16 -0.00026 0.00030 -0.00004
Eu17 0.00005 0.00048 -0.00018
Eu18 -0.00016 0.00000 -0.00012
Eu19 -0.00152 -0.00105 -0.00121
Eu20 -0.00511 -0.00328 0.00506
Eu21 0.00057 0.00049 0.00014
Eu22 0.00065 -0.00018 -0.00016
Eu23 -0.00047 0.00030 0.00049
Eu24 -0.00039 0.00018 0.00004
Eu25 0.00024 0.00111 -0.00046
Eu26 0.00045 0.00017 0.00006
Eu27 -0.00060 -0.00010 0.00014
Eu28 0.00017 -0.00019 0.00027
Eu29 -0.00093 0.00021 -0.00002
Eu30 -0.00013 -0.00011 0.00047
Yb1 -0.00023 0.00003 0.00034
Yb2 -0.00037 -0.00092 0.00039
Yb3 -0.00093 -0.00149 0.00035
Yb4 -0.00028 0.00003 0.00007
Yb5 -0.00137 -0.00118 -0.00036
Yb6 -0.01137 0.00564 -0.00215
Yb7 -0.00001 -0.00010 -0.00002
Yb8 -0.00716 -0.00379 0.00614
Yb9 0.00038 0.00007 -0.00001
Yb10 0.00004 -0.00057 -0.00031
Yb11 -0.00056 -0.00012 -0.00003
Yb12 -0.00012 0.00042 0.00007
Yb13 0.03958 -0.00114 -0.00122
Yb14 -0.00061 0.00076 0.00073
Yb15 0.00019 -0.00082 -0.00009
Yb16 0.00085 -0.00008 0.00036
Sm1 -0.00198 -0.00023 -0.00454
Sm2 -0.00018 -0.00001 0.00061
Sm3 0.00016 0.00031 -0.00019
Sm4 -0.00229 -0.00104 -0.00253
Sm5 0.00071 0.00108 -0.00039
Sm6 0.00160 0.00056 0.00160
Sm7 -0.00109 -0.00047 0.00029
Sm8 0.00042 -0.00022 0.00005

Yb13 moved by 0.00424 0.01439 0.00000; energy -541683.894020
Eu1 0.00025 0.00043 -0.00011
Eu2 -0.00051 -0.00031 -0.00042
Eu3 0.00059 -0.00002 0.00017
Eu4 0.00044 -0.00005 -0.00026
Eu5 0.00059 0.00026 0.00054
Eu6 0.00023 0.00029 -0.00023
Eu7 0.00072 -0.00101 -0.00022
Eu8 -0.00003 -0.00062 -0.00004
Eu9 -0.00074 0.00067 0.00009
Eu10 -0.00034 -0.00030 0.00007
Eu11 -0.00033 -0.00031 0.00015
Eu12 0.00047 0.00001 -0.00056
Eu13 0.00028 0.00021 0.00008
Eu14 -0.00258 0.00165 -0.00084
Eu15 0.00020 -0.00058 0.00004
Eu16 -0.00033 0.00027 0.00012
Eu17 -0.00009 0.00006 -0.00043
Eu18 -0.00010 -0.00004 -0.00026
Eu19 0.00002 0.01096 0.00183
Eu20 0.00563 0.00307 -0.00495
Eu21 0.00031 0.00016 0.00037
Eu22 0.00115 0.00061 -0.00085
Eu23 0.00025 0.00093 0.00012
Eu24 -0.00011 0.00029 0.00010
Eu25 0.00082 0.00121 -0.00055
Eu26 -0.00006 -0.00081 0.00004
Eu27 -0.00108 -0.00148 0.00036
Eu28 0.00005 -0.00028 0.00082
Eu29 -0.00005 0.00098 -0.00023
Eu30 -0.00022 -0.00002 0.00024
Yb1 0.00003 -0.00018 -0.00008
Yb2 -0.00029 -0.00097 0.00009
Yb3 -0.00105 -0.00139 0.00098
Yb4 -0.00037 0.00042 0.00029
Yb5 0.00181 0.01403 0.00267
Yb6 -0.00246 0.00159 -0.00047
Yb7 0.00043 -0.00055 0.00020
Yb8 0.00651 0.00433 -0.00468
Yb9 0.00066 0.00103 0.00006
Yb10 -0.00003 0.00090 -0.00027
Yb11 -0.00025 0.00036 -0.00029
Yb12 -0.00039 0.00015 0.00014
Yb13 -0.01115 -0.03783 0.00097
Yb14 -0.00083 0.00085 0.00047
Yb15 0.00109 0.00030 0.00003
Yb16 -0.00052 -0.00027 -0.00091
Sm1 0.00009 0.00003 0.00246
Sm2 0.00034 0.00046 0.00024
Sm3 -0.00032 -0.00045 0.00012
Sm4 0.00005 0.00096 0.00181
Sm5 0.00062 0.00090 -0.00026
Sm6 -0.00072 -0.00074 -0.00025
Sm7 0.00082 -0.00027 0.00128
Sm8 0.00042 0.00008 0.00021

Yb13 moved by -0.00424 -0.01439 0.00000; energy -541683.894018
Eu1 0.00032 0.00037 0.00014
Eu2 -0.00051 -0.00054 -0.00043
Eu3 0.00065 -0.00025 0.00014
Eu4 0.00033 -0.00007 -0.00001
Eu5 0.00029 0.00014 0.00002
Eu6 0.00033 0.00039 0.00032
Eu7 0.00024 0.00065 -0.00008
Eu8 -0.00025 0.00028 -0.00017
Eu9 -0.00033 0.00023 -0.00024
Eu10 -0.00010 -0.00022 0.00000
Eu11 -0.00003 0.00019 0.00007
Eu12 0.00085 -0.00018 -0.00015
Eu13 -0.00034 -0.00014 0.00025
Eu14 0.00206 -0.00065 -0.00017
Eu15 0.00034 -0.00022 0.00027
Eu16 -0.00043 0.00034 -0.00035
Eu17 0.00017 0.00076 0.00001
Eu18 -0.00005 -0.00012 -0.00014
Eu19 -0.00234 -0.00953 -0.00335
Eu20 -0.00420 -0.00278 0.00441
Eu21 0.00044 0.00036 0.00009
Eu22 0.00015 0.00021 -0.00029
Eu23 0.00023 -0.00081 -0.00018
Eu24 -0.00013 -0.00001 -0.00022
Eu25 0.00085 0.00095 -0.00072
Eu26 0.00051 0.00069 -0.00001
Eu27 -0.00024 0.00046 -0.00023
Eu28 0.00008 -0.00002 0.00034
Eu29 -0.00018 -0.00037 0.00019
Eu30 -0.00036 -0.00012 0.00000
Yb1 -0.00017 0.00011 0.00008
Yb2 -0.00028 -0.00092 0.00021
Yb3 -0.00096 -0.00145 0.00054
Yb4 -0.00018 -0.00033 -0.00016
Yb5 -0.00228 -0.01402 -0.00277
Yb6 0.00187 -0.00174 0.00038
Yb7 -0.00021 -0.00006 0.00027
Yb8 -0.00576 -0.00375 0.00508
Yb9 0.00017 -0.00040 -0.00009
Yb10 -0.00026 -0.00127 -0.00027
Yb11 -0.00081 -0.00015 0.00000
Yb12 -0.00020 0.00040 -0.00005
Yb13 0.01024 0.03680 -0.00035
Yb14 -0.00040 0.00053 0.00089
Yb15 0.00022 -0.00098 0.00062
Yb16 0.00137 -0.00106 0.00038
Sm1 -0.00099 -0.00010 -0.00273
Sm2 -0.00039 -0.00020 0.00071
Sm3 0.00012 0.00044 0.00027
Sm4 -0.00175 -0.00233 -0.00198
Sm5 0.00062 0.00113 -0.00021
Sm6 0.00188 -0.00051 0.00115
Sm7 -0.00069 0.00002 -0.00166
Sm8 0.00042 -0.00022 0.00017

Yb13 moved by 0.00122 0.00362 0.01451; energy -541683.894010
Eu1 0.00042 0.00026 0.00010
Eu2 -0.00086 -0.00025 -0.00029
Eu3 0.00036 -0.00006 0.00012
Eu4 0.00039 0.00003 -0.00004
Eu5 0.00096 0.00026 0.00055
Eu6 0.00039 0.00027 0.00028
Eu7 0.00063 -0.00038 -0.00021
Eu8 -0.00020 -0.00012 -0.00015
Eu9 -0.00059 0.00066 -0.00003
Eu10 -0.00008 -0.00020 0.00003
Eu11 0.00012 -0.00011 -0.00007
Eu12 0.00093 -0.00026 -0.00039
Eu13 -0.00015 0.00005 0.00002
Eu14 0.00114 -0.00013 -0.00032
Eu15 0.00056 -0.00043 0.00009
Eu16 -0.00044 0.00049 -0.00021
Eu17 -0.00018 0.00003 -0.00044
Eu18 -0.00023 -0.00009 -0.00006
Eu19 -0.00073 0.00559 0.00045
Eu20 -0.00278 -0.00201 0.00294
Eu21 0.00044 0.00046 0.00031
Eu22 0.00049 0.00048 -0.00068
Eu23 -0.00042 0.00085 0.00121
Eu24 -0.00005 -0.00002 -0.00006
Eu25 0.00080 0.00138 -0.00060
Eu26 0.00018 -0.00039 -0.00007
Eu27 -0.00070 -0.00071 0.00013
Eu28 0.00015 -0.00021 0.00014
Eu29 -0.00016 0.00063 0.00029
Eu30 -0.00051 -0.00005 0.00006
Yb1 -0.00033 -0.00014 0.00023
Yb2 -0.00054 -0.00110 0.00035
Yb3 -0.00059 -0.00122 0.00106
Yb4 -0.00034 0.00028 0.00013
Yb5 0.00091 0.00690 0.00195
Yb6 0.00129 -0.00088 0.00055
Yb7 0.00038 -0.00047 0.00021
Yb8 -0.00410 -0.00196 0.00468
Yb9 0.00044 0.00061 -0.00015
Yb10 -0.00019 -0.00011 -0.00032
Yb11 -0.00059 0.00022 -0.00010
Yb12 -0.00021 0.00012 0.00002
Yb13 -0.00198 -0.00974 -0.03837
Yb14 -0.00073 0.00043 0.00078
Yb15 0.00128 -0.00075 0.00020
Yb16 0.00000 -0.00061 -0.00004
Sm1 0.00330 0.00138 0.01440
Sm2 -0.00018 0.00015 0.00048
Sm3 0.00013 -0.00081 0.00075
Sm4 0.00177 0.00103 0.00968
Sm5 0.00060 0.00080 -0.00018
Sm6 -0.00033 -0.00088 0.00003
Sm7 -0.00016 0.00035 0.00015
Sm8 0.00017 0.00033 0.00039

Yb13 moved by -0.00122 -0.00362 -0.01451; energy -541683.894014
Eu1 0.00015 0.00053 -0.00008
Eu2 -0.00015 -0.00060 -0.00054
Eu3 0.00086 -0.00022 0.00018
Eu4 0.00038 -0.00015 -0.00024
Eu5 -0.00009 0.00013 0.00001
Eu6 0.00017 0.00042 -0.00018
Eu7 0.00033 -0.00001 -0.00009
Eu8 -0.00009 -0.00021 -0.00006
Eu9 -0.00049 0.00023 -0.00011
Eu10 -0.00036 -0.00032 0.00004
Eu11 -0.00047 -0.00001 0.00027
Eu12 0.00039 0.00009 -0.00032
Eu13 0.00010 0.00003 0.00031
Eu14 -0.00164 0.00112 -0.00068
Eu15 -0.00002 -0.00037 0.00022
Eu16 -0.00032 0.00012 -0.00001
Eu17 0.00027 0.00080 0.00003
Eu18 0.00009 -0.00007 -0.00033
Eu19 -0.00161 -0.00441 -0.00208
Eu20 0.00418 0.00231 -0.00342
Eu21 0.00032 0.00006 0.00013
Eu22 0.00081 0.00034 -0.00046
Eu23 0.00094 -0.00078 -0.00134
Eu24 -0.00018 0.00028 -0.00007
Eu25 0.00088 0.00078 -0.00067
Eu26 0.00027 0.00029 0.00010
Eu27 -0.00064 -0.00033 0.00002
Eu28 -0.00001 -0.00008 0.00099
Eu29 -0.00006 -0.00006 -0.00029
Eu30 -0.00006 -0.00009 0.00019
Yb1 0.00019 0.00008 -0.00022
Yb2 -0.00003 -0.00079 -0.00006
Yb3 -0.00143 -0.00161 0.00047
Yb4 -0.00021 -0.00019 -0.00001
Yb5 -0.00136 -0.00653 -0.00192
Yb6 -0.00190 0.00072 -0.00064
Yb7 -0.00016 -0.00014 0.00025
Yb8 0.00488 0.00253 -0.00436
Yb9 0.00038 0.00002 0.00012
Yb10 -0.00011 -0.00026 -0.00022
Yb11 -0.00048 -0.00001 -0.00019
Yb12 -0.00039 0.00043 0.00007
Yb13 0.00099 0.00863 0.03893
Yb14 -0.00051 0.00095 0.00058
Yb15 -0.00001 0.00012 0.00053
Yb16 0.00088 -0.00069 -0.00048
Sm1 -0.00403 -0.00139 -0.01424
Sm2 0.00013 0.00011 0.00047
Sm3 -0.00033 0.00080 -0.00037
Sm4 -0.00359 -0.00242 -0.01025
Sm5 0.00063 0.00121 -0.00029
Sm6 0.00147 -0.00038 0.00087
Sm7 0.00030 -0.00057 -0.00056
Sm8 0.00067 -0.00048 0.00001

Yb14 moved by 0.01500 0.00002 0.00006; energy -541683.894050
Eu1 0.00037 0.00078 0.00021
Eu2 -0.00038 0.00009 -0.00060
Eu3 0.00022 -0.00061 0.00015
Eu4 0.00957 -0.00478 0.00123
Eu5 0.00061 0.00026 0.00066
Eu6 0.00029 0.00194 0.00036
Eu7 0.00038 -0.00039 -0.00004
Eu8 0.00000 -0.00006 -0.00057
Eu9 -0.00050 0.00026 0.00014
Eu10 -0.00032 0.00016 0.00018
Eu11 -0.00009 -0.00016 0.00023
Eu12 0.00485 0.00261 -0.00460
Eu13 0.00001 -0.00013 0.00034
Eu14 -0.00028 0.00051 -0.00060
Eu15 0.00034 -0.00047 0.00053
Eu16 0.00066 0.00010 0.00014
Eu17 -0.00011 0.00033 -0.00018
Eu18 0.00027 -0.00022 -0.00031
Eu19 -0.00102 0.00060 -0.00026
Eu20 0.00070 0.00027 -0.00025
Eu21 0.00134 0.00055 0.00361
Eu22 0.00057 0.00051 -0.00069
Eu23 0.00023 0.00032 -0.00020
Eu24 -0.00013 0.00016 -0.00027
Eu25 0.00212 0.00050 -0.00124
Eu26 0.00018 0.00002 -0.00025
Eu27 -0.00113 -0.00039 -0.00027
Eu28 0.00010 -0.00007 0.00032
Eu29 0.00016 0.00028 -0.00022
Eu30 -0.00023 -0.00004 -0.00009
Yb1 -0.00042 0.00060 0.00002
Yb2 0.00060 -0.00094 0.00014
Yb3 -0.00073 -0.00035 0.00102
Yb4 -0.00033 -0.00018 -0.00013
Yb5 -0.00012 0.00022 0.00025
Yb6 -0.00040 -0.00015 -0.00010
Yb7 0.00006 -0.00030 0.00043
Yb8 0.00058 -0.00005 0.00041
Yb9 0.00043 0.00025 0.00006
Yb10 0.00135 0.00007 0.00383
Yb11 -0.00018 0.00044 0.00073
Yb12 -0.00036 -0.00012 -0.00001
Yb13 -0.00049 -0.00080 0.00025
Yb14 -0.04148 0.00166 0.00035
Yb15 0.00113 -0.00048 0.00021
Yb16 0.00039 -0.00061 -0.00036
Sm1 -0.00074 0.00072 0.00002
Sm2 0.01338 -0.00619 0.00205
Sm3 0.00018 0.00044 -0.00022
Sm4 -0.00109 -0.00104 0.00040
Sm5 0.00800 0.00443 -0.00662
Sm6 0.00011 -0.00071 0.00017
Sm7 0.00072 0.00044 -0.00059
Sm8 0.00054 -0.00037 0.00026

Yb14 moved by -0.01500 -0.00002 -0.00006; energy -541683.893955
Eu1 0.00021 0.00004 -0.00016
Eu2 -0.00064 -0.00096 -0.00025
Eu3 0.00103 0.00036 0.00017
Eu4 -0.00858 0.00453 -0.00144
Eu5 0.00025 0.00013 -0.00012
Eu6 0.00030 -0.00132 -0.00028
Eu7 0.00058 0.00001 -0.00026
Eu8 -0.00027 -0.00026 0.00036
Eu9 -0.00058 0.00063 -0.00030
Eu10 -0.00010 -0.00069 -0.00013
Eu11 -0.00028 0.00005 -0.00003
Eu12 -0.00343 -0.00272 0.00386
Eu13 -0.00008 0.00021 -0.00001
Eu14 -0.00026 0.00051 -0.00039
Eu15 0.00018 -0.00032 -0.00020
Eu16 -0.00142 0.00052 -0.00036
Eu17 0.00020 0.00047 -0.00025
Eu18 -0.00042 0.00007 -0.00009
Eu19 -0.00132 0.00055 -0.00133
Eu20 0.00066 0.00001 -0.00023
Eu21 -0.00057 -0.00004 -0.00317
Eu22 0.00074 0.00034 -0.00046
Eu23 0.00027 -0.00021 0.00013
Eu24 -0.00013 0.00012 0.00015
Eu25 -0.00044 0.00165 -0.00004
Eu26 0.00028 -0.00013 0.00026
Eu27 -0.00019 -0.00066 0.00042
Eu28 0.00001 -0.00023 0.00086
Eu29 -0.00040 0.00027 0.00022
Eu30 -0.00040 -0.00009 0.00032
Yb1 0.00029 -0.00067 -0.00001
Yb2 -0.00118 -0.00095 0.00014
Yb3 -0.00126 -0.00242 0.00052
Yb4 -0.00022 0.00027 0.00027
Yb5 -0.00032 0.00022 -0.00024
Yb6 -0.00016 -0.00002 0.00003
Yb7 0.00015 -0.00031 0.00003
Yb8 0.00025 0.00065 -0.00009
Yb9 0.00040 0.00038 -0.00009
Yb10 -0.00160 -0.00043 -0.00436
Yb11 -0.00092 -0.00019 -0.00100
Yb12 -0.00024 0.00066 0.00009
Yb13 -0.00047 -0.00035 0.00036
Yb14 0.04031 -0.00033 0.00098
Yb15 0.00018 -0.00019 0.00045
Yb16 0.00050 -0.00068 -0.00014
Sm1 -0.00012 -0.00079 -0.00029
Sm2 -0.01372 0.00667 -0.00117
Sm3 -0.00034 -0.00048 0.00061
Sm4 -0.00061 -0.00032 -0.00061
Sm5 -0.00681 -0.00250 0.00629
Sm6 0.00103 -0.00058 0.00071
Sm7 -0.00060 -0.00066 0.00015
Sm8 0.00018 0.00017 0.00009

Yb14 moved by 0.00424 0.01439 0.00000; energy -541683.894082
Eu1 0.00059 0.00122 0.00007
Eu2 0.00004 -0.00021 -0.00063
Eu3 0.00013 -0.00125 0.00030
Eu4 -0.00134 0.00084 -0.00026
Eu5 0.00036 0.00024 0.00033
Eu6 0.00127 0.01132 0.00195
Eu7 0.00039 -0.00041 0.00002
Eu8 -0.00023 -0.00034 -0.00043
Eu9 -0.00059 0.00025 0.00000
Eu10 0.00033 -0.00006 0.00004
Eu11 -0.00018 -0.00014 0.00004
Eu12 0.00449 0.00252 -0.00415
Eu13 -0.00019 0.00001 0.00036
Eu14 -0.00028 0.00056 -0.00051
Eu15 0.00041 -0.00047 0.00035
Eu16 -0.00025 0.00057 -0.00013
Eu17 -0.00009 0.00067 0.00011
Eu18 -0.00043 0.00019 -0.00014
Eu19 -0.00093 0.00060 -0.00047
Eu20 0.00065 0.00010 -0.00018
Eu21 0.00129 0.00020 0.00270
Eu22 0.00077 0.00055 -0.00052
Eu23 0.00028 0.00043 -0.00014
Eu24 -0.00013 -0.00007 -0.00016
Eu25 0.00109 0.00195 -0.00049
Eu26 0.00019 0.00007 0.00016
Eu27 -0.00085 -0.00063 0.00009
Eu28 0.00016 -0.00061 0.00054
Eu29 -0.00001 0.00022 -0.00002
Eu30 -0.00049 -0.00006 -0.00002
Yb1 0.00015 -0.00062 -0.00002
Yb2 0.00006 -0.00047 0.00062
Yb3 0.00028 0.01153 0.00359
Yb4 -0.00026 -0.00024 -0.00011
Yb5 -0.00030 0.00003 -0.00029
Yb6 0.00007 0.00009 -0.00053
Yb7 0.00015 0.00007 0.00050
Yb8 0.00021 0.00017 0.00033
Yb9 0.00039 0.00039 0.00006
Yb10 0.00069 0.00049 0.00183
Yb11 0.00014 0.00037 -0.00067
Yb12 -0.00039 -0.00037 -0.00003
Yb13 -0.00055 -0.00046 0.00000
Yb14 -0.01118 -0.03315 -0.00119
Yb15 0.00081 -0.00034 0.00038
Yb16 0.00042 -0.00061 -0.00028
Sm1 -0.00009 0.00132 0.00025
Sm2 -0.00270 0.00140 0.00052
Sm3 -0.00047 -0.00009 -0.00022
Sm4 -0.00144 -0.00069 0.00025
Sm5 0.00641 0.00464 -0.00575
Sm6 0.00019 -0.00107 0.00021
Sm7 0.00095 -0.00112 0.00143
Sm8 -0.00004 0.00042 0.00034

Yb14 moved by -0.00424 -0.01439 0.00000; energy -541683.894004
Eu1 -0.00001 -0.00041 -0.00004
Eu2 -0.00106 -0.00064 -0.00022
Eu3 0.00112 0.00100 0.00001
Eu4 0.00209 -0.00094 -0.00002
Eu5 0.00050 0.00015 0.00022
Eu6 -0.00066 -0.01033 -0.00179
Eu7 0.00057 0.00004 -0.00032
Eu8 -0.00005 0.00002 0.00022
Eu9 -0.00049 0.00064 -0.00015
Eu10 -0.00077 -0.00045 0.00004
Eu11 -0.00018 0.00001 0.00017
Eu12 -0.00309 -0.00266 0.00339
Eu13 0.00013 0.00006 -0.00003
Eu14 -0.00026 0.00046 -0.00050
Eu15 0.00012 -0.00033 -0.00004
Eu16 -0.00049 0.00005 -0.00010
Eu17 0.00017 0.00015 -0.00053
Eu18 0.00029 -0.00034 -0.00027
Eu19 -0.00142 0.00054 -0.00113
Eu20 0.00072 0.00018 -0.00030
Eu21 -0.00054 0.00032 -0.00228
Eu22 0.00052 0.00028 -0.00061
Eu23 0.00022 -0.00033 0.00007
Eu24 -0.00012 0.00035 0.00004
Eu25 0.00058 0.00023 -0.00077
Eu26 0.00027 -0.00018 -0.00015
Eu27 -0.00048 -0.00042 0.00005
Eu28 -0.00003 0.00029 0.00063
Eu29 -0.00022 0.00033 0.00003
Eu30 -0.00010 -0.00006 0.00027
Yb1 -0.00029 0.00057 0.00003
Yb2 -0.00062 -0.00149 -0.00028
Yb3 -0.00232 -0.01478 -0.00218
Yb4 -0.00028 0.00033 0.00023
Yb5 -0.00014 0.00041 0.00030
Yb6 -0.00063 -0.00027 0.00047
Yb7 0.00006 -0.00068 -0.00004
Yb8 0.00062 0.00043 -0.00002
Yb9 0.00044 0.00024 -0.00009
Yb10 -0.00096 -0.00085 -0.00232
Yb11 -0.00121 -0.00013 0.00038
Yb12 -0.00021 0.00091 0.00013
Yb13 -0.00042 -0.00069 0.00061
Yb14 0.00991 0.03456 0.00256
Yb15 0.00050 -0.00034 0.00028
Yb16 0.00048 -0.00067 -0.00022
Sm1 -0.00080 -0.00138 -0.00050
Sm2 0.00269 -0.00116 0.00041
Sm3 0.00028 0.00006 0.00061
Sm4 -0.00026 -0.00068 -0.00046
Sm5 -0.00521 -0.00262 0.00536
Sm6 0.00095 -0.00020 0.00068
Sm7 -0.00083 0.00094 -0.00187
Sm8 0.00079 -0.00058 0.00003

Yb14 moved by 0.00122 0.00362 0.01451; energy -541683.894037
Eu1 0.00048 0.00052 -0.00007
Eu2 -0.00054 -0.00034 -0.00033
Eu3 0.00043 -0.00044 0.00031
Eu4 0.00094 -0.00042 0.00017
Eu5 0.00065 0.00003 0.00033
Eu6 0.00048 0.00500 0.00095
Eu7 0.00063 0.00010 -0.00075
Eu8 -0.00041 -0.00007 -0.00002
Eu9 -0.00031 0.00044 -0.00004
Eu10 -0.00023 -0.00024 0.00009
Eu11 -0.00019 -0.00034 0.00038
Eu12 -0.00205 -0.00209 0.00215
Eu13 0.00002 0.00005 0.00004
Eu14 -0.00023 0.00050 -0.00051
Eu15 0.00068 -0.00045 0.00015
Eu16 -0.00043 0.00022 0.00055
Eu17 -0.00005 0.00077 -0.00014
Eu18 -0.00040 0.00027 -0.00017
Eu19 -0.00071 0.00058 -0.00051
Eu20 0.00067 0.00006 -0.00042
Eu21 0.00379 0.00156 0.01133
Eu22 0.00058 0.00042 -0.00052
Eu23 0.00008 0.00012 0.00027
Eu24 -0.00015 0.00005 0.00004
Eu25 0.00042 0.00188 0.00075
Eu26 0.00015 0.00014 0.00026
Eu27 -0.00117 -0.00046 -0.00031
Eu28 0.00021 -0.00039 0.00057
Eu29 -0.00048 0.00031 0.00037
Eu30 -0.00034 0.00010 0.00003
Yb1 0.00006 -0.00019 -0.00012
Yb2 -0.00025 -0.00067 0.00105
Yb3 -0.00023 0.00448 0.00278
Yb4 -0.00028 -0.00024 -0.00020
Yb5 -0.00007 0.00001 0.00026
Yb6 -0.00045 -0.00024 0.00004
Yb7 0.00009 -0.00010 0.00033
Yb8 0.00061 0.00024 0.00019
Yb9 0.00056 0.00033 0.00007
Yb10 0.00430 0.00145 0.01325
Yb11 0.00025 -0.00027 -0.00048
Yb12 -0.00035 0.00000 0.00000
Yb13 -0.00054 -0.00075 0.00038
Yb14 -0.00382 -0.00964 -0.03714
Yb15 0.00067 -0.00026 0.00034
Yb16 0.00043 -0.00062 -0.00042
Sm1 -0.00033 0.00031 -0.00015
Sm2 0.00158 -0.00079 0.00106
Sm3 -0.00027 -0.00023 0.00021
Sm4 -0.00056 -0.00068 0.00002
Sm5 -0.00389 -0.00099 0.00359
Sm6 0.00015 -0.00102 0.00003
Sm7 -0.00018 0.00166 -0.00042
Sm8 -0.00010 0.00024 0.00039

Yb14 moved by -0.00122 -0.00362 -0.01451; energy -541683.893992
Eu1 0.00010 0.00029 0.00011
Eu2 -0.00048 -0.00052 -0.00053
Eu3 0.00081 0.00017 0.00000
Eu4 -0.00021 0.00032 -0.00044
Eu5 0.00020 0.00035 0.00022
Eu6 0.00010 -0.00428 -0.00086
Eu7 0.00032 -0.00049 0.00048
Eu8 0.00013 -0.00025 -0.00019
Eu9 -0.00076 0.00045 -0.00012
Eu10 -0.00020 -0.00028 -0.00002
Eu11 -0.00017 0.00022 -0.00017
Eu12 0.00339 0.00192 -0.00284
Eu13 -0.00008 0.00001 0.00029
Eu14 -0.00031 0.00051 -0.00049
Eu15 -0.00014 -0.00033 0.00017
Eu16 -0.00035 0.00038 -0.00078
Eu17 0.00014 0.00003 -0.00030
Eu18 0.00026 -0.00042 -0.00023
Eu19 -0.00163 0.00056 -0.00110
Eu20 0.00071 0.00022 -0.00007
Eu21 -0.00293 -0.00100 -0.01058
Eu22 0.00071 0.00042 -0.00061
Eu23 0.00041 0.00000 -0.00034
Eu24 -0.00011 0.00022 -0.00016
Eu25 0.00130 0.00025 -0.00207
Eu26 0.00031 -0.00025 -0.00024
Eu27 -0.00014 -0.00060 0.00047
Eu28 -0.00009 0.00009 0.00060
Eu29 0.00025 0.00024 -0.00036
Eu30 -0.00028 -0.00023 0.00021
Yb1 -0.00019 0.00012 0.00012
Yb2 -0.00033 -0.00124 -0.00074
Yb3 -0.00178 -0.00735 -0.00125
Yb4 -0.00027 0.00032 0.00032
Yb5 -0.00037 0.00043 -0.00025
Yb6 -0.00011 0.00006 -0.00011
Yb7 0.00012 -0.00051 0.00013
Yb8 0.00022 0.00036 0.00013
Yb9 0.00026 0.00029 -0.00010
Yb10 -0.00476 -0.00186 -0.01421
Yb11 -0.00136 0.00053 0.00025
Yb12 -0.00024 0.00055 0.00009
Yb13 -0.00043 -0.00040 0.00023
Yb14 0.00260 0.01107 0.03854
Yb15 0.00065 -0.00041 0.00030
Yb16 0.00047 -0.00066 -0.00008
Sm1 -0.00056 -0.00036 -0.00011
Sm2 -0.00156 0.00103 -0.00012
Sm3 0.00010 0.00021 0.00019
Sm4 -0.00116 -0.00067 -0.00022
Sm5 0.00507 0.00293 -0.00407
Sm6 0.00100 -0.00024 0.00087
Sm7 0.00030 -0.00188 -0.00001
Sm8 0.00094 -0.00038 0.00002

Yb15 moved by 0.01500 0.00002 0.00006; energy -541683.894052
Eu1 0.00016 0.00034 0.00014
Eu2 0.00038 0.00053 0.00341
Eu3 0.00026 -0.00031 -0.00037
Eu4 0.00142 0.00008 -0.00018
Eu5 0.00025 0.00011 0.00057
Eu6 0.00034 0.00023 0.00033
Eu7 0.00050 -0.00037 0.00001
Eu8 0.00037 -0.00015 -0.00007
Eu9 -0.00030 0.00162 -0.00008
Eu10 -0.00041 -0.00080 0.00022
Eu11 -0.00014 0.00013 0.00049
Eu12 0.00049 -0.00008 -0.00053
Eu13 -0.00008 0.00029 0.00015
Eu14 0.00085 0.00108 0.00295
Eu15 0.00021 -0.00037 0.00019
Eu16 -0.00027 0.00038 0.00002
Eu17 -0.00001 0.00023 -0.00023
Eu18 -0.00016 0.00006 -0.00026
Eu19 0.00458 0.00423 -0.00614
Eu20 0.00091 0.00013 -0.00062
Eu21 0.00034 0.00022 0.00033
Eu22 0.00052 0.00046 -0.00079
Eu23 0.00047 0.00006 -0.00012
Eu24 -0.00011 0.00001 -0.00010
Eu25 0.00803 -0.00250 0.00032
Eu26 0.00001 -0.00017 0.00029
Eu27 -0.00066 -0.00063 0.00014
Eu28 0.00053 -0.00067 0.00088
Eu29 -0.00001 0.00032 0.00032
Eu30 -0.00017 -0.00010 -0.00010
Yb1 0.00665 0.00324 -0.00461
Yb2 -0.00025 -0.00106 -0.00019
Yb3 -0.00066 -0.00141 0.00083
Yb4 -0.00030 0.00007 -0.00010
Yb5 -0.00015 0.00024 0.00002
Yb6 0.00030 -0.00027 -0.00048
Yb7 -0.00085 -0.00084 -0.00050
Yb8 0.00140 0.00192 0.00031
Yb9 0.00039 0.00037 -0.00015
Yb10 -0.00017 0.00015 -0.00062
Yb11 -0.00050 0.00002 -0.00024
Yb12 -0.00019 0.00056 -0.00001
Yb13 -0.00002 -0.00025 0.00084
Yb14 -0.00015 0.00071 0.00064
Yb15 -0.03163 -0.00038 0.00173
Yb16 0.00036 -0.00080 -0.00025
Sm1 0.00897 -0.00582 0.00068
Sm2 -0.00007 0.00085 0.00071
Sm3 -0.00006 -0.00027 0.00008
Sm4 -0.00107 -0.00064 -0.00034
Sm5 0.00058 0.00107 0.00045
Sm6 0.00085 -0.00063 0.00060
Sm7 -0.00038 -0.00030 -0.00009
Sm8 -0.00143 -0.00095 -0.00051

Yb15 moved by -0.01500 -0.00002 -0.00006; energy -541683.894082
Eu1 0.00044 0.00044 -0.00012
Eu2 -0.00143 -0.00139 -0.00425
Eu3 0.00095 0.00004 0.00067
Eu4 -0.00068 -0.00021 -0.00008
Eu5 0.00061 0.00027 -0.00001
Eu6 0.00022 0.00046 -0.00024
Eu7 0.00046 0.00001 -0.00030
Eu8 -0.00066 -0.00018 -0.00012
Eu9 -0.00081 -0.00075 -0.00010
Eu10 -0.00003 0.00029 -0.00013
Eu11 -0.00023 -0.00027 -0.00028
Eu12 0.00083 -0.00011 -0.00020
Eu13 0.00001 -0.00022 0.00017
Eu14 -0.00139 -0.00006 -0.00396
Eu15 0.00032 -0.00042 0.00011
Eu16 -0.00046 0.00024 -0.00023
Eu17 0.00010 0.00057 -0.00020
Eu18 0.00002 -0.00022 -0.00015
Eu19 -0.00684 -0.00301 0.00443
Eu20 0.00046 0.00015 0.00014
Eu21 0.00041 0.00029 0.00012
Eu22 0.00079 0.00035 -0.00032
Eu23 0.00003 0.00005 0.00006
Eu24 -0.00014 0.00026 0.00000
Eu25 -0.00655 0.00480 -0.00163
Eu26 0.00045 0.00007 -0.00026
Eu27 -0.00066 -0.00043 0.00001
Eu28 -0.00043 0.00038 0.00026
Eu29 -0.00022 0.00024 -0.00031
Eu30 -0.00042 -0.00003 0.00034
Yb1 -0.00692 -0.00340 0.00477
Yb2 -0.00033 -0.00084 0.00049
Yb3 -0.00133 -0.00142 0.00069
Yb4 -0.00024 0.00003 0.00023
Yb5 -0.00028 0.00020 -0.00001
Yb6 -0.00086 0.00009 0.00040
Yb7 0.00097 0.00020 0.00094
Yb8 -0.00055 -0.00127 0.00003
Yb9 0.00043 0.00025 0.00013
Yb10 -0.00013 -0.00052 0.00008
Yb11 -0.00056 0.00020 -0.00006
Yb12 -0.00040 -0.00001 0.00010
Yb13 -0.00093 -0.00091 -0.00026
Yb14 -0.00110 0.00067 0.00072
Yb15 0.03299 -0.00026 -0.00112
Yb16 0.00054 -0.00048 -0.00026
Sm1 -0.00960 0.00559 -0.00091
Sm2 0.00001 -0.00057 0.00022
Sm3 -0.00014 0.00025 0.00031
Sm4 -0.00064 -0.00072 0.00015
Sm5 0.00068 0.00094 -0.00094
Sm6 0.00027 -0.00064 0.00028
Sm7 0.00051 0.00008 -0.00034
Sm8 0.00234 0.00085 0.00094

Yb15 moved by 0.00424 0.01439 0.00000; energy -541683.894037
Eu1 0.00010 0.00029 -0.00006
Eu2 0.00039 -0.00003 0.00216
Eu3 0.00071 -0.00025 0.00001
Eu4 0.00064 0.00071 -0.00005
Eu5 0.00030 0.00019 0.00046
Eu6 0.00044 0.00024 -0.00003
Eu7 0.00029 -0.00013 -0.00020
Eu8 0.00007 0.00024 0.00002
Eu9 0.00089 0.00971 0.00247
Eu10 -0.00076 -0.00151 0.00014
Eu11 -0.00010 -0.00006 0.00033
Eu12 0.00079 -0.00034 -0.00042
Eu13 0.00012 0.00058 0.00009
Eu14 0.00043 0.00078 0.00135
Eu15 0.00012 -0.00056 0.00005
Eu16 -0.00071 0.00045 0.00003
Eu17 0.00002 0.00033 -0.00027
Eu18 0.00003 0.00003 -0.00043
Eu19 0.00388 0.00351 -0.00521
Eu20 0.00073 0.00005 -0.00034
Eu21 0.00045 0.00030 0.00022
Eu22 0.00079 0.00050 -0.00060
Eu23 0.00029 0.00017 -0.00006
Eu24 -0.00019 0.00024 0.00006
Eu25 -0.00114 0.00210 -0.00066
Eu26 -0.00001 0.00000 0.00010
Eu27 -0.00091 -0.00123 0.00016
Eu28 -0.00003 0.00212 -0.00058
Eu29 0.00008 0.00023 0.00032
Eu30 -0.00035 0.00003 0.00012
Yb1 0.00481 0.00320 -0.00344
Yb2 -0.00019 -0.00099 0.00000
Yb3 -0.00102 -0.00155 0.00064
Yb4 -0.00029 0.00003 0.00007
Yb5 -0.00028 0.00050 0.00016
Yb6 -0.00031 0.00015 0.00005
Yb7 -0.00126 -0.00005 -0.00046
Yb8 0.00199 0.01361 0.00329
Yb9 0.00046 0.00047 -0.00018
Yb10 0.00023 0.00002 -0.00048
Yb11 -0.00058 0.00019 -0.00027
Yb12 0.00011 0.00048 -0.00003
Yb13 0.00010 0.00002 -0.00014
Yb14 -0.00062 0.00073 0.00074
Yb15 -0.00847 -0.03536 0.00054
Yb16 0.00044 -0.00094 -0.00039
Sm1 -0.00209 0.00122 -0.00001
Sm2 -0.00001 0.00103 0.00047
Sm3 -0.00014 -0.00021 0.00013
Sm4 -0.00082 -0.00049 -0.00003
Sm5 0.00049 0.00105 0.00006
Sm6 0.00073 -0.00067 0.00042
Sm7 0.00036 -0.00070 -0.00025
Sm8 -0.00106 -0.00049 -0.00013

Yb15 moved by -0.00424 -0.01439 0.00000; energy -541683.894038
Eu1 0.00047 0.00051 0.00009
Eu2 -0.00142 -0.00083 -0.00303
Eu3 0.00051 -0.00002 0.00030
Eu4 0.00013 -0.00083 -0.00022
Eu5 0.00058 0.00021 0.00011
Eu6 0.00011 0.00044 0.00013
Eu7 0.00067 -0.00025 -0.00011
Eu8 -0.00036 -0.00054 -0.00026
Eu9 -0.00194 -0.00855 -0.00255
Eu10 0.00034 0.00101 -0.00007
Eu11 -0.00026 -0.00007 -0.00013
Eu12 0.00053 0.00015 -0.00031
Eu13 -0.00018 -0.00050 0.00023
Eu14 -0.00095 0.00024 -0.00233
Eu15 0.00042 -0.00025 0.00025
Eu16 -0.00004 0.00017 -0.00024
Eu17 0.00006 0.00047 -0.00016
Eu18 -0.00016 -0.00019 0.00004
Eu19 -0.00616 -0.00237 0.00355
Eu20 0.00063 0.00022 -0.00015
Eu21 0.00031 0.00020 0.00023
Eu22 0.00051 0.00034 -0.00055
Eu23 0.00020 -0.00005 -0.00001
Eu24 -0.00005 0.00004 -0.00016
Eu25 0.00283 0.00007 -0.00061
Eu26 0.00047 -0.00010 -0.00008
Eu27 -0.00044 0.00017 0.00000
Eu28 0.00018 -0.00247 0.00180
Eu29 -0.00031 0.00032 -0.00032
Eu30 -0.00023 -0.00016 0.00012
Yb1 -0.00502 -0.00328 0.00350
Yb2 -0.00039 -0.00089 0.00030
Yb3 -0.00099 -0.00129 0.00088
Yb4 -0.00025 0.00006 0.00005
Yb5 -0.00015 -0.00005 -0.00015
Yb6 -0.00026 -0.00033 -0.00012
Yb7 0.00143 -0.00059 0.00092
Yb8 -0.00118 -0.01342 -0.00309
Yb9 0.00036 0.00016 0.00015
Yb10 -0.00052 -0.00039 -0.00007
Yb11 -0.00049 0.00002 -0.00003
Yb12 -0.00071 0.00006 0.00012
Yb13 -0.00107 -0.00117 0.00074
Yb14 -0.00062 0.00064 0.00062
Yb15 0.00980 0.03481 0.00011
Yb16 0.00046 -0.00034 -0.00011
Sm1 0.00120 -0.00125 -0.00026
Sm2 -0.00004 -0.00077 0.00047
Sm3 -0.00004 0.00019 0.00025
Sm4 -0.00088 -0.00087 -0.00015
Sm5 0.00074 0.00097 -0.00054
Sm6 0.00039 -0.00061 0.00047
Sm7 -0.00023 0.00051 -0.00015
Sm8 0.00194 0.00037 0.00055

Yb15 moved by 0.00122 0.00362 0.01451; energy -541683.894034
Eu1 0.00017 0.00046 -0.00003
Eu2 0.00308 0.00149 0.01101
Eu3 0.00026 -0.00008 -0.00030
Eu4 0.00043 -0.00003 0.00060
Eu5 0.00061 0.00037 -0.00085
Eu6 0.00047 0.00029 0.00008
Eu7 0.00053 -0.00021 -0.00017
Eu8 -0.00023 0.00039 0.00027
Eu9 0.00005 0.00492 0.00111
Eu10 -0.00015 -0.00055 -0.00001
Eu11 0.00016 0.00006 0.00042
Eu12 0.00068 -0.00023 -0.00021
Eu13 0.00006 0.00015 0.00004
Eu14 0.00236 0.00192 0.01015
Eu15 0.00020 -0.00065 0.00026
Eu16 -0.00075 0.00030 -0.00009
Eu17 0.00010 0.00023 0.00018
Eu18 -0.00005 -0.00007 -0.00016
Eu19 -0.00459 -0.00126 0.00221
Eu20 0.00046 0.00004 -0.00002
Eu21 0.00052 0.00034 0.00020
Eu22 0.00060 0.00037 -0.00078
Eu23 0.00036 0.00001 0.00003
Eu24 -0.00012 0.00016 -0.00004
Eu25 0.00160 0.00062 -0.00030
Eu26 0.00018 0.00013 -0.00009
Eu27 -0.00071 -0.00078 -0.00005
Eu28 0.00028 -0.00116 0.00193
Eu29 0.00019 0.00037 -0.00075
Eu30 -0.00071 0.00003 0.00013
Yb1 -0.00349 -0.00148 0.00354
Yb2 -0.00036 -0.00094 0.00019
Yb3 -0.00084 -0.00157 0.00065
Yb4 -0.00034 0.00014 0.00004
Yb5 -0.00029 0.00051 0.00013
Yb6 -0.00031 0.00006 -0.00002
Yb7 -0.00087 -0.00052 0.00073
Yb8 0.00081 0.00705 0.00235
Yb9 0.00051 0.00024 0.00004
Yb10 -0.00013 -0.00012 -0.00038
Yb11 -0.00068 0.00010 -0.00010
Yb12 -0.00030 0.00034 -0.00001
Yb13 0.00011 -0.00086 0.00007
Yb14 -0.00073 0.00078 0.00071
Yb15 -0.00042 -0.00939 -0.03438
Yb16 0.00049 -0.00097 -0.00042
Sm1 0.00076 -0.00043 0.00052
Sm2 0.00010 0.00057 0.00058
Sm3 -0.00018 -0.00010 0.00004
Sm4 -0.00089 -0.00055 -0.00016
Sm5 0.00088 0.00109 0.00019
Sm6 0.00067 -0.00074 0.00041
Sm7 0.00016 -0.00033 -0.00020
Sm8 -0.00074 -0.00054 0.00068

Yb15 moved by -0.00122 -0.00362 -0.01451; energy -541683.894048
Eu1 0.00040 0.00033 0.00006
Eu2 -0.00398 -0.00229 -0.01155
Eu3 0.00096 -0.00018 0.00060
Eu4 0.00032 -0.00007 -0.00084
Eu5 0.00027 0.00004 0.00139
Eu6 0.00009 0.00040 0.00002
Eu7 0.00043 -0.00017 -0.00013
Eu8 -0.00006 -0.00072 -0.00049
Eu9 -0.00111 -0.00399 -0.00127
Eu10 -0.00029 0.00002 0.00009
Eu11 -0.00053 -0.00018 -0.00021
Eu12 0.00063 0.00005 -0.00050
Eu13 -0.00011 -0.00007 0.00030
Eu14 -0.00301 -0.00093 -0.01145
Eu15 0.00034 -0.00016 0.00004
Eu16 0.00001 0.00031 -0.00014
Eu17 -0.00002 0.00058 -0.00061
Eu18 -0.00009 -0.00010 -0.00024
Eu19 0.00227 0.00242 -0.00380
Eu20 0.00091 0.00024 -0.00047
Eu21 0.00024 0.00018 0.00026
Eu22 0.00070 0.00045 -0.00035
Eu23 0.00013 0.00011 -0.00010
Eu24 -0.00012 0.00011 -0.00008
Eu25 0.00011 0.00155 -0.00097
Eu26 0.00028 -0.00024 0.00011
Eu27 -0.00063 -0.00026 0.00020
Eu28 -0.00014 0.00086 -0.00077
Eu29 -0.00042 0.00017 0.00077
Eu30 0.00014 -0.00016 0.00012
Yb1 0.00332 0.00139 -0.00353
Yb2 -0.00022 -0.00095 0.00011
Yb3 -0.00119 -0.00127 0.00087
Yb4 -0.00020 -0.00005 0.00009
Yb5 -0.00015 -0.00007 -0.00011
Yb6 -0.00025 -0.00023 -0.00005
Yb7 0.00107 -0.00010 -0.00027
Yb8 0.00002 -0.00652 -0.00202
Yb9 0.00032 0.00039 -0.00007
Yb10 -0.00017 -0.00025 -0.00017
Yb11 -0.00038 0.00012 -0.00020
Yb12 -0.00030 0.00021 0.00010
Yb13 -0.00103 -0.00034 0.00047
Yb14 -0.00051 0.00059 0.00066
Yb15 0.00176 0.00872 0.03501
Yb16 0.00041 -0.00029 -0.00008
Sm1 -0.00168 0.00041 -0.00077
Sm2 -0.00014 -0.00031 0.00035
Sm3 -0.00002 0.00007 0.00034
Sm4 -0.00082 -0.00080 -0.00004
Sm5 0.00036 0.00093 -0.00067
Sm6 0.00046 -0.00053 0.00047
Sm7 -0.00003 0.00013 -0.00022
Sm8 0.00160 0.00041 -0.00026

Yb16 moved by 0.01500 0.00002 0.00006; energy -541683.894043
Eu1 0.00026 0.00027 0.00007
Eu2 -0.00054 -0.00052 -0.00045
Eu3 0.00069 -0.00033 -0.00018
Eu4 0.00040 -0.00008 -0.00010
Eu5 0.00179 0.00061 0.00354
Eu6 0.00049 0.00036 0.00007
Eu7 0.00039 0.00035 -0.00025
Eu8 -0.00017 -0.00037 0.00004
Eu9 -0.00053 0.00057 -0.00015
Eu10 -0.00033 -0.00035 0.00026
Eu11 0.00757 -0.00373 0.00103
Eu12 0.00070 -0.00024 -0.00016
Eu13 0.00554 0.00250 -0.00443
Eu14 -0.00015 0.00171 -0.00023
Eu15 0.00020 -0.00014 0.00018
Eu16 -0.00034 0.00024 -0.00023
Eu17 0.00118 -0.00004 -0.00073
Eu18 -0.00020 -0.00013 -0.00038
Eu19 -0.00111 0.00069 -0.00084
Eu20 0.00079 0.00063 -0.00051
Eu21 0.00052 -0.00004 0.00037
Eu22 0.00036 0.00031 -0.00062
Eu23 -0.00070 0.00012 0.00047
Eu24 -0.00007 -0.00021 -0.00024
Eu25 0.00076 0.00090 -0.00054
Eu26 -0.00011 0.00039 0.00006
Eu27 -0.00018 -0.00002 -0.00019
Eu28 0.00003 -0.00019 0.00049
Eu29 -0.00026 0.00005 -0.00010
Eu30 0.00028 -0.00053 0.00053
Yb1 -0.00014 0.00017 -0.00018
Yb2 -0.00032 -0.00084 0.00006
Yb3 -0.00096 -0.00147 0.00074
Yb4 0.00004 0.00001 -0.00004
Yb5 0.01225 -0.00602 0.00245
Yb6 0.00014 -0.00009 0.00008
Yb7 -0.00009 0.00042 0.00133
Yb8 0.00218 0.00063 0.00297
Yb9 0.00161 0.00201 0.00043
Yb10 -0.00011 -0.00035 -0.00010
Yb11 -0.00059 0.00007 -0.00004
Yb12 -0.00012 0.00036 -0.00017
Yb13 -0.00088 -0.00141 0.00012
Yb14 -0.00068 0.00067 0.00067
Yb15 0.00057 -0.00032 0.00037
Yb16 -0.03668 0.00047 -0.00172
Sm1 -0.00025 0.00023 0.00028
Sm2 -0.00008 0.00006 0.00074
Sm3 0.00020 0.00049 -0.00023
Sm4 0.00508 0.00250 -0.00445
Sm5 0.00031 0.00057 0.00019
Sm6 0.00116 -0.00088 0.00032
Sm7 -0.00036 -0.00007 -0.00074
Sm8 0.00037 -0.00007 0.00012

Yb16 moved by -0.01500 -0.00002 -0.00006; energy -541683.894019
Eu1 0.00033 0.00053 -0.00004
Eu2 -0.00048 -0.00033 -0.00039
Eu3 0.00054 0.00006 0.00050
Eu4 0.00037 -0.00005 -0.00016
Eu5 -0.00092 -0.00020 -0.00300
Eu6 0.00007 0.00031 0.00003
Eu7 0.00056 -0.00072 -0.00004
Eu8 -0.00012 0.00007 -0.00025
Eu9 -0.00054 0.00032 -0.00001
Eu10 -0.00012 -0.00016 -0.00018
Eu11 -0.00814 0.00370 -0.00085
Eu12 0.00063 0.00005 -0.00052
Eu13 -0.00569 -0.00248 0.00484
Eu14 -0.00042 -0.00075 -0.00079
Eu15 0.00033 -0.00066 0.00013
Eu16 -0.00045 0.00036 0.00000
Eu17 -0.00108 0.00083 0.00029
Eu18 0.00006 -0.00002 -0.00003
Eu19 -0.00123 0.00045 -0.00077
Eu20 0.00058 -0.00035 0.00003
Eu21 0.00024 0.00056 0.00006
Eu22 0.00094 0.00050 -0.00050
Eu23 0.00117 -0.00001 -0.00053
Eu24 -0.00025 0.00046 0.00012
Eu25 0.00091 0.00126 -0.00074
Eu26 0.00056 -0.00049 -0.00003
Eu27 -0.00115 -0.00101 0.00032
Eu28 0.00010 -0.00011 0.00067
Eu29 0.00003 0.00048 0.00010
Eu30 -0.00088 0.00037 -0.00027
Yb1 0.00001 -0.00023 0.00018
Yb2 -0.00023 -0.00105 0.00024
Yb3 -0.00106 -0.00137 0.00078
Yb4 -0.00058 0.00008 0.00018
Yb5 -0.01238 0.00626 -0.00235
Yb6 -0.00068 -0.00010 -0.00016
Yb7 0.00027 -0.00102 -0.00085
Yb8 -0.00137 -0.00004 -0.00267
Yb9 -0.00077 -0.00135 -0.00045
Yb10 -0.00018 -0.00001 -0.00044
Yb11 -0.00048 0.00016 -0.00025
Yb12 -0.00048 0.00019 0.00025
Yb13 0.00002 0.00030 0.00053
Yb14 -0.00056 0.00070 0.00069
Yb15 0.00075 -0.00035 0.00029
Yb16 0.03751 -0.00169 0.00118
Sm1 -0.00062 -0.00029 -0.00054
Sm2 0.00004 0.00021 0.00021
Sm3 -0.00039 -0.00051 0.00062
Sm4 -0.00670 -0.00379 0.00411
Sm5 0.00094 0.00145 -0.00066
Sm6 -0.00004 -0.00039 0.00055
Sm7 0.00050 -0.00013 0.00030
Sm8 0.00046 -0.00006 0.00027

Yb16 moved by 0.00424 0.01439 0.00000; energy -541683.894022
Eu1 0.00042 0.00030 0.00014
Eu2 -0.00062 -0.00038 -0.00036
Eu3 0.00072 -0.00034 -0.00018
Eu4 0.00036 -0.00018 -0.00037
Eu5 0.00129 0.00054 0.00237
Eu6 0.00038 0.00042 0.00007
Eu7 0.00051 0.00010 -0.00025
Eu8 -0.00027 -0.00116 -0.00009
Eu9 -0.00042 0.00057 -0.00009
Eu10 -0.00029 -0.00044 0.00019
Eu11 -0.00179 0.00089 0.00010
Eu12 0.00047 -0.00007 -0.00029
Eu13 0.00462 0.00265 -0.00360
Eu14 0.00115 0.01312 0.00231
Eu15 0.00044 0.00022 0.00011
Eu16 -0.00034 0.00025 -0.00012
Eu17 -0.00010 0.00121 0.00027
Eu18 -0.00013 -0.00044 -0.00060
Eu19 -0.00089 0.00123 -0.00084
Eu20 0.00117 0.00042 -0.00034
Eu21 0.00033 0.00025 0.00038
Eu22 0.00065 0.00002 -0.00057
Eu23 0.00007 0.00011 -0.00002
Eu24 -0.00068 0.00051 -0.00028
Eu25 0.00071 0.00144 -0.00028
Eu26 0.00066 -0.00076 -0.00001
Eu27 -0.00047 -0.00037 0.00060
Eu28 0.00003 -0.00019 0.00063
Eu29 -0.00052 -0.00017 0.00020
Eu30 -0.00019 0.00112 -0.00004
Yb1 -0.00005 0.00005 -0.00005
Yb2 -0.00018 -0.00100 0.00011
Yb3 -0.00099 -0.00141 0.00076
Yb4 -0.00032 0.00012 0.00015
Yb5 -0.00261 0.00237 -0.00045
Yb6 -0.00029 -0.00021 -0.00009
Yb7 0.00094 0.00000 -0.00044
Yb8 0.00116 0.00115 0.00218
Yb9 0.00175 0.01157 0.00200
Yb10 -0.00022 -0.00028 -0.00031
Yb11 -0.00050 0.00024 0.00006
Yb12 -0.00031 0.00023 -0.00009
Yb13 -0.00114 -0.00023 0.00020
Yb14 -0.00060 0.00070 0.00069
Yb15 0.00048 -0.00059 0.00006
Yb16 -0.00893 -0.03712 -0.00096
Sm1 -0.00028 0.00019 0.00015
Sm2 -0.00011 0.00014 0.00045
Sm3 0.00009 0.00042 -0.00032
Sm4 0.00382 0.00266 -0.00374
Sm5 0.00002 0.00074 0.00028
Sm6 0.00048 -0.00065 0.00046
Sm7 0.00011 -0.00024 -0.00017
Sm8 0.00034 0.00023 -0.00002

Yb16 moved by -0.00424 -0.01439 0.00000; energy -541683.894031
Eu1 0.00017 0.00049 -0.00012
Eu2 -0.00040 -0.00046 -0.00048
Eu3 0.00051 0.00007 0.00048
Eu4 0.00041 0.00005 0.00010
Eu5 -0.00042 -0.00017 -0.00181
Eu6 0.00017 0.00029 0.00002
Eu7 0.00044 -0.00047 -0.00005
Eu8 0.00000 0.00085 -0.00013
Eu9 -0.00065 0.00033 -0.00006
Eu10 -0.00014 -0.00009 -0.00010
Eu11 0.00144 -0.00103 0.00011
Eu12 0.00085 -0.00010 -0.00045
Eu13 -0.00475 -0.00259 0.00396
Eu14 -0.00169 -0.01180 -0.00323
Eu15 0.00010 -0.00101 0.00020
Eu16 -0.00038 0.00036 -0.00008
Eu17 0.00018 -0.00039 -0.00071
Eu18 -0.00001 0.00028 0.00020
Eu19 -0.00144 -0.00009 -0.00077
Eu20 0.00020 -0.00014 -0.00014
Eu21 0.00043 0.00024 0.00008
Eu22 0.00065 0.00080 -0.00058
Eu23 0.00042 0.00001 -0.00005
Eu24 0.00041 -0.00024 0.00017
Eu25 0.00096 0.00075 -0.00099
Eu26 -0.00021 0.00066 0.00003
Eu27 -0.00086 -0.00072 -0.00041
Eu28 0.00008 -0.00011 0.00054
Eu29 0.00027 0.00071 -0.00018
Eu30 -0.00042 -0.00120 0.00025
Yb1 -0.00007 -0.00012 0.00006
Yb2 -0.00040 -0.00088 0.00019
Yb3 -0.00102 -0.00142 0.00077
Yb4 -0.00022 -0.00003 -0.00001
Yb5 0.00215 -0.00190 0.00043
Yb6 -0.00029 0.00003 0.00002
Yb7 -0.00073 -0.00059 0.00091
Yb8 -0.00033 -0.00056 -0.00188
Yb9 -0.00097 -0.01134 -0.00211
Yb10 -0.00008 -0.00009 -0.00024
Yb11 -0.00056 -0.00003 -0.00037
Yb12 -0.00029 0.00031 0.00017
Yb13 0.00024 -0.00087 0.00043
Yb14 -0.00064 0.00068 0.00067
Yb15 0.00084 -0.00009 0.00057
Yb16 0.00984 0.03585 0.00048
Sm1 -0.00061 -0.00024 -0.00042
Sm2 0.00004 0.00012 0.00047
Sm3 -0.00029 -0.00045 0.00069
Sm4 -0.00544 -0.00399 0.00345
Sm5 0.00121 0.00128 -0.00076
Sm6 0.00066 -0.00063 0.00043
Sm7 0.00003 0.00002 -0.00024
Sm8 0.00050 -0.00036 0.00043

Yb16 moved by 0.00122 0.00362 0.01451; energy -541683.894017
Eu1 0.00056 0.00043 0.00018
Eu2 -0.00020 -0.00029 -0.00121
Eu3 0.00034 -0.00013 0.00024
Eu4 0.00045 -0.00026 0.00005
Eu5 0.00367 0.00158 0.01010
Eu6 0.00036 0.00028 0.00012
Eu7 0.00035 -0.00014 -0.00021
Eu8 -0.00002 -0.00041 -0.00014
Eu9 -0.00050 0.00041 -0.00007
Eu10 -0.00008 -0.00017 -0.00058
Eu11 0.00068 -0.00024 0.00069
Eu12 0.00078 0.00015 -0.00039
Eu13 -0.00348 -0.00144 0.00347
Eu14 0.00020 0.00630 0.00112
Eu15 0.00030 -0.00014 0.00015
Eu16 -0.00050 0.00027 -0.00003
Eu17 -0.00064 0.00136 0.00127
Eu18 -0.00017 -0.00044 -0.00061
Eu19 -0.00100 0.00086 -0.00085
Eu20 0.00070 0.00014 -0.00022
Eu21 0.00063 0.00019 0.00027
Eu22 0.00052 0.00023 -0.00050
Eu23 0.00061 0.00004 -0.00008
Eu24 -0.00075 0.00021 0.00031
Eu25 0.00082 0.00133 -0.00047
Eu26 0.00037 -0.00022 -0.00010
Eu27 -0.00050 -0.00004 0.00072
Eu28 -0.00011 0.00003 0.00058
Eu29 -0.00029 0.00026 -0.00003
Eu30 -0.00020 -0.00024 0.00107
Yb1 -0.00018 0.00004 -0.00004
Yb2 -0.00044 -0.00094 0.00003
Yb3 -0.00105 -0.00133 0.00084
Yb4 -0.00031 0.00004 0.00011
Yb5 0.00131 -0.00009 0.00085
Yb6 -0.00021 -0.00024 0.00000
Yb7 0.00166 -0.00122 -0.00070
Yb8 0.00392 0.00204 0.01170
Yb9 0.00111 0.00514 0.00166
Yb10 -0.00005 -0.00030 -0.00020
Yb11 -0.00056 0.00030 0.00006
Yb12 -0.00058 0.00014 0.00018
Yb13 -0.00126 -0.00096 0.00067
Yb14 -0.00072 0.00069 0.00052
Yb15 0.00061 -0.00055 0.00012
Yb16 -0.00355 -0.01017 -0.03518
Sm1 0.00004 0.00022 -0.00007
Sm2 0.00024 0.00001 0.00061
Sm3 -0.00026 -0.00033 0.00036
Sm4 -0.00390 -0.00259 0.00329
Sm5 0.00088 0.00114 -0.00004
Sm6 0.00036 -0.00058 0.00055
Sm7 -0.00038 -0.00010 -0.00048
Sm8 0.00033 -0.00029 0.00029

Yb16 moved by -0.00122 -0.00362 -0.01451; energy -541683.894056
Eu1 0.00002 0.00036 -0.00016
Eu2 -0.00083 -0.00056 0.00039
Eu3 0.00089 -0.00014 0.00006
Eu4 0.00031 0.00012 -0.00031
Eu5 -0.00292 -0.00123 -0.00982
Eu6 0.00019 0.00043 -0.00003
Eu7 0.00061 -0.00023 -0.00009
Eu8 -0.00026 0.00010 -0.00008
Eu9 -0.00058 0.00048 -0.00007
Eu10 -0.00034 -0.00034 0.00065
Eu11 -0.00102 0.00011 -0.00049
Eu12 0.00053 -0.00032 -0.00035
Eu13 0.00337 0.00148 -0.00314
Eu14 -0.00075 -0.00525 -0.00215
Eu15 0.00024 -0.00066 0.00016
Eu16 -0.00022 0.00035 -0.00018
Eu17 0.00078 -0.00060 -0.00178
Eu18 0.00003 0.00029 0.00022
Eu19 -0.00133 0.00028 -0.00076
Eu20 0.00067 0.00014 -0.00026
Eu21 0.00013 0.00032 0.00019
Eu22 0.00076 0.00060 -0.00065
Eu23 -0.00012 0.00007 0.00002
Eu24 0.00050 0.00007 -0.00042
Eu25 0.00084 0.00086 -0.00081
Eu26 0.00009 0.00011 0.00011
Eu27 -0.00083 -0.00102 -0.00055
Eu28 0.00022 -0.00033 0.00058
Eu29 0.00006 0.00029 0.00004
Eu30 -0.00038 0.00012 -0.00083
Yb1 0.00006 -0.00010 0.00005
Yb2 -0.00013 -0.00096 0.00027
Yb3 -0.00097 -0.00151 0.00068
Yb4 -0.00023 0.00006 0.00002
Yb5 -0.00178 0.00056 -0.00086
Yb6 -0.00037 0.00006 -0.00008
Yb7 -0.00146 0.00063 0.00121
Yb8 -0.00295 -0.00139 -0.01098
Yb9 -0.00030 -0.00455 -0.00168
Yb10 -0.00025 -0.00007 -0.00034
Yb11 -0.00050 -0.00009 -0.00036
Yb12 -0.00001 0.00041 -0.00009
Yb13 0.00032 -0.00017 -0.00004
Yb14 -0.00052 0.00068 0.00084
Yb15 0.00070 -0.00015 0.00051
Yb16 0.00443 0.00887 0.03460
Sm1 -0.00093 -0.00027 -0.00020
Sm2 -0.00030 0.00026 0.00032
Sm3 0.00005 0.00031 0.00003
Sm4 0.00223 0.00125 -0.00348
Sm5 0.00036 0.00088 -0.00044
Sm6 0.00078 -0.00070 0.00033
Sm7 0.00050 -0.00011 0.00005
Sm8 0.00052 0.00016 0.00012

Sm1 moved by 0.01500 0.00002 0.00006; energy -541683.894029
Eu1 -0.00025 0.00058 -0.00032
Eu2 0.00032 -0.00049 0.00013
Eu3 0.00092 0.00026 0.00336
Eu4 0.00075 -0.00051 -0.00003
Eu5 0.00040 0.00012 -0.00008
Eu6 0.00055 0.00015 -0.00044
Eu7 0.00039 -0.00018 -0.00010
Eu8 -0.00005 -0.00060 0.00037
Eu9 -0.00121 0.00087 -0.00017
Eu10 0.00020 0.00050 -0.00046
Eu11 0.00024 -0.00038 -0.00027
Eu12 0.00011 0.00029 -0.00049
Eu13 0.00035 -0.00007 -0.00017
Eu14 -0.00085 0.00064 -0.00105
Eu15 0.00006 -0.00063 0.00022
Eu16 -0.00046 -0.00008 0.00023
Eu17 -0.00020 0.00030 -0.00032
Eu18 -0.00023 -0.00007 -0.00017
Eu19 -0.00069 -0.00010 -0.00032
Eu20 0.00051 -0.00002 -0.00033
Eu21 0.00077 0.00020 0.00026
Eu22 0.00045 0.00013 -0.00008
Eu23 0.00027 0.00007 -0.00033
Eu24 0.00007 0.00047 -0.00008
Eu25 0.00109 0.00184 -0.00093
Eu26 0.00027 0.00054 -0.00032
Eu27 -0.00046 -0.00003 0.00015
Eu28 0.00462 0.00359 -0.00361
Eu29 -0.00024 0.00027 -0.00001
Eu30 -0.00026 0.00010 0.00001
Yb1 0.00014 -0.00014 0.00011
Yb2 -0.00027 -0.00078 0.00076
Yb3 -0.00265 -0.00277 0.00011
Yb4 -0.00035 -0.00012 0.00016
Yb5 -0.00019 0.00014 -0.00007
Yb6 0.00140 -0.00079 -0.00039
Yb7 0.00042 -0.00072 0.00063
Yb8 -0.00100 -0.00112 -0.00054
Yb9 0.00046 0.00034 -0.00011
Yb10 0.00018 0.00024 -0.00032
Yb11 -0.00057 0.00021 -0.00022
Yb12 0.01068 -0.00467 0.00113
Yb13 0.00105 -0.00045 0.00400
Yb14 -0.00093 0.00115 0.00072
Yb15 0.00980 -0.00470 0.00189
Yb16 0.00064 -0.00052 0.00020
Sm1 -0.03589 -0.00040 0.00326
Sm2 0.00096 0.00029 0.00029
Sm3 -0.00032 0.00005 0.00019
Sm4 -0.00057 -0.00049 -0.00048
Sm5 0.00042 0.00113 -0.00037
Sm6 0.00868 0.00477 -0.00610
Sm7 0.00001 0.00051 0.00049
Sm8 0.00038 0.00101 -0.00002

Sm1 moved by -0.01500 -0.00002 -0.00006; energy -541683.894059
Eu1 0.00083 0.00024 0.00034
Eu2 -0.00134 -0.00037 -0.00098
Eu3 0.00028 -0.00056 -0.00308
Eu4 0.00001 0.00037 -0.00022
Eu5 0.00046 0.00027 0.00063
Eu6 0.00000 0.00058 0.00052
Eu7 0.00057 -0.00019 -0.00019
Eu8 -0.00023 0.00028 -0.00059
Eu9 0.00016 0.00002 0.00002
Eu10 -0.00063 -0.00101 0.00054
Eu11 -0.00061 0.00026 0.00048
Eu12 0.00119 -0.00046 -0.00025
Eu13 -0.00043 0.00013 0.00050
Eu14 0.00032 0.00037 0.00005
Eu15 0.00048 -0.00016 0.00009
Eu16 -0.00026 0.00068 -0.00043
Eu17 0.00029 0.00051 -0.00012
Eu18 0.00009 -0.00009 -0.00022
Eu19 -0.00165 0.00119 -0.00126
Eu20 0.00086 0.00030 -0.00012
Eu21 -0.00001 0.00031 0.00019
Eu22 0.00085 0.00069 -0.00106
Eu23 0.00022 0.00005 0.00027
Eu24 -0.00032 -0.00020 -0.00002
Eu25 0.00059 0.00034 -0.00036
Eu26 0.00019 -0.00065 0.00034
Eu27 -0.00087 -0.00103 -0.00002
Eu28 -0.00457 -0.00394 0.00486
Eu29 0.00001 0.00028 0.00002
Eu30 -0.00033 -0.00024 0.00021
Yb1 -0.00024 0.00007 -0.00010
Yb2 -0.00030 -0.00111 -0.00046
Yb3 0.00070 -0.00003 0.00144
Yb4 -0.00019 0.00020 -0.00003
Yb5 -0.00024 0.00031 0.00008
Yb6 -0.00196 0.00060 0.00027
Yb7 -0.00024 0.00012 -0.00016
Yb8 0.00174 0.00169 0.00083
Yb9 0.00036 0.00028 0.00008
Yb10 -0.00047 -0.00061 -0.00022
Yb11 -0.00049 0.00000 -0.00009
Yb12 -0.01101 0.00504 -0.00099
Yb13 -0.00201 -0.00070 -0.00340
Yb14 -0.00031 0.00023 0.00065
Yb15 -0.00878 0.00419 -0.00129
Yb16 0.00027 -0.00077 -0.00072
Sm1 0.03504 0.00034 -0.00344
Sm2 -0.00100 -0.00002 0.00065
Sm3 0.00013 -0.00007 0.00021
Sm4 -0.00114 -0.00087 0.00029
Sm5 0.00083 0.00090 -0.00011
Sm6 -0.00743 -0.00596 0.00687
Sm7 0.00016 -0.00067 -0.00090
Sm8 0.00040 -0.00120 0.00038

Sm1 moved by 0.00424 0.01439 0.00000; energy -541683.894021
Eu1 0.00086 0.00054 0.00018
Eu2 -0.00003 0.00012 -0.00032
Eu3 0.00091 -0.00051 0.00211
Eu4 0.00027 -0.00017 -0.00013
Eu5 0.00029 -0.00012 -0.00002
Eu6 -0.00005 0.00081 -0.00017
Eu7 0.00021 0.00058 0.00030
Eu8 -0.00016 -0.00022 -0.00027
Eu9 -0.00053 -0.00056 -0.00039
Eu10 0.00024 0.00036 -0.00012
Eu11 -0.00006 -0.00052 0.00011
Eu12 0.00057 -0.00140 -0.00070
Eu13 -0.00026 0.00008 0.00009
Eu14 -0.00024 0.00058 -0.00041
Eu15 0.00048 -0.00039 0.00044
Eu16 -0.00027 0.00041 -0.00010
Eu17 -0.00027 0.00009 -0.00018
Eu18 -0.00020 0.00005 -0.00010
Eu19 -0.00158 0.00309 -0.00277
Eu20 0.00048 0.00010 -0.00029
Eu21 0.00011 0.00028 0.00034
Eu22 0.00030 0.00074 -0.00009
Eu23 0.00014 0.00047 -0.00003
Eu24 -0.00003 0.00011 -0.00014
Eu25 0.00148 0.00154 -0.00076
Eu26 0.00049 0.00023 -0.00018
Eu27 -0.00040 0.00070 0.00015
Eu28 0.00484 0.00196 -0.00296
Eu29 -0.00013 0.00003 -0.00051
Eu30 -0.00024 0.00029 0.00004
Yb1 0.00003 -0.00028 0.00004
Yb2 -0.00019 -0.00084 0.00036
Yb3 -0.00169 -0.00184 0.00051
Yb4 -0.00035 -0.00019 -0.00027
Yb5 -0.00027 -0.00016 0.00012
Yb6 -0.00093 0.00056 0.00110
Yb7 0.00021 -0.00029 0.00020
Yb8 -0.00057 -0.00004 -0.00017
Yb9 0.00036 0.00052 -0.00011
Yb10 -0.00009 -0.00022 -0.00070
Yb11 -0.00052 0.00008 -0.00023
Yb12 -0.00231 0.00151 -0.00008
Yb13 0.00013 -0.00052 0.00270
Yb14 0.00002 0.00195 0.00069
Yb15 -0.00219 0.00123 0.00011
Yb16 0.00075 -0.00047 0.00006
Sm1 -0.01075 -0.03321 0.00301
Sm2 0.00034 -0.00073 0.00004
Sm3 0.00000 0.00085 0.00061
Sm4 -0.00080 -0.00029 -0.00035
Sm5 0.00029 0.00076 0.00006
Sm6 0.00814 0.00345 -0.00528
Sm7 0.00136 0.01051 0.00177
Sm8 0.00173 0.00836 0.00267

Sm1 moved by -0.00424 -0.01439 0.00000; energy -541683.894075
Eu1 -0.00026 0.00030 -0.00013
Eu2 -0.00098 -0.00100 -0.00053
Eu3 0.00029 0.00023 -0.00182
Eu4 0.00050 0.00004 -0.00012
Eu5 0.00057 0.00053 0.00057
Eu6 0.00061 -0.00018 0.00032
Eu7 0.00076 -0.00094 -0.00061
Eu8 -0.00013 -0.00010 0.00005
Eu9 -0.00053 0.00144 0.00022
Eu10 -0.00067 -0.00087 0.00017
Eu11 -0.00030 0.00038 0.00010
Eu12 0.00075 0.00123 0.00001
Eu13 0.00018 0.00000 0.00023
Eu14 -0.00031 0.00043 -0.00060
Eu15 0.00006 -0.00042 -0.00012
Eu16 -0.00051 0.00018 -0.00013
Eu17 0.00035 0.00072 -0.00024
Eu18 0.00005 -0.00019 -0.00031
Eu19 -0.00080 -0.00189 0.00109
Eu20 0.00089 0.00019 -0.00016
Eu21 0.00065 0.00025 0.00010
Eu22 0.00101 0.00009 -0.00105
Eu23 0.00036 -0.00036 -0.00004
Eu24 -0.00022 0.00018 0.00003
Eu25 0.00020 0.00063 -0.00051
Eu26 -0.00004 -0.00034 0.00020
Eu27 -0.00097 -0.00172 -0.00002
Eu28 -0.00476 -0.00230 0.00416
Eu29 -0.00010 0.00053 0.00051
Eu30 -0.00035 -0.00043 0.00018
Yb1 -0.00015 0.00021 -0.00003
Yb2 -0.00037 -0.00105 -0.00007
Yb3 -0.00026 -0.00098 0.00103
Yb4 -0.00019 0.00027 0.00041
Yb5 -0.00016 0.00062 -0.00007
Yb6 0.00037 -0.00074 -0.00118
Yb7 -0.00001 -0.00031 0.00028
Yb8 0.00133 0.00061 0.00045
Yb9 0.00047 0.00010 0.00010
Yb10 -0.00019 -0.00015 0.00014
Yb11 -0.00055 0.00013 -0.00006
Yb12 0.00164 -0.00096 0.00015
Yb13 -0.00109 -0.00062 -0.00206
Yb14 -0.00125 -0.00058 0.00070
Yb15 0.00352 -0.00195 0.00056
Yb16 0.00015 -0.00082 -0.00057
Sm1 0.00993 0.03321 -0.00324
Sm2 -0.00038 0.00099 0.00087
Sm3 -0.00018 -0.00086 -0.00021
Sm4 -0.00092 -0.00112 0.00014
Sm5 0.00097 0.00128 -0.00054
Sm6 -0.00692 -0.00468 0.00604
Sm7 -0.00127 -0.01107 -0.00223
Sm8 -0.00090 -0.00822 -0.00218

Sm1 moved by 0.00122 0.00362 0.01451; energy -541683.894048
Eu1 0.00005 0.00044 -0.00074
Eu2 -0.00022 0.00048 0.00069
Eu3 0.00356 0.00146 0.00956
Eu4 0.00015 -0.00005 -0.00035
Eu5 0.00052 0.00025 0.00064
Eu6 0.00042 -0.00082 0.00045
Eu7 0.00031 0.00032 -0.00003
Eu8 0.00004 -0.00060 -0.00037
Eu9 -0.00056 0.00015 0.00000
Eu10 -0.00038 -0.00014 -0.00015
Eu11 -0.00058 -0.00016 0.00051
Eu12 0.00042 -0.00019 0.00000
Eu13 0.00002 0.00033 0.00021
Eu14 -0.00115 0.00077 -0.00113
Eu15 0.00028 -0.00028 0.00031
Eu16 -0.00014 0.00024 0.00000
Eu17 -0.00021 0.00040 -0.00062
Eu18 0.00020 0.00004 -0.00023
Eu19 -0.00107 -0.00001 0.00000
Eu20 0.00088 0.00070 -0.00154
Eu21 -0.00034 0.00021 0.00040
Eu22 0.00105 0.00071 -0.00062
Eu23 -0.00020 0.00043 0.00030
Eu24 -0.00002 -0.00002 -0.00012
Eu25 0.00069 0.00098 -0.00047
Eu26 0.00016 -0.00049 0.00004
Eu27 -0.00048 0.00005 -0.00011
Eu28 -0.00420 -0.00282 0.00329
Eu29 0.00007 -0.00004 0.00050
Eu30 0.00017 -0.00008 0.00025
Yb1 0.00024 -0.00010 -0.00005
Yb2 0.00018 -0.00090 0.00034
Yb3 -0.00221 -0.00249 0.00040
Yb4 -0.00014 -0.00016 0.00017
Yb5 -0.00029 -0.00034 0.00015
Yb6 -0.00123 0.00093 0.00198
Yb7 0.00009 -0.00043 0.00013
Yb8 -0.00078 -0.00059 0.00089
Yb9 0.00026 0.00039 0.00008
Yb10 -0.00013 -0.00043 -0.00012
Yb11 -0.00054 0.00010 -0.00011
Yb12 0.00128 -0.00024 0.00061
Yb13 0.00381 0.00079 0.01435
Yb14 -0.00031 0.00135 0.00057
Yb15 0.00083 -0.00011 0.00089
Yb16 0.00092 -0.00043 -0.00018
Sm1 0.00001 -0.00619 -0.03472
Sm2 -0.00012 -0.00041 0.00098
Sm3 -0.00018 0.00033 0.00018
Sm4 -0.00103 -0.00075 -0.00047
Sm5 0.00072 0.00085 -0.00029
Sm6 -0.00350 -0.00338 0.00388
Sm7 0.00134 0.00505 -0.00047
Sm8 0.00126 0.00481 0.00013

Sm1 moved by -0.00122 -0.00362 -0.01451; energy -541683.894045
Eu1 0.00052 0.00036 0.00076
Eu2 -0.00082 -0.00129 -0.00148
Eu3 -0.00223 -0.00170 -0.00899
Eu4 0.00062 -0.00009 0.00008
Eu5 0.00034 0.00012 -0.00010
Eu6 0.00015 0.00150 -0.00036
Eu7 0.00064 -0.00069 -0.00025
Eu8 -0.00033 0.00029 0.00016
Eu9 -0.00051 0.00073 -0.00015
Eu10 -0.00007 -0.00038 0.00024
Eu11 0.00022 0.00005 -0.00030
Eu12 0.00090 0.00002 -0.00069
Eu13 -0.00009 -0.00027 0.00013
Eu14 0.00062 0.00023 0.00014
Eu15 0.00025 -0.00051 0.00000
Eu16 -0.00062 0.00037 -0.00024
Eu17 0.00030 0.00040 0.00018
Eu18 -0.00034 -0.00019 -0.00016
Eu19 -0.00128 0.00114 -0.00158
Eu20 0.00049 -0.00041 0.00110
Eu21 0.00110 0.00033 0.00005
Eu22 0.00025 0.00011 -0.00053
Eu23 0.00069 -0.00032 -0.00037
Eu24 -0.00023 0.00030 0.00000
Eu25 0.00099 0.00118 -0.00081
Eu26 0.00030 0.00038 -0.00002
Eu27 -0.00086 -0.00110 0.00026
Eu28 0.00430 0.00250 -0.00217
Eu29 -0.00030 0.00060 -0.00050
Eu30 -0.00076 -0.00006 -0.00001
Yb1 -0.00037 0.00004 0.00005
Yb2 -0.00074 -0.00099 -0.00005
Yb3 0.00021 -0.00032 0.00114
Yb4 -0.00040 0.00024 -0.00003
Yb5 -0.00014 0.00079 -0.00012
Yb6 0.00076 -0.00119 -0.00217
Yb7 0.00013 -0.00017 0.00033
Yb8 0.00160 0.00118 -0.00057
Yb9 0.00057 0.00023 -0.00010
Yb10 -0.00016 0.00006 -0.00042
Yb11 -0.00053 0.00012 -0.00018
Yb12 -0.00194 0.00081 -0.00055
Yb13 -0.00494 -0.00200 -0.01416
Yb14 -0.00092 0.00003 0.00079
Yb15 0.00054 -0.00062 -0.00025
Yb16 -0.00003 -0.00086 -0.00032
Sm1 -0.00086 0.00622 0.03459
Sm2 0.00008 0.00069 -0.00004
Sm3 -0.00001 -0.00035 0.00021
Sm4 -0.00067 -0.00062 0.00031
Sm5 0.00050 0.00113 -0.00018
Sm6 0.00465 0.00208 -0.00292
Sm7 -0.00123 -0.00525 -0.00001
Sm8 -0.00043 -0.00492 0.00024

Sm2 moved by 0.01500 0.00002 0.00006; energy -541683.894056
Eu1 0.00018 0.00016 -0.00005
Eu2 -0.00079 -0.00107 -0.00029
Eu3 0.00042 0.00015 0.00035
Eu4 0.00019 0.00018 -0.00015
Eu5 0.00049 0.00069 0.00045
Eu6 0.00280 0.00011 0.00055
Eu7 0.00078 -0.00025 -0.00059
Eu8 -0.00033 -0.00008 -0.00014
Eu9 0.00214 0.00144 0.00119
Eu10 0.00581 -0.00386 0.00023
Eu11 -0.00018 -0.00001 -0.00006
Eu12 -0.00084 0.00030 0.00022
Eu13 -0.00022 0.00019 0.00005
Eu14 -0.00030 0.00050 -0.00051
Eu15 0.00031 -0.00066 -0.00011
Eu16 -0.00093 0.00052 0.00006
Eu17 -0.00007 0.00017 -0.00035
Eu18 0.00098 -0.00077 -0.00032
Eu19 -0.00103 0.00051 -0.00120
Eu20 0.00061 -0.00005 0.00030
Eu21 -0.00062 0.00038 -0.00105
Eu22 0.00079 0.00080 -0.00016
Eu23 0.00040 -0.00006 -0.00002
Eu24 -0.00001 0.00006 0.00012
Eu25 0.00142 0.00087 -0.00120
Eu26 0.00018 -0.00029 -0.00012
Eu27 -0.00061 -0.00042 0.00402
Eu28 -0.00087 0.00059 0.00136
Eu29 -0.00003 0.00028 0.00037
Eu30 -0.00073 -0.00036 0.00028
Yb1 -0.00002 -0.00024 -0.00007
Yb2 0.00002 -0.00141 0.00056
Yb3 -0.00111 -0.00081 0.00076
Yb4 -0.00012 0.00041 0.00048
Yb5 -0.00028 0.00010 -0.00004
Yb6 -0.00040 -0.00026 0.00055
Yb7 0.00008 -0.00021 0.00034
Yb8 0.00003 0.00066 -0.00009
Yb9 0.00037 0.00043 -0.00033
Yb10 0.00112 -0.00071 -0.00034
Yb11 0.00075 0.00080 0.00266
Yb12 -0.00034 0.00095 -0.00010
Yb13 -0.00033 -0.00025 0.00005
Yb14 0.01309 -0.00624 0.00290
Yb15 0.00063 -0.00031 0.00044
Yb16 0.00039 -0.00070 0.00004
Sm1 0.00055 0.00006 -0.00034
Sm2 -0.03651 -0.00054 0.00087
Sm3 0.00675 0.00399 -0.00624
Sm4 -0.00120 -0.00050 -0.00087
Sm5 0.00140 0.00130 -0.00113
Sm6 0.00003 -0.00146 0.00034
Sm7 0.00479 0.00212 -0.00395
Sm8 0.00028 0.00271 0.00028

Sm2 moved by -0.01500 -0.00002 -0.00006; energy -541683.894016
Eu1 0.00039 0.00067 0.00008
Eu2 -0.00023 0.00026 -0.00055
Eu3 0.00081 -0.00043 -0.00003
Eu4 0.00057 -0.00032 -0.00010
Eu5 0.00036 -0.00028 0.00011
Eu6 -0.00214 0.00064 -0.00039
Eu7 0.00017 -0.00010 0.00031
Eu8 0.00005 -0.00024 -0.00008
Eu9 -0.00329 -0.00061 -0.00141
Eu10 -0.00637 0.00343 -0.00022
Eu11 -0.00019 -0.00013 0.00027
Eu12 0.00212 -0.00049 -0.00091
Eu13 0.00014 -0.00013 0.00026
Eu14 -0.00024 0.00051 -0.00050
Eu15 0.00023 -0.00015 0.00043
Eu16 0.00017 0.00005 -0.00027
Eu17 0.00016 0.00064 -0.00009
Eu18 -0.00111 0.00066 -0.00009
Eu19 -0.00131 0.00062 -0.00039
Eu20 0.00075 0.00033 -0.00077
Eu21 0.00134 0.00016 0.00148
Eu22 0.00052 0.00001 -0.00098
Eu23 0.00010 0.00017 -0.00006
Eu24 -0.00024 0.00024 -0.00024
Eu25 0.00024 0.00132 -0.00006
Eu26 0.00028 0.00017 0.00015
Eu27 -0.00073 -0.00063 -0.00386
Eu28 0.00100 -0.00097 -0.00019
Eu29 -0.00021 0.00028 -0.00040
Eu30 0.00015 0.00022 -0.00004
Yb1 -0.00012 0.00016 0.00007
Yb2 -0.00058 -0.00047 -0.00027
Yb3 -0.00091 -0.00201 0.00076
Yb4 -0.00043 -0.00033 -0.00034
Yb5 -0.00015 0.00035 0.00007
Yb6 -0.00017 0.00008 -0.00063
Yb7 0.00013 -0.00040 0.00013
Yb8 0.00078 -0.00004 0.00039
Yb9 0.00046 0.00019 0.00031
Yb10 -0.00139 0.00033 -0.00024
Yb11 -0.00182 -0.00062 -0.00298
Yb12 -0.00026 -0.00041 0.00019
Yb13 -0.00065 -0.00092 0.00056
Yb14 -0.01401 0.00737 -0.00146
Yb15 0.00069 -0.00038 0.00021
Yb16 0.00051 -0.00059 -0.00054
Sm1 -0.00141 -0.00011 0.00007
Sm2 0.03625 0.00091 0.00004
Sm3 -0.00694 -0.00407 0.00673
Sm4 -0.00051 -0.00089 0.00066
Sm5 -0.00013 0.00073 0.00065
Sm6 0.00108 0.00019 0.00052
Sm7 -0.00460 -0.00230 0.00351
Sm8 0.00059 -0.00276 0.00016

Sm2 moved by 0.00424 0.01439 0.00000; energy -541683.894080
Eu1 0.00050 0.00018 0.00030
Eu2 -0.00052 -0.00097 -0.00039
Eu3 0.00081 0.00060 0.00013
Eu4 0.00098 0.00026 0.00005
Eu5 -0.00001 0.00033 0.00011
Eu6 0.00229 0.00214 0.00069
Eu7 0.00039 -0.00031 -0.00025
Eu8 0.00000 -0.00036 0.00020
Eu9 0.00114 0.00085 0.00082
Eu10 -0.00243 0.00082 -0.00039
Eu11 -0.00009 -0.00008 0.00012
Eu12 0.00062 -0.00032 -0.00022
Eu13 0.00005 0.00021 0.00017
Eu14 -0.00030 0.00053 -0.00050
Eu15 0.00024 -0.00040 -0.00028
Eu16 -0.00041 0.00014 0.00020
Eu17 0.00008 -0.00041 -0.00034
Eu18 -0.00020 0.00034 0.00031
Eu19 -0.00140 -0.00024 -0.00125
Eu20 0.00063 -0.00004 -0.00045
Eu21 0.00047 0.00001 0.00029
Eu22 0.00096 0.00034 -0.00063
Eu23 0.00054 0.00015 -0.00038
Eu24 -0.00002 0.00051 -0.00016
Eu25 0.00036 0.00127 -0.00063
Eu26 0.00021 0.00007 0.00021
Eu27 -0.00040 -0.00079 0.00145
Eu28 0.00036 0.00899 0.00171
Eu29 -0.00029 0.00005 -0.00003
Eu30 -0.00049 0.00018 0.00041
Yb1 0.00002 -0.00015 0.00023
Yb2 -0.00072 -0.00056 -0.00014
Yb3 -0.00115 -0.00214 0.00088
Yb4 -0.00021 0.00008 0.00031
Yb5 -0.00018 0.00029 0.00028
Yb6 -0.00074 -0.00026 0.00034
Yb7 0.00000 -0.00020 0.00010
Yb8 0.00100 -0.00146 0.00187
Yb9 0.00032 0.00045 0.00000
Yb10 -0.00023 0.00020 -0.00046
Yb11 0.00005 0.00113 0.00297
Yb12 0.00014 0.00037 0.00014
Yb13 -0.00030 -0.00019 0.00016
Yb14 -0.00298 0.00188 0.00014
Yb15 0.00133 0.00037 0.00057
Yb16 0.00036 -0.00063 -0.00030
Sm1 0.00000 -0.00090 -0.00050
Sm2 -0.01099 -0.03172 0.00027
Sm3 0.00529 0.00373 -0.00499
Sm4 -0.00072 -0.00034 -0.00060
Sm5 0.00005 0.00061 -0.00162
Sm6 -0.00021 0.00015 0.00120
Sm7 0.00398 0.00191 -0.00478
Sm8 0.00180 0.01327 0.00261

Sm2 moved by -0.00424 -0.01439 0.00000; energy -541683.894035
Eu1 0.00008 0.00066 -0.00026
Eu2 -0.00051 0.00015 -0.00046
Eu3 0.00043 -0.00088 0.00019
Eu4 -0.00019 -0.00040 -0.00029
Eu5 0.00087 0.00010 0.00045
Eu6 -0.00167 -0.00144 -0.00056
Eu7 0.00057 -0.00008 -0.00005
Eu8 -0.00030 0.00003 -0.00044
Eu9 -0.00229 0.00006 -0.00101
Eu10 0.00202 -0.00139 0.00045
Eu11 -0.00026 -0.00005 0.00009
Eu12 0.00070 0.00013 -0.00047
Eu13 -0.00013 -0.00013 0.00016
Eu14 -0.00024 0.00049 -0.00053
Eu15 0.00032 -0.00040 0.00059
Eu16 -0.00038 0.00045 -0.00041
Eu17 -0.00001 0.00120 -0.00010
Eu18 0.00005 -0.00047 -0.00071
Eu19 -0.00095 0.00138 -0.00032
Eu20 0.00073 0.00034 -0.00003
Eu21 0.00032 0.00052 0.00015
Eu22 0.00036 0.00049 -0.00050
Eu23 -0.00005 -0.00004 0.00031
Eu24 -0.00021 -0.00025 0.00002
Eu25 0.00131 0.00091 -0.00065
Eu26 0.00023 -0.00017 -0.00017
Eu27 -0.00094 -0.00028 -0.00122
Eu28 -0.00020 -0.00903 -0.00049
Eu29 0.00004 0.00050 0.00002
Eu30 -0.00010 -0.00032 -0.00018
Yb1 -0.00014 0.00007 -0.00022
Yb2 0.00017 -0.00134 0.00044
Yb3 -0.00090 -0.00069 0.00062
Yb4 -0.00034 -0.00001 -0.00018
Yb5 -0.00025 0.00015 -0.00024
Yb6 0.00019 0.00007 -0.00043
Yb7 0.00020 -0.00042 0.00038
Yb8 -0.00017 0.00209 -0.00156
Yb9 0.00050 0.00018 -0.00003
Yb10 0.00002 -0.00054 -0.00014
Yb11 -0.00114 -0.00095 -0.00331
Yb12 -0.00076 0.00016 -0.00006
Yb13 -0.00068 -0.00095 0.00044
Yb14 0.00169 -0.00047 0.00123
Yb15 0.00000 -0.00105 0.00010
Yb16 0.00053 -0.00065 -0.00021
Sm1 -0.00086 0.00087 0.00027
Sm2 0.01086 0.03205 0.00062
Sm3 -0.00543 -0.00373 0.00540
Sm4 -0.00097 -0.00108 0.00038
Sm5 0.00124 0.00139 0.00125
Sm6 0.00131 -0.00142 -0.00032
Sm7 -0.00372 -0.00209 0.00433
Sm8 -0.00101 -0.01378 -0.00232

Sm2 moved by 0.00122 0.00362 0.01451; energy -541683.894037
Eu1 -0.00002 0.00053 0.00018
Eu2 -0.00069 -0.00087 -0.00011
Eu3 0.00082 -0.00051 0.00023
Eu4 0.00016 -0.00063 -0.00005
Eu5 0.00026 0.00079 0.00057
Eu6 0.00085 0.00067 0.00053
Eu7 -0.00015 -0.00023 0.00015
Eu8 0.00015 -0.00008 -0.00012
Eu9 0.00099 0.00069 -0.00003
Eu10 0.00060 -0.00098 0.00005
Eu11 -0.00014 -0.00005 0.00026
Eu12 0.00048 0.00022 -0.00029
Eu13 -0.00014 0.00010 0.00008
Eu14 -0.00047 0.00040 -0.00051
Eu15 -0.00019 -0.00042 0.00060
Eu16 0.00006 0.00024 -0.00033
Eu17 -0.00010 -0.00017 -0.00131
Eu18 0.00008 0.00025 0.00060
Eu19 -0.00142 0.00052 -0.00123
Eu20 0.00101 -0.00015 0.00004
Eu21 -0.00060 0.00035 -0.00068
Eu22 0.00062 0.00044 -0.00057
Eu23 0.00015 0.00033 0.00008
Eu24 0.00027 0.00009 -0.00013
Eu25 0.00056 0.00118 -0.00044
Eu26 0.00002 0.00013 0.00023
Eu27 0.00240 0.00037 0.01043
Eu28 0.00070 0.00261 0.00090
Eu29 0.00030 -0.00006 -0.00047
Eu30 0.00012 0.00004 -0.00007
Yb1 -0.00006 0.00032 0.00003
Yb2 0.00038 -0.00135 0.00013
Yb3 -0.00097 -0.00141 0.00042
Yb4 0.00043 0.00014 0.00006
Yb5 -0.00017 0.00039 0.00037
Yb6 -0.00002 -0.00004 -0.00015
Yb7 0.00032 -0.00039 0.00019
Yb8 0.00000 0.00109 -0.00070
Yb9 -0.00019 0.00058 -0.00008
Yb10 0.00009 0.00027 0.00118
Yb11 0.00266 0.00242 0.01279
Yb12 -0.00072 0.00023 -0.00007
Yb13 -0.00056 -0.00067 0.00034
Yb14 0.00045 0.00053 0.00113
Yb15 0.00106 -0.00022 0.00049
Yb16 0.00068 -0.00073 -0.00012
Sm1 -0.00050 -0.00062 0.00036
Sm2 -0.00261 -0.00822 -0.03210
Sm3 -0.00458 -0.00140 0.00379
Sm4 -0.00108 -0.00083 0.00020
Sm5 0.00041 0.00101 -0.00035
Sm6 0.00030 0.00014 0.00046
Sm7 -0.00265 -0.00281 0.00178
Sm8 0.00058 0.00570 0.00126

Sm2 moved by -0.00122 -0.00362 -0.01451; energy -541683.894079
Eu1 0.00061 0.00027 -0.00013
Eu2 -0.00032 0.00004 -0.00073
Eu3 0.00042 0.00025 0.00009
Eu4 0.00061 0.00051 -0.00019
Eu5 0.00060 -0.00041 -0.00003
Eu6 -0.00031 0.00001 -0.00046
Eu7 0.00112 -0.00012 -0.00043
Eu8 -0.00044 -0.00022 -0.00010
Eu9 -0.00205 0.00023 -0.00010
Eu10 -0.00100 0.00042 0.00003
Eu11 -0.00024 -0.00008 -0.00005
Eu12 0.00083 -0.00042 -0.00045
Eu13 0.00004 -0.00005 0.00023
Eu14 -0.00009 0.00061 -0.00050
Eu15 0.00072 -0.00036 -0.00031
Eu16 -0.00080 0.00037 0.00012
Eu17 0.00017 0.00098 0.00084
Eu18 -0.00025 -0.00036 -0.00098
Eu19 -0.00090 0.00063 -0.00037
Eu20 0.00037 0.00043 -0.00051
Eu21 0.00134 0.00016 0.00111
Eu22 0.00066 0.00037 -0.00056
Eu23 0.00035 -0.00021 -0.00015
Eu24 -0.00054 0.00020 0.00003
Eu25 0.00112 0.00102 -0.00084
Eu26 0.00043 -0.00025 -0.00022
Eu27 -0.00380 -0.00141 -0.01054
Eu28 -0.00058 -0.00300 0.00033
Eu29 -0.00052 0.00061 0.00045
Eu30 -0.00072 -0.00018 0.00032
Yb1 -0.00007 -0.00039 -0.00001
Yb2 -0.00095 -0.00056 0.00017
Yb3 -0.00104 -0.00142 0.00110
Yb4 -0.00096 -0.00005 0.00008
Yb5 -0.00026 0.00006 -0.00035
Yb6 -0.00056 -0.00013 0.00006
Yb7 -0.00009 -0.00021 0.00027
Yb8 0.00083 -0.00047 0.00099
Yb9 0.00102 0.00004 0.00006
Yb10 -0.00032 -0.00071 -0.00184
Yb11 -0.00359 -0.00213 -0.01267
Yb12 0.00012 0.00031 0.00016
Yb13 -0.00040 -0.00047 0.00028
Yb14 -0.00176 0.00088 0.00024
Yb15 0.00025 -0.00045 0.00015
Yb16 0.00021 -0.00056 -0.00039
Sm1 -0.00039 0.00056 -0.00065
Sm2 0.00253 0.00850 0.03286
Sm3 0.00436 0.00136 -0.00336
Sm4 -0.00064 -0.00054 -0.00039
Sm5 0.00089 0.00097 -0.00010
Sm6 0.00085 -0.00142 0.00041
Sm7 0.00280 0.00260 -0.00222
Sm8 0.00026 -0.00588 -0.00078

Sm3 moved by 0.01500 0.00002 0.00006; energy -541683.894050
Eu1 0.00014 0.00001 -0.00018
Eu2 -0.00135 0.00147 0.00065
Eu3 0.00053 0.00004 0.00022
Eu4 0.00194 0.00016 0.00014
Eu5 0.00023 -0.00047 -0.00005
Eu6 0.00060 0.00077 0.00020
Eu7 0.00063 -0.00015 -0.00026
Eu8 -0.00004 -0.00008 -0.00024
Eu9 0.00028 0.00149 0.00356
Eu10 0.00039 -0.00064 0.00091
Eu11 -0.00052 -0.00034 0.00027
Eu12 0.00083 0.00000 -0.00017
Eu13 -0.00042 -0.00002 0.00004
Eu14 -0.00013 0.00056 -0.00020
Eu15 0.00131 -0.00062 -0.00070
Eu16 0.00601 -0.00319 0.00184
Eu17 0.00010 0.00074 -0.00049
Eu18 -0.00103 0.00140 -0.00024
Eu19 -0.00137 0.00079 -0.00106
Eu20 0.00051 0.00024 -0.00061
Eu21 0.00056 0.00116 0.00052
Eu22 0.00066 0.00005 -0.00057
Eu23 0.00060 -0.00042 -0.00003
Eu24 -0.00055 0.00027 0.00009
Eu25 0.00052 0.00103 -0.00027
Eu26 0.00060 0.00005 0.00071
Eu27 -0.00048 -0.00054 0.00014
Eu28 0.00014 -0.00054 0.00080
Eu29 0.00041 0.00086 0.00479
Eu30 0.00465 0.00372 -0.00515
Yb1 -0.00041 0.00018 0.00004
Yb2 -0.00074 0.00004 -0.00044
Yb3 -0.00055 -0.00152 0.00037
Yb4 -0.00042 -0.00022 -0.00017
Yb5 -0.00008 0.00030 -0.00020
Yb6 -0.00031 0.00004 -0.00019
Yb7 -0.00001 -0.00046 0.00006
Yb8 0.00037 0.00084 -0.00030
Yb9 0.00047 0.00008 -0.00009
Yb10 0.00023 -0.00031 -0.00054
Yb11 -0.00054 -0.00027 -0.00011
Yb12 -0.00007 0.00062 0.00009
Yb13 -0.00074 -0.00072 0.00060
Yb14 -0.00037 0.00023 0.00059
Yb15 0.00072 -0.00040 0.00024
Yb16 0.00075 -0.00053 -0.00047
Sm1 -0.00066 0.00015 -0.00024
Sm2 0.00683 0.00368 -0.00564
Sm3 -0.03605 0.00045 -0.00253
Sm4 0.00006 -0.00044 0.00023
Sm5 0.01488 -0.00745 0.00197
Sm6 0.00078 -0.00094 0.00036
Sm7 -0.00067 -0.00099 0.00073
Sm8 0.00072 -0.00022 0.00097

Sm3 moved by -0.01500 -0.00002 -0.00006; energy -541683.894034
Eu1 0.00048 0.00081 0.00022
Eu2 0.00033 -0.00223 -0.00146
Eu3 0.00070 -0.00030 0.00011
Eu4 -0.00120 -0.00033 -0.00040
Eu5 0.00064 0.00086 0.00059
Eu6 -0.00006 -0.00007 -0.00011
Eu7 0.00035 -0.00024 -0.00006
Eu8 -0.00024 -0.00025 0.00001
Eu9 -0.00132 -0.00057 -0.00370
Eu10 -0.00080 0.00008 -0.00081
Eu11 0.00017 0.00021 -0.00006
Eu12 0.00049 -0.00019 -0.00056
Eu13 0.00033 0.00010 0.00027
Eu14 -0.00041 0.00045 -0.00081
Eu15 -0.00079 -0.00019 0.00100
Eu16 -0.00694 0.00390 -0.00207
Eu17 -0.00002 0.00007 0.00007
Eu18 0.00084 -0.00158 -0.00015
Eu19 -0.00097 0.00034 -0.00053
Eu20 0.00084 0.00006 0.00009
Eu21 0.00022 -0.00066 -0.00006
Eu22 0.00062 0.00078 -0.00058
Eu23 -0.00011 0.00053 -0.00005
Eu24 0.00030 0.00000 -0.00020
Eu25 0.00113 0.00114 -0.00101
Eu26 -0.00015 -0.00015 -0.00069
Eu27 -0.00086 -0.00050 0.00002
Eu28 -0.00001 0.00022 0.00038
Eu29 -0.00072 -0.00031 -0.00483
Eu30 -0.00532 -0.00390 0.00548
Yb1 0.00027 -0.00024 -0.00004
Yb2 0.00014 -0.00193 0.00073
Yb3 -0.00145 -0.00132 0.00116
Yb4 -0.00014 0.00031 0.00031
Yb5 -0.00034 0.00015 0.00020
Yb6 -0.00026 -0.00022 0.00011
Yb7 0.00022 -0.00015 0.00042
Yb8 0.00047 -0.00025 0.00062
Yb9 0.00037 0.00054 0.00007
Yb10 -0.00051 -0.00005 -0.00002
Yb11 -0.00035 0.00056 -0.00012
Yb12 -0.00054 -0.00008 0.00000
Yb13 -0.00023 -0.00042 0.00001
Yb14 -0.00089 0.00118 0.00078
Yb15 0.00063 -0.00029 0.00039
Yb16 0.00015 -0.00075 -0.00004
Sm1 -0.00021 -0.00020 -0.00002
Sm2 -0.00687 -0.00342 0.00650
Sm3 0.03596 -0.00047 0.00292
Sm4 -0.00180 -0.00091 -0.00043
Sm5 -0.01345 0.00933 -0.00247
Sm6 0.00034 -0.00034 0.00053
Sm7 0.00082 0.00077 -0.00112
Sm8 0.00011 0.00007 -0.00062

Sm3 moved by 0.00424 0.01439 0.00000; energy -541683.894114
Eu1 0.00021 0.00002 0.00009
Eu2 0.00108 0.01240 0.00306
Eu3 0.00103 -0.00109 0.00004
Eu4 -0.00009 0.00027 -0.00050
Eu5 0.00013 -0.00079 0.00044
Eu6 0.00085 0.00044 0.00004
Eu7 0.00069 -0.00016 -0.00031
Eu8 -0.00014 -0.00007 -0.00001
Eu9 0.00069 0.00012 0.00256
Eu10 -0.00005 0.00015 0.00008
Eu11 -0.00060 -0.00023 0.00011
Eu12 0.00063 -0.00014 -0.00011
Eu13 0.00003 -0.00044 0.00001
Eu14 -0.00014 0.00056 -0.00034
Eu15 0.00067 0.00029 0.00026
Eu16 -0.00251 -0.00022 -0.00028
Eu17 0.00035 0.00149 -0.00036
Eu18 0.00108 0.01306 0.00271
Eu19 -0.00124 0.00064 -0.00061
Eu20 0.00059 0.00043 -0.00020
Eu21 0.00022 0.00061 0.00028
Eu22 0.00062 0.00050 -0.00078
Eu23 0.00002 -0.00003 -0.00035
Eu24 -0.00025 0.00052 -0.00012
Eu25 0.00092 0.00101 -0.00028
Eu26 0.00060 -0.00011 0.00018
Eu27 -0.00080 -0.00041 0.00009
Eu28 -0.00025 -0.00137 0.00090
Eu29 0.00052 0.00093 0.00348
Eu30 0.00456 0.00183 -0.00377
Yb1 0.00002 0.00060 0.00018
Yb2 0.00034 -0.00037 0.00001
Yb3 -0.00130 -0.00144 0.00063
Yb4 -0.00034 -0.00001 0.00000
Yb5 -0.00027 0.00046 -0.00004
Yb6 -0.00018 -0.00026 0.00004
Yb7 -0.00025 -0.00032 -0.00003
Yb8 0.00052 0.00058 0.00005
Yb9 0.00015 -0.00017 -0.00038
Yb10 0.00011 -0.00043 -0.00058
Yb11 -0.00106 0.00040 -0.00019
Yb12 -0.00020 0.00036 0.00001
Yb13 -0.00086 -0.00098 -0.00029
Yb14 -0.00011 0.00036 0.00046
Yb15 0.00043 -0.00048 0.00028
Yb16 0.00101 -0.00031 -0.00074
Sm1 -0.00044 0.00085 -0.00004
Sm2 0.00581 0.00372 -0.00363
Sm3 -0.00975 -0.03318 -0.00252
Sm4 -0.00029 0.00063 0.00018
Sm5 -0.00306 0.00111 -0.00075
Sm6 0.00048 -0.00019 0.00065
Sm7 -0.00090 -0.00048 0.00034
Sm8 0.00064 -0.00074 0.00003

Sm3 moved by -0.00424 -0.01439 0.00000; energy -541683.893986
Eu1 0.00041 0.00078 -0.00005
Eu2 -0.00216 -0.01353 -0.00399
Eu3 0.00020 0.00085 0.00028
Eu4 0.00085 -0.00042 0.00024
Eu5 0.00074 0.00120 0.00009
Eu6 -0.00029 0.00023 0.00006
Eu7 0.00027 -0.00023 0.00000
Eu8 -0.00015 -0.00026 -0.00021
Eu9 -0.00173 0.00079 -0.00263
Eu10 -0.00038 -0.00064 -0.00001
Eu11 0.00025 0.00010 0.00009
Eu12 0.00068 -0.00004 -0.00058
Eu13 -0.00010 0.00051 0.00031
Eu14 -0.00040 0.00045 -0.00067
Eu15 -0.00013 -0.00109 0.00002
Eu16 0.00176 0.00079 0.00007
Eu17 -0.00025 -0.00070 -0.00006
Eu18 -0.00124 -0.01285 -0.00303
Eu19 -0.00110 0.00049 -0.00098
Eu20 0.00077 -0.00014 -0.00028
Eu21 0.00055 -0.00009 0.00017
Eu22 0.00068 0.00035 -0.00035
Eu23 0.00048 0.00014 0.00027
Eu24 0.00000 -0.00024 0.00001
Eu25 0.00075 0.00116 -0.00100
Eu26 -0.00013 0.00000 -0.00016
Eu27 -0.00054 -0.00063 0.00006
Eu28 0.00036 0.00105 0.00027
Eu29 -0.00078 -0.00041 -0.00351
Eu30 -0.00519 -0.00198 0.00404
Yb1 -0.00015 -0.00067 -0.00017
Yb2 -0.00091 -0.00153 0.00029
Yb3 -0.00072 -0.00140 0.00089
Yb4 -0.00020 0.00009 0.00014
Yb5 -0.00015 -0.00002 0.00006
Yb6 -0.00038 0.00008 -0.00011
Yb7 0.00046 -0.00028 0.00049
Yb8 0.00031 0.00002 0.00027
Yb9 0.00068 0.00078 0.00035
Yb10 -0.00038 0.00007 0.00003
Yb11 0.00006 -0.00015 -0.00009
Yb12 -0.00041 0.00019 0.00007
Yb13 -0.00011 -0.00017 0.00091
Yb14 -0.00114 0.00103 0.00091
Yb15 0.00091 -0.00019 0.00038
Yb16 -0.00012 -0.00097 0.00024
Sm1 -0.00044 -0.00091 -0.00021
Sm2 -0.00583 -0.00346 0.00449
Sm3 0.00958 0.03311 0.00286
Sm4 -0.00143 -0.00204 -0.00035
Sm5 0.00423 0.00095 0.00024
Sm6 0.00062 -0.00110 0.00023
Sm7 0.00104 0.00027 -0.00076
Sm8 0.00021 0.00061 0.00035

Sm3 moved by 0.00122 0.00362 0.01451; energy -541683.894024
Eu1 0.00027 0.00031 0.00009
Eu2 0.00084 0.00612 0.00024
Eu3 0.00098 -0.00022 0.00017
Eu4 0.00013 0.00023 0.00075
Eu5 0.00024 -0.00019 0.00026
Eu6 0.00045 0.00014 0.00007
Eu7 0.00045 -0.00023 -0.00005
Eu8 -0.00045 0.00014 -0.00008
Eu9 0.00409 0.00197 0.01236
Eu10 -0.00009 0.00007 0.00043
Eu11 0.00022 0.00017 -0.00018
Eu12 0.00057 0.00007 0.00006
Eu13 -0.00002 -0.00058 0.00032
Eu14 0.00020 0.00112 -0.00112
Eu15 0.00039 -0.00021 0.00093
Eu16 0.00052 -0.00030 -0.00131
Eu17 0.00032 0.00055 -0.00053
Eu18 0.00054 0.00472 0.00072
Eu19 -0.00147 0.00062 -0.00112
Eu20 0.00007 0.00045 -0.00034
Eu21 0.00068 0.00041 0.00013
Eu22 0.00028 0.00076 -0.00035
Eu23 0.00036 -0.00017 -0.00052
Eu24 -0.00025 0.00006 -0.00018
Eu25 0.00134 0.00120 -0.00064
Eu26 0.00075 -0.00018 0.00001
Eu27 -0.00067 -0.00041 -0.00066
Eu28 0.00000 -0.00032 0.00066
Eu29 0.00400 0.00279 0.01423
Eu30 -0.00361 -0.00203 0.00239
Yb1 -0.00031 0.00009 0.00003
Yb2 -0.00061 -0.00107 0.00024
Yb3 -0.00137 -0.00112 0.00081
Yb4 -0.00032 0.00012 0.00022
Yb5 -0.00044 0.00006 0.00005
Yb6 -0.00050 0.00013 -0.00001
Yb7 0.00002 -0.00048 0.00032
Yb8 0.00026 0.00036 0.00018
Yb9 0.00030 0.00003 -0.00032
Yb10 -0.00072 -0.00039 0.00031
Yb11 -0.00086 0.00017 0.00006
Yb12 -0.00014 0.00041 0.00006
Yb13 -0.00021 -0.00086 0.00073
Yb14 -0.00089 0.00031 0.00073
Yb15 0.00050 -0.00040 0.00019
Yb16 0.00019 -0.00095 -0.00008
Sm1 -0.00045 0.00061 -0.00023
Sm2 -0.00478 -0.00230 0.00434
Sm3 -0.00534 -0.01032 -0.03532
Sm4 -0.00079 -0.00028 0.00110
Sm5 0.00195 -0.00031 -0.00090
Sm6 0.00067 -0.00070 0.00107
Sm7 0.00040 0.00014 -0.00051
Sm8 0.00225 -0.00040 0.00019

Sm3 moved by -0.00122 -0.00362 -0.01451; energy -541683.894036
Eu1 0.00033 0.00051 -0.00004
Eu2 -0.00186 -0.00697 -0.00108
Eu3 0.00026 -0.00005 0.00015
Eu4 0.00067 -0.00037 -0.00100
Eu5 0.00062 0.00060 0.00027
Eu6 0.00011 0.00053 0.00003
Eu7 0.00050 -0.00017 -0.00026
Eu8 0.00017 -0.00048 -0.00016
Eu9 -0.00528 -0.00112 -0.01276
Eu10 -0.00035 -0.00061 -0.00036
Eu11 -0.00058 -0.00029 0.00039
Eu12 0.00076 -0.00026 -0.00074
Eu13 -0.00004 0.00067 0.00001
Eu14 -0.00073 -0.00009 0.00010
Eu15 0.00009 -0.00056 -0.00055
Eu16 -0.00123 0.00086 0.00110
Eu17 -0.00023 0.00024 0.00012
Eu18 -0.00069 -0.00487 -0.00113
Eu19 -0.00089 0.00051 -0.00050
Eu20 0.00128 -0.00016 -0.00015
Eu21 0.00010 0.00011 0.00032
Eu22 0.00102 0.00009 -0.00081
Eu23 0.00014 0.00027 0.00044
Eu24 0.00001 0.00022 0.00005
Eu25 0.00034 0.00096 -0.00064
Eu26 -0.00030 0.00007 0.00000
Eu27 -0.00068 -0.00062 0.00083
Eu28 0.00012 0.00001 0.00050
Eu29 -0.00414 -0.00219 -0.01392
Eu30 0.00299 0.00189 -0.00216
Yb1 0.00018 -0.00016 -0.00003
Yb2 0.00004 -0.00083 0.00006
Yb3 -0.00063 -0.00172 0.00070
Yb4 -0.00022 -0.00004 -0.00009
Yb5 0.00001 0.00039 -0.00004
Yb6 -0.00006 -0.00031 -0.00007
Yb7 0.00019 -0.00014 0.00015
Yb8 0.00057 0.00022 0.00014
Yb9 0.00052 0.00057 0.00029
Yb10 0.00046 0.00002 -0.00087
Yb11 -0.00019 0.00006 -0.00034
Yb12 -0.00047 0.00014 0.00002
Yb13 -0.00076 -0.00028 -0.00012
Yb14 -0.00035 0.00108 0.00063
Yb15 0.00083 -0.00027 0.00049
Yb16 0.00071 -0.00033 -0.00042
Sm1 -0.00041 -0.00068 -0.00003
Sm2 0.00474 0.00260 -0.00338
Sm3 0.00521 0.01032 0.03568
Sm4 -0.00092 -0.00110 -0.00132
Sm5 -0.00079 0.00236 0.00042
Sm6 0.00044 -0.00058 -0.00017
Sm7 -0.00026 -0.00034 0.00010
Sm8 -0.00138 0.00023 0.00013

Sm4 moved by 0.01500 0.00002 0.00006; energy -541683.894002
Eu1 0.00042 0.00011 -0.00012
Eu2 0.00008 -0.00031 0.00271
Eu3 0.00143 -0.00068 0.00061
Eu4 -0.00010 -0.00008 -0.00053
Eu5 0.00079 0.00005 -0.00018
Eu6 0.00002 0.00017 0.00004
Eu7 0.00063 -0.00041 0.00021
Eu8 -0.00023 -0.00008 -0.00011
Eu9 -0.00042 0.00040 0.00046
Eu10 -0.00006 -0.00026 -0.00026
Eu11 -0.00076 0.00007 0.00043
Eu12 0.00069 -0.00011 -0.00039
Eu13 -0.00021 -0.00018 0.00020
Eu14 0.00121 0.00015 -0.00143
Eu15 -0.00013 -0.00008 0.00021
Eu16 -0.00024 0.00011 0.00009
Eu17 0.00013 0.00180 -0.00006
Eu18 -0.00028 -0.00005 -0.00035
Eu19 -0.00134 0.00034 -0.00123
Eu20 0.00305 0.00068 0.00085
Eu21 0.00074 0.00069 0.00033
Eu22 0.00096 0.00021 -0.00113
Eu23 0.01098 -0.00642 0.00203
Eu24 -0.00025 0.00083 -0.00038
Eu25 0.00076 0.00123 -0.00047
Eu26 0.00018 0.00026 0.00016
Eu27 -0.00077 -0.00018 -0.00032
Eu28 -0.00011 -0.00040 0.00058
Eu29 -0.00067 0.00232 0.00058
Eu30 0.00971 -0.00546 0.00171
Yb1 -0.00001 0.00003 0.00016
Yb2 -0.00083 -0.00113 0.00069
Yb3 -0.00076 -0.00155 0.00003
Yb4 -0.00021 0.00041 0.00008
Yb5 0.00089 0.00046 -0.00046
Yb6 -0.00071 -0.00012 -0.00056
Yb7 0.00022 -0.00049 -0.00019
Yb8 0.00028 0.00042 0.00051
Yb9 0.00020 -0.00006 0.00001
Yb10 -0.00004 -0.00023 -0.00030
Yb11 -0.00058 -0.00009 -0.00003
Yb12 -0.00022 0.00039 -0.00017
Yb13 0.00096 -0.00006 0.00287
Yb14 -0.00086 0.00015 0.00116
Yb15 0.00044 -0.00024 0.00028
Yb16 0.00630 0.00240 -0.00463
Sm1 -0.00013 -0.00005 -0.00033
Sm2 -0.00037 0.00036 0.00022
Sm3 0.00084 0.00029 0.00012
Sm4 -0.03847 0.00022 -0.00026
Sm5 0.00632 0.00480 -0.00571
Sm6 0.00047 -0.00033 0.00124
Sm7 -0.00041 -0.00023 0.00044
Sm8 0.00042 -0.00013 0.00058

Sm4 moved by -0.01500 -0.00002 -0.00006; energy -541683.894049
Eu1 0.00017 0.00072 0.00016
Eu2 -0.00108 -0.00053 -0.00355
Eu3 -0.00021 0.00039 -0.00027
Eu4 0.00089 -0.00006 0.00028
Eu5 0.00002 0.00035 0.00072
Eu6 0.00054 0.00048 0.00006
Eu7 0.00033 0.00005 -0.00052
Eu8 -0.00005 -0.00025 -0.00010
Eu9 -0.00064 0.00049 -0.00062
Eu10 -0.00037 -0.00027 0.00032
Eu11 0.00042 -0.00020 -0.00023
Eu12 0.00063 -0.00007 -0.00028
Eu13 0.00014 0.00025 0.00012
Eu14 -0.00176 0.00086 0.00044
Eu15 0.00067 -0.00075 0.00011
Eu16 -0.00056 0.00047 -0.00033
Eu17 0.00000 -0.00094 -0.00035
Eu18 0.00012 -0.00008 -0.00006
Eu19 -0.00100 0.00079 -0.00037
Eu20 -0.00154 -0.00033 -0.00126
Eu21 0.00004 -0.00017 0.00011
Eu22 0.00033 0.00061 -0.00004
Eu23 -0.01031 0.00638 -0.00205
Eu24 0.00002 -0.00054 0.00027
Eu25 0.00092 0.00094 -0.00081
Eu26 0.00028 -0.00036 -0.00013
Eu27 -0.00059 -0.00085 0.00046
Eu28 0.00023 0.00011 0.00059
Eu29 0.00041 -0.00181 -0.00059
Eu30 -0.01057 0.00546 -0.00154
Yb1 -0.00012 -0.00009 -0.00016
Yb2 0.00024 -0.00076 -0.00038
Yb3 -0.00125 -0.00128 0.00148
Yb4 -0.00034 -0.00032 0.00005
Yb5 -0.00132 -0.00002 0.00047
Yb6 0.00015 -0.00007 0.00046
Yb7 -0.00002 -0.00012 0.00067
Yb8 0.00054 0.00018 -0.00020
Yb9 0.00063 0.00070 -0.00003
Yb10 -0.00023 -0.00013 -0.00026
Yb11 -0.00048 0.00028 -0.00026
Yb12 -0.00039 0.00015 0.00026
Yb13 -0.00193 -0.00110 -0.00227
Yb14 -0.00039 0.00123 0.00022
Yb15 0.00087 -0.00044 0.00037
Yb16 -0.00548 -0.00375 0.00422
Sm1 -0.00070 0.00000 0.00009
Sm2 0.00034 -0.00012 0.00073
Sm3 -0.00101 -0.00036 0.00030
Sm4 0.03673 -0.00158 -0.00002
Sm5 -0.00497 -0.00269 0.00509
Sm6 0.00062 -0.00094 -0.00037
Sm7 0.00056 0.00004 -0.00086
Sm8 0.00039 -0.00001 -0.00017

Sm4 moved by 0.00424 0.01439 0.00000; energy -541683.893967
Eu1 0.00013 0.00007 0.00005
Eu2 0.00009 -0.00104 0.00187
Eu3 0.00036 0.00083 0.00073
Eu4 0.00021 0.00005 0.00007
Eu5 0.00048 0.00096 -0.00011
Eu6 0.00024 0.00047 0.00014
Eu7 0.00002 -0.00035 -0.00025
Eu8 -0.00016 0.00031 0.00017
Eu9 -0.00059 0.00031 -0.00028
Eu10 -0.00043 -0.00014 0.00005
Eu11 -0.00039 0.00021 0.00021
Eu12 0.00070 -0.00023 -0.00021
Eu13 -0.00031 -0.00016 0.00025
Eu14 -0.00032 0.00140 -0.00022
Eu15 0.00087 -0.00108 0.00002
Eu16 -0.00067 0.00063 -0.00033
Eu17 0.00107 0.01012 0.00141
Eu18 0.00042 0.00063 -0.00015
Eu19 -0.00167 0.00028 -0.00150
Eu20 0.00240 0.00115 0.00068
Eu21 0.00085 0.00052 0.00016
Eu22 0.00045 0.00047 -0.00025
Eu23 -0.00271 0.00141 -0.00082
Eu24 0.00044 0.00003 -0.00009
Eu25 0.00078 0.00117 -0.00078
Eu26 0.00041 0.00077 0.00014
Eu27 -0.00047 -0.00019 -0.00044
Eu28 0.00013 -0.00029 0.00068
Eu29 0.00148 0.01418 0.00432
Eu30 -0.00271 0.00051 -0.00035
Yb1 0.00004 -0.00010 0.00004
Yb2 -0.00067 -0.00121 0.00018
Yb3 -0.00076 -0.00140 0.00029
Yb4 -0.00014 -0.00020 0.00009
Yb5 0.00035 -0.00030 0.00106
Yb6 -0.00037 -0.00005 0.00017
Yb7 0.00018 -0.00050 0.00003
Yb8 0.00050 0.00028 0.00013
Yb9 0.00015 -0.00080 -0.00002
Yb10 -0.00013 -0.00023 -0.00003
Yb11 -0.00102 -0.00049 -0.00012
Yb12 -0.00024 0.00056 -0.00005
Yb13 0.00025 0.00112 0.00229
Yb14 -0.00104 0.00063 0.00081
Yb15 0.00063 -0.00014 0.00038
Yb16 0.00510 0.00264 -0.00423
Sm1 -0.00017 0.00033 -0.00035
Sm2 0.00007 0.00052 0.00014
Sm3 0.00040 0.00137 0.00021
Sm4 -0.01057 -0.03686 -0.00223
Sm5 0.00496 0.00326 -0.00453
Sm6 0.00081 -0.00070 0.00074
Sm7 -0.00042 -0.00054 -0.00054
Sm8 0.00094 -0.00024 0.00035

Sm4 moved by -0.00424 -0.01439 0.00000; energy -541683.894089
Eu1 0.00047 0.00072 -0.00002
Eu2 -0.00111 0.00019 -0.00267
Eu3 0.00087 -0.00108 -0.00041
Eu4 0.00055 -0.00019 -0.00032
Eu5 0.00034 -0.00059 0.00065
Eu6 0.00033 0.00022 -0.00005
Eu7 0.00093 -0.00002 -0.00004
Eu8 -0.00012 -0.00063 -0.00039
Eu9 -0.00049 0.00060 0.00012
Eu10 0.00000 -0.00039 0.00004
Eu11 0.00004 -0.00033 0.00000
Eu12 0.00063 0.00006 -0.00051
Eu13 0.00023 0.00023 0.00007
Eu14 -0.00022 -0.00040 -0.00079
Eu15 -0.00032 0.00029 0.00029
Eu16 -0.00008 -0.00002 0.00011
Eu17 -0.00099 -0.00955 -0.00190
Eu18 -0.00057 -0.00079 -0.00025
Eu19 -0.00066 0.00087 -0.00012
Eu20 -0.00095 -0.00084 -0.00112
Eu21 -0.00010 -0.00002 0.00030
Eu22 0.00085 0.00035 -0.00088
Eu23 0.00318 -0.00126 0.00074
Eu24 -0.00069 0.00024 -0.00002
Eu25 0.00089 0.00100 -0.00051
Eu26 0.00004 -0.00089 -0.00012
Eu27 -0.00085 -0.00087 0.00059
Eu28 -0.00001 -0.00001 0.00049
Eu29 -0.00169 -0.01328 -0.00420
Eu30 0.00213 -0.00065 0.00061
Yb1 -0.00016 0.00002 -0.00003
Yb2 0.00008 -0.00069 0.00012
Yb3 -0.00124 -0.00143 0.00123
Yb4 -0.00040 0.00030 0.00004
Yb5 -0.00078 0.00069 -0.00102
Yb6 -0.00019 -0.00013 -0.00025
Yb7 0.00004 -0.00010 0.00043
Yb8 0.00034 0.00032 0.00019
Yb9 0.00067 0.00144 -0.00002
Yb10 -0.00017 -0.00013 -0.00051
Yb11 -0.00006 0.00068 -0.00018
Yb12 -0.00035 -0.00001 0.00014
Yb13 -0.00123 -0.00226 -0.00172
Yb14 -0.00022 0.00075 0.00055
Yb15 0.00068 -0.00054 0.00025
Yb16 -0.00428 -0.00395 0.00380
Sm1 -0.00071 -0.00039 0.00008
Sm2 -0.00012 -0.00024 0.00076
Sm3 -0.00059 -0.00135 0.00013
Sm4 0.00884 0.03537 0.00199
Sm5 -0.00365 -0.00119 0.00397
Sm6 0.00033 -0.00058 0.00014
Sm7 0.00054 0.00032 0.00013
Sm8 -0.00008 0.00010 0.00008

Sm4 moved by 0.00122 0.00362 0.01451; energy -541683.894033
Eu1 0.00007 0.00021 -0.00006
Eu2 0.00231 0.00088 0.00993
Eu3 0.00023 0.00080 0.00188
Eu4 -0.00001 0.00009 -0.00044
Eu5 0.00081 0.00031 0.00100
Eu6 0.00021 0.00079 0.00004
Eu7 0.00070 -0.00062 -0.00024
Eu8 -0.00006 0.00005 -0.00014
Eu9 -0.00050 0.00022 0.00032
Eu10 -0.00018 -0.00028 0.00009
Eu11 -0.00008 -0.00011 -0.00005
Eu12 0.00042 0.00003 -0.00049
Eu13 0.00006 0.00010 -0.00009
Eu14 -0.00093 0.00082 0.00128
Eu15 0.00053 -0.00061 0.00014
Eu16 0.00009 0.00024 0.00008
Eu17 0.00068 0.00511 -0.00002
Eu18 0.00010 -0.00011 -0.00026
Eu19 -0.00133 0.00022 -0.00118
Eu20 0.00149 0.00047 0.00064
Eu21 0.00027 0.00028 0.00043
Eu22 0.00056 0.00044 -0.00063
Eu23 0.00084 -0.00087 -0.00007
Eu24 -0.00050 0.00008 -0.00020
Eu25 0.00078 0.00126 -0.00049
Eu26 0.00041 0.00033 0.00004
Eu27 -0.00052 -0.00092 0.00023
Eu28 -0.00002 -0.00021 0.00031
Eu29 0.00097 0.00679 0.00191
Eu30 0.00124 -0.00100 -0.00046
Yb1 0.00035 -0.00005 0.00034
Yb2 -0.00021 -0.00091 0.00008
Yb3 -0.00120 -0.00138 0.00094
Yb4 -0.00005 -0.00002 -0.00001
Yb5 -0.00055 0.00200 0.00022
Yb6 -0.00079 0.00022 -0.00047
Yb7 -0.00026 -0.00026 0.00046
Yb8 0.00080 0.00037 -0.00057
Yb9 0.00022 -0.00013 -0.00012
Yb10 -0.00029 -0.00023 -0.00026
Yb11 -0.00076 -0.00030 -0.00020
Yb12 -0.00041 0.00038 0.00015
Yb13 0.00207 0.00111 0.01050
Yb14 -0.00025 0.00089 0.00074
Yb15 0.00040 -0.00016 0.00027
Yb16 -0.00247 -0.00219 0.00304
Sm1 -0.00076 -0.00008 -0.00053
Sm2 -0.00075 -0.00003 0.00080
Sm3 0.00034 0.00052 0.00133
Sm4 -0.00365 -0.01192 -0.03347
Sm5 -0.00283 -0.00099 0.00170
Sm6 0.00151 -0.00034 0.00083
Sm7 0.00012 -0.00096 0.00054
Sm8 0.00070 -0.00040 0.00018

Sm4 moved by -0.00122 -0.00362 -0.01451; energy -541683.894057
Eu1 0.00052 0.00058 0.00009
Eu2 -0.00345 -0.00178 -0.01104
Eu3 0.00103 -0.00113 -0.00163
Eu4 0.00080 -0.00022 0.00018
Eu5 0.00004 0.00009 -0.00044
Eu6 0.00034 -0.00010 0.00006
Eu7 0.00026 0.00026 -0.00007
Eu8 -0.00023 -0.00037 -0.00007
Eu9 -0.00059 0.00069 -0.00047
Eu10 -0.00026 -0.00024 0.00000
Eu11 -0.00028 -0.00003 0.00025
Eu12 0.00092 -0.00022 -0.00023
Eu13 -0.00015 -0.00004 0.00041
Eu14 0.00031 0.00023 -0.00221
Eu15 0.00000 -0.00019 0.00016
Eu16 -0.00083 0.00038 -0.00030
Eu17 -0.00059 -0.00429 -0.00040
Eu18 -0.00025 -0.00006 -0.00014
Eu19 -0.00101 0.00090 -0.00044
Eu20 -0.00010 -0.00020 -0.00111
Eu21 0.00050 0.00024 0.00002
Eu22 0.00075 0.00038 -0.00052
Eu23 -0.00038 0.00099 0.00001
Eu24 0.00025 0.00020 0.00010
Eu25 0.00089 0.00092 -0.00079
Eu26 0.00005 -0.00043 -0.00002
Eu27 -0.00081 -0.00014 -0.00009
Eu28 0.00013 -0.00010 0.00086
Eu29 -0.00119 -0.00619 -0.00194
Eu30 -0.00177 0.00085 0.00070
Yb1 -0.00047 -0.00002 -0.00033
Yb2 -0.00036 -0.00098 0.00021
Yb3 -0.00080 -0.00146 0.00058
Yb4 -0.00049 0.00011 0.00015
Yb5 0.00013 -0.00157 -0.00020
Yb6 0.00020 -0.00040 0.00039
Yb7 0.00047 -0.00035 0.00001
Yb8 0.00004 0.00024 0.00086
Yb9 0.00060 0.00076 0.00010
Yb10 0.00000 -0.00013 -0.00028
Yb11 -0.00030 0.00050 -0.00010
Yb12 -0.00018 0.00017 -0.00006
Yb13 -0.00293 -0.00222 -0.00950
Yb14 -0.00100 0.00048 0.00063
Yb15 0.00091 -0.00052 0.00038
Yb16 0.00335 0.00090 -0.00353
Sm1 -0.00014 0.00003 0.00024
Sm2 0.00070 0.00032 0.00012
Sm3 -0.00054 -0.00052 -0.00096
Sm4 0.00193 0.01048 0.03320
Sm5 0.00412 0.00306 -0.00220
Sm6 -0.00036 -0.00093 0.00005
Sm7 0.00001 0.00073 -0.00096
Sm8 0.00012 0.00026 0.00025

Sm5 moved by 0.01500 0.00002 0.00006; energy -541683.893953
Eu1 0.00015 0.00087 0.00021
Eu2 0.00088 0.00049 0.00007
Eu3 -0.00024 0.00168 0.00062
Eu4 -0.00138 0.00017 0.00053
Eu5 0.00026 0.00049 0.00030
Eu6 -0.00011 -0.00049 0.00037
Eu7 0.00054 -0.00001 -0.00026
Eu8 0.00014 -0.00012 0.00001
Eu9 -0.00093 0.00063 -0.00058
Eu10 -0.00012 -0.00042 -0.00007
Eu11 -0.00014 0.00016 -0.00027
Eu12 0.00045 -0.00033 -0.00026
Eu13 0.00001 -0.00003 0.00006
Eu14 -0.00028 0.00042 -0.00069
Eu15 0.00029 -0.00044 0.00008
Eu16 -0.00031 0.00107 -0.00054
Eu17 -0.00003 -0.00018 -0.00019
Eu18 -0.00027 0.00040 -0.00004
Eu19 -0.00110 0.00070 -0.00116
Eu20 0.00073 0.00031 0.00207
Eu21 0.00223 0.00030 0.00033
Eu22 0.00075 0.00074 -0.00040
Eu23 0.00011 -0.00001 0.00012
Eu24 0.00020 -0.00047 0.00028
Eu25 0.00112 0.00087 -0.00095
Eu26 -0.00005 -0.00043 -0.00027
Eu27 -0.00071 -0.00068 0.00044
Eu28 -0.00023 0.00000 0.00050
Eu29 0.00031 -0.00054 -0.00084
Eu30 0.00048 -0.00021 0.00041
Yb1 0.00075 -0.00038 -0.00020
Yb2 0.00913 -0.00665 0.00114
Yb3 -0.00077 -0.00011 0.00184
Yb4 0.00005 0.00022 0.00013
Yb5 -0.00007 0.00074 -0.00036
Yb6 -0.00015 -0.00028 0.00000
Yb7 0.00015 -0.00001 0.00043
Yb8 0.00047 0.00025 0.00015
Yb9 0.00022 0.00035 -0.00005
Yb10 -0.00013 0.00010 0.00006
Yb11 0.00018 0.00160 -0.00024
Yb12 -0.00038 0.00014 -0.00003
Yb13 -0.00057 -0.00055 0.00029
Yb14 0.00682 0.00458 -0.00559
Yb15 0.00062 -0.00046 0.00063
Yb16 0.00014 -0.00116 0.00016
Sm1 -0.00065 -0.00031 0.00007
Sm2 0.00076 -0.00074 0.00039
Sm3 0.01397 -0.00791 0.00241
Sm4 0.00476 0.00211 -0.00480
Sm5 -0.04019 0.00322 -0.00058
Sm6 0.00065 -0.00079 -0.00036
Sm7 0.00003 0.00059 -0.00051
Sm8 0.00142 0.00044 0.00512

Sm5 moved by -0.01500 -0.00002 -0.00006; energy -541683.894055
Eu1 0.00044 -0.00005 -0.00017
Eu2 -0.00200 -0.00142 -0.00094
Eu3 0.00148 -0.00192 -0.00027
Eu4 0.00213 -0.00029 -0.00078
Eu5 0.00061 -0.00010 0.00026
Eu6 0.00066 0.00116 -0.00028
Eu7 0.00042 -0.00035 -0.00004
Eu8 -0.00042 -0.00019 -0.00024
Eu9 -0.00013 0.00026 0.00042
Eu10 -0.00030 -0.00011 0.00014
Eu11 -0.00022 -0.00031 0.00048
Eu12 0.00086 0.00016 -0.00044
Eu13 -0.00010 0.00010 0.00025
Eu14 -0.00026 0.00058 -0.00031
Eu15 0.00025 -0.00035 0.00022
Eu16 -0.00047 -0.00047 0.00032
Eu17 0.00012 0.00101 -0.00023
Eu18 0.00012 -0.00057 -0.00036
Eu19 -0.00123 0.00044 -0.00044
Eu20 0.00062 -0.00003 -0.00259
Eu21 -0.00137 0.00027 0.00016
Eu22 0.00054 0.00008 -0.00074
Eu23 0.00039 0.00016 -0.00023
Eu24 -0.00045 0.00076 -0.00038
Eu25 0.00055 0.00130 -0.00032
Eu26 0.00051 0.00033 0.00031
Eu27 -0.00063 -0.00037 -0.00029
Eu28 0.00035 -0.00030 0.00066
Eu29 -0.00057 0.00111 0.00087
Eu30 -0.00106 0.00006 -0.00017
Yb1 -0.00088 0.00031 0.00021
Yb2 -0.00945 0.00458 -0.00081
Yb3 -0.00120 -0.00273 -0.00032
Yb4 -0.00059 -0.00014 0.00000
Yb5 -0.00036 -0.00032 0.00037
Yb6 -0.00042 0.00010 -0.00008
Yb7 0.00006 -0.00060 0.00003
Yb8 0.00037 0.00035 0.00018
Yb9 0.00061 0.00027 0.00003
Yb10 -0.00018 -0.00046 -0.00061
Yb11 -0.00127 -0.00146 -0.00008
Yb12 -0.00021 0.00041 0.00010
Yb13 -0.00040 -0.00060 0.00032
Yb14 -0.00799 -0.00313 0.00681
Yb15 0.00071 -0.00022 0.00002
Yb16 0.00077 -0.00012 -0.00068
Sm1 -0.00022 0.00027 -0.00033
Sm2 -0.00078 0.00097 0.00059
Sm3 -0.01436 0.00806 -0.00203
Sm4 -0.00653 -0.00351 0.00471
Sm5 0.04132 -0.00120 0.00003
Sm6 0.00050 -0.00049 0.00125
Sm7 0.00011 -0.00081 0.00009
Sm8 -0.00052 -0.00053 -0.00466

Sm5 moved by 0.00424 0.01439 0.00000; energy -541683.894019
Eu1 0.00098 -0.00016 -0.00010
Eu2 0.00062 0.00050 -0.00016
Eu3 0.00076 0.01067 0.00340
Eu4 -0.00075 -0.00024 -0.00015
Eu5 0.00078 -0.00005 0.00054
Eu6 -0.00051 -0.00146 0.00032
Eu7 0.00050 0.00008 -0.00012
Eu8 -0.00022 -0.00003 -0.00030
Eu9 -0.00060 0.00063 -0.00047
Eu10 -0.00028 -0.00039 -0.00087
Eu11 -0.00004 -0.00027 0.00045
Eu12 0.00043 -0.00004 -0.00039
Eu13 0.00005 -0.00009 0.00028
Eu14 -0.00029 0.00069 -0.00072
Eu15 0.00022 -0.00046 0.00036
Eu16 0.00024 0.00086 -0.00030
Eu17 -0.00040 -0.00053 -0.00010
Eu18 0.00015 -0.00078 -0.00001
Eu19 -0.00093 0.00089 -0.00081
Eu20 0.00096 0.00015 0.00082
Eu21 0.00084 0.00082 0.00000
Eu22 0.00073 0.00045 -0.00052
Eu23 -0.00013 0.00064 0.00034
Eu24 -0.00015 -0.00024 -0.00007
Eu25 0.00091 0.00094 -0.00056
Eu26 -0.00027 -0.00110 -0.00048
Eu27 -0.00119 -0.00024 0.00002
Eu28 0.00042 0.00098 0.00018
Eu29 0.00045 0.00001 -0.00014
Eu30 -0.00022 -0.00024 -0.00019
Yb1 0.00019 0.00000 0.00016
Yb2 -0.00332 -0.00003 -0.00005
Yb3 0.00027 -0.00057 0.00035
Yb4 0.00023 0.00093 0.00031
Yb5 -0.00003 0.00041 -0.00028
Yb6 -0.00023 -0.00057 -0.00036
Yb7 0.00012 -0.00017 0.00039
Yb8 0.00005 0.00047 0.00011
Yb9 0.00003 0.00084 0.00036
Yb10 0.00023 -0.00007 -0.00012
Yb11 0.00151 0.01299 0.00218
Yb12 -0.00047 0.00055 0.00011
Yb13 -0.00058 -0.00066 0.00012
Yb14 0.00482 0.00444 -0.00397
Yb15 0.00071 -0.00035 0.00048
Yb16 -0.00007 -0.00094 0.00007
Sm1 -0.00037 -0.00041 -0.00014
Sm2 0.00045 -0.00058 0.00054
Sm3 -0.00411 0.00017 -0.00044
Sm4 0.00431 0.00122 -0.00402
Sm5 -0.00870 -0.03046 0.00049
Sm6 0.00084 -0.00012 0.00038
Sm7 0.00078 0.00096 -0.00081
Sm8 0.00018 -0.00009 0.00389

Sm5 moved by -0.00424 -0.01439 0.00000; energy -541683.894116
Eu1 -0.00039 0.00099 0.00015
Eu2 -0.00171 -0.00132 -0.00071
Eu3 0.00042 -0.01129 -0.00315
Eu4 0.00151 0.00012 -0.00012
Eu5 0.00009 0.00044 0.00004
Eu6 0.00107 0.00215 -0.00023
Eu7 0.00045 -0.00045 -0.00019
Eu8 -0.00007 -0.00030 0.00009
Eu9 -0.00049 0.00026 0.00032
Eu10 -0.00016 -0.00014 0.00093
Eu11 -0.00030 0.00011 -0.00023
Eu12 0.00090 -0.00014 -0.00033
Eu13 -0.00014 0.00015 0.00003
Eu14 -0.00026 0.00033 -0.00029
Eu15 0.00031 -0.00032 -0.00005
Eu16 -0.00099 -0.00027 0.00008
Eu17 0.00050 0.00135 -0.00032
Eu18 -0.00028 0.00063 -0.00037
Eu19 -0.00141 0.00025 -0.00079
Eu20 0.00039 0.00016 -0.00138
Eu21 -0.00001 -0.00029 0.00049
Eu22 0.00057 0.00037 -0.00063
Eu23 0.00060 -0.00055 -0.00041
Eu24 -0.00009 0.00049 -0.00005
Eu25 0.00078 0.00123 -0.00071
Eu26 0.00071 0.00099 0.00049
Eu27 -0.00015 -0.00080 0.00013
Eu28 -0.00029 -0.00129 0.00098
Eu29 -0.00064 0.00051 0.00012
Eu30 -0.00037 0.00010 0.00042
Yb1 -0.00030 -0.00007 -0.00013
Yb2 0.00271 -0.00182 0.00035
Yb3 -0.00228 -0.00229 0.00119
Yb4 -0.00077 -0.00086 -0.00018
Yb5 -0.00040 0.00003 0.00029
Yb6 -0.00032 0.00038 0.00028
Yb7 0.00009 -0.00043 0.00007
Yb8 0.00079 0.00013 0.00022
Yb9 0.00078 -0.00020 -0.00038
Yb10 -0.00053 -0.00029 -0.00043
Yb11 -0.00252 -0.01240 -0.00240
Yb12 -0.00013 -0.00002 -0.00002
Yb13 -0.00039 -0.00048 0.00048
Yb14 -0.00604 -0.00305 0.00530
Yb15 0.00061 -0.00033 0.00017
Yb16 0.00096 -0.00036 -0.00058
Sm1 -0.00049 0.00034 -0.00011
Sm2 -0.00054 0.00085 0.00035
Sm3 0.00395 -0.00023 0.00083
Sm4 -0.00609 -0.00268 0.00388
Sm5 0.00999 0.03258 -0.00094
Sm6 0.00031 -0.00113 0.00049
Sm7 -0.00064 -0.00116 0.00039
Sm8 0.00063 -0.00002 -0.00344

Sm5 moved by 0.00122 0.00362 0.01451; energy -541683.894046
Eu1 0.00066 0.00040 0.00009
Eu2 0.00077 0.00018 -0.00096
Eu3 0.00062 0.00473 0.00050
Eu4 0.00065 -0.00051 -0.00015
Eu5 -0.00020 -0.00012 -0.00020
Eu6 0.00027 -0.00016 0.00001
Eu7 0.00055 -0.00005 -0.00035
Eu8 -0.00003 -0.00011 0.00019
Eu9 -0.00060 0.00002 -0.00026
Eu10 -0.00003 -0.00035 -0.00023
Eu11 -0.00052 0.00006 -0.00054
Eu12 0.00112 0.00001 -0.00066
Eu13 -0.00014 0.00017 0.00029
Eu14 -0.00081 0.00056 -0.00041
Eu15 0.00004 -0.00024 0.00004
Eu16 -0.00042 0.00035 0.00040
Eu17 0.00001 0.00008 -0.00005
Eu18 0.00026 -0.00023 -0.00020
Eu19 -0.00164 0.00060 -0.00084
Eu20 0.00388 0.00128 0.00838
Eu21 0.00121 0.00094 0.00103
Eu22 0.00125 0.00076 -0.00057
Eu23 0.00023 0.00007 0.00069
Eu24 0.00002 0.00022 0.00017
Eu25 0.00018 0.00086 -0.00023
Eu26 -0.00031 -0.00096 -0.00100
Eu27 -0.00072 -0.00061 0.00050
Eu28 0.00017 0.00016 0.00035
Eu29 -0.00029 0.00073 0.00027
Eu30 -0.00052 0.00000 0.00034
Yb1 -0.00005 0.00040 -0.00015
Yb2 0.00073 -0.00155 0.00007
Yb3 -0.00011 -0.00225 0.00011
Yb4 -0.00019 0.00033 0.00002
Yb5 -0.00024 0.00011 0.00016
Yb6 -0.00010 -0.00053 0.00016
Yb7 0.00012 -0.00041 0.00049
Yb8 0.00048 -0.00001 0.00053
Yb9 0.00023 0.00071 0.00029
Yb10 -0.00008 -0.00026 -0.00075
Yb11 0.00035 0.00592 0.00162
Yb12 -0.00009 0.00037 -0.00001
Yb13 -0.00035 -0.00066 0.00031
Yb14 -0.00544 -0.00208 0.00476
Yb15 0.00135 -0.00024 0.00071
Yb16 0.00073 -0.00032 -0.00010
Sm1 -0.00054 0.00022 -0.00027
Sm2 -0.00075 -0.00123 0.00074
Sm3 0.00125 -0.00118 -0.00049
Sm4 -0.00473 -0.00293 0.00193
Sm5 -0.00229 -0.00609 -0.02974
Sm6 0.00013 0.00018 0.00040
Sm7 0.00028 -0.00024 0.00005
Sm8 0.00356 0.00284 0.01252

Sm5 moved by -0.00122 -0.00362 -0.01451; energy -541683.894120
Eu1 -0.00007 0.00043 -0.00006
Eu2 -0.00181 -0.00104 0.00012
Eu3 0.00061 -0.00501 -0.00018
Eu4 0.00012 0.00036 -0.00011
Eu5 0.00107 0.00051 0.00075
Eu6 0.00031 0.00084 0.00009
Eu7 0.00040 -0.00034 0.00005
Eu8 -0.00025 -0.00020 -0.00040
Eu9 -0.00046 0.00087 0.00011
Eu10 -0.00040 -0.00016 0.00028
Eu11 0.00016 -0.00019 0.00074
Eu12 0.00021 -0.00020 -0.00005
Eu13 0.00008 -0.00010 0.00004
Eu14 0.00025 0.00045 -0.00059
Eu15 0.00049 -0.00055 0.00029
Eu16 -0.00037 0.00024 -0.00062
Eu17 0.00007 0.00074 -0.00037
Eu18 -0.00040 0.00009 -0.00020
Eu19 -0.00070 0.00056 -0.00075
Eu20 -0.00242 -0.00096 -0.00859
Eu21 -0.00046 -0.00043 -0.00061
Eu22 0.00005 0.00006 -0.00055
Eu23 0.00028 0.00006 -0.00076
Eu24 -0.00026 0.00005 -0.00029
Eu25 0.00150 0.00131 -0.00105
Eu26 0.00074 0.00084 0.00101
Eu27 -0.00062 -0.00043 -0.00036
Eu28 -0.00005 -0.00047 0.00081
Eu29 -0.00001 -0.00014 -0.00020
Eu30 -0.00012 -0.00012 -0.00011
Yb1 -0.00007 -0.00047 0.00015
Yb2 -0.00137 -0.00031 0.00021
Yb3 -0.00183 -0.00067 0.00135
Yb4 -0.00035 -0.00024 0.00011
Yb5 -0.00019 0.00032 -0.00015
Yb6 -0.00047 0.00035 -0.00024
Yb7 0.00010 -0.00020 -0.00003
Yb8 0.00035 0.00061 -0.00021
Yb9 0.00061 -0.00008 -0.00031
Yb10 -0.00023 -0.00012 0.00022
Yb11 -0.00140 -0.00569 -0.00193
Yb12 -0.00051 0.00017 0.00009
Yb13 -0.00060 -0.00048 0.00028
Yb14 0.00421 0.00348 -0.00338
Yb15 -0.00003 -0.00044 -0.00006
Yb16 0.00018 -0.00097 -0.00039
Sm1 -0.00033 -0.00026 0.00000
Sm2 0.00070 0.00153 0.00020
Sm3 -0.00132 0.00113 0.00089
Sm4 0.00300 0.00151 -0.00212
Sm5 0.00355 0.00817 0.02930
Sm6 0.00098 -0.00146 0.00047
Sm7 -0.00015 0.00003 -0.00047
Sm8 -0.00281 -0.00303 -0.01241

Sm6 moved by 0.01500 0.00002 0.00006; energy -541683.893999
Eu1 0.00016 0.00024 0.00018
Eu2 -0.00023 -0.00054 -0.00090
Eu3 0.00059 -0.00017 0.00006
Eu4 0.00017 0.00021 0.00011
Eu5 0.00046 0.00009 0.00005
Eu6 0.00040 0.00077 -0.00035
Eu7 0.00003 -0.00065 0.00012
Eu8 -0.00034 0.00057 -0.00018
Eu9 0.00010 0.00012 -0.00044
Eu10 -0.00005 -0.00044 0.00010
Eu11 0.00026 0.00014 0.00054
Eu12 0.00077 0.00026 -0.00050
Eu13 -0.00075 0.00060 0.00060
Eu14 -0.00071 0.00016 0.00028
Eu15 0.00012 -0.00031 0.00048
Eu16 -0.00041 0.00020 -0.00054
Eu17 0.00014 0.00049 -0.00022
Eu18 -0.00013 -0.00017 -0.00018
Eu19 0.00907 -0.00442 0.00087
Eu20 0.00157 0.00029 0.00257
Eu21 0.00026 0.00034 0.00051
Eu22 0.00547 0.00390 -0.00618
Eu23 0.00037 -0.00009 -0.00019
Eu24 -0.00019 -0.00004 -0.00022
Eu25 0.00236 0.00123 -0.00026
Eu26 0.00085 0.00030 -0.00036
Eu27 -0.00116 -0.00050 0.00022
Eu28 -0.00020 -0.00056 0.00081
Eu29 -0.00051 0.00013 -0.00059
Eu30 -0.00033 -0.00022 -0.00019
Yb1 -0.00079 -0.00003 -0.00044
Yb2 -0.00037 -0.00104 -0.00007
Yb3 0.00105 -0.00083 0.00533
Yb4 -0.00015 0.00012 0.00005
Yb5 -0.00013 0.00041 -0.00014
Yb6 0.00057 0.00122 0.00034
Yb7 0.00989 -0.00473 0.00139
Yb8 0.00040 0.00091 0.00017
Yb9 0.00054 0.00003 0.00022
Yb10 0.00027 0.00097 0.00022
Yb11 -0.00060 0.00009 -0.00002
Yb12 0.00087 0.00017 0.00054
Yb13 -0.00154 -0.00166 -0.00030
Yb14 -0.00109 0.00043 0.00033
Yb15 0.00096 -0.00025 0.00039
Yb16 0.00105 -0.00093 -0.00044
Sm1 0.00756 0.00539 -0.00631
Sm2 -0.00054 -0.00050 0.00038
Sm3 0.00013 -0.00015 0.00033
Sm4 -0.00094 -0.00041 0.00080
Sm5 0.00069 0.00128 -0.00074
Sm6 -0.03792 -0.00125 0.00120
Sm7 0.00006 -0.00002 -0.00048
Sm8 0.00179 -0.00123 0.00109

Sm6 moved by -0.01500 -0.00002 -0.00006; energy -541683.894040
Eu1 0.00043 0.00056 -0.00015
Eu2 -0.00079 -0.00033 0.00007
Eu3 0.00065 -0.00010 0.00023
Eu4 0.00058 -0.00033 -0.00036
Eu5 0.00041 0.00028 0.00051
Eu6 0.00017 -0.00008 0.00044
Eu7 0.00092 0.00027 -0.00042
Eu8 0.00006 -0.00087 -0.00003
Eu9 -0.00119 0.00079 0.00026
Eu10 -0.00038 -0.00007 -0.00003
Eu11 -0.00063 -0.00024 -0.00031
Eu12 0.00056 -0.00044 -0.00021
Eu13 0.00066 -0.00053 -0.00028
Eu14 0.00013 0.00085 -0.00127
Eu15 0.00041 -0.00046 -0.00016
Eu16 -0.00035 0.00042 0.00032
Eu17 -0.00006 0.00031 -0.00021
Eu18 -0.00001 0.00002 -0.00022
Eu19 -0.01161 0.00570 -0.00252
Eu20 -0.00018 0.00000 -0.00303
Eu21 0.00048 0.00017 -0.00005
Eu22 -0.00408 -0.00305 0.00497
Eu23 0.00014 0.00019 0.00013
Eu24 -0.00008 0.00031 0.00011
Eu25 -0.00060 0.00099 -0.00101
Eu26 -0.00039 -0.00042 0.00041
Eu27 -0.00017 -0.00057 -0.00007
Eu28 0.00032 0.00026 0.00035
Eu29 0.00028 0.00041 0.00060
Eu30 -0.00027 0.00008 0.00042
Yb1 0.00064 -0.00004 0.00043
Yb2 -0.00021 -0.00087 0.00038
Yb3 -0.00307 -0.00200 -0.00383
Yb4 -0.00038 -0.00003 0.00008
Yb5 -0.00030 0.00004 0.00015
Yb6 -0.00112 -0.00134 -0.00040
Yb7 -0.00937 0.00397 -0.00091
Yb8 0.00043 -0.00031 0.00015
Yb9 0.00028 0.00059 -0.00024
Yb10 -0.00059 -0.00138 -0.00078
Yb11 -0.00046 0.00013 -0.00029
Yb12 -0.00146 0.00040 -0.00048
Yb13 0.00048 0.00046 0.00088
Yb14 -0.00017 0.00095 0.00103
Yb15 0.00039 -0.00042 0.00025
Yb16 -0.00015 -0.00036 -0.00006
Sm1 -0.00855 -0.00552 0.00615
Sm2 0.00050 0.00076 0.00055
Sm3 -0.00031 0.00012 0.00006
Sm4 -0.00077 -0.00095 -0.00100
Sm5 0.00055 0.00075 0.00027
Sm6 0.03906 -0.00004 -0.00031
Sm7 0.00007 -0.00018 0.00005
Sm8 -0.00096 0.00111 -0.00065

Sm6 moved by 0.00424 0.01439 0.00000; energy -541683.894045
Eu1 0.00003 0.00017 -0.00015
Eu2 -0.00072 -0.00035 -0.00055
Eu3 0.00031 -0.00027 0.00014
Eu4 0.00061 0.00006 -0.00012
Eu5 0.00075 0.00022 0.00038
Eu6 0.00037 0.00106 -0.00033
Eu7 0.00028 -0.00141 -0.00014
Eu8 0.00010 -0.00005 -0.00011
Eu9 -0.00089 0.00080 -0.00012
Eu10 -0.00025 -0.00002 0.00007
Eu11 0.00018 0.00061 -0.00009
Eu12 0.00100 0.00079 -0.00086
Eu13 0.00039 -0.00066 0.00022
Eu14 -0.00058 0.00019 -0.00055
Eu15 0.00004 -0.00039 0.00015
Eu16 -0.00027 -0.00012 -0.00013
Eu17 0.00013 0.00043 -0.00019
Eu18 -0.00008 -0.00017 0.00011
Eu19 -0.00401 0.00120 -0.00145
Eu20 0.00123 -0.00006 0.00161
Eu21 0.00036 0.00026 0.00031
Eu22 0.00552 0.00211 -0.00589
Eu23 0.00006 -0.00057 -0.00018
Eu24 -0.00028 0.00046 0.00030
Eu25 0.00196 0.00252 0.00022
Eu26 0.00041 0.00093 0.00036
Eu27 -0.00047 -0.00133 0.00013
Eu28 -0.00030 0.00004 0.00077
Eu29 -0.00036 0.00019 -0.00011
Eu30 -0.00002 -0.00042 0.00001
Yb1 -0.00024 -0.00009 -0.00006
Yb2 -0.00037 -0.00088 0.00013
Yb3 0.00009 -0.00061 0.00365
Yb4 -0.00017 0.00014 -0.00002
Yb5 0.00035 0.00116 0.00019
Yb6 0.00141 0.01142 0.00158
Yb7 -0.00189 0.00129 0.00048
Yb8 0.00086 0.00057 0.00021
Yb9 0.00008 0.00036 0.00005
Yb10 0.00094 0.00899 0.00128
Yb11 -0.00055 -0.00025 -0.00012
Yb12 -0.00003 0.00205 -0.00044
Yb13 -0.00193 -0.00067 -0.00008
Yb14 -0.00082 0.00020 0.00030
Yb15 0.00074 -0.00035 0.00024
Yb16 0.00038 -0.00066 -0.00024
Sm1 0.00695 0.00404 -0.00563
Sm2 -0.00098 0.00098 0.00104
Sm3 -0.00033 0.00048 0.00006
Sm4 -0.00059 -0.00074 0.00046
Sm5 0.00050 0.00163 0.00031
Sm6 -0.01083 -0.03485 0.00233
Sm7 -0.00002 -0.00028 -0.00003
Sm8 0.00085 -0.00022 0.00049

Sm6 moved by -0.00424 -0.01439 0.00000; energy -541683.894031
Eu1 0.00057 0.00063 0.00018
Eu2 -0.00031 -0.00050 -0.00030
Eu3 0.00091 0.00000 0.00017
Eu4 0.00015 -0.00020 -0.00014
Eu5 0.00011 0.00015 0.00016
Eu6 0.00018 -0.00035 0.00042
Eu7 0.00065 0.00104 -0.00015
Eu8 -0.00038 -0.00025 -0.00010
Eu9 -0.00020 0.00011 -0.00003
Eu10 -0.00018 -0.00050 0.00001
Eu11 -0.00057 -0.00074 0.00033
Eu12 0.00032 -0.00097 0.00011
Eu13 -0.00048 0.00073 0.00011
Eu14 0.00003 0.00082 -0.00046
Eu15 0.00050 -0.00039 0.00016
Eu16 -0.00045 0.00074 -0.00007
Eu17 -0.00004 0.00038 -0.00025
Eu18 -0.00006 0.00002 -0.00051
Eu19 0.00172 -0.00009 -0.00014
Eu20 0.00015 0.00033 -0.00207
Eu21 0.00038 0.00024 0.00015
Eu22 -0.00417 -0.00127 0.00472
Eu23 0.00044 0.00069 0.00013
Eu24 0.00002 -0.00019 -0.00041
Eu25 -0.00024 -0.00031 -0.00150
Eu26 0.00007 -0.00103 -0.00033
Eu27 -0.00085 0.00026 0.00003
Eu28 0.00042 -0.00035 0.00041
Eu29 0.00013 0.00035 0.00011
Eu30 -0.00058 0.00028 0.00022
Yb1 0.00013 0.00002 0.00008
Yb2 -0.00020 -0.00102 0.00017
Yb3 -0.00211 -0.00223 -0.00216
Yb4 -0.00037 -0.00005 0.00014
Yb5 -0.00078 -0.00071 -0.00019
Yb6 -0.00205 -0.01196 -0.00174
Yb7 0.00208 -0.00187 -0.00003
Yb8 -0.00001 0.00002 0.00011
Yb9 0.00074 0.00026 -0.00008
Yb10 -0.00121 -0.00900 -0.00175
Yb11 -0.00051 0.00047 -0.00019
Yb12 -0.00055 -0.00160 0.00061
Yb13 0.00091 -0.00050 0.00066
Yb14 -0.00043 0.00117 0.00105
Yb15 0.00057 -0.00033 0.00040
Yb16 0.00052 -0.00062 -0.00026
Sm1 -0.00792 -0.00414 0.00546
Sm2 0.00092 -0.00071 -0.00009
Sm3 0.00013 -0.00051 0.00031
Sm4 -0.00113 -0.00061 -0.00066
Sm5 0.00075 0.00039 -0.00079
Sm6 0.01199 0.03369 -0.00152
Sm7 0.00019 0.00006 -0.00040
Sm8 -0.00001 0.00005 -0.00012

Sm6 moved by 0.00122 0.00362 0.01451; energy -541683.894012
Eu1 0.00040 -0.00004 0.00008
Eu2 -0.00094 -0.00048 -0.00026
Eu3 0.00105 0.00000 -0.00121
Eu4 0.00066 -0.00003 -0.00013
Eu5 0.00034 0.00003 0.00013
Eu6 0.00042 -0.00004 0.00022
Eu7 0.00058 -0.00063 -0.00041
Eu8 -0.00023 -0.00021 0.00018
Eu9 -0.00085 0.00062 -0.00020
Eu10 -0.00008 -0.00048 -0.00006
Eu11 -0.00020 0.00068 0.00065
Eu12 0.00105 0.00047 -0.00028
Eu13 0.00014 -0.00034 0.00015
Eu14 -0.00011 0.00062 -0.00065
Eu15 0.00020 -0.00038 0.00018
Eu16 -0.00070 0.00040 -0.00009
Eu17 -0.00007 0.00047 -0.00023
Eu18 -0.00019 0.00019 -0.00014
Eu19 -0.00001 -0.00030 -0.00101
Eu20 0.00397 0.00107 0.00813
Eu21 0.00069 -0.00025 0.00011
Eu22 -0.00326 -0.00205 0.00154
Eu23 0.00020 -0.00011 -0.00081
Eu24 -0.00028 0.00039 0.00012
Eu25 0.00070 0.00107 0.00054
Eu26 0.00046 -0.00027 0.00067
Eu27 -0.00073 -0.00072 0.00026
Eu28 0.00026 -0.00007 0.00069
Eu29 -0.00054 0.00055 -0.00025
Eu30 -0.00052 -0.00005 0.00000
Yb1 -0.00053 0.00020 -0.00029
Yb2 -0.00069 -0.00082 -0.00030
Yb3 0.00402 0.00114 0.01659
Yb4 -0.00038 0.00013 0.00005
Yb5 -0.00005 0.00047 -0.00002
Yb6 0.00076 0.00560 0.00125
Yb7 0.00057 -0.00020 0.00101
Yb8 0.00042 0.00038 0.00019
Yb9 0.00039 0.00042 0.00000
Yb10 0.00045 0.00327 0.00109
Yb11 -0.00038 -0.00023 0.00002
Yb12 0.00024 -0.00012 0.00168
Yb13 -0.00197 -0.00099 -0.00004
Yb14 -0.00093 0.00039 0.00022
Yb15 0.00084 -0.00041 0.00028
Yb16 0.00033 -0.00061 -0.00014
Sm1 -0.00475 -0.00280 0.00327
Sm2 -0.00036 0.00112 0.00044
Sm3 -0.00023 0.00035 0.00073
Sm4 -0.00002 -0.00062 0.00035
Sm5 -0.00019 0.00136 -0.00011
Sm6 -0.00184 -0.00761 -0.03646
Sm7 0.00013 -0.00063 0.00021
Sm8 0.00170 0.00003 0.00207

Sm6 moved by -0.00122 -0.00362 -0.01451; energy -541683.894046
Eu1 0.00019 0.00085 -0.00004
Eu2 -0.00008 -0.00038 -0.00059
Eu3 0.00020 -0.00028 0.00151
Eu4 0.00009 -0.00010 -0.00012
Eu5 0.00052 0.00036 0.00042
Eu6 0.00014 0.00074 -0.00014
Eu7 0.00037 0.00026 0.00011
Eu8 -0.00006 -0.00009 -0.00039
Eu9 -0.00023 0.00028 0.00004
Eu10 -0.00036 -0.00004 0.00013
Eu11 -0.00016 -0.00082 -0.00049
Eu12 0.00029 -0.00065 -0.00043
Eu13 -0.00021 0.00040 0.00017
Eu14 -0.00044 0.00039 -0.00036
Eu15 0.00034 -0.00040 0.00013
Eu16 -0.00007 0.00021 -0.00013
Eu17 0.00016 0.00034 -0.00020
Eu18 0.00005 -0.00034 -0.00027
Eu19 -0.00227 0.00142 -0.00057
Eu20 -0.00266 -0.00082 -0.00882
Eu21 0.00007 0.00078 0.00033
Eu22 0.00458 0.00288 -0.00268
Eu23 0.00031 0.00022 0.00077
Eu24 0.00002 -0.00013 -0.00023
Eu25 0.00097 0.00109 -0.00183
Eu26 -0.00001 0.00016 -0.00064
Eu27 -0.00060 -0.00033 -0.00012
Eu28 -0.00014 -0.00024 0.00048
Eu29 0.00033 -0.00002 0.00024
Eu30 -0.00007 -0.00008 0.00023
Yb1 0.00038 -0.00026 0.00029
Yb2 0.00012 -0.00109 0.00057
Yb3 -0.00587 -0.00391 -0.01464
Yb4 -0.00016 -0.00004 0.00007
Yb5 -0.00038 -0.00003 0.00003
Yb6 -0.00132 -0.00581 -0.00131
Yb7 -0.00040 -0.00039 -0.00055
Yb8 0.00042 0.00022 0.00014
Yb9 0.00043 0.00022 -0.00002
Yb10 -0.00074 -0.00361 -0.00163
Yb11 -0.00069 0.00044 -0.00033
Yb12 -0.00083 0.00063 -0.00158
Yb13 0.00098 -0.00018 0.00063
Yb14 -0.00031 0.00097 0.00113
Yb15 0.00048 -0.00027 0.00037
Yb16 0.00057 -0.00068 -0.00037
Sm1 0.00390 0.00275 -0.00360
Sm2 0.00030 -0.00086 0.00049
Sm3 0.00004 -0.00038 -0.00034
Sm4 -0.00170 -0.00073 -0.00055
Sm5 0.00143 0.00068 -0.00035
Sm6 0.00290 0.00627 0.03722
Sm7 0.00001 0.00042 -0.00062
Sm8 -0.00094 -0.00008 -0.00156

Sm7 moved by 0.01500 0.00002 0.00006; energy -541683.894109
Eu1 0.00033 0.00078 0.00048
Eu2 -0.00061 -0.00030 -0.00046
Eu3 0.00074 -0.00040 -0.00011
Eu4 0.00039 -0.00047 0.00004
Eu5 0.00048 0.00036 0.00044
Eu6 0.00112 0.00064 0.00397
Eu7 0.00231 -0.00077 -0.00131
Eu8 -0.00006 -0.00052 -0.00074
Eu9 -0.00028 0.00090 0.00006
Eu10 -0.00128 0.00000 0.00047
Eu11 -0.00048 -0.00013 0.00016
Eu12 0.00896 -0.00481 0.00124
Eu13 -0.00021 0.00045 0.00054
Eu14 -0.00017 0.00048 -0.00037
Eu15 0.00045 -0.00032 0.00048
Eu16 -0.00058 0.00038 -0.00039
Eu17 -0.00004 0.00049 -0.00027
Eu18 0.00006 -0.00026 -0.00054
Eu19 -0.00117 0.00066 -0.00071
Eu20 0.00077 0.00041 -0.00025
Eu21 0.00032 0.00018 0.00039
Eu22 0.00075 0.00022 -0.00071
Eu23 0.00008 -0.00003 0.00013
Eu24 -0.00001 -0.00001 -0.00019
Eu25 0.00042 0.00138 -0.00054
Eu26 -0.00006 -0.00032 -0.00027
Eu27 0.00193 0.00041 0.00081
Eu28 0.00142 -0.00146 -0.00008
Eu29 0.00022 0.00020 -0.00009
Eu30 -0.00022 -0.00007 -0.00012
Yb1 0.00043 -0.00048 -0.00033
Yb2 -0.00026 -0.00102 0.00006
Yb3 -0.00100 -0.00120 0.00063
Yb4 -0.00032 -0.00007 -0.00020
Yb5 0.00153 0.00056 0.00326
Yb6 0.00599 0.00321 -0.00479
Yb7 0.00032 0.00016 -0.00003
Yb8 0.01109 -0.00533 0.00187
Yb9 0.00035 0.00033 0.00058
Yb10 0.00024 0.00062 0.00009
Yb11 -0.00043 0.00007 0.00000
Yb12 -0.00239 -0.00129 -0.00079
Yb13 0.00068 -0.00013 -0.00013
Yb14 0.00004 0.00142 0.00020
Yb15 0.00022 0.00010 0.00034
Yb16 0.00002 -0.00048 -0.00071
Sm1 -0.00056 0.00137 0.00083
Sm2 0.00463 0.00270 -0.00340
Sm3 -0.00083 -0.00082 0.00080
Sm4 -0.00135 -0.00103 0.00011
Sm5 0.00059 0.00175 -0.00021
Sm6 0.00057 -0.00077 0.00053
Sm7 -0.03567 0.00246 -0.00081
Sm8 0.00044 -0.00028 0.00003

Sm7 moved by -0.01500 -0.00002 -0.00006; energy -541683.893972
Eu1 0.00026 0.00002 -0.00044
Eu2 -0.00043 -0.00056 -0.00038
Eu3 0.00050 0.00013 0.00041
Eu4 0.00039 0.00034 -0.00029
Eu5 0.00038 0.00001 0.00009
Eu6 -0.00054 0.00003 -0.00386
Eu7 -0.00134 0.00037 0.00100
Eu8 -0.00019 0.00019 0.00055
Eu9 -0.00081 0.00000 -0.00023
Eu10 0.00091 -0.00052 -0.00038
Eu11 0.00012 0.00001 0.00005
Eu12 -0.00744 0.00452 -0.00190
Eu13 0.00012 -0.00038 -0.00021
Eu14 -0.00037 0.00052 -0.00062
Eu15 0.00007 -0.00045 -0.00016
Eu16 -0.00017 0.00023 0.00018
Eu17 0.00012 0.00033 -0.00017
Eu18 -0.00021 0.00011 0.00014
Eu19 -0.00117 0.00049 -0.00089
Eu20 0.00060 -0.00013 -0.00022
Eu21 0.00043 0.00034 0.00007
Eu22 0.00055 0.00063 -0.00042
Eu23 0.00044 0.00012 -0.00020
Eu24 -0.00024 0.00028 0.00009
Eu25 0.00125 0.00081 -0.00075
Eu26 0.00053 0.00019 0.00028
Eu27 -0.00329 -0.00150 -0.00069
Eu28 -0.00128 0.00116 0.00125
Eu29 -0.00045 0.00035 0.00011
Eu30 -0.00038 -0.00006 0.00036
Yb1 -0.00055 0.00040 0.00035
Yb2 -0.00031 -0.00088 0.00023
Yb3 -0.00102 -0.00161 0.00090
Yb4 -0.00022 0.00017 0.00034
Yb5 -0.00195 -0.00010 -0.00325
Yb6 -0.00644 -0.00329 0.00460
Yb7 -0.00010 -0.00075 0.00047
Yb8 -0.01049 0.00613 -0.00163
Yb9 0.00047 0.00029 -0.00062
Yb10 -0.00055 -0.00092 -0.00060
Yb11 -0.00063 0.00016 -0.00031
Yb12 0.00185 0.00185 0.00088
Yb13 -0.00165 -0.00104 0.00076
Yb14 -0.00128 -0.00005 0.00116
Yb15 0.00112 -0.00079 0.00030
Yb16 0.00088 -0.00081 0.00022
Sm1 -0.00038 -0.00147 -0.00114
Sm2 -0.00474 -0.00253 0.00433
Sm3 0.00066 0.00077 -0.00041
Sm4 -0.00038 -0.00032 -0.00030
Sm5 0.00067 0.00026 -0.00028
Sm6 0.00057 -0.00056 0.00035
Sm7 0.03564 -0.00273 0.00048
Sm8 0.00040 0.00017 0.00041

Sm7 moved by 0.00424 0.01439 0.00000; energy -541683.894090
Eu1 0.00036 0.00056 0.00036
Eu2 -0.00079 0.00006 -0.00018
Eu3 0.00048 -0.00054 0.00039
Eu4 0.00008 0.00007 -0.00010
Eu5 0.00058 0.00046 0.00027
Eu6 0.00144 0.00004 0.00260
Eu7 0.00085 0.00082 0.00004
Eu8 -0.00052 -0.00027 -0.00052
Eu9 0.00003 0.00089 0.00003
Eu10 -0.00016 -0.00063 0.00006
Eu11 -0.00035 -0.00006 0.00022
Eu12 -0.00135 0.00004 -0.00030
Eu13 -0.00012 0.00024 0.00017
Eu14 -0.00048 0.00068 -0.00077
Eu15 0.00029 -0.00047 0.00035
Eu16 -0.00040 0.00047 -0.00036
Eu17 0.00004 0.00057 -0.00015
Eu18 0.00003 -0.00018 -0.00040
Eu19 -0.00056 0.00171 -0.00077
Eu20 0.00073 0.00047 -0.00052
Eu21 0.00037 0.00003 -0.00017
Eu22 0.00063 0.00069 -0.00061
Eu23 -0.00001 0.00004 0.00035
Eu24 0.00000 -0.00025 -0.00030
Eu25 0.00122 0.00018 -0.00054
Eu26 -0.00042 -0.00096 -0.00062
Eu27 0.00098 0.00172 0.00073
Eu28 -0.00114 0.00075 0.00214
Eu29 0.00006 0.00024 0.00012
Eu30 -0.00016 -0.00005 0.00027
Yb1 -0.00021 0.00002 0.00000
Yb2 -0.00028 -0.00106 0.00025
Yb3 -0.00054 -0.00012 0.00039
Yb4 -0.00026 0.00008 0.00005
Yb5 0.00073 0.00139 0.00235
Yb6 0.00501 0.00288 -0.00448
Yb7 0.00059 -0.00015 0.00022
Yb8 -0.00220 0.00211 -0.00034
Yb9 0.00049 0.00030 0.00035
Yb10 0.00092 0.00955 0.00129
Yb11 -0.00034 0.00015 0.00004
Yb12 -0.00192 -0.00033 -0.00066
Yb13 0.00019 -0.00067 0.00064
Yb14 0.00009 -0.00031 0.00258
Yb15 0.00037 -0.00077 0.00025
Yb16 0.00035 -0.00072 -0.00036
Sm1 0.00011 0.01119 0.00259
Sm2 0.00340 0.00221 -0.00382
Sm3 -0.00114 -0.00037 0.00070
Sm4 -0.00112 -0.00120 -0.00078
Sm5 0.00130 0.00208 -0.00062
Sm6 0.00062 -0.00086 -0.00001
Sm7 -0.00745 -0.03166 -0.00278
Sm8 -0.00050 -0.00110 0.00037

Sm7 moved by -0.00424 -0.01439 0.00000; energy -541683.894039
Eu1 0.00022 0.00025 -0.00033
Eu2 -0.00025 -0.00090 -0.00065
Eu3 0.00075 0.00025 -0.00008
Eu4 0.00070 -0.00020 -0.00015
Eu5 0.00029 -0.00007 0.00027
Eu6 -0.00090 0.00066 -0.00250
Eu7 0.00008 -0.00118 -0.00033
Eu8 0.00026 -0.00006 0.00030
Eu9 -0.00112 0.00001 -0.00018
Eu10 -0.00026 0.00012 0.00002
Eu11 -0.00002 -0.00006 -0.00002
Eu12 0.00265 -0.00024 -0.00043
Eu13 0.00002 -0.00016 0.00015
Eu14 -0.00007 0.00033 -0.00024
Eu15 0.00024 -0.00033 -0.00003
Eu16 -0.00036 0.00014 0.00016
Eu17 0.00005 0.00024 -0.00028
Eu18 -0.00017 0.00004 0.00000
Eu19 -0.00179 -0.00057 -0.00083
Eu20 0.00063 -0.00018 0.00004
Eu21 0.00038 0.00048 0.00063
Eu22 0.00069 0.00014 -0.00055
Eu23 0.00051 0.00005 -0.00042
Eu24 -0.00025 0.00053 0.00019
Eu25 0.00045 0.00203 -0.00073
Eu26 0.00089 0.00087 0.00065
Eu27 -0.00233 -0.00279 -0.00058
Eu28 0.00127 -0.00110 -0.00099
Eu29 -0.00029 0.00032 -0.00011
Eu30 -0.00043 -0.00008 -0.00003
Yb1 0.00008 -0.00009 0.00001
Yb2 -0.00029 -0.00084 0.00004
Yb3 -0.00146 -0.00272 0.00113
Yb4 -0.00029 0.00002 0.00008
Yb5 -0.00114 -0.00093 -0.00232
Yb6 -0.00548 -0.00303 0.00432
Yb7 -0.00038 -0.00045 0.00024
Yb8 0.00304 -0.00153 0.00065
Yb9 0.00033 0.00033 -0.00037
Yb10 -0.00123 -0.01027 -0.00189
Yb11 -0.00072 0.00006 -0.00033
Yb12 0.00136 0.00090 0.00076
Yb13 -0.00118 -0.00042 -0.00009
Yb14 -0.00133 0.00165 -0.00119
Yb15 0.00097 0.00007 0.00040
Yb16 0.00053 -0.00055 -0.00016
Sm1 -0.00092 -0.01087 -0.00279
Sm2 -0.00352 -0.00201 0.00476
Sm3 0.00096 0.00033 -0.00032
Sm4 -0.00060 -0.00019 0.00057
Sm5 -0.00003 -0.00005 0.00017
Sm6 0.00048 -0.00043 0.00091
Sm7 0.00759 0.03146 0.00243
Sm8 0.00130 0.00096 0.00003

Sm7 moved by 0.00122 0.00362 0.01451; energy -541683.894040
Eu1 0.00082 0.00074 0.00021
Eu2 -0.00078 -0.00036 -0.00055
Eu3 0.00029 -0.00017 -0.00005
Eu4 0.00067 -0.00010 -0.00013
Eu5 0.00051 0.00004 0.00013
Eu6 0.00414 0.00145 0.01202
Eu7 0.00035 0.00013 0.00144
Eu8 -0.00011 -0.00002 -0.00027
Eu9 -0.00082 0.00064 0.00006
Eu10 0.00018 -0.00018 -0.00028
Eu11 -0.00029 -0.00009 0.00006
Eu12 0.00187 -0.00114 -0.00138
Eu13 0.00023 0.00000 0.00002
Eu14 -0.00012 0.00031 -0.00081
Eu15 0.00056 -0.00054 0.00002
Eu16 -0.00039 0.00040 0.00015
Eu17 -0.00013 0.00059 -0.00019
Eu18 -0.00056 0.00003 0.00009
Eu19 -0.00101 0.00070 -0.00093
Eu20 0.00046 -0.00020 -0.00011
Eu21 0.00069 -0.00013 0.00035
Eu22 0.00078 0.00054 -0.00053
Eu23 0.00067 0.00011 -0.00108
Eu24 -0.00046 -0.00003 0.00011
Eu25 0.00094 0.00087 -0.00064
Eu26 -0.00036 -0.00043 -0.00091
Eu27 0.00011 0.00033 0.00110
Eu28 -0.00154 0.00227 0.00374
Eu29 -0.00020 0.00048 0.00012
Eu30 -0.00032 0.00018 0.00015
Yb1 -0.00021 0.00001 0.00005
Yb2 -0.00053 -0.00079 0.00015
Yb3 -0.00082 -0.00111 0.00082
Yb4 -0.00080 0.00019 0.00016
Yb5 0.00305 0.00153 0.01181
Yb6 -0.00329 -0.00193 0.00347
Yb7 0.00002 -0.00049 0.00027
Yb8 0.00121 -0.00004 0.00073
Yb9 0.00101 0.00036 0.00037
Yb10 0.00038 0.00391 0.00090
Yb11 0.00013 0.00047 -0.00032
Yb12 -0.00151 -0.00045 0.00036
Yb13 -0.00079 0.00103 0.00038
Yb14 -0.00079 0.00221 0.00055
Yb15 0.00070 -0.00053 0.00032
Yb16 -0.00007 -0.00048 -0.00055
Sm1 0.00035 0.00459 -0.00018
Sm2 -0.00275 -0.00285 0.00254
Sm3 0.00052 0.00018 -0.00012
Sm4 -0.00031 -0.00133 0.00057
Sm5 0.00050 0.00075 0.00009
Sm6 0.00033 -0.00045 0.00069
Sm7 -0.00267 -0.01053 -0.03539
Sm8 0.00005 -0.00072 0.00046

Sm7 moved by -0.00122 -0.00362 -0.01451; energy -541683.894025
Eu1 -0.00022 0.00007 -0.00018
Eu2 -0.00025 -0.00050 -0.00029
Eu3 0.00095 -0.00011 0.00034
Eu4 0.00011 -0.00003 -0.00014
Eu5 0.00036 0.00034 0.00042
Eu6 -0.00346 -0.00075 -0.01169
Eu7 0.00065 -0.00055 -0.00180
Eu8 -0.00016 -0.00033 0.00005
Eu9 -0.00026 0.00026 -0.00021
Eu10 -0.00059 -0.00035 0.00035
Eu11 -0.00007 -0.00001 0.00013
Eu12 -0.00059 0.00100 0.00065
Eu13 -0.00030 0.00008 0.00031
Eu14 -0.00041 0.00070 -0.00018
Eu15 -0.00003 -0.00024 0.00031
Eu16 -0.00036 0.00021 -0.00035
Eu17 0.00021 0.00023 -0.00023
Eu18 0.00042 -0.00019 -0.00048
Eu19 -0.00133 0.00044 -0.00068
Eu20 0.00091 0.00048 -0.00037
Eu21 0.00007 0.00063 0.00012
Eu22 0.00051 0.00029 -0.00061
Eu23 -0.00019 0.00000 0.00103
Eu24 0.00021 0.00031 -0.00022
Eu25 0.00073 0.00131 -0.00066
Eu26 0.00082 0.00033 0.00095
Eu27 -0.00140 -0.00135 -0.00090
Eu28 0.00161 -0.00253 -0.00251
Eu29 -0.00004 0.00006 -0.00013
Eu30 -0.00028 -0.00031 0.00009
Yb1 0.00008 -0.00010 -0.00004
Yb2 -0.00005 -0.00110 0.00015
Yb3 -0.00120 -0.00172 0.00070
Yb4 0.00026 -0.00010 -0.00003
Yb5 -0.00359 -0.00114 -0.01220
Yb6 0.00271 0.00177 -0.00353
Yb7 0.00020 -0.00012 0.00019
Yb8 -0.00035 0.00064 -0.00040
Yb9 -0.00018 0.00027 -0.00040
Yb10 -0.00068 -0.00429 -0.00144
Yb11 -0.00118 -0.00025 -0.00001
Yb12 0.00092 0.00100 -0.00026
Yb13 -0.00017 -0.00218 0.00023
Yb14 -0.00045 -0.00085 0.00084
Yb15 0.00062 -0.00016 0.00031
Yb16 0.00099 -0.00081 0.00005
Sm1 -0.00125 -0.00461 -0.00006
Sm2 0.00265 0.00309 -0.00159
Sm3 -0.00071 -0.00021 0.00053
Sm4 -0.00142 -0.00002 -0.00076
Sm5 0.00074 0.00125 -0.00055
Sm6 0.00080 -0.00087 0.00019
Sm7 0.00278 0.01029 0.03496
Sm8 0.00080 0.00063 -0.00002

Sm8 moved by 0.01500 0.00002 0.00006; energy -541683.894010
Eu1 0.00052 -0.00003 0.00015
Eu2 0.00608 0.00298 -0.00609
Eu3 0.00141 0.00005 -0.00001
Eu4 0.00039 0.00018 0.00000
Eu5 0.00034 -0.00004 0.00024
Eu6 0.00053 0.00069 0.00010
Eu7 0.00024 -0.00039 0.00024
Eu8 -0.00029 -0.00001 -0.00053
Eu9 0.00815 -0.00435 0.00110
Eu10 -0.00085 -0.00013 0.00012
Eu11 -0.00003 0.00024 -0.00002
Eu12 0.00107 0.00061 -0.00016
Eu13 0.00021 -0.00022 0.00030
Eu14 -0.00010 0.00057 0.00011
Eu15 0.00026 -0.00019 0.00002
Eu16 -0.00031 0.00012 -0.00043
Eu17 0.00015 0.00081 -0.00052
Eu18 -0.00011 -0.00046 -0.00025
Eu19 -0.00040 0.00124 0.00340
Eu20 0.00089 0.00013 -0.00065
Eu21 0.00060 0.00033 0.00070
Eu22 0.00072 0.00039 -0.00103
Eu23 0.00016 0.00000 0.00001
Eu24 -0.00029 0.00041 -0.00002
Eu25 -0.00092 0.00105 0.00016
Eu26 0.00005 -0.00038 0.00034
Eu27 0.00050 -0.00100 0.00015
Eu28 0.00035 -0.00041 0.00052
Eu29 -0.00051 0.00027 -0.00030
Eu30 -0.00037 0.00006 -0.00028
Yb1 -0.00040 0.00050 -0.00027
Yb2 -0.00096 -0.00084 -0.00061
Yb3 0.01324 -0.00875 0.00257
Yb4 -0.00012 0.00010 0.00003
Yb5 -0.00033 0.00038 -0.00015
Yb6 -0.00051 -0.00006 0.00004
Yb7 0.00097 -0.00106 -0.00013
Yb8 0.00045 0.00069 0.00019
Yb9 0.00041 0.00036 0.00020
Yb10 0.00635 0.00406 -0.00569
Yb11 -0.00068 0.00035 0.00014
Yb12 -0.00078 0.00091 0.00000
Yb13 -0.00048 -0.00057 0.00004
Yb14 -0.00037 0.00025 0.00027
Yb15 -0.00126 -0.00137 -0.00047
Yb16 0.00040 -0.00073 -0.00032
Sm1 -0.00040 0.00142 0.00044
Sm2 -0.00018 0.00164 0.00025
Sm3 0.00021 0.00013 0.00201
Sm4 -0.00085 -0.00014 0.00003
Sm5 0.00158 0.00050 0.00315
Sm6 0.00194 -0.00058 0.00169
Sm7 0.00009 -0.00105 -0.00035
Sm8 -0.03685 0.00127 -0.00045

Sm8 moved by -0.01500 -0.00002 -0.00006; energy -541683.894051
Eu1 0.00008 0.00086 -0.00010
Eu2 -0.00716 -0.00390 0.00535
Eu3 -0.00020 -0.00028 0.00029
Eu4 0.00040 -0.00032 -0.00025
Eu5 0.00053 0.00044 0.00030
Eu6 0.00002 -0.00002 0.00000
Eu7 0.00072 0.00001 -0.00053
Eu8 0.00000 -0.00031 0.00031
Eu9 -0.00940 0.00538 -0.00128
Eu10 0.00043 -0.00040 -0.00005
Eu11 -0.00035 -0.00036 0.00023
Eu12 0.00025 -0.00081 -0.00053
Eu13 -0.00028 0.00030 0.00002
Eu14 -0.00045 0.00044 -0.00113
Eu15 0.00027 -0.00061 0.00028
Eu16 -0.00046 0.00048 0.00021
Eu17 -0.00007 -0.00001 0.00009
Eu18 -0.00005 0.00032 -0.00016
Eu19 -0.00191 -0.00009 -0.00497
Eu20 0.00049 0.00014 0.00017
Eu21 0.00017 0.00019 -0.00025
Eu22 0.00058 0.00042 -0.00011
Eu23 0.00035 0.00010 -0.00008
Eu24 0.00003 -0.00011 -0.00010
Eu25 0.00255 0.00111 -0.00142
Eu26 0.00041 0.00027 -0.00031
Eu27 -0.00183 -0.00006 0.00000
Eu28 -0.00023 0.00012 0.00065
Eu29 0.00027 0.00028 0.00031
Eu30 -0.00025 -0.00019 0.00051
Yb1 0.00026 -0.00056 0.00028
Yb2 0.00038 -0.00105 0.00089
Yb3 -0.01494 0.00568 -0.00101
Yb4 -0.00043 -0.00002 0.00010
Yb5 -0.00010 0.00006 0.00017
Yb6 -0.00004 -0.00013 -0.00013
Yb7 -0.00077 0.00044 0.00059
Yb8 0.00039 -0.00010 0.00013
Yb9 0.00042 0.00026 -0.00022
Yb10 -0.00657 -0.00436 0.00503
Yb11 -0.00038 -0.00013 -0.00045
Yb12 0.00015 -0.00035 0.00008
Yb13 -0.00048 -0.00057 0.00056
Yb14 -0.00073 0.00121 0.00114
Yb15 0.00251 0.00066 0.00112
Yb16 0.00049 -0.00056 -0.00018
Sm1 -0.00037 -0.00138 -0.00063
Sm2 0.00013 -0.00146 0.00064
Sm3 -0.00040 -0.00013 -0.00163
Sm4 -0.00086 -0.00123 -0.00026
Sm5 -0.00036 0.00150 -0.00364
Sm6 -0.00081 -0.00066 -0.00081
Sm7 0.00006 0.00083 -0.00004
Sm8 0.03750 -0.00139 0.00081

Sm8 moved by 0.00424 0.01439 0.00000; energy -541683.894063
Eu1 0.00006 0.00050 -0.00032
Eu2 0.00460 0.00133 -0.00470
Eu3 0.00033 0.00299 -0.00301
Eu4 0.00072 -0.00020 -0.00013
Eu5 0.00042 0.00031 0.00041
Eu6 0.00092 0.00122 -0.00044
Eu7 0.00013 -0.00041 0.00024
Eu8 -0.00001 0.00018 0.00004
Eu9 -0.00346 0.00091 -0.00027
Eu10 -0.00021 -0.00104 -0.00019
Eu11 -0.00017 0.00010 0.00019
Eu12 0.00112 0.00027 -0.00013
Eu13 -0.00006 -0.00011 0.00027
Eu14 0.00020 0.00036 -0.00020
Eu15 0.00022 0.00001 0.00009
Eu16 -0.00056 0.00045 -0.00025
Eu17 -0.00014 0.00051 -0.00017
Eu18 -0.00005 0.00023 -0.00026
Eu19 -0.00048 0.00024 0.00148
Eu20 0.00064 0.00067 -0.00008
Eu21 0.00095 0.00015 0.00025
Eu22 0.00043 0.00013 -0.00045
Eu23 0.00044 -0.00004 -0.00004
Eu24 -0.00017 0.00021 0.00019
Eu25 0.00050 0.00085 -0.00047
Eu26 0.00009 -0.00032 0.00034
Eu27 -0.00026 -0.00085 0.00016
Eu28 0.00009 -0.00098 0.00025
Eu29 -0.00023 0.00056 0.00009
Eu30 -0.00069 -0.00014 0.00004
Yb1 0.00034 0.00021 -0.00019
Yb2 -0.00010 -0.00099 0.00016
Yb3 -0.00441 -0.00020 0.00016
Yb4 -0.00025 0.00015 0.00033
Yb5 -0.00016 0.00044 -0.00029
Yb6 -0.00053 0.00082 0.00075
Yb7 0.00007 -0.00057 0.00032
Yb8 0.00113 0.00141 0.00035
Yb9 0.00056 0.00012 -0.00016
Yb10 0.00636 0.00474 -0.00568
Yb11 -0.00039 0.00057 0.00042
Yb12 -0.00087 -0.00023 -0.00037
Yb13 -0.00034 -0.00046 0.00060
Yb14 -0.00079 0.00114 0.00077
Yb15 -0.00076 -0.00081 -0.00026
Yb16 0.00043 -0.00037 -0.00057
Sm1 0.00057 0.00821 0.00274
Sm2 0.00254 0.01351 0.00278
Sm3 -0.00014 -0.00061 0.00057
Sm4 -0.00091 -0.00069 -0.00036
Sm5 0.00135 0.00070 0.00362
Sm6 -0.00018 -0.00039 0.00090
Sm7 -0.00014 -0.00134 -0.00065
Sm8 -0.00883 -0.03353 0.00112

Sm8 moved by -0.00424 -0.01439 0.00000; energy -541683.894036
Eu1 0.00055 0.00033 0.00038
Eu2 -0.00567 -0.00224 0.00388
Eu3 0.00092 -0.00328 0.00339
Eu4 0.00006 0.00006 -0.00011
Eu5 0.00042 0.00007 0.00012
Eu6 -0.00034 -0.00056 0.00055
Eu7 0.00083 0.00003 -0.00054
Eu8 -0.00028 -0.00049 -0.00024
Eu9 0.00244 -0.00002 0.00011
Eu10 -0.00019 0.00051 0.00024
Eu11 -0.00019 -0.00022 0.00001
Eu12 0.00021 -0.00046 -0.00056
Eu13 -0.00001 0.00018 0.00005
Eu14 -0.00074 0.00065 -0.00081
Eu15 0.00031 -0.00080 0.00023
Eu16 -0.00024 0.00015 0.00003
Eu17 0.00023 0.00030 -0.00024
Eu18 -0.00010 -0.00035 -0.00013
Eu19 -0.00183 0.00088 -0.00299
Eu20 0.00073 -0.00039 -0.00039
Eu21 -0.00018 0.00037 0.00019
Eu22 0.00088 0.00070 -0.00068
Eu23 0.00006 0.00014 -0.00004
Eu24 -0.00010 0.00005 -0.00030
Eu25 0.00118 0.00133 -0.00082
Eu26 0.00038 0.00022 -0.00030
Eu27 -0.00109 -0.00016 -0.00005
Eu28 0.00005 0.00069 0.00091
Eu29 -0.00001 -0.00001 -0.00009
Eu30 0.00007 0.00002 0.00019
Yb1 -0.00046 -0.00029 0.00021
Yb2 -0.00047 -0.00091 0.00013
Yb3 0.00237 -0.00261 0.00134
Yb4 -0.00030 -0.00007 -0.00020
Yb5 -0.00027 0.00000 0.00031
Yb6 -0.00003 -0.00101 -0.00084
Yb7 0.00014 -0.00004 0.00014
Yb8 -0.00030 -0.00082 -0.00004
Yb9 0.00027 0.00050 0.00013
Yb10 -0.00652 -0.00508 0.00501
Yb11 -0.00069 -0.00036 -0.00075
Yb12 0.00023 0.00079 0.00045
Yb13 -0.00063 -0.00069 0.00002
Yb14 -0.00038 0.00027 0.00064
Yb15 0.00202 0.00012 0.00091
Yb16 0.00046 -0.00091 0.00007
Sm1 -0.00149 -0.00855 -0.00306
Sm2 -0.00256 -0.01286 -0.00180
Sm3 -0.00003 0.00058 -0.00017
Sm4 -0.00081 -0.00068 0.00012
Sm5 -0.00009 0.00133 -0.00409
Sm6 0.00130 -0.00081 0.00000
Sm7 0.00027 0.00113 0.00026
Sm8 0.00954 0.03323 -0.00075

Sm8 moved by 0.00122 0.00362 0.01451; energy -541683.894026
Eu1 0.00056 0.00026 -0.00022
Eu2 -0.00511 -0.00351 0.00235
Eu3 0.00112 -0.00186 0.00129
Eu4 0.00092 -0.00005 -0.00031
Eu5 0.00067 0.00033 0.00013
Eu6 0.00065 0.00077 -0.00049
Eu7 0.00061 -0.00033 0.00003
Eu8 -0.00042 -0.00010 -0.00044
Eu9 0.00019 -0.00005 -0.00133
Eu10 -0.00021 -0.00021 -0.00014
Eu11 -0.00016 -0.00005 0.00025
Eu12 0.00063 0.00007 -0.00032
Eu13 -0.00015 0.00006 0.00022
Eu14 0.00024 0.00049 0.00008
Eu15 -0.00002 -0.00016 0.00041
Eu16 -0.00108 0.00038 -0.00031
Eu17 -0.00001 0.00016 0.00000
Eu18 -0.00003 -0.00003 -0.00021
Eu19 0.00286 0.00217 0.01071
Eu20 0.00061 0.00023 0.00017
Eu21 0.00121 0.00048 0.00048
Eu22 -0.00005 0.00053 -0.00010
Eu23 0.00055 -0.00045 0.00023
Eu24 -0.00028 0.00046 -0.00009
Eu25 0.00136 0.00092 -0.00098
Eu26 0.00024 0.00032 -0.00101
Eu27 -0.00065 -0.00040 0.00026
Eu28 0.00023 -0.00039 0.00061
Eu29 -0.00054 0.00027 -0.00066
Eu30 -0.00094 -0.00037 0.00039
Yb1 -0.00038 -0.00008 -0.00007
Yb2 -0.00083 -0.00102 -0.00022
Yb3 0.00078 -0.00241 0.00170
Yb4 -0.00046 0.00004 0.00027
Yb5 -0.00039 0.00015 -0.00005
Yb6 -0.00052 0.00083 0.00040
Yb7 -0.00035 0.00001 0.00005
Yb8 0.00072 0.00094 -0.00001
Yb9 0.00060 0.00005 0.00012
Yb10 -0.00463 -0.00316 0.00376
Yb11 -0.00042 0.00065 0.00052
Yb12 -0.00055 0.00049 -0.00012
Yb13 -0.00031 -0.00055 0.00056
Yb14 -0.00057 0.00093 0.00083
Yb15 -0.00043 -0.00060 0.00073
Yb16 0.00037 -0.00079 -0.00019
Sm1 -0.00038 0.00459 -0.00003
Sm2 0.00066 0.00592 0.00145
Sm3 0.00063 -0.00050 0.00038
Sm4 -0.00049 -0.00066 -0.00024
Sm5 0.00553 0.00329 0.01242
Sm6 0.00127 -0.00055 0.00226
Sm7 -0.00019 -0.00020 -0.00012
Sm8 -0.00276 -0.00737 -0.03541

Sm8 moved by -0.00122 -0.00362 -0.01451; energy -541683.894046
Eu1 0.00003 0.00056 0.00024
Eu2 0.00408 0.00264 -0.00322
Eu3 0.00010 0.00155 -0.00099
Eu4 -0.00015 -0.00008 0.00004
Eu5 0.00021 0.00007 0.00044
Eu6 -0.00007 -0.00009 0.00058
Eu7 0.00036 -0.00005 -0.00033
Eu8 0.00013 -0.00024 0.00022
Eu9 -0.00120 0.00092 0.00118
Eu10 -0.00023 -0.00031 0.00019
Eu11 -0.00021 -0.00007 -0.00002
Eu12 0.00071 -0.00025 -0.00037
Eu13 0.00007 0.00003 0.00009
Eu14 -0.00079 0.00053 -0.00110
Eu15 0.00055 -0.00065 -0.00009
Eu16 0.00030 0.00021 0.00010
Eu17 0.00008 0.00064 -0.00042
Eu18 -0.00013 -0.00011 -0.00020
Eu19 -0.00532 -0.00108 -0.01258
Eu20 0.00076 0.00006 -0.00067
Eu21 -0.00043 0.00004 -0.00003
Eu22 0.00135 0.00029 -0.00106
Eu23 -0.00007 0.00056 -0.00030
Eu24 0.00004 -0.00018 -0.00003
Eu25 0.00030 0.00125 -0.00030
Eu26 0.00021 -0.00042 0.00105
Eu27 -0.00069 -0.00063 -0.00010
Eu28 -0.00010 0.00010 0.00057
Eu29 0.00031 0.00028 0.00066
Eu30 0.00034 0.00024 -0.00016
Yb1 0.00026 0.00002 0.00008
Yb2 0.00023 -0.00086 0.00051
Yb3 -0.00283 -0.00043 -0.00021
Yb4 -0.00009 0.00005 -0.00014
Yb5 -0.00003 0.00029 0.00006
Yb6 -0.00003 -0.00101 -0.00049
Yb7 0.00056 -0.00063 0.00041
Yb8 0.00010 -0.00035 0.00033
Yb9 0.00022 0.00057 -0.00014
Yb10 0.00439 0.00280 -0.00431
Yb11 -0.00064 -0.00045 -0.00082
Yb12 -0.00006 0.00005 0.00021
Yb13 -0.00065 -0.00058 0.00006
Yb14 -0.00062 0.00046 0.00054
Yb15 0.00173 -0.00008 -0.00009
Yb16 0.00053 -0.00050 -0.00031
Sm1 -0.00048 -0.00466 -0.00019
Sm2 -0.00072 -0.00567 -0.00049
Sm3 -0.00086 0.00057 0.00006
Sm4 -0.00119 -0.00073 0.00002
Sm5 -0.00420 -0.00118 -0.01257
Sm6 -0.00008 -0.00078 -0.00145
Sm7 0.00031 -0.00001 -0.00028
Sm8 0.00351 0.00723 0.03584
```

The force constants are Φ(iα, jβ) = −ΔF(jβ)/Δu(iα), with the forces at rest taken off. In the first cell the force on Eu1 changes by -0.02783 eV/Å along its shift, so its spring that way is 0.02783/0.015 = 1.856 eV/Å² from this one sense. The two senses are averaged, and symmetry supplies the other atoms.

An exact Φ is symmetric, and each row sums to zero over the atoms, since moving the whole crystal costs nothing. The raw one is asymmetric by 0.00026 eV/Å² in root mean square and 0.0025 at most, and its sums miss zero by up to 0.00063. Both faults were taken out. That repair, weighted by the masses and applied to a mode's eigenvector, measures the mode's noise, which is taken as no less than the root-mean-square asymmetry divided by the mode's mean mass, weighted by the squared displacements. For the lowest mode its size is 1.19e-05 eV/Å²/amu, which is worth 521.47 × √1.19e-05 = 1.8 cm⁻¹. A mode whose frequency is under its own noise can't be told from zero.

Each site's own block of Φ gives the springs that hold it when all other atoms stand still, and the frequencies at which it would rattle alone:

| Site | Atoms | Principal springs (eV/Å²) | Lone frequencies (cm⁻¹) |
| --- | --- | --- | --- |
| Eu1 | 1 | 1.84 1.92 2.01 | 57 59 60 |
| Eu2 | 1 | 2.05 2.13 2.24 | 61 62 63 |
| Eu3 | 1 | 1.87 2.17 2.25 | 58 62 63 |
| Eu4 | 1 | 2.00 2.11 2.29 | 60 61 64 |
| Eu5 | 1 | 1.84 1.91 2.01 | 57 59 60 |
| Eu6 | 1 | 1.90 2.02 2.10 | 58 60 61 |
| Eu7 | 1 | 2.03 2.08 2.24 | 60 61 63 |
| Eu8 | 1 | 1.54 1.66 1.84 | 52 55 57 |
| Eu9 | 1 | 1.79 1.92 2.12 | 57 59 62 |
| Eu10 | 1 | 1.74 2.06 2.16 | 56 61 62 |
| Eu11 | 1 | 1.86 2.05 2.18 | 58 61 62 |
| Eu12 | 1 | 1.72 1.74 1.98 | 56 56 60 |
| Eu13 | 1 | 1.81 2.02 2.14 | 57 60 62 |
| Eu14 | 1 | 2.21 2.33 2.42 | 63 65 66 |
| Eu15 | 1 | 1.76 1.90 2.05 | 56 58 60 |
| Eu16 | 1 | 1.56 1.80 1.96 | 53 57 59 |
| Eu17 | 1 | 1.84 2.06 2.29 | 57 61 64 |
| Eu18 | 1 | 1.96 2.08 2.21 | 59 61 63 |
| Eu19 | 1 | 2.16 2.28 2.34 | 62 64 65 |
| Eu20 | 1 | 1.94 2.24 2.47 | 59 63 67 |
| Eu21 | 1 | 1.84 1.91 2.07 | 57 58 61 |
| Eu22 | 1 | 1.76 1.88 1.90 | 56 58 58 |
| Eu23 | 1 | 2.05 2.29 2.30 | 61 64 64 |
| Eu24 | 1 | 1.80 1.83 1.95 | 57 57 59 |
| Eu25 | 1 | 2.04 2.14 2.31 | 60 62 64 |
| Eu26 | 1 | 1.96 2.03 2.43 | 59 60 66 |
| Eu27 | 1 | 2.10 2.14 2.28 | 61 62 64 |
| Eu28 | 1 | 1.94 2.00 2.15 | 59 60 62 |
| Eu29 | 1 | 2.35 2.43 2.64 | 65 66 69 |
| Eu30 | 1 | 2.00 2.06 2.16 | 60 61 62 |
| Yb1 | 1 | 2.23 2.36 2.51 | 59 61 63 |
| Yb2 | 1 | 2.15 2.22 2.40 | 58 59 61 |
| Yb3 | 1 | 2.72 2.82 2.90 | 65 67 67 |
| Yb4 | 1 | 2.04 2.14 2.20 | 57 58 59 |
| Yb5 | 1 | 2.39 2.43 2.68 | 61 62 65 |
| Yb6 | 1 | 2.24 2.47 2.56 | 59 62 63 |
| Yb7 | 1 | 2.25 2.57 2.65 | 59 64 64 |
| Yb8 | 1 | 2.42 2.63 2.67 | 62 64 65 |
| Yb9 | 1 | 2.08 2.21 2.28 | 57 59 60 |
| Yb10 | 1 | 2.21 2.50 2.54 | 59 63 63 |
| Yb11 | 1 | 2.27 2.36 2.45 | 60 61 62 |
| Yb12 | 1 | 2.25 2.44 2.65 | 59 62 64 |
| Yb13 | 1 | 2.54 2.63 2.79 | 63 64 66 |
| Yb14 | 1 | 2.30 2.63 2.74 | 60 64 66 |
| Yb15 | 1 | 2.11 2.42 2.45 | 58 62 62 |
| Yb16 | 1 | 2.32 2.50 2.61 | 60 63 64 |
| Sm1 | 1 | 2.13 2.30 2.69 | 62 65 70 |
| Sm2 | 1 | 2.18 2.25 2.44 | 63 64 66 |
| Sm3 | 1 | 2.14 2.38 2.59 | 62 66 68 |
| Sm4 | 1 | 2.19 2.48 2.62 | 63 67 69 |
| Sm5 | 1 | 2.03 2.21 2.76 | 61 63 71 |
| Sm6 | 1 | 2.32 2.52 2.67 | 65 68 70 |
| Sm7 | 1 | 2.04 2.41 2.55 | 61 66 68 |
| Sm8 | 1 | 2.28 2.44 2.57 | 64 66 68 |

#### The modes

Dividing Φ by the square roots of the two masses gives the dynamical matrix, whose eigenvalues are the squared frequencies. Three are the crystal's rigid translations, which leaves 159 optical modes. The matrix was first split by the point group's representations, so that each mode has a label however close two frequencies lie. By symmetry the optical modes are 159A, allowed in both Raman and infrared spectra.

For the highest mode the eigenvalue is 0.0305 eV/Å²/amu, and 521.47 × √0.0305 = 91.1 cm⁻¹. The number of atoms that take part is the inverse of the sum of the squares of their shares of the kinetic energy.

| Mode | cm⁻¹ | THz | Symmetry | Allowed in | Atoms taking part | Kinetic energy and motion |
| --- | --- | --- | --- | --- | --- | --- |
| 1 | 18.8 | 0.56 | A | Raman and infrared | 27.3 | Eu 51%, Yb 38% |
| 2 | 19.3 | 0.58 | A | Raman and infrared | 38.8 | Eu 55%, Yb 30%, Sm 15% |
| 3 | 20.5 | 0.61 | A | Raman and infrared | 37.6 | Eu 44%, Yb 38%, Sm 18% |
| 4 | 21.8 | 0.65 | A | Raman and infrared | 32.0 | Eu 48%, Yb 30%, Sm 22% |
| 5 | 23.8 | 0.71 | A | Raman and infrared | 39.7 | Eu 47%, Yb 34%, Sm 19% |
| 6 | 24.3 | 0.73 | A | Raman and infrared | 29.3 | Eu 51%, Yb 31%, Sm 18% |
| 7 | 25.2 | 0.75 | A | Raman and infrared | 36.6 | Eu 52%, Yb 31%, Sm 18% |
| 8 | 26.2 | 0.79 | A | Raman and infrared | 38.1 | Eu 60%, Yb 31% |
| 9 | 26.7 | 0.80 | A | Raman and infrared | 33.4 | Eu 54%, Yb 32% |
| 10 | 26.9 | 0.81 | A | Raman and infrared | 26.8 | Eu 50%, Yb 29%, Sm 21% |
| 11 | 27.8 | 0.83 | A | Raman and infrared | 30.7 | Eu 64%, Yb 30% |
| 12 | 28.3 | 0.85 | A | Raman and infrared | 28.7 | Eu 61%, Yb 30% |
| 13 | 29.4 | 0.88 | A | Raman and infrared | 31.9 | Eu 55%, Sm 24%, Yb 21% |
| 14 | 30.3 | 0.91 | A | Raman and infrared | 31.5 | Eu 58%, Yb 27%, Sm 16% |
| 15 | 30.7 | 0.92 | A | Raman and infrared | 31.9 | Eu 58%, Yb 31% |
| 16 | 33.1 | 0.99 | A | Raman and infrared | 25.6 | Eu 43%, Yb 35%, Sm 22% |
| 17 | 33.6 | 1.01 | A | Raman and infrared | 38.0 | Eu 48%, Yb 34%, Sm 19% |
| 18 | 33.7 | 1.01 | A | Raman and infrared | 36.4 | Eu 56%, Yb 30% |
| 19 | 33.9 | 1.02 | A | Raman and infrared | 35.5 | Eu 48%, Yb 34%, Sm 18% |
| 20 | 34.7 | 1.04 | A | Raman and infrared | 30.2 | Eu 48%, Yb 32%, Sm 20% |
| 21 | 35.2 | 1.05 | A | Raman and infrared | 33.4 | Eu 41%, Yb 36%, Sm 23% |
| 22 | 35.4 | 1.06 | A | Raman and infrared | 35.5 | Eu 64%, Yb 24% |
| 23 | 36.1 | 1.08 | A | Raman and infrared | 33.5 | Eu 59%, Yb 27% |
| 24 | 36.7 | 1.10 | A | Raman and infrared | 33.0 | Eu 52%, Yb 38% |
| 25 | 37.0 | 1.11 | A | Raman and infrared | 33.4 | Eu 44%, Yb 36%, Sm 20% |
| 26 | 37.3 | 1.12 | A | Raman and infrared | 40.8 | Eu 52%, Yb 38% |
| 27 | 37.6 | 1.13 | A | Raman and infrared | 36.2 | Eu 62%, Yb 26% |
| 28 | 37.7 | 1.13 | A | Raman and infrared | 29.5 | Eu 61%, Yb 32% |
| 29 | 38.6 | 1.16 | A | Raman and infrared | 33.6 | Eu 65%, Yb 26% |
| 30 | 38.8 | 1.16 | A | Raman and infrared | 37.1 | Eu 54%, Yb 32% |
| 31 | 39.1 | 1.17 | A | Raman and infrared | 29.2 | Eu 71%, Yb 21% |
| 32 | 39.4 | 1.18 | A | Raman and infrared | 30.0 | Eu 73%, Yb 19% |
| 33 | 39.6 | 1.19 | A | Raman and infrared | 33.5 | Eu 65%, Yb 22% |
| 34 | 39.9 | 1.20 | A | Raman and infrared | 33.1 | Eu 54%, Yb 34% |
| 35 | 40.0 | 1.20 | A | Raman and infrared | 27.9 | Eu 59%, Yb 32% |
| 36 | 40.4 | 1.21 | A | Raman and infrared | 28.1 | Eu 64%, Yb 22% |
| 37 | 40.9 | 1.23 | A | Raman and infrared | 37.4 | Eu 57%, Yb 29% |
| 38 | 41.2 | 1.23 | A | Raman and infrared | 33.5 | Eu 51%, Yb 28%, Sm 20% |
| 39 | 41.4 | 1.24 | A | Raman and infrared | 34.1 | Eu 58%, Yb 31% |
| 40 | 42.2 | 1.27 | A | Raman and infrared | 31.2 | Eu 45%, Yb 40%, Sm 15% |
| 41 | 42.9 | 1.29 | A | Raman and infrared | 33.6 | Eu 53%, Yb 34% |
| 42 | 43.2 | 1.29 | A | Raman and infrared | 35.4 | Eu 55%, Yb 29%, Sm 15% |
| 43 | 44.2 | 1.33 | A | Raman and infrared | 34.6 | Eu 57%, Yb 32% |
| 44 | 44.6 | 1.34 | A | Raman and infrared | 31.0 | Eu 60%, Yb 26% |
| 45 | 44.9 | 1.35 | A | Raman and infrared | 33.1 | Eu 63%, Yb 28% |
| 46 | 45.0 | 1.35 | A | Raman and infrared | 28.1 | Eu 63%, Yb 28% |
| 47 | 45.3 | 1.36 | A | Raman and infrared | 32.3 | Eu 60%, Yb 32% |
| 48 | 45.7 | 1.37 | A | Raman and infrared | 38.9 | Eu 49%, Yb 30%, Sm 21% |
| 49 | 45.8 | 1.37 | A | Raman and infrared | 34.0 | Eu 62%, Yb 31% |
| 50 | 46.2 | 1.38 | A | Raman and infrared | 27.5 | Eu 67%, Yb 21% |
| 51 | 47.2 | 1.42 | A | Raman and infrared | 31.0 | Eu 68%, Yb 23% |
| 52 | 48.0 | 1.44 | A | Raman and infrared | 28.9 | Eu 62%, Yb 23% |
| 53 | 48.1 | 1.44 | A | Raman and infrared | 29.5 | Eu 65%, Yb 25% |
| 54 | 48.8 | 1.46 | A | Raman and infrared | 35.7 | Eu 70%, Yb 22% |
| 55 | 49.0 | 1.47 | A | Raman and infrared | 33.3 | Eu 57%, Yb 34% |
| 56 | 49.2 | 1.47 | A | Raman and infrared | 30.0 | Eu 74%, Yb 20% |
| 57 | 50.8 | 1.52 | A | Raman and infrared | 38.7 | Eu 59%, Yb 27% |
| 58 | 52.1 | 1.56 | A | Raman and infrared | 34.0 | Eu 65%, Yb 26% |
| 59 | 52.6 | 1.58 | A | Raman and infrared | 36.7 | Eu 60%, Yb 31% |
| 60 | 52.9 | 1.59 | A | Raman and infrared | 31.6 | Eu 57%, Yb 28% |
| 61 | 53.4 | 1.60 | A | Raman and infrared | 37.0 | Eu 53%, Yb 36% |
| 62 | 53.6 | 1.61 | A | Raman and infrared | 37.0 | Eu 67%, Yb 25% |
| 63 | 53.8 | 1.61 | A | Raman and infrared | 29.7 | Eu 57%, Yb 33% |
| 64 | 54.1 | 1.62 | A | Raman and infrared | 38.6 | Eu 58%, Yb 32% |
| 65 | 54.7 | 1.64 | A | Raman and infrared | 34.4 | Eu 60%, Yb 29% |
| 66 | 55.2 | 1.66 | A | Raman and infrared | 31.8 | Eu 67%, Yb 19% |
| 67 | 55.3 | 1.66 | A | Raman and infrared | 28.7 | Eu 57%, Yb 31% |
| 68 | 55.8 | 1.67 | A | Raman and infrared | 31.2 | Eu 63%, Yb 27% |
| 69 | 56.0 | 1.68 | A | Raman and infrared | 34.0 | Eu 64%, Yb 25% |
| 70 | 56.3 | 1.69 | A | Raman and infrared | 35.8 | Eu 60%, Yb 24%, Sm 16% |
| 71 | 56.4 | 1.69 | A | Raman and infrared | 30.5 | Eu 71%, Yb 18% |
| 72 | 57.5 | 1.72 | A | Raman and infrared | 41.8 | Eu 57%, Yb 29% |
| 73 | 58.4 | 1.75 | A | Raman and infrared | 35.6 | Eu 70%, Yb 25% |
| 74 | 58.6 | 1.76 | A | Raman and infrared | 27.7 | Eu 66%, Yb 25% |
| 75 | 58.9 | 1.77 | A | Raman and infrared | 28.1 | Eu 65%, Yb 20% |
| 76 | 59.4 | 1.78 | A | Raman and infrared | 29.8 | Eu 68%, Yb 22% |
| 77 | 59.7 | 1.79 | A | Raman and infrared | 28.9 | Eu 70%, Yb 19% |
| 78 | 59.8 | 1.79 | A | Raman and infrared | 27.1 | Eu 60%, Yb 29% |
| 79 | 60.5 | 1.82 | A | Raman and infrared | 29.2 | Eu 56%, Yb 33% |
| 80 | 61.0 | 1.83 | A | Raman and infrared | 34.5 | Eu 63%, Yb 27% |
| 81 | 61.4 | 1.84 | A | Raman and infrared | 27.8 | Eu 64%, Yb 19%, Sm 17% |
| 82 | 61.9 | 1.86 | A | Raman and infrared | 34.7 | Eu 60%, Yb 27% |
| 83 | 62.1 | 1.86 | A | Raman and infrared | 28.5 | Eu 64%, Yb 21% |
| 84 | 62.5 | 1.87 | A | Raman and infrared | 30.5 | Eu 62%, Yb 25% |
| 85 | 62.9 | 1.88 | A | Raman and infrared | 29.5 | Eu 68%, Yb 21% |
| 86 | 63.3 | 1.90 | A | Raman and infrared | 32.1 | Eu 50%, Yb 44% |
| 87 | 63.8 | 1.91 | A | Raman and infrared | 33.3 | Eu 47%, Yb 36%, Sm 17% |
| 88 | 64.4 | 1.93 | A | Raman and infrared | 35.4 | Eu 61%, Yb 28% |
| 89 | 64.6 | 1.94 | A | Raman and infrared | 28.9 | Eu 49%, Yb 33%, Sm 17% |
| 90 | 65.0 | 1.95 | A | Raman and infrared | 31.9 | Eu 59%, Yb 28% |
| 91 | 65.3 | 1.96 | A | Raman and infrared | 35.7 | Eu 55%, Yb 29%, Sm 16% |
| 92 | 65.7 | 1.97 | A | Raman and infrared | 34.4 | Eu 65%, Yb 27% |
| 93 | 65.9 | 1.98 | A | Raman and infrared | 32.8 | Eu 51%, Yb 37% |
| 94 | 66.0 | 1.98 | A | Raman and infrared | 33.5 | Eu 62%, Yb 27% |
| 95 | 66.4 | 1.99 | A | Raman and infrared | 35.7 | Eu 61%, Yb 29% |
| 96 | 66.6 | 2.00 | A | Raman and infrared | 31.0 | Eu 68%, Yb 23% |
| 97 | 67.4 | 2.02 | A | Raman and infrared | 34.1 | Eu 64%, Yb 25% |
| 98 | 67.8 | 2.03 | A | Raman and infrared | 38.4 | Eu 61%, Yb 29% |
| 99 | 67.9 | 2.04 | A | Raman and infrared | 42.9 | Eu 59%, Yb 28% |
| 100 | 68.4 | 2.05 | A | Raman and infrared | 29.7 | Eu 52%, Yb 29%, Sm 19% |
| 101 | 68.6 | 2.06 | A | Raman and infrared | 37.8 | Eu 61%, Yb 27% |
| 102 | 68.8 | 2.06 | A | Raman and infrared | 36.8 | Eu 51%, Yb 32%, Sm 17% |
| 103 | 69.1 | 2.07 | A | Raman and infrared | 29.4 | Eu 64%, Yb 26% |
| 104 | 69.6 | 2.09 | A | Raman and infrared | 33.2 | Eu 64%, Yb 24% |
| 105 | 69.8 | 2.09 | A | Raman and infrared | 31.7 | Eu 57%, Yb 32% |
| 106 | 70.0 | 2.10 | A | Raman and infrared | 34.0 | Eu 51%, Yb 37% |
| 107 | 70.5 | 2.11 | A | Raman and infrared | 31.4 | Eu 61%, Yb 28% |
| 108 | 70.6 | 2.12 | A | Raman and infrared | 29.9 | Eu 62%, Yb 30% |
| 109 | 70.7 | 2.12 | A | Raman and infrared | 34.6 | Eu 46%, Yb 43% |
| 110 | 71.2 | 2.13 | A | Raman and infrared | 35.5 | Eu 46%, Yb 37%, Sm 17% |
| 111 | 71.8 | 2.15 | A | Raman and infrared | 28.7 | Eu 61%, Yb 26% |
| 112 | 72.1 | 2.16 | A | Raman and infrared | 36.6 | Eu 55%, Yb 29%, Sm 16% |
| 113 | 72.6 | 2.18 | A | Raman and infrared | 31.3 | Eu 50%, Yb 34%, Sm 16% |
| 114 | 72.8 | 2.18 | A | Raman and infrared | 38.7 | Eu 65%, Yb 21% |
| 115 | 73.2 | 2.19 | A | Raman and infrared | 28.3 | Eu 56%, Yb 29% |
| 116 | 73.7 | 2.21 | A | Raman and infrared | 35.9 | Eu 64%, Yb 26% |
| 117 | 73.8 | 2.21 | A | Raman and infrared | 28.1 | Eu 66%, Yb 21% |
| 118 | 74.6 | 2.24 | A | Raman and infrared | 34.4 | Eu 57%, Yb 34% |
| 119 | 75.5 | 2.26 | A | Raman and infrared | 28.3 | Eu 63%, Yb 30% |
| 120 | 76.6 | 2.30 | A | Raman and infrared | 25.7 | Eu 64%, Yb 29% |
| 121 | 77.5 | 2.32 | A | Raman and infrared | 29.2 | Eu 60%, Yb 32% |
| 122 | 77.5 | 2.32 | A | Raman and infrared | 36.0 | Eu 58%, Yb 30% |
| 123 | 78.2 | 2.34 | A | Raman and infrared | 34.0 | Eu 63%, Yb 29% |
| 124 | 78.8 | 2.36 | A | Raman and infrared | 31.9 | Eu 52%, Yb 32%, Sm 16% |
| 125 | 79.0 | 2.37 | A | Raman and infrared | 33.9 | Eu 56%, Yb 37% |
| 126 | 79.5 | 2.38 | A | Raman and infrared | 33.8 | Eu 61%, Yb 29% |
| 127 | 79.7 | 2.39 | A | Raman and infrared | 34.2 | Eu 59%, Yb 33% |
| 128 | 80.2 | 2.40 | A | Raman and infrared | 29.2 | Eu 62%, Yb 28% |
| 129 | 80.7 | 2.42 | A | Raman and infrared | 24.5 | Eu 70%, Yb 21% |
| 130 | 80.8 | 2.42 | A | Raman and infrared | 26.9 | Eu 45%, Yb 42% |
| 131 | 81.0 | 2.43 | A | Raman and infrared | 34.5 | Eu 52%, Yb 32%, Sm 16% |
| 132 | 81.1 | 2.43 | A | Raman and infrared | 30.7 | Eu 47%, Yb 39% |
| 133 | 81.3 | 2.44 | A | Raman and infrared | 35.4 | Eu 57%, Yb 31% |
| 134 | 81.7 | 2.45 | A | Raman and infrared | 35.9 | Eu 52%, Yb 34% |
| 135 | 81.8 | 2.45 | A | Raman and infrared | 31.9 | Eu 55%, Yb 40% |
| 136 | 82.0 | 2.46 | A | Raman and infrared | 26.6 | Eu 39%, Yb 38%, Sm 23% |
| 137 | 82.3 | 2.47 | A | Raman and infrared | 28.7 | Eu 51%, Yb 39% |
| 138 | 82.4 | 2.47 | A | Raman and infrared | 25.6 | Eu 44%, Yb 43% |
| 139 | 82.9 | 2.49 | A | Raman and infrared | 30.5 | Eu 41%, Yb 31%, Sm 28% |
| 140 | 83.4 | 2.50 | A | Raman and infrared | 24.9 | Eu 41%, Yb 32%, Sm 27% |
| 141 | 83.6 | 2.51 | A | Raman and infrared | 25.4 | Yb 42%, Eu 40%, Sm 18% |
| 142 | 83.8 | 2.51 | A | Raman and infrared | 30.7 | Eu 46%, Yb 34%, Sm 20% |
| 143 | 83.9 | 2.52 | A | Raman and infrared | 24.7 | Yb 46%, Eu 41% |
| 144 | 84.2 | 2.52 | A | Raman and infrared | 26.9 | Eu 46%, Yb 42% |
| 145 | 84.4 | 2.53 | A | Raman and infrared | 34.5 | Eu 39%, Yb 38%, Sm 22% |
| 146 | 84.6 | 2.54 | A | Raman and infrared | 29.3 | Eu 40%, Yb 36%, Sm 24% |
| 147 | 85.4 | 2.56 | A | Raman and infrared | 22.1 | Yb 35%, Eu 35%, Sm 30% |
| 148 | 85.8 | 2.57 | A | Raman and infrared | 29.3 | Yb 42%, Eu 38%, Sm 20% |
| 149 | 86.1 | 2.58 | A | Raman and infrared | 15.6 | Eu 35%, Yb 34%, Sm 30% |
| 150 | 86.7 | 2.60 | A | Raman and infrared | 18.4 | Sm 38%, Eu 36%, Yb 26% |
| 151 | 86.9 | 2.60 | A | Raman and infrared | 27.2 | Eu 45%, Sm 34%, Yb 21% |
| 152 | 87.4 | 2.62 | A | Raman and infrared | 20.1 | Eu 40%, Sm 30%, Yb 30% |
| 153 | 88.2 | 2.64 | A | Raman and infrared | 17.7 | Eu 43%, Sm 32%, Yb 26% |
| 154 | 88.4 | 2.65 | A | Raman and infrared | 11.6 | Eu 40%, Yb 31%, Sm 30% |
| 155 | 88.7 | 2.66 | A | Raman and infrared | 21.1 | Eu 41%, Sm 32%, Yb 26% |
| 156 | 89.2 | 2.67 | A | Raman and infrared | 27.6 | Eu 41%, Sm 35%, Yb 24% |
| 157 | 90.3 | 2.71 | A | Raman and infrared | 8.9 | Sm 58%, Eu 27% |
| 158 | 90.6 | 2.72 | A | Raman and infrared | 9.8 | Sm 55%, Eu 31% |
| 159 | 91.1 | 2.73 | A | Raman and infrared | 8.2 | Sm 47%, Eu 44% |

The eigenvectors of the lowest and highest modes follow, weighted by mass and of unit length, with one partner of any degenerate set:

| Atom | 19 cm⁻¹ (A) | 19 cm⁻¹ (A) | 21 cm⁻¹ (A) | 91 cm⁻¹ (A) | 91 cm⁻¹ (A) |
| --- | --- | --- | --- | --- | --- |
| Eu1 | 0.012 0.029 -0.072 | -0.100 0.114 0.066 | -0.039 0.128 0.024 | -0.003 -0.019 0.039 | 0.001 0.010 -0.018 |
| Eu2 | 0.110 0.086 0.059 | -0.053 0.182 0.040 | -0.048 0.050 0.016 | 0.139 0.132 -0.003 | -0.009 -0.083 0.000 |
| Eu3 | -0.037 -0.192 -0.044 | -0.131 0.020 -0.013 | -0.022 0.096 0.025 | -0.014 0.067 -0.060 | -0.001 -0.025 -0.076 |
| Eu4 | 0.121 0.009 -0.027 | -0.033 0.160 -0.018 | -0.090 0.028 0.051 | -0.140 -0.001 0.011 | -0.095 -0.036 0.009 |
| Eu5 | 0.046 0.150 0.001 | 0.033 0.104 0.044 | -0.068 0.136 0.071 | -0.079 -0.023 0.023 | -0.018 0.032 -0.006 |
| Eu6 | -0.034 -0.235 0.015 | -0.095 0.033 0.081 | 0.025 0.071 -0.080 | 0.024 -0.033 0.024 | 0.009 0.001 -0.026 |
| Eu7 | 0.002 0.057 -0.066 | 0.130 -0.107 -0.015 | -0.012 -0.074 -0.036 | -0.021 -0.005 0.016 | 0.001 0.005 -0.022 |
| Eu8 | -0.046 -0.025 0.085 | 0.013 -0.165 0.012 | 0.072 -0.043 -0.032 | -0.001 -0.026 0.003 | -0.017 0.011 0.080 |
| Eu9 | 0.139 0.024 0.046 | -0.082 0.163 -0.017 | -0.030 -0.123 -0.021 | 0.014 0.054 0.034 | -0.001 -0.020 -0.229 |
| Eu10 | 0.059 -0.003 0.013 | -0.022 0.157 0.067 | 0.041 -0.083 0.004 | 0.038 -0.031 -0.014 | 0.001 0.009 -0.011 |
| Eu11 | -0.023 0.098 -0.024 | 0.088 -0.091 -0.044 | -0.006 0.026 0.095 | 0.072 -0.007 -0.030 | -0.041 0.018 0.007 |
| Eu12 | -0.037 -0.222 0.022 | -0.020 -0.033 0.021 | 0.050 -0.071 -0.047 | -0.040 -0.014 0.026 | -0.005 -0.020 0.025 |
| Eu13 | -0.060 -0.061 0.013 | 0.060 -0.111 0.047 | 0.079 -0.072 0.004 | 0.027 0.014 -0.016 | 0.017 0.003 -0.019 |
| Eu14 | -0.071 0.004 0.099 | 0.024 -0.154 0.026 | 0.078 0.003 0.009 | 0.008 0.033 -0.015 | -0.006 -0.021 -0.015 |
| Eu15 | -0.011 0.151 0.029 | 0.063 -0.020 0.013 | -0.061 0.114 -0.003 | -0.081 0.040 0.016 | 0.071 -0.037 -0.019 |
| Eu16 | 0.047 0.009 0.004 | -0.034 0.138 0.039 | -0.067 0.085 -0.021 | -0.069 0.046 -0.019 | -0.076 0.053 0.001 |
| Eu17 | -0.061 -0.022 0.033 | -0.004 -0.043 0.070 | -0.056 0.134 -0.006 | 0.001 -0.028 0.028 | -0.012 -0.079 0.030 |
| Eu18 | 0.022 0.132 0.018 | -0.027 0.135 0.068 | -0.092 0.155 0.002 | 0.030 0.134 -0.007 | -0.021 -0.060 0.036 |
| Eu19 | 0.021 0.068 0.019 | -0.024 -0.050 -0.078 | 0.078 -0.144 -0.012 | -0.022 -0.003 -0.218 | 0.063 0.040 0.225 |
| Eu20 | -0.035 0.094 -0.041 | 0.030 -0.085 -0.106 | -0.026 0.000 0.022 | -0.113 0.090 0.057 | 0.089 -0.069 0.032 |
| Eu21 | -0.019 0.049 -0.041 | -0.031 0.014 -0.054 | -0.122 0.136 -0.011 | 0.037 -0.006 -0.020 | 0.006 0.010 0.008 |
| Eu22 | -0.024 0.078 -0.009 | 0.078 -0.117 -0.059 | 0.017 -0.021 0.000 | 0.020 0.017 -0.006 | -0.053 -0.015 0.020 |
| Eu23 | -0.029 0.092 -0.099 | 0.086 -0.093 -0.050 | -0.101 0.053 0.042 | -0.100 -0.042 0.036 | -0.017 -0.005 0.073 |
| Eu24 | -0.019 0.152 -0.060 | 0.127 -0.066 0.020 | -0.073 0.082 0.031 | 0.034 -0.022 -0.015 | 0.012 0.003 0.014 |
| Eu25 | -0.027 -0.153 0.025 | -0.069 -0.048 0.000 | 0.113 -0.087 -0.003 | 0.035 0.022 -0.014 | 0.023 0.018 -0.011 |
| Eu26 | -0.021 0.102 -0.035 | 0.059 -0.119 -0.009 | -0.024 -0.029 -0.078 | -0.062 -0.073 0.029 | 0.087 0.026 -0.010 |
| Eu27 | 0.046 0.061 -0.024 | 0.033 -0.027 -0.008 | 0.026 -0.166 -0.023 | -0.031 -0.012 0.040 | -0.057 -0.060 0.055 |
| Eu28 | 0.082 0.011 0.031 | -0.038 0.159 0.060 | 0.046 -0.016 0.013 | -0.076 -0.038 0.006 | 0.054 0.034 -0.049 |
| Eu29 | -0.097 0.037 0.109 | -0.008 -0.098 -0.002 | -0.004 0.097 -0.048 | 0.146 -0.059 0.169 | -0.214 -0.144 -0.379 |
| Eu30 | 0.004 0.150 0.020 | 0.077 0.049 -0.017 | -0.100 0.132 0.041 | -0.076 -0.026 0.058 | 0.057 0.012 0.028 |
| Yb1 | 0.076 -0.014 0.000 | -0.106 0.155 0.084 | 0.083 -0.040 0.054 | 0.086 -0.002 -0.011 | -0.020 0.009 0.000 |
| Yb2 | 0.042 0.037 -0.098 | -0.006 0.074 -0.076 | -0.116 0.127 0.111 | 0.185 -0.045 -0.018 | 0.114 -0.040 -0.052 |
| Yb3 | -0.026 -0.264 -0.060 | -0.191 0.034 -0.052 | 0.077 -0.012 0.043 | -0.139 0.063 0.022 | 0.036 -0.020 0.132 |
| Yb4 | -0.020 0.067 -0.065 | 0.017 -0.069 0.037 | -0.079 0.118 -0.050 | 0.046 0.018 -0.023 | -0.040 -0.003 0.017 |
| Yb5 | 0.008 0.115 -0.029 | 0.148 -0.117 0.062 | -0.033 -0.092 -0.005 | 0.056 0.046 -0.033 | 0.036 0.045 -0.055 |
| Yb6 | -0.014 0.001 -0.091 | 0.099 -0.063 -0.024 | 0.040 -0.125 0.037 | -0.020 0.002 0.042 | 0.015 -0.010 -0.037 |
| Yb7 | -0.083 -0.114 0.038 | -0.060 -0.078 0.049 | 0.181 -0.092 0.029 | -0.028 -0.008 0.018 | 0.016 0.002 0.003 |
| Yb8 | 0.029 0.051 0.031 | 0.067 -0.029 0.054 | 0.088 -0.174 0.033 | -0.001 0.011 0.020 | 0.003 0.006 0.005 |
| Yb9 | -0.085 0.038 0.045 | 0.060 -0.154 0.054 | -0.021 0.089 -0.033 | 0.004 0.024 -0.023 | 0.009 0.097 -0.020 |
| Yb10 | 0.035 -0.021 -0.041 | 0.019 0.030 -0.068 | 0.054 -0.164 -0.061 | 0.050 0.054 -0.055 | -0.020 -0.027 0.013 |
| Yb11 | -0.106 -0.106 0.031 | -0.091 -0.028 0.012 | -0.090 0.180 -0.111 | 0.025 0.013 -0.026 | -0.011 -0.015 0.011 |
| Yb12 | -0.089 -0.247 -0.043 | -0.095 -0.029 0.054 | 0.159 -0.053 0.005 | -0.013 -0.002 -0.034 | 0.002 -0.012 0.027 |
| Yb13 | 0.011 0.088 0.016 | 0.085 -0.081 -0.011 | 0.029 -0.116 0.017 | 0.017 0.009 -0.016 | -0.031 -0.058 -0.076 |
| Yb14 | -0.023 -0.290 0.024 | -0.067 0.053 -0.056 | -0.053 0.062 -0.056 | 0.200 -0.023 -0.042 | 0.088 0.020 -0.061 |
| Yb15 | 0.092 0.045 0.069 | -0.007 0.056 0.041 | 0.110 -0.154 0.009 | -0.056 -0.040 0.012 | 0.028 0.021 -0.005 |
| Yb16 | -0.066 0.031 0.057 | 0.100 -0.154 0.036 | 0.015 0.043 0.043 | -0.064 -0.026 0.023 | -0.028 -0.051 0.026 |
| Sm1 | 0.036 -0.002 -0.002 | 0.003 0.032 -0.002 | 0.120 -0.141 0.005 | 0.052 -0.005 -0.002 | -0.075 -0.054 0.138 |
| Sm2 | 0.079 -0.020 -0.026 | -0.019 0.160 -0.053 | -0.054 -0.019 -0.053 | -0.178 0.018 0.058 | 0.011 0.016 -0.034 |
| Sm3 | 0.087 0.133 0.054 | 0.016 0.172 -0.059 | -0.114 0.115 -0.026 | 0.278 -0.242 -0.154 | 0.294 0.002 0.376 |
| Sm4 | -0.084 0.021 0.076 | 0.046 -0.069 0.007 | -0.074 0.109 -0.001 | 0.123 0.023 -0.075 | 0.073 0.211 0.012 |
| Sm5 | -0.076 -0.178 0.045 | -0.057 -0.017 -0.119 | -0.096 0.143 -0.008 | -0.471 0.060 -0.079 | -0.310 0.117 0.062 |
| Sm6 | -0.020 -0.041 -0.060 | -0.046 0.006 -0.087 | 0.119 -0.130 0.025 | -0.001 -0.041 -0.004 | 0.006 0.070 -0.167 |
| Sm7 | 0.055 0.019 -0.036 | 0.087 0.033 0.043 | 0.019 -0.175 -0.016 | 0.045 -0.005 -0.044 | -0.009 0.040 0.057 |
| Sm8 | 0.095 -0.043 -0.023 | -0.130 0.111 -0.127 | 0.023 -0.070 -0.025 | 0.081 -0.089 0.276 | -0.049 0.027 -0.117 |

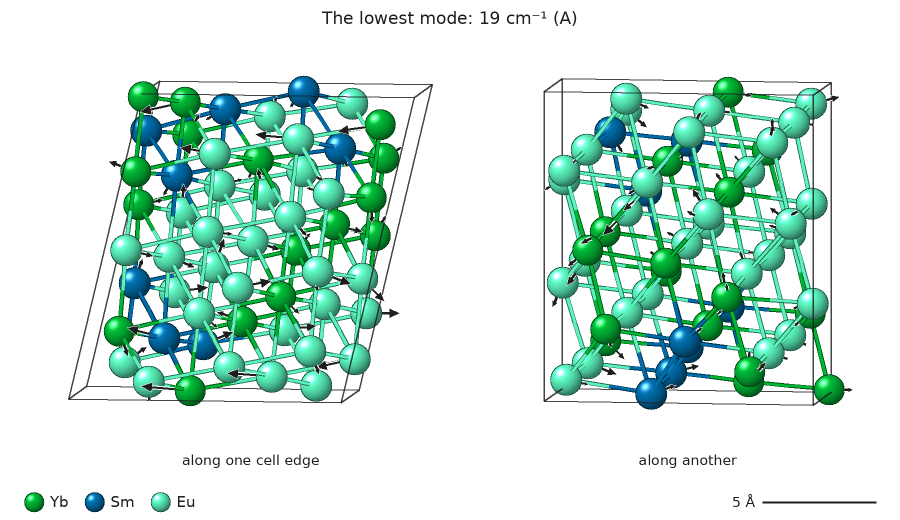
The lowest mode of ordering F3-333 (P1), at 19 cm⁻¹ (A). Its kinetic energy and motion: Eu 51%, Yb 38%. The arrows give the atoms' displacements, much enlarged and seen along two edges of the cell. Those under 15% of the largest are left out.

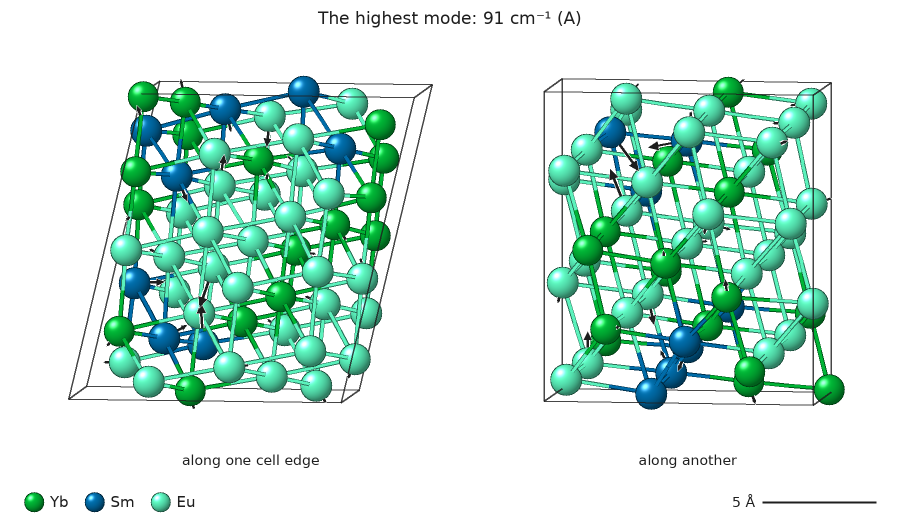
The highest mode of ordering F3-333 (P1), at 91 cm⁻¹ (A). Its kinetic energy and motion: Sm 47%, Eu 44%. The arrows give the atoms' displacements, much enlarged and seen along two edges of the cell. Those under 15% of the largest are left out.

#### Convergence and error bars

To test the settings, a mode was frozen in, by 0.03 Å for the atom that moves most, in both senses. The table has its normal coordinate Q in Å √amu, and the returned forces projected on it, in eV/(Å √amu). The frequency is 521.47 times the root of (F₋ − F₊)/2Q.

| Mode | k-mesh | Cutoff (eV) | Q | F₊ | F₋ | cm⁻¹ |
| --- | --- | --- | --- | --- | --- | --- |
| 19 cm⁻¹ (A) | 3×3×3 | 500 | 1.34990 | -0.001683 | 0.001832 | 18.81 |
| 19 cm⁻¹ (A) | 5×5×4 | 500 | 1.34990 | -0.001529 | 0.002104 | 19.13 |
| 19 cm⁻¹ (A) | 3×3×3 | 650 | 1.34990 | -0.001667 | 0.001846 | 18.81 |
| 91 cm⁻¹ (A) | 3×3×3 | 500 | 0.77117 | -0.023434 | 0.023667 | 91.13 |
| 91 cm⁻¹ (A) | 5×5×4 | 500 | 0.77117 | -0.023452 | 0.023637 | 91.12 |
| 91 cm⁻¹ (A) | 3×3×3 | 650 | 0.77117 | -0.023440 | 0.023682 | 91.15 |

So the mode at 19 cm⁻¹ (A) moves by 0.32 for the finer mesh, 0.00 for the higher cutoff, 0.05 for freezing the mode in place of single atoms and 0.09 for the noise in the force constants, which add in quadrature to ±0.4 cm⁻¹.

So the mode at 91 cm⁻¹ (A) moves by 0.01 for the finer mesh, 0.02 for the higher cutoff, 0.02 for freezing the mode in place of single atoms and 0.02 for the noise in the force constants, which add in quadrature to ±0.1 cm⁻¹.

The error bars are numerical, and rounded up. They leave out the functional's own error, which is usually the larger, and all effects of temperature.

#### Against the learned potential

The search kept no frequencies for this cell, so they can't be compared.

### Ordering F3-596 (P1)

#### The relaxed cell

A calculation with spin can converge on a state that isn't the lowest. With a U, here 4 eV on Eu, several fillings of a partly filled shell can each be self-consistent too. So a single point in r²SCAN+rVV10+U came before the relaxation, on a coarse k-mesh and with scf.lower_state_search set to standard. At that setting our DFT code can try other magnetic orders of the same cell and keep a lower one. It doesn't always try any, and no setting proves that a state is the lowest.

That run ended at an energy of -541682.8655 eV, with a net moment of 209.26 μB in its cell. The relaxed cell has a net moment of 207.12 μB, with opposed moments (29 Eu up, 1 Eu down).

Frequencies are curvatures of the energy at its minimum, and a low one moves a lot with a small error in the structure. So the cell and the atoms were relaxed again with the settings that give the forces: r²SCAN+rVV10 with a Hubbard U of 4 eV on Eu in our DFT code, with projector-augmented waves up to 500 eV and a mesh of 3×3×3 k-points through Γ. All the runs here are without spin–orbit coupling. Our DFT code's steps follow, between which the energy can also shift slightly as the basis follows the cell. The aim was forces under 0.004 eV/Å and stresses under 0.01 GPa.

| Step | Energy above the lowest (meV/atom) | Largest force component (eV/Å) | Pressure (GPa) |
| --- | --- | --- | --- |
| 1 | 17.186 | 0.3305 | -0.896 |
| 2 | 2.986 | 0.1005 | -0.351 |
| 3 | 0.338 | 0.0423 | 0.080 |
| 4 | 0.075 | 0.0186 | 0.035 |
| 5 | 0.011 | 0.0092 | -0.002 |
| 6 | 0.000 | 0.0029 | 0.000 |
| 7 | 0.512 | 0.0029 | -0.014 |
| 8 | 0.500 | 0.0015 | 0.001 |
| 9 | 0.509 | 0.0015 | 0.000 |

The volume went from 40.978 to 39.014 Å³ per atom. The total energy at rest is -10031.1804 eV per atom, which compares only with runs of the same build and settings and the same U. The space group is P1 and the point group 1. The primitive cell that it returned, averaged over that symmetry, has these vectors, as rows in Å. They fix the Cartesian axes x, y and z of every tensor below:

```
12.6258  -0.0012   0.0346
 3.5958  12.3410  -0.0566
 1.1074   3.3333  13.5057
```

| Atom | Fractional coordinates in the primitive cell | Moment (μB) |
| --- | --- | --- |
| Eu1 | 0.83170 0.83394 0.16798 | 7.26 |
| Eu2 | 0.52674 0.99108 0.12137 | 7.13 |
| Eu3 | 0.99579 0.00901 0.99338 | 7.16 |
| Eu4 | 0.77063 0.11407 0.22178 | 7.12 |
| Eu5 | 0.07119 0.97156 0.25767 | 7.16 |
| Eu6 | 0.59135 0.69988 0.07422 | 7.20 |
| Eu7 | 0.03849 0.48319 0.63801 | 7.16 |
| Eu8 | 0.11752 0.43785 0.89636 | 7.19 |
| Eu9 | 0.66620 0.65447 0.33893 | 7.19 |
| Eu10 | 0.44052 0.77489 0.55561 | 7.16 |
| Eu11 | 0.06299 0.72559 0.93992 | 7.14 |
| Eu12 | 0.68780 0.90547 0.64406 | 7.17 |
| Eu13 | 0.81530 0.59133 0.85229 | 7.18 |
| Eu14 | 0.20769 0.64441 0.47253 | 7.13 |
| Eu15 | 0.56808 0.46067 0.76103 | 7.12 |
| Eu16 | 0.10022 0.20166 0.56725 | -7.16 |
| Eu17 | 0.97026 0.51381 0.37578 | 7.20 |
| Eu18 | 0.89261 0.55155 0.11467 | 7.18 |
| Eu19 | 0.36839 0.81523 0.29240 | 7.24 |
| Eu20 | 0.14230 0.68210 0.20721 | 7.22 |
| Eu21 | 0.55995 0.21729 0.44470 | 7.10 |
| Eu22 | 0.18938 0.40270 0.15684 | 7.09 |
| Eu23 | 0.79313 0.34984 0.53652 | 7.14 |
| Eu24 | 0.60181 0.94366 0.38353 | 7.22 |
| Eu25 | 0.90782 0.79284 0.43012 | 7.19 |
| Eu26 | 0.75884 0.87706 0.90280 | 7.18 |
| Eu27 | 0.63427 0.18504 0.70401 | 7.12 |
| Eu28 | 0.29453 0.85904 0.02445 | 7.21 |
| Eu29 | 0.51141 0.74356 0.81374 | 7.16 |
| Eu30 | 0.16864 0.16823 0.83152 | 7.10 |
| Yb1 | 0.23812 0.13972 0.09240 | -0.05 |
| Yb2 | 0.93696 0.27868 0.05930 | -0.07 |
| Yb3 | 0.69590 0.15497 0.96314 | -0.13 |
| Yb4 | 0.73763 0.62177 0.59570 | 0.01 |
| Yb5 | 0.45701 0.03315 0.85869 | -0.09 |
| Yb6 | 0.86428 0.07096 0.48088 | -0.09 |
| Yb7 | 0.93335 0.03911 0.73365 | -0.10 |
| Yb8 | 0.99011 0.77121 0.68182 | -0.07 |
| Yb9 | 0.35807 0.56332 0.98757 | -0.08 |
| Yb10 | 0.43602 0.52403 0.24483 | -0.11 |
| Yb11 | 0.72225 0.38204 0.27594 | -0.09 |
| Yb12 | 0.38473 0.05935 0.60474 | -0.06 |
| Yb13 | 0.86589 0.30976 0.80231 | -0.07 |
| Yb14 | 0.64322 0.41554 0.02372 | -0.10 |
| Yb15 | 0.27775 0.61016 0.72908 | -0.09 |
| Yb16 | 0.01705 0.24084 0.31407 | -0.08 |
| Sm1 | 0.21897 0.89628 0.76079 | -0.22 |
| Sm2 | 0.34080 0.33246 0.66922 | -0.11 |
| Sm3 | 0.30240 0.10466 0.35030 | -0.18 |
| Sm4 | 0.47442 0.26256 0.18618 | -0.11 |
| Sm5 | 0.49292 0.49115 0.50015 | -0.18 |
| Sm6 | 0.41093 0.29386 0.93067 | -0.15 |
| Sm7 | 0.27726 0.36654 0.41250 | -0.17 |
| Sm8 | 0.15097 0.92923 0.51692 | -0.10 |

The PAW data set of Sm is a trivalent one, with the 4f shell in the core. That fixes the shell's number of electrons, and leaves it with no bands and no magnetic moment in this calculation. So transitions from or to 4f levels are in none of the results, and nor is any coupling of those transitions to the vibrations.

The spins are collinear and not all parallel, with 207.1 μB in the cell: opposed moments (29 Eu up, 1 Eu down); the magnetic calculations found this polymorph's lowest order in another arrangement of its atoms, so it isn't used here.

The U is a setting shared with the magnetic calculations, and not calculated for this polymorph. A U belongs to its program's projectors, so this one is our DFT code's alone.

The tensors are averaged over the crystal's symmetry without its spins, which this order may break slightly.

On the 3×3×3 k-mesh, r²SCAN+rVV10+U gives this structure no gap. The levels are filled as a metal's, with a Gaussian smearing of 0.05 eV, and the frequencies can depend on both that width and the mesh. The response to an electric field wasn't calculated, as that is done here only for gaps above 0.3 eV.

#### Displaced cells and force constants

Each atom that symmetry doesn't relate to an earlier one was moved by 0.015 Å, in as many directions as its site's symmetry needs, and in both senses unless symmetry turns one into the other. That takes 324 cells, where there would be 324 without symmetry. Our DFT code returned these energies in eV (at zero smearing) and forces along x, y and z in eV/Å, with the shifts in Å:

```
at rest; energy -541683.739375
Eu1 -0.00014 -0.00058 0.00077
Eu2 -0.00043 0.00116 -0.00034
Eu3 0.00085 -0.00035 -0.00035
Eu4 0.00052 0.00124 -0.00058
Eu5 -0.00056 -0.00122 0.00029
Eu6 -0.00008 0.00035 0.00005
Eu7 0.00059 -0.00047 -0.00096
Eu8 0.00013 -0.00055 -0.00056
Eu9 0.00031 0.00081 -0.00104
Eu10 -0.00025 -0.00003 0.00056
Eu11 0.00005 0.00028 0.00000
Eu12 0.00006 -0.00066 0.00017
Eu13 -0.00021 0.00028 -0.00037
Eu14 -0.00004 -0.00143 -0.00071
Eu15 0.00025 0.00071 -0.00046
Eu16 -0.00037 0.00110 0.00016
Eu17 -0.00105 0.00003 0.00093
Eu18 -0.00024 -0.00021 -0.00073
Eu19 0.00006 0.00039 -0.00037
Eu20 -0.00038 0.00020 -0.00029
Eu21 -0.00148 -0.00010 0.00016
Eu22 -0.00038 0.00002 -0.00078
Eu23 0.00080 -0.00093 0.00083
Eu24 0.00044 0.00021 0.00058
Eu25 0.00051 0.00002 -0.00024
Eu26 0.00001 -0.00017 -0.00070
Eu27 -0.00023 0.00030 0.00036
Eu28 -0.00079 0.00047 0.00148
Eu29 0.00039 -0.00049 -0.00009
Eu30 -0.00068 0.00084 -0.00013
Yb1 0.00133 -0.00060 -0.00014
Yb2 -0.00063 0.00025 -0.00013
Yb3 0.00004 -0.00014 -0.00012
Yb4 -0.00035 0.00060 0.00116
Yb5 0.00045 0.00005 -0.00076
Yb6 0.00016 -0.00048 0.00058
Yb7 0.00023 -0.00052 0.00078
Yb8 -0.00005 0.00022 -0.00035
Yb9 0.00061 -0.00042 -0.00049
Yb10 0.00024 -0.00070 0.00027
Yb11 -0.00084 -0.00099 -0.00105
Yb12 0.00021 0.00034 -0.00064
Yb13 0.00051 -0.00031 0.00054
Yb14 0.00022 0.00068 0.00086
Yb15 0.00062 0.00009 0.00012
Yb16 0.00094 -0.00003 -0.00017
Sm1 -0.00116 -0.00022 0.00016
Sm2 -0.00031 -0.00006 0.00012
Sm3 0.00011 0.00035 -0.00063
Sm4 0.00110 0.00028 -0.00012
Sm5 -0.00041 0.00075 0.00052
Sm6 -0.00071 -0.00067 0.00077
Sm7 0.00017 -0.00010 0.00037
Sm8 -0.00019 0.00038 0.00062

Eu1 moved by 0.01500 0.00000 0.00004; energy -541683.739222
Eu1 -0.02205 -0.00136 0.00000
Eu2 0.00545 -0.00242 0.00126
Eu3 0.00448 0.00257 -0.00457
Eu4 0.00015 0.00185 -0.00043
Eu5 0.00099 -0.00056 0.00039
Eu6 0.00112 0.00077 0.00034
Eu7 0.00041 -0.00041 -0.00076
Eu8 0.00015 -0.00080 -0.00022
Eu9 0.00389 0.00340 -0.00440
Eu10 -0.00017 0.00007 0.00034
Eu11 0.00073 0.00017 -0.00070
Eu12 0.00005 -0.00070 -0.00010
Eu13 0.00007 0.00017 -0.00060
Eu14 -0.00038 -0.00114 -0.00110
Eu15 0.00033 0.00060 -0.00052
Eu16 -0.00038 0.00103 -0.00005
Eu17 -0.00017 -0.00007 0.00112
Eu18 -0.00083 0.00044 -0.00051
Eu19 -0.00035 0.00064 0.00013
Eu20 0.00448 -0.00297 0.00119
Eu21 -0.00158 -0.00038 0.00022
Eu22 -0.00094 0.00014 -0.00091
Eu23 0.00068 -0.00069 0.00061
Eu24 0.00208 -0.00101 -0.00019
Eu25 0.00086 0.00010 0.00278
Eu26 0.00071 0.00009 0.00230
Eu27 -0.00037 0.00028 0.00046
Eu28 -0.00080 0.00069 0.00128
Eu29 0.00018 -0.00022 0.00072
Eu30 -0.00066 0.00064 -0.00013
Yb1 0.00139 -0.00042 -0.00038
Yb2 -0.00082 -0.00003 -0.00014
Yb3 0.00056 -0.00009 -0.00014
Yb4 -0.00045 0.00035 0.00126
Yb5 0.00013 0.00024 -0.00124
Yb6 0.00030 -0.00057 0.00046
Yb7 0.00027 -0.00055 0.00082
Yb8 0.00002 0.00024 -0.00039
Yb9 0.00072 -0.00046 -0.00036
Yb10 0.00034 -0.00051 0.00014
Yb11 -0.00085 -0.00121 -0.00112
Yb12 0.00027 0.00039 -0.00052
Yb13 0.00059 -0.00027 0.00051
Yb14 0.00036 0.00075 0.00098
Yb15 0.00055 -0.00008 0.00009
Yb16 0.00094 0.00008 -0.00009
Sm1 -0.00120 -0.00025 -0.00019
Sm2 -0.00048 -0.00001 -0.00008
Sm3 -0.00020 0.00061 -0.00051
Sm4 0.00074 0.00051 -0.00052
Sm5 -0.00042 0.00058 0.00083
Sm6 -0.00067 -0.00092 0.00107
Sm7 0.00021 0.00020 0.00034
Sm8 -0.00041 0.00046 0.00113

Eu1 moved by -0.01500 0.00000 -0.00004; energy -541683.739197
Eu1 0.02190 0.00018 0.00154
Eu2 -0.00645 0.00481 -0.00198
Eu3 -0.00276 -0.00326 0.00384
Eu4 0.00088 0.00056 -0.00075
Eu5 -0.00208 -0.00185 0.00019
Eu6 -0.00132 -0.00010 -0.00027
Eu7 0.00078 -0.00053 -0.00115
Eu8 0.00010 -0.00032 -0.00091
Eu9 -0.00331 -0.00183 0.00237
Eu10 -0.00036 -0.00012 0.00077
Eu11 -0.00064 0.00041 0.00073
Eu12 0.00007 -0.00059 0.00045
Eu13 -0.00048 0.00041 -0.00013
Eu14 0.00029 -0.00171 -0.00032
Eu15 0.00016 0.00081 -0.00039
Eu16 -0.00035 0.00119 0.00038
Eu17 -0.00191 0.00016 0.00073
Eu18 0.00038 -0.00080 -0.00095
Eu19 0.00049 0.00015 -0.00087
Eu20 -0.00510 0.00332 -0.00178
Eu21 -0.00141 0.00019 0.00010
Eu22 0.00016 -0.00010 -0.00064
Eu23 0.00092 -0.00118 0.00105
Eu24 -0.00118 0.00144 0.00134
Eu25 0.00014 -0.00004 -0.00330
Eu26 -0.00070 -0.00042 -0.00367
Eu27 -0.00008 0.00032 0.00025
Eu28 -0.00080 0.00025 0.00167
Eu29 0.00060 -0.00075 -0.00087
Eu30 -0.00069 0.00103 -0.00013
Yb1 0.00127 -0.00079 0.00011
Yb2 -0.00044 0.00051 -0.00011
Yb3 -0.00048 -0.00019 -0.00009
Yb4 -0.00025 0.00085 0.00105
Yb5 0.00077 -0.00015 -0.00027
Yb6 0.00003 -0.00039 0.00070
Yb7 0.00019 -0.00050 0.00075
Yb8 -0.00012 0.00021 -0.00031
Yb9 0.00051 -0.00040 -0.00061
Yb10 0.00014 -0.00089 0.00040
Yb11 -0.00085 -0.00074 -0.00099
Yb12 0.00015 0.00029 -0.00076
Yb13 0.00043 -0.00036 0.00057
Yb14 0.00008 0.00060 0.00073
Yb15 0.00070 0.00026 0.00016
Yb16 0.00096 -0.00014 -0.00024
Sm1 -0.00110 -0.00021 0.00052
Sm2 -0.00013 -0.00010 0.00031
Sm3 0.00041 0.00010 -0.00077
Sm4 0.00147 0.00002 0.00029
Sm5 -0.00041 0.00090 0.00021
Sm6 -0.00075 -0.00044 0.00047
Sm7 0.00015 -0.00042 0.00039
Sm8 0.00003 0.00029 0.00011

Eu1 moved by 0.00420 0.01440 -0.00007; energy -541683.739181
Eu1 -0.00697 -0.02364 -0.00138
Eu2 -0.00188 0.00170 -0.00059
Eu3 0.00448 0.00136 -0.00380
Eu4 0.00153 0.01045 0.00127
Eu5 0.00032 -0.00022 0.00040
Eu6 0.00009 0.00138 -0.00003
Eu7 0.00034 -0.00072 -0.00126
Eu8 0.00011 -0.00021 -0.00022
Eu9 0.00366 0.00296 -0.00348
Eu10 -0.00039 -0.00022 0.00044
Eu11 -0.00028 0.00087 0.00029
Eu12 0.00014 -0.00064 0.00022
Eu13 -0.00018 -0.00038 -0.00032
Eu14 0.00040 -0.00095 -0.00096
Eu15 0.00014 0.00059 -0.00032
Eu16 -0.00047 0.00105 0.00031
Eu17 -0.00086 0.00083 0.00098
Eu18 0.00087 0.00839 0.00057
Eu19 0.00016 -0.00019 0.00050
Eu20 -0.00185 0.00034 -0.00031
Eu21 -0.00173 0.00035 0.00030
Eu22 -0.00063 -0.00055 -0.00094
Eu23 0.00123 -0.00050 0.00059
Eu24 0.00015 0.00043 0.00045
Eu25 0.00094 -0.00007 0.00142
Eu26 0.00048 -0.00056 0.00110
Eu27 -0.00037 0.00011 0.00000
Eu28 -0.00042 -0.00009 0.00181
Eu29 0.00028 -0.00065 0.00056
Eu30 -0.00068 0.00087 0.00001
Yb1 0.00166 -0.00034 -0.00023
Yb2 -0.00104 -0.00070 0.00004
Yb3 -0.00012 0.00080 -0.00038
Yb4 -0.00052 0.00058 0.00136
Yb5 0.00042 0.00013 -0.00083
Yb6 0.00016 -0.00101 0.00051
Yb7 0.00008 -0.00097 0.00113
Yb8 0.00007 0.00020 -0.00039
Yb9 0.00053 -0.00048 -0.00067
Yb10 0.00042 -0.00049 0.00013
Yb11 -0.00139 -0.00178 -0.00100
Yb12 0.00035 0.00055 -0.00078
Yb13 0.00053 -0.00014 0.00045
Yb14 0.00041 0.00095 0.00090
Yb15 0.00069 0.00010 0.00010
Yb16 0.00120 0.00061 0.00001
Sm1 -0.00098 -0.00015 0.00009
Sm2 -0.00034 0.00000 0.00041
Sm3 -0.00007 0.00007 -0.00041
Sm4 0.00094 -0.00020 -0.00020
Sm5 -0.00054 0.00041 0.00055
Sm6 -0.00093 -0.00041 0.00039
Sm7 0.00016 -0.00011 0.00028
Sm8 -0.00031 0.00029 0.00084

Eu1 moved by -0.00420 -0.01440 0.00007; energy -541683.739205
Eu1 0.00677 0.02262 0.00285
Eu2 0.00103 0.00061 -0.00008
Eu3 -0.00278 -0.00204 0.00310
Eu4 -0.00050 -0.00781 -0.00242
Eu5 -0.00140 -0.00222 0.00020
Eu6 -0.00027 -0.00066 0.00013
Eu7 0.00084 -0.00021 -0.00064
Eu8 0.00015 -0.00092 -0.00092
Eu9 -0.00307 -0.00138 0.00142
Eu10 -0.00012 0.00015 0.00069
Eu11 0.00033 -0.00028 -0.00021
Eu12 -0.00002 -0.00068 0.00013
Eu13 -0.00021 0.00097 -0.00040
Eu14 -0.00049 -0.00189 -0.00046
Eu15 0.00035 0.00081 -0.00059
Eu16 -0.00027 0.00116 0.00002
Eu17 -0.00123 -0.00076 0.00089
Eu18 -0.00130 -0.00898 -0.00213
Eu19 -0.00002 0.00097 -0.00125
Eu20 0.00104 0.00003 -0.00032
Eu21 -0.00123 -0.00055 0.00002
Eu22 -0.00013 0.00063 -0.00060
Eu23 0.00038 -0.00136 0.00109
Eu24 0.00074 -0.00004 0.00063
Eu25 0.00007 0.00011 -0.00191
Eu26 -0.00044 0.00021 -0.00243
Eu27 -0.00008 0.00049 0.00072
Eu28 -0.00116 0.00102 0.00118
Eu29 0.00049 -0.00032 -0.00073
Eu30 -0.00066 0.00082 -0.00028
Yb1 0.00100 -0.00088 -0.00004
Yb2 -0.00023 0.00118 -0.00029
Yb3 0.00018 -0.00103 0.00010
Yb4 -0.00018 0.00061 0.00094
Yb5 0.00046 -0.00002 -0.00068
Yb6 0.00018 0.00006 0.00065
Yb7 0.00038 -0.00009 0.00044
Yb8 -0.00016 0.00024 -0.00031
Yb9 0.00069 -0.00037 -0.00032
Yb10 0.00007 -0.00092 0.00040
Yb11 -0.00030 -0.00018 -0.00111
Yb12 0.00007 0.00013 -0.00050
Yb13 0.00049 -0.00050 0.00064
Yb14 0.00003 0.00037 0.00082
Yb15 0.00057 0.00008 0.00015
Yb16 0.00068 -0.00068 -0.00033
Sm1 -0.00132 -0.00030 0.00023
Sm2 -0.00027 -0.00011 -0.00017
Sm3 0.00029 0.00067 -0.00086
Sm4 0.00126 0.00074 -0.00002
Sm5 -0.00031 0.00105 0.00049
Sm6 -0.00049 -0.00093 0.00114
Sm7 0.00018 -0.00012 0.00045
Sm8 -0.00007 0.00047 0.00038

Eu1 moved by 0.00119 0.00358 0.01452; energy -541683.739211
Eu1 -0.00274 -0.00839 -0.02485
Eu2 0.00014 0.00086 -0.00020
Eu3 -0.00172 -0.00218 0.00200
Eu4 0.00083 0.00534 0.00023
Eu5 -0.00030 -0.00095 0.00045
Eu6 0.00045 0.00054 0.00054
Eu7 0.00073 -0.00090 -0.00076
Eu8 0.00045 -0.00038 -0.00038
Eu9 -0.00172 -0.00044 0.00099
Eu10 -0.00064 -0.00003 0.00067
Eu11 -0.00049 0.00039 0.00074
Eu12 0.00028 -0.00042 0.00072
Eu13 -0.00042 0.00052 -0.00096
Eu14 -0.00023 -0.00155 -0.00136
Eu15 0.00029 0.00067 -0.00045
Eu16 -0.00021 0.00124 0.00019
Eu17 -0.00066 0.00009 0.00188
Eu18 0.00002 0.00389 -0.00022
Eu19 0.00046 0.00079 -0.00036
Eu20 0.00026 0.00021 -0.00026
Eu21 -0.00142 0.00029 0.00014
Eu22 -0.00075 -0.00023 -0.00054
Eu23 0.00068 -0.00111 0.00082
Eu24 -0.00045 0.00048 0.00115
Eu25 0.00340 0.00088 0.00876
Eu26 0.00272 0.00018 0.00786
Eu27 -0.00025 -0.00007 0.00051
Eu28 -0.00069 0.00097 0.00139
Eu29 0.00084 -0.00031 0.00015
Eu30 -0.00083 0.00082 -0.00011
Yb1 0.00130 -0.00051 -0.00034
Yb2 -0.00061 -0.00014 -0.00016
Yb3 0.00016 0.00004 0.00052
Yb4 -0.00046 0.00063 0.00067
Yb5 0.00038 0.00016 -0.00110
Yb6 -0.00007 -0.00087 0.00005
Yb7 0.00047 -0.00043 0.00034
Yb8 -0.00002 0.00049 -0.00008
Yb9 0.00039 -0.00039 -0.00058
Yb10 0.00023 -0.00069 0.00020
Yb11 -0.00085 -0.00116 -0.00103
Yb12 0.00024 0.00028 -0.00056
Yb13 0.00053 -0.00030 0.00042
Yb14 0.00011 0.00080 0.00070
Yb15 0.00058 0.00008 0.00016
Yb16 0.00111 0.00022 -0.00012
Sm1 -0.00142 -0.00013 0.00022
Sm2 -0.00055 0.00002 0.00019
Sm3 -0.00037 0.00039 -0.00078
Sm4 0.00118 0.00017 -0.00010
Sm5 -0.00034 0.00095 0.00036
Sm6 -0.00027 -0.00092 0.00097
Sm7 0.00008 -0.00021 0.00034
Sm8 0.00012 0.00029 0.00087

Eu1 moved by -0.00119 -0.00358 -0.01452; energy -541683.739133
Eu1 0.00246 0.00722 0.02628
Eu2 -0.00098 0.00142 -0.00049
Eu3 0.00341 0.00148 -0.00271
Eu4 0.00020 -0.00285 -0.00139
Eu5 -0.00085 -0.00153 0.00011
Eu6 -0.00059 0.00018 -0.00040
Eu7 0.00045 -0.00005 -0.00114
Eu8 -0.00020 -0.00074 -0.00074
Eu9 0.00234 0.00204 -0.00308
Eu10 0.00012 -0.00004 0.00046
Eu11 0.00061 0.00016 -0.00074
Eu12 -0.00014 -0.00087 -0.00037
Eu13 0.00001 0.00006 0.00025
Eu14 0.00014 -0.00131 -0.00007
Eu15 0.00019 0.00072 -0.00048
Eu16 -0.00053 0.00098 0.00013
Eu17 -0.00144 -0.00002 -0.00002
Eu18 -0.00050 -0.00432 -0.00127
Eu19 -0.00032 -0.00001 -0.00038
Eu20 -0.00104 0.00021 -0.00031
Eu21 -0.00154 -0.00047 0.00017
Eu22 -0.00001 0.00028 -0.00101
Eu23 0.00094 -0.00076 0.00086
Eu24 0.00130 -0.00003 -0.00002
Eu25 -0.00229 -0.00079 -0.00902
Eu26 -0.00277 -0.00051 -0.00943
Eu27 -0.00020 0.00068 0.00020
Eu28 -0.00090 -0.00003 0.00157
Eu29 -0.00007 -0.00065 -0.00031
Eu30 -0.00052 0.00086 -0.00015
Yb1 0.00136 -0.00069 0.00007
Yb2 -0.00066 0.00063 -0.00009
Yb3 -0.00009 -0.00029 -0.00077
Yb4 -0.00023 0.00056 0.00164
Yb5 0.00051 -0.00005 -0.00041
Yb6 0.00040 -0.00009 0.00111
Yb7 0.00000 -0.00063 0.00123
Yb8 -0.00008 -0.00004 -0.00062
Yb9 0.00082 -0.00046 -0.00040
Yb10 0.00026 -0.00071 0.00034
Yb11 -0.00083 -0.00080 -0.00108
Yb12 0.00017 0.00039 -0.00071
Yb13 0.00049 -0.00033 0.00066
Yb14 0.00033 0.00055 0.00102
Yb15 0.00068 0.00010 0.00008
Yb16 0.00078 -0.00029 -0.00021
Sm1 -0.00089 -0.00032 0.00010
Sm2 -0.00007 -0.00014 0.00004
Sm3 0.00059 0.00032 -0.00050
Sm4 0.00102 0.00037 -0.00014
Sm5 -0.00048 0.00054 0.00069
Sm6 -0.00114 -0.00043 0.00056
Sm7 0.00026 0.00000 0.00041
Sm8 -0.00050 0.00047 0.00036

Eu2 moved by 0.01500 0.00000 0.00004; energy -541683.739114
Eu1 0.00587 -0.00388 0.00167
Eu2 -0.03357 0.00104 -0.00102
Eu3 0.00031 -0.00026 -0.00005
Eu4 0.00205 0.00225 0.00003
Eu5 -0.00135 -0.00128 0.00082
Eu6 0.00012 0.00092 0.00038
Eu7 0.00071 -0.00055 -0.00113
Eu8 0.00026 -0.00061 -0.00055
Eu9 0.00022 0.00081 -0.00089
Eu10 -0.00054 -0.00035 0.00060
Eu11 0.00003 -0.00008 -0.00025
Eu12 0.00007 -0.00070 0.00014
Eu13 -0.00027 0.00015 -0.00013
Eu14 -0.00015 -0.00145 -0.00057
Eu15 0.00026 0.00079 -0.00057
Eu16 -0.00030 0.00109 0.00031
Eu17 -0.00113 -0.00017 0.00116
Eu18 -0.00052 -0.00009 -0.00080
Eu19 0.00431 0.00288 -0.00416
Eu20 0.00035 0.00041 -0.00029
Eu21 -0.00138 -0.00011 -0.00019
Eu22 -0.00090 0.00057 -0.00070
Eu23 0.00089 -0.00112 0.00080
Eu24 0.00106 0.00054 0.00390
Eu25 0.00021 0.00024 -0.00048
Eu26 0.00128 -0.00054 -0.00169
Eu27 -0.00022 0.00013 0.00079
Eu28 0.00085 0.00043 0.00217
Eu29 0.00045 -0.00070 -0.00070
Eu30 -0.00151 0.00119 -0.00087
Yb1 0.01197 -0.00657 0.00159
Yb2 -0.00051 0.00047 -0.00019
Yb3 0.00668 0.00380 -0.00587
Yb4 -0.00034 0.00075 0.00122
Yb5 0.00158 0.00016 0.00244
Yb6 0.00007 -0.00051 0.00076
Yb7 0.00019 -0.00055 0.00064
Yb8 -0.00002 0.00030 -0.00036
Yb9 0.00056 -0.00024 -0.00041
Yb10 0.00035 -0.00084 0.00015
Yb11 -0.00088 -0.00076 -0.00101
Yb12 0.00013 0.00027 -0.00086
Yb13 0.00023 -0.00042 0.00051
Yb14 -0.00009 0.00024 0.00097
Yb15 0.00074 0.00014 0.00008
Yb16 0.00137 -0.00028 -0.00040
Sm1 -0.00110 -0.00001 0.00097
Sm2 -0.00040 -0.00025 0.00027
Sm3 0.00150 0.00003 -0.00032
Sm4 0.00032 0.00196 0.00011
Sm5 -0.00047 0.00074 0.00050
Sm6 0.00058 -0.00075 0.00092
Sm7 0.00004 0.00013 0.00040
Sm8 -0.00005 0.00061 0.00002

Eu2 moved by -0.01500 0.00000 -0.00004; energy -541683.739140
Eu1 -0.00603 0.00262 -0.00012
Eu2 0.03268 0.00124 0.00034
Eu3 0.00135 -0.00045 -0.00063
Eu4 -0.00098 0.00029 -0.00117
Eu5 0.00025 -0.00118 -0.00023
Eu6 -0.00025 -0.00021 -0.00024
Eu7 0.00048 -0.00040 -0.00078
Eu8 -0.00001 -0.00050 -0.00057
Eu9 0.00040 0.00081 -0.00125
Eu10 0.00001 0.00029 0.00050
Eu11 0.00008 0.00065 0.00024
Eu12 0.00006 -0.00061 0.00022
Eu13 -0.00016 0.00042 -0.00060
Eu14 0.00007 -0.00143 -0.00085
Eu15 0.00023 0.00061 -0.00036
Eu16 -0.00043 0.00111 0.00002
Eu17 -0.00097 0.00021 0.00072
Eu18 0.00003 -0.00031 -0.00068
Eu19 -0.00422 -0.00214 0.00346
Eu20 -0.00108 0.00000 -0.00028
Eu21 -0.00160 -0.00008 0.00050
Eu22 0.00014 -0.00055 -0.00086
Eu23 0.00073 -0.00074 0.00085
Eu24 -0.00018 -0.00011 -0.00276
Eu25 0.00081 -0.00016 -0.00002
Eu26 -0.00128 0.00019 0.00029
Eu27 -0.00024 0.00047 -0.00007
Eu28 -0.00248 0.00048 0.00078
Eu29 0.00035 -0.00026 0.00054
Eu30 0.00017 0.00049 0.00061
Yb1 -0.00954 0.00553 -0.00190
Yb2 -0.00075 0.00002 -0.00007
Yb3 -0.00652 -0.00400 0.00551
Yb4 -0.00035 0.00043 0.00111
Yb5 -0.00067 -0.00005 -0.00393
Yb6 0.00027 -0.00045 0.00040
Yb7 0.00029 -0.00050 0.00091
Yb8 -0.00009 0.00016 -0.00033
Yb9 0.00065 -0.00062 -0.00057
Yb10 0.00012 -0.00055 0.00040
Yb11 -0.00079 -0.00120 -0.00108
Yb12 0.00029 0.00041 -0.00042
Yb13 0.00079 -0.00019 0.00056
Yb14 0.00053 0.00110 0.00075
Yb15 0.00052 0.00003 0.00017
Yb16 0.00051 0.00020 0.00007
Sm1 -0.00122 -0.00044 -0.00066
Sm2 -0.00022 0.00014 -0.00004
Sm3 -0.00127 0.00070 -0.00094
Sm4 0.00186 -0.00145 -0.00039
Sm5 -0.00034 0.00076 0.00054
Sm6 -0.00199 -0.00062 0.00065
Sm7 0.00029 -0.00033 0.00035
Sm8 -0.00033 0.00015 0.00123

Eu2 moved by 0.00420 0.01440 -0.00007; energy -541683.739152
Eu1 -0.00195 0.00006 0.00062
Eu2 -0.00979 -0.02940 0.00122
Eu3 0.00057 -0.00052 -0.00018
Eu4 0.00146 0.00182 -0.00037
Eu5 -0.00064 -0.00182 0.00049
Eu6 0.00034 0.00835 0.00137
Eu7 0.00084 -0.00067 -0.00086
Eu8 0.00007 -0.00032 -0.00090
Eu9 0.00035 0.00075 -0.00087
Eu10 -0.00059 -0.00025 0.00062
Eu11 -0.00035 0.00010 -0.00014
Eu12 0.00031 -0.00063 0.00007
Eu13 -0.00028 0.00074 -0.00011
Eu14 -0.00041 -0.00146 -0.00057
Eu15 0.00055 0.00113 -0.00074
Eu16 -0.00024 0.00116 0.00010
Eu17 -0.00091 -0.00014 0.00123
Eu18 -0.00044 -0.00081 -0.00096
Eu19 0.00411 0.00259 -0.00405
Eu20 0.00002 0.00044 -0.00020
Eu21 -0.00152 -0.00072 0.00005
Eu22 -0.00028 -0.00077 -0.00076
Eu23 0.00083 -0.00117 0.00090
Eu24 0.00089 -0.00008 0.00249
Eu25 0.00056 0.00029 -0.00032
Eu26 -0.00015 0.00076 -0.00039
Eu27 -0.00019 0.00025 0.00055
Eu28 0.00056 0.00141 0.00222
Eu29 0.00027 -0.00127 -0.00036
Eu30 -0.00089 0.00085 -0.00032
Yb1 -0.00169 0.00044 -0.00048
Yb2 -0.00021 0.00041 -0.00016
Yb3 0.00549 0.00272 -0.00475
Yb4 -0.00040 0.00044 0.00084
Yb5 0.00107 0.00007 0.00178
Yb6 0.00012 -0.00045 0.00072
Yb7 0.00015 -0.00065 0.00061
Yb8 0.00004 0.00028 -0.00041
Yb9 0.00068 0.00046 -0.00065
Yb10 0.00000 -0.00137 0.00024
Yb11 -0.00042 -0.00019 -0.00084
Yb12 0.00028 0.00042 -0.00047
Yb13 0.00029 -0.00046 0.00052
Yb14 0.00002 -0.00028 0.00090
Yb15 0.00061 0.00018 -0.00002
Yb16 0.00097 0.00013 -0.00005
Sm1 -0.00112 -0.00018 0.00061
Sm2 -0.00069 -0.00029 -0.00047
Sm3 0.00046 0.00120 -0.00080
Sm4 0.00220 0.01268 0.00274
Sm5 -0.00008 0.00084 0.00050
Sm6 -0.00064 0.00198 -0.00141
Sm7 -0.00027 0.00041 0.00082
Sm8 0.00007 0.00050 0.00031

Eu2 moved by -0.00420 -0.01440 0.00007; energy -541683.739116
Eu1 0.00167 -0.00123 0.00088
Eu2 0.00894 0.03173 -0.00189
Eu3 0.00110 -0.00019 -0.00052
Eu4 -0.00041 0.00065 -0.00077
Eu5 -0.00047 -0.00065 0.00010
Eu6 -0.00051 -0.00785 -0.00132
Eu7 0.00034 -0.00026 -0.00106
Eu8 0.00020 -0.00079 -0.00022
Eu9 0.00028 0.00086 -0.00122
Eu10 0.00007 0.00018 0.00048
Eu11 0.00046 0.00046 0.00015
Eu12 -0.00018 -0.00069 0.00027
Eu13 -0.00014 -0.00017 -0.00064
Eu14 0.00032 -0.00142 -0.00086
Eu15 -0.00006 0.00027 -0.00019
Eu16 -0.00048 0.00105 0.00023
Eu17 -0.00118 0.00021 0.00064
Eu18 -0.00003 0.00041 -0.00051
Eu19 -0.00405 -0.00182 0.00334
Eu20 -0.00078 -0.00005 -0.00037
Eu21 -0.00145 0.00051 0.00025
Eu22 -0.00047 0.00079 -0.00079
Eu23 0.00079 -0.00070 0.00076
Eu24 0.00000 0.00052 -0.00138
Eu25 0.00046 -0.00024 -0.00015
Eu26 0.00014 -0.00107 -0.00096
Eu27 -0.00026 0.00036 0.00017
Eu28 -0.00214 -0.00047 0.00073
Eu29 0.00051 0.00032 0.00022
Eu30 -0.00046 0.00083 0.00006
Yb1 0.00438 -0.00168 0.00022
Yb2 -0.00106 0.00008 -0.00010
Yb3 -0.00533 -0.00299 0.00445
Yb4 -0.00029 0.00075 0.00148
Yb5 -0.00016 0.00003 -0.00325
Yb6 0.00021 -0.00050 0.00043
Yb7 0.00031 -0.00040 0.00094
Yb8 -0.00015 0.00017 -0.00027
Yb9 0.00053 -0.00131 -0.00034
Yb10 0.00050 -0.00003 0.00029
Yb11 -0.00126 -0.00178 -0.00125
Yb12 0.00014 0.00025 -0.00080
Yb13 0.00073 -0.00016 0.00055
Yb14 0.00040 0.00161 0.00084
Yb15 0.00064 -0.00001 0.00027
Yb16 0.00091 -0.00020 -0.00028
Sm1 -0.00120 -0.00027 -0.00029
Sm2 0.00008 0.00017 0.00070
Sm3 -0.00024 -0.00050 -0.00045
Sm4 0.00004 -0.01182 -0.00291
Sm5 -0.00075 0.00066 0.00055
Sm6 -0.00081 -0.00326 0.00286
Sm7 0.00060 -0.00061 -0.00008
Sm8 -0.00045 0.00027 0.00092

Eu2 moved by 0.00119 0.00358 0.01452; energy -541683.739190
Eu1 0.00102 -0.00115 0.00093
Eu2 -0.00367 -0.00488 -0.03249
Eu3 0.00120 -0.00023 -0.00041
Eu4 0.00183 0.00166 0.00004
Eu5 -0.00044 -0.00119 0.00012
Eu6 0.00014 0.00353 0.00070
Eu7 0.00040 -0.00045 -0.00088
Eu8 0.00039 -0.00078 -0.00062
Eu9 0.00020 0.00076 -0.00108
Eu10 -0.00024 -0.00003 -0.00005
Eu11 -0.00008 0.00022 -0.00027
Eu12 0.00032 -0.00049 0.00086
Eu13 -0.00014 0.00070 -0.00032
Eu14 -0.00005 -0.00132 -0.00054
Eu15 0.00006 0.00053 -0.00031
Eu16 -0.00024 0.00121 0.00003
Eu17 -0.00078 -0.00003 0.00097
Eu18 -0.00055 -0.00047 -0.00057
Eu19 -0.00287 -0.00179 0.00257
Eu20 -0.00024 0.00025 -0.00024
Eu21 -0.00186 -0.00011 -0.00029
Eu22 -0.00027 -0.00022 -0.00082
Eu23 0.00070 -0.00094 0.00075
Eu24 0.00289 0.00101 0.01077
Eu25 0.00048 -0.00007 -0.00064
Eu26 -0.00059 0.00011 0.00029
Eu27 0.00013 0.00045 -0.00069
Eu28 -0.00014 0.00067 0.00241
Eu29 0.00011 -0.00110 -0.00081
Eu30 -0.00147 0.00090 -0.00094
Yb1 0.00183 -0.00096 -0.00011
Yb2 -0.00066 0.00017 -0.00013
Yb3 -0.00387 -0.00226 0.00336
Yb4 -0.00023 0.00044 0.00113
Yb5 0.00379 0.00081 0.01035
Yb6 0.00036 -0.00051 0.00065
Yb7 -0.00002 -0.00053 0.00095
Yb8 -0.00010 0.00032 -0.00040
Yb9 0.00071 -0.00029 -0.00043
Yb10 0.00005 -0.00100 0.00027
Yb11 -0.00074 -0.00075 -0.00101
Yb12 0.00024 0.00025 -0.00042
Yb13 0.00067 -0.00039 0.00033
Yb14 0.00021 0.00048 0.00085
Yb15 0.00061 0.00005 0.00025
Yb16 0.00089 0.00005 -0.00017
Sm1 -0.00073 0.00006 0.00048
Sm2 -0.00020 -0.00042 0.00048
Sm3 0.00021 0.00088 0.00061
Sm4 0.00206 0.00699 0.00065
Sm5 -0.00037 0.00087 0.00045
Sm6 -0.00056 -0.00135 0.00214
Sm7 -0.00007 0.00031 0.00049
Sm8 -0.00036 0.00003 0.00074

Eu2 moved by -0.00119 -0.00358 -0.01452; energy -541683.739066
Eu1 -0.00134 -0.00001 0.00060
Eu2 0.00278 0.00715 0.03187
Eu3 0.00048 -0.00049 -0.00027
Eu4 -0.00081 0.00083 -0.00121
Eu5 -0.00069 -0.00127 0.00047
Eu6 -0.00027 -0.00282 -0.00060
Eu7 0.00079 -0.00051 -0.00103
Eu8 -0.00014 -0.00032 -0.00050
Eu9 0.00042 0.00086 -0.00105
Eu10 -0.00029 -0.00004 0.00114
Eu11 0.00018 0.00034 0.00027
Eu12 -0.00019 -0.00080 -0.00050
Eu13 -0.00028 -0.00013 -0.00040
Eu14 -0.00004 -0.00155 -0.00088
Eu15 0.00043 0.00086 -0.00061
Eu16 -0.00048 0.00099 0.00030
Eu17 -0.00132 0.00008 0.00090
Eu18 0.00007 0.00006 -0.00091
Eu19 0.00298 0.00255 -0.00330
Eu20 -0.00050 0.00016 -0.00033
Eu21 -0.00113 -0.00009 0.00059
Eu22 -0.00049 0.00025 -0.00073
Eu23 0.00092 -0.00092 0.00091
Eu24 -0.00193 -0.00057 -0.00939
Eu25 0.00055 0.00016 0.00015
Eu26 0.00062 -0.00047 -0.00172
Eu27 -0.00059 0.00014 0.00144
Eu28 -0.00142 0.00029 0.00055
Eu29 0.00069 0.00016 0.00066
Eu30 0.00013 0.00076 0.00070
Yb1 0.00089 -0.00027 -0.00016
Yb2 -0.00060 0.00033 -0.00013
Yb3 0.00396 0.00201 -0.00359
Yb4 -0.00047 0.00075 0.00120
Yb5 -0.00300 -0.00074 -0.01218
Yb6 -0.00004 -0.00046 0.00052
Yb7 0.00050 -0.00051 0.00060
Yb8 -0.00001 0.00015 -0.00029
Yb9 0.00050 -0.00056 -0.00054
Yb10 0.00043 -0.00040 0.00028
Yb11 -0.00094 -0.00121 -0.00109
Yb12 0.00018 0.00042 -0.00086
Yb13 0.00036 -0.00022 0.00075
Yb14 0.00022 0.00088 0.00087
Yb15 0.00064 0.00012 0.00000
Yb16 0.00100 -0.00013 -0.00017
Sm1 -0.00158 -0.00052 -0.00016
Sm2 -0.00042 0.00030 -0.00026
Sm3 -0.00001 -0.00013 -0.00182
Sm4 0.00018 -0.00637 -0.00091
Sm5 -0.00044 0.00063 0.00060
Sm6 -0.00085 0.00000 -0.00060
Sm7 0.00039 -0.00051 0.00025
Sm8 -0.00002 0.00073 0.00050

Eu3 moved by 0.01500 0.00000 0.00004; energy -541683.739165
Eu1 0.00346 0.00210 -0.00281
Eu2 -0.00095 0.00104 0.00010
Eu3 -0.03134 -0.00062 0.00010
Eu4 0.00168 0.00073 -0.00091
Eu5 0.00023 -0.00066 0.00312
Eu6 0.00010 0.00071 -0.00012
Eu7 0.00057 -0.00023 -0.00124
Eu8 -0.00006 -0.00116 -0.00009
Eu9 0.00031 0.00070 -0.00101
Eu10 0.00004 0.00013 0.00061
Eu11 0.00008 0.00062 0.00020
Eu12 -0.00002 -0.00058 0.00068
Eu13 -0.00044 0.00042 -0.00037
Eu14 -0.00001 -0.00157 -0.00056
Eu15 0.00041 0.00061 -0.00027
Eu16 -0.00030 0.00127 0.00041
Eu17 -0.00108 0.00031 0.00081
Eu18 -0.00037 -0.00050 -0.00046
Eu19 -0.00006 0.00057 -0.00033
Eu20 -0.00001 0.00023 -0.00047
Eu21 -0.00130 0.00004 0.00019
Eu22 -0.00046 0.00040 -0.00081
Eu23 0.00072 -0.00111 0.00089
Eu24 0.00042 0.00013 0.00014
Eu25 0.00026 -0.00016 -0.00033
Eu26 0.00224 0.00090 -0.00019
Eu27 -0.00075 0.00041 -0.00021
Eu28 0.00702 -0.00387 0.00228
Eu29 0.00060 -0.00064 -0.00025
Eu30 0.00498 0.00428 -0.00557
Yb1 0.00205 -0.00046 -0.00029
Yb2 -0.00049 0.00145 0.00020
Yb3 0.00893 -0.00444 0.00114
Yb4 -0.00039 0.00058 0.00105
Yb5 0.00051 0.00004 -0.00060
Yb6 0.00010 -0.00047 0.00041
Yb7 0.00142 -0.00043 0.00404
Yb8 -0.00020 0.00003 -0.00045
Yb9 0.00052 -0.00023 -0.00051
Yb10 0.00025 -0.00089 0.00042
Yb11 -0.00089 -0.00100 -0.00103
Yb12 0.00034 0.00039 -0.00083
Yb13 0.00127 -0.00079 0.00095
Yb14 -0.00023 0.00107 0.00085
Yb15 0.00064 -0.00004 0.00011
Yb16 0.00079 -0.00010 -0.00009
Sm1 -0.00028 -0.00003 -0.00022
Sm2 -0.00056 -0.00055 0.00038
Sm3 -0.00006 0.00045 -0.00043
Sm4 0.00152 -0.00015 -0.00029
Sm5 -0.00053 0.00083 0.00048
Sm6 -0.00083 -0.00016 0.00052
Sm7 0.00034 -0.00010 0.00013
Sm8 -0.00019 0.00043 0.00039

Eu3 moved by -0.01500 0.00000 -0.00004; energy -541683.739099
Eu1 -0.00378 -0.00330 0.00440
Eu2 0.00010 0.00128 -0.00079
Eu3 0.03314 -0.00015 -0.00078
Eu4 -0.00063 0.00175 -0.00027
Eu5 -0.00138 -0.00181 -0.00253
Eu6 -0.00025 -0.00001 0.00024
Eu7 0.00062 -0.00072 -0.00068
Eu8 0.00032 0.00005 -0.00104
Eu9 0.00031 0.00090 -0.00110
Eu10 -0.00056 -0.00019 0.00049
Eu11 0.00002 -0.00002 -0.00018
Eu12 0.00014 -0.00072 -0.00031
Eu13 0.00001 0.00014 -0.00037
Eu14 -0.00007 -0.00130 -0.00085
Eu15 0.00008 0.00077 -0.00065
Eu16 -0.00043 0.00094 -0.00007
Eu17 -0.00102 -0.00026 0.00106
Eu18 -0.00011 0.00010 -0.00102
Eu19 0.00017 0.00021 -0.00040
Eu20 -0.00073 0.00021 -0.00012
Eu21 -0.00168 -0.00023 0.00011
Eu22 -0.00030 -0.00035 -0.00075
Eu23 0.00091 -0.00077 0.00078
Eu24 0.00045 0.00030 0.00100
Eu25 0.00078 0.00021 -0.00016
Eu26 -0.00231 -0.00128 -0.00123
Eu27 0.00031 0.00019 0.00092
Eu28 -0.00845 0.00470 0.00070
Eu29 0.00019 -0.00032 0.00008
Eu30 -0.00628 -0.00256 0.00522
Yb1 0.00068 -0.00069 0.00005
Yb2 -0.00078 -0.00101 -0.00047
Yb3 -0.00909 0.00430 -0.00141
Yb4 -0.00030 0.00063 0.00127
Yb5 0.00037 0.00007 -0.00091
Yb6 0.00023 -0.00049 0.00074
Yb7 -0.00094 -0.00060 -0.00246
Yb8 0.00010 0.00044 -0.00025
Yb9 0.00068 -0.00061 -0.00046
Yb10 0.00024 -0.00051 0.00013
Yb11 -0.00080 -0.00097 -0.00106
Yb12 0.00008 0.00029 -0.00044
Yb13 -0.00025 0.00015 0.00014
Yb14 0.00067 0.00028 0.00087
Yb15 0.00061 0.00022 0.00013
Yb16 0.00110 0.00003 -0.00024
Sm1 -0.00204 -0.00041 0.00053
Sm2 -0.00006 0.00043 -0.00016
Sm3 0.00030 0.00025 -0.00086
Sm4 0.00069 0.00070 0.00005
Sm5 -0.00030 0.00066 0.00056
Sm6 -0.00058 -0.00119 0.00100
Sm7 -0.00002 -0.00010 0.00060
Sm8 -0.00018 0.00032 0.00085

Eu3 moved by 0.00420 0.01440 -0.00007; energy -541683.739119
Eu1 0.00368 0.00104 -0.00249
Eu2 -0.00049 0.00093 -0.00005
Eu3 -0.00840 -0.03223 -0.00120
Eu4 0.00093 0.00187 -0.00065
Eu5 -0.00014 -0.00084 0.00166
Eu6 0.00029 0.00054 -0.00012
Eu7 0.00069 -0.00022 -0.00122
Eu8 -0.00033 -0.00173 -0.00016
Eu9 0.00022 0.00091 -0.00098
Eu10 -0.00011 0.00009 0.00053
Eu11 0.00096 0.00983 0.00215
Eu12 0.00030 -0.00075 0.00061
Eu13 0.00004 0.00102 -0.00028
Eu14 -0.00006 -0.00190 -0.00088
Eu15 0.00010 0.00067 -0.00051
Eu16 -0.00022 0.00107 0.00027
Eu17 -0.00065 0.00017 0.00101
Eu18 -0.00077 -0.00122 -0.00066
Eu19 0.00043 0.00035 -0.00044
Eu20 -0.00039 0.00040 -0.00028
Eu21 -0.00130 0.00025 0.00020
Eu22 -0.00009 0.00084 -0.00078
Eu23 0.00064 -0.00099 0.00074
Eu24 0.00051 -0.00011 0.00030
Eu25 0.00010 -0.00013 -0.00020
Eu26 0.00136 0.00111 -0.00043
Eu27 -0.00016 0.00030 0.00025
Eu28 -0.00300 0.00135 0.00111
Eu29 -0.00014 -0.00027 -0.00002
Eu30 0.00389 0.00328 -0.00433
Yb1 0.00128 -0.00013 -0.00026
Yb2 0.00049 0.01222 0.00271
Yb3 -0.00175 0.00087 -0.00027
Yb4 -0.00031 0.00068 0.00096
Yb5 0.00050 -0.00016 -0.00075
Yb6 0.00016 -0.00043 0.00064
Yb7 0.00094 -0.00001 0.00351
Yb8 -0.00035 -0.00039 -0.00083
Yb9 0.00057 -0.00068 -0.00054
Yb10 0.00007 -0.00079 0.00026
Yb11 -0.00077 -0.00063 -0.00104
Yb12 0.00015 0.00022 -0.00068
Yb13 0.00051 0.00141 -0.00037
Yb14 0.00050 -0.00007 0.00089
Yb15 0.00065 0.00040 0.00021
Yb16 0.00070 -0.00042 -0.00043
Sm1 -0.00061 0.00049 0.00062
Sm2 -0.00082 0.00006 0.00054
Sm3 0.00016 0.00044 -0.00066
Sm4 0.00056 0.00052 -0.00006
Sm5 -0.00042 0.00067 0.00055
Sm6 -0.00012 -0.00056 0.00066
Sm7 0.00013 -0.00002 0.00028
Sm8 -0.00016 0.00060 0.00080

Eu3 moved by -0.00420 -0.01440 0.00007; energy -541683.739133
Eu1 -0.00400 -0.00224 0.00407
Eu2 -0.00037 0.00138 -0.00063
Eu3 0.01008 0.03136 0.00049
Eu4 0.00013 0.00060 -0.00055
Eu5 -0.00101 -0.00163 -0.00110
Eu6 -0.00045 0.00016 0.00024
Eu7 0.00050 -0.00073 -0.00069
Eu8 0.00058 0.00060 -0.00097
Eu9 0.00041 0.00069 -0.00114
Eu10 -0.00042 -0.00016 0.00057
Eu11 -0.00087 -0.00948 -0.00219
Eu12 -0.00016 -0.00055 -0.00024
Eu13 -0.00048 -0.00046 -0.00045
Eu14 -0.00002 -0.00097 -0.00053
Eu15 0.00039 0.00072 -0.00040
Eu16 -0.00051 0.00113 0.00006
Eu17 -0.00146 -0.00012 0.00087
Eu18 0.00029 0.00083 -0.00082
Eu19 -0.00032 0.00043 -0.00030
Eu20 -0.00033 0.00003 -0.00029
Eu21 -0.00167 -0.00043 0.00010
Eu22 -0.00066 -0.00081 -0.00077
Eu23 0.00098 -0.00089 0.00092
Eu24 0.00038 0.00055 0.00085
Eu25 0.00094 0.00020 -0.00029
Eu26 -0.00138 -0.00146 -0.00099
Eu27 -0.00028 0.00030 0.00046
Eu28 0.00139 -0.00040 0.00185
Eu29 0.00094 -0.00069 -0.00015
Eu30 -0.00522 -0.00160 0.00403
Yb1 0.00142 -0.00105 0.00001
Yb2 -0.00173 -0.01144 -0.00287
Yb3 0.00185 -0.00115 0.00004
Yb4 -0.00038 0.00051 0.00136
Yb5 0.00039 0.00027 -0.00076
Yb6 0.00017 -0.00053 0.00051
Yb7 -0.00045 -0.00103 -0.00193
Yb8 0.00025 0.00086 0.00015
Yb9 0.00064 -0.00017 -0.00043
Yb10 0.00042 -0.00061 0.00029
Yb11 -0.00092 -0.00135 -0.00106
Yb12 0.00026 0.00045 -0.00059
Yb13 0.00049 -0.00197 0.00140
Yb14 -0.00004 0.00142 0.00083
Yb15 0.00060 -0.00022 0.00003
Yb16 0.00119 0.00034 0.00009
Sm1 -0.00171 -0.00094 -0.00028
Sm2 0.00020 -0.00018 -0.00031
Sm3 0.00008 0.00026 -0.00063
Sm4 0.00164 0.00004 -0.00020
Sm5 -0.00040 0.00082 0.00049
Sm6 -0.00131 -0.00078 0.00088
Sm7 0.00019 -0.00018 0.00045
Sm8 -0.00022 0.00017 0.00043

Eu3 moved by 0.00119 0.00358 0.01452; energy -541683.739132
Eu1 -0.00324 -0.00244 0.00318
Eu2 -0.00017 0.00119 -0.00038
Eu3 -0.00124 -0.00943 -0.03175
Eu4 0.00001 0.00189 0.00044
Eu5 0.00209 0.00000 0.00893
Eu6 -0.00041 0.00033 0.00016
Eu7 0.00062 -0.00066 -0.00093
Eu8 0.00023 -0.00086 -0.00048
Eu9 0.00030 0.00078 -0.00099
Eu10 -0.00034 0.00012 0.00067
Eu11 0.00062 0.00462 0.00094
Eu12 0.00040 -0.00056 0.00034
Eu13 -0.00020 0.00044 -0.00045
Eu14 0.00003 -0.00180 -0.00044
Eu15 0.00026 0.00051 -0.00054
Eu16 -0.00028 0.00120 -0.00061
Eu17 -0.00116 -0.00004 0.00106
Eu18 0.00013 -0.00037 -0.00084
Eu19 -0.00019 0.00017 -0.00098
Eu20 -0.00009 0.00033 0.00013
Eu21 -0.00161 -0.00024 0.00017
Eu22 -0.00040 0.00017 -0.00103
Eu23 0.00097 -0.00096 0.00109
Eu24 0.00025 -0.00003 0.00083
Eu25 0.00045 0.00004 -0.00068
Eu26 0.00093 0.00059 0.00020
Eu27 -0.00088 0.00050 -0.00010
Eu28 -0.00008 0.00011 0.00130
Eu29 0.00004 -0.00030 -0.00012
Eu30 -0.00401 -0.00109 0.00258
Yb1 0.00128 -0.00037 0.00034
Yb2 -0.00017 0.00622 0.00123
Yb3 0.00047 -0.00020 0.00012
Yb4 -0.00040 0.00052 0.00129
Yb5 0.00054 -0.00006 -0.00088
Yb6 0.00011 -0.00029 0.00070
Yb7 0.00352 0.00097 0.01260
Yb8 -0.00029 -0.00038 -0.00103
Yb9 0.00053 -0.00043 -0.00061
Yb10 0.00035 -0.00081 0.00021
Yb11 -0.00075 -0.00073 -0.00094
Yb12 0.00003 0.00019 -0.00054
Yb13 0.00071 -0.00081 0.00207
Yb14 0.00038 0.00039 0.00081
Yb15 0.00066 0.00041 0.00018
Yb16 0.00085 -0.00028 -0.00064
Sm1 -0.00034 -0.00044 0.00134
Sm2 0.00003 0.00027 0.00019
Sm3 0.00044 0.00030 -0.00070
Sm4 0.00052 0.00033 -0.00026
Sm5 -0.00051 0.00087 0.00054
Sm6 -0.00076 -0.00063 0.00057
Sm7 0.00021 0.00008 0.00057
Sm8 -0.00047 0.00064 0.00097

Eu3 moved by -0.00119 -0.00358 -0.01452; energy -541683.739126
Eu1 0.00295 0.00125 -0.00163
Eu2 -0.00069 0.00113 -0.00031
Eu3 0.00296 0.00869 0.03103
Eu4 0.00100 0.00063 -0.00158
Eu5 -0.00315 -0.00244 -0.00813
Eu6 0.00027 0.00036 -0.00004
Eu7 0.00058 -0.00029 -0.00099
Eu8 0.00003 -0.00026 -0.00065
Eu9 0.00032 0.00082 -0.00112
Eu10 -0.00018 -0.00018 0.00043
Eu11 -0.00053 -0.00407 -0.00093
Eu12 -0.00026 -0.00074 0.00003
Eu13 -0.00024 0.00014 -0.00027
Eu14 -0.00011 -0.00108 -0.00096
Eu15 0.00023 0.00087 -0.00038
Eu16 -0.00045 0.00100 0.00096
Eu17 -0.00094 0.00009 0.00082
Eu18 -0.00062 -0.00004 -0.00064
Eu19 0.00030 0.00062 0.00024
Eu20 -0.00065 0.00009 -0.00071
Eu21 -0.00137 0.00006 0.00013
Eu22 -0.00035 -0.00013 -0.00053
Eu23 0.00065 -0.00092 0.00057
Eu24 0.00062 0.00046 0.00031
Eu25 0.00058 0.00004 0.00017
Eu26 -0.00092 -0.00093 -0.00160
Eu27 0.00043 0.00010 0.00082
Eu28 -0.00153 0.00086 0.00165
Eu29 0.00075 -0.00065 -0.00005
Eu30 0.00266 0.00277 -0.00283
Yb1 0.00139 -0.00082 -0.00061
Yb2 -0.00108 -0.00570 -0.00150
Yb3 -0.00036 -0.00009 -0.00036
Yb4 -0.00030 0.00068 0.00103
Yb5 0.00035 0.00017 -0.00063
Yb6 0.00022 -0.00067 0.00046
Yb7 -0.00314 -0.00205 -0.01138
Yb8 0.00019 0.00086 0.00035
Yb9 0.00067 -0.00042 -0.00035
Yb10 0.00013 -0.00060 0.00033
Yb11 -0.00093 -0.00124 -0.00116
Yb12 0.00039 0.00048 -0.00073
Yb13 0.00031 0.00021 -0.00100
Yb14 0.00006 0.00097 0.00092
Yb15 0.00059 -0.00024 0.00006
Yb16 0.00103 0.00020 0.00030
Sm1 -0.00194 -0.00003 -0.00107
Sm2 -0.00065 -0.00038 0.00002
Sm3 -0.00021 0.00040 -0.00057
Sm4 0.00169 0.00022 0.00002
Sm5 -0.00032 0.00063 0.00051
Sm6 -0.00068 -0.00071 0.00096
Sm7 0.00012 -0.00027 0.00016
Sm8 0.00009 0.00013 0.00027

Eu4 moved by 0.01500 0.00000 0.00004; energy -541683.739132
Eu1 -0.00049 0.00059 0.00085
Eu2 0.00106 0.00168 0.00075
Eu3 0.00200 -0.00028 -0.00098
Eu4 -0.03310 0.00064 0.00019
Eu5 0.00699 -0.00482 0.00113
Eu6 -0.00035 0.00083 -0.00014
Eu7 0.00077 -0.00038 -0.00097
Eu8 0.00008 -0.00084 -0.00031
Eu9 0.00004 0.00055 -0.00077
Eu10 -0.00013 -0.00018 0.00052
Eu11 0.00007 0.00015 0.00000
Eu12 0.00007 -0.00062 0.00050
Eu13 -0.00015 0.00045 -0.00035
Eu14 0.00007 -0.00162 -0.00034
Eu15 0.00021 0.00038 -0.00014
Eu16 -0.00031 0.00131 0.00032
Eu17 -0.00090 0.00036 0.00096
Eu18 -0.00031 -0.00072 -0.00059
Eu19 0.00030 0.00079 -0.00056
Eu20 -0.00059 0.00010 -0.00025
Eu21 -0.00083 -0.00071 -0.00127
Eu22 -0.00029 0.00070 -0.00090
Eu23 0.00071 -0.00124 0.00062
Eu24 0.00488 0.00324 -0.00345
Eu25 0.00114 -0.00016 -0.00010
Eu26 -0.00015 -0.00059 -0.00096
Eu27 -0.00023 0.00026 -0.00002
Eu28 -0.00040 0.00002 0.00094
Eu29 0.00032 -0.00046 -0.00016
Eu30 -0.00064 0.00069 -0.00043
Yb1 0.00138 -0.00067 0.00010
Yb2 0.00566 0.00397 -0.00550
Yb3 0.00092 0.00027 0.00345
Yb4 -0.00041 0.00089 0.00099
Yb5 0.00037 0.00024 -0.00048
Yb6 0.00141 -0.00019 0.00395
Yb7 0.00012 -0.00044 0.00067
Yb8 -0.00011 0.00009 -0.00035
Yb9 0.00078 -0.00068 -0.00017
Yb10 -0.00010 -0.00052 0.00021
Yb11 -0.00081 0.00070 -0.00055
Yb12 0.00029 0.00029 -0.00074
Yb13 0.00053 -0.00038 0.00084
Yb14 0.00069 0.00027 0.00145
Yb15 0.00049 0.00021 -0.00007
Yb16 0.00170 -0.00001 -0.00022
Sm1 -0.00088 0.00007 0.00046
Sm2 -0.00010 0.00019 0.00055
Sm3 -0.00003 0.00005 -0.00031
Sm4 0.00986 -0.00470 0.00072
Sm5 -0.00066 0.00078 0.00047
Sm6 -0.00133 -0.00033 0.00006
Sm7 0.00065 -0.00048 0.00001
Sm8 -0.00033 0.00024 0.00025

Eu4 moved by -0.01500 0.00000 -0.00004; energy -541683.739114
Eu1 0.00023 -0.00175 0.00070
Eu2 -0.00196 0.00059 -0.00147
Eu3 -0.00033 -0.00043 0.00027
Eu4 0.03401 0.00183 -0.00132
Eu5 -0.00798 0.00227 -0.00051
Eu6 0.00022 -0.00014 0.00026
Eu7 0.00041 -0.00057 -0.00095
Eu8 0.00018 -0.00026 -0.00082
Eu9 0.00059 0.00107 -0.00136
Eu10 -0.00039 0.00012 0.00058
Eu11 0.00002 0.00042 0.00000
Eu12 0.00006 -0.00069 -0.00014
Eu13 -0.00027 0.00013 -0.00039
Eu14 -0.00016 -0.00125 -0.00108
Eu15 0.00028 0.00101 -0.00078
Eu16 -0.00042 0.00089 0.00001
Eu17 -0.00121 -0.00031 0.00091
Eu18 -0.00017 0.00031 -0.00088
Eu19 -0.00019 -0.00001 -0.00019
Eu20 -0.00017 0.00030 -0.00031
Eu21 -0.00211 0.00052 0.00159
Eu22 -0.00047 -0.00066 -0.00066
Eu23 0.00091 -0.00063 0.00105
Eu24 -0.00403 -0.00284 0.00467
Eu25 -0.00012 0.00025 -0.00041
Eu26 0.00017 0.00024 -0.00044
Eu27 -0.00022 0.00035 0.00072
Eu28 -0.00117 0.00092 0.00202
Eu29 0.00046 -0.00050 -0.00002
Eu30 -0.00071 0.00098 0.00016
Yb1 0.00127 -0.00054 -0.00036
Yb2 -0.00684 -0.00341 0.00513
Yb3 -0.00083 -0.00054 -0.00367
Yb4 -0.00028 0.00030 0.00133
Yb5 0.00052 -0.00015 -0.00103
Yb6 -0.00110 -0.00077 -0.00278
Yb7 0.00035 -0.00060 0.00087
Yb8 0.00000 0.00037 -0.00034
Yb9 0.00043 -0.00016 -0.00080
Yb10 0.00058 -0.00089 0.00034
Yb11 -0.00091 -0.00271 -0.00155
Yb12 0.00013 0.00038 -0.00053
Yb13 0.00050 -0.00023 0.00024
Yb14 -0.00024 0.00107 0.00029
Yb15 0.00076 -0.00003 0.00031
Yb16 0.00028 -0.00002 -0.00007
Sm1 -0.00143 -0.00051 -0.00012
Sm2 -0.00052 -0.00032 -0.00033
Sm3 0.00028 0.00066 -0.00097
Sm4 -0.00784 0.00537 -0.00101
Sm5 -0.00016 0.00072 0.00057
Sm6 -0.00008 -0.00102 0.00148
Sm7 -0.00031 0.00027 0.00072
Sm8 -0.00004 0.00052 0.00099

Eu4 moved by 0.00420 0.01440 -0.00007; energy -541683.739140
Eu1 0.00037 0.00862 0.00256
Eu2 0.00091 0.00162 0.00021
Eu3 0.00067 0.00046 -0.00005
Eu4 -0.00949 -0.03438 -0.00055
Eu5 -0.00252 -0.00036 0.00017
Eu6 0.00024 0.00125 0.00006
Eu7 0.00069 -0.00055 -0.00073
Eu8 -0.00016 -0.00056 -0.00046
Eu9 -0.00011 0.00009 -0.00123
Eu10 -0.00034 0.00003 0.00045
Eu11 0.00004 0.00065 0.00007
Eu12 -0.00012 -0.00047 0.00035
Eu13 0.00001 0.00042 -0.00060
Eu14 -0.00039 -0.00147 -0.00060
Eu15 0.00018 0.00051 -0.00068
Eu16 -0.00034 0.00114 0.00027
Eu17 -0.00078 0.00072 0.00108
Eu18 -0.00093 -0.00105 -0.00032
Eu19 0.00055 0.00071 -0.00062
Eu20 -0.00053 -0.00039 -0.00036
Eu21 -0.00185 0.00068 0.00089
Eu22 0.00031 0.00049 -0.00078
Eu23 0.00063 -0.00180 0.00034
Eu24 0.00505 0.00258 -0.00258
Eu25 0.00052 0.00102 -0.00052
Eu26 -0.00008 -0.00088 -0.00093
Eu27 -0.00015 0.00049 0.00041
Eu28 -0.00129 0.00059 0.00116
Eu29 0.00035 -0.00054 -0.00021
Eu30 -0.00061 0.00059 -0.00031
Yb1 0.00124 -0.00081 -0.00023
Yb2 0.00486 0.00347 -0.00461
Yb3 0.00088 -0.00029 0.00226
Yb4 -0.00017 0.00071 0.00104
Yb5 0.00046 0.00015 -0.00055
Yb6 0.00066 -0.00002 0.00196
Yb7 0.00023 -0.00038 0.00064
Yb8 -0.00010 0.00017 -0.00058
Yb9 0.00037 -0.00026 -0.00062
Yb10 0.00058 -0.00144 0.00046
Yb11 0.00099 0.01368 0.00182
Yb12 0.00027 0.00013 -0.00069
Yb13 0.00052 -0.00033 0.00059
Yb14 0.00018 0.00234 0.00018
Yb15 0.00071 0.00009 0.00017
Yb16 0.00094 0.00061 -0.00027
Sm1 -0.00100 -0.00016 0.00011
Sm2 -0.00026 -0.00005 0.00008
Sm3 0.00008 0.00052 -0.00049
Sm4 -0.00075 0.00037 -0.00014
Sm5 -0.00056 0.00148 0.00079
Sm6 -0.00084 -0.00045 0.00031
Sm7 -0.00010 -0.00014 0.00045
Sm8 -0.00008 0.00040 0.00074

Eu4 moved by -0.00420 -0.01440 0.00007; energy -541683.739053
Eu1 -0.00065 -0.00994 -0.00109
Eu2 -0.00180 0.00070 -0.00093
Eu3 0.00100 -0.00114 -0.00063
Eu4 0.01046 0.03671 -0.00066
Eu5 0.00137 -0.00207 0.00040
Eu6 -0.00042 -0.00055 0.00004
Eu7 0.00049 -0.00039 -0.00119
Eu8 0.00042 -0.00054 -0.00066
Eu9 0.00073 0.00153 -0.00085
Eu10 -0.00017 -0.00010 0.00067
Eu11 0.00005 -0.00008 -0.00007
Eu12 0.00024 -0.00085 0.00000
Eu13 -0.00042 0.00015 -0.00013
Eu14 0.00032 -0.00139 -0.00083
Eu15 0.00031 0.00090 -0.00023
Eu16 -0.00040 0.00107 0.00006
Eu17 -0.00131 -0.00067 0.00080
Eu18 0.00047 0.00060 -0.00116
Eu19 -0.00043 0.00006 -0.00011
Eu20 -0.00021 0.00079 -0.00022
Eu21 -0.00111 -0.00091 -0.00060
Eu22 -0.00109 -0.00044 -0.00077
Eu23 0.00099 -0.00006 0.00132
Eu24 -0.00419 -0.00219 0.00377
Eu25 0.00052 -0.00098 0.00006
Eu26 0.00010 0.00055 -0.00046
Eu27 -0.00030 0.00010 0.00030
Eu28 -0.00027 0.00035 0.00181
Eu29 0.00042 -0.00044 0.00005
Eu30 -0.00075 0.00109 0.00005
Yb1 0.00141 -0.00039 -0.00004
Yb2 -0.00605 -0.00297 0.00429
Yb3 -0.00080 0.00004 -0.00248
Yb4 -0.00053 0.00049 0.00128
Yb5 0.00043 -0.00005 -0.00095
Yb6 -0.00035 -0.00093 -0.00081
Yb7 0.00023 -0.00067 0.00092
Yb8 -0.00001 0.00028 -0.00010
Yb9 0.00084 -0.00060 -0.00036
Yb10 -0.00008 0.00001 0.00008
Yb11 -0.00266 -0.01529 -0.00384
Yb12 0.00015 0.00055 -0.00059
Yb13 0.00050 -0.00029 0.00049
Yb14 0.00024 -0.00094 0.00149
Yb15 0.00054 0.00008 0.00007
Yb16 0.00100 -0.00065 -0.00004
Sm1 -0.00131 -0.00029 0.00022
Sm2 -0.00035 -0.00007 0.00016
Sm3 0.00017 0.00020 -0.00078
Sm4 0.00294 0.00018 -0.00009
Sm5 -0.00027 0.00001 0.00025
Sm6 -0.00058 -0.00089 0.00121
Sm7 0.00043 -0.00005 0.00029
Sm8 -0.00031 0.00036 0.00050

Eu4 moved by 0.00119 0.00358 0.01452; energy -541683.739129
Eu1 0.00014 0.00355 0.00157
Eu2 0.00051 0.00131 0.00037
Eu3 0.00051 -0.00013 0.00074
Eu4 -0.00149 -0.00798 -0.03264
Eu5 0.00051 -0.00164 0.00002
Eu6 0.00006 0.00058 0.00012
Eu7 0.00057 -0.00036 -0.00087
Eu8 0.00022 -0.00049 -0.00061
Eu9 0.00038 0.00057 -0.00121
Eu10 -0.00003 -0.00014 0.00065
Eu11 0.00011 0.00052 0.00000
Eu12 0.00022 -0.00041 -0.00105
Eu13 -0.00020 0.00009 -0.00038
Eu14 0.00023 -0.00142 -0.00079
Eu15 0.00045 0.00041 -0.00022
Eu16 -0.00016 0.00100 0.00028
Eu17 -0.00093 0.00023 0.00061
Eu18 -0.00036 -0.00018 -0.00050
Eu19 -0.00012 0.00061 -0.00037
Eu20 -0.00073 0.00000 -0.00016
Eu21 -0.00245 0.00141 0.00235
Eu22 -0.00048 0.00011 -0.00048
Eu23 0.00039 -0.00159 -0.00012
Eu24 -0.00244 -0.00183 0.00330
Eu25 0.00046 0.00011 0.00022
Eu26 -0.00021 -0.00065 -0.00138
Eu27 -0.00041 0.00041 0.00054
Eu28 -0.00108 0.00054 0.00124
Eu29 0.00026 -0.00050 -0.00003
Eu30 -0.00108 0.00069 0.00012
Yb1 0.00161 -0.00075 -0.00013
Yb2 -0.00424 -0.00193 0.00331
Yb3 0.00350 0.00092 0.01133
Yb4 -0.00041 0.00052 0.00134
Yb5 0.00087 0.00010 -0.00059
Yb6 0.00349 0.00069 0.01004
Yb7 0.00012 -0.00030 0.00068
Yb8 0.00016 0.00000 0.00003
Yb9 0.00070 -0.00049 -0.00050
Yb10 0.00053 -0.00088 0.00032
Yb11 0.00009 0.00559 0.00028
Yb12 0.00007 0.00031 -0.00048
Yb13 0.00080 -0.00015 -0.00051
Yb14 0.00036 0.00022 0.00229
Yb15 0.00051 0.00024 0.00008
Yb16 0.00064 0.00009 0.00067
Sm1 -0.00104 -0.00026 0.00006
Sm2 -0.00025 -0.00014 0.00017
Sm3 0.00033 0.00058 -0.00058
Sm4 0.00202 -0.00055 -0.00064
Sm5 -0.00046 0.00124 0.00079
Sm6 -0.00138 -0.00034 0.00019
Sm7 0.00005 -0.00019 0.00029
Sm8 -0.00094 0.00063 0.00017

Eu4 moved by -0.00119 -0.00358 -0.01452; energy -541683.739119
Eu1 -0.00043 -0.00473 -0.00004
Eu2 -0.00136 0.00101 -0.00106
Eu3 0.00119 -0.00061 -0.00145
Eu4 0.00247 0.01039 0.03155
Eu5 -0.00167 -0.00082 0.00057
Eu6 -0.00021 0.00013 0.00000
Eu7 0.00062 -0.00059 -0.00105
Eu8 0.00003 -0.00060 -0.00053
Eu9 0.00026 0.00104 -0.00093
Eu10 -0.00049 0.00007 0.00048
Eu11 -0.00002 0.00003 0.00001
Eu12 -0.00009 -0.00090 0.00138
Eu13 -0.00022 0.00049 -0.00035
Eu14 -0.00032 -0.00145 -0.00063
Eu15 0.00003 0.00098 -0.00072
Eu16 -0.00059 0.00119 0.00005
Eu17 -0.00119 -0.00017 0.00126
Eu18 -0.00012 -0.00022 -0.00097
Eu19 0.00025 0.00017 -0.00037
Eu20 -0.00002 0.00040 -0.00041
Eu21 -0.00055 -0.00158 -0.00200
Eu22 -0.00028 -0.00007 -0.00108
Eu23 0.00124 -0.00030 0.00177
Eu24 0.00336 0.00227 -0.00216
Eu25 0.00057 -0.00002 -0.00072
Eu26 0.00022 0.00031 -0.00001
Eu27 -0.00005 0.00020 0.00018
Eu28 -0.00048 0.00041 0.00174
Eu29 0.00052 -0.00046 -0.00015
Eu30 -0.00027 0.00100 -0.00038
Yb1 0.00105 -0.00046 -0.00014
Yb2 0.00301 0.00244 -0.00357
Yb3 -0.00355 -0.00121 -0.01187
Yb4 -0.00028 0.00066 0.00099
Yb5 0.00001 0.00001 -0.00091
Yb6 -0.00305 -0.00161 -0.00863
Yb7 0.00034 -0.00075 0.00086
Yb8 -0.00027 0.00047 -0.00072
Yb9 0.00050 -0.00036 -0.00047
Yb10 -0.00004 -0.00053 0.00023
Yb11 -0.00177 -0.00753 -0.00240
Yb12 0.00034 0.00037 -0.00080
Yb13 0.00022 -0.00047 0.00162
Yb14 0.00008 0.00115 -0.00057
Yb15 0.00075 -0.00006 0.00016
Yb16 0.00126 -0.00017 -0.00100
Sm1 -0.00127 -0.00019 0.00028
Sm2 -0.00036 0.00001 0.00006
Sm3 -0.00007 0.00013 -0.00070
Sm4 0.00021 0.00109 0.00039
Sm5 -0.00036 0.00027 0.00026
Sm6 -0.00003 -0.00102 0.00135
Sm7 0.00027 -0.00001 0.00045
Sm8 0.00054 0.00015 0.00104

Eu5 moved by 0.01500 0.00000 0.00004; energy -541683.739112
Eu1 0.00137 -0.00017 0.00082
Eu2 -0.00124 0.00130 -0.00018
Eu3 0.00166 -0.00011 0.00227
Eu4 0.00793 -0.00291 0.00096
Eu5 -0.03211 -0.00206 0.00010
Eu6 0.00021 -0.00018 -0.00040
Eu7 0.00044 -0.00022 -0.00108
Eu8 0.00005 -0.00027 -0.00058
Eu9 0.00036 0.00096 -0.00123
Eu10 -0.00041 0.00013 0.00047
Eu11 0.00016 0.00008 -0.00015
Eu12 0.00000 -0.00087 -0.00026
Eu13 -0.00028 0.00007 -0.00046
Eu14 0.00041 -0.00154 -0.00085
Eu15 0.00026 0.00086 -0.00057
Eu16 -0.00047 0.00077 0.00006
Eu17 -0.00116 -0.00030 0.00133
Eu18 -0.00055 -0.00005 -0.00073
Eu19 0.00795 -0.00501 0.00086
Eu20 -0.00074 0.00108 -0.00045
Eu21 -0.00077 -0.00052 0.00004
Eu22 -0.00053 -0.00064 -0.00060
Eu23 0.00077 -0.00094 0.00089
Eu24 0.00041 0.00038 0.00101
Eu25 0.00478 0.00292 -0.00427
Eu26 -0.00003 0.00004 -0.00011
Eu27 -0.00017 0.00054 0.00057
Eu28 0.00001 0.00057 0.00158
Eu29 0.00057 -0.00050 0.00022
Eu30 -0.00088 0.00072 0.00016
Yb1 0.00695 0.00307 -0.00512
Yb2 0.00007 0.00011 0.00006
Yb3 -0.00028 0.00000 -0.00048
Yb4 -0.00047 0.00041 0.00123
Yb5 0.00067 -0.00001 -0.00100
Yb6 0.00129 -0.00101 -0.00076
Yb7 0.00016 -0.00045 0.00066
Yb8 0.00003 0.00011 -0.00013
Yb9 0.00047 -0.00056 -0.00040
Yb10 0.00024 -0.00069 0.00034
Yb11 -0.00119 -0.00042 -0.00117
Yb12 0.00029 0.00050 -0.00024
Yb13 0.00055 -0.00043 0.00061
Yb14 0.00035 0.00067 0.00101
Yb15 0.00067 -0.00002 0.00025
Yb16 0.00097 0.00106 0.00010
Sm1 -0.00117 -0.00028 -0.00027
Sm2 -0.00029 -0.00024 0.00006
Sm3 0.00226 0.00198 -0.00062
Sm4 0.00121 0.00098 -0.00045
Sm5 -0.00021 0.00067 0.00074
Sm6 -0.00088 -0.00097 0.00109
Sm7 0.00020 0.00037 0.00046
Sm8 0.00003 0.00099 0.00451

Eu5 moved by -0.01500 0.00000 -0.00004; energy -541683.739165
Eu1 -0.00170 -0.00106 0.00072
Eu2 0.00034 0.00102 -0.00050
Eu3 0.00004 -0.00059 -0.00295
Eu4 -0.00705 0.00550 -0.00214
Eu5 0.03088 -0.00041 0.00046
Eu6 -0.00033 0.00088 0.00051
Eu7 0.00075 -0.00074 -0.00084
Eu8 0.00021 -0.00084 -0.00054
Eu9 0.00024 0.00065 -0.00089
Eu10 -0.00012 -0.00019 0.00062
Eu11 -0.00006 0.00049 0.00015
Eu12 0.00013 -0.00043 0.00062
Eu13 -0.00014 0.00052 -0.00028
Eu14 -0.00051 -0.00130 -0.00060
Eu15 0.00022 0.00054 -0.00036
Eu16 -0.00026 0.00143 0.00027
Eu17 -0.00094 0.00036 0.00052
Eu18 0.00006 -0.00036 -0.00074
Eu19 -0.00769 0.00568 -0.00158
Eu20 -0.00001 -0.00065 -0.00011
Eu21 -0.00220 0.00033 0.00026
Eu22 -0.00024 0.00066 -0.00095
Eu23 0.00084 -0.00095 0.00078
Eu24 0.00050 0.00006 0.00015
Eu25 -0.00380 -0.00288 0.00384
Eu26 0.00003 -0.00040 -0.00130
Eu27 -0.00028 0.00008 0.00013
Eu28 -0.00160 0.00039 0.00140
Eu29 0.00022 -0.00046 -0.00039
Eu30 -0.00048 0.00095 -0.00041
Yb1 -0.00422 -0.00421 0.00475
Yb2 -0.00132 0.00036 -0.00030
Yb3 0.00036 -0.00028 0.00026
Yb4 -0.00022 0.00078 0.00109
Yb5 0.00023 0.00010 -0.00051
Yb6 -0.00096 0.00007 0.00193
Yb7 0.00032 -0.00059 0.00089
Yb8 -0.00013 0.00035 -0.00057
Yb9 0.00073 -0.00030 -0.00058
Yb10 0.00024 -0.00070 0.00021
Yb11 -0.00049 -0.00155 -0.00093
Yb12 0.00013 0.00018 -0.00104
Yb13 0.00048 -0.00019 0.00046
Yb14 0.00009 0.00069 0.00071
Yb15 0.00059 0.00019 -0.00001
Yb16 0.00091 -0.00120 -0.00044
Sm1 -0.00115 -0.00017 0.00059
Sm2 -0.00033 0.00012 0.00016
Sm3 -0.00192 -0.00118 -0.00062
Sm4 0.00101 -0.00042 0.00020
Sm5 -0.00060 0.00083 0.00030
Sm6 -0.00055 -0.00037 0.00044
Sm7 0.00013 -0.00058 0.00029
Sm8 -0.00043 -0.00024 -0.00326

Eu5 moved by 0.00420 0.01440 -0.00007; energy -541683.739122
Eu1 0.00090 0.00034 0.00081
Eu2 -0.00071 0.00062 -0.00012
Eu3 0.00161 -0.00006 0.00146
Eu4 -0.00078 0.00191 -0.00072
Eu5 -0.01020 -0.03217 -0.00036
Eu6 -0.00039 0.00055 -0.00017
Eu7 0.00077 -0.00013 -0.00107
Eu8 0.00033 -0.00026 -0.00068
Eu9 0.00054 0.00084 -0.00108
Eu10 0.00024 0.00029 0.00041
Eu11 0.00009 -0.00041 0.00008
Eu12 -0.00013 -0.00083 -0.00003
Eu13 -0.00018 0.00018 -0.00038
Eu14 -0.00005 -0.00138 -0.00121
Eu15 0.00023 0.00071 -0.00041
Eu16 -0.00056 0.00076 -0.00046
Eu17 -0.00139 -0.00084 0.00083
Eu18 -0.00002 0.00043 -0.00063
Eu19 -0.00197 0.00091 -0.00038
Eu20 -0.00035 0.00793 0.00113
Eu21 -0.00145 0.00013 0.00021
Eu22 -0.00102 -0.00097 -0.00067
Eu23 0.00084 -0.00062 0.00074
Eu24 0.00026 0.00006 0.00114
Eu25 0.00473 0.00227 -0.00378
Eu26 0.00015 -0.00034 -0.00032
Eu27 -0.00021 0.00049 0.00023
Eu28 -0.00062 0.00099 0.00179
Eu29 0.00052 -0.00052 -0.00014
Eu30 -0.00089 0.00084 0.00000
Yb1 0.00599 0.00208 -0.00428
Yb2 -0.00063 0.00114 -0.00031
Yb3 -0.00014 -0.00003 -0.00029
Yb4 -0.00044 0.00066 0.00114
Yb5 0.00044 -0.00010 -0.00087
Yb6 0.00010 0.00029 0.00117
Yb7 0.00025 -0.00042 0.00092
Yb8 -0.00021 0.00023 0.00004
Yb9 0.00047 -0.00025 -0.00044
Yb10 0.00027 -0.00104 0.00029
Yb11 -0.00066 -0.00176 -0.00114
Yb12 0.00025 0.00040 -0.00050
Yb13 0.00048 -0.00037 0.00032
Yb14 0.00010 0.00071 0.00084
Yb15 0.00062 -0.00017 0.00013
Yb16 0.00265 0.01387 0.00291
Sm1 -0.00104 0.00013 -0.00005
Sm2 -0.00016 0.00000 0.00018
Sm3 0.00061 0.00211 -0.00052
Sm4 0.00203 0.00039 -0.00012
Sm5 -0.00085 0.00068 0.00054
Sm6 -0.00101 -0.00074 0.00107
Sm7 0.00060 0.00050 0.00067
Sm8 -0.00001 -0.00009 0.00197

Eu5 moved by -0.00420 -0.01440 0.00007; energy -541683.739143
Eu1 -0.00120 -0.00154 0.00072
Eu2 -0.00016 0.00168 -0.00056
Eu3 0.00009 -0.00066 -0.00213
Eu4 0.00183 0.00058 -0.00042
Eu5 0.00901 0.02951 0.00096
Eu6 0.00027 0.00017 0.00028
Eu7 0.00041 -0.00084 -0.00083
Eu8 -0.00008 -0.00085 -0.00045
Eu9 0.00007 0.00076 -0.00106
Eu10 -0.00076 -0.00037 0.00070
Eu11 0.00000 0.00099 -0.00007
Eu12 0.00026 -0.00047 0.00039
Eu13 -0.00023 0.00040 -0.00035
Eu14 -0.00004 -0.00149 -0.00020
Eu15 0.00026 0.00067 -0.00052
Eu16 -0.00018 0.00144 0.00077
Eu17 -0.00071 0.00091 0.00104
Eu18 -0.00047 -0.00084 -0.00084
Eu19 0.00207 -0.00010 -0.00038
Eu20 -0.00043 -0.00773 -0.00175
Eu21 -0.00152 -0.00033 0.00010
Eu22 0.00024 0.00099 -0.00087
Eu23 0.00079 -0.00126 0.00093
Eu24 0.00066 0.00039 -0.00001
Eu25 -0.00373 -0.00223 0.00333
Eu26 -0.00014 -0.00001 -0.00108
Eu27 -0.00024 0.00012 0.00048
Eu28 -0.00096 -0.00002 0.00121
Eu29 0.00026 -0.00043 -0.00004
Eu30 -0.00047 0.00083 -0.00027
Yb1 -0.00326 -0.00328 0.00395
Yb2 -0.00065 -0.00060 0.00001
Yb3 0.00022 -0.00024 0.00006
Yb4 -0.00025 0.00052 0.00119
Yb5 0.00046 0.00020 -0.00064
Yb6 0.00023 -0.00126 -0.00002
Yb7 0.00022 -0.00062 0.00062
Yb8 0.00010 0.00023 -0.00073
Yb9 0.00074 -0.00060 -0.00053
Yb10 0.00021 -0.00035 0.00026
Yb11 -0.00102 -0.00022 -0.00096
Yb12 0.00017 0.00027 -0.00078
Yb13 0.00054 -0.00025 0.00076
Yb14 0.00035 0.00065 0.00089
Yb15 0.00064 0.00035 0.00011
Yb16 -0.00074 -0.01362 -0.00316
Sm1 -0.00128 -0.00057 0.00036
Sm2 -0.00046 -0.00011 0.00004
Sm3 -0.00031 -0.00135 -0.00073
Sm4 0.00019 0.00016 -0.00012
Sm5 0.00004 0.00081 0.00052
Sm6 -0.00041 -0.00061 0.00046
Sm7 -0.00026 -0.00070 0.00007
Sm8 -0.00039 0.00085 -0.00076

Eu5 moved by 0.00119 0.00358 0.01452; energy -541683.739165
Eu1 0.00024 -0.00027 0.00094
Eu2 0.00000 0.00107 -0.00051
Eu3 0.00372 0.00036 0.00817
Eu4 0.00108 0.00101 -0.00086
Eu5 -0.00336 -0.00971 -0.02883
Eu6 -0.00050 0.00035 -0.00026
Eu7 0.00068 -0.00054 -0.00094
Eu8 0.00013 -0.00039 -0.00049
Eu9 -0.00015 0.00081 -0.00122
Eu10 -0.00027 -0.00004 0.00013
Eu11 -0.00037 0.00028 -0.00035
Eu12 -0.00006 -0.00073 0.00020
Eu13 -0.00047 0.00027 -0.00038
Eu14 -0.00025 -0.00177 -0.00054
Eu15 0.00022 0.00076 -0.00062
Eu16 -0.00046 0.00065 -0.00029
Eu17 -0.00085 -0.00031 0.00089
Eu18 -0.00038 -0.00007 -0.00088
Eu19 0.00118 -0.00025 -0.00066
Eu20 -0.00018 0.00330 0.00000
Eu21 -0.00163 0.00000 0.00018
Eu22 -0.00017 0.00015 -0.00083
Eu23 0.00078 -0.00078 0.00084
Eu24 0.00069 0.00060 0.00082
Eu25 -0.00248 -0.00172 0.00228
Eu26 0.00049 -0.00011 -0.00039
Eu27 -0.00016 0.00033 0.00035
Eu28 -0.00061 0.00050 0.00279
Eu29 0.00074 -0.00075 0.00006
Eu30 -0.00073 0.00097 -0.00081
Yb1 -0.00272 -0.00307 0.00313
Yb2 -0.00029 -0.00002 0.00083
Yb3 -0.00007 -0.00002 -0.00050
Yb4 -0.00017 0.00077 0.00101
Yb5 0.00003 0.00007 -0.00058
Yb6 -0.00095 0.00080 0.00261
Yb7 -0.00027 -0.00020 0.00122
Yb8 -0.00005 0.00026 -0.00090
Yb9 0.00061 -0.00023 -0.00048
Yb10 0.00027 -0.00086 0.00019
Yb11 -0.00077 -0.00119 -0.00111
Yb12 0.00074 0.00047 -0.00044
Yb13 0.00060 -0.00039 0.00077
Yb14 0.00047 0.00058 0.00089
Yb15 0.00081 -0.00028 0.00039
Yb16 0.00167 0.00609 0.00092
Sm1 -0.00152 -0.00014 -0.00025
Sm2 -0.00022 -0.00018 0.00014
Sm3 0.00109 0.00150 -0.00049
Sm4 0.00131 0.00009 0.00014
Sm5 -0.00033 0.00082 0.00035
Sm6 -0.00085 -0.00068 0.00084
Sm7 -0.00013 0.00007 0.00040
Sm8 0.00385 0.00176 0.01200

Eu5 moved by -0.00119 -0.00358 -0.01452; energy -541683.739129
Eu1 -0.00050 -0.00090 0.00064
Eu2 -0.00087 0.00124 -0.00017
Eu3 -0.00211 -0.00107 -0.00909
Eu4 -0.00001 0.00146 -0.00031
Eu5 0.00223 0.00718 0.02922
Eu6 0.00037 0.00036 0.00037
Eu7 0.00050 -0.00042 -0.00096
Eu8 0.00013 -0.00071 -0.00064
Eu9 0.00077 0.00080 -0.00089
Eu10 -0.00026 -0.00002 0.00097
Eu11 0.00047 0.00029 0.00035
Eu12 0.00018 -0.00057 0.00015
Eu13 0.00005 0.00031 -0.00035
Eu14 0.00016 -0.00110 -0.00089
Eu15 0.00027 0.00063 -0.00031
Eu16 -0.00027 0.00154 0.00061
Eu17 -0.00123 0.00037 0.00098
Eu18 -0.00011 -0.00036 -0.00059
Eu19 -0.00110 0.00107 -0.00006
Eu20 -0.00059 -0.00291 -0.00057
Eu21 -0.00135 -0.00019 0.00014
Eu22 -0.00060 -0.00012 -0.00072
Eu23 0.00084 -0.00109 0.00081
Eu24 0.00021 -0.00017 0.00032
Eu25 0.00350 0.00178 -0.00276
Eu26 -0.00049 -0.00023 -0.00102
Eu27 -0.00030 0.00028 0.00037
Eu28 -0.00095 0.00044 0.00015
Eu29 0.00004 -0.00020 -0.00023
Eu30 -0.00064 0.00068 0.00056
Yb1 0.00539 0.00188 -0.00339
Yb2 -0.00097 0.00052 -0.00108
Yb3 0.00016 -0.00025 0.00027
Yb4 -0.00052 0.00042 0.00132
Yb5 0.00087 0.00002 -0.00093
Yb6 0.00120 -0.00171 -0.00137
Yb7 0.00075 -0.00083 0.00033
Yb8 -0.00005 0.00021 0.00019
Yb9 0.00060 -0.00063 -0.00050
Yb10 0.00022 -0.00054 0.00036
Yb11 -0.00091 -0.00078 -0.00099
Yb12 -0.00033 0.00020 -0.00083
Yb13 0.00042 -0.00023 0.00031
Yb14 -0.00002 0.00078 0.00083
Yb15 0.00046 0.00046 -0.00015
Yb16 0.00023 -0.00613 -0.00128
Sm1 -0.00080 -0.00031 0.00057
Sm2 -0.00039 0.00007 0.00008
Sm3 -0.00083 -0.00076 -0.00081
Sm4 0.00089 0.00047 -0.00039
Sm5 -0.00048 0.00067 0.00069
Sm6 -0.00057 -0.00066 0.00070
Sm7 0.00047 -0.00028 0.00034
Sm8 -0.00413 -0.00097 -0.01047

Eu6 moved by 0.01500 0.00000 0.00004; energy -541683.739169
Eu1 0.00109 -0.00074 0.00127
Eu2 -0.00025 0.00154 -0.00024
Eu3 0.00101 -0.00002 -0.00079
Eu4 0.00022 0.00169 -0.00052
Eu5 -0.00030 -0.00166 -0.00008
Eu6 -0.02965 0.00060 0.00042
Eu7 0.00082 -0.00039 -0.00086
Eu8 0.00035 -0.00095 -0.00072
Eu9 0.00094 0.00072 0.00135
Eu10 -0.00023 0.00002 0.00036
Eu11 0.00023 0.00054 0.00002
Eu12 -0.00027 -0.00089 0.00022
Eu13 0.00047 -0.00026 -0.00134
Eu14 0.00024 -0.00136 -0.00099
Eu15 0.00033 0.00061 -0.00075
Eu16 -0.00044 0.00124 0.00007
Eu17 -0.00138 0.00030 0.00048
Eu18 0.00701 -0.00415 0.00102
Eu19 0.00133 -0.00001 -0.00074
Eu20 -0.00170 0.00041 -0.00002
Eu21 -0.00151 0.00009 0.00019
Eu22 -0.00001 0.00019 -0.00086
Eu23 0.00068 -0.00092 0.00101
Eu24 0.00075 0.00033 0.00020
Eu25 0.00018 -0.00006 0.00000
Eu26 0.00405 0.00226 -0.00405
Eu27 -0.00039 0.00046 0.00029
Eu28 0.00553 -0.00314 0.00279
Eu29 0.00138 -0.00030 0.00289
Eu30 -0.00079 0.00078 0.00025
Yb1 0.00122 -0.00049 -0.00014
Yb2 -0.00097 0.00065 -0.00021
Yb3 0.00001 -0.00053 0.00005
Yb4 -0.00053 0.00064 0.00117
Yb5 0.00101 0.00015 -0.00094
Yb6 0.00019 -0.00053 0.00052
Yb7 0.00038 -0.00051 0.00090
Yb8 0.00001 0.00011 -0.00054
Yb9 0.00203 0.00010 -0.00018
Yb10 0.00565 0.00284 -0.00494
Yb11 -0.00009 -0.00100 -0.00100
Yb12 0.00022 0.00035 -0.00063
Yb13 0.00053 -0.00035 0.00068
Yb14 0.00041 0.00175 0.00100
Yb15 0.00058 0.00010 0.00038
Yb16 0.00108 -0.00016 -0.00004
Sm1 -0.00128 -0.00029 0.00006
Sm2 -0.00007 0.00004 -0.00010
Sm3 -0.00005 0.00032 -0.00064
Sm4 0.00099 -0.00042 0.00004
Sm5 -0.00050 0.00056 0.00103
Sm6 -0.00063 -0.00034 0.00095
Sm7 0.00009 -0.00048 0.00066
Sm8 -0.00004 0.00053 0.00098

Eu6 moved by -0.01500 0.00000 -0.00004; energy -541683.739136
Eu1 -0.00135 -0.00041 0.00030
Eu2 -0.00061 0.00076 -0.00045
Eu3 0.00067 -0.00069 0.00011
Eu4 0.00080 0.00082 -0.00065
Eu5 -0.00085 -0.00081 0.00065
Eu6 0.02951 0.00014 -0.00028
Eu7 0.00036 -0.00057 -0.00104
Eu8 -0.00009 -0.00015 -0.00040
Eu9 -0.00032 0.00088 -0.00350
Eu10 -0.00029 -0.00008 0.00075
Eu11 -0.00015 0.00003 -0.00003
Eu12 0.00040 -0.00041 0.00014
Eu13 -0.00090 0.00086 0.00061
Eu14 -0.00033 -0.00151 -0.00043
Eu15 0.00016 0.00079 -0.00018
Eu16 -0.00030 0.00097 0.00026
Eu17 -0.00074 -0.00023 0.00140
Eu18 -0.00734 0.00365 -0.00247
Eu19 -0.00121 0.00077 -0.00002
Eu20 0.00100 0.00001 -0.00054
Eu21 -0.00147 -0.00027 0.00011
Eu22 -0.00076 -0.00017 -0.00071
Eu23 0.00094 -0.00096 0.00067
Eu24 0.00014 0.00010 0.00094
Eu25 0.00086 0.00015 -0.00049
Eu26 -0.00399 -0.00258 0.00259
Eu27 -0.00006 0.00015 0.00042
Eu28 -0.00721 0.00417 0.00015
Eu29 -0.00057 -0.00066 -0.00305
Eu30 -0.00056 0.00089 -0.00051
Yb1 0.00143 -0.00071 -0.00013
Yb2 -0.00030 -0.00015 -0.00004
Yb3 0.00007 0.00025 -0.00028
Yb4 -0.00017 0.00055 0.00116
Yb5 -0.00012 -0.00004 -0.00057
Yb6 0.00013 -0.00043 0.00064
Yb7 0.00009 -0.00053 0.00065
Yb8 -0.00012 0.00035 -0.00016
Yb9 -0.00093 -0.00103 -0.00083
Yb10 -0.00523 -0.00430 0.00559
Yb11 -0.00159 -0.00096 -0.00110
Yb12 0.00021 0.00032 -0.00064
Yb13 0.00049 -0.00026 0.00040
Yb14 0.00005 -0.00037 0.00072
Yb15 0.00068 0.00008 -0.00014
Yb16 0.00081 0.00009 -0.00029
Sm1 -0.00104 -0.00016 0.00027
Sm2 -0.00054 -0.00016 0.00033
Sm3 0.00029 0.00039 -0.00063
Sm4 0.00123 0.00099 -0.00029
Sm5 -0.00031 0.00093 0.00001
Sm6 -0.00079 -0.00100 0.00058
Sm7 0.00025 0.00027 0.00008
Sm8 -0.00034 0.00022 0.00024

Eu6 moved by 0.00420 0.01440 -0.00007; energy -541683.739188
Eu1 0.00062 0.00026 0.00084
Eu2 0.00018 0.00931 0.00085
Eu3 0.00123 -0.00017 -0.00054
Eu4 0.00091 0.00214 -0.00057
Eu5 -0.00101 -0.00102 0.00014
Eu6 -0.00809 -0.02537 -0.00014
Eu7 0.00070 -0.00043 -0.00088
Eu8 0.00000 -0.00058 -0.00054
Eu9 0.00080 0.00064 0.00074
Eu10 -0.00010 0.00005 0.00052
Eu11 0.00026 0.00001 0.00029
Eu12 -0.00041 -0.00054 0.00037
Eu13 -0.00063 0.00071 0.00024
Eu14 0.00000 -0.00154 -0.00075
Eu15 -0.00001 -0.00010 -0.00085
Eu16 -0.00036 0.00118 0.00010
Eu17 -0.00129 0.00027 0.00049
Eu18 -0.00183 0.00037 -0.00096
Eu19 -0.00030 0.00109 0.00012
Eu20 -0.00087 -0.00024 -0.00013
Eu21 -0.00129 0.00033 -0.00014
Eu22 0.00026 0.00028 -0.00088
Eu23 0.00072 -0.00110 0.00069
Eu24 0.00048 -0.00025 0.00009
Eu25 0.00043 -0.00021 -0.00006
Eu26 0.00364 0.00235 -0.00352
Eu27 -0.00010 0.00037 0.00015
Eu28 -0.00268 0.00165 0.00095
Eu29 0.00079 -0.00082 0.00127
Eu30 -0.00077 0.00099 -0.00017
Yb1 0.00150 -0.00105 -0.00009
Yb2 -0.00034 -0.00079 -0.00017
Yb3 -0.00013 -0.00100 -0.00008
Yb4 -0.00036 0.00072 0.00126
Yb5 0.00069 -0.00007 -0.00034
Yb6 0.00008 -0.00046 0.00052
Yb7 0.00014 -0.00047 0.00099
Yb8 -0.00005 0.00012 -0.00031
Yb9 0.00132 0.00072 -0.00046
Yb10 0.00493 0.00214 -0.00443
Yb11 -0.00064 -0.00053 -0.00059
Yb12 0.00020 0.00010 -0.00075
Yb13 0.00048 0.00001 0.00082
Yb14 0.00138 0.01099 0.00263
Yb15 0.00068 0.00016 0.00037
Yb16 0.00088 -0.00009 -0.00026
Sm1 -0.00099 -0.00019 0.00010
Sm2 -0.00017 -0.00001 0.00022
Sm3 0.00011 0.00054 -0.00041
Sm4 0.00052 -0.00152 0.00015
Sm5 -0.00072 0.00077 0.00084
Sm6 -0.00036 0.00034 0.00096
Sm7 -0.00026 -0.00040 0.00061
Sm8 -0.00023 0.00037 0.00057

Eu6 moved by -0.00420 -0.01440 0.00007; energy -541683.739157
Eu1 -0.00089 -0.00144 0.00071
Eu2 -0.00101 -0.00678 -0.00151
Eu3 0.00045 -0.00054 -0.00016
Eu4 0.00012 0.00037 -0.00060
Eu5 -0.00014 -0.00145 0.00044
Eu6 0.00802 0.02623 0.00022
Eu7 0.00048 -0.00053 -0.00103
Eu8 0.00027 -0.00053 -0.00059
Eu9 -0.00019 0.00099 -0.00288
Eu10 -0.00043 -0.00013 0.00057
Eu11 -0.00017 0.00056 -0.00029
Eu12 0.00055 -0.00076 -0.00001
Eu13 0.00020 -0.00010 -0.00095
Eu14 -0.00009 -0.00132 -0.00068
Eu15 0.00051 0.00150 -0.00008
Eu16 -0.00037 0.00103 0.00023
Eu17 -0.00082 -0.00021 0.00138
Eu18 0.00132 -0.00077 -0.00054
Eu19 0.00042 -0.00034 -0.00088
Eu20 0.00014 0.00066 -0.00043
Eu21 -0.00169 -0.00051 0.00045
Eu22 -0.00102 -0.00024 -0.00069
Eu23 0.00089 -0.00077 0.00098
Eu24 0.00041 0.00067 0.00104
Eu25 0.00061 0.00029 -0.00044
Eu26 -0.00361 -0.00268 0.00209
Eu27 -0.00036 0.00024 0.00057
Eu28 0.00111 -0.00072 0.00204
Eu29 0.00003 -0.00016 -0.00140
Eu30 -0.00058 0.00068 -0.00009
Yb1 0.00117 -0.00016 -0.00018
Yb2 -0.00093 0.00130 -0.00009
Yb3 0.00021 0.00072 -0.00015
Yb4 -0.00034 0.00048 0.00107
Yb5 0.00020 0.00020 -0.00120
Yb6 0.00024 -0.00050 0.00063
Yb7 0.00033 -0.00057 0.00056
Yb8 -0.00005 0.00034 -0.00038
Yb9 -0.00018 -0.00161 -0.00053
Yb10 -0.00451 -0.00355 0.00505
Yb11 -0.00104 -0.00148 -0.00147
Yb12 0.00022 0.00058 -0.00052
Yb13 0.00054 -0.00062 0.00026
Yb14 -0.00097 -0.00992 -0.00097
Yb15 0.00058 0.00002 -0.00013
Yb16 0.00101 0.00002 -0.00007
Sm1 -0.00133 -0.00026 0.00024
Sm2 -0.00045 -0.00011 0.00001
Sm3 0.00013 0.00017 -0.00086
Sm4 0.00171 0.00209 -0.00041
Sm5 -0.00009 0.00073 0.00020
Sm6 -0.00105 -0.00169 0.00057
Sm7 0.00058 0.00020 0.00012
Sm8 -0.00014 0.00039 0.00066

Eu6 moved by 0.00119 0.00358 0.01452; energy -541683.739121
Eu1 0.00035 -0.00055 0.00128
Eu2 0.00001 0.00444 0.00027
Eu3 0.00077 -0.00044 -0.00025
Eu4 0.00041 0.00154 -0.00053
Eu5 -0.00112 -0.00128 0.00000
Eu6 -0.00194 -0.00651 -0.02890
Eu7 0.00074 -0.00062 -0.00092
Eu8 -0.00020 -0.00067 -0.00075
Eu9 0.00311 0.00091 0.00762
Eu10 -0.00031 0.00011 0.00097
Eu11 0.00028 0.00066 -0.00016
Eu12 0.00007 -0.00030 -0.00027
Eu13 -0.00126 0.00083 0.00122
Eu14 -0.00036 -0.00140 -0.00039
Eu15 -0.00006 0.00026 -0.00113
Eu16 -0.00052 0.00123 0.00017
Eu17 -0.00148 0.00011 0.00050
Eu18 0.00064 -0.00035 -0.00084
Eu19 -0.00055 0.00110 0.00072
Eu20 0.00019 0.00043 -0.00041
Eu21 -0.00154 -0.00009 0.00017
Eu22 -0.00030 0.00003 -0.00079
Eu23 0.00087 -0.00121 0.00126
Eu24 0.00005 0.00025 -0.00015
Eu25 0.00108 0.00007 0.00001
Eu26 -0.00236 -0.00177 0.00172
Eu27 -0.00051 0.00017 0.00034
Eu28 -0.00023 -0.00019 0.00162
Eu29 0.00376 0.00005 0.00890
Eu30 -0.00042 0.00079 -0.00019
Yb1 0.00145 -0.00068 -0.00016
Yb2 -0.00054 -0.00013 -0.00010
Yb3 0.00002 -0.00024 -0.00009
Yb4 -0.00050 0.00070 0.00166
Yb5 0.00044 0.00048 -0.00061
Yb6 0.00004 -0.00051 0.00070
Yb7 0.00054 -0.00037 0.00072
Yb8 -0.00046 0.00023 -0.00018
Yb9 0.00111 -0.00014 0.00024
Yb10 -0.00341 -0.00304 0.00363
Yb11 -0.00090 -0.00072 -0.00013
Yb12 0.00022 0.00015 -0.00060
Yb13 0.00051 0.00009 0.00074
Yb14 0.00079 0.00529 0.00158
Yb15 0.00104 -0.00003 0.00027
Yb16 0.00110 -0.00005 -0.00017
Sm1 -0.00150 -0.00010 0.00004
Sm2 -0.00036 0.00015 0.00019
Sm3 0.00020 0.00044 -0.00069
Sm4 0.00116 0.00016 0.00035
Sm5 -0.00032 0.00099 -0.00058
Sm6 -0.00045 -0.00033 0.00080
Sm7 0.00052 -0.00011 0.00039
Sm8 0.00010 0.00012 0.00083

Eu6 moved by -0.00119 -0.00358 -0.01452; energy -541683.739182
Eu1 -0.00064 -0.00065 0.00026
Eu2 -0.00087 -0.00211 -0.00095
Eu3 0.00091 -0.00027 -0.00044
Eu4 0.00061 0.00097 -0.00065
Eu5 -0.00003 -0.00119 0.00059
Eu6 0.00182 0.00721 0.02904
Eu7 0.00044 -0.00032 -0.00098
Eu8 0.00047 -0.00044 -0.00037
Eu9 -0.00243 0.00070 -0.00954
Eu10 -0.00022 -0.00017 0.00012
Eu11 -0.00019 -0.00009 0.00015
Eu12 0.00006 -0.00102 0.00065
Eu13 0.00086 -0.00026 -0.00200
Eu14 0.00026 -0.00146 -0.00102
Eu15 0.00056 0.00115 0.00021
Eu16 -0.00021 0.00097 0.00016
Eu17 -0.00064 -0.00005 0.00135
Eu18 -0.00116 -0.00001 -0.00063
Eu19 0.00063 -0.00032 -0.00147
Eu20 -0.00091 -0.00001 -0.00016
Eu21 -0.00144 -0.00008 0.00013
Eu22 -0.00045 0.00000 -0.00078
Eu23 0.00074 -0.00067 0.00042
Eu24 0.00083 0.00018 0.00129
Eu25 -0.00004 0.00000 -0.00050
Eu26 0.00238 0.00142 -0.00315
Eu27 0.00006 0.00044 0.00037
Eu28 -0.00132 0.00111 0.00136
Eu29 -0.00302 -0.00105 -0.00926
Eu30 -0.00092 0.00089 -0.00007
Yb1 0.00120 -0.00053 -0.00011
Yb2 -0.00073 0.00063 -0.00015
Yb3 0.00006 -0.00003 -0.00014
Yb4 -0.00019 0.00049 0.00066
Yb5 0.00045 -0.00037 -0.00092
Yb6 0.00030 -0.00045 0.00046
Yb7 -0.00006 -0.00066 0.00083
Yb8 0.00036 0.00024 -0.00053
Yb9 0.00007 -0.00073 -0.00122
Yb10 0.00387 0.00163 -0.00307
Yb11 -0.00077 -0.00126 -0.00196
Yb12 0.00021 0.00052 -0.00067
Yb13 0.00051 -0.00070 0.00033
Yb14 -0.00036 -0.00396 0.00015
Yb15 0.00022 0.00022 -0.00003
Yb16 0.00079 -0.00002 -0.00015
Sm1 -0.00082 -0.00035 0.00029
Sm2 -0.00027 -0.00028 0.00004
Sm3 0.00004 0.00028 -0.00058
Sm4 0.00105 0.00040 -0.00059
Sm5 -0.00049 0.00050 0.00161
Sm6 -0.00098 -0.00100 0.00076
Sm7 -0.00020 -0.00011 0.00036
Sm8 -0.00047 0.00063 0.00040

Eu7 moved by 0.01500 0.00000 0.00004; energy -541683.739136
Eu1 -0.00033 -0.00080 0.00098
Eu2 -0.00031 0.00138 -0.00061
Eu3 0.00081 -0.00025 -0.00036
Eu4 0.00069 0.00131 -0.00063
Eu5 -0.00072 -0.00100 0.00035
Eu6 0.00016 0.00040 0.00019
Eu7 -0.03193 -0.00023 -0.00138
Eu8 0.00073 -0.00021 0.00278
Eu9 0.00002 0.00103 -0.00149
Eu10 -0.00026 0.00034 0.00035
Eu11 -0.00003 0.00022 -0.00016
Eu12 -0.00037 -0.00005 0.00020
Eu13 0.00133 -0.00041 -0.00134
Eu14 0.00537 0.00195 -0.00560
Eu15 -0.00018 0.00066 -0.00001
Eu16 -0.00101 0.00265 0.00027
Eu17 -0.00065 0.00046 0.00354
Eu18 -0.00024 -0.00023 -0.00079
Eu19 0.00009 0.00024 -0.00017
Eu20 -0.00064 0.00015 0.00001
Eu21 -0.00097 -0.00019 0.00008
Eu22 -0.00035 0.00019 -0.00084
Eu23 0.00195 -0.00123 0.00074
Eu24 0.00054 0.00001 0.00066
Eu25 0.00094 -0.00010 -0.00011
Eu26 -0.00015 -0.00044 -0.00069
Eu27 -0.00002 0.00085 -0.00003
Eu28 -0.00053 0.00044 0.00128
Eu29 0.00029 -0.00079 -0.00039
Eu30 -0.00050 0.00048 0.00024
Yb1 0.00129 -0.00064 -0.00008
Yb2 -0.00068 0.00025 0.00008
Yb3 -0.00009 -0.00030 0.00008
Yb4 0.00797 -0.00314 0.00234
Yb5 0.00067 -0.00011 -0.00049
Yb6 0.00006 -0.00040 0.00055
Yb7 0.00006 -0.00101 0.00101
Yb8 0.00047 0.00149 -0.00017
Yb9 0.00068 -0.00044 -0.00025
Yb10 0.00038 -0.00080 0.00018
Yb11 -0.00092 -0.00082 -0.00077
Yb12 -0.00006 0.00043 -0.00042
Yb13 0.00544 0.00213 -0.00335
Yb14 0.00033 0.00070 0.00068
Yb15 0.00244 0.00079 0.00049
Yb16 0.00089 -0.00027 -0.00035
Sm1 -0.00127 0.00001 0.00031
Sm2 0.00821 -0.00507 0.00185
Sm3 -0.00009 0.00005 -0.00066
Sm4 0.00141 0.00024 -0.00017
Sm5 -0.00061 0.00084 0.00082
Sm6 -0.00081 -0.00070 0.00045
Sm7 0.00063 -0.00015 0.00008
Sm8 -0.00019 0.00008 0.00060

Eu7 moved by -0.01500 0.00000 -0.00004; energy -541683.739125
Eu1 0.00005 -0.00040 0.00056
Eu2 -0.00055 0.00092 -0.00007
Eu3 0.00087 -0.00046 -0.00034
Eu4 0.00034 0.00119 -0.00053
Eu5 -0.00041 -0.00146 0.00025
Eu6 -0.00031 0.00031 -0.00008
Eu7 0.03302 -0.00073 -0.00054
Eu8 -0.00050 -0.00091 -0.00390
Eu9 0.00062 0.00056 -0.00065
Eu10 -0.00027 -0.00042 0.00075
Eu11 0.00011 0.00035 0.00016
Eu12 0.00051 -0.00125 0.00016
Eu13 -0.00174 0.00097 0.00063
Eu14 -0.00543 -0.00476 0.00409
Eu15 0.00068 0.00074 -0.00091
Eu16 0.00030 -0.00041 0.00007
Eu17 -0.00142 -0.00037 -0.00167
Eu18 -0.00024 -0.00016 -0.00069
Eu19 0.00001 0.00055 -0.00059
Eu20 -0.00013 0.00026 -0.00059
Eu21 -0.00198 0.00000 0.00022
Eu22 -0.00042 -0.00015 -0.00071
Eu23 -0.00040 -0.00068 0.00090
Eu24 0.00036 0.00044 0.00048
Eu25 0.00011 0.00012 -0.00035
Eu26 0.00017 0.00010 -0.00071
Eu27 -0.00043 -0.00024 0.00074
Eu28 -0.00103 0.00051 0.00170
Eu29 0.00050 -0.00017 0.00022
Eu30 -0.00087 0.00123 -0.00053
Yb1 0.00137 -0.00057 -0.00019
Yb2 -0.00058 0.00026 -0.00034
Yb3 0.00017 0.00003 -0.00031
Yb4 -0.00888 0.00446 -0.00005
Yb5 0.00022 0.00021 -0.00101
Yb6 0.00026 -0.00056 0.00059
Yb7 0.00041 -0.00001 0.00054
Yb8 -0.00059 -0.00105 -0.00053
Yb9 0.00053 -0.00040 -0.00073
Yb10 0.00011 -0.00059 0.00036
Yb11 -0.00077 -0.00116 -0.00133
Yb12 0.00048 0.00025 -0.00084
Yb13 -0.00450 -0.00280 0.00451
Yb14 0.00011 0.00066 0.00105
Yb15 -0.00110 -0.00055 -0.00022
Yb16 0.00099 0.00019 0.00001
Sm1 -0.00105 -0.00047 0.00002
Sm2 -0.00859 0.00480 -0.00161
Sm3 0.00031 0.00065 -0.00062
Sm4 0.00081 0.00031 -0.00006
Sm5 -0.00025 0.00065 0.00024
Sm6 -0.00063 -0.00066 0.00107
Sm7 -0.00027 -0.00006 0.00063
Sm8 -0.00018 0.00069 0.00063

Eu7 moved by 0.00420 0.01440 -0.00007; energy -541683.739122
Eu1 -0.00013 -0.00091 0.00046
Eu2 -0.00047 0.00104 -0.00035
Eu3 0.00108 -0.00014 -0.00059
Eu4 0.00066 0.00115 -0.00047
Eu5 -0.00036 -0.00088 0.00016
Eu6 0.00008 0.00038 -0.00008
Eu7 -0.00828 -0.03022 -0.00008
Eu8 0.00060 -0.00060 0.00141
Eu9 0.00053 0.00075 -0.00069
Eu10 0.00024 0.00022 0.00054
Eu11 -0.00018 -0.00056 -0.00051
Eu12 0.00026 -0.00191 0.00007
Eu13 -0.00040 0.00119 0.00038
Eu14 0.00481 0.00071 -0.00464
Eu15 0.00027 0.00051 -0.00039
Eu16 0.00071 0.01181 0.00286
Eu17 -0.00027 0.00001 0.00310
Eu18 -0.00022 -0.00017 -0.00058
Eu19 0.00000 0.00078 -0.00026
Eu20 -0.00082 0.00017 0.00003
Eu21 -0.00154 0.00000 0.00043
Eu22 -0.00039 0.00038 -0.00056
Eu23 0.00132 -0.00011 0.00097
Eu24 0.00016 0.00019 0.00044
Eu25 0.00021 0.00053 -0.00066
Eu26 -0.00019 0.00008 -0.00049
Eu27 0.00034 0.00066 0.00025
Eu28 -0.00073 0.00042 0.00126
Eu29 -0.00010 -0.00047 -0.00009
Eu30 -0.00129 0.00282 -0.00184
Yb1 0.00120 -0.00071 -0.00023
Yb2 -0.00072 0.00012 -0.00007
Yb3 -0.00025 -0.00018 -0.00004
Yb4 -0.00189 0.00176 0.00089
Yb5 0.00035 0.00015 -0.00096
Yb6 0.00039 0.00020 0.00059
Yb7 -0.00030 -0.00172 0.00105
Yb8 0.00086 0.01005 0.00121
Yb9 0.00072 -0.00038 -0.00028
Yb10 0.00039 -0.00088 0.00010
Yb11 -0.00085 -0.00099 -0.00091
Yb12 0.00041 -0.00015 -0.00065
Yb13 0.00472 0.00221 -0.00295
Yb14 0.00017 0.00065 0.00090
Yb15 0.00157 0.00086 0.00041
Yb16 0.00080 -0.00063 -0.00056
Sm1 -0.00091 0.00076 0.00002
Sm2 -0.00211 0.00022 0.00008
Sm3 0.00001 0.00083 -0.00038
Sm4 0.00106 0.00043 -0.00011
Sm5 -0.00068 0.00064 0.00056
Sm6 -0.00074 -0.00071 0.00050
Sm7 0.00041 0.00066 0.00028
Sm8 -0.00057 -0.00111 0.00039

Eu7 moved by -0.00420 -0.01440 0.00007; energy -541683.739160
Eu1 -0.00015 -0.00027 0.00107
Eu2 -0.00039 0.00128 -0.00034
Eu3 0.00061 -0.00056 -0.00010
Eu4 0.00037 0.00134 -0.00069
Eu5 -0.00077 -0.00158 0.00043
Eu6 -0.00022 0.00031 0.00019
Eu7 0.00942 0.02926 -0.00178
Eu8 -0.00038 -0.00051 -0.00259
Eu9 0.00011 0.00086 -0.00142
Eu10 -0.00076 -0.00030 0.00057
Eu11 0.00028 0.00112 0.00051
Eu12 -0.00012 0.00059 0.00030
Eu13 -0.00002 -0.00066 -0.00115
Eu14 -0.00487 -0.00359 0.00319
Eu15 0.00023 0.00089 -0.00053
Eu16 -0.00145 -0.00987 -0.00260
Eu17 -0.00180 0.00007 -0.00121
Eu18 -0.00027 -0.00024 -0.00088
Eu19 0.00011 0.00003 -0.00049
Eu20 0.00006 0.00024 -0.00060
Eu21 -0.00143 -0.00018 -0.00012
Eu22 -0.00037 -0.00033 -0.00099
Eu23 0.00025 -0.00177 0.00068
Eu24 0.00072 0.00023 0.00070
Eu25 0.00082 -0.00048 0.00016
Eu26 0.00019 -0.00041 -0.00091
Eu27 -0.00078 -0.00005 0.00047
Eu28 -0.00084 0.00052 0.00170
Eu29 0.00086 -0.00049 -0.00008
Eu30 -0.00004 -0.00119 0.00162
Yb1 0.00146 -0.00048 -0.00005
Yb2 -0.00055 0.00038 -0.00019
Yb3 0.00033 -0.00009 -0.00020
Yb4 0.00123 -0.00059 0.00144
Yb5 0.00054 -0.00005 -0.00055
Yb6 -0.00005 -0.00115 0.00057
Yb7 0.00078 0.00070 0.00049
Yb8 -0.00093 -0.00932 -0.00187
Yb9 0.00049 -0.00047 -0.00070
Yb10 0.00009 -0.00052 0.00044
Yb11 -0.00083 -0.00099 -0.00119
Yb12 -0.00001 0.00085 -0.00061
Yb13 -0.00378 -0.00286 0.00409
Yb14 0.00027 0.00071 0.00082
Yb15 -0.00027 -0.00066 -0.00015
Yb16 0.00109 0.00056 0.00024
Sm1 -0.00141 -0.00120 0.00030
Sm2 0.00151 -0.00036 0.00014
Sm3 0.00020 -0.00012 -0.00089
Sm4 0.00114 0.00012 -0.00013
Sm5 -0.00015 0.00085 0.00050
Sm6 -0.00067 -0.00064 0.00104
Sm7 -0.00007 -0.00086 0.00046
Sm8 0.00018 0.00187 0.00083

Eu7 moved by 0.00119 0.00358 0.01452; energy -541683.739151
Eu1 0.00005 -0.00104 0.00096
Eu2 -0.00060 0.00128 -0.00030
Eu3 0.00062 -0.00049 -0.00031
Eu4 0.00054 0.00146 -0.00052
Eu5 -0.00063 -0.00123 0.00030
Eu6 0.00006 0.00041 0.00004
Eu7 -0.00224 -0.00704 -0.03283
Eu8 0.00320 0.00015 0.00956
Eu9 0.00001 0.00079 -0.00129
Eu10 -0.00055 -0.00005 0.00023
Eu11 -0.00033 -0.00022 -0.00068
Eu12 0.00023 -0.00110 0.00015
Eu13 -0.00130 0.00094 0.00150
Eu14 -0.00352 -0.00325 0.00205
Eu15 0.00069 0.00062 -0.00043
Eu16 0.00025 0.00649 0.00062
Eu17 0.00187 0.00096 0.01061
Eu18 -0.00032 0.00010 -0.00028
Eu19 0.00019 0.00048 -0.00027
Eu20 -0.00046 0.00019 -0.00080
Eu21 -0.00162 -0.00016 -0.00012
Eu22 -0.00031 0.00005 -0.00036
Eu23 0.00141 -0.00061 0.00145
Eu24 0.00063 0.00009 0.00049
Eu25 0.00063 -0.00039 0.00108
Eu26 -0.00001 0.00026 -0.00067
Eu27 -0.00018 0.00047 0.00057
Eu28 -0.00089 0.00040 0.00159
Eu29 -0.00004 -0.00039 -0.00003
Eu30 -0.00048 0.00048 0.00055
Yb1 0.00158 -0.00082 0.00018
Yb2 -0.00036 0.00041 -0.00076
Yb3 0.00011 -0.00020 -0.00031
Yb4 0.00104 0.00032 0.00129
Yb5 0.00065 -0.00010 -0.00079
Yb6 0.00020 -0.00037 0.00050
Yb7 0.00019 -0.00091 0.00085
Yb8 0.00034 0.00440 0.00044
Yb9 0.00103 -0.00036 -0.00046
Yb10 0.00014 -0.00098 0.00037
Yb11 -0.00064 -0.00098 -0.00080
Yb12 0.00021 0.00014 -0.00057
Yb13 -0.00224 -0.00161 0.00314
Yb14 -0.00007 0.00069 0.00094
Yb15 0.00147 0.00053 0.00092
Yb16 0.00081 -0.00047 -0.00065
Sm1 -0.00117 -0.00011 0.00000
Sm2 0.00068 -0.00070 0.00017
Sm3 0.00007 0.00091 -0.00053
Sm4 0.00127 0.00004 0.00051
Sm5 -0.00031 0.00067 0.00023
Sm6 -0.00110 -0.00047 0.00042
Sm7 -0.00053 0.00052 0.00120
Sm8 -0.00030 -0.00022 0.00078

Eu7 moved by -0.00119 -0.00358 -0.01452; energy -541683.739109
Eu1 -0.00033 -0.00014 0.00057
Eu2 -0.00025 0.00103 -0.00039
Eu3 0.00105 -0.00023 -0.00038
Eu4 0.00049 0.00104 -0.00064
Eu5 -0.00050 -0.00124 0.00028
Eu6 -0.00020 0.00029 0.00008
Eu7 0.00344 0.00614 0.03104
Eu8 -0.00287 -0.00125 -0.01049
Eu9 0.00061 0.00082 -0.00082
Eu10 0.00002 -0.00001 0.00087
Eu11 0.00042 0.00078 0.00068
Eu12 -0.00010 -0.00020 0.00021
Eu13 0.00082 -0.00034 -0.00220
Eu14 0.00344 0.00040 -0.00347
Eu15 -0.00019 0.00078 -0.00050
Eu16 -0.00099 -0.00434 -0.00027
Eu17 -0.00403 -0.00091 -0.00897
Eu18 -0.00017 -0.00051 -0.00119
Eu19 -0.00007 0.00031 -0.00048
Eu20 -0.00029 0.00022 0.00024
Eu21 -0.00136 -0.00003 0.00043
Eu22 -0.00045 -0.00001 -0.00119
Eu23 0.00019 -0.00127 0.00021
Eu24 0.00026 0.00035 0.00065
Eu25 0.00040 0.00046 -0.00155
Eu26 0.00001 -0.00060 -0.00074
Eu27 -0.00026 0.00014 0.00014
Eu28 -0.00068 0.00055 0.00137
Eu29 0.00082 -0.00058 -0.00014
Eu30 -0.00086 0.00120 -0.00084
Yb1 0.00108 -0.00038 -0.00046
Yb2 -0.00090 0.00009 0.00049
Yb3 -0.00003 -0.00008 0.00009
Yb4 -0.00171 0.00088 0.00104
Yb5 0.00025 0.00020 -0.00072
Yb6 0.00013 -0.00059 0.00065
Yb7 0.00028 -0.00012 0.00070
Yb8 -0.00045 -0.00392 -0.00115
Yb9 0.00017 -0.00050 -0.00052
Yb10 0.00034 -0.00042 0.00017
Yb11 -0.00105 -0.00099 -0.00129
Yb12 0.00020 0.00054 -0.00070
Yb13 0.00323 0.00098 -0.00205
Yb14 0.00051 0.00067 0.00078
Yb15 -0.00020 -0.00034 -0.00068
Yb16 0.00108 0.00041 0.00033
Sm1 -0.00115 -0.00035 0.00033
Sm2 -0.00131 0.00059 0.00007
Sm3 0.00015 -0.00020 -0.00075
Sm4 0.00095 0.00051 -0.00074
Sm5 -0.00053 0.00083 0.00081
Sm6 -0.00033 -0.00089 0.00111
Sm7 0.00094 -0.00077 -0.00052
Sm8 -0.00008 0.00097 0.00044

Eu8 moved by 0.01500 0.00000 0.00004; energy -541683.739132
Eu1 -0.00012 -0.00062 0.00112
Eu2 -0.00030 0.00105 -0.00006
Eu3 0.00065 -0.00077 -0.00013
Eu4 0.00046 0.00096 -0.00041
Eu5 -0.00065 -0.00100 0.00024
Eu6 0.00015 0.00014 -0.00026
Eu7 0.00122 -0.00013 0.00207
Eu8 -0.03195 -0.00011 -0.00003
Eu9 0.00079 0.00082 -0.00083
Eu10 -0.00020 -0.00008 0.00074
Eu11 -0.00039 0.00098 0.00019
Eu12 0.00014 -0.00096 0.00042
Eu13 0.00645 -0.00282 0.00056
Eu14 -0.00017 -0.00161 -0.00032
Eu15 -0.00056 0.00096 -0.00009
Eu16 -0.00045 0.00098 0.00005
Eu17 -0.00098 0.00024 0.00085
Eu18 0.00077 -0.00049 -0.00125
Eu19 0.00011 0.00053 -0.00049
Eu20 -0.00031 -0.00001 -0.00030
Eu21 -0.00120 -0.00006 0.00029
Eu22 -0.00006 0.00051 0.00194
Eu23 0.00066 -0.00076 0.00115
Eu24 0.00032 0.00009 0.00022
Eu25 0.00048 -0.00015 -0.00013
Eu26 -0.00035 -0.00037 -0.00098
Eu27 -0.00005 -0.00029 0.00030
Eu28 -0.00087 0.00079 0.00148
Eu29 0.00089 -0.00024 -0.00013
Eu30 -0.00077 0.00234 0.00022
Yb1 0.00172 -0.00082 0.00020
Yb2 0.00484 0.00308 -0.00478
Yb3 -0.00019 0.00046 -0.00034
Yb4 -0.00049 0.00057 0.00100
Yb5 0.00017 0.00040 -0.00067
Yb6 0.00021 -0.00044 0.00055
Yb7 0.00033 -0.00030 0.00074
Yb8 0.00084 0.00028 -0.00016
Yb9 0.00207 0.00000 -0.00009
Yb10 0.00021 -0.00077 0.00059
Yb11 -0.00075 -0.00109 -0.00128
Yb12 0.00023 0.00028 -0.00070
Yb13 0.00087 -0.00053 0.00034
Yb14 0.00032 0.00059 0.00122
Yb15 0.00613 0.00370 -0.00503
Yb16 0.00081 -0.00013 0.00008
Sm1 -0.00141 -0.00084 0.00011
Sm2 0.00035 0.00014 -0.00091
Sm3 0.00012 0.00033 -0.00035
Sm4 0.00059 0.00047 -0.00038
Sm5 0.00002 0.00082 0.00027
Sm6 0.00985 -0.00654 0.00278
Sm7 -0.00006 -0.00021 -0.00019
Sm8 -0.00055 0.00059 0.00049

Eu8 moved by -0.01500 0.00000 -0.00004; energy -541683.739137
Eu1 -0.00016 -0.00054 0.00043
Eu2 -0.00057 0.00126 -0.00064
Eu3 0.00103 0.00007 -0.00057
Eu4 0.00057 0.00152 -0.00075
Eu5 -0.00048 -0.00145 0.00034
Eu6 -0.00030 0.00055 0.00037
Eu7 -0.00001 -0.00081 -0.00398
Eu8 0.03209 -0.00096 -0.00108
Eu9 -0.00017 0.00078 -0.00128
Eu10 -0.00032 0.00002 0.00036
Eu11 0.00045 -0.00043 -0.00020
Eu12 0.00000 -0.00035 -0.00006
Eu13 -0.00700 0.00349 -0.00131
Eu14 0.00008 -0.00126 -0.00110
Eu15 0.00101 0.00044 -0.00082
Eu16 -0.00027 0.00123 0.00028
Eu17 -0.00111 -0.00018 0.00102
Eu18 -0.00125 0.00006 -0.00024
Eu19 0.00000 0.00025 -0.00025
Eu20 -0.00044 0.00041 -0.00028
Eu21 -0.00177 -0.00013 0.00003
Eu22 -0.00071 -0.00049 -0.00351
Eu23 0.00095 -0.00111 0.00052
Eu24 0.00057 0.00034 0.00093
Eu25 0.00055 0.00021 -0.00036
Eu26 0.00037 0.00002 -0.00042
Eu27 -0.00041 0.00089 0.00041
Eu28 -0.00071 0.00016 0.00147
Eu29 -0.00012 -0.00072 -0.00003
Eu30 -0.00056 -0.00062 -0.00046
Yb1 0.00092 -0.00035 -0.00049
Yb2 -0.00619 -0.00265 0.00462
Yb3 0.00026 -0.00072 0.00010
Yb4 -0.00020 0.00062 0.00133
Yb5 0.00072 -0.00029 -0.00083
Yb6 0.00012 -0.00051 0.00060
Yb7 0.00013 -0.00075 0.00081
Yb8 -0.00094 0.00017 -0.00052
Yb9 -0.00077 -0.00081 -0.00084
Yb10 0.00028 -0.00062 -0.00005
Yb11 -0.00093 -0.00088 -0.00082
Yb12 0.00019 0.00040 -0.00056
Yb13 0.00009 -0.00012 0.00072
Yb14 0.00014 0.00077 0.00050
Yb15 -0.00482 -0.00346 0.00517
Yb16 0.00108 0.00007 -0.00041
Sm1 -0.00090 0.00037 0.00022
Sm2 -0.00096 -0.00027 0.00111
Sm3 0.00009 0.00038 -0.00091
Sm4 0.00161 0.00009 0.00013
Sm5 -0.00084 0.00067 0.00077
Sm6 -0.01104 0.00504 -0.00120
Sm7 0.00041 0.00001 0.00093
Sm8 0.00017 0.00017 0.00074

Eu8 moved by 0.00420 0.01440 -0.00007; energy -541683.739121
Eu1 -0.00037 -0.00018 0.00097
Eu2 -0.00045 0.00138 -0.00055
Eu3 0.00021 -0.00146 -0.00029
Eu4 0.00022 0.00124 -0.00048
Eu5 -0.00032 -0.00095 0.00036
Eu6 -0.00039 0.00038 -0.00013
Eu7 0.00110 -0.00053 0.00056
Eu8 -0.00844 -0.03056 0.00000
Eu9 0.00048 0.00092 -0.00122
Eu10 -0.00031 0.00003 0.00054
Eu11 0.00073 0.00959 0.00133
Eu12 -0.00017 -0.00063 0.00018
Eu13 -0.00158 0.00094 -0.00038
Eu14 -0.00035 -0.00142 -0.00044
Eu15 -0.00001 0.00043 -0.00011
Eu16 -0.00051 0.00087 -0.00030
Eu17 -0.00110 0.00011 0.00105
Eu18 -0.00049 0.00057 -0.00017
Eu19 0.00006 0.00008 -0.00012
Eu20 -0.00051 -0.00053 -0.00011
Eu21 -0.00146 -0.00010 0.00002
Eu22 0.00007 -0.00011 0.00122
Eu23 0.00112 -0.00104 0.00100
Eu24 0.00037 0.00018 0.00078
Eu25 0.00065 -0.00012 -0.00046
Eu26 0.00008 -0.00071 -0.00080
Eu27 -0.00051 0.00043 0.00046
Eu28 -0.00040 0.00139 0.00137
Eu29 0.00061 -0.00019 -0.00016
Eu30 0.00086 0.01207 0.00275
Yb1 0.00113 0.00141 -0.00152
Yb2 0.00383 0.00266 -0.00369
Yb3 0.00053 0.00020 -0.00012
Yb4 -0.00033 0.00057 0.00116
Yb5 0.00047 -0.00043 -0.00063
Yb6 0.00010 -0.00035 0.00060
Yb7 0.00035 -0.00003 0.00087
Yb8 0.00070 -0.00011 0.00036
Yb9 0.00149 0.00036 -0.00040
Yb10 0.00024 -0.00063 0.00048
Yb11 -0.00084 -0.00101 -0.00099
Yb12 0.00029 0.00062 -0.00053
Yb13 0.00029 0.00014 0.00038
Yb14 0.00025 0.00062 0.00084
Yb15 0.00568 0.00317 -0.00441
Yb16 0.00097 -0.00009 0.00006
Sm1 -0.00177 -0.00188 0.00018
Sm2 -0.00014 0.00059 0.00029
Sm3 0.00021 0.00035 -0.00090
Sm4 0.00120 0.00049 -0.00004
Sm5 -0.00036 0.00070 0.00029
Sm6 -0.00364 -0.00011 -0.00002
Sm7 0.00013 0.00017 0.00038
Sm8 -0.00002 0.00052 0.00032

Eu8 moved by -0.00420 -0.01440 0.00007; energy -541683.739160
Eu1 0.00009 -0.00099 0.00059
Eu2 -0.00042 0.00095 -0.00014
Eu3 0.00148 0.00077 -0.00041
Eu4 0.00082 0.00126 -0.00069
Eu5 -0.00083 -0.00151 0.00023
Eu6 0.00025 0.00031 0.00024
Eu7 0.00012 -0.00042 -0.00243
Eu8 0.00867 0.02952 -0.00113
Eu9 0.00014 0.00069 -0.00091
Eu10 -0.00022 -0.00008 0.00056
Eu11 -0.00064 -0.00880 -0.00129
Eu12 0.00029 -0.00067 0.00019
Eu13 0.00119 -0.00035 -0.00032
Eu14 0.00026 -0.00144 -0.00097
Eu15 0.00050 0.00097 -0.00082
Eu16 -0.00022 0.00133 0.00064
Eu17 -0.00100 -0.00005 0.00082
Eu18 0.00001 -0.00103 -0.00136
Eu19 0.00006 0.00071 -0.00062
Eu20 -0.00023 0.00094 -0.00047
Eu21 -0.00152 -0.00008 0.00029
Eu22 -0.00085 0.00016 -0.00280
Eu23 0.00050 -0.00083 0.00067
Eu24 0.00051 0.00025 0.00038
Eu25 0.00038 0.00019 -0.00004
Eu26 -0.00007 0.00034 -0.00062
Eu27 0.00006 0.00018 0.00025
Eu28 -0.00118 -0.00044 0.00156
Eu29 0.00017 -0.00077 -0.00001
Eu30 -0.00225 -0.01062 -0.00306
Yb1 0.00153 -0.00265 0.00130
Yb2 -0.00514 -0.00218 0.00349
Yb3 -0.00044 -0.00047 -0.00011
Yb4 -0.00036 0.00062 0.00116
Yb5 0.00041 0.00055 -0.00088
Yb6 0.00023 -0.00062 0.00056
Yb7 0.00013 -0.00101 0.00068
Yb8 -0.00080 0.00061 -0.00108
Yb9 -0.00025 -0.00120 -0.00056
Yb10 0.00025 -0.00077 0.00007
Yb11 -0.00084 -0.00097 -0.00111
Yb12 0.00013 0.00006 -0.00074
Yb13 0.00069 -0.00078 0.00069
Yb14 0.00020 0.00074 0.00088
Yb15 -0.00435 -0.00297 0.00458
Yb16 0.00092 0.00001 -0.00040
Sm1 -0.00055 0.00144 0.00014
Sm2 -0.00048 -0.00068 -0.00005
Sm3 0.00001 0.00037 -0.00039
Sm4 0.00101 0.00006 -0.00021
Sm5 -0.00045 0.00079 0.00074
Sm6 0.00221 -0.00125 0.00153
Sm7 0.00021 -0.00038 0.00036
Sm8 -0.00036 0.00023 0.00091

Eu8 moved by 0.00119 0.00358 0.01452; energy -541683.739093
Eu1 0.00014 -0.00023 0.00090
Eu2 -0.00042 0.00086 -0.00037
Eu3 0.00114 -0.00036 -0.00035
Eu4 0.00069 0.00126 -0.00062
Eu5 -0.00052 -0.00127 0.00041
Eu6 -0.00030 0.00043 -0.00020
Eu7 0.00389 0.00064 0.00884
Eu8 -0.00172 -0.00775 -0.03138
Eu9 0.00070 0.00068 -0.00095
Eu10 0.00013 0.00002 0.00058
Eu11 0.00064 0.00425 -0.00010
Eu12 0.00022 -0.00078 0.00002
Eu13 0.00072 -0.00013 -0.00039
Eu14 -0.00017 -0.00133 -0.00182
Eu15 0.00056 0.00078 -0.00051
Eu16 -0.00051 0.00070 -0.00022
Eu17 -0.00112 0.00014 0.00125
Eu18 -0.00083 0.00034 0.00044
Eu19 -0.00004 0.00056 -0.00028
Eu20 -0.00102 -0.00019 -0.00063
Eu21 -0.00145 -0.00002 0.00040
Eu22 0.00231 0.00119 0.00912
Eu23 0.00124 -0.00068 0.00104
Eu24 0.00014 0.00044 0.00057
Eu25 0.00062 -0.00063 0.00006
Eu26 -0.00003 -0.00058 -0.00041
Eu27 -0.00055 0.00041 0.00035
Eu28 -0.00067 0.00094 0.00114
Eu29 0.00024 -0.00031 0.00008
Eu30 -0.00003 0.00596 0.00090
Yb1 0.00161 -0.00160 0.00113
Yb2 -0.00374 -0.00135 0.00250
Yb3 -0.00004 0.00011 -0.00010
Yb4 -0.00056 0.00053 0.00096
Yb5 0.00043 -0.00012 -0.00071
Yb6 0.00014 -0.00034 0.00061
Yb7 0.00026 -0.00038 0.00078
Yb8 -0.00010 0.00105 -0.00009
Yb9 0.00116 -0.00003 0.00017
Yb10 0.00058 -0.00066 0.00026
Yb11 -0.00118 -0.00112 -0.00089
Yb12 0.00037 0.00077 -0.00055
Yb13 0.00053 -0.00040 0.00114
Yb14 0.00038 0.00068 0.00083
Yb15 -0.00330 -0.00251 0.00358
Yb16 0.00110 0.00013 -0.00077
Sm1 -0.00142 -0.00034 0.00038
Sm2 -0.00075 0.00013 0.00118
Sm3 0.00025 0.00014 -0.00030
Sm4 0.00084 0.00049 -0.00003
Sm5 -0.00115 0.00066 0.00094
Sm6 0.00052 -0.00168 0.00008
Sm7 0.00039 0.00012 0.00029
Sm8 -0.00035 0.00035 0.00064

Eu8 moved by -0.00119 -0.00358 -0.01452; energy -541683.739181
Eu1 -0.00042 -0.00094 0.00062
Eu2 -0.00044 0.00145 -0.00032
Eu3 0.00054 -0.00035 -0.00035
Eu4 0.00033 0.00123 -0.00054
Eu5 -0.00060 -0.00119 0.00018
Eu6 0.00015 0.00028 0.00030
Eu7 -0.00278 -0.00160 -0.01096
Eu8 0.00198 0.00667 0.03037
Eu9 -0.00009 0.00092 -0.00118
Eu10 -0.00066 -0.00009 0.00052
Eu11 -0.00055 -0.00368 0.00011
Eu12 -0.00008 -0.00052 0.00034
Eu13 -0.00110 0.00069 -0.00034
Eu14 0.00007 -0.00154 0.00043
Eu15 -0.00009 0.00062 -0.00043
Eu16 -0.00022 0.00152 0.00056
Eu17 -0.00098 -0.00008 0.00061
Eu18 0.00032 -0.00072 -0.00190
Eu19 0.00016 0.00023 -0.00048
Eu20 0.00026 0.00058 0.00005
Eu21 -0.00152 -0.00017 -0.00009
Eu22 -0.00299 -0.00112 -0.01044
Eu23 0.00037 -0.00120 0.00063
Eu24 0.00076 0.00002 0.00058
Eu25 0.00042 0.00070 -0.00054
Eu26 0.00004 0.00022 -0.00100
Eu27 0.00010 0.00020 0.00035
Eu28 -0.00089 0.00001 0.00182
Eu29 0.00055 -0.00064 -0.00025
Eu30 -0.00133 -0.00432 -0.00115
Yb1 0.00106 0.00039 -0.00140
Yb2 0.00246 0.00183 -0.00276
Yb3 0.00013 -0.00038 -0.00013
Yb4 -0.00013 0.00066 0.00138
Yb5 0.00045 0.00022 -0.00081
Yb6 0.00018 -0.00063 0.00054
Yb7 0.00020 -0.00066 0.00077
Yb8 -0.00001 -0.00058 -0.00061
Yb9 0.00005 -0.00081 -0.00115
Yb10 -0.00009 -0.00074 0.00029
Yb11 -0.00051 -0.00085 -0.00120
Yb12 0.00005 -0.00009 -0.00071
Yb13 0.00047 -0.00023 -0.00006
Yb14 0.00006 0.00068 0.00089
Yb15 0.00459 0.00272 -0.00335
Yb16 0.00079 -0.00020 0.00042
Sm1 -0.00091 -0.00012 -0.00006
Sm2 0.00021 -0.00030 -0.00099
Sm3 -0.00002 0.00056 -0.00098
Sm4 0.00137 0.00006 -0.00022
Sm5 0.00034 0.00083 0.00011
Sm6 -0.00197 0.00034 0.00145
Sm7 -0.00007 -0.00033 0.00044
Sm8 -0.00003 0.00041 0.00058

Eu9 moved by 0.01500 0.00000 0.00004; energy -541683.739161
Eu1 0.00347 0.00187 -0.00225
Eu2 -0.00052 0.00121 -0.00046
Eu3 0.00085 -0.00045 -0.00033
Eu4 0.00024 0.00088 -0.00041
Eu5 -0.00050 -0.00100 -0.00024
Eu6 0.00057 0.00071 0.00282
Eu7 0.00028 -0.00016 -0.00132
Eu8 0.00062 -0.00052 -0.00020
Eu9 -0.02748 -0.00061 -0.00147
Eu10 0.00107 -0.00075 0.00010
Eu11 0.00009 0.00029 -0.00053
Eu12 0.00008 -0.00099 0.00011
Eu13 -0.00061 0.00074 -0.00055
Eu14 -0.00029 -0.00141 -0.00057
Eu15 0.00022 0.00103 -0.00008
Eu16 -0.00019 0.00132 0.00011
Eu17 0.00648 -0.00355 0.00198
Eu18 0.00039 -0.00072 -0.00127
Eu19 0.00649 -0.00345 0.00081
Eu20 -0.00016 0.00058 -0.00017
Eu21 -0.00145 -0.00063 0.00044
Eu22 -0.00023 -0.00050 -0.00100
Eu23 0.00085 -0.00103 0.00092
Eu24 -0.00040 0.00066 0.00007
Eu25 0.00155 0.00012 -0.00036
Eu26 -0.00010 -0.00031 -0.00063
Eu27 -0.00046 0.00063 0.00044
Eu28 -0.00109 0.00079 0.00155
Eu29 0.00061 -0.00071 -0.00023
Eu30 -0.00063 0.00092 -0.00026
Yb1 0.00128 -0.00063 0.00010
Yb2 -0.00064 0.00034 -0.00011
Yb3 -0.00004 -0.00011 -0.00010
Yb4 0.00020 0.00106 0.00533
Yb5 0.00056 -0.00005 -0.00080
Yb6 0.00021 -0.00037 0.00037
Yb7 0.00015 -0.00063 0.00068
Yb8 -0.00006 0.00021 0.00018
Yb9 0.00039 -0.00048 -0.00014
Yb10 0.00243 0.00034 0.00067
Yb11 -0.00079 0.00000 -0.00090
Yb12 0.00021 0.00048 -0.00064
Yb13 0.00046 -0.00041 0.00079
Yb14 -0.00001 0.00041 0.00076
Yb15 0.00051 -0.00006 -0.00024
Yb16 0.00065 0.00022 -0.00012
Sm1 -0.00111 -0.00042 0.00040
Sm2 -0.00032 -0.00072 0.00063
Sm3 0.00007 0.00041 -0.00026
Sm4 0.00129 0.00093 0.00004
Sm5 0.00497 0.00505 -0.00478
Sm6 -0.00054 -0.00102 0.00071
Sm7 0.00051 0.00045 -0.00008
Sm8 -0.00017 0.00003 0.00034

Eu9 moved by -0.01500 0.00000 -0.00004; energy -541683.739172
Eu1 -0.00372 -0.00302 0.00371
Eu2 -0.00035 0.00109 -0.00022
Eu3 0.00082 -0.00025 -0.00036
Eu4 0.00077 0.00161 -0.00074
Eu5 -0.00061 -0.00146 0.00083
Eu6 -0.00069 0.00002 -0.00268
Eu7 0.00088 -0.00078 -0.00060
Eu8 -0.00036 -0.00059 -0.00092
Eu9 0.02815 0.00224 -0.00065
Eu10 -0.00156 0.00069 0.00102
Eu11 0.00001 0.00028 0.00051
Eu12 0.00004 -0.00033 0.00023
Eu13 0.00019 -0.00016 -0.00020
Eu14 0.00025 -0.00144 -0.00086
Eu15 0.00028 0.00038 -0.00085
Eu16 -0.00054 0.00089 0.00020
Eu17 -0.00842 0.00349 -0.00011
Eu18 -0.00089 0.00033 -0.00019
Eu19 -0.00650 0.00431 -0.00159
Eu20 -0.00060 -0.00018 -0.00040
Eu21 -0.00150 0.00044 -0.00013
Eu22 -0.00053 0.00052 -0.00055
Eu23 0.00075 -0.00078 0.00068
Eu24 0.00130 -0.00024 0.00107
Eu25 -0.00047 -0.00001 -0.00009
Eu26 0.00011 -0.00003 -0.00077
Eu27 -0.00001 -0.00002 0.00029
Eu28 -0.00048 0.00016 0.00141
Eu29 0.00018 -0.00025 0.00006
Eu30 -0.00073 0.00075 0.00000
Yb1 0.00138 -0.00057 -0.00037
Yb2 -0.00063 0.00016 -0.00016
Yb3 0.00013 -0.00016 -0.00014
Yb4 -0.00092 0.00013 -0.00303
Yb5 0.00032 0.00015 -0.00071
Yb6 0.00012 -0.00058 0.00079
Yb7 0.00032 -0.00041 0.00087
Yb8 -0.00005 0.00024 -0.00086
Yb9 0.00081 -0.00037 -0.00083
Yb10 -0.00204 -0.00181 -0.00019
Yb11 -0.00087 -0.00192 -0.00118
Yb12 0.00021 0.00020 -0.00062
Yb13 0.00056 -0.00021 0.00029
Yb14 0.00045 0.00094 0.00097
Yb15 0.00073 0.00023 0.00048
Yb16 0.00123 -0.00029 -0.00021
Sm1 -0.00121 -0.00004 -0.00009
Sm2 -0.00027 0.00061 -0.00042
Sm3 0.00017 0.00028 -0.00100
Sm4 0.00094 -0.00038 -0.00029
Sm5 -0.00591 -0.00361 0.00596
Sm6 -0.00087 -0.00034 0.00083
Sm7 -0.00019 -0.00064 0.00081
Sm8 -0.00024 0.00075 0.00088

Eu9 moved by 0.00420 0.01440 -0.00007; energy -541683.739142
Eu1 0.00343 0.00155 -0.00190
Eu2 -0.00046 0.00112 -0.00041
Eu3 0.00075 -0.00024 -0.00039
Eu4 0.00019 0.00049 -0.00059
Eu5 -0.00040 -0.00117 0.00014
Eu6 0.00003 0.00028 0.00095
Eu7 0.00073 -0.00051 -0.00106
Eu8 0.00029 -0.00044 -0.00060
Eu9 -0.00879 -0.02769 -0.00217
Eu10 -0.00064 0.00036 0.00117
Eu11 -0.00004 -0.00009 -0.00011
Eu12 0.00004 -0.00164 -0.00016
Eu13 -0.00040 0.00059 -0.00029
Eu14 -0.00005 -0.00174 -0.00053
Eu15 -0.00002 0.00095 -0.00053
Eu16 -0.00038 0.00111 0.00009
Eu17 -0.00232 0.00040 0.00091
Eu18 -0.00022 0.00012 -0.00058
Eu19 -0.00237 0.00138 -0.00051
Eu20 -0.00019 0.00004 0.00015
Eu21 -0.00199 -0.00095 0.00029
Eu22 -0.00057 -0.00013 -0.00076
Eu23 0.00060 0.00113 -0.00035
Eu24 0.00079 0.00836 0.00186
Eu25 0.00127 0.00103 -0.00025
Eu26 -0.00033 -0.00006 -0.00057
Eu27 0.00013 0.00042 0.00010
Eu28 -0.00042 0.00056 0.00147
Eu29 0.00068 -0.00036 0.00004
Eu30 -0.00061 0.00079 0.00000
Yb1 0.00115 -0.00056 -0.00012
Yb2 -0.00054 0.00067 0.00000
Yb3 0.00022 -0.00011 -0.00010
Yb4 0.00035 0.00061 0.00405
Yb5 0.00045 -0.00015 -0.00095
Yb6 0.00027 0.00016 0.00043
Yb7 0.00009 -0.00049 0.00061
Yb8 0.00002 0.00034 -0.00002
Yb9 0.00074 -0.00038 -0.00036
Yb10 0.00130 0.00078 0.00057
Yb11 0.00037 0.01047 0.00172
Yb12 0.00009 0.00056 -0.00055
Yb13 0.00040 -0.00034 0.00034
Yb14 -0.00010 0.00012 0.00069
Yb15 0.00059 -0.00009 -0.00011
Yb16 0.00108 -0.00069 -0.00019
Sm1 -0.00112 -0.00027 0.00010
Sm2 -0.00053 0.00004 0.00059
Sm3 0.00017 -0.00025 -0.00033
Sm4 0.00160 0.00088 0.00039
Sm5 0.00464 0.00320 -0.00365
Sm6 -0.00045 -0.00096 0.00097
Sm7 0.00081 0.00015 0.00006
Sm8 -0.00034 0.00060 0.00033

Eu9 moved by -0.00420 -0.01440 0.00007; energy -541683.739159
Eu1 -0.00365 -0.00269 0.00338
Eu2 -0.00041 0.00120 -0.00027
Eu3 0.00093 -0.00046 -0.00030
Eu4 0.00084 0.00199 -0.00058
Eu5 -0.00073 -0.00128 0.00045
Eu6 -0.00014 0.00040 -0.00080
Eu7 0.00045 -0.00044 -0.00086
Eu8 -0.00002 -0.00068 -0.00052
Eu9 0.00950 0.02929 0.00011
Eu10 0.00015 -0.00043 -0.00011
Eu11 0.00015 0.00066 0.00009
Eu12 0.00007 0.00034 0.00051
Eu13 -0.00003 0.00001 -0.00045
Eu14 -0.00002 -0.00112 -0.00090
Eu15 0.00052 0.00045 -0.00040
Eu16 -0.00035 0.00109 0.00024
Eu17 0.00020 -0.00037 0.00094
Eu18 -0.00029 -0.00049 -0.00085
Eu19 0.00249 -0.00062 -0.00021
Eu20 -0.00055 0.00037 -0.00071
Eu21 -0.00099 0.00079 0.00001
Eu22 -0.00017 0.00015 -0.00080
Eu23 0.00102 -0.00300 0.00202
Eu24 0.00011 -0.00770 -0.00066
Eu25 -0.00022 -0.00095 -0.00024
Eu26 0.00032 -0.00029 -0.00084
Eu27 -0.00060 0.00019 0.00062
Eu28 -0.00115 0.00039 0.00148
Eu29 0.00012 -0.00060 -0.00020
Eu30 -0.00074 0.00088 -0.00026
Yb1 0.00151 -0.00064 -0.00016
Yb2 -0.00073 -0.00017 -0.00025
Yb3 -0.00014 -0.00016 -0.00014
Yb4 -0.00106 0.00058 -0.00176
Yb5 0.00044 0.00025 -0.00056
Yb6 0.00008 -0.00112 0.00073
Yb7 0.00038 -0.00054 0.00094
Yb8 -0.00013 0.00012 -0.00067
Yb9 0.00046 -0.00048 -0.00061
Yb10 -0.00089 -0.00222 -0.00006
Yb11 -0.00205 -0.01272 -0.00390
Yb12 0.00033 0.00013 -0.00071
Yb13 0.00062 -0.00027 0.00074
Yb14 0.00055 0.00124 0.00104
Yb15 0.00065 0.00026 0.00035
Yb16 0.00080 0.00063 -0.00014
Sm1 -0.00119 -0.00018 0.00022
Sm2 -0.00009 -0.00015 -0.00038
Sm3 0.00006 0.00095 -0.00093
Sm4 0.00062 -0.00032 -0.00064
Sm5 -0.00553 -0.00173 0.00478
Sm6 -0.00097 -0.00038 0.00057
Sm7 -0.00048 -0.00034 0.00068
Sm8 -0.00006 0.00016 0.00090

Eu9 moved by 0.00119 0.00358 0.01452; energy -541683.739133
Eu1 -0.00250 -0.00154 0.00275
Eu2 -0.00027 0.00128 -0.00043
Eu3 0.00087 -0.00027 -0.00031
Eu4 0.00071 0.00077 -0.00068
Eu5 -0.00069 -0.00118 0.00008
Eu6 0.00225 0.00152 0.00831
Eu7 0.00021 0.00000 -0.00131
Eu8 0.00040 -0.00074 -0.00042
Eu9 -0.00256 -0.00748 -0.03013
Eu10 -0.00067 0.00074 0.00183
Eu11 -0.00010 0.00019 0.00009
Eu12 -0.00028 -0.00141 -0.00074
Eu13 -0.00042 0.00063 -0.00024
Eu14 0.00054 -0.00144 -0.00099
Eu15 0.00056 0.00090 -0.00166
Eu16 -0.00020 0.00098 0.00015
Eu17 0.00024 -0.00008 0.00074
Eu18 -0.00079 0.00040 0.00051
Eu19 0.00100 -0.00027 -0.00037
Eu20 -0.00016 0.00051 -0.00034
Eu21 -0.00121 -0.00011 0.00038
Eu22 -0.00056 -0.00004 -0.00079
Eu23 0.00064 -0.00153 0.00217
Eu24 0.00056 0.00300 0.00087
Eu25 0.00066 0.00023 0.00024
Eu26 -0.00010 0.00000 -0.00083
Eu27 -0.00028 0.00022 0.00064
Eu28 -0.00076 0.00027 0.00130
Eu29 0.00039 -0.00059 0.00071
Eu30 -0.00064 0.00107 -0.00005
Yb1 0.00139 -0.00062 -0.00023
Yb2 -0.00065 0.00046 -0.00011
Yb3 -0.00002 -0.00010 -0.00023
Yb4 0.00327 0.00196 0.01299
Yb5 0.00063 -0.00004 -0.00075
Yb6 0.00032 -0.00035 0.00049
Yb7 0.00005 -0.00078 0.00093
Yb8 0.00045 0.00020 -0.00032
Yb9 0.00078 -0.00035 -0.00040
Yb10 0.00107 0.00012 0.00091
Yb11 -0.00046 0.00454 -0.00012
Yb12 0.00010 0.00052 -0.00057
Yb13 0.00058 -0.00059 0.00077
Yb14 0.00003 0.00008 0.00035
Yb15 0.00014 0.00007 0.00034
Yb16 0.00111 -0.00016 -0.00024
Sm1 -0.00104 -0.00022 0.00032
Sm2 0.00004 -0.00015 0.00018
Sm3 -0.00006 0.00035 -0.00059
Sm4 0.00117 0.00074 -0.00021
Sm5 -0.00448 -0.00167 0.00339
Sm6 -0.00090 -0.00075 0.00097
Sm7 0.00008 0.00007 0.00006
Sm8 -0.00047 0.00063 0.00045

Eu9 moved by -0.00119 -0.00358 -0.01452; energy -541683.739163
Eu1 0.00224 0.00037 -0.00125
Eu2 -0.00060 0.00103 -0.00026
Eu3 0.00081 -0.00045 -0.00039
Eu4 0.00031 0.00171 -0.00048
Eu5 -0.00044 -0.00128 0.00050
Eu6 -0.00247 -0.00082 -0.00838
Eu7 0.00094 -0.00094 -0.00061
Eu8 -0.00015 -0.00036 -0.00070
Eu9 0.00318 0.00910 0.02788
Eu10 0.00012 -0.00077 -0.00070
Eu11 0.00020 0.00037 -0.00010
Eu12 0.00039 0.00010 0.00106
Eu13 0.00001 -0.00006 -0.00051
Eu14 -0.00060 -0.00140 -0.00044
Eu15 -0.00006 0.00050 0.00072
Eu16 -0.00052 0.00122 0.00017
Eu17 -0.00237 0.00015 0.00113
Eu18 0.00034 -0.00081 -0.00199
Eu19 -0.00085 0.00102 -0.00037
Eu20 -0.00060 -0.00011 -0.00023
Eu21 -0.00175 -0.00008 -0.00007
Eu22 -0.00019 0.00007 -0.00075
Eu23 0.00097 -0.00032 -0.00055
Eu24 0.00034 -0.00255 0.00029
Eu25 0.00036 -0.00019 -0.00071
Eu26 0.00011 -0.00035 -0.00057
Eu27 -0.00018 0.00038 0.00009
Eu28 -0.00080 0.00068 0.00167
Eu29 0.00039 -0.00038 -0.00088
Eu30 -0.00072 0.00060 -0.00021
Yb1 0.00127 -0.00059 -0.00003
Yb2 -0.00062 0.00003 -0.00014
Yb3 0.00010 -0.00017 -0.00001
Yb4 -0.00385 -0.00073 -0.01036
Yb5 0.00026 0.00014 -0.00077
Yb6 0.00001 -0.00061 0.00065
Yb7 0.00042 -0.00025 0.00061
Yb8 -0.00056 0.00026 -0.00037
Yb9 0.00043 -0.00050 -0.00057
Yb10 -0.00059 -0.00152 -0.00037
Yb11 -0.00122 -0.00655 -0.00197
Yb12 0.00031 0.00017 -0.00070
Yb13 0.00044 -0.00003 0.00031
Yb14 0.00042 0.00129 0.00138
Yb15 0.00110 0.00011 -0.00010
Yb16 0.00078 0.00009 -0.00009
Sm1 -0.00128 -0.00023 -0.00001
Sm2 -0.00065 0.00003 0.00004
Sm3 0.00030 0.00037 -0.00067
Sm4 0.00104 -0.00019 -0.00004
Sm5 0.00363 0.00315 -0.00231
Sm6 -0.00053 -0.00061 0.00057
Sm7 0.00026 -0.00025 0.00066
Sm8 0.00008 0.00013 0.00078

Eu10 moved by 0.01500 0.00000 0.00004; energy -541683.739096
Eu1 -0.00004 -0.00074 0.00041
Eu2 -0.00071 0.00089 -0.00023
Eu3 0.00115 -0.00028 -0.00047
Eu4 0.00066 0.00111 -0.00033
Eu5 -0.00071 -0.00067 0.00016
Eu6 -0.00004 0.00051 -0.00005
Eu7 0.00060 0.00005 -0.00138
Eu8 0.00020 -0.00063 -0.00015
Eu9 0.00162 0.00000 -0.00136
Eu10 -0.03395 0.00031 0.00184
Eu11 0.00022 0.00013 -0.00039
Eu12 0.00097 -0.00056 0.00011
Eu13 -0.00065 0.00062 -0.00095
Eu14 0.00309 0.00029 -0.00026
Eu15 0.00091 0.00042 -0.00038
Eu16 -0.00060 0.00126 0.00019
Eu17 -0.00085 -0.00052 0.00081
Eu18 0.00004 0.00006 -0.00049
Eu19 0.00078 0.00088 0.00243
Eu20 -0.00053 0.00016 0.00020
Eu21 -0.00130 -0.00049 0.00044
Eu22 -0.00022 -0.00018 -0.00068
Eu23 0.00010 -0.00055 0.00066
Eu24 0.00479 0.00336 -0.00408
Eu25 -0.00016 -0.00020 0.00022
Eu26 -0.00022 -0.00024 -0.00013
Eu27 -0.00019 0.00079 0.00030
Eu28 -0.00087 0.00066 0.00119
Eu29 0.00060 0.00042 0.00307
Eu30 -0.00068 0.00071 -0.00019
Yb1 0.00141 -0.00069 -0.00017
Yb2 -0.00072 0.00027 -0.00031
Yb3 0.00000 -0.00009 -0.00020
Yb4 0.00810 -0.00406 0.00271
Yb5 0.00026 -0.00016 -0.00095
Yb6 0.00030 0.00004 0.00027
Yb7 0.00070 -0.00082 0.00055
Yb8 -0.00057 0.00057 0.00008
Yb9 0.00047 -0.00056 -0.00022
Yb10 0.00025 -0.00077 0.00017
Yb11 -0.00093 -0.00107 -0.00107
Yb12 0.00031 0.00151 -0.00040
Yb13 0.00055 -0.00043 0.00070
Yb14 0.00016 0.00056 0.00091
Yb15 0.00587 0.00319 -0.00515
Yb16 0.00116 -0.00031 0.00013
Sm1 0.00017 -0.00092 -0.00127
Sm2 -0.00037 -0.00067 0.00059
Sm3 -0.00015 0.00039 -0.00067
Sm4 0.00101 0.00066 -0.00020
Sm5 -0.00142 0.00186 0.00093
Sm6 -0.00066 -0.00047 0.00059
Sm7 0.00026 0.00018 0.00015
Sm8 0.00982 -0.00582 0.00224

Eu10 moved by -0.01500 0.00000 -0.00004; energy -541683.739146
Eu1 -0.00023 -0.00042 0.00112
Eu2 -0.00016 0.00142 -0.00045
Eu3 0.00054 -0.00042 -0.00023
Eu4 0.00037 0.00138 -0.00084
Eu5 -0.00042 -0.00179 0.00043
Eu6 -0.00010 0.00018 0.00014
Eu7 0.00059 -0.00100 -0.00053
Eu8 0.00007 -0.00049 -0.00099
Eu9 -0.00102 0.00159 -0.00074
Eu10 0.03350 -0.00040 -0.00076
Eu11 -0.00013 0.00044 0.00039
Eu12 -0.00079 -0.00071 0.00026
Eu13 0.00021 -0.00003 0.00021
Eu14 -0.00323 -0.00321 -0.00117
Eu15 -0.00044 0.00101 -0.00058
Eu16 -0.00013 0.00094 0.00014
Eu17 -0.00122 0.00057 0.00106
Eu18 -0.00055 -0.00047 -0.00098
Eu19 -0.00065 -0.00007 -0.00314
Eu20 -0.00021 0.00024 -0.00078
Eu21 -0.00167 0.00029 -0.00012
Eu22 -0.00054 0.00021 -0.00087
Eu23 0.00150 -0.00132 0.00100
Eu24 -0.00386 -0.00288 0.00517
Eu25 0.00115 0.00028 -0.00072
Eu26 0.00022 -0.00011 -0.00127
Eu27 -0.00027 -0.00018 0.00042
Eu28 -0.00070 0.00029 0.00178
Eu29 0.00017 -0.00139 -0.00326
Eu30 -0.00067 0.00096 -0.00007
Yb1 0.00125 -0.00051 -0.00010
Yb2 -0.00055 0.00022 0.00006
Yb3 0.00008 -0.00018 -0.00004
Yb4 -0.00860 0.00513 -0.00034
Yb5 0.00063 0.00027 -0.00055
Yb6 0.00004 -0.00101 0.00087
Yb7 -0.00023 -0.00022 0.00099
Yb8 0.00050 -0.00012 -0.00079
Yb9 0.00074 -0.00029 -0.00076
Yb10 0.00024 -0.00063 0.00037
Yb11 -0.00075 -0.00091 -0.00104
Yb12 0.00009 -0.00088 -0.00089
Yb13 0.00048 -0.00019 0.00038
Yb14 0.00028 0.00079 0.00083
Yb15 -0.00469 -0.00308 0.00550
Yb16 0.00073 0.00024 -0.00045
Sm1 -0.00250 0.00049 0.00160
Sm2 -0.00024 0.00058 -0.00036
Sm3 0.00039 0.00031 -0.00060
Sm4 0.00119 -0.00010 -0.00004
Sm5 0.00064 -0.00034 0.00014
Sm6 -0.00075 -0.00089 0.00095
Sm7 0.00007 -0.00039 0.00057
Sm8 -0.01039 0.00674 -0.00102

Eu10 moved by 0.00420 0.01440 -0.00007; energy -541683.739113
Eu1 -0.00002 -0.00085 0.00072
Eu2 -0.00082 0.00096 -0.00025
Eu3 0.00109 -0.00025 -0.00027
Eu4 0.00042 0.00133 -0.00063
Eu5 -0.00045 -0.00079 0.00016
Eu6 -0.00002 0.00047 0.00014
Eu7 0.00097 -0.00017 -0.00116
Eu8 0.00009 -0.00051 -0.00041
Eu9 -0.00002 0.00118 -0.00048
Eu10 -0.00936 -0.02904 0.00042
Eu11 -0.00004 0.00016 -0.00003
Eu12 -0.00003 -0.00002 0.00032
Eu13 -0.00023 0.00039 -0.00046
Eu14 0.00259 -0.00034 -0.00033
Eu15 0.00046 0.00182 -0.00114
Eu16 -0.00012 0.00062 0.00028
Eu17 -0.00108 0.00000 0.00094
Eu18 -0.00008 -0.00004 -0.00069
Eu19 0.00057 0.00038 0.00104
Eu20 -0.00035 0.00021 -0.00014
Eu21 -0.00180 -0.00103 0.00020
Eu22 -0.00047 0.00007 -0.00085
Eu23 0.00072 -0.00164 0.00048
Eu24 0.00497 0.00252 -0.00351
Eu25 0.00028 -0.00040 -0.00007
Eu26 -0.00001 -0.00053 -0.00030
Eu27 -0.00006 0.00138 0.00040
Eu28 -0.00067 0.00079 0.00163
Eu29 0.00101 -0.00043 0.00212
Eu30 -0.00072 0.00110 -0.00013
Yb1 0.00128 -0.00093 -0.00032
Yb2 -0.00067 0.00009 -0.00012
Yb3 0.00003 -0.00004 -0.00018
Yb4 -0.00234 0.00131 0.00095
Yb5 0.00025 -0.00065 -0.00112
Yb6 0.00085 -0.00021 0.00054
Yb7 0.00026 -0.00046 0.00082
Yb8 -0.00053 0.00001 -0.00011
Yb9 0.00053 -0.00060 -0.00025
Yb10 0.00005 -0.00121 0.00025
Yb11 -0.00096 -0.00059 -0.00082
Yb12 0.00121 0.01085 0.00132
Yb13 0.00043 -0.00012 0.00050
Yb14 0.00022 0.00054 0.00064
Yb15 0.00523 0.00264 -0.00434
Yb16 0.00080 -0.00008 -0.00012
Sm1 -0.00151 0.00126 0.00088
Sm2 -0.00103 -0.00122 0.00040
Sm3 0.00038 0.00084 -0.00031
Sm4 0.00154 0.00038 -0.00032
Sm5 0.00072 0.00922 0.00266
Sm6 -0.00057 -0.00041 0.00055
Sm7 0.00046 0.00106 0.00040
Sm8 -0.00349 0.00091 -0.00001

Eu10 moved by -0.00420 -0.01440 0.00007; energy -541683.739181
Eu1 -0.00026 -0.00033 0.00082
Eu2 -0.00006 0.00136 -0.00043
Eu3 0.00060 -0.00045 -0.00043
Eu4 0.00062 0.00118 -0.00053
Eu5 -0.00068 -0.00167 0.00042
Eu6 -0.00012 0.00022 -0.00003
Eu7 0.00023 -0.00077 -0.00075
Eu8 0.00016 -0.00062 -0.00073
Eu9 0.00063 0.00044 -0.00160
Eu10 0.00885 0.02889 0.00070
Eu11 0.00014 0.00042 0.00003
Eu12 0.00020 -0.00126 0.00006
Eu13 -0.00021 0.00020 -0.00029
Eu14 -0.00270 -0.00253 -0.00109
Eu15 0.00003 -0.00044 0.00024
Eu16 -0.00059 0.00156 0.00006
Eu17 -0.00100 0.00005 0.00094
Eu18 -0.00043 -0.00037 -0.00078
Eu19 -0.00045 0.00042 -0.00175
Eu20 -0.00038 0.00019 -0.00043
Eu21 -0.00119 0.00084 0.00013
Eu22 -0.00028 -0.00003 -0.00070
Eu23 0.00088 -0.00023 0.00118
Eu24 -0.00406 -0.00209 0.00463
Eu25 0.00074 0.00046 -0.00042
Eu26 0.00002 0.00019 -0.00111
Eu27 -0.00038 -0.00077 0.00031
Eu28 -0.00091 0.00015 0.00131
Eu29 -0.00025 -0.00054 -0.00233
Eu30 -0.00063 0.00058 -0.00013
Yb1 0.00138 -0.00026 0.00004
Yb2 -0.00059 0.00040 -0.00014
Yb3 0.00005 -0.00023 -0.00006
Yb4 0.00161 -0.00009 0.00136
Yb5 0.00064 0.00075 -0.00041
Yb6 -0.00051 -0.00075 0.00061
Yb7 0.00022 -0.00058 0.00073
Yb8 0.00043 0.00045 -0.00058
Yb9 0.00068 -0.00026 -0.00073
Yb10 0.00043 -0.00019 0.00031
Yb11 -0.00072 -0.00139 -0.00129
Yb12 -0.00077 -0.00989 -0.00253
Yb13 0.00060 -0.00050 0.00058
Yb14 0.00022 0.00081 0.00109
Yb15 -0.00404 -0.00247 0.00463
Yb16 0.00109 0.00001 -0.00021
Sm1 -0.00082 -0.00174 -0.00058
Sm2 0.00042 0.00111 -0.00019
Sm3 -0.00018 -0.00009 -0.00099
Sm4 0.00066 0.00017 0.00007
Sm5 -0.00156 -0.00800 -0.00167
Sm6 -0.00084 -0.00094 0.00100
Sm7 -0.00012 -0.00127 0.00033
Sm8 0.00313 -0.00017 0.00126

Eu10 moved by 0.00119 0.00358 0.01452; energy -541683.739133
Eu1 -0.00031 -0.00072 0.00089
Eu2 -0.00047 0.00115 -0.00093
Eu3 0.00097 -0.00037 -0.00021
Eu4 0.00046 0.00115 -0.00048
Eu5 -0.00060 -0.00124 -0.00013
Eu6 -0.00025 0.00041 0.00052
Eu7 0.00049 -0.00035 -0.00133
Eu8 0.00031 -0.00061 -0.00049
Eu9 -0.00017 0.00165 0.00019
Eu10 -0.00149 -0.00791 -0.03101
Eu11 -0.00061 0.00032 0.00032
Eu12 -0.00050 -0.00061 0.00074
Eu13 -0.00037 0.00049 -0.00091
Eu14 0.00151 -0.00068 -0.00011
Eu15 -0.00006 0.00070 0.00049
Eu16 -0.00025 0.00096 0.00024
Eu17 -0.00151 -0.00004 0.00105
Eu18 -0.00002 -0.00021 -0.00051
Eu19 0.00292 0.00177 0.00905
Eu20 -0.00013 0.00048 -0.00026
Eu21 -0.00118 -0.00047 0.00050
Eu22 -0.00052 -0.00017 -0.00079
Eu23 0.00055 -0.00120 0.00094
Eu24 -0.00278 -0.00173 0.00330
Eu25 0.00076 -0.00020 -0.00054
Eu26 0.00073 -0.00025 -0.00026
Eu27 -0.00025 0.00081 -0.00016
Eu28 -0.00080 0.00086 0.00202
Eu29 0.00317 0.00118 0.00995
Eu30 -0.00065 0.00107 -0.00007
Yb1 0.00145 -0.00095 0.00001
Yb2 -0.00072 0.00031 -0.00025
Yb3 -0.00006 -0.00019 -0.00003
Yb4 0.00081 -0.00010 0.00113
Yb5 0.00024 -0.00034 -0.00128
Yb6 0.00037 -0.00026 0.00074
Yb7 0.00040 -0.00048 0.00090
Yb8 0.00013 0.00006 -0.00023
Yb9 0.00082 -0.00038 -0.00116
Yb10 0.00001 -0.00086 -0.00003
Yb11 -0.00086 -0.00075 -0.00108
Yb12 0.00066 0.00472 0.00030
Yb13 0.00069 -0.00042 0.00064
Yb14 0.00030 0.00046 0.00098
Yb15 -0.00312 -0.00245 0.00345
Yb16 0.00100 -0.00014 -0.00011
Sm1 -0.00285 0.00153 0.00164
Sm2 -0.00040 -0.00002 0.00045
Sm3 0.00033 0.00035 -0.00006
Sm4 0.00087 0.00040 -0.00019
Sm5 0.00015 0.00462 0.00092
Sm6 -0.00070 -0.00083 0.00087
Sm7 0.00052 0.00017 0.00016
Sm8 0.00095 -0.00074 0.00006

Eu10 moved by -0.00119 -0.00358 -0.01452; energy -541683.739129
Eu1 0.00004 -0.00047 0.00065
Eu2 -0.00040 0.00116 0.00026
Eu3 0.00073 -0.00035 -0.00050
Eu4 0.00056 0.00134 -0.00068
Eu5 -0.00051 -0.00122 0.00072
Eu6 0.00010 0.00029 -0.00040
Eu7 0.00070 -0.00059 -0.00059
Eu8 -0.00005 -0.00050 -0.00064
Eu9 0.00085 -0.00008 -0.00233
Eu10 0.00100 0.00786 0.03213
Eu11 0.00070 0.00025 -0.00031
Eu12 0.00060 -0.00071 -0.00040
Eu13 -0.00006 0.00009 0.00016
Eu14 -0.00158 -0.00216 -0.00128
Eu15 0.00054 0.00070 -0.00144
Eu16 -0.00048 0.00125 0.00010
Eu17 -0.00058 0.00011 0.00081
Eu18 -0.00047 -0.00019 -0.00096
Eu19 -0.00288 -0.00099 -0.00999
Eu20 -0.00062 -0.00007 -0.00031
Eu21 -0.00179 0.00028 -0.00018
Eu22 -0.00024 0.00021 -0.00076
Eu23 0.00105 -0.00066 0.00073
Eu24 0.00367 0.00217 -0.00218
Eu25 0.00026 0.00025 0.00005
Eu26 -0.00071 -0.00010 -0.00114
Eu27 -0.00020 -0.00020 0.00087
Eu28 -0.00077 0.00010 0.00093
Eu29 -0.00235 -0.00211 -0.00992
Eu30 -0.00070 0.00060 -0.00020
Yb1 0.00121 -0.00026 -0.00029
Yb2 -0.00055 0.00017 -0.00001
Yb3 0.00014 -0.00007 -0.00020
Yb4 -0.00153 0.00131 0.00118
Yb5 0.00064 0.00044 -0.00024
Yb6 -0.00003 -0.00069 0.00041
Yb7 0.00007 -0.00056 0.00066
Yb8 -0.00023 0.00039 -0.00045
Yb9 0.00039 -0.00047 0.00017
Yb10 0.00048 -0.00052 0.00059
Yb11 -0.00082 -0.00122 -0.00103
Yb12 -0.00024 -0.00404 -0.00159
Yb13 0.00034 -0.00021 0.00043
Yb14 0.00014 0.00090 0.00074
Yb15 0.00433 0.00259 -0.00322
Yb16 0.00089 0.00007 -0.00021
Sm1 0.00046 -0.00194 -0.00132
Sm2 -0.00022 -0.00009 -0.00021
Sm3 -0.00010 0.00037 -0.00121
Sm4 0.00134 0.00017 -0.00006
Sm5 -0.00097 -0.00318 0.00012
Sm6 -0.00073 -0.00053 0.00069
Sm7 -0.00018 -0.00037 0.00057
Sm8 -0.00129 0.00148 0.00115

Eu11 moved by 0.01500 0.00000 0.00004; energy -541683.739170
Eu1 0.00055 -0.00111 0.00027
Eu2 -0.00047 0.00075 -0.00038
Eu3 0.00086 0.00057 0.00000
Eu4 0.00054 0.00125 -0.00051
Eu5 -0.00045 -0.00122 -0.00015
Eu6 0.00012 0.00052 0.00024
Eu7 0.00053 -0.00070 -0.00129
Eu8 -0.00028 0.00030 -0.00011
Eu9 0.00034 0.00069 -0.00120
Eu10 -0.00009 -0.00019 -0.00010
Eu11 -0.02893 0.00036 -0.00081
Eu12 -0.00040 0.00002 -0.00050
Eu13 0.00099 0.00004 -0.00014
Eu14 0.00035 -0.00161 -0.00083
Eu15 0.00044 0.00028 -0.00050
Eu16 -0.00028 0.00112 0.00009
Eu17 -0.00129 -0.00046 0.00095
Eu18 0.00366 0.00202 -0.00403
Eu19 0.00023 0.00064 0.00030
Eu20 0.00003 0.00018 0.00184
Eu21 -0.00144 -0.00026 0.00005
Eu22 0.00004 0.00064 -0.00125
Eu23 0.00077 -0.00098 0.00071
Eu24 0.00057 0.00038 0.00060
Eu25 0.00019 0.00025 -0.00010
Eu26 0.00643 -0.00379 0.00066
Eu27 -0.00028 0.00001 0.00059
Eu28 0.00198 0.00214 0.00179
Eu29 -0.00070 -0.00035 0.00048
Eu30 -0.00077 0.00021 0.00024
Yb1 0.00137 -0.00036 -0.00002
Yb2 -0.00071 -0.00017 -0.00032
Yb3 -0.00012 0.00004 -0.00017
Yb4 -0.00031 0.00073 0.00159
Yb5 0.00091 0.00024 -0.00087
Yb6 0.00016 -0.00050 0.00065
Yb7 0.00059 -0.00064 0.00080
Yb8 0.00055 0.00031 0.00389
Yb9 0.00813 -0.00472 0.00111
Yb10 0.00003 -0.00071 -0.00001
Yb11 -0.00109 -0.00109 -0.00103
Yb12 0.00004 0.00019 -0.00030
Yb13 0.00053 -0.00009 0.00066
Yb14 0.00014 0.00083 0.00075
Yb15 0.00191 -0.00101 -0.00089
Yb16 0.00087 0.00003 -0.00008
Sm1 0.00436 0.00346 -0.00547
Sm2 -0.00046 -0.00008 0.00005
Sm3 0.00026 0.00033 -0.00084
Sm4 0.00126 -0.00005 0.00027
Sm5 -0.00042 0.00115 0.00060
Sm6 -0.00107 -0.00019 0.00080
Sm7 0.00018 0.00007 0.00059
Sm8 -0.00028 0.00045 0.00125

Eu11 moved by -0.01500 0.00000 -0.00004; energy -541683.739143
Eu1 -0.00082 -0.00010 0.00126
Eu2 -0.00041 0.00156 -0.00030
Eu3 0.00080 -0.00133 -0.00071
Eu4 0.00049 0.00127 -0.00065
Eu5 -0.00068 -0.00125 0.00074
Eu6 -0.00026 0.00018 -0.00012
Eu7 0.00066 -0.00026 -0.00063
Eu8 0.00055 -0.00138 -0.00100
Eu9 0.00027 0.00091 -0.00094
Eu10 -0.00044 0.00011 0.00121
Eu11 0.02907 0.00023 0.00081
Eu12 0.00056 -0.00132 0.00087
Eu13 -0.00142 0.00054 -0.00059
Eu14 -0.00045 -0.00126 -0.00058
Eu15 0.00004 0.00111 -0.00042
Eu16 -0.00045 0.00107 0.00024
Eu17 -0.00081 0.00052 0.00092
Eu18 -0.00421 -0.00244 0.00261
Eu19 -0.00011 0.00015 -0.00106
Eu20 -0.00079 0.00021 -0.00242
Eu21 -0.00154 0.00007 0.00025
Eu22 -0.00081 -0.00056 -0.00033
Eu23 0.00085 -0.00090 0.00096
Eu24 0.00032 0.00007 0.00053
Eu25 0.00086 -0.00018 -0.00037
Eu26 -0.00653 0.00351 -0.00209
Eu27 -0.00017 0.00060 0.00012
Eu28 -0.00348 -0.00115 0.00119
Eu29 0.00145 -0.00060 -0.00065
Eu30 -0.00059 0.00144 -0.00049
Yb1 0.00130 -0.00084 -0.00024
Yb2 -0.00055 0.00067 0.00006
Yb3 0.00020 -0.00031 -0.00007
Yb4 -0.00038 0.00046 0.00072
Yb5 -0.00002 -0.00013 -0.00064
Yb6 0.00016 -0.00047 0.00051
Yb7 -0.00012 -0.00040 0.00075
Yb8 -0.00064 0.00016 -0.00456
Yb9 -0.00675 0.00374 -0.00204
Yb10 0.00045 -0.00070 0.00055
Yb11 -0.00060 -0.00089 -0.00106
Yb12 0.00038 0.00048 -0.00097
Yb13 0.00049 -0.00054 0.00042
Yb14 0.00030 0.00053 0.00098
Yb15 -0.00065 0.00117 0.00111
Yb16 0.00103 -0.00011 -0.00025
Sm1 -0.00659 -0.00384 0.00570
Sm2 -0.00016 -0.00005 0.00017
Sm3 -0.00003 0.00038 -0.00044
Sm4 0.00096 0.00060 -0.00051
Sm5 -0.00039 0.00036 0.00046
Sm6 -0.00035 -0.00115 0.00073
Sm7 0.00016 -0.00029 0.00017
Sm8 -0.00009 0.00031 -0.00001

Eu11 moved by 0.00420 0.01440 -0.00007; energy -541683.739143
Eu1 -0.00005 -0.00013 0.00058
Eu2 -0.00080 0.00097 -0.00036
Eu3 0.00116 0.00958 0.00169
Eu4 0.00039 0.00165 -0.00040
Eu5 -0.00073 -0.00187 0.00033
Eu6 0.00022 0.00006 0.00054
Eu7 0.00051 -0.00134 -0.00132
Eu8 0.00068 0.00858 0.00119
Eu9 0.00033 0.00040 -0.00108
Eu10 -0.00035 -0.00016 0.00044
Eu11 -0.00800 -0.02851 -0.00134
Eu12 0.00015 -0.00041 -0.00004
Eu13 0.00048 0.00075 -0.00034
Eu14 0.00011 -0.00133 -0.00071
Eu15 0.00011 0.00101 -0.00056
Eu16 -0.00021 0.00144 -0.00015
Eu17 -0.00125 -0.00005 0.00100
Eu18 0.00300 0.00185 -0.00367
Eu19 0.00011 0.00063 0.00007
Eu20 -0.00021 0.00001 0.00097
Eu21 -0.00141 -0.00026 0.00032
Eu22 -0.00030 0.00049 -0.00096
Eu23 0.00062 -0.00083 0.00065
Eu24 0.00069 0.00068 0.00047
Eu25 0.00041 0.00014 -0.00002
Eu26 -0.00139 0.00079 -0.00077
Eu27 -0.00046 0.00026 0.00026
Eu28 0.00148 0.00218 0.00180
Eu29 0.00013 -0.00061 0.00010
Eu30 -0.00097 0.00001 0.00018
Yb1 0.00163 0.00014 -0.00005
Yb2 -0.00096 -0.00036 -0.00026
Yb3 0.00022 -0.00057 -0.00010
Yb4 -0.00027 0.00062 0.00147
Yb5 0.00101 0.00024 -0.00075
Yb6 0.00002 -0.00051 0.00029
Yb7 0.00039 -0.00002 0.00061
Yb8 0.00017 -0.00001 0.00214
Yb9 -0.00160 0.00084 -0.00089
Yb10 0.00018 -0.00061 0.00025
Yb11 -0.00103 -0.00107 -0.00102
Yb12 0.00000 0.00043 -0.00042
Yb13 0.00071 0.00034 0.00074
Yb14 0.00047 0.00062 0.00076
Yb15 0.00016 0.00097 0.00073
Yb16 0.00097 0.00003 -0.00029
Sm1 0.00373 0.00227 -0.00457
Sm2 -0.00036 0.00041 0.00028
Sm3 0.00007 0.00020 -0.00045
Sm4 0.00091 0.00021 -0.00008
Sm5 -0.00017 0.00085 0.00059
Sm6 -0.00069 -0.00124 0.00079
Sm7 0.00026 -0.00041 0.00014
Sm8 -0.00029 0.00064 0.00110

Eu11 moved by -0.00420 -0.01440 0.00007; energy -541683.739157
Eu1 -0.00021 -0.00106 0.00093
Eu2 -0.00008 0.00135 -0.00032
Eu3 0.00053 -0.01008 -0.00234
Eu4 0.00063 0.00084 -0.00075
Eu5 -0.00040 -0.00060 0.00025
Eu6 -0.00036 0.00065 -0.00043
Eu7 0.00068 0.00041 -0.00057
Eu8 -0.00043 -0.00990 -0.00238
Eu9 0.00029 0.00122 -0.00102
Eu10 -0.00016 0.00009 0.00066
Eu11 0.00810 0.02910 0.00133
Eu12 -0.00002 -0.00091 0.00040
Eu13 -0.00092 -0.00018 -0.00040
Eu14 -0.00019 -0.00152 -0.00071
Eu15 0.00039 0.00039 -0.00036
Eu16 -0.00052 0.00076 0.00048
Eu17 -0.00084 0.00013 0.00087
Eu18 -0.00352 -0.00227 0.00222
Eu19 0.00001 0.00016 -0.00081
Eu20 -0.00056 0.00040 -0.00157
Eu21 -0.00156 0.00007 0.00000
Eu22 -0.00046 -0.00046 -0.00058
Eu23 0.00099 -0.00104 0.00101
Eu24 0.00020 -0.00025 0.00067
Eu25 0.00062 -0.00010 -0.00045
Eu26 0.00143 -0.00113 -0.00061
Eu27 0.00001 0.00034 0.00045
Eu28 -0.00302 -0.00123 0.00116
Eu29 0.00064 -0.00034 -0.00027
Eu30 -0.00040 0.00165 -0.00044
Yb1 0.00103 -0.00134 -0.00022
Yb2 -0.00031 0.00086 -0.00001
Yb3 -0.00014 0.00029 -0.00014
Yb4 -0.00043 0.00058 0.00084
Yb5 -0.00011 -0.00014 -0.00075
Yb6 0.00030 -0.00045 0.00086
Yb7 0.00006 -0.00098 0.00090
Yb8 -0.00026 0.00046 -0.00280
Yb9 0.00279 -0.00168 -0.00009
Yb10 0.00030 -0.00079 0.00029
Yb11 -0.00066 -0.00091 -0.00108
Yb12 0.00042 0.00024 -0.00085
Yb13 0.00030 -0.00097 0.00035
Yb14 -0.00003 0.00073 0.00097
Yb15 0.00109 -0.00078 -0.00048
Yb16 0.00092 -0.00010 -0.00004
Sm1 -0.00597 -0.00270 0.00485
Sm2 -0.00025 -0.00054 -0.00005
Sm3 0.00016 0.00051 -0.00082
Sm4 0.00130 0.00035 -0.00015
Sm5 -0.00066 0.00064 0.00046
Sm6 -0.00073 -0.00011 0.00074
Sm7 0.00009 0.00021 0.00060
Sm8 -0.00009 0.00012 0.00013

Eu11 moved by 0.00119 0.00358 0.01452; energy -541683.739115
Eu1 -0.00082 -0.00004 0.00142
Eu2 -0.00076 0.00102 -0.00058
Eu3 0.00111 0.00424 0.00055
Eu4 0.00050 0.00143 -0.00056
Eu5 -0.00076 -0.00128 -0.00007
Eu6 0.00004 0.00057 -0.00005
Eu7 0.00043 -0.00117 -0.00160
Eu8 0.00044 0.00301 -0.00055
Eu9 -0.00020 0.00075 -0.00095
Eu10 -0.00066 0.00001 0.00084
Eu11 -0.00293 -0.00817 -0.03028
Eu12 -0.00050 -0.00028 -0.00032
Eu13 0.00019 0.00017 0.00007
Eu14 -0.00017 -0.00153 -0.00043
Eu15 -0.00003 0.00049 -0.00050
Eu16 -0.00047 0.00107 0.00031
Eu17 -0.00108 0.00027 0.00023
Eu18 -0.00233 -0.00147 0.00142
Eu19 0.00046 0.00047 -0.00019
Eu20 0.00247 0.00039 0.00743
Eu21 -0.00155 0.00001 0.00022
Eu22 -0.00009 0.00048 -0.00048
Eu23 0.00067 -0.00102 0.00108
Eu24 0.00063 0.00035 0.00066
Eu25 0.00046 0.00007 0.00007
Eu26 0.00070 -0.00023 -0.00012
Eu27 0.00005 0.00010 0.00031
Eu28 0.00059 0.00125 0.00159
Eu29 0.00102 -0.00028 0.00009
Eu30 -0.00045 0.00078 0.00016
Yb1 0.00133 -0.00051 -0.00012
Yb2 -0.00078 0.00027 -0.00017
Yb3 0.00005 -0.00015 -0.00025
Yb4 0.00011 0.00074 0.00131
Yb5 0.00018 -0.00004 -0.00082
Yb6 0.00022 -0.00073 0.00075
Yb7 0.00029 -0.00041 0.00147
Yb8 0.00367 0.00124 0.01208
Yb9 0.00205 -0.00085 0.00011
Yb10 -0.00008 -0.00062 -0.00005
Yb11 -0.00091 -0.00094 -0.00125
Yb12 0.00046 0.00040 -0.00077
Yb13 0.00065 -0.00021 0.00065
Yb14 0.00027 0.00061 0.00074
Yb15 -0.00033 0.00158 0.00227
Yb16 0.00080 -0.00012 -0.00015
Sm1 -0.00538 -0.00315 0.00278
Sm2 -0.00061 0.00020 0.00027
Sm3 -0.00002 0.00041 -0.00042
Sm4 0.00143 -0.00007 0.00000
Sm5 -0.00015 0.00068 0.00054
Sm6 -0.00070 -0.00063 0.00105
Sm7 0.00025 -0.00014 0.00038
Sm8 0.00020 0.00093 -0.00023

Eu11 moved by -0.00119 -0.00358 -0.01452; energy -541683.739159
Eu1 0.00052 -0.00118 0.00013
Eu2 -0.00012 0.00129 -0.00010
Eu3 0.00058 -0.00494 -0.00125
Eu4 0.00054 0.00109 -0.00060
Eu5 -0.00038 -0.00119 0.00065
Eu6 -0.00018 0.00015 0.00016
Eu7 0.00077 0.00023 -0.00030
Eu8 -0.00021 -0.00413 -0.00059
Eu9 0.00080 0.00086 -0.00118
Eu10 0.00014 -0.00009 0.00027
Eu11 0.00304 0.00872 0.03051
Eu12 0.00065 -0.00101 0.00070
Eu13 -0.00057 0.00043 -0.00080
Eu14 0.00008 -0.00134 -0.00099
Eu15 0.00051 0.00090 -0.00043
Eu16 -0.00027 0.00113 0.00002
Eu17 -0.00103 -0.00022 0.00164
Eu18 0.00186 0.00112 -0.00288
Eu19 -0.00034 0.00032 -0.00054
Eu20 -0.00318 0.00003 -0.00782
Eu21 -0.00143 -0.00020 0.00009
Eu22 -0.00069 -0.00043 -0.00109
Eu23 0.00095 -0.00087 0.00060
Eu24 0.00027 0.00009 0.00049
Eu25 0.00058 0.00000 -0.00053
Eu26 -0.00066 -0.00015 -0.00130
Eu27 -0.00050 0.00051 0.00041
Eu28 -0.00220 -0.00033 0.00133
Eu29 -0.00025 -0.00068 -0.00027
Eu30 -0.00091 0.00088 -0.00042
Yb1 0.00134 -0.00070 -0.00014
Yb2 -0.00048 0.00022 -0.00009
Yb3 0.00002 -0.00013 0.00003
Yb4 -0.00081 0.00045 0.00101
Yb5 0.00071 0.00015 -0.00069
Yb6 0.00010 -0.00024 0.00040
Yb7 0.00018 -0.00061 0.00005
Yb8 -0.00390 -0.00078 -0.01308
Yb9 -0.00088 0.00004 -0.00109
Yb10 0.00055 -0.00078 0.00060
Yb11 -0.00078 -0.00104 -0.00083
Yb12 -0.00004 0.00027 -0.00050
Yb13 0.00037 -0.00042 0.00043
Yb14 0.00017 0.00074 0.00098
Yb15 0.00166 -0.00147 -0.00210
Yb16 0.00109 0.00005 -0.00018
Sm1 0.00312 0.00275 -0.00247
Sm2 0.00000 -0.00033 -0.00004
Sm3 0.00027 0.00031 -0.00087
Sm4 0.00079 0.00061 -0.00024
Sm5 -0.00067 0.00083 0.00051
Sm6 -0.00072 -0.00071 0.00048
Sm7 0.00009 -0.00006 0.00036
Sm8 -0.00058 -0.00019 0.00150

Eu12 moved by 0.01500 0.00000 0.00004; energy -541683.739169
Eu1 -0.00015 -0.00051 0.00096
Eu2 -0.00043 0.00141 -0.00014
Eu3 0.00076 -0.00009 -0.00007
Eu4 0.00051 0.00106 -0.00037
Eu5 -0.00063 -0.00141 0.00022
Eu6 -0.00042 -0.00004 0.00018
Eu7 0.00015 -0.00015 -0.00083
Eu8 0.00019 -0.00081 -0.00035
Eu9 0.00034 0.00078 -0.00140
Eu10 0.00059 -0.00044 0.00001
Eu11 -0.00044 0.00051 -0.00061
Eu12 -0.02993 -0.00033 -0.00108
Eu13 0.00014 0.00037 -0.00034
Eu14 0.00007 -0.00164 -0.00102
Eu15 0.00028 0.00043 -0.00032
Eu16 -0.00025 0.00147 0.00007
Eu17 -0.00114 -0.00010 0.00080
Eu18 -0.00024 -0.00037 -0.00060
Eu19 -0.00020 0.00047 0.00015
Eu20 -0.00013 0.00034 -0.00008
Eu21 -0.00094 -0.00032 0.00019
Eu22 -0.00057 0.00015 -0.00102
Eu23 0.00059 -0.00156 0.00112
Eu24 0.00124 0.00079 0.00369
Eu25 0.00193 -0.00025 -0.00098
Eu26 0.00121 0.00046 0.00196
Eu27 -0.00006 0.00087 0.00054
Eu28 -0.00069 0.00033 0.00116
Eu29 0.00502 0.00205 -0.00411
Eu30 -0.00039 0.00078 -0.00016
Yb1 0.00143 -0.00043 -0.00010
Yb2 -0.00045 0.00025 -0.00005
Yb3 -0.00010 -0.00030 -0.00029
Yb4 0.00003 0.00246 0.00146
Yb5 0.00109 -0.00002 -0.00069
Yb6 0.00515 0.00241 -0.00393
Yb7 0.00094 -0.00081 0.00065
Yb8 0.00894 -0.00392 0.00120
Yb9 0.00061 -0.00035 -0.00039
Yb10 0.00031 -0.00078 0.00020
Yb11 -0.00080 -0.00076 -0.00108
Yb12 0.00752 -0.00358 0.00082
Yb13 0.00045 -0.00043 0.00059
Yb14 0.00017 0.00085 0.00093
Yb15 0.00072 0.00050 0.00008
Yb16 0.00085 -0.00018 -0.00014
Sm1 -0.00179 -0.00026 0.00100
Sm2 -0.00086 0.00023 0.00010
Sm3 -0.00048 0.00056 -0.00133
Sm4 0.00107 0.00027 0.00008
Sm5 -0.00046 0.00108 0.00061
Sm6 -0.00070 -0.00070 0.00054
Sm7 0.00059 -0.00072 0.00086
Sm8 -0.00068 0.00033 0.00120

Eu12 moved by -0.01500 0.00000 -0.00004; energy -541683.739130
Eu1 -0.00012 -0.00068 0.00058
Eu2 -0.00044 0.00091 -0.00054
Eu3 0.00093 -0.00062 -0.00063
Eu4 0.00051 0.00144 -0.00079
Eu5 -0.00050 -0.00106 0.00037
Eu6 0.00027 0.00074 -0.00008
Eu7 0.00104 -0.00081 -0.00108
Eu8 0.00006 -0.00030 -0.00078
Eu9 0.00029 0.00082 -0.00070
Eu10 -0.00118 0.00032 0.00108
Eu11 0.00052 0.00006 0.00060
Eu12 0.03002 -0.00103 0.00149
Eu13 -0.00057 0.00025 -0.00043
Eu14 -0.00015 -0.00122 -0.00039
Eu15 0.00021 0.00097 -0.00061
Eu16 -0.00049 0.00074 0.00028
Eu17 -0.00096 0.00015 0.00106
Eu18 -0.00025 -0.00004 -0.00087
Eu19 0.00031 0.00032 -0.00089
Eu20 -0.00063 0.00006 -0.00048
Eu21 -0.00201 0.00009 0.00016
Eu22 -0.00019 -0.00011 -0.00054
Eu23 0.00102 -0.00032 0.00054
Eu24 -0.00031 -0.00032 -0.00256
Eu25 -0.00091 0.00033 0.00051
Eu26 -0.00123 -0.00082 -0.00342
Eu27 -0.00040 -0.00030 0.00015
Eu28 -0.00089 0.00062 0.00178
Eu29 -0.00430 -0.00302 0.00401
Eu30 -0.00097 0.00089 -0.00011
Yb1 0.00123 -0.00077 -0.00017
Yb2 -0.00081 0.00025 -0.00021
Yb3 0.00018 0.00002 0.00007
Yb4 -0.00071 -0.00123 0.00088
Yb5 -0.00022 0.00014 -0.00079
Yb6 -0.00474 -0.00330 0.00496
Yb7 -0.00036 -0.00018 0.00093
Yb8 -0.00881 0.00424 -0.00185
Yb9 0.00060 -0.00051 -0.00059
Yb10 0.00018 -0.00061 0.00035
Yb11 -0.00088 -0.00121 -0.00102
Yb12 -0.00729 0.00435 -0.00211
Yb13 0.00056 -0.00020 0.00049
Yb14 0.00027 0.00051 0.00080
Yb15 0.00053 -0.00033 0.00016
Yb16 0.00104 0.00010 -0.00019
Sm1 -0.00054 -0.00019 -0.00067
Sm2 0.00025 -0.00036 0.00013
Sm3 0.00072 0.00014 0.00004
Sm4 0.00114 0.00028 -0.00034
Sm5 -0.00036 0.00043 0.00043
Sm6 -0.00072 -0.00064 0.00099
Sm7 -0.00025 0.00051 -0.00012
Sm8 0.00027 0.00045 0.00004

Eu12 moved by 0.00420 0.01440 -0.00007; energy -541683.739192
Eu1 -0.00019 -0.00053 0.00103
Eu2 -0.00048 0.00128 -0.00014
Eu3 0.00087 -0.00039 -0.00016
Eu4 0.00053 0.00138 -0.00031
Eu5 -0.00078 -0.00140 0.00025
Eu6 -0.00040 0.00041 0.00042
Eu7 0.00104 -0.00179 -0.00106
Eu8 -0.00015 -0.00052 -0.00064
Eu9 0.00001 -0.00009 -0.00163
Eu10 0.00005 0.00046 0.00030
Eu11 0.00057 0.00041 0.00013
Eu12 -0.00799 -0.02843 -0.00038
Eu13 -0.00018 0.00094 -0.00085
Eu14 -0.00048 -0.00160 -0.00065
Eu15 -0.00020 -0.00053 -0.00029
Eu16 -0.00015 0.00132 0.00019
Eu17 -0.00135 0.00027 0.00081
Eu18 -0.00033 -0.00049 -0.00104
Eu19 0.00008 0.00028 -0.00008
Eu20 -0.00019 0.00035 -0.00036
Eu21 -0.00172 0.00135 -0.00085
Eu22 -0.00032 0.00006 -0.00063
Eu23 0.00028 -0.00224 0.00100
Eu24 0.00095 -0.00005 0.00222
Eu25 0.00038 0.00152 0.00038
Eu26 0.00077 -0.00002 0.00106
Eu27 0.00046 0.00972 0.00289
Eu28 -0.00089 0.00021 0.00118
Eu29 0.00403 0.00120 -0.00340
Eu30 -0.00074 0.00099 -0.00002
Yb1 0.00141 -0.00055 -0.00013
Yb2 -0.00060 0.00018 -0.00014
Yb3 -0.00001 -0.00043 -0.00040
Yb4 0.00049 0.01081 0.00311
Yb5 0.00053 0.00096 -0.00070
Yb6 0.00443 0.00192 -0.00325
Yb7 0.00073 -0.00008 0.00093
Yb8 -0.00142 0.00151 -0.00045
Yb9 0.00053 -0.00034 -0.00034
Yb10 0.00016 -0.00079 0.00022
Yb11 -0.00066 -0.00073 -0.00110
Yb12 -0.00122 0.00120 -0.00089
Yb13 0.00065 0.00035 0.00065
Yb14 0.00033 0.00088 0.00067
Yb15 0.00096 0.00017 0.00008
Yb16 0.00082 -0.00016 -0.00015
Sm1 -0.00106 -0.00043 0.00055
Sm2 -0.00009 -0.00110 0.00004
Sm3 0.00015 0.00019 -0.00051
Sm4 0.00120 0.00015 -0.00030
Sm5 -0.00007 0.00180 0.00076
Sm6 -0.00070 -0.00010 0.00071
Sm7 0.00004 0.00013 0.00030
Sm8 -0.00017 0.00040 0.00088

Eu12 moved by -0.00420 -0.01440 0.00007; energy -541683.739122
Eu1 -0.00008 -0.00065 0.00050
Eu2 -0.00039 0.00103 -0.00054
Eu3 0.00081 -0.00032 -0.00053
Eu4 0.00049 0.00111 -0.00084
Eu5 -0.00034 -0.00106 0.00033
Eu6 0.00026 0.00029 -0.00033
Eu7 0.00014 0.00085 -0.00084
Eu8 0.00041 -0.00059 -0.00049
Eu9 0.00063 0.00171 -0.00045
Eu10 -0.00059 -0.00052 0.00080
Eu11 -0.00047 0.00015 -0.00013
Eu12 0.00809 0.02721 0.00075
Eu13 -0.00024 -0.00036 0.00012
Eu14 0.00043 -0.00125 -0.00078
Eu15 0.00070 0.00195 -0.00064
Eu16 -0.00060 0.00089 0.00016
Eu17 -0.00074 -0.00021 0.00105
Eu18 -0.00016 0.00009 -0.00043
Eu19 0.00003 0.00052 -0.00065
Eu20 -0.00057 0.00005 -0.00021
Eu21 -0.00125 -0.00152 0.00113
Eu22 -0.00044 -0.00003 -0.00093
Eu23 0.00132 0.00036 0.00066
Eu24 -0.00003 0.00046 -0.00106
Eu25 0.00062 -0.00142 -0.00084
Eu26 -0.00079 -0.00034 -0.00251
Eu27 -0.00088 -0.00890 -0.00212
Eu28 -0.00069 0.00075 0.00177
Eu29 -0.00328 -0.00217 0.00326
Eu30 -0.00062 0.00069 -0.00025
Yb1 0.00125 -0.00065 -0.00015
Yb2 -0.00067 0.00032 -0.00012
Yb3 0.00009 0.00016 0.00015
Yb4 -0.00122 -0.00990 -0.00084
Yb5 0.00035 -0.00085 -0.00081
Yb6 -0.00404 -0.00284 0.00432
Yb7 -0.00019 -0.00094 0.00064
Yb8 0.00129 -0.00107 -0.00024
Yb9 0.00068 -0.00051 -0.00063
Yb10 0.00032 -0.00061 0.00034
Yb11 -0.00103 -0.00124 -0.00101
Yb12 0.00165 -0.00053 -0.00037
Yb13 0.00037 -0.00098 0.00044
Yb14 0.00011 0.00047 0.00105
Yb15 0.00028 0.00000 0.00016
Yb16 0.00107 0.00009 -0.00018
Sm1 -0.00128 -0.00002 -0.00023
Sm2 -0.00053 0.00097 0.00020
Sm3 0.00008 0.00051 -0.00076
Sm4 0.00102 0.00041 0.00006
Sm5 -0.00076 -0.00030 0.00029
Sm6 -0.00073 -0.00126 0.00083
Sm7 0.00029 -0.00034 0.00043
Sm8 -0.00024 0.00037 0.00035

Eu12 moved by 0.00119 0.00358 0.01452; energy -541683.739164
Eu1 -0.00041 -0.00046 0.00137
Eu2 -0.00049 0.00112 0.00043
Eu3 0.00132 -0.00007 -0.00026
Eu4 0.00082 0.00137 -0.00177
Eu5 -0.00104 -0.00136 0.00036
Eu6 -0.00011 0.00053 -0.00036
Eu7 0.00072 -0.00092 -0.00098
Eu8 0.00029 -0.00062 -0.00074
Eu9 0.00019 0.00026 -0.00202
Eu10 -0.00023 0.00025 0.00104
Eu11 -0.00049 0.00029 -0.00043
Eu12 -0.00339 -0.00795 -0.02971
Eu13 -0.00013 0.00016 0.00080
Eu14 -0.00051 -0.00149 -0.00051
Eu15 0.00025 0.00027 -0.00022
Eu16 -0.00055 0.00134 0.00025
Eu17 -0.00124 0.00039 0.00091
Eu18 -0.00032 -0.00076 -0.00056
Eu19 0.00074 0.00046 -0.00027
Eu20 -0.00011 0.00022 -0.00013
Eu21 -0.00181 -0.00040 0.00088
Eu22 -0.00085 0.00042 -0.00082
Eu23 0.00124 -0.00090 0.00062
Eu24 0.00340 0.00095 0.00878
Eu25 -0.00024 0.00127 0.00139
Eu26 0.00347 0.00143 0.00938
Eu27 0.00025 0.00427 0.00100
Eu28 -0.00124 0.00034 0.00174
Eu29 -0.00267 -0.00221 0.00229
Eu30 -0.00087 0.00102 -0.00011
Yb1 0.00135 -0.00075 -0.00009
Yb2 -0.00064 0.00020 -0.00004
Yb3 0.00004 -0.00029 -0.00032
Yb4 0.00006 0.00478 0.00175
Yb5 0.00046 0.00060 -0.00020
Yb6 -0.00277 -0.00231 0.00341
Yb7 0.00040 -0.00023 0.00160
Yb8 0.00147 0.00011 -0.00008
Yb9 0.00081 -0.00037 -0.00053
Yb10 0.00002 -0.00081 0.00031
Yb11 -0.00084 -0.00102 -0.00093
Yb12 0.00101 -0.00015 -0.00008
Yb13 0.00053 -0.00031 0.00056
Yb14 0.00013 0.00071 0.00088
Yb15 0.00071 0.00016 -0.00006
Yb16 0.00101 -0.00013 -0.00027
Sm1 -0.00076 -0.00032 0.00019
Sm2 -0.00014 -0.00049 0.00020
Sm3 -0.00034 0.00044 -0.00109
Sm4 0.00139 0.00023 0.00006
Sm5 -0.00023 0.00108 0.00042
Sm6 -0.00070 -0.00025 0.00096
Sm7 0.00049 -0.00038 0.00054
Sm8 0.00051 0.00026 0.00042

Eu12 moved by -0.00119 -0.00358 -0.01452; energy -541683.739120
Eu1 0.00015 -0.00073 0.00016
Eu2 -0.00037 0.00120 -0.00111
Eu3 0.00035 -0.00064 -0.00043
Eu4 0.00019 0.00113 0.00062
Eu5 -0.00007 -0.00110 0.00022
Eu6 -0.00004 0.00017 0.00046
Eu7 0.00046 -0.00003 -0.00093
Eu8 -0.00003 -0.00049 -0.00038
Eu9 0.00046 0.00135 -0.00007
Eu10 -0.00025 -0.00030 0.00012
Eu11 0.00058 0.00028 0.00042
Eu12 0.00350 0.00662 0.03005
Eu13 -0.00030 0.00041 -0.00156
Eu14 0.00045 -0.00137 -0.00092
Eu15 0.00026 0.00115 -0.00071
Eu16 -0.00019 0.00086 0.00008
Eu17 -0.00086 -0.00035 0.00095
Eu18 -0.00016 0.00034 -0.00089
Eu19 -0.00062 0.00033 -0.00047
Eu20 -0.00066 0.00019 -0.00044
Eu21 -0.00113 0.00019 -0.00054
Eu22 0.00008 -0.00039 -0.00073
Eu23 0.00036 -0.00097 0.00104
Eu24 -0.00256 -0.00053 -0.00783
Eu25 0.00128 -0.00122 -0.00190
Eu26 -0.00337 -0.00174 -0.01058
Eu27 -0.00068 -0.00362 -0.00028
Eu28 -0.00034 0.00061 0.00122
Eu29 0.00342 0.00122 -0.00243
Eu30 -0.00049 0.00065 -0.00016
Yb1 0.00131 -0.00046 -0.00018
Yb2 -0.00062 0.00031 -0.00022
Yb3 0.00004 0.00001 0.00008
Yb4 -0.00076 -0.00359 0.00057
Yb5 0.00039 -0.00045 -0.00126
Yb6 0.00312 0.00139 -0.00228
Yb7 0.00009 -0.00080 -0.00006
Yb8 -0.00160 0.00033 -0.00061
Yb9 0.00040 -0.00048 -0.00045
Yb10 0.00047 -0.00059 0.00023
Yb11 -0.00084 -0.00096 -0.00118
Yb12 -0.00058 0.00082 -0.00118
Yb13 0.00050 -0.00031 0.00053
Yb14 0.00031 0.00064 0.00084
Yb15 0.00054 0.00002 0.00030
Yb16 0.00087 0.00006 -0.00005
Sm1 -0.00157 -0.00014 0.00013
Sm2 -0.00047 0.00036 0.00004
Sm3 0.00055 0.00027 -0.00020
Sm4 0.00082 0.00032 -0.00030
Sm5 -0.00060 0.00042 0.00063
Sm6 -0.00073 -0.00110 0.00058
Sm7 -0.00015 0.00018 0.00019
Sm8 -0.00092 0.00051 0.00080

Eu13 moved by 0.01500 0.00000 0.00004; energy -541683.739145
Eu1 0.00014 -0.00066 0.00054
Eu2 -0.00048 0.00110 -0.00025
Eu3 0.00061 -0.00001 -0.00039
Eu4 0.00058 0.00145 -0.00062
Eu5 -0.00063 -0.00118 0.00002
Eu6 0.00061 -0.00028 -0.00094
Eu7 0.00212 -0.00112 -0.00201
Eu8 0.00691 -0.00399 0.00068
Eu9 -0.00008 0.00073 -0.00122
Eu10 -0.00068 0.00008 0.00040
Eu11 0.00126 0.00067 0.00022
Eu12 0.00043 -0.00075 0.00027
Eu13 -0.02616 0.00077 -0.00178
Eu14 -0.00005 -0.00137 -0.00104
Eu15 0.00106 0.00056 -0.00030
Eu16 -0.00042 0.00108 0.00006
Eu17 -0.00100 -0.00003 0.00072
Eu18 0.00041 -0.00008 0.00207
Eu19 0.00035 0.00044 -0.00006
Eu20 -0.00079 0.00004 0.00032
Eu21 -0.00154 -0.00026 0.00005
Eu22 -0.00075 0.00032 -0.00085
Eu23 0.00078 -0.00103 0.00081
Eu24 0.00034 0.00024 0.00073
Eu25 0.00045 -0.00009 0.00019
Eu26 0.00023 0.00063 -0.00037
Eu27 -0.00036 0.00058 0.00039
Eu28 -0.00062 0.00010 0.00110
Eu29 0.00619 -0.00388 0.00085
Eu30 -0.00105 0.00070 -0.00018
Yb1 0.00153 -0.00068 0.00008
Yb2 -0.00004 -0.00002 -0.00001
Yb3 -0.00014 -0.00064 0.00009
Yb4 0.00061 0.00124 0.00477
Yb5 0.00035 0.00014 -0.00072
Yb6 -0.00005 -0.00035 0.00052
Yb7 0.00002 -0.00087 0.00089
Yb8 0.00379 0.00236 -0.00399
Yb9 0.00018 -0.00031 -0.00023
Yb10 0.00026 -0.00076 0.00000
Yb11 -0.00088 -0.00106 -0.00072
Yb12 0.00019 0.00003 -0.00040
Yb13 0.00058 0.00102 0.00090
Yb14 0.00492 0.00331 -0.00331
Yb15 0.00013 0.00002 0.00056
Yb16 0.00098 -0.00001 -0.00014
Sm1 -0.00081 0.00036 0.00005
Sm2 0.00005 -0.00046 -0.00004
Sm3 0.00018 0.00047 -0.00078
Sm4 0.00101 0.00001 0.00035
Sm5 -0.00050 0.00104 0.00080
Sm6 -0.00048 0.00004 0.00019
Sm7 0.00052 0.00011 0.00060
Sm8 -0.00023 0.00026 0.00100

Eu13 moved by -0.01500 0.00000 -0.00004; energy -541683.739213
Eu1 -0.00041 -0.00053 0.00100
Eu2 -0.00038 0.00122 -0.00043
Eu3 0.00107 -0.00069 -0.00031
Eu4 0.00044 0.00104 -0.00054
Eu5 -0.00049 -0.00128 0.00057
Eu6 -0.00076 0.00099 0.00103
Eu7 -0.00095 0.00018 0.00011
Eu8 -0.00653 0.00280 -0.00178
Eu9 0.00071 0.00088 -0.00088
Eu10 0.00017 -0.00015 0.00070
Eu11 -0.00115 -0.00008 -0.00019
Eu12 -0.00027 -0.00061 0.00011
Eu13 0.02590 -0.00018 0.00103
Eu14 -0.00002 -0.00149 -0.00040
Eu15 -0.00063 0.00080 -0.00065
Eu16 -0.00031 0.00112 0.00027
Eu17 -0.00109 0.00009 0.00114
Eu18 -0.00089 -0.00034 -0.00356
Eu19 -0.00024 0.00035 -0.00070
Eu20 0.00005 0.00036 -0.00089
Eu21 -0.00143 0.00006 0.00027
Eu22 -0.00003 -0.00026 -0.00069
Eu23 0.00083 -0.00083 0.00085
Eu24 0.00054 0.00019 0.00040
Eu25 0.00058 0.00014 -0.00067
Eu26 -0.00024 -0.00103 -0.00104
Eu27 -0.00008 0.00003 0.00032
Eu28 -0.00096 0.00085 0.00186
Eu29 -0.00554 0.00301 -0.00102
Eu30 -0.00032 0.00098 -0.00008
Yb1 0.00113 -0.00052 -0.00035
Yb2 -0.00122 0.00053 -0.00026
Yb3 0.00022 0.00038 -0.00033
Yb4 -0.00129 -0.00002 -0.00245
Yb5 0.00055 -0.00004 -0.00079
Yb6 0.00037 -0.00061 0.00063
Yb7 0.00044 -0.00017 0.00067
Yb8 -0.00382 -0.00185 0.00323
Yb9 0.00104 -0.00054 -0.00075
Yb10 0.00023 -0.00064 0.00054
Yb11 -0.00081 -0.00092 -0.00138
Yb12 0.00023 0.00065 -0.00087
Yb13 0.00046 -0.00161 0.00018
Yb14 -0.00454 -0.00200 0.00512
Yb15 0.00111 0.00015 -0.00031
Yb16 0.00091 -0.00005 -0.00019
Sm1 -0.00151 -0.00081 0.00027
Sm2 -0.00065 0.00033 0.00028
Sm3 0.00004 0.00025 -0.00049
Sm4 0.00121 0.00053 -0.00059
Sm5 -0.00033 0.00046 0.00025
Sm6 -0.00094 -0.00140 0.00133
Sm7 -0.00020 -0.00030 0.00013
Sm8 -0.00016 0.00050 0.00023

Eu13 moved by 0.00420 0.01440 -0.00007; energy -541683.739148
Eu1 -0.00017 -0.00126 0.00111
Eu2 -0.00059 0.00164 -0.00001
Eu3 0.00091 0.00045 -0.00040
Eu4 0.00069 0.00140 -0.00083
Eu5 -0.00080 -0.00126 0.00022
Eu6 -0.00042 0.00072 0.00020
Eu7 0.00036 0.00048 -0.00083
Eu8 -0.00104 0.00002 -0.00076
Eu9 0.00064 0.00095 -0.00084
Eu10 -0.00006 0.00000 0.00069
Eu11 0.00014 0.00092 -0.00020
Eu12 0.00022 -0.00004 -0.00010
Eu13 -0.00699 -0.02778 -0.00300
Eu14 -0.00022 -0.00157 -0.00075
Eu15 0.00050 0.00155 -0.00056
Eu16 -0.00054 0.00141 0.00026
Eu17 -0.00089 0.00018 0.00133
Eu18 0.00023 -0.00039 0.00101
Eu19 0.00029 0.00063 -0.00053
Eu20 -0.00049 -0.00003 0.00024
Eu21 -0.00156 0.00014 0.00028
Eu22 -0.00050 0.00000 -0.00096
Eu23 0.00049 -0.00149 0.00035
Eu24 0.00040 -0.00018 0.00001
Eu25 0.00020 0.00005 -0.00007
Eu26 0.00084 0.00844 0.00093
Eu27 -0.00004 0.00132 0.00051
Eu28 -0.00114 0.00065 0.00143
Eu29 -0.00106 0.00025 -0.00005
Eu30 -0.00064 -0.00001 0.00005
Yb1 0.00115 -0.00048 -0.00024
Yb2 -0.00039 0.00105 -0.00017
Yb3 -0.00028 -0.00114 0.00011
Yb4 0.00044 0.00067 0.00327
Yb5 0.00046 -0.00006 -0.00080
Yb6 0.00034 -0.00038 0.00038
Yb7 0.00008 -0.00112 0.00080
Yb8 0.00321 0.00265 -0.00331
Yb9 0.00045 -0.00067 -0.00027
Yb10 0.00014 -0.00085 0.00022
Yb11 -0.00083 -0.00110 -0.00086
Yb12 0.00002 0.00039 -0.00058
Yb13 0.00194 0.01019 0.00282
Yb14 0.00378 0.00327 -0.00247
Yb15 0.00026 -0.00004 0.00024
Yb16 0.00087 -0.00017 -0.00034
Sm1 -0.00068 0.00005 0.00030
Sm2 -0.00070 -0.00017 0.00029
Sm3 0.00025 0.00033 -0.00048
Sm4 0.00086 0.00022 0.00002
Sm5 -0.00010 0.00067 0.00065
Sm6 0.00013 -0.00047 0.00074
Sm7 0.00022 -0.00018 0.00028
Sm8 -0.00040 0.00014 0.00055

Eu13 moved by -0.00420 -0.01440 0.00007; energy -541683.739167
Eu1 -0.00010 0.00005 0.00044
Eu2 -0.00028 0.00068 -0.00067
Eu3 0.00078 -0.00115 -0.00030
Eu4 0.00034 0.00110 -0.00034
Eu5 -0.00033 -0.00120 0.00036
Eu6 0.00027 -0.00003 -0.00012
Eu7 0.00082 -0.00141 -0.00104
Eu8 0.00128 -0.00114 -0.00038
Eu9 -0.00001 0.00066 -0.00128
Eu10 -0.00045 -0.00008 0.00042
Eu11 -0.00006 -0.00036 0.00019
Eu12 -0.00009 -0.00128 0.00045
Eu13 0.00664 0.02852 0.00224
Eu14 0.00014 -0.00129 -0.00068
Eu15 -0.00002 -0.00015 -0.00037
Eu16 -0.00019 0.00079 0.00007
Eu17 -0.00121 -0.00012 0.00053
Eu18 -0.00073 -0.00001 -0.00250
Eu19 -0.00017 0.00017 -0.00023
Eu20 -0.00027 0.00043 -0.00080
Eu21 -0.00140 -0.00034 0.00003
Eu22 -0.00027 0.00005 -0.00060
Eu23 0.00114 -0.00038 0.00131
Eu24 0.00048 0.00062 0.00112
Eu25 0.00084 0.00001 -0.00042
Eu26 -0.00081 -0.00862 -0.00231
Eu27 -0.00041 -0.00070 0.00021
Eu28 -0.00044 0.00031 0.00153
Eu29 0.00187 -0.00120 -0.00009
Eu30 -0.00072 0.00170 -0.00031
Yb1 0.00151 -0.00072 -0.00004
Yb2 -0.00086 -0.00059 -0.00005
Yb3 0.00038 0.00090 -0.00035
Yb4 -0.00113 0.00054 -0.00093
Yb5 0.00043 0.00015 -0.00071
Yb6 -0.00002 -0.00059 0.00077
Yb7 0.00039 0.00008 0.00075
Yb8 -0.00326 -0.00215 0.00259
Yb9 0.00077 -0.00018 -0.00071
Yb10 0.00034 -0.00056 0.00032
Yb11 -0.00086 -0.00088 -0.00124
Yb12 0.00041 0.00029 -0.00069
Yb13 -0.00094 -0.01111 -0.00182
Yb14 -0.00340 -0.00194 0.00426
Yb15 0.00098 0.00022 0.00000
Yb16 0.00102 0.00009 0.00001
Sm1 -0.00166 -0.00050 0.00002
Sm2 0.00010 0.00003 -0.00006
Sm3 -0.00003 0.00038 -0.00078
Sm4 0.00136 0.00033 -0.00026
Sm5 -0.00074 0.00083 0.00040
Sm6 -0.00155 -0.00090 0.00079
Sm7 0.00010 -0.00002 0.00047
Sm8 0.00002 0.00063 0.00067

Eu13 moved by 0.00119 0.00358 0.01452; energy -541683.739123
Eu1 -0.00038 -0.00065 0.00023
Eu2 -0.00024 0.00148 -0.00029
Eu3 0.00085 -0.00006 -0.00047
Eu4 0.00057 0.00104 -0.00060
Eu5 -0.00070 -0.00123 0.00027
Eu6 -0.00112 0.00134 0.00157
Eu7 -0.00038 0.00080 0.00072
Eu8 0.00079 -0.00072 -0.00063
Eu9 0.00021 0.00097 -0.00088
Eu10 -0.00077 0.00004 0.00009
Eu11 0.00029 0.00041 0.00037
Eu12 0.00015 -0.00100 0.00141
Eu13 -0.00341 -0.00911 -0.03194
Eu14 -0.00059 -0.00150 -0.00040
Eu15 0.00044 0.00082 0.00012
Eu16 -0.00024 0.00120 0.00027
Eu17 -0.00108 0.00012 0.00128
Eu18 0.00264 0.00039 0.00880
Eu19 0.00036 0.00028 -0.00026
Eu20 -0.00002 0.00033 -0.00010
Eu21 -0.00153 0.00013 0.00022
Eu22 -0.00033 0.00012 -0.00095
Eu23 0.00057 -0.00153 0.00000
Eu24 0.00033 -0.00019 0.00071
Eu25 0.00094 0.00039 -0.00147
Eu26 0.00031 0.00365 0.00034
Eu27 -0.00022 0.00057 0.00039
Eu28 -0.00105 0.00043 0.00152
Eu29 0.00130 -0.00093 0.00012
Eu30 -0.00066 0.00048 -0.00006
Yb1 0.00145 -0.00064 -0.00017
Yb2 -0.00062 0.00024 0.00084
Yb3 0.00009 -0.00016 -0.00012
Yb4 0.00318 0.00216 0.01219
Yb5 0.00048 0.00001 -0.00066
Yb6 -0.00006 -0.00081 0.00060
Yb7 0.00029 -0.00057 0.00066
Yb8 -0.00192 -0.00073 0.00196
Yb9 0.00082 -0.00045 -0.00062
Yb10 -0.00005 -0.00083 0.00045
Yb11 -0.00052 -0.00081 -0.00218
Yb12 0.00031 0.00022 -0.00068
Yb13 0.00122 0.00402 0.00171
Yb14 -0.00241 -0.00075 0.00369
Yb15 0.00090 0.00008 0.00003
Yb16 0.00103 -0.00017 0.00009
Sm1 -0.00130 -0.00021 0.00016
Sm2 -0.00073 -0.00013 0.00022
Sm3 -0.00010 0.00047 -0.00086
Sm4 0.00117 0.00027 -0.00015
Sm5 0.00014 0.00082 0.00070
Sm6 -0.00074 -0.00076 0.00069
Sm7 0.00025 -0.00009 0.00041
Sm8 0.00008 0.00070 0.00057

Eu13 moved by -0.00119 -0.00358 -0.01452; energy -541683.739129
Eu1 0.00009 -0.00054 0.00131
Eu2 -0.00062 0.00085 -0.00039
Eu3 0.00083 -0.00064 -0.00022
Eu4 0.00045 0.00145 -0.00057
Eu5 -0.00043 -0.00124 0.00032
Eu6 0.00095 -0.00061 -0.00143
Eu7 0.00162 -0.00178 -0.00265
Eu8 -0.00057 -0.00036 -0.00050
Eu9 0.00041 0.00064 -0.00123
Eu10 0.00025 -0.00012 0.00103
Eu11 -0.00022 0.00014 -0.00039
Eu12 -0.00001 -0.00032 -0.00104
Eu13 0.00304 0.00972 0.03130
Eu14 0.00052 -0.00137 -0.00103
Eu15 0.00006 0.00058 -0.00104
Eu16 -0.00049 0.00101 0.00006
Eu17 -0.00102 -0.00006 0.00059
Eu18 -0.00305 -0.00078 -0.01009
Eu19 -0.00024 0.00050 -0.00049
Eu20 -0.00072 0.00009 -0.00045
Eu21 -0.00144 -0.00033 0.00009
Eu22 -0.00044 -0.00008 -0.00061
Eu23 0.00106 -0.00034 0.00168
Eu24 0.00056 0.00063 0.00042
Eu25 0.00009 -0.00032 0.00100
Eu26 -0.00030 -0.00400 -0.00175
Eu27 -0.00022 0.00004 0.00033
Eu28 -0.00053 0.00051 0.00144
Eu29 -0.00048 -0.00005 -0.00029
Eu30 -0.00070 0.00121 -0.00020
Yb1 0.00121 -0.00057 -0.00010
Yb2 -0.00063 0.00025 -0.00108
Yb3 -0.00001 -0.00011 -0.00011
Yb4 -0.00399 -0.00100 -0.01017
Yb5 0.00041 0.00009 -0.00084
Yb6 0.00038 -0.00015 0.00055
Yb7 0.00018 -0.00047 0.00089
Yb8 0.00183 0.00120 -0.00266
Yb9 0.00039 -0.00040 -0.00036
Yb10 0.00053 -0.00057 0.00010
Yb11 -0.00116 -0.00116 0.00007
Yb12 0.00011 0.00047 -0.00058
Yb13 -0.00020 -0.00466 -0.00064
Yb14 0.00283 0.00210 -0.00195
Yb15 0.00035 0.00010 0.00020
Yb16 0.00086 0.00010 -0.00043
Sm1 -0.00103 -0.00023 0.00016
Sm2 0.00011 0.00001 0.00002
Sm3 0.00033 0.00023 -0.00042
Sm4 0.00104 0.00027 -0.00009
Sm5 -0.00096 0.00068 0.00034
Sm6 -0.00067 -0.00060 0.00085
Sm7 0.00008 -0.00010 0.00033
Sm8 -0.00045 0.00006 0.00066

Eu14 moved by 0.01500 0.00000 0.00004; energy -541683.739137
Eu1 -0.00047 -0.00004 0.00047
Eu2 -0.00054 0.00081 -0.00026
Eu3 0.00088 -0.00038 -0.00028
Eu4 0.00063 0.00085 -0.00021
Eu5 -0.00010 -0.00139 0.00009
Eu6 0.00022 0.00032 -0.00028
Eu7 0.00597 0.00294 -0.00580
Eu8 0.00001 -0.00083 -0.00062
Eu9 0.00002 0.00087 -0.00045
Eu10 0.00292 0.00183 0.00144
Eu11 0.00044 0.00032 -0.00017
Eu12 0.00017 -0.00117 -0.00020
Eu13 -0.00023 0.00010 -0.00089
Eu14 -0.03539 -0.00047 -0.00154
Eu15 -0.00023 0.00127 -0.00081
Eu16 -0.00034 0.00055 0.00034
Eu17 0.00092 0.00063 0.00124
Eu18 -0.00060 -0.00029 -0.00016
Eu19 0.00392 0.00322 -0.00428
Eu20 -0.00006 0.00054 0.00260
Eu21 -0.00160 -0.00054 0.00016
Eu22 -0.00045 -0.00027 -0.00120
Eu23 0.00088 -0.00032 0.00050
Eu24 0.00064 0.00055 0.00021
Eu25 0.00799 -0.00420 0.00088
Eu26 0.00010 0.00013 -0.00044
Eu27 -0.00008 0.00009 0.00063
Eu28 -0.00107 0.00033 0.00127
Eu29 0.00022 -0.00066 0.00052
Eu30 -0.00064 0.00109 -0.00015
Yb1 0.00137 -0.00035 -0.00011
Yb2 -0.00056 0.00029 -0.00022
Yb3 -0.00009 -0.00014 -0.00031
Yb4 -0.00019 0.00066 0.00146
Yb5 0.00066 -0.00008 -0.00080
Yb6 0.00008 -0.00017 0.00065
Yb7 0.00026 -0.00058 0.00072
Yb8 0.00110 -0.00065 -0.00093
Yb9 0.00061 -0.00041 -0.00083
Yb10 0.00072 -0.00075 0.00040
Yb11 -0.00037 -0.00120 -0.00133
Yb12 0.00003 0.00085 -0.00064
Yb13 0.00049 -0.00054 0.00068
Yb14 0.00011 0.00064 0.00090
Yb15 0.00137 0.00051 0.00377
Yb16 0.00073 0.00019 -0.00002
Sm1 -0.00117 -0.00043 -0.00053
Sm2 -0.00004 -0.00016 0.00042
Sm3 0.00038 0.00010 -0.00051
Sm4 0.00104 0.00025 0.00013
Sm5 0.01066 -0.00603 0.00213
Sm6 -0.00064 -0.00084 0.00083
Sm7 0.00009 0.00152 0.00062
Sm8 -0.00085 0.00139 0.00084

Eu14 moved by -0.01500 0.00000 -0.00004; energy -541683.739083
Eu1 0.00020 -0.00115 0.00107
Eu2 -0.00033 0.00151 -0.00043
Eu3 0.00080 -0.00032 -0.00043
Eu4 0.00040 0.00165 -0.00095
Eu5 -0.00103 -0.00111 0.00052
Eu6 -0.00035 0.00038 0.00039
Eu7 -0.00482 -0.00393 0.00397
Eu8 0.00025 -0.00028 -0.00052
Eu9 0.00056 0.00074 -0.00166
Eu10 -0.00339 -0.00185 -0.00032
Eu11 -0.00036 0.00025 0.00018
Eu12 -0.00004 -0.00015 0.00056
Eu13 -0.00020 0.00049 0.00016
Eu14 0.03523 -0.00234 0.00012
Eu15 0.00069 0.00012 -0.00013
Eu16 -0.00039 0.00167 -0.00001
Eu17 -0.00306 -0.00062 0.00060
Eu18 0.00010 -0.00012 -0.00133
Eu19 -0.00378 -0.00240 0.00348
Eu20 -0.00068 -0.00012 -0.00314
Eu21 -0.00137 0.00035 0.00015
Eu22 -0.00030 0.00031 -0.00035
Eu23 0.00073 -0.00156 0.00117
Eu24 0.00026 -0.00010 0.00093
Eu25 -0.00712 0.00437 -0.00139
Eu26 -0.00010 -0.00048 -0.00097
Eu27 -0.00038 0.00051 0.00008
Eu28 -0.00050 0.00061 0.00168
Eu29 0.00056 -0.00029 -0.00069
Eu30 -0.00072 0.00058 -0.00011
Yb1 0.00129 -0.00085 -0.00016
Yb2 -0.00070 0.00020 -0.00003
Yb3 0.00016 -0.00013 0.00007
Yb4 -0.00047 0.00053 0.00086
Yb5 0.00023 0.00019 -0.00071
Yb6 0.00025 -0.00080 0.00050
Yb7 0.00022 -0.00045 0.00083
Yb8 -0.00120 0.00112 0.00025
Yb9 0.00060 -0.00044 -0.00015
Yb10 -0.00023 -0.00068 0.00014
Yb11 -0.00130 -0.00077 -0.00077
Yb12 0.00039 -0.00017 -0.00063
Yb13 0.00053 -0.00009 0.00040
Yb14 0.00034 0.00072 0.00083
Yb15 -0.00015 -0.00034 -0.00356
Yb16 0.00116 -0.00026 -0.00031
Sm1 -0.00115 -0.00002 0.00086
Sm2 -0.00058 0.00006 -0.00022
Sm3 -0.00015 0.00060 -0.00077
Sm4 0.00118 0.00029 -0.00038
Sm5 -0.01130 0.00738 -0.00105
Sm6 -0.00077 -0.00051 0.00072
Sm7 0.00023 -0.00169 0.00015
Sm8 0.00045 -0.00064 0.00038

Eu14 moved by 0.00420 0.01440 -0.00007; energy -541683.739086
Eu1 0.00005 -0.00004 0.00044
Eu2 -0.00047 0.00104 -0.00021
Eu3 0.00073 -0.00078 -0.00057
Eu4 0.00037 0.00113 -0.00044
Eu5 -0.00055 -0.00117 -0.00013
Eu6 0.00008 0.00022 0.00000
Eu7 0.00532 0.00171 -0.00470
Eu8 -0.00007 -0.00057 -0.00047
Eu9 0.00025 0.00051 -0.00081
Eu10 0.00232 0.00108 0.00126
Eu11 -0.00001 0.00043 -0.00015
Eu12 -0.00012 -0.00092 0.00005
Eu13 -0.00016 0.00008 -0.00055
Eu14 -0.00905 -0.03209 -0.00172
Eu15 0.00026 0.00101 -0.00055
Eu16 -0.00062 -0.00018 0.00013
Eu17 -0.00002 0.00069 0.00109
Eu18 -0.00044 -0.00030 -0.00050
Eu19 0.00408 0.00290 -0.00363
Eu20 0.00000 -0.00011 0.00156
Eu21 -0.00175 -0.00014 0.00011
Eu22 -0.00050 -0.00063 -0.00095
Eu23 0.00134 -0.00049 0.00061
Eu24 0.00055 0.00050 0.00028
Eu25 -0.00158 0.00068 -0.00043
Eu26 0.00021 0.00003 -0.00050
Eu27 -0.00031 0.00047 0.00049
Eu28 -0.00106 0.00043 0.00154
Eu29 0.00032 -0.00052 0.00004
Eu30 -0.00031 0.00101 -0.00026
Yb1 0.00143 -0.00047 -0.00001
Yb2 -0.00069 0.00036 -0.00020
Yb3 0.00006 -0.00017 -0.00014
Yb4 -0.00041 0.00033 0.00128
Yb5 0.00046 0.00005 -0.00083
Yb6 0.00031 -0.00091 0.00053
Yb7 0.00007 -0.00024 0.00105
Yb8 -0.00040 0.00101 0.00042
Yb9 0.00056 -0.00036 -0.00047
Yb10 0.00071 -0.00021 0.00008
Yb11 -0.00081 -0.00090 -0.00111
Yb12 0.00038 0.00131 -0.00047
Yb13 0.00030 -0.00040 0.00080
Yb14 0.00025 0.00068 0.00098
Yb15 0.00128 0.00017 0.00281
Yb16 0.00128 0.00094 -0.00005
Sm1 -0.00139 -0.00083 -0.00046
Sm2 -0.00035 0.00131 -0.00084
Sm3 0.00035 -0.00013 -0.00071
Sm4 0.00089 0.00085 0.00037
Sm5 -0.00424 0.00082 0.00018
Sm6 -0.00094 -0.00096 0.00042
Sm7 0.00123 0.01097 0.00272
Sm8 0.00080 0.01081 0.00255

Eu14 moved by -0.00420 -0.01440 0.00007; energy -541683.739183
Eu1 -0.00032 -0.00114 0.00109
Eu2 -0.00039 0.00127 -0.00048
Eu3 0.00096 0.00008 -0.00013
Eu4 0.00066 0.00135 -0.00071
Eu5 -0.00058 -0.00128 0.00069
Eu6 -0.00023 0.00049 0.00009
Eu7 -0.00419 -0.00265 0.00282
Eu8 0.00033 -0.00054 -0.00066
Eu9 0.00037 0.00111 -0.00128
Eu10 -0.00280 -0.00116 -0.00013
Eu11 0.00010 0.00014 0.00016
Eu12 0.00023 -0.00040 0.00029
Eu13 -0.00026 0.00050 -0.00019
Eu14 0.00891 0.02930 0.00032
Eu15 0.00024 0.00039 -0.00037
Eu16 -0.00010 0.00239 0.00019
Eu17 -0.00210 -0.00062 0.00076
Eu18 -0.00003 -0.00011 -0.00097
Eu19 -0.00392 -0.00209 0.00286
Eu20 -0.00077 0.00051 -0.00210
Eu21 -0.00122 -0.00004 0.00021
Eu22 -0.00026 0.00068 -0.00057
Eu23 0.00026 -0.00137 0.00106
Eu24 0.00036 -0.00008 0.00086
Eu25 0.00264 -0.00064 -0.00004
Eu26 -0.00019 -0.00037 -0.00090
Eu27 -0.00014 0.00014 0.00023
Eu28 -0.00051 0.00051 0.00144
Eu29 0.00046 -0.00045 -0.00021
Eu30 -0.00105 0.00067 0.00000
Yb1 0.00123 -0.00074 -0.00026
Yb2 -0.00058 0.00014 -0.00006
Yb3 0.00002 -0.00010 -0.00009
Yb4 -0.00028 0.00087 0.00104
Yb5 0.00043 0.00006 -0.00069
Yb6 0.00001 -0.00006 0.00061
Yb7 0.00040 -0.00080 0.00051
Yb8 0.00030 -0.00057 -0.00111
Yb9 0.00066 -0.00048 -0.00051
Yb10 -0.00022 -0.00120 0.00045
Yb11 -0.00087 -0.00108 -0.00100
Yb12 0.00004 -0.00064 -0.00080
Yb13 0.00072 -0.00023 0.00028
Yb14 0.00020 0.00068 0.00075
Yb15 -0.00005 -0.00001 -0.00260
Yb16 0.00060 -0.00101 -0.00028
Sm1 -0.00094 0.00038 0.00075
Sm2 -0.00022 -0.00147 0.00112
Sm3 -0.00012 0.00086 -0.00055
Sm4 0.00132 -0.00030 -0.00061
Sm5 0.00340 0.00071 0.00085
Sm6 -0.00048 -0.00039 0.00112
Sm7 -0.00092 -0.01144 -0.00207
Sm8 -0.00116 -0.00976 -0.00128

Eu14 moved by 0.00119 0.00358 0.01452; energy -541683.739099
Eu1 -0.00048 -0.00060 0.00011
Eu2 -0.00031 0.00123 -0.00017
Eu3 0.00095 -0.00068 -0.00010
Eu4 0.00083 0.00124 -0.00066
Eu5 -0.00068 -0.00169 0.00049
Eu6 -0.00030 0.00037 0.00037
Eu7 -0.00286 -0.00247 0.00184
Eu8 0.00046 -0.00041 -0.00175
Eu9 0.00042 0.00088 -0.00133
Eu10 0.00083 0.00051 0.00121
Eu11 -0.00009 0.00036 0.00025
Eu12 -0.00028 -0.00057 0.00034
Eu13 -0.00051 0.00030 -0.00009
Eu14 -0.00336 -0.01001 -0.03193
Eu15 -0.00058 0.00079 -0.00134
Eu16 -0.00025 0.00091 0.00040
Eu17 -0.00005 0.00060 0.00161
Eu18 -0.00007 -0.00009 -0.00069
Eu19 -0.00307 -0.00158 0.00231
Eu20 0.00228 0.00147 0.00949
Eu21 -0.00161 -0.00012 0.00025
Eu22 -0.00031 -0.00007 -0.00140
Eu23 0.00068 -0.00117 0.00114
Eu24 0.00026 0.00038 0.00041
Eu25 0.00175 -0.00049 -0.00031
Eu26 0.00003 -0.00029 -0.00072
Eu27 0.00004 0.00009 0.00028
Eu28 -0.00062 0.00036 0.00131
Eu29 0.00075 -0.00023 -0.00002
Eu30 -0.00086 0.00079 0.00022
Yb1 0.00130 -0.00054 -0.00002
Yb2 -0.00079 0.00021 -0.00003
Yb3 -0.00010 -0.00005 -0.00014
Yb4 -0.00005 0.00072 0.00116
Yb5 0.00034 0.00002 -0.00058
Yb6 -0.00004 -0.00061 0.00064
Yb7 0.00019 -0.00031 0.00099
Yb8 -0.00038 0.00101 0.00084
Yb9 0.00047 -0.00052 -0.00038
Yb10 0.00056 -0.00060 0.00019
Yb11 -0.00092 -0.00098 -0.00107
Yb12 0.00025 0.00050 -0.00074
Yb13 0.00073 -0.00016 0.00056
Yb14 0.00019 0.00082 0.00095
Yb15 0.00429 0.00169 0.01267
Yb16 0.00094 0.00036 -0.00016
Sm1 -0.00148 -0.00108 -0.00056
Sm2 0.00003 0.00020 0.00050
Sm3 0.00054 -0.00003 -0.00020
Sm4 0.00101 0.00096 -0.00008
Sm5 0.00010 0.00013 0.00038
Sm6 -0.00050 -0.00100 0.00131
Sm7 0.00022 0.00503 0.00118
Sm8 0.00004 0.00442 0.00097

Eu14 moved by -0.00119 -0.00358 -0.01452; energy -541683.739164
Eu1 0.00019 -0.00059 0.00145
Eu2 -0.00056 0.00108 -0.00051
Eu3 0.00073 -0.00003 -0.00060
Eu4 0.00019 0.00127 -0.00051
Eu5 -0.00045 -0.00078 0.00010
Eu6 0.00016 0.00034 -0.00026
Eu7 0.00408 0.00151 -0.00375
Eu8 -0.00020 -0.00070 0.00059
Eu9 0.00018 0.00074 -0.00080
Eu10 -0.00138 -0.00059 -0.00013
Eu11 0.00018 0.00021 -0.00024
Eu12 0.00041 -0.00073 0.00003
Eu13 0.00007 0.00029 -0.00065
Eu14 0.00325 0.00716 0.03045
Eu15 0.00105 0.00060 0.00039
Eu16 -0.00048 0.00131 -0.00008
Eu17 -0.00204 -0.00052 0.00026
Eu18 -0.00042 -0.00031 -0.00079
Eu19 0.00321 0.00240 -0.00306
Eu20 -0.00311 -0.00109 -0.01029
Eu21 -0.00136 -0.00007 0.00006
Eu22 -0.00044 0.00013 -0.00014
Eu23 0.00094 -0.00072 0.00053
Eu24 0.00064 0.00006 0.00073
Eu25 -0.00068 0.00053 -0.00018
Eu26 -0.00003 -0.00007 -0.00069
Eu27 -0.00049 0.00052 0.00043
Eu28 -0.00096 0.00058 0.00168
Eu29 0.00004 -0.00073 -0.00015
Eu30 -0.00050 0.00088 -0.00049
Yb1 0.00136 -0.00066 -0.00025
Yb2 -0.00047 0.00027 -0.00022
Yb3 0.00019 -0.00022 -0.00010
Yb4 -0.00064 0.00048 0.00117
Yb5 0.00055 0.00009 -0.00093
Yb6 0.00036 -0.00034 0.00051
Yb7 0.00028 -0.00073 0.00056
Yb8 0.00024 -0.00050 -0.00148
Yb9 0.00073 -0.00033 -0.00060
Yb10 -0.00003 -0.00084 0.00030
Yb11 -0.00075 -0.00099 -0.00103
Yb12 0.00017 0.00017 -0.00053
Yb13 0.00029 -0.00046 0.00052
Yb14 0.00025 0.00055 0.00077
Yb15 -0.00293 -0.00148 -0.01211
Yb16 0.00095 -0.00044 -0.00017
Sm1 -0.00085 0.00061 0.00087
Sm2 -0.00062 -0.00032 -0.00028
Sm3 -0.00030 0.00073 -0.00108
Sm4 0.00120 -0.00041 -0.00016
Sm5 -0.00098 0.00141 0.00067
Sm6 -0.00093 -0.00035 0.00023
Sm7 0.00008 -0.00528 -0.00041
Sm8 -0.00041 -0.00366 0.00026

Eu15 moved by 0.01500 0.00000 0.00004; energy -541683.739113
Eu1 -0.00005 -0.00073 0.00085
Eu2 -0.00041 0.00147 -0.00061
Eu3 0.00101 -0.00055 -0.00030
Eu4 0.00048 0.00119 -0.00035
Eu5 -0.00054 -0.00125 0.00027
Eu6 0.00001 0.00006 -0.00021
Eu7 0.00016 -0.00033 -0.00050
Eu8 -0.00063 -0.00059 -0.00016
Eu9 0.00028 0.00053 -0.00066
Eu10 0.00042 -0.00002 0.00020
Eu11 0.00024 0.00007 -0.00025
Eu12 0.00010 -0.00114 0.00030
Eu13 0.00066 0.00033 -0.00024
Eu14 -0.00049 -0.00130 -0.00154
Eu15 -0.03621 0.00048 0.00029
Eu16 -0.00008 0.00079 -0.00022
Eu17 -0.00091 0.00021 0.00043
Eu18 -0.00029 -0.00008 -0.00006
Eu19 -0.00020 0.00031 -0.00036
Eu20 -0.00030 0.00048 -0.00019
Eu21 -0.00142 -0.00015 -0.00010
Eu22 -0.00025 -0.00010 -0.00108
Eu23 0.00152 -0.00101 0.00019
Eu24 0.00053 0.00024 0.00057
Eu25 0.00030 -0.00012 -0.00031
Eu26 0.00005 0.00009 -0.00067
Eu27 -0.00058 0.00145 0.00061
Eu28 -0.00081 0.00043 0.00175
Eu29 0.00049 0.00055 0.00002
Eu30 -0.00044 0.00137 -0.00043
Yb1 0.00110 -0.00098 0.00010
Yb2 -0.00092 0.00051 -0.00059
Yb3 0.00059 -0.00020 -0.00001
Yb4 0.00568 0.00377 -0.00416
Yb5 0.00018 -0.00040 -0.00074
Yb6 0.00007 -0.00049 0.00065
Yb7 0.00001 -0.00050 0.00086
Yb8 0.00014 0.00054 -0.00045
Yb9 0.00155 -0.00087 -0.00103
Yb10 0.00042 -0.00066 0.00019
Yb11 -0.00097 -0.00083 -0.00095
Yb12 0.00030 0.00055 -0.00058
Yb13 0.00866 -0.00434 0.00201
Yb14 0.00124 0.00058 0.00434
Yb15 0.01052 -0.00575 0.00153
Yb16 0.00098 -0.00006 -0.00022
Sm1 -0.00162 0.00043 0.00039
Sm2 0.00294 0.00121 0.00152
Sm3 -0.00017 0.00046 -0.00073
Sm4 0.00112 0.00018 0.00019
Sm5 0.00032 0.00101 0.00331
Sm6 0.00494 0.00312 -0.00477
Sm7 0.00017 0.00010 0.00096
Sm8 0.00010 -0.00008 0.00082

Eu15 moved by -0.01500 0.00000 -0.00004; energy -541683.739090
Eu1 -0.00022 -0.00046 0.00069
Eu2 -0.00045 0.00084 -0.00007
Eu3 0.00067 -0.00015 -0.00041
Eu4 0.00054 0.00131 -0.00081
Eu5 -0.00058 -0.00121 0.00032
Eu6 -0.00017 0.00065 0.00032
Eu7 0.00103 -0.00062 -0.00141
Eu8 0.00093 -0.00052 -0.00098
Eu9 0.00034 0.00107 -0.00145
Eu10 -0.00093 -0.00007 0.00094
Eu11 -0.00016 0.00050 0.00024
Eu12 0.00004 -0.00018 0.00007
Eu13 -0.00103 0.00028 -0.00048
Eu14 0.00042 -0.00157 0.00013
Eu15 0.03677 0.00089 -0.00115
Eu16 -0.00065 0.00143 0.00056
Eu17 -0.00117 -0.00015 0.00144
Eu18 -0.00019 -0.00031 -0.00141
Eu19 0.00030 0.00049 -0.00040
Eu20 -0.00045 -0.00008 -0.00039
Eu21 -0.00154 -0.00005 0.00041
Eu22 -0.00052 0.00014 -0.00048
Eu23 0.00009 -0.00086 0.00146
Eu24 0.00035 0.00021 0.00056
Eu25 0.00074 0.00016 -0.00018
Eu26 -0.00004 -0.00043 -0.00073
Eu27 0.00014 -0.00080 0.00012
Eu28 -0.00075 0.00051 0.00122
Eu29 0.00027 -0.00154 -0.00021
Eu30 -0.00092 0.00030 0.00016
Yb1 0.00156 -0.00022 -0.00037
Yb2 -0.00036 -0.00001 0.00033
Yb3 -0.00050 -0.00005 -0.00024
Yb4 -0.00631 -0.00251 0.00637
Yb5 0.00071 0.00051 -0.00077
Yb6 0.00025 -0.00047 0.00049
Yb7 0.00046 -0.00053 0.00070
Yb8 -0.00023 -0.00008 -0.00024
Yb9 -0.00035 0.00004 0.00008
Yb10 0.00007 -0.00073 0.00036
Yb11 -0.00072 -0.00114 -0.00115
Yb12 0.00012 0.00013 -0.00069
Yb13 -0.00744 0.00359 -0.00090
Yb14 -0.00081 0.00077 -0.00262
Yb15 -0.00948 0.00609 -0.00133
Yb16 0.00091 -0.00001 -0.00011
Sm1 -0.00071 -0.00089 -0.00007
Sm2 -0.00366 -0.00144 -0.00135
Sm3 0.00040 0.00025 -0.00053
Sm4 0.00109 0.00037 -0.00044
Sm5 -0.00115 0.00051 -0.00226
Sm6 -0.00642 -0.00451 0.00636
Sm7 0.00016 -0.00030 -0.00023
Sm8 -0.00048 0.00085 0.00041

Eu15 moved by 0.00420 0.01440 -0.00007; energy -541683.739140
Eu1 -0.00021 -0.00072 0.00079
Eu2 -0.00033 0.00164 -0.00069
Eu3 0.00081 -0.00041 -0.00050
Eu4 0.00020 0.00112 -0.00076
Eu5 -0.00040 -0.00126 0.00034
Eu6 -0.00013 -0.00050 -0.00027
Eu7 0.00043 -0.00062 -0.00086
Eu8 0.00016 -0.00090 -0.00031
Eu9 0.00061 0.00088 -0.00081
Eu10 -0.00036 0.00119 0.00016
Eu11 -0.00031 0.00064 -0.00035
Eu12 -0.00018 -0.00196 0.00008
Eu13 -0.00007 0.00119 -0.00042
Eu14 0.00038 -0.00125 -0.00093
Eu15 -0.01017 -0.03290 0.00140
Eu16 -0.00037 0.00108 0.00007
Eu17 -0.00114 -0.00003 0.00092
Eu18 -0.00032 -0.00013 -0.00041
Eu19 -0.00029 0.00035 -0.00065
Eu20 -0.00014 0.00037 -0.00026
Eu21 -0.00152 -0.00056 0.00010
Eu22 -0.00023 -0.00034 -0.00083
Eu23 0.00079 0.00000 0.00099
Eu24 0.00077 0.00037 0.00045
Eu25 0.00026 -0.00014 -0.00020
Eu26 0.00039 0.00075 -0.00063
Eu27 0.00044 0.01165 0.00245
Eu28 -0.00091 0.00096 0.00186
Eu29 0.00152 0.00842 0.00159
Eu30 -0.00023 0.00117 -0.00031
Yb1 0.00103 -0.00059 0.00008
Yb2 -0.00068 0.00034 -0.00023
Yb3 0.00008 0.00109 -0.00087
Yb4 0.00483 0.00325 -0.00324
Yb5 0.00004 -0.00079 -0.00063
Yb6 0.00018 -0.00005 0.00066
Yb7 0.00023 -0.00084 0.00085
Yb8 0.00031 0.00035 -0.00027
Yb9 0.00038 0.00010 -0.00017
Yb10 0.00041 -0.00048 0.00018
Yb11 -0.00089 -0.00099 -0.00097
Yb12 0.00042 0.00125 -0.00049
Yb13 -0.00158 0.00078 0.00013
Yb14 0.00058 0.00071 0.00317
Yb15 -0.00193 0.00121 -0.00032
Yb16 0.00087 0.00007 -0.00009
Sm1 -0.00124 -0.00103 0.00010
Sm2 0.00202 0.00202 0.00127
Sm3 -0.00015 0.00059 -0.00062
Sm4 0.00107 0.00065 0.00003
Sm5 -0.00004 0.00053 0.00242
Sm6 0.00453 0.00186 -0.00447
Sm7 0.00051 -0.00041 0.00078
Sm8 -0.00048 0.00030 0.00059

Eu15 moved by -0.00420 -0.01440 0.00007; energy -541683.739082
Eu1 -0.00007 -0.00048 0.00074
Eu2 -0.00052 0.00067 0.00001
Eu3 0.00086 -0.00029 -0.00020
Eu4 0.00082 0.00138 -0.00041
Eu5 -0.00072 -0.00120 0.00025
Eu6 -0.00002 0.00120 0.00037
Eu7 0.00076 -0.00034 -0.00105
Eu8 0.00010 -0.00020 -0.00082
Eu9 0.00001 0.00072 -0.00131
Eu10 -0.00018 -0.00124 0.00093
Eu11 0.00038 -0.00008 0.00034
Eu12 0.00032 0.00064 0.00027
Eu13 -0.00031 -0.00059 -0.00030
Eu14 -0.00047 -0.00162 -0.00049
Eu15 0.01066 0.03436 -0.00225
Eu16 -0.00035 0.00112 0.00026
Eu17 -0.00096 0.00009 0.00095
Eu18 -0.00016 -0.00027 -0.00106
Eu19 0.00039 0.00043 -0.00012
Eu20 -0.00061 0.00004 -0.00032
Eu21 -0.00145 0.00038 0.00022
Eu22 -0.00054 0.00038 -0.00072
Eu23 0.00082 -0.00187 0.00068
Eu24 0.00014 0.00009 0.00069
Eu25 0.00079 0.00021 -0.00028
Eu26 -0.00037 -0.00109 -0.00078
Eu27 -0.00090 -0.01129 -0.00179
Eu28 -0.00066 -0.00001 0.00111
Eu29 -0.00072 -0.00915 -0.00171
Eu30 -0.00114 0.00051 0.00005
Yb1 0.00163 -0.00062 -0.00035
Yb2 -0.00057 0.00016 -0.00002
Yb3 0.00002 -0.00140 0.00069
Yb4 -0.00546 -0.00204 0.00550
Yb5 0.00086 0.00091 -0.00088
Yb6 0.00014 -0.00090 0.00049
Yb7 0.00023 -0.00019 0.00069
Yb8 -0.00042 0.00011 -0.00042
Yb9 0.00083 -0.00096 -0.00081
Yb10 0.00008 -0.00091 0.00037
Yb11 -0.00080 -0.00098 -0.00113
Yb12 0.00000 -0.00058 -0.00078
Yb13 0.00259 -0.00138 0.00094
Yb14 -0.00015 0.00064 -0.00148
Yb15 0.00322 -0.00106 0.00056
Yb16 0.00102 -0.00014 -0.00024
Sm1 -0.00109 0.00059 0.00022
Sm2 -0.00272 -0.00217 -0.00108
Sm3 0.00038 0.00012 -0.00065
Sm4 0.00114 -0.00011 -0.00030
Sm5 -0.00076 0.00096 -0.00137
Sm6 -0.00603 -0.00324 0.00606
Sm7 -0.00019 0.00021 -0.00004
Sm8 0.00010 0.00047 0.00064

Eu15 moved by 0.00119 0.00358 0.01452; energy -541683.739133
Eu1 -0.00022 -0.00047 0.00076
Eu2 -0.00051 0.00103 -0.00021
Eu3 0.00102 -0.00048 -0.00046
Eu4 0.00075 0.00090 -0.00032
Eu5 -0.00063 -0.00115 0.00014
Eu6 -0.00037 -0.00018 -0.00061
Eu7 0.00098 -0.00056 -0.00092
Eu8 0.00049 -0.00039 -0.00063
Eu9 0.00075 0.00063 -0.00216
Eu10 -0.00018 -0.00045 0.00160
Eu11 -0.00008 0.00029 -0.00010
Eu12 0.00014 -0.00085 0.00036
Eu13 -0.00002 0.00037 0.00021
Eu14 -0.00027 -0.00139 -0.00160
Eu15 -0.00190 -0.00619 -0.03290
Eu16 -0.00018 0.00119 0.00021
Eu17 -0.00148 -0.00003 0.00122
Eu18 0.00009 -0.00003 -0.00049
Eu19 0.00005 0.00025 -0.00016
Eu20 -0.00014 0.00028 -0.00019
Eu21 -0.00169 -0.00017 -0.00032
Eu22 -0.00060 -0.00003 -0.00059
Eu23 0.00039 -0.00035 0.00157
Eu24 0.00019 0.00016 0.00047
Eu25 0.00060 -0.00019 -0.00046
Eu26 0.00009 0.00026 -0.00073
Eu27 0.00018 0.00559 0.00105
Eu28 -0.00063 0.00056 0.00170
Eu29 0.00070 0.00391 0.00064
Eu30 -0.00094 0.00063 -0.00010
Yb1 0.00153 -0.00041 -0.00011
Yb2 -0.00099 0.00040 -0.00058
Yb3 0.00005 -0.00011 0.00085
Yb4 -0.00426 -0.00141 0.00422
Yb5 0.00047 -0.00016 -0.00071
Yb6 0.00015 -0.00013 0.00060
Yb7 0.00028 -0.00050 0.00067
Yb8 -0.00006 0.00015 -0.00028
Yb9 0.00016 0.00016 0.00119
Yb10 0.00019 -0.00048 0.00035
Yb11 -0.00105 -0.00096 -0.00083
Yb12 0.00023 0.00068 -0.00051
Yb13 0.00140 -0.00107 0.00075
Yb14 0.00339 0.00160 0.01179
Yb15 0.00165 -0.00062 0.00022
Yb16 0.00064 0.00006 -0.00010
Sm1 -0.00119 -0.00021 0.00012
Sm2 0.00134 0.00113 0.00043
Sm3 -0.00004 0.00048 -0.00040
Sm4 0.00130 0.00049 -0.00092
Sm5 0.00270 0.00162 0.01080
Sm6 -0.00536 -0.00378 0.00392
Sm7 0.00084 -0.00019 0.00073
Sm8 -0.00001 0.00009 0.00073

Eu15 moved by -0.00119 -0.00358 -0.01452; energy -541683.739118
Eu1 -0.00006 -0.00070 0.00078
Eu2 -0.00036 0.00128 -0.00046
Eu3 0.00067 -0.00023 -0.00025
Eu4 0.00029 0.00159 -0.00084
Eu5 -0.00050 -0.00130 0.00045
Eu6 0.00021 0.00087 0.00070
Eu7 0.00019 -0.00037 -0.00099
Eu8 -0.00023 -0.00073 -0.00050
Eu9 -0.00014 0.00096 0.00008
Eu10 -0.00032 0.00038 -0.00047
Eu11 0.00017 0.00028 0.00010
Eu12 -0.00002 -0.00048 -0.00001
Eu13 -0.00043 0.00020 -0.00097
Eu14 0.00019 -0.00148 0.00019
Eu15 0.00242 0.00763 0.03198
Eu16 -0.00054 0.00102 0.00011
Eu17 -0.00060 0.00010 0.00064
Eu18 -0.00057 -0.00037 -0.00098
Eu19 0.00007 0.00055 -0.00060
Eu20 -0.00061 0.00011 -0.00039
Eu21 -0.00126 -0.00001 0.00066
Eu22 -0.00016 0.00008 -0.00096
Eu23 0.00124 -0.00154 0.00006
Eu24 0.00070 0.00027 0.00066
Eu25 0.00043 0.00024 -0.00003
Eu26 -0.00007 -0.00060 -0.00068
Eu27 -0.00063 -0.00497 -0.00032
Eu28 -0.00094 0.00038 0.00126
Eu29 0.00010 -0.00485 -0.00081
Eu30 -0.00042 0.00104 -0.00016
Yb1 0.00114 -0.00080 -0.00016
Yb2 -0.00029 0.00010 0.00031
Yb3 0.00003 -0.00017 -0.00107
Yb4 0.00358 0.00263 -0.00189
Yb5 0.00042 0.00026 -0.00079
Yb6 0.00018 -0.00083 0.00054
Yb7 0.00019 -0.00054 0.00088
Yb8 -0.00004 0.00031 -0.00042
Yb9 0.00099 -0.00097 -0.00209
Yb10 0.00030 -0.00092 0.00020
Yb11 -0.00063 -0.00102 -0.00128
Yb12 0.00018 -0.00001 -0.00076
Yb13 -0.00042 0.00048 0.00031
Yb14 -0.00286 -0.00023 -0.00977
Yb15 -0.00035 0.00077 0.00003
Yb16 0.00125 -0.00012 -0.00023
Sm1 -0.00113 -0.00024 0.00020
Sm2 -0.00197 -0.00125 -0.00017
Sm3 0.00026 0.00022 -0.00086
Sm4 0.00092 0.00007 0.00065
Sm5 -0.00362 -0.00017 -0.01003
Sm6 0.00390 0.00238 -0.00239
Sm7 -0.00050 -0.00001 -0.00001
Sm8 -0.00037 0.00067 0.00050

Eu16 moved by 0.01500 0.00000 0.00004; energy -541683.739084
Eu1 -0.00015 -0.00069 0.00096
Eu2 -0.00036 0.00126 -0.00025
Eu3 0.00091 -0.00022 -0.00030
Eu4 0.00057 0.00127 -0.00037
Eu5 -0.00067 -0.00140 0.00023
Eu6 -0.00015 0.00038 -0.00011
Eu7 -0.00007 0.00083 -0.00060
Eu8 0.00004 -0.00067 -0.00068
Eu9 0.00048 0.00074 -0.00089
Eu10 -0.00049 0.00029 0.00062
Eu11 0.00013 0.00042 -0.00015
Eu12 0.00018 -0.00046 -0.00007
Eu13 -0.00026 0.00012 -0.00020
Eu14 -0.00002 -0.00171 -0.00053
Eu15 0.00053 0.00060 -0.00028
Eu16 -0.03591 0.00187 -0.00099
Eu17 -0.00116 -0.00067 0.00154
Eu18 -0.00036 -0.00027 -0.00052
Eu19 -0.00001 0.00037 -0.00065
Eu20 -0.00026 0.00039 -0.00033
Eu21 -0.00199 0.00003 0.00052
Eu22 -0.00020 0.00013 -0.00069
Eu23 0.00982 -0.00608 0.00186
Eu24 0.00049 -0.00009 0.00034
Eu25 0.00057 0.00010 -0.00033
Eu26 -0.00022 -0.00021 -0.00047
Eu27 -0.00058 0.00031 0.00070
Eu28 -0.00068 0.00026 0.00165
Eu29 0.00035 -0.00075 0.00011
Eu30 -0.00045 0.00123 0.00371
Yb1 0.00123 -0.00055 -0.00052
Yb2 -0.00076 0.00031 -0.00027
Yb3 0.00029 -0.00014 -0.00031
Yb4 -0.00050 0.00112 0.00120
Yb5 -0.00011 0.00022 -0.00114
Yb6 0.00127 0.00017 0.00078
Yb7 0.00595 0.00302 -0.00425
Yb8 -0.00018 0.00004 -0.00035
Yb9 0.00055 -0.00043 -0.00049
Yb10 0.00035 -0.00095 0.00043
Yb11 -0.00126 -0.00107 -0.00162
Yb12 0.01213 -0.00630 0.00107
Yb13 0.00091 0.00010 0.00074
Yb14 0.00030 0.00076 0.00080
Yb15 0.00071 0.00025 0.00005
Yb16 0.00225 0.00067 0.00354
Sm1 -0.00064 -0.00030 0.00007
Sm2 0.00084 -0.00021 0.00008
Sm3 0.00093 -0.00055 -0.00122
Sm4 0.00119 0.00032 -0.00079
Sm5 -0.00093 0.00198 0.00013
Sm6 -0.00088 -0.00064 0.00136
Sm7 0.00616 0.00325 -0.00452
Sm8 0.00011 0.00148 0.00125

Eu16 moved by -0.01500 0.00000 -0.00004; energy -541683.739132
Eu1 -0.00013 -0.00049 0.00058
Eu2 -0.00050 0.00105 -0.00043
Eu3 0.00078 -0.00049 -0.00039
Eu4 0.00046 0.00123 -0.00080
Eu5 -0.00046 -0.00106 0.00034
Eu6 0.00000 0.00033 0.00022
Eu7 0.00124 -0.00182 -0.00134
Eu8 0.00022 -0.00043 -0.00045
Eu9 0.00013 0.00086 -0.00122
Eu10 -0.00002 -0.00034 0.00049
Eu11 -0.00004 0.00015 0.00014
Eu12 -0.00006 -0.00085 0.00043
Eu13 -0.00016 0.00046 -0.00054
Eu14 -0.00006 -0.00116 -0.00089
Eu15 -0.00004 0.00078 -0.00066
Eu16 0.03521 0.00034 0.00129
Eu17 -0.00094 0.00070 0.00036
Eu18 -0.00012 -0.00014 -0.00095
Eu19 0.00013 0.00041 -0.00009
Eu20 -0.00048 0.00001 -0.00023
Eu21 -0.00101 -0.00022 -0.00020
Eu22 -0.00055 -0.00009 -0.00087
Eu23 -0.00840 0.00434 -0.00023
Eu24 0.00039 0.00052 0.00081
Eu25 0.00047 -0.00004 -0.00016
Eu26 0.00024 -0.00014 -0.00094
Eu27 0.00013 0.00030 0.00000
Eu28 -0.00090 0.00069 0.00131
Eu29 0.00043 -0.00021 -0.00029
Eu30 -0.00093 0.00043 -0.00402
Yb1 0.00143 -0.00066 0.00025
Yb2 -0.00050 0.00018 0.00001
Yb3 -0.00022 -0.00013 0.00007
Yb4 -0.00020 0.00006 0.00112
Yb5 0.00100 -0.00012 -0.00038
Yb6 -0.00104 -0.00119 0.00034
Yb7 -0.00555 -0.00413 0.00591
Yb8 0.00007 0.00042 -0.00034
Yb9 0.00065 -0.00042 -0.00049
Yb10 0.00014 -0.00046 0.00012
Yb11 -0.00042 -0.00089 -0.00046
Yb12 -0.01146 0.00680 -0.00229
Yb13 0.00010 -0.00072 0.00033
Yb14 0.00014 0.00060 0.00092
Yb15 0.00055 -0.00007 0.00019
Yb16 -0.00034 -0.00073 -0.00387
Sm1 -0.00168 -0.00010 0.00023
Sm2 -0.00136 0.00014 0.00021
Sm3 -0.00072 0.00125 -0.00005
Sm4 0.00101 0.00022 0.00054
Sm5 0.00012 -0.00047 0.00091
Sm6 -0.00054 -0.00070 0.00016
Sm7 -0.00577 -0.00340 0.00517
Sm8 -0.00045 -0.00065 0.00001

Eu16 moved by 0.00420 0.01440 -0.00007; energy -541683.739104
Eu1 -0.00023 -0.00066 0.00097
Eu2 -0.00042 0.00125 -0.00022
Eu3 0.00101 -0.00040 -0.00023
Eu4 0.00073 0.00124 -0.00063
Eu5 -0.00091 -0.00153 -0.00006
Eu6 0.00004 0.00039 0.00012
Eu7 0.00188 0.01042 0.00187
Eu8 -0.00002 -0.00078 -0.00096
Eu9 0.00057 0.00073 -0.00115
Eu10 -0.00018 -0.00045 0.00054
Eu11 0.00010 0.00066 -0.00016
Eu12 0.00045 -0.00047 0.00029
Eu13 -0.00024 0.00056 -0.00031
Eu14 -0.00058 -0.00265 -0.00053
Eu15 0.00001 0.00074 -0.00033
Eu16 -0.00957 -0.03514 0.00137
Eu17 -0.00171 0.00337 -0.00175
Eu18 -0.00021 -0.00013 -0.00067
Eu19 0.00013 0.00077 -0.00019
Eu20 -0.00047 0.00037 -0.00022
Eu21 -0.00181 -0.00007 0.00003
Eu22 -0.00017 0.00006 -0.00046
Eu23 -0.00166 -0.00085 0.00051
Eu24 -0.00001 0.00020 0.00038
Eu25 0.00075 0.00045 -0.00031
Eu26 -0.00021 -0.00015 -0.00064
Eu27 -0.00022 0.00010 0.00036
Eu28 -0.00083 0.00060 0.00144
Eu29 0.00018 -0.00026 -0.00041
Eu30 -0.00016 -0.00017 0.00244
Yb1 0.00135 -0.00041 0.00000
Yb2 -0.00071 0.00018 0.00002
Yb3 0.00001 -0.00024 -0.00007
Yb4 0.00001 0.00012 0.00112
Yb5 0.00029 -0.00009 -0.00074
Yb6 0.00108 0.00006 0.00056
Yb7 0.00550 0.00240 -0.00348
Yb8 -0.00010 -0.00051 -0.00044
Yb9 0.00057 -0.00042 -0.00065
Yb10 0.00002 -0.00076 0.00038
Yb11 -0.00089 -0.00120 -0.00103
Yb12 -0.00279 0.00151 -0.00099
Yb13 0.00071 -0.00002 0.00063
Yb14 0.00016 0.00074 0.00090
Yb15 0.00079 0.00087 -0.00004
Yb16 0.00203 0.00045 0.00193
Sm1 -0.00152 0.00117 -0.00146
Sm2 0.00011 0.00038 -0.00011
Sm3 -0.00072 0.00012 0.00073
Sm4 0.00105 0.00009 -0.00050
Sm5 0.00021 0.00092 0.00043
Sm6 -0.00063 -0.00079 0.00095
Sm7 0.00528 0.00248 -0.00387
Sm8 0.00192 0.01474 0.00452

Eu16 moved by -0.00420 -0.01440 0.00007; energy -541683.739085
Eu1 -0.00006 -0.00054 0.00057
Eu2 -0.00044 0.00107 -0.00047
Eu3 0.00066 -0.00031 -0.00047
Eu4 0.00029 0.00126 -0.00053
Eu5 -0.00021 -0.00093 0.00068
Eu6 -0.00019 0.00032 -0.00001
Eu7 -0.00068 -0.01113 -0.00370
Eu8 0.00027 -0.00032 -0.00020
Eu9 0.00005 0.00087 -0.00098
Eu10 -0.00035 0.00039 0.00056
Eu11 0.00000 -0.00009 0.00016
Eu12 -0.00031 -0.00082 0.00006
Eu13 -0.00017 0.00002 -0.00043
Eu14 0.00048 -0.00023 -0.00088
Eu15 0.00047 0.00065 -0.00061
Eu16 0.00886 0.03739 -0.00106
Eu17 -0.00042 -0.00326 0.00356
Eu18 -0.00027 -0.00027 -0.00080
Eu19 -0.00002 0.00002 -0.00056
Eu20 -0.00029 0.00002 -0.00034
Eu21 -0.00115 -0.00012 0.00028
Eu22 -0.00058 -0.00001 -0.00108
Eu23 0.00331 -0.00104 0.00116
Eu24 0.00092 0.00024 0.00078
Eu25 0.00029 -0.00039 -0.00017
Eu26 0.00021 -0.00020 -0.00077
Eu27 -0.00023 0.00050 0.00036
Eu28 -0.00074 0.00034 0.00153
Eu29 0.00060 -0.00070 0.00023
Eu30 -0.00123 0.00183 -0.00275
Yb1 0.00132 -0.00080 -0.00027
Yb2 -0.00056 0.00031 -0.00029
Yb3 0.00007 -0.00004 -0.00016
Yb4 -0.00069 0.00106 0.00121
Yb5 0.00061 0.00020 -0.00076
Yb6 -0.00083 -0.00104 0.00057
Yb7 -0.00508 -0.00344 0.00508
Yb8 0.00001 0.00098 -0.00026
Yb9 0.00063 -0.00043 -0.00033
Yb10 0.00046 -0.00064 0.00018
Yb11 -0.00080 -0.00077 -0.00106
Yb12 0.00316 -0.00078 -0.00029
Yb13 0.00031 -0.00058 0.00044
Yb14 0.00028 0.00062 0.00082
Yb15 0.00047 -0.00069 0.00028
Yb16 -0.00012 -0.00050 -0.00220
Sm1 -0.00077 -0.00167 0.00186
Sm2 -0.00068 -0.00046 0.00036
Sm3 0.00095 0.00061 -0.00199
Sm4 0.00117 0.00046 0.00025
Sm5 -0.00102 0.00058 0.00061
Sm6 -0.00078 -0.00056 0.00058
Sm7 -0.00490 -0.00267 0.00454
Sm8 -0.00235 -0.01433 -0.00339

Eu16 moved by 0.00119 0.00358 0.01452; energy -541683.739122
Eu1 -0.00036 -0.00039 0.00081
Eu2 -0.00029 0.00107 -0.00042
Eu3 0.00112 -0.00033 -0.00114
Eu4 0.00073 0.00130 -0.00050
Eu5 -0.00076 -0.00189 -0.00009
Eu6 -0.00014 0.00032 0.00009
Eu7 0.00100 0.00496 -0.00050
Eu8 -0.00002 -0.00106 -0.00093
Eu9 0.00033 0.00072 -0.00106
Eu10 -0.00022 -0.00004 0.00060
Eu11 -0.00002 0.00008 0.00018
Eu12 0.00006 -0.00056 0.00028
Eu13 -0.00032 0.00049 -0.00027
Eu14 0.00000 -0.00181 -0.00042
Eu15 -0.00018 0.00072 -0.00035
Eu16 -0.00400 -0.00656 -0.03512
Eu17 -0.00074 -0.00146 0.00246
Eu18 -0.00027 -0.00052 -0.00072
Eu19 -0.00009 0.00061 -0.00020
Eu20 -0.00022 0.00010 -0.00024
Eu21 -0.00133 -0.00023 0.00007
Eu22 -0.00002 0.00026 -0.00133
Eu23 0.00192 -0.00176 0.00024
Eu24 0.00014 0.00044 0.00059
Eu25 0.00077 0.00054 -0.00033
Eu26 0.00005 -0.00008 -0.00091
Eu27 0.00008 0.00003 0.00029
Eu28 -0.00074 0.00038 0.00168
Eu29 0.00044 -0.00065 -0.00009
Eu30 0.00313 0.00239 0.01210
Yb1 0.00116 -0.00046 -0.00002
Yb2 -0.00060 0.00027 -0.00007
Yb3 -0.00031 -0.00020 -0.00004
Yb4 -0.00002 0.00062 0.00103
Yb5 -0.00008 0.00021 -0.00121
Yb6 0.00059 -0.00030 0.00116
Yb7 -0.00356 -0.00274 0.00416
Yb8 -0.00003 0.00002 -0.00037
Yb9 0.00066 -0.00062 -0.00054
Yb10 0.00034 -0.00035 0.00031
Yb11 -0.00116 -0.00092 -0.00135
Yb12 0.00124 -0.00041 -0.00078
Yb13 0.00078 -0.00088 0.00064
Yb14 0.00010 0.00083 0.00078
Yb15 0.00071 0.00029 -0.00008
Yb16 0.00499 0.00167 0.01205
Sm1 -0.00132 -0.00077 0.00076
Sm2 -0.00022 -0.00041 0.00041
Sm3 -0.00106 0.00144 0.00157
Sm4 0.00038 0.00027 0.00012
Sm5 -0.00044 0.00074 0.00022
Sm6 -0.00046 -0.00059 0.00104
Sm7 -0.00305 -0.00244 0.00366
Sm8 0.00125 0.00763 0.00174

Eu16 moved by -0.00119 -0.00358 -0.01452; energy -541683.739084
Eu1 0.00009 -0.00080 0.00072
Eu2 -0.00058 0.00124 -0.00025
Eu3 0.00057 -0.00038 0.00043
Eu4 0.00031 0.00120 -0.00066
Eu5 -0.00037 -0.00055 0.00069
Eu6 -0.00001 0.00039 0.00002
Eu7 0.00018 -0.00589 -0.00143
Eu8 0.00027 -0.00006 -0.00020
Eu9 0.00029 0.00088 -0.00105
Eu10 -0.00030 -0.00004 0.00052
Eu11 0.00011 0.00048 -0.00018
Eu12 0.00007 -0.00075 0.00007
Eu13 -0.00009 0.00010 -0.00047
Eu14 -0.00008 -0.00105 -0.00100
Eu15 0.00068 0.00067 -0.00058
Eu16 0.00329 0.00875 0.03554
Eu17 -0.00137 0.00154 -0.00058
Eu18 -0.00020 0.00011 -0.00075
Eu19 0.00021 0.00018 -0.00055
Eu20 -0.00054 0.00029 -0.00033
Eu21 -0.00163 0.00004 0.00024
Eu22 -0.00075 -0.00023 -0.00022
Eu23 -0.00026 -0.00013 0.00143
Eu24 0.00076 -0.00001 0.00056
Eu25 0.00026 -0.00047 -0.00014
Eu26 -0.00004 -0.00028 -0.00050
Eu27 -0.00054 0.00058 0.00042
Eu28 -0.00083 0.00057 0.00128
Eu29 0.00034 -0.00032 -0.00009
Eu30 -0.00440 -0.00069 -0.01208
Yb1 0.00150 -0.00075 -0.00025
Yb2 -0.00066 0.00022 -0.00019
Yb3 0.00039 -0.00008 -0.00019
Yb4 -0.00068 0.00057 0.00130
Yb5 0.00096 -0.00010 -0.00030
Yb6 -0.00028 -0.00067 -0.00001
Yb7 0.00401 0.00168 -0.00262
Yb8 -0.00009 0.00044 -0.00031
Yb9 0.00054 -0.00022 -0.00043
Yb10 0.00014 -0.00105 0.00023
Yb11 -0.00052 -0.00105 -0.00074
Yb12 -0.00089 0.00113 -0.00051
Yb13 0.00021 0.00029 0.00049
Yb14 0.00035 0.00052 0.00094
Yb15 0.00055 -0.00010 0.00032
Yb16 -0.00323 -0.00177 -0.01270
Sm1 -0.00100 0.00031 -0.00044
Sm2 -0.00037 0.00030 -0.00016
Sm3 0.00137 -0.00079 -0.00289
Sm4 0.00184 0.00027 -0.00037
Sm5 -0.00038 0.00077 0.00083
Sm6 -0.00097 -0.00075 0.00049
Sm7 0.00337 0.00226 -0.00291
Sm8 -0.00165 -0.00688 -0.00049

Eu17 moved by 0.01500 0.00000 0.00004; energy -541683.739144
Eu1 0.00074 -0.00067 0.00114
Eu2 -0.00051 0.00133 -0.00011
Eu3 0.00082 0.00008 -0.00057
Eu4 0.00067 0.00149 -0.00052
Eu5 -0.00067 -0.00155 0.00058
Eu6 -0.00040 0.00020 -0.00031
Eu7 0.00096 0.00022 0.00190
Eu8 0.00019 -0.00062 -0.00062
Eu9 0.00768 -0.00262 0.00053
Eu10 -0.00007 -0.00012 0.00009
Eu11 -0.00020 0.00014 0.00003
Eu12 -0.00003 -0.00096 0.00006
Eu13 -0.00017 0.00043 -0.00044
Eu14 0.00196 -0.00089 0.00004
Eu15 0.00038 0.00057 -0.00089
Eu16 -0.00048 0.00047 0.00064
Eu17 -0.02985 -0.00073 0.00128
Eu18 0.00034 0.00008 0.00242
Eu19 0.00016 0.00069 -0.00038
Eu20 0.00387 0.00339 -0.00464
Eu21 -0.00123 0.00055 -0.00007
Eu22 0.00063 -0.00068 -0.00180
Eu23 0.00552 0.00242 -0.00353
Eu24 0.00013 0.00011 0.00057
Eu25 0.00008 0.00091 -0.00011
Eu26 -0.00013 -0.00025 -0.00087
Eu27 -0.00017 -0.00002 0.00056
Eu28 -0.00073 0.00037 0.00146
Eu29 0.00055 -0.00032 0.00030
Eu30 -0.00074 0.00069 -0.00015
Yb1 0.00137 -0.00057 -0.00024
Yb2 -0.00076 0.00009 -0.00030
Yb3 0.00016 -0.00007 -0.00019
Yb4 0.00059 0.00069 0.00081
Yb5 0.00045 0.00012 -0.00094
Yb6 -0.00016 -0.00091 0.00062
Yb7 0.00027 -0.00028 0.00068
Yb8 -0.00001 0.00011 -0.00045
Yb9 0.00075 -0.00043 -0.00074
Yb10 -0.00053 -0.00076 0.00044
Yb11 -0.00067 -0.00103 -0.00153
Yb12 0.00034 0.00000 -0.00016
Yb13 0.00040 -0.00062 0.00074
Yb14 0.00027 0.00062 0.00119
Yb15 0.00048 0.00017 0.00037
Yb16 0.00123 0.00173 0.00045
Sm1 -0.00117 -0.00035 0.00002
Sm2 -0.00074 0.00002 -0.00066
Sm3 -0.00052 0.00110 -0.00083
Sm4 0.00150 -0.00031 -0.00057
Sm5 -0.00009 0.00058 0.00090
Sm6 -0.00065 -0.00056 0.00134
Sm7 0.00839 -0.00479 0.00181
Sm8 -0.00019 0.00070 0.00057

Eu17 moved by -0.01500 0.00000 -0.00004; energy -541683.739170
Eu1 -0.00100 -0.00055 0.00043
Eu2 -0.00036 0.00100 -0.00059
Eu3 0.00087 -0.00077 -0.00014
Eu4 0.00036 0.00102 -0.00064
Eu5 -0.00046 -0.00091 0.00002
Eu6 0.00025 0.00051 0.00042
Eu7 0.00019 -0.00119 -0.00385
Eu8 0.00006 -0.00049 -0.00050
Eu9 -0.00722 0.00433 -0.00266
Eu10 -0.00045 0.00007 0.00103
Eu11 0.00028 0.00042 -0.00003
Eu12 0.00015 -0.00035 0.00029
Eu13 -0.00025 0.00015 -0.00030
Eu14 -0.00202 -0.00191 -0.00144
Eu15 0.00011 0.00083 -0.00003
Eu16 -0.00027 0.00176 -0.00033
Eu17 0.02789 0.00075 0.00058
Eu18 -0.00077 -0.00047 -0.00389
Eu19 -0.00005 0.00009 -0.00038
Eu20 -0.00461 -0.00296 0.00400
Eu21 -0.00173 -0.00074 0.00037
Eu22 -0.00141 0.00071 0.00026
Eu23 -0.00395 -0.00432 0.00527
Eu24 0.00078 0.00032 0.00059
Eu25 0.00093 -0.00089 -0.00039
Eu26 0.00015 -0.00008 -0.00054
Eu27 -0.00027 0.00062 0.00016
Eu28 -0.00083 0.00058 0.00152
Eu29 0.00024 -0.00064 -0.00048
Eu30 -0.00062 0.00099 -0.00012
Yb1 0.00129 -0.00065 -0.00003
Yb2 -0.00051 0.00040 0.00004
Yb3 -0.00008 -0.00020 -0.00004
Yb4 -0.00129 0.00051 0.00153
Yb5 0.00044 -0.00002 -0.00057
Yb6 0.00048 -0.00003 0.00053
Yb7 0.00020 -0.00076 0.00087
Yb8 -0.00009 0.00034 -0.00024
Yb9 0.00046 -0.00042 -0.00024
Yb10 0.00099 -0.00065 0.00011
Yb11 -0.00108 -0.00097 -0.00059
Yb12 0.00007 0.00067 -0.00111
Yb13 0.00062 0.00000 0.00033
Yb14 0.00018 0.00073 0.00054
Yb15 0.00077 0.00001 -0.00013
Yb16 0.00069 -0.00177 -0.00076
Sm1 -0.00114 -0.00010 0.00029
Sm2 0.00012 -0.00014 0.00089
Sm3 0.00074 -0.00036 -0.00046
Sm4 0.00072 0.00085 0.00033
Sm5 -0.00074 0.00090 0.00014
Sm6 -0.00077 -0.00078 0.00022
Sm7 -0.00788 0.00443 -0.00103
Sm8 -0.00019 0.00007 0.00067

Eu17 moved by 0.00420 0.01440 -0.00007; energy -541683.739115
Eu1 -0.00001 0.00022 0.00071
Eu2 -0.00064 0.00108 -0.00029
Eu3 0.00112 -0.00016 -0.00052
Eu4 0.00089 0.00192 -0.00054
Eu5 -0.00092 -0.00210 0.00025
Eu6 0.00010 0.00048 -0.00004
Eu7 0.00107 -0.00043 0.00071
Eu8 0.00034 -0.00055 -0.00049
Eu9 -0.00097 0.00120 -0.00077
Eu10 -0.00072 0.00006 0.00036
Eu11 -0.00050 0.00029 0.00029
Eu12 -0.00008 -0.00046 0.00045
Eu13 -0.00025 0.00050 -0.00033
Eu14 0.00112 -0.00080 -0.00011
Eu15 0.00047 0.00055 -0.00062
Eu16 -0.00103 0.00441 -0.00198
Eu17 -0.00985 -0.03031 0.00115
Eu18 0.00046 -0.00021 0.00114
Eu19 0.00047 0.00079 -0.00055
Eu20 0.00371 0.00236 -0.00360
Eu21 -0.00081 0.00055 0.00004
Eu22 -0.00039 0.00113 0.00000
Eu23 0.00523 0.00153 -0.00257
Eu24 0.00029 -0.00076 0.00007
Eu25 0.00123 0.00981 0.00162
Eu26 -0.00009 -0.00034 -0.00098
Eu27 -0.00046 0.00023 0.00056
Eu28 -0.00077 0.00066 0.00156
Eu29 0.00079 -0.00048 -0.00017
Eu30 -0.00075 0.00075 -0.00022
Yb1 0.00131 -0.00015 0.00008
Yb2 -0.00095 -0.00038 -0.00055
Yb3 0.00003 -0.00003 -0.00012
Yb4 -0.00034 0.00111 0.00118
Yb5 0.00044 0.00005 -0.00073
Yb6 -0.00045 -0.00168 0.00078
Yb7 0.00032 -0.00047 0.00084
Yb8 -0.00002 0.00005 -0.00068
Yb9 0.00064 -0.00054 -0.00048
Yb10 -0.00010 -0.00093 0.00032
Yb11 -0.00154 -0.00066 -0.00148
Yb12 0.00019 0.00032 -0.00063
Yb13 0.00026 -0.00042 0.00074
Yb14 0.00029 0.00063 0.00109
Yb15 0.00059 0.00010 0.00020
Yb16 0.00253 0.01165 0.00264
Sm1 -0.00124 -0.00036 0.00016
Sm2 -0.00001 0.00003 -0.00010
Sm3 0.00064 -0.00086 -0.00052
Sm4 0.00087 0.00025 -0.00005
Sm5 -0.00040 0.00056 0.00076
Sm6 -0.00076 -0.00074 0.00092
Sm7 -0.00137 -0.00041 0.00006
Sm8 0.00003 0.00091 0.00035

Eu17 moved by -0.00420 -0.01440 0.00007; energy -541683.739158
Eu1 -0.00028 -0.00140 0.00081
Eu2 -0.00022 0.00124 -0.00040
Eu3 0.00058 -0.00053 -0.00019
Eu4 0.00015 0.00060 -0.00063
Eu5 -0.00022 -0.00036 0.00034
Eu6 -0.00024 0.00023 0.00015
Eu7 0.00010 -0.00052 -0.00267
Eu8 -0.00009 -0.00056 -0.00064
Eu9 0.00164 0.00041 -0.00133
Eu10 0.00020 -0.00012 0.00075
Eu11 0.00059 0.00027 -0.00028
Eu12 0.00021 -0.00084 -0.00009
Eu13 -0.00017 0.00008 -0.00040
Eu14 -0.00119 -0.00206 -0.00129
Eu15 0.00003 0.00085 -0.00029
Eu16 0.00034 -0.00225 0.00237
Eu17 0.00774 0.03044 0.00073
Eu18 -0.00091 -0.00019 -0.00259
Eu19 -0.00036 0.00001 -0.00020
Eu20 -0.00443 -0.00196 0.00299
Eu21 -0.00216 -0.00075 0.00027
Eu22 -0.00039 -0.00106 -0.00151
Eu23 -0.00364 -0.00342 0.00426
Eu24 0.00060 0.00118 0.00108
Eu25 -0.00019 -0.00954 -0.00205
Eu26 0.00010 0.00000 -0.00043
Eu27 0.00001 0.00037 0.00016
Eu28 -0.00081 0.00029 0.00140
Eu29 -0.00001 -0.00049 -0.00001
Eu30 -0.00061 0.00092 -0.00005
Yb1 0.00135 -0.00106 -0.00035
Yb2 -0.00032 0.00087 0.00030
Yb3 0.00005 -0.00025 -0.00012
Yb4 -0.00036 0.00008 0.00113
Yb5 0.00045 0.00005 -0.00078
Yb6 0.00079 0.00075 0.00036
Yb7 0.00015 -0.00057 0.00071
Yb8 -0.00008 0.00040 -0.00002
Yb9 0.00058 -0.00031 -0.00050
Yb10 0.00059 -0.00047 0.00023
Yb11 -0.00019 -0.00134 -0.00063
Yb12 0.00023 0.00035 -0.00063
Yb13 0.00076 -0.00021 0.00033
Yb14 0.00016 0.00073 0.00064
Yb15 0.00066 0.00007 0.00004
Yb16 -0.00067 -0.01202 -0.00306
Sm1 -0.00108 -0.00008 0.00015
Sm2 -0.00060 -0.00015 0.00033
Sm3 -0.00044 0.00161 -0.00074
Sm4 0.00135 0.00030 -0.00019
Sm5 -0.00043 0.00093 0.00028
Sm6 -0.00066 -0.00061 0.00062
Sm7 0.00171 0.00021 0.00067
Sm8 -0.00040 -0.00014 0.00089

Eu17 moved by 0.00119 0.00358 0.01452; energy -541683.739169
Eu1 0.00010 -0.00040 0.00170
Eu2 -0.00027 0.00137 -0.00037
Eu3 0.00079 -0.00019 -0.00030
Eu4 0.00063 0.00155 -0.00093
Eu5 -0.00026 -0.00166 0.00026
Eu6 -0.00048 0.00007 -0.00028
Eu7 0.00325 0.00105 0.00883
Eu8 0.00010 -0.00041 -0.00025
Eu9 0.00109 0.00055 -0.00117
Eu10 -0.00049 0.00003 0.00063
Eu11 -0.00007 0.00034 -0.00064
Eu12 -0.00010 -0.00069 0.00024
Eu13 -0.00042 0.00079 -0.00011
Eu14 0.00057 -0.00119 0.00006
Eu15 -0.00019 0.00080 -0.00020
Eu16 0.00003 -0.00091 0.00179
Eu17 -0.00309 -0.00757 -0.02885
Eu18 0.00276 0.00069 0.00816
Eu19 -0.00006 0.00035 -0.00036
Eu20 -0.00331 -0.00141 0.00189
Eu21 -0.00177 0.00010 0.00038
Eu22 -0.00131 0.00125 0.00088
Eu23 -0.00201 -0.00234 0.00349
Eu24 0.00025 -0.00026 0.00061
Eu25 0.00081 0.00462 0.00081
Eu26 0.00015 -0.00043 -0.00038
Eu27 -0.00015 0.00036 0.00045
Eu28 -0.00072 0.00061 0.00169
Eu29 0.00078 -0.00072 -0.00010
Eu30 -0.00055 0.00045 -0.00001
Yb1 0.00136 -0.00035 -0.00004
Yb2 -0.00085 -0.00023 -0.00072
Yb3 -0.00003 -0.00011 -0.00001
Yb4 -0.00030 0.00051 0.00154
Yb5 0.00032 0.00027 -0.00081
Yb6 0.00026 -0.00065 0.00065
Yb7 0.00022 -0.00060 0.00065
Yb8 -0.00013 0.00005 -0.00075
Yb9 0.00039 -0.00074 -0.00042
Yb10 0.00022 -0.00067 0.00043
Yb11 -0.00109 -0.00064 -0.00049
Yb12 0.00033 0.00043 -0.00071
Yb13 0.00067 -0.00037 -0.00020
Yb14 0.00053 0.00057 0.00102
Yb15 0.00094 0.00005 0.00019
Yb16 0.00144 0.00565 0.00112
Sm1 -0.00134 -0.00031 0.00031
Sm2 -0.00102 0.00019 -0.00044
Sm3 0.00038 -0.00010 -0.00051
Sm4 0.00072 0.00020 -0.00030
Sm5 0.00033 0.00080 0.00043
Sm6 -0.00059 -0.00076 0.00097
Sm7 0.00127 -0.00078 -0.00034
Sm8 -0.00011 0.00076 0.00045

Eu17 moved by -0.00119 -0.00358 -0.01452; energy -541683.739117
Eu1 -0.00037 -0.00079 -0.00015
Eu2 -0.00059 0.00094 -0.00032
Eu3 0.00091 -0.00051 -0.00042
Eu4 0.00041 0.00094 -0.00023
Eu5 -0.00087 -0.00078 0.00032
Eu6 0.00033 0.00064 0.00040
Eu7 -0.00200 -0.00197 -0.01053
Eu8 0.00016 -0.00070 -0.00087
Eu9 -0.00043 0.00104 -0.00093
Eu10 -0.00001 -0.00009 0.00049
Eu11 0.00017 0.00022 0.00066
Eu12 0.00023 -0.00062 0.00010
Eu13 0.00000 -0.00023 -0.00063
Eu14 -0.00066 -0.00168 -0.00150
Eu15 0.00068 0.00061 -0.00071
Eu16 -0.00075 0.00311 -0.00148
Eu17 0.00101 0.00765 0.03078
Eu18 -0.00330 -0.00113 -0.00983
Eu19 0.00018 0.00044 -0.00039
Eu20 0.00254 0.00179 -0.00248
Eu21 -0.00119 -0.00030 -0.00007
Eu22 0.00057 -0.00123 -0.00242
Eu23 0.00363 0.00047 -0.00182
Eu24 0.00065 0.00069 0.00054
Eu25 0.00021 -0.00453 -0.00127
Eu26 -0.00014 0.00012 -0.00103
Eu27 -0.00030 0.00023 0.00028
Eu28 -0.00085 0.00034 0.00126
Eu29 -0.00001 -0.00024 -0.00007
Eu30 -0.00082 0.00122 -0.00026
Yb1 0.00130 -0.00086 -0.00023
Yb2 -0.00041 0.00073 0.00046
Yb3 0.00011 -0.00017 -0.00023
Yb4 -0.00044 0.00073 0.00083
Yb5 0.00057 -0.00018 -0.00070
Yb6 0.00006 -0.00030 0.00050
Yb7 0.00024 -0.00044 0.00090
Yb8 0.00002 0.00038 0.00006
Yb9 0.00083 -0.00010 -0.00056
Yb10 0.00027 -0.00073 0.00010
Yb11 -0.00062 -0.00133 -0.00162
Yb12 0.00007 0.00024 -0.00056
Yb13 0.00035 -0.00026 0.00126
Yb14 -0.00009 0.00078 0.00071
Yb15 0.00031 0.00013 0.00004
Yb16 0.00046 -0.00576 -0.00142
Sm1 -0.00098 -0.00013 0.00000
Sm2 0.00040 -0.00030 0.00066
Sm3 -0.00017 0.00084 -0.00077
Sm4 0.00149 0.00035 0.00006
Sm5 -0.00117 0.00069 0.00062
Sm6 -0.00083 -0.00058 0.00058
Sm7 -0.00095 0.00058 0.00109
Sm8 -0.00027 0.00002 0.00079

Eu18 moved by 0.01500 0.00000 0.00004; energy -541683.739151
Eu1 -0.00076 0.00068 0.00077
Eu2 -0.00070 0.00101 -0.00061
Eu3 0.00071 -0.00087 0.00019
Eu4 0.00046 0.00055 -0.00053
Eu5 -0.00088 -0.00090 0.00010
Eu6 0.00703 -0.00332 0.00130
Eu7 0.00060 -0.00045 -0.00104
Eu8 0.00114 -0.00110 -0.00109
Eu9 0.00096 0.00064 -0.00165
Eu10 0.00004 0.00006 0.00073
Eu11 0.00401 0.00252 -0.00306
Eu12 0.00006 -0.00073 0.00013
Eu13 0.00045 0.00064 0.00247
Eu14 -0.00039 -0.00155 -0.00048
Eu15 0.00019 0.00062 -0.00010
Eu16 -0.00049 0.00118 0.00012
Eu17 -0.00051 0.00058 0.00390
Eu18 -0.02808 -0.00016 -0.00152
Eu19 0.00012 0.00002 -0.00088
Eu20 0.00099 0.00041 -0.00004
Eu21 -0.00152 -0.00017 0.00047
Eu22 0.00749 -0.00423 0.00052
Eu23 0.00071 -0.00107 0.00113
Eu24 0.00023 0.00017 0.00079
Eu25 0.00060 -0.00004 -0.00031
Eu26 0.00039 0.00003 -0.00028
Eu27 -0.00011 0.00035 0.00029
Eu28 -0.00011 0.00094 0.00164
Eu29 0.00018 -0.00029 -0.00012
Eu30 -0.00056 0.00092 -0.00010
Yb1 0.00098 -0.00030 -0.00012
Yb2 -0.00051 0.00190 0.00026
Yb3 0.00013 0.00012 -0.00018
Yb4 -0.00049 0.00060 0.00099
Yb5 0.00036 -0.00004 -0.00060
Yb6 0.00020 -0.00022 0.00063
Yb7 -0.00002 -0.00049 0.00079
Yb8 -0.00004 0.00017 -0.00006
Yb9 0.00036 -0.00048 -0.00014
Yb10 -0.00044 -0.00073 0.00061
Yb11 0.00466 0.00251 -0.00573
Yb12 0.00026 0.00044 -0.00088
Yb13 0.00044 -0.00051 0.00034
Yb14 0.00032 0.00048 0.00044
Yb15 0.00077 0.00017 -0.00016
Yb16 0.00160 -0.00021 -0.00007
Sm1 -0.00142 -0.00050 0.00050
Sm2 -0.00023 -0.00009 0.00018
Sm3 0.00027 0.00033 -0.00026
Sm4 0.00130 0.00098 -0.00039
Sm5 -0.00053 0.00048 0.00001
Sm6 -0.00038 -0.00089 0.00067
Sm7 0.00020 -0.00027 0.00011
Sm8 -0.00012 0.00011 0.00027

Eu18 moved by -0.01500 0.00000 -0.00004; energy -541683.739180
Eu1 0.00046 -0.00193 0.00076
Eu2 -0.00016 0.00129 -0.00007
Eu3 0.00097 0.00015 -0.00087
Eu4 0.00058 0.00197 -0.00063
Eu5 -0.00025 -0.00155 0.00049
Eu6 -0.00733 0.00414 -0.00121
Eu7 0.00058 -0.00050 -0.00087
Eu8 -0.00089 0.00001 -0.00002
Eu9 -0.00033 0.00096 -0.00048
Eu10 -0.00055 -0.00013 0.00037
Eu11 -0.00387 -0.00193 0.00300
Eu12 0.00007 -0.00056 0.00022
Eu13 -0.00084 -0.00003 -0.00319
Eu14 0.00031 -0.00131 -0.00095
Eu15 0.00030 0.00077 -0.00083
Eu16 -0.00025 0.00103 0.00021
Eu17 -0.00162 -0.00054 -0.00203
Eu18 0.02761 -0.00018 -0.00001
Eu19 -0.00002 0.00076 0.00013
Eu20 -0.00172 0.00003 -0.00053
Eu21 -0.00145 -0.00002 -0.00015
Eu22 -0.00812 0.00416 -0.00206
Eu23 0.00091 -0.00081 0.00053
Eu24 0.00067 0.00027 0.00037
Eu25 0.00043 0.00011 -0.00018
Eu26 -0.00038 -0.00041 -0.00110
Eu27 -0.00034 0.00026 0.00043
Eu28 -0.00145 0.00002 0.00133
Eu29 0.00062 -0.00067 -0.00005
Eu30 -0.00080 0.00075 -0.00017
Yb1 0.00168 -0.00090 -0.00015
Yb2 -0.00072 -0.00138 -0.00051
Yb3 -0.00005 -0.00038 -0.00005
Yb4 -0.00020 0.00059 0.00133
Yb5 0.00054 0.00014 -0.00091
Yb6 0.00013 -0.00074 0.00053
Yb7 0.00049 -0.00054 0.00076
Yb8 -0.00007 0.00029 -0.00063
Yb9 0.00083 -0.00037 -0.00082
Yb10 0.00095 -0.00067 -0.00007
Yb11 -0.00643 -0.00455 0.00376
Yb12 0.00016 0.00024 -0.00039
Yb13 0.00058 -0.00011 0.00074
Yb14 0.00003 0.00084 0.00126
Yb15 0.00049 0.00001 0.00040
Yb16 0.00028 0.00015 -0.00027
Sm1 -0.00089 0.00005 -0.00017
Sm2 -0.00039 -0.00003 0.00006
Sm3 -0.00004 0.00038 -0.00103
Sm4 0.00093 -0.00043 0.00015
Sm5 -0.00030 0.00101 0.00104
Sm6 -0.00103 -0.00045 0.00086
Sm7 0.00013 0.00008 0.00062
Sm8 -0.00026 0.00064 0.00097

Eu18 moved by 0.00420 0.01440 -0.00007; energy -541683.739155
Eu1 0.00029 0.00836 0.00271
Eu2 -0.00041 0.00047 -0.00053
Eu3 0.00051 -0.00143 -0.00012
Eu4 0.00001 0.00039 -0.00034
Eu5 -0.00050 -0.00053 0.00024
Eu6 -0.00180 0.00099 0.00015
Eu7 0.00056 -0.00042 -0.00069
Eu8 0.00013 0.00018 -0.00035
Eu9 0.00000 0.00119 -0.00072
Eu10 0.00009 0.00008 0.00056
Eu11 0.00332 0.00236 -0.00266
Eu12 -0.00010 -0.00092 -0.00033
Eu13 0.00010 0.00016 0.00101
Eu14 -0.00023 -0.00153 -0.00051
Eu15 0.00033 0.00071 -0.00021
Eu16 -0.00046 0.00121 -0.00018
Eu17 -0.00067 0.00011 0.00260
Eu18 -0.00795 -0.02927 -0.00174
Eu19 -0.00061 0.00036 -0.00071
Eu20 0.00077 0.00072 -0.00020
Eu21 -0.00158 -0.00006 0.00032
Eu22 -0.00178 0.00058 -0.00118
Eu23 0.00068 -0.00119 0.00094
Eu24 0.00051 0.00046 0.00095
Eu25 0.00046 -0.00075 -0.00002
Eu26 -0.00004 0.00052 -0.00084
Eu27 -0.00025 0.00039 0.00049
Eu28 -0.00022 0.00078 0.00165
Eu29 0.00089 -0.00042 -0.00027
Eu30 -0.00080 0.00142 0.00011
Yb1 0.00150 -0.00157 -0.00014
Yb2 0.00110 0.01288 0.00267
Yb3 0.00039 0.00023 0.00006
Yb4 -0.00039 0.00071 0.00121
Yb5 0.00013 0.00011 -0.00066
Yb6 0.00028 -0.00019 0.00037
Yb7 0.00033 -0.00020 0.00057
Yb8 0.00004 0.00037 -0.00008
Yb9 0.00051 -0.00051 -0.00030
Yb10 0.00007 -0.00090 0.00031
Yb11 0.00420 0.00207 -0.00509
Yb12 0.00024 0.00020 -0.00063
Yb13 0.00034 -0.00088 0.00025
Yb14 -0.00033 0.00113 0.00058
Yb15 0.00054 0.00010 0.00011
Yb16 0.00108 0.00105 -0.00077
Sm1 -0.00152 -0.00064 0.00021
Sm2 0.00001 -0.00003 -0.00008
Sm3 0.00003 0.00072 -0.00075
Sm4 0.00218 0.00059 -0.00024
Sm5 -0.00047 0.00067 0.00032
Sm6 -0.00111 -0.00088 0.00103
Sm7 -0.00030 -0.00027 0.00035
Sm8 -0.00015 0.00037 0.00045

Eu18 moved by -0.00420 -0.01440 0.00007; energy -541683.739140
Eu1 -0.00054 -0.00940 -0.00111
Eu2 -0.00047 0.00183 -0.00016
Eu3 0.00118 0.00073 -0.00059
Eu4 0.00104 0.00216 -0.00083
Eu5 -0.00062 -0.00190 0.00036
Eu6 0.00170 -0.00028 -0.00002
Eu7 0.00063 -0.00052 -0.00123
Eu8 0.00010 -0.00126 -0.00072
Eu9 0.00064 0.00038 -0.00142
Eu10 -0.00060 -0.00014 0.00054
Eu11 -0.00321 -0.00177 0.00268
Eu12 0.00022 -0.00037 0.00067
Eu13 -0.00049 0.00042 -0.00172
Eu14 0.00014 -0.00133 -0.00091
Eu15 0.00015 0.00068 -0.00071
Eu16 -0.00027 0.00099 0.00050
Eu17 -0.00146 -0.00003 -0.00076
Eu18 0.00757 0.02912 0.00022
Eu19 0.00071 0.00043 -0.00004
Eu20 -0.00156 -0.00035 -0.00040
Eu21 -0.00139 -0.00012 -0.00001
Eu22 0.00101 -0.00053 -0.00040
Eu23 0.00092 -0.00068 0.00071
Eu24 0.00037 -0.00002 0.00022
Eu25 0.00057 0.00081 -0.00047
Eu26 0.00004 -0.00086 -0.00056
Eu27 -0.00020 0.00021 0.00022
Eu28 -0.00134 0.00018 0.00129
Eu29 -0.00010 -0.00054 0.00011
Eu30 -0.00056 0.00024 -0.00037
Yb1 0.00115 0.00038 -0.00014
Yb2 -0.00240 -0.01271 -0.00303
Yb3 -0.00030 -0.00049 -0.00030
Yb4 -0.00031 0.00048 0.00110
Yb5 0.00076 0.00000 -0.00085
Yb6 0.00005 -0.00076 0.00078
Yb7 0.00014 -0.00083 0.00099
Yb8 -0.00014 0.00009 -0.00061
Yb9 0.00068 -0.00034 -0.00067
Yb10 0.00042 -0.00050 0.00024
Yb11 -0.00597 -0.00406 0.00307
Yb12 0.00018 0.00047 -0.00064
Yb13 0.00069 0.00027 0.00084
Yb14 0.00072 0.00020 0.00113
Yb15 0.00072 0.00008 0.00013
Yb16 0.00083 -0.00117 0.00049
Sm1 -0.00079 0.00020 0.00011
Sm2 -0.00063 -0.00010 0.00031
Sm3 0.00019 0.00000 -0.00053
Sm4 0.00005 -0.00005 -0.00001
Sm5 -0.00037 0.00083 0.00073
Sm6 -0.00030 -0.00047 0.00051
Sm7 0.00064 0.00007 0.00037
Sm8 -0.00023 0.00039 0.00077

Eu18 moved by 0.00119 0.00358 0.01452; energy -541683.739154
Eu1 0.00018 0.00293 0.00144
Eu2 -0.00049 0.00077 -0.00017
Eu3 0.00103 -0.00064 -0.00041
Eu4 0.00052 0.00141 -0.00039
Eu5 -0.00055 -0.00094 0.00011
Eu6 0.00128 -0.00024 0.00003
Eu7 0.00054 -0.00029 -0.00047
Eu8 -0.00033 0.00036 0.00050
Eu9 -0.00031 0.00121 0.00025
Eu10 0.00007 -0.00003 0.00077
Eu11 -0.00232 -0.00119 0.00222
Eu12 0.00016 -0.00106 0.00029
Eu13 0.00254 0.00128 0.00888
Eu14 0.00047 -0.00138 -0.00067
Eu15 0.00092 0.00083 -0.00024
Eu16 -0.00019 0.00114 0.00007
Eu17 0.00211 0.00110 0.00997
Eu18 -0.00310 -0.00836 -0.02949
Eu19 -0.00028 0.00064 -0.00068
Eu20 0.00038 0.00043 0.00030
Eu21 -0.00126 -0.00016 0.00011
Eu22 0.00036 -0.00047 -0.00086
Eu23 0.00075 -0.00080 -0.00039
Eu24 0.00045 0.00030 0.00061
Eu25 0.00014 -0.00052 -0.00086
Eu26 0.00026 0.00017 -0.00032
Eu27 -0.00025 0.00048 0.00064
Eu28 -0.00098 0.00055 0.00158
Eu29 0.00031 -0.00057 -0.00047
Eu30 -0.00066 0.00119 -0.00006
Yb1 0.00142 -0.00094 -0.00012
Yb2 0.00006 0.00589 0.00102
Yb3 0.00009 -0.00018 -0.00018
Yb4 -0.00072 0.00082 0.00128
Yb5 0.00058 -0.00001 -0.00073
Yb6 0.00030 -0.00053 0.00073
Yb7 0.00001 -0.00052 0.00075
Yb8 -0.00002 0.00038 -0.00053
Yb9 0.00075 -0.00037 -0.00036
Yb10 0.00060 -0.00082 0.00003
Yb11 -0.00434 -0.00321 0.00192
Yb12 0.00013 0.00049 -0.00068
Yb13 0.00027 -0.00078 0.00001
Yb14 -0.00003 0.00092 0.00156
Yb15 0.00021 -0.00008 0.00026
Yb16 0.00110 -0.00044 0.00082
Sm1 -0.00089 -0.00006 -0.00015
Sm2 0.00009 -0.00003 0.00000
Sm3 0.00041 0.00010 -0.00039
Sm4 0.00100 0.00051 -0.00011
Sm5 -0.00116 0.00099 0.00096
Sm6 -0.00112 -0.00071 0.00074
Sm7 -0.00001 0.00015 0.00017
Sm8 -0.00050 0.00028 0.00062

Eu18 moved by -0.00119 -0.00358 -0.01452; energy -541683.739143
Eu1 -0.00044 -0.00411 0.00011
Eu2 -0.00038 0.00153 -0.00052
Eu3 0.00065 -0.00009 -0.00029
Eu4 0.00050 0.00110 -0.00077
Eu5 -0.00058 -0.00150 0.00048
Eu6 -0.00138 0.00094 0.00009
Eu7 0.00065 -0.00066 -0.00144
Eu8 0.00061 -0.00148 -0.00163
Eu9 0.00089 0.00041 -0.00235
Eu10 -0.00059 -0.00005 0.00034
Eu11 0.00243 0.00177 -0.00223
Eu12 -0.00003 -0.00023 0.00005
Eu13 -0.00302 -0.00072 -0.00981
Eu14 -0.00056 -0.00147 -0.00074
Eu15 -0.00043 0.00055 -0.00069
Eu16 -0.00055 0.00107 0.00024
Eu17 -0.00416 -0.00102 -0.00792
Eu18 0.00261 0.00802 0.02804
Eu19 0.00039 0.00015 -0.00007
Eu20 -0.00117 -0.00005 -0.00090
Eu21 -0.00170 -0.00004 0.00020
Eu22 -0.00115 0.00055 -0.00070
Eu23 0.00087 -0.00109 0.00204
Eu24 0.00046 0.00016 0.00053
Eu25 0.00089 0.00058 0.00038
Eu26 -0.00024 -0.00053 -0.00106
Eu27 -0.00020 0.00012 0.00008
Eu28 -0.00058 0.00041 0.00138
Eu29 0.00048 -0.00038 0.00032
Eu30 -0.00070 0.00048 -0.00021
Yb1 0.00124 -0.00026 -0.00015
Yb2 -0.00132 -0.00543 -0.00127
Yb3 -0.00002 -0.00008 -0.00005
Yb4 0.00003 0.00037 0.00104
Yb5 0.00031 0.00011 -0.00077
Yb6 0.00002 -0.00042 0.00042
Yb7 0.00046 -0.00052 0.00080
Yb8 -0.00009 0.00008 -0.00015
Yb9 0.00044 -0.00048 -0.00061
Yb10 -0.00010 -0.00059 0.00051
Yb11 0.00262 0.00123 -0.00402
Yb12 0.00029 0.00018 -0.00059
Yb13 0.00076 0.00017 0.00108
Yb14 0.00046 0.00043 0.00016
Yb15 0.00105 0.00026 -0.00002
Yb16 0.00081 0.00034 -0.00113
Sm1 -0.00143 -0.00038 0.00046
Sm2 -0.00070 -0.00008 0.00024
Sm3 -0.00018 0.00060 -0.00089
Sm4 0.00121 0.00003 -0.00012
Sm5 0.00031 0.00051 0.00009
Sm6 -0.00029 -0.00064 0.00079
Sm7 0.00034 -0.00034 0.00056
Sm8 0.00013 0.00049 0.00060

Eu19 moved by 0.01500 0.00000 0.00004; energy -541683.739137
Eu1 -0.00058 -0.00036 0.00114
Eu2 0.00384 0.00415 -0.00447
Eu3 0.00074 0.00007 -0.00070
Eu4 0.00077 0.00168 -0.00090
Eu5 0.00719 -0.00556 0.00189
Eu6 0.00119 -0.00039 -0.00047
Eu7 0.00063 -0.00054 -0.00081
Eu8 0.00018 -0.00057 -0.00067
Eu9 0.00688 -0.00367 0.00048
Eu10 0.00046 0.00031 0.00342
Eu11 0.00022 0.00028 0.00039
Eu12 -0.00020 -0.00055 0.00088
Eu13 0.00008 0.00044 -0.00012
Eu14 0.00380 0.00157 -0.00498
Eu15 0.00000 0.00041 -0.00038
Eu16 -0.00044 0.00120 -0.00001
Eu17 -0.00095 0.00042 0.00070
Eu18 -0.00016 -0.00091 -0.00091
Eu19 -0.03038 0.00055 0.00022
Eu20 0.00243 0.00144 0.00040
Eu21 -0.00177 0.00021 0.00015
Eu22 -0.00050 0.00045 -0.00070
Eu23 0.00093 -0.00099 0.00103
Eu24 0.00257 0.00128 0.00089
Eu25 0.00039 0.00029 0.00008
Eu26 0.00010 -0.00028 -0.00110
Eu27 -0.00023 0.00032 0.00016
Eu28 -0.00048 0.00070 0.00339
Eu29 0.00020 -0.00042 -0.00026
Eu30 -0.00079 0.00047 0.00013
Yb1 0.00181 -0.00068 -0.00023
Yb2 -0.00054 0.00007 0.00002
Yb3 -0.00020 -0.00011 0.00007
Yb4 -0.00071 0.00068 0.00076
Yb5 0.00044 0.00001 -0.00059
Yb6 0.00050 -0.00076 0.00059
Yb7 0.00047 -0.00054 0.00090
Yb8 -0.00003 0.00022 -0.00069
Yb9 0.00060 -0.00053 -0.00061
Yb10 0.00049 -0.00019 0.00018
Yb11 -0.00108 -0.00084 -0.00107
Yb12 0.00012 0.00019 -0.00082
Yb13 0.00057 -0.00026 0.00047
Yb14 0.00014 0.00053 0.00073
Yb15 0.00057 0.00009 0.00028
Yb16 0.00085 0.00013 -0.00001
Sm1 -0.00113 -0.00018 -0.00019
Sm2 -0.00040 0.00018 0.00016
Sm3 -0.00058 0.00085 -0.00057
Sm4 0.00108 -0.00005 0.00029
Sm5 0.00052 0.00074 0.00039
Sm6 -0.00049 -0.00059 0.00064
Sm7 0.00026 -0.00066 0.00051
Sm8 0.00063 -0.00035 -0.00018

Eu19 moved by -0.01500 0.00000 -0.00004; energy -541683.739154
Eu1 0.00026 -0.00080 0.00037
Eu2 -0.00468 -0.00180 0.00373
Eu3 0.00096 -0.00078 0.00001
Eu4 0.00027 0.00081 -0.00026
Eu5 -0.00846 0.00320 -0.00134
Eu6 -0.00135 0.00110 0.00059
Eu7 0.00055 -0.00041 -0.00111
Eu8 0.00008 -0.00054 -0.00046
Eu9 -0.00611 0.00517 -0.00256
Eu10 -0.00097 -0.00038 -0.00234
Eu11 -0.00012 0.00027 -0.00040
Eu12 0.00033 -0.00076 -0.00052
Eu13 -0.00051 0.00013 -0.00062
Eu14 -0.00391 -0.00446 0.00362
Eu15 0.00049 0.00097 -0.00054
Eu16 -0.00030 0.00101 0.00034
Eu17 -0.00116 -0.00037 0.00116
Eu18 -0.00030 0.00051 -0.00056
Eu19 0.03057 0.00016 -0.00093
Eu20 -0.00324 -0.00111 -0.00099
Eu21 -0.00121 -0.00040 0.00017
Eu22 -0.00026 -0.00041 -0.00086
Eu23 0.00069 -0.00088 0.00064
Eu24 -0.00165 -0.00079 0.00028
Eu25 0.00068 -0.00023 -0.00055
Eu26 -0.00008 -0.00007 -0.00031
Eu27 -0.00022 0.00030 0.00054
Eu28 -0.00109 0.00026 -0.00039
Eu29 0.00057 -0.00054 0.00008
Eu30 -0.00057 0.00121 -0.00040
Yb1 0.00086 -0.00053 -0.00003
Yb2 -0.00072 0.00042 -0.00028
Yb3 0.00027 -0.00016 -0.00030
Yb4 0.00000 0.00052 0.00155
Yb5 0.00045 0.00010 -0.00091
Yb6 -0.00018 -0.00020 0.00056
Yb7 0.00001 -0.00051 0.00065
Yb8 -0.00007 0.00024 0.00000
Yb9 0.00061 -0.00033 -0.00037
Yb10 -0.00001 -0.00117 0.00038
Yb11 -0.00061 -0.00112 -0.00103
Yb12 0.00030 0.00049 -0.00045
Yb13 0.00044 -0.00036 0.00060
Yb14 0.00030 0.00082 0.00099
Yb15 0.00069 0.00009 -0.00004
Yb16 0.00104 -0.00020 -0.00031
Sm1 -0.00120 -0.00027 0.00052
Sm2 -0.00021 -0.00030 0.00006
Sm3 0.00083 -0.00018 -0.00072
Sm4 0.00114 0.00060 -0.00052
Sm5 -0.00138 0.00077 0.00064
Sm6 -0.00093 -0.00075 0.00088
Sm7 0.00009 0.00047 0.00022
Sm8 -0.00100 0.00113 0.00142

Eu19 moved by 0.00420 0.01440 -0.00007; energy -541683.739168
Eu1 -0.00003 -0.00119 0.00142
Eu2 0.00323 0.00350 -0.00425
Eu3 0.00099 -0.00033 -0.00066
Eu4 0.00098 0.00159 -0.00054
Eu5 -0.00351 -0.00047 0.00002
Eu6 -0.00010 0.00098 0.00046
Eu7 0.00046 -0.00008 -0.00092
Eu8 0.00028 -0.00091 -0.00035
Eu9 -0.00161 0.00167 -0.00150
Eu10 0.00038 -0.00008 0.00266
Eu11 0.00033 0.00045 0.00013
Eu12 0.00006 -0.00076 0.00048
Eu13 -0.00009 0.00055 -0.00046
Eu14 0.00373 0.00111 -0.00453
Eu15 0.00009 0.00060 -0.00058
Eu16 -0.00041 0.00151 0.00024
Eu17 -0.00074 0.00045 0.00073
Eu18 -0.00056 -0.00033 -0.00053
Eu19 -0.00831 -0.02609 -0.00019
Eu20 0.00138 0.00164 0.00005
Eu21 -0.00112 0.00084 0.00032
Eu22 -0.00025 0.00113 -0.00086
Eu23 0.00036 -0.00071 0.00068
Eu24 0.00226 0.00111 0.00068
Eu25 0.00051 -0.00059 0.00003
Eu26 0.00004 -0.00035 -0.00084
Eu27 -0.00027 0.00039 0.00017
Eu28 -0.00056 0.00086 0.00245
Eu29 0.00030 -0.00032 0.00007
Eu30 -0.00086 0.00043 -0.00034
Yb1 0.00153 0.00009 -0.00044
Yb2 -0.00081 0.00031 -0.00026
Yb3 -0.00019 -0.00014 0.00011
Yb4 -0.00044 0.00056 0.00105
Yb5 0.00045 -0.00004 -0.00073
Yb6 0.00010 -0.00035 0.00044
Yb7 0.00021 -0.00040 0.00093
Yb8 -0.00012 -0.00010 -0.00048
Yb9 0.00050 -0.00112 -0.00065
Yb10 0.00095 0.00796 0.00168
Yb11 -0.00080 -0.00177 -0.00119
Yb12 -0.00001 -0.00020 -0.00080
Yb13 0.00060 -0.00047 0.00057
Yb14 0.00011 0.00094 0.00098
Yb15 0.00044 -0.00002 0.00015
Yb16 0.00091 -0.00064 -0.00018
Sm1 -0.00112 -0.00003 0.00017
Sm2 -0.00030 -0.00012 0.00003
Sm3 0.00068 0.00959 0.00129
Sm4 0.00090 -0.00051 -0.00007
Sm5 0.00021 0.00147 0.00086
Sm6 -0.00043 -0.00061 0.00053
Sm7 0.00006 -0.00191 0.00054
Sm8 -0.00043 0.00091 0.00134

Eu19 moved by -0.00420 -0.01440 0.00007; energy -541683.739164
Eu1 -0.00026 -0.00001 0.00012
Eu2 -0.00404 -0.00117 0.00354
Eu3 0.00070 -0.00039 -0.00004
Eu4 0.00006 0.00092 -0.00062
Eu5 0.00240 -0.00202 0.00058
Eu6 -0.00006 -0.00024 -0.00030
Eu7 0.00073 -0.00088 -0.00099
Eu8 -0.00003 -0.00019 -0.00078
Eu9 0.00220 -0.00003 -0.00066
Eu10 -0.00090 0.00002 -0.00159
Eu11 -0.00024 0.00012 -0.00013
Eu12 0.00008 -0.00053 -0.00011
Eu13 -0.00033 0.00003 -0.00027
Eu14 -0.00387 -0.00399 0.00315
Eu15 0.00040 0.00079 -0.00035
Eu16 -0.00033 0.00069 0.00009
Eu17 -0.00138 -0.00039 0.00114
Eu18 0.00010 -0.00008 -0.00094
Eu19 0.00839 0.02690 -0.00058
Eu20 -0.00215 -0.00124 -0.00062
Eu21 -0.00184 -0.00103 0.00000
Eu22 -0.00052 -0.00109 -0.00070
Eu23 0.00126 -0.00117 0.00099
Eu24 -0.00133 -0.00068 0.00048
Eu25 0.00054 0.00065 -0.00052
Eu26 -0.00002 -0.00001 -0.00057
Eu27 -0.00019 0.00022 0.00052
Eu28 -0.00100 0.00008 0.00056
Eu29 0.00048 -0.00063 -0.00026
Eu30 -0.00050 0.00125 0.00007
Yb1 0.00111 -0.00125 0.00013
Yb2 -0.00045 0.00018 0.00000
Yb3 0.00027 -0.00013 -0.00034
Yb4 -0.00026 0.00064 0.00127
Yb5 0.00043 0.00014 -0.00078
Yb6 0.00021 -0.00060 0.00071
Yb7 0.00025 -0.00064 0.00062
Yb8 0.00001 0.00057 -0.00021
Yb9 0.00071 0.00028 -0.00031
Yb10 -0.00048 -0.00962 -0.00118
Yb11 -0.00089 -0.00019 -0.00090
Yb12 0.00043 0.00087 -0.00049
Yb13 0.00041 -0.00014 0.00050
Yb14 0.00034 0.00042 0.00074
Yb15 0.00082 0.00020 0.00009
Yb16 0.00099 0.00055 -0.00015
Sm1 -0.00120 -0.00042 0.00016
Sm2 -0.00031 0.00000 0.00021
Sm3 -0.00040 -0.00863 -0.00251
Sm4 0.00131 0.00108 -0.00017
Sm5 -0.00104 -0.00002 0.00022
Sm6 -0.00099 -0.00074 0.00100
Sm7 0.00028 0.00172 0.00019
Sm8 0.00005 -0.00017 -0.00012

Eu19 moved by 0.00119 0.00358 0.01452; energy -541683.739165
Eu1 0.00036 0.00001 0.00073
Eu2 -0.00318 -0.00086 0.00254
Eu3 0.00092 -0.00043 -0.00102
Eu4 0.00045 0.00113 -0.00051
Eu5 -0.00003 -0.00145 -0.00009
Eu6 -0.00039 0.00109 0.00111
Eu7 0.00076 -0.00033 -0.00087
Eu8 0.00005 -0.00036 -0.00047
Eu9 0.00103 0.00050 -0.00112
Eu10 0.00261 0.00063 0.01036
Eu11 0.00077 0.00058 0.00009
Eu12 0.00057 -0.00053 0.00028
Eu13 0.00013 0.00012 -0.00023
Eu14 -0.00283 -0.00293 0.00183
Eu15 0.00022 0.00040 -0.00020
Eu16 -0.00064 0.00147 0.00031
Eu17 -0.00097 -0.00004 0.00094
Eu18 -0.00081 -0.00043 -0.00091
Eu19 -0.00170 -0.00633 -0.02684
Eu20 0.00043 0.00055 0.00029
Eu21 -0.00139 0.00004 0.00020
Eu22 -0.00048 0.00046 -0.00086
Eu23 0.00118 -0.00113 0.00073
Eu24 0.00171 0.00042 0.00099
Eu25 0.00052 0.00028 -0.00048
Eu26 -0.00028 -0.00033 -0.00064
Eu27 -0.00012 0.00037 0.00025
Eu28 0.00084 0.00138 0.00820
Eu29 0.00002 -0.00030 0.00015
Eu30 -0.00077 0.00017 0.00030
Yb1 0.00119 -0.00046 0.00014
Yb2 -0.00042 0.00009 -0.00018
Yb3 0.00000 -0.00010 -0.00011
Yb4 -0.00058 0.00053 0.00085
Yb5 0.00052 0.00017 -0.00099
Yb6 -0.00008 -0.00036 0.00054
Yb7 0.00023 -0.00057 0.00097
Yb8 -0.00041 -0.00001 -0.00013
Yb9 0.00038 -0.00076 -0.00108
Yb10 0.00033 0.00276 0.00117
Yb11 -0.00096 -0.00114 -0.00107
Yb12 -0.00007 -0.00003 -0.00094
Yb13 0.00050 -0.00032 0.00045
Yb14 0.00024 0.00094 0.00084
Yb15 0.00069 0.00015 -0.00024
Yb16 0.00093 -0.00028 -0.00021
Sm1 -0.00130 -0.00022 0.00011
Sm2 -0.00033 -0.00014 0.00015
Sm3 0.00043 0.00441 -0.00073
Sm4 0.00135 -0.00014 -0.00010
Sm5 -0.00049 0.00044 0.00153
Sm6 -0.00092 -0.00080 0.00073
Sm7 0.00045 -0.00036 0.00036
Sm8 -0.00071 0.00199 0.00287

Eu19 moved by -0.00119 -0.00358 -0.01452; energy -541683.739175
Eu1 -0.00067 -0.00117 0.00081
Eu2 0.00233 0.00317 -0.00324
Eu3 0.00077 -0.00028 0.00033
Eu4 0.00058 0.00135 -0.00065
Eu5 -0.00107 -0.00105 0.00064
Eu6 0.00029 -0.00041 -0.00102
Eu7 0.00042 -0.00062 -0.00104
Eu8 0.00020 -0.00076 -0.00064
Eu9 -0.00045 0.00114 -0.00099
Eu10 -0.00306 -0.00070 -0.00903
Eu11 -0.00069 -0.00002 -0.00009
Eu12 -0.00043 -0.00077 0.00007
Eu13 -0.00056 0.00047 -0.00050
Eu14 0.00274 0.00006 -0.00325
Eu15 0.00027 0.00100 -0.00071
Eu16 -0.00009 0.00074 0.00002
Eu17 -0.00113 0.00010 0.00092
Eu18 0.00034 0.00002 -0.00056
Eu19 0.00179 0.00707 0.02615
Eu20 -0.00114 -0.00013 -0.00082
Eu21 -0.00158 -0.00022 0.00011
Eu22 -0.00029 -0.00042 -0.00069
Eu23 0.00044 -0.00074 0.00094
Eu24 -0.00082 0.00000 0.00012
Eu25 0.00052 -0.00020 -0.00001
Eu26 0.00029 -0.00001 -0.00076
Eu27 -0.00034 0.00025 0.00046
Eu28 -0.00248 -0.00044 -0.00543
Eu29 0.00076 -0.00066 -0.00031
Eu30 -0.00058 0.00149 -0.00056
Yb1 0.00146 -0.00073 -0.00040
Yb2 -0.00085 0.00040 -0.00007
Yb3 0.00008 -0.00017 -0.00013
Yb4 -0.00012 0.00066 0.00146
Yb5 0.00037 -0.00008 -0.00051
Yb6 0.00039 -0.00060 0.00062
Yb7 0.00024 -0.00049 0.00058
Yb8 0.00030 0.00047 -0.00055
Yb9 0.00084 -0.00010 0.00011
Yb10 0.00016 -0.00417 -0.00062
Yb11 -0.00073 -0.00083 -0.00103
Yb12 0.00048 0.00069 -0.00035
Yb13 0.00052 -0.00030 0.00063
Yb14 0.00019 0.00042 0.00088
Yb15 0.00058 0.00004 0.00047
Yb16 0.00096 0.00021 -0.00012
Sm1 -0.00103 -0.00023 0.00021
Sm2 -0.00028 0.00001 0.00008
Sm3 -0.00016 -0.00363 -0.00052
Sm4 0.00086 0.00069 -0.00013
Sm5 -0.00033 0.00102 -0.00049
Sm6 -0.00050 -0.00055 0.00080
Sm7 -0.00011 0.00015 0.00038
Sm8 0.00027 -0.00117 -0.00160

Eu20 moved by 0.01500 0.00000 0.00004; energy -541683.739181
Eu1 0.00458 -0.00347 0.00175
Eu2 0.00028 0.00137 -0.00031
Eu3 0.00119 -0.00050 -0.00004
Eu4 0.00031 0.00116 -0.00092
Eu5 -0.00094 -0.00110 0.00049
Eu6 -0.00144 0.00022 0.00077
Eu7 0.00035 -0.00086 -0.00094
Eu8 0.00019 -0.00072 -0.00119
Eu9 0.00053 0.00092 -0.00089
Eu10 -0.00043 0.00004 0.00079
Eu11 0.00046 0.00037 0.00290
Eu12 0.00033 -0.00052 0.00041
Eu13 -0.00063 0.00030 0.00003
Eu14 0.00025 -0.00112 0.00199
Eu15 0.00031 0.00092 -0.00028
Eu16 -0.00025 0.00098 0.00035
Eu17 0.00316 0.00298 -0.00312
Eu18 0.00109 0.00063 -0.00026
Eu19 0.00292 0.00142 -0.00004
Eu20 -0.02696 -0.00091 -0.00041
Eu21 -0.00142 -0.00012 0.00037
Eu22 -0.00085 0.00145 -0.00043
Eu23 0.00097 -0.00100 0.00080
Eu24 -0.00012 -0.00018 0.00019
Eu25 0.00144 -0.00011 -0.00099
Eu26 -0.00011 0.00031 -0.00105
Eu27 -0.00038 0.00034 0.00022
Eu28 0.00297 0.00256 -0.00153
Eu29 0.00076 -0.00074 -0.00049
Eu30 -0.00057 0.00123 -0.00019
Yb1 0.00122 -0.00093 0.00000
Yb2 -0.00062 0.00041 0.00005
Yb3 -0.00006 -0.00007 -0.00023
Yb4 -0.00036 0.00062 0.00091
Yb5 0.00031 -0.00002 -0.00055
Yb6 0.00015 -0.00065 0.00080
Yb7 0.00010 -0.00060 0.00082
Yb8 -0.00022 0.00047 -0.00056
Yb9 0.00155 -0.00099 -0.00117
Yb10 0.00940 -0.00597 0.00182
Yb11 -0.00079 -0.00078 -0.00117
Yb12 0.00032 0.00024 -0.00090
Yb13 0.00053 -0.00038 0.00052
Yb14 0.00039 0.00059 0.00081
Yb15 0.00068 -0.00002 -0.00004
Yb16 0.00071 -0.00017 -0.00019
Sm1 -0.00097 -0.00025 0.00052
Sm2 -0.00031 -0.00006 0.00020
Sm3 0.00031 0.00055 -0.00066
Sm4 0.00048 0.00109 0.00005
Sm5 -0.00127 0.00128 -0.00050
Sm6 -0.00075 -0.00073 0.00080
Sm7 0.00127 0.00023 0.00013
Sm8 -0.00010 0.00024 0.00042

Eu20 moved by -0.01500 0.00000 -0.00004; energy -541683.739169
Eu1 -0.00501 0.00233 -0.00023
Eu2 -0.00113 0.00095 -0.00037
Eu3 0.00048 -0.00023 -0.00063
Eu4 0.00074 0.00135 -0.00026
Eu5 -0.00021 -0.00140 0.00008
Eu6 0.00127 0.00048 -0.00065
Eu7 0.00086 -0.00010 -0.00098
Eu8 0.00006 -0.00039 0.00006
Eu9 0.00011 0.00067 -0.00123
Eu10 -0.00010 -0.00009 0.00029
Eu11 -0.00036 0.00022 -0.00286
Eu12 -0.00019 -0.00077 -0.00004
Eu13 0.00020 0.00029 -0.00076
Eu14 -0.00037 -0.00177 -0.00343
Eu15 0.00016 0.00046 -0.00064
Eu16 -0.00047 0.00123 -0.00002
Eu17 -0.00531 -0.00297 0.00507
Eu18 -0.00161 -0.00103 -0.00123
Eu19 -0.00275 -0.00060 -0.00069
Eu20 0.02624 0.00134 -0.00021
Eu21 -0.00158 -0.00006 -0.00007
Eu22 0.00011 -0.00136 -0.00112
Eu23 0.00064 -0.00089 0.00087
Eu24 0.00098 0.00062 0.00097
Eu25 -0.00040 0.00019 0.00049
Eu26 0.00012 -0.00067 -0.00038
Eu27 -0.00007 0.00027 0.00049
Eu28 -0.00453 -0.00161 0.00446
Eu29 0.00005 -0.00022 0.00032
Eu30 -0.00078 0.00044 -0.00007
Yb1 0.00143 -0.00029 -0.00027
Yb2 -0.00065 0.00008 -0.00031
Yb3 0.00014 -0.00020 0.00000
Yb4 -0.00035 0.00058 0.00141
Yb5 0.00058 0.00013 -0.00096
Yb6 0.00018 -0.00031 0.00036
Yb7 0.00037 -0.00044 0.00073
Yb8 0.00012 0.00001 -0.00014
Yb9 -0.00035 0.00011 0.00016
Yb10 -0.00873 0.00443 -0.00122
Yb11 -0.00090 -0.00119 -0.00091
Yb12 0.00011 0.00043 -0.00038
Yb13 0.00049 -0.00023 0.00056
Yb14 0.00006 0.00079 0.00091
Yb15 0.00058 0.00019 0.00028
Yb16 0.00118 0.00011 -0.00015
Sm1 -0.00134 -0.00020 -0.00018
Sm2 -0.00030 -0.00006 0.00003
Sm3 -0.00007 0.00016 -0.00061
Sm4 0.00172 -0.00052 -0.00030
Sm5 0.00043 0.00022 0.00153
Sm6 -0.00068 -0.00062 0.00073
Sm7 -0.00093 -0.00043 0.00061
Sm8 -0.00026 0.00051 0.00080

Eu20 moved by 0.00420 0.01440 -0.00007; energy -541683.739175
Eu1 -0.00181 -0.00037 0.00105
Eu2 -0.00004 0.00141 -0.00034
Eu3 0.00094 -0.00021 -0.00020
Eu4 0.00036 0.00066 -0.00073
Eu5 0.00016 0.00650 0.00151
Eu6 -0.00026 -0.00020 0.00059
Eu7 0.00047 -0.00060 -0.00096
Eu8 -0.00006 -0.00128 -0.00093
Eu9 0.00074 0.00057 -0.00068
Eu10 -0.00035 0.00001 0.00088
Eu11 0.00014 0.00011 0.00101
Eu12 0.00027 -0.00049 0.00022
Eu13 -0.00049 0.00012 -0.00008
Eu14 0.00034 -0.00173 0.00134
Eu15 0.00053 0.00084 -0.00037
Eu16 -0.00014 0.00118 0.00008
Eu17 0.00319 0.00212 -0.00236
Eu18 0.00028 0.00052 -0.00051
Eu19 0.00208 0.00174 -0.00030
Eu20 -0.00890 -0.02547 -0.00023
Eu21 -0.00167 -0.00009 -0.00006
Eu22 0.00082 0.01035 0.00132
Eu23 0.00075 -0.00082 0.00097
Eu24 0.00020 0.00000 0.00045
Eu25 0.00025 0.00030 -0.00043
Eu26 0.00027 0.00006 -0.00099
Eu27 -0.00024 0.00022 0.00053
Eu28 0.00289 0.00298 -0.00160
Eu29 0.00044 -0.00074 -0.00025
Eu30 -0.00032 0.00120 -0.00041
Yb1 0.00090 -0.00164 -0.00013
Yb2 -0.00038 0.00107 0.00007
Yb3 -0.00010 -0.00016 -0.00008
Yb4 -0.00046 0.00054 0.00104
Yb5 0.00024 0.00003 -0.00070
Yb6 0.00020 -0.00038 0.00075
Yb7 0.00016 -0.00060 0.00055
Yb8 0.00002 0.00037 -0.00042
Yb9 0.00043 0.00051 -0.00026
Yb10 -0.00216 0.00049 -0.00014
Yb11 -0.00051 -0.00089 -0.00112
Yb12 0.00012 0.00049 -0.00079
Yb13 0.00038 -0.00030 0.00045
Yb14 0.00016 0.00076 0.00089
Yb15 0.00059 0.00012 0.00010
Yb16 0.00052 -0.00066 -0.00014
Sm1 -0.00116 -0.00043 0.00053
Sm2 -0.00036 -0.00030 -0.00026
Sm3 0.00026 0.00099 -0.00026
Sm4 0.00174 -0.00059 -0.00021
Sm5 -0.00042 0.00070 0.00049
Sm6 -0.00066 -0.00050 0.00084
Sm7 0.00003 0.00162 -0.00011
Sm8 -0.00044 -0.00020 0.00031

Eu20 moved by -0.00420 -0.01440 0.00007; energy -541683.739167
Eu1 0.00156 -0.00083 0.00051
Eu2 -0.00082 0.00091 -0.00033
Eu3 0.00073 -0.00050 -0.00050
Eu4 0.00068 0.00183 -0.00044
Eu5 -0.00129 -0.00875 -0.00088
Eu6 0.00011 0.00090 -0.00047
Eu7 0.00073 -0.00035 -0.00096
Eu8 0.00031 0.00018 -0.00019
Eu9 -0.00010 0.00104 -0.00145
Eu10 -0.00017 -0.00008 0.00021
Eu11 -0.00004 0.00045 -0.00097
Eu12 -0.00015 -0.00081 0.00014
Eu13 0.00007 0.00048 -0.00066
Eu14 -0.00045 -0.00110 -0.00277
Eu15 -0.00005 0.00054 -0.00054
Eu16 -0.00057 0.00103 0.00025
Eu17 -0.00534 -0.00208 0.00425
Eu18 -0.00080 -0.00092 -0.00098
Eu19 -0.00194 -0.00098 -0.00043
Eu20 0.00813 0.02584 -0.00034
Eu21 -0.00131 -0.00009 0.00036
Eu22 -0.00159 -0.01053 -0.00291
Eu23 0.00087 -0.00106 0.00069
Eu24 0.00066 0.00044 0.00071
Eu25 0.00080 -0.00026 -0.00010
Eu26 -0.00027 -0.00042 -0.00042
Eu27 -0.00021 0.00040 0.00018
Eu28 -0.00442 -0.00202 0.00456
Eu29 0.00035 -0.00023 0.00008
Eu30 -0.00104 0.00047 0.00014
Yb1 0.00175 0.00042 -0.00014
Yb2 -0.00089 -0.00058 -0.00033
Yb3 0.00018 -0.00011 -0.00015
Yb4 -0.00024 0.00066 0.00129
Yb5 0.00064 0.00008 -0.00080
Yb6 0.00013 -0.00058 0.00041
Yb7 0.00031 -0.00044 0.00101
Yb8 -0.00013 0.00009 -0.00028
Yb9 0.00077 -0.00137 -0.00072
Yb10 0.00265 -0.00187 0.00068
Yb11 -0.00117 -0.00109 -0.00097
Yb12 0.00030 0.00018 -0.00049
Yb13 0.00063 -0.00031 0.00063
Yb14 0.00029 0.00061 0.00083
Yb15 0.00066 0.00006 0.00014
Yb16 0.00138 0.00060 -0.00020
Sm1 -0.00115 -0.00001 -0.00020
Sm2 -0.00024 0.00018 0.00048
Sm3 -0.00002 -0.00027 -0.00101
Sm4 0.00045 0.00116 -0.00004
Sm5 -0.00041 0.00079 0.00055
Sm6 -0.00076 -0.00085 0.00069
Sm7 0.00032 -0.00187 0.00092
Sm8 0.00006 0.00094 0.00091

Eu20 moved by 0.00119 0.00358 0.01452; energy -541683.739173
Eu1 0.00094 -0.00099 0.00084
Eu2 -0.00034 0.00131 -0.00032
Eu3 0.00070 -0.00026 0.00012
Eu4 0.00050 0.00102 -0.00049
Eu5 -0.00054 0.00217 0.00053
Eu6 0.00011 0.00030 0.00003
Eu7 0.00085 -0.00027 -0.00157
Eu8 0.00007 -0.00055 -0.00104
Eu9 0.00053 0.00115 -0.00114
Eu10 0.00019 -0.00001 0.00062
Eu11 0.00209 0.00096 0.00748
Eu12 0.00032 -0.00075 0.00035
Eu13 0.00030 0.00059 -0.00025
Eu14 0.00284 -0.00041 0.00935
Eu15 0.00041 0.00073 -0.00034
Eu16 -0.00035 0.00119 0.00018
Eu17 -0.00414 -0.00150 0.00312
Eu18 0.00016 0.00004 -0.00009
Eu19 0.00124 0.00088 0.00009
Eu20 -0.00278 -0.00623 -0.02620
Eu21 -0.00120 -0.00029 0.00000
Eu22 0.00025 0.00469 -0.00041
Eu23 0.00086 -0.00086 0.00075
Eu24 -0.00004 0.00009 0.00042
Eu25 -0.00024 0.00037 0.00045
Eu26 -0.00009 -0.00018 -0.00143
Eu27 -0.00043 0.00043 0.00025
Eu28 -0.00370 -0.00177 0.00428
Eu29 -0.00013 -0.00044 -0.00008
Eu30 -0.00073 0.00080 -0.00005
Yb1 0.00138 -0.00071 -0.00012
Yb2 -0.00062 0.00031 -0.00019
Yb3 0.00022 -0.00025 -0.00003
Yb4 -0.00071 0.00050 0.00134
Yb5 0.00052 0.00019 -0.00078
Yb6 0.00014 -0.00028 0.00060
Yb7 0.00019 -0.00060 0.00076
Yb8 -0.00025 0.00031 -0.00021
Yb9 0.00012 0.00025 0.00092
Yb10 0.00112 -0.00128 0.00054
Yb11 -0.00080 -0.00109 -0.00093
Yb12 0.00005 0.00026 -0.00041
Yb13 0.00032 -0.00030 0.00057
Yb14 0.00005 0.00069 0.00082
Yb15 0.00052 -0.00002 0.00008
Yb16 0.00084 -0.00009 -0.00020
Sm1 -0.00073 -0.00021 0.00016
Sm2 -0.00004 -0.00009 0.00041
Sm3 0.00032 0.00015 -0.00056
Sm4 0.00108 0.00011 -0.00034
Sm5 -0.00127 0.00125 -0.00034
Sm6 -0.00069 -0.00037 0.00059
Sm7 0.00075 -0.00080 0.00154
Sm8 -0.00021 -0.00014 0.00025

Eu20 moved by -0.00119 -0.00358 -0.01452; energy -541683.739173
Eu1 -0.00118 -0.00022 0.00067
Eu2 -0.00052 0.00100 -0.00037
Eu3 0.00098 -0.00045 -0.00080
Eu4 0.00053 0.00147 -0.00069
Eu5 -0.00057 -0.00462 0.00007
Eu6 -0.00028 0.00042 0.00008
Eu7 0.00034 -0.00067 -0.00036
Eu8 0.00019 -0.00056 -0.00007
Eu9 0.00009 0.00046 -0.00098
Eu10 -0.00071 -0.00005 0.00048
Eu11 -0.00206 -0.00041 -0.00765
Eu12 -0.00019 -0.00056 -0.00001
Eu13 -0.00073 -0.00003 -0.00049
Eu14 -0.00287 -0.00244 -0.01054
Eu15 0.00007 0.00066 -0.00057
Eu16 -0.00037 0.00102 0.00015
Eu17 0.00205 0.00157 -0.00125
Eu18 -0.00060 -0.00041 -0.00137
Eu19 -0.00116 -0.00011 -0.00088
Eu20 0.00203 0.00668 0.02568
Eu21 -0.00177 0.00010 0.00031
Eu22 -0.00102 -0.00467 -0.00112
Eu23 0.00075 -0.00101 0.00092
Eu24 0.00092 0.00035 0.00074
Eu25 0.00123 -0.00028 -0.00091
Eu26 0.00010 -0.00016 0.00003
Eu27 -0.00002 0.00017 0.00046
Eu28 0.00216 0.00273 -0.00131
Eu29 0.00091 -0.00051 -0.00008
Eu30 -0.00062 0.00089 -0.00022
Yb1 0.00127 -0.00051 -0.00015
Yb2 -0.00065 0.00018 -0.00006
Yb3 -0.00014 -0.00001 -0.00020
Yb4 0.00000 0.00070 0.00098
Yb5 0.00036 -0.00009 -0.00074
Yb6 0.00019 -0.00066 0.00055
Yb7 0.00028 -0.00044 0.00078
Yb8 0.00015 0.00015 -0.00048
Yb9 0.00113 -0.00115 -0.00196
Yb10 -0.00067 -0.00009 0.00000
Yb11 -0.00089 -0.00089 -0.00116
Yb12 0.00037 0.00042 -0.00086
Yb13 0.00070 -0.00033 0.00051
Yb14 0.00039 0.00067 0.00091
Yb15 0.00074 0.00019 0.00015
Yb16 0.00105 0.00002 -0.00014
Sm1 -0.00159 -0.00023 0.00018
Sm2 -0.00056 -0.00003 -0.00019
Sm3 -0.00009 0.00057 -0.00071
Sm4 0.00113 0.00045 0.00009
Sm5 0.00042 0.00025 0.00138
Sm6 -0.00074 -0.00097 0.00095
Sm7 -0.00041 0.00056 -0.00080
Sm8 -0.00017 0.00088 0.00097

Eu21 moved by 0.01500 0.00000 0.00004; energy -541683.739071
Eu1 -0.00023 -0.00083 0.00090
Eu2 -0.00031 0.00108 -0.00071
Eu3 0.00103 -0.00022 -0.00052
Eu4 0.00114 0.00068 -0.00146
Eu5 0.00015 -0.00140 0.00014
Eu6 -0.00008 0.00056 -0.00004
Eu7 0.00110 -0.00068 -0.00109
Eu8 0.00041 -0.00061 -0.00054
Eu9 0.00034 0.00027 -0.00064
Eu10 -0.00006 -0.00041 0.00095
Eu11 0.00010 0.00035 -0.00008
Eu12 0.00058 -0.00104 -0.00013
Eu13 -0.00028 0.00023 -0.00040
Eu14 -0.00016 -0.00169 -0.00077
Eu15 0.00031 0.00063 -0.00068
Eu16 -0.00085 0.00091 0.00041
Eu17 -0.00080 0.00066 0.00045
Eu18 -0.00028 -0.00029 -0.00047
Eu19 -0.00022 0.00085 -0.00037
Eu20 -0.00029 0.00000 0.00005
Eu21 -0.03608 0.00004 0.00115
Eu22 -0.00058 0.00006 -0.00078
Eu23 0.00261 -0.00017 0.00128
Eu24 0.00022 0.00222 0.00098
Eu25 -0.00034 0.00040 -0.00042
Eu26 0.00006 -0.00023 -0.00047
Eu27 0.00032 0.00087 0.00336
Eu28 -0.00083 0.00048 0.00131
Eu29 0.00021 -0.00029 -0.00024
Eu30 -0.00045 0.00085 -0.00038
Yb1 0.00138 -0.00068 0.00027
Yb2 -0.00050 0.00030 -0.00045
Yb3 -0.00002 -0.00007 -0.00010
Yb4 -0.00046 0.00080 0.00114
Yb5 0.00027 -0.00002 -0.00044
Yb6 0.00712 -0.00428 0.00135
Yb7 -0.00011 -0.00037 0.00048
Yb8 0.00005 0.00000 0.00011
Yb9 0.00060 -0.00035 -0.00043
Yb10 0.00073 -0.00101 0.00038
Yb11 0.00500 0.00245 -0.00641
Yb12 0.00637 0.00399 -0.00560
Yb13 0.00050 -0.00023 0.00097
Yb14 0.00021 0.00063 0.00110
Yb15 0.00060 -0.00003 0.00026
Yb16 0.00045 -0.00021 0.00020
Sm1 -0.00150 -0.00046 0.00043
Sm2 0.00011 -0.00009 -0.00031
Sm3 0.00108 0.00057 -0.00047
Sm4 0.00172 0.00062 0.00368
Sm5 -0.00149 0.00193 0.00045
Sm6 -0.00053 -0.00067 0.00036
Sm7 0.01192 -0.00706 0.00192
Sm8 -0.00025 0.00093 0.00020

Eu21 moved by -0.01500 0.00000 -0.00004; energy -541683.739158
Eu1 -0.00005 -0.00036 0.00064
Eu2 -0.00055 0.00122 0.00004
Eu3 0.00065 -0.00050 -0.00018
Eu4 -0.00015 0.00183 0.00032
Eu5 -0.00128 -0.00106 0.00045
Eu6 -0.00005 0.00014 0.00016
Eu7 0.00008 -0.00027 -0.00083
Eu8 -0.00015 -0.00050 -0.00059
Eu9 0.00029 0.00133 -0.00146
Eu10 -0.00044 0.00035 0.00016
Eu11 0.00000 0.00022 0.00007
Eu12 -0.00049 -0.00023 0.00044
Eu13 -0.00016 0.00035 -0.00034
Eu14 0.00008 -0.00118 -0.00065
Eu15 0.00019 0.00076 -0.00025
Eu16 0.00014 0.00130 -0.00008
Eu17 -0.00129 -0.00059 0.00140
Eu18 -0.00021 -0.00011 -0.00098
Eu19 0.00034 -0.00006 -0.00039
Eu20 -0.00046 0.00040 -0.00062
Eu21 0.03322 -0.00021 -0.00080
Eu22 -0.00016 -0.00003 -0.00076
Eu23 -0.00097 -0.00165 0.00041
Eu24 0.00072 -0.00177 0.00018
Eu25 0.00134 -0.00034 -0.00008
Eu26 -0.00005 -0.00012 -0.00094
Eu27 -0.00079 -0.00026 -0.00268
Eu28 -0.00074 0.00047 0.00166
Eu29 0.00057 -0.00068 0.00006
Eu30 -0.00090 0.00082 0.00012
Yb1 0.00128 -0.00052 -0.00054
Yb2 -0.00076 0.00020 0.00020
Yb3 0.00010 -0.00020 -0.00014
Yb4 -0.00023 0.00039 0.00120
Yb5 0.00062 0.00012 -0.00107
Yb6 -0.00660 0.00322 -0.00017
Yb7 0.00058 -0.00066 0.00106
Yb8 -0.00016 0.00046 -0.00080
Yb9 0.00060 -0.00050 -0.00055
Yb10 -0.00023 -0.00040 0.00018
Yb11 -0.00662 -0.00437 0.00421
Yb12 -0.00602 -0.00339 0.00443
Yb13 0.00053 -0.00038 0.00011
Yb14 0.00023 0.00072 0.00062
Yb15 0.00065 0.00020 -0.00002
Yb16 0.00141 0.00014 -0.00053
Sm1 -0.00081 0.00001 -0.00011
Sm2 -0.00072 -0.00001 0.00055
Sm3 -0.00096 0.00008 -0.00084
Sm4 0.00051 -0.00006 -0.00393
Sm5 0.00065 -0.00050 0.00059
Sm6 -0.00090 -0.00067 0.00118
Sm7 -0.01178 0.00700 -0.00122
Sm8 -0.00013 -0.00016 0.00103

Eu21 moved by 0.00420 0.01440 -0.00007; energy -541683.739084
Eu1 -0.00044 -0.00013 0.00106
Eu2 -0.00041 0.00053 -0.00029
Eu3 0.00102 -0.00002 -0.00063
Eu4 0.00009 0.00208 0.00047
Eu5 -0.00076 -0.00093 0.00029
Eu6 0.00009 0.00078 -0.00008
Eu7 0.00064 -0.00042 -0.00108
Eu8 0.00024 -0.00059 -0.00049
Eu9 -0.00021 -0.00007 -0.00073
Eu10 -0.00058 -0.00096 0.00052
Eu11 -0.00010 0.00019 0.00013
Eu12 0.00003 0.00072 -0.00055
Eu13 -0.00039 0.00056 -0.00021
Eu14 -0.00051 -0.00143 -0.00074
Eu15 0.00021 0.00023 -0.00049
Eu16 -0.00038 0.00104 0.00009
Eu17 -0.00036 0.00068 0.00084
Eu18 -0.00033 -0.00017 -0.00073
Eu19 0.00027 0.00136 -0.00048
Eu20 -0.00038 0.00015 -0.00038
Eu21 -0.01102 -0.03624 0.00079
Eu22 -0.00033 0.00029 -0.00083
Eu23 0.00242 0.00014 0.00133
Eu24 0.00163 0.01088 0.00269
Eu25 0.00073 -0.00080 -0.00026
Eu26 -0.00015 -0.00041 -0.00100
Eu27 0.00074 0.00006 0.00238
Eu28 -0.00080 0.00031 0.00163
Eu29 0.00071 -0.00031 -0.00051
Eu30 -0.00063 0.00067 -0.00014
Yb1 0.00140 -0.00058 0.00005
Yb2 -0.00063 0.00022 -0.00014
Yb3 -0.00003 0.00008 -0.00002
Yb4 -0.00009 0.00144 0.00123
Yb5 0.00026 0.00009 -0.00064
Yb6 -0.00148 0.00057 0.00007
Yb7 0.00024 -0.00045 0.00087
Yb8 -0.00015 0.00021 -0.00040
Yb9 0.00053 -0.00061 -0.00066
Yb10 -0.00008 0.00013 -0.00060
Yb11 0.00430 0.00183 -0.00577
Yb12 0.00529 0.00318 -0.00487
Yb13 0.00062 -0.00036 0.00077
Yb14 0.00029 0.00070 0.00101
Yb15 0.00055 0.00036 0.00020
Yb16 0.00054 -0.00034 -0.00016
Sm1 -0.00154 -0.00022 0.00057
Sm2 -0.00061 0.00068 0.00084
Sm3 0.00096 0.00060 -0.00047
Sm4 0.00176 -0.00022 0.00219
Sm5 0.00032 0.01351 0.00254
Sm6 -0.00066 -0.00032 0.00069
Sm7 -0.00327 0.00089 -0.00030
Sm8 0.00040 0.00039 0.00036

Eu21 moved by -0.00420 -0.01440 0.00007; energy -541683.739105
Eu1 0.00016 -0.00106 0.00046
Eu2 -0.00045 0.00179 -0.00038
Eu3 0.00066 -0.00070 -0.00006
Eu4 0.00092 0.00046 -0.00160
Eu5 -0.00036 -0.00153 0.00030
Eu6 -0.00024 -0.00007 0.00019
Eu7 0.00054 -0.00054 -0.00084
Eu8 0.00002 -0.00052 -0.00065
Eu9 0.00081 0.00165 -0.00138
Eu10 0.00007 0.00091 0.00058
Eu11 0.00019 0.00038 -0.00012
Eu12 0.00012 -0.00203 0.00092
Eu13 -0.00004 0.00003 -0.00053
Eu14 0.00041 -0.00145 -0.00068
Eu15 0.00027 0.00116 -0.00045
Eu16 -0.00035 0.00116 0.00024
Eu17 -0.00174 -0.00061 0.00103
Eu18 -0.00015 -0.00023 -0.00074
Eu19 -0.00016 -0.00058 -0.00028
Eu20 -0.00037 0.00025 -0.00019
Eu21 0.00815 0.03598 -0.00044
Eu22 -0.00044 -0.00025 -0.00073
Eu23 -0.00078 -0.00202 0.00035
Eu24 -0.00076 -0.01068 -0.00159
Eu25 0.00031 0.00089 -0.00022
Eu26 0.00015 0.00005 -0.00040
Eu27 -0.00122 0.00055 -0.00172
Eu28 -0.00077 0.00063 0.00134
Eu29 0.00008 -0.00065 0.00034
Eu30 -0.00074 0.00100 -0.00012
Yb1 0.00126 -0.00062 -0.00032
Yb2 -0.00063 0.00027 -0.00011
Yb3 0.00011 -0.00035 -0.00021
Yb4 -0.00060 -0.00025 0.00110
Yb5 0.00063 0.00001 -0.00087
Yb6 0.00178 -0.00151 0.00108
Yb7 0.00023 -0.00059 0.00068
Yb8 0.00004 0.00025 -0.00029
Yb9 0.00067 -0.00023 -0.00032
Yb10 0.00054 -0.00148 0.00109
Yb11 -0.00592 -0.00380 0.00362
Yb12 -0.00491 -0.00251 0.00365
Yb13 0.00040 -0.00026 0.00031
Yb14 0.00015 0.00066 0.00071
Yb15 0.00071 -0.00018 0.00004
Yb16 0.00135 0.00027 -0.00017
Sm1 -0.00077 -0.00023 -0.00023
Sm2 -0.00001 -0.00081 -0.00061
Sm3 -0.00078 0.00011 -0.00083
Sm4 0.00048 0.00075 -0.00241
Sm5 -0.00112 -0.01172 -0.00143
Sm6 -0.00077 -0.00103 0.00084
Sm7 0.00364 -0.00114 0.00106
Sm8 -0.00078 0.00037 0.00087

Eu21 moved by 0.00119 0.00358 0.01452; energy -541683.739111
Eu1 -0.00016 -0.00036 0.00079
Eu2 -0.00075 0.00100 -0.00074
Eu3 0.00093 -0.00023 -0.00041
Eu4 -0.00095 0.00259 0.00165
Eu5 -0.00071 -0.00107 0.00029
Eu6 0.00001 0.00016 0.00011
Eu7 0.00055 -0.00017 -0.00133
Eu8 0.00029 -0.00073 -0.00027
Eu9 0.00046 0.00064 -0.00078
Eu10 -0.00007 -0.00031 0.00088
Eu11 -0.00009 0.00045 0.00006
Eu12 0.00007 -0.00130 0.00094
Eu13 -0.00036 0.00051 -0.00029
Eu14 -0.00016 -0.00149 -0.00061
Eu15 -0.00001 0.00058 -0.00095
Eu16 -0.00003 0.00086 0.00009
Eu17 -0.00109 0.00014 0.00116
Eu18 0.00004 -0.00011 -0.00082
Eu19 0.00010 0.00080 -0.00039
Eu20 -0.00017 -0.00008 -0.00041
Eu21 -0.00315 -0.00892 -0.03306
Eu22 -0.00040 0.00006 -0.00112
Eu23 0.00153 -0.00040 0.00175
Eu24 0.00109 0.00577 0.00091
Eu25 0.00049 -0.00032 -0.00015
Eu26 0.00020 -0.00040 -0.00048
Eu27 0.00333 0.00122 0.01090
Eu28 -0.00097 0.00063 0.00127
Eu29 0.00024 -0.00055 -0.00005
Eu30 -0.00099 0.00054 0.00011
Yb1 0.00185 -0.00050 0.00001
Yb2 -0.00093 0.00012 0.00001
Yb3 -0.00036 0.00013 0.00000
Yb4 -0.00023 0.00093 0.00106
Yb5 0.00066 0.00008 -0.00162
Yb6 0.00084 -0.00111 0.00078
Yb7 -0.00008 -0.00042 0.00051
Yb8 0.00016 0.00015 -0.00034
Yb9 0.00090 -0.00086 -0.00004
Yb10 0.00007 -0.00134 0.00086
Yb11 -0.00477 -0.00347 0.00220
Yb12 -0.00350 -0.00177 0.00250
Yb13 0.00086 -0.00022 0.00090
Yb14 0.00013 0.00073 0.00037
Yb15 0.00066 0.00034 0.00008
Yb16 0.00092 -0.00021 -0.00012
Sm1 -0.00108 -0.00003 0.00025
Sm2 -0.00102 0.00068 0.00127
Sm3 0.00101 0.00055 -0.00031
Sm4 0.00447 0.00109 0.01026
Sm5 -0.00004 0.00681 0.00129
Sm6 -0.00084 -0.00044 0.00082
Sm7 0.00139 -0.00112 -0.00019
Sm8 -0.00038 0.00033 0.00034

Eu21 moved by -0.00119 -0.00358 -0.01452; energy -541683.739123
Eu1 -0.00013 -0.00082 0.00075
Eu2 -0.00010 0.00133 0.00007
Eu3 0.00075 -0.00048 -0.00028
Eu4 0.00203 -0.00014 -0.00285
Eu5 -0.00041 -0.00139 0.00029
Eu6 -0.00015 0.00054 0.00000
Eu7 0.00064 -0.00078 -0.00058
Eu8 -0.00003 -0.00038 -0.00086
Eu9 0.00016 0.00096 -0.00132
Eu10 -0.00045 0.00025 0.00023
Eu11 0.00019 0.00012 -0.00006
Eu12 0.00005 0.00001 -0.00061
Eu13 -0.00007 0.00007 -0.00045
Eu14 0.00007 -0.00138 -0.00081
Eu15 0.00049 0.00080 0.00001
Eu16 -0.00070 0.00134 0.00024
Eu17 -0.00101 -0.00008 0.00071
Eu18 -0.00052 -0.00029 -0.00065
Eu19 0.00001 -0.00002 -0.00035
Eu20 -0.00058 0.00049 -0.00016
Eu21 0.00021 0.00873 0.03346
Eu22 -0.00036 -0.00002 -0.00043
Eu23 0.00005 -0.00149 -0.00010
Eu24 -0.00019 -0.00535 0.00027
Eu25 0.00053 0.00039 -0.00034
Eu26 -0.00019 0.00006 -0.00094
Eu27 -0.00370 -0.00059 -0.00995
Eu28 -0.00061 0.00031 0.00169
Eu29 0.00054 -0.00042 -0.00011
Eu30 -0.00037 0.00113 -0.00037
Yb1 0.00081 -0.00070 -0.00028
Yb2 -0.00033 0.00037 -0.00026
Yb3 0.00043 -0.00040 -0.00025
Yb4 -0.00046 0.00026 0.00127
Yb5 0.00024 0.00002 0.00009
Yb6 -0.00055 0.00016 0.00038
Yb7 0.00054 -0.00061 0.00103
Yb8 -0.00026 0.00030 -0.00036
Yb9 0.00030 0.00001 -0.00093
Yb10 0.00042 -0.00003 -0.00032
Yb11 0.00312 0.00153 -0.00430
Yb12 0.00391 0.00243 -0.00379
Yb13 0.00016 -0.00040 0.00018
Yb14 0.00030 0.00062 0.00137
Yb15 0.00060 -0.00016 0.00016
Yb16 0.00097 0.00013 -0.00021
Sm1 -0.00124 -0.00042 0.00008
Sm2 0.00036 -0.00074 -0.00100
Sm3 -0.00080 0.00016 -0.00094
Sm4 -0.00236 -0.00056 -0.01078
Sm5 -0.00077 -0.00530 -0.00026
Sm6 -0.00058 -0.00091 0.00072
Sm7 -0.00099 0.00087 0.00094
Sm8 0.00000 0.00043 0.00090

Eu22 moved by 0.01500 0.00000 0.00004; energy -541683.739101
Eu1 -0.00068 -0.00068 0.00046
Eu2 -0.00095 0.00141 -0.00025
Eu3 0.00077 -0.00003 -0.00045
Eu4 0.00061 0.00195 -0.00087
Eu5 -0.00071 -0.00182 0.00067
Eu6 0.00029 0.00091 -0.00004
Eu7 0.00062 -0.00048 -0.00088
Eu8 0.00046 -0.00015 0.00209
Eu9 0.00046 0.00055 -0.00118
Eu10 -0.00009 -0.00018 0.00044
Eu11 0.00047 0.00024 0.00030
Eu12 -0.00013 -0.00055 -0.00032
Eu13 -0.00057 0.00026 -0.00029
Eu14 -0.00011 -0.00153 -0.00061
Eu15 0.00039 0.00083 -0.00073
Eu16 -0.00019 0.00127 0.00049
Eu17 0.00000 -0.00027 -0.00005
Eu18 0.00751 -0.00389 0.00031
Eu19 -0.00006 0.00057 -0.00050
Eu20 -0.00088 0.00158 0.00005
Eu21 -0.00170 0.00002 0.00012
Eu22 -0.03634 0.00069 0.00015
Eu23 0.00095 -0.00105 0.00061
Eu24 0.00072 0.00008 0.00085
Eu25 0.00035 -0.00012 -0.00009
Eu26 0.00007 -0.00045 -0.00028
Eu27 -0.00004 0.00021 0.00032
Eu28 -0.00075 0.00002 0.00178
Eu29 0.00031 -0.00079 0.00017
Eu30 -0.00081 0.00076 -0.00015
Yb1 0.00109 0.00120 0.00010
Yb2 -0.00058 -0.00008 -0.00060
Yb3 0.00048 -0.00043 -0.00029
Yb4 -0.00007 0.00068 0.00134
Yb5 0.00041 0.00003 -0.00070
Yb6 -0.00001 -0.00062 0.00077
Yb7 0.00026 -0.00053 0.00078
Yb8 0.00009 0.00017 -0.00033
Yb9 0.00608 0.00281 -0.00567
Yb10 0.00153 -0.00030 0.00069
Yb11 -0.00084 -0.00090 -0.00069
Yb12 0.00015 0.00024 -0.00048
Yb13 0.00058 -0.00012 0.00082
Yb14 -0.00004 0.00050 0.00103
Yb15 0.00057 0.00015 0.00044
Yb16 0.00729 0.00376 -0.00558
Sm1 -0.00120 -0.00019 -0.00011
Sm2 0.00000 0.00024 -0.00041
Sm3 0.00042 -0.00063 -0.00012
Sm4 0.01364 -0.00668 0.00161
Sm5 -0.00036 0.00099 0.00098
Sm6 -0.00018 -0.00067 0.00028
Sm7 0.00056 0.00009 0.00368
Sm8 0.00013 0.00091 0.00024

Eu22 moved by -0.01500 0.00000 -0.00004; energy -541683.739110
Eu1 0.00043 -0.00049 0.00108
Eu2 0.00009 0.00091 -0.00044
Eu3 0.00093 -0.00067 -0.00025
Eu4 0.00042 0.00053 -0.00029
Eu5 -0.00041 -0.00061 -0.00010
Eu6 -0.00046 -0.00020 0.00013
Eu7 0.00056 -0.00044 -0.00103
Eu8 -0.00019 -0.00095 -0.00320
Eu9 0.00017 0.00106 -0.00090
Eu10 -0.00041 0.00012 0.00068
Eu11 -0.00037 0.00030 -0.00026
Eu12 0.00025 -0.00078 0.00067
Eu13 0.00015 0.00030 -0.00046
Eu14 0.00003 -0.00133 -0.00081
Eu15 0.00011 0.00057 -0.00020
Eu16 -0.00054 0.00095 -0.00017
Eu17 -0.00205 0.00033 0.00190
Eu18 -0.00811 0.00357 -0.00180
Eu19 0.00017 0.00023 -0.00025
Eu20 0.00007 -0.00123 -0.00065
Eu21 -0.00128 -0.00022 0.00019
Eu22 0.03542 -0.00059 -0.00168
Eu23 0.00066 -0.00080 0.00105
Eu24 0.00017 0.00034 0.00029
Eu25 0.00067 0.00017 -0.00038
Eu26 -0.00006 0.00013 -0.00112
Eu27 -0.00041 0.00040 0.00040
Eu28 -0.00082 0.00091 0.00119
Eu29 0.00046 -0.00017 -0.00033
Eu30 -0.00055 0.00092 -0.00012
Yb1 0.00160 -0.00235 -0.00034
Yb2 -0.00075 0.00054 0.00031
Yb3 -0.00039 0.00016 0.00005
Yb4 -0.00063 0.00051 0.00097
Yb5 0.00048 0.00007 -0.00081
Yb6 0.00033 -0.00034 0.00038
Yb7 0.00021 -0.00052 0.00078
Yb8 -0.00019 0.00028 -0.00036
Yb9 -0.00481 -0.00360 0.00458
Yb10 -0.00092 -0.00105 -0.00010
Yb11 -0.00085 -0.00108 -0.00141
Yb12 0.00026 0.00043 -0.00078
Yb13 0.00044 -0.00051 0.00025
Yb14 0.00046 0.00085 0.00071
Yb15 0.00068 0.00003 -0.00020
Yb16 -0.00548 -0.00389 0.00537
Sm1 -0.00111 -0.00025 0.00042
Sm2 -0.00061 -0.00037 0.00064
Sm3 -0.00022 0.00141 -0.00120
Sm4 -0.01118 0.00706 -0.00182
Sm5 -0.00047 0.00051 0.00006
Sm6 -0.00123 -0.00069 0.00124
Sm7 -0.00027 -0.00032 -0.00294
Sm8 -0.00052 -0.00015 0.00097

Eu22 moved by 0.00420 0.01440 -0.00007; energy -541683.739082
Eu1 -0.00018 -0.00125 0.00057
Eu2 -0.00004 0.00030 -0.00035
Eu3 0.00118 0.00046 -0.00044
Eu4 0.00120 0.00172 -0.00070
Eu5 -0.00123 -0.00218 0.00078
Eu6 0.00020 0.00073 -0.00002
Eu7 0.00076 -0.00017 -0.00099
Eu8 0.00069 -0.00071 0.00132
Eu9 -0.00015 0.00074 -0.00111
Eu10 -0.00039 0.00003 0.00032
Eu11 0.00074 0.00059 0.00040
Eu12 0.00014 -0.00062 0.00042
Eu13 -0.00003 0.00018 -0.00025
Eu14 -0.00034 -0.00203 -0.00062
Eu15 0.00017 0.00041 -0.00051
Eu16 -0.00022 0.00116 0.00049
Eu17 -0.00143 0.00123 0.00161
Eu18 -0.00207 0.00048 -0.00103
Eu19 0.00044 0.00143 -0.00025
Eu20 0.00085 0.01074 0.00188
Eu21 -0.00150 0.00019 0.00012
Eu22 -0.00981 -0.03728 -0.00037
Eu23 0.00079 -0.00109 0.00080
Eu24 0.00016 0.00039 0.00032
Eu25 0.00059 0.00026 0.00002
Eu26 -0.00022 -0.00006 -0.00072
Eu27 -0.00005 0.00034 0.00034
Eu28 -0.00123 -0.00061 0.00132
Eu29 0.00021 -0.00043 -0.00005
Eu30 -0.00102 0.00017 -0.00042
Yb1 0.00298 0.01330 0.00307
Yb2 -0.00143 0.00052 -0.00050
Yb3 -0.00011 -0.00001 -0.00004
Yb4 -0.00023 0.00080 0.00102
Yb5 0.00034 0.00039 -0.00051
Yb6 -0.00022 -0.00067 0.00077
Yb7 0.00011 -0.00056 0.00086
Yb8 -0.00014 0.00008 -0.00057
Yb9 0.00561 0.00225 -0.00475
Yb10 0.00091 -0.00028 0.00046
Yb11 -0.00105 -0.00118 -0.00108
Yb12 0.00011 0.00009 -0.00077
Yb13 0.00058 -0.00036 0.00066
Yb14 0.00025 0.00065 0.00095
Yb15 0.00072 0.00009 0.00026
Yb16 0.00623 0.00329 -0.00432
Sm1 -0.00088 0.00007 -0.00004
Sm2 -0.00024 0.00036 0.00026
Sm3 0.00026 0.00291 -0.00262
Sm4 -0.00222 0.00133 -0.00065
Sm5 -0.00020 0.00069 0.00066
Sm6 -0.00058 0.00053 0.00092
Sm7 0.00092 -0.00038 0.00284
Sm8 0.00003 0.00096 0.00016

Eu22 moved by -0.00420 -0.01440 0.00007; energy -541683.739088
Eu1 -0.00011 0.00005 0.00097
Eu2 -0.00083 0.00203 -0.00032
Eu3 0.00050 -0.00115 -0.00026
Eu4 -0.00016 0.00078 -0.00047
Eu5 0.00010 -0.00025 -0.00020
Eu6 -0.00035 -0.00002 0.00013
Eu7 0.00042 -0.00078 -0.00092
Eu8 -0.00041 -0.00040 -0.00240
Eu9 0.00076 0.00087 -0.00100
Eu10 -0.00012 -0.00009 0.00078
Eu11 -0.00064 -0.00002 -0.00041
Eu12 -0.00001 -0.00069 -0.00006
Eu13 -0.00039 0.00040 -0.00049
Eu14 0.00025 -0.00084 -0.00081
Eu15 0.00032 0.00098 -0.00043
Eu16 -0.00052 0.00105 -0.00016
Eu17 -0.00067 -0.00120 0.00024
Eu18 0.00162 -0.00089 -0.00042
Eu19 -0.00032 -0.00065 -0.00049
Eu20 -0.00157 -0.01013 -0.00241
Eu21 -0.00147 -0.00038 0.00019
Eu22 0.00906 0.03746 -0.00118
Eu23 0.00081 -0.00078 0.00086
Eu24 0.00074 0.00004 0.00084
Eu25 0.00044 -0.00019 -0.00050
Eu26 0.00023 -0.00030 -0.00069
Eu27 -0.00041 0.00027 0.00037
Eu28 -0.00035 0.00154 0.00165
Eu29 0.00058 -0.00053 -0.00013
Eu30 -0.00034 0.00151 0.00016
Yb1 -0.00035 -0.01485 -0.00345
Yb2 0.00014 -0.00004 0.00023
Yb3 0.00019 -0.00026 -0.00019
Yb4 -0.00046 0.00039 0.00130
Yb5 0.00055 -0.00029 -0.00100
Yb6 0.00055 -0.00028 0.00038
Yb7 0.00036 -0.00049 0.00070
Yb8 0.00003 0.00038 -0.00012
Yb9 -0.00436 -0.00308 0.00372
Yb10 -0.00037 -0.00110 0.00010
Yb11 -0.00064 -0.00079 -0.00101
Yb12 0.00031 0.00058 -0.00050
Yb13 0.00044 -0.00026 0.00041
Yb14 0.00019 0.00071 0.00077
Yb15 0.00053 0.00009 -0.00002
Yb16 -0.00440 -0.00338 0.00405
Sm1 -0.00144 -0.00051 0.00036
Sm2 -0.00037 -0.00048 -0.00003
Sm3 0.00000 -0.00223 0.00140
Sm4 0.00441 -0.00076 0.00039
Sm5 -0.00063 0.00082 0.00038
Sm6 -0.00084 -0.00186 0.00062
Sm7 -0.00063 0.00017 -0.00211
Sm8 -0.00041 -0.00020 0.00107

Eu22 moved by 0.00119 0.00358 0.01452; energy -541683.739108
Eu1 -0.00029 -0.00089 0.00100
Eu2 -0.00026 0.00093 -0.00040
Eu3 0.00090 -0.00015 -0.00061
Eu4 0.00058 0.00140 -0.00031
Eu5 -0.00057 -0.00142 0.00034
Eu6 -0.00007 0.00038 0.00005
Eu7 0.00058 -0.00016 -0.00061
Eu8 0.00285 0.00070 0.00907
Eu9 -0.00001 0.00087 -0.00109
Eu10 -0.00020 -0.00011 0.00049
Eu11 -0.00022 0.00030 0.00047
Eu12 -0.00016 -0.00043 0.00016
Eu13 -0.00025 0.00011 -0.00046
Eu14 -0.00054 -0.00166 -0.00127
Eu15 -0.00006 0.00066 -0.00027
Eu16 -0.00023 0.00141 -0.00039
Eu17 -0.00215 0.00141 0.00258
Eu18 0.00065 -0.00084 -0.00079
Eu19 0.00023 0.00055 -0.00040
Eu20 0.00025 0.00484 0.00007
Eu21 -0.00150 -0.00007 -0.00020
Eu22 -0.00210 -0.00927 -0.03361
Eu23 0.00040 -0.00097 0.00098
Eu24 0.00073 0.00006 0.00060
Eu25 0.00061 0.00020 -0.00020
Eu26 0.00014 -0.00006 -0.00075
Eu27 -0.00016 0.00024 0.00056
Eu28 -0.00071 0.00007 0.00158
Eu29 0.00046 -0.00041 -0.00017
Eu30 -0.00092 0.00089 -0.00058
Yb1 0.00196 0.00631 0.00110
Yb2 -0.00079 0.00047 0.00048
Yb3 -0.00015 0.00003 -0.00020
Yb4 -0.00024 0.00056 0.00128
Yb5 0.00052 0.00041 -0.00069
Yb6 0.00017 -0.00045 0.00053
Yb7 0.00014 -0.00052 0.00082
Yb8 0.00012 -0.00009 -0.00025
Yb9 -0.00336 -0.00265 0.00292
Yb10 0.00083 -0.00032 0.00075
Yb11 -0.00060 -0.00106 -0.00117
Yb12 0.00028 -0.00015 -0.00026
Yb13 0.00081 -0.00026 0.00064
Yb14 0.00054 0.00055 0.00088
Yb15 0.00081 0.00018 -0.00043
Yb16 -0.00246 -0.00199 0.00294
Sm1 -0.00116 -0.00040 0.00004
Sm2 -0.00038 0.00006 0.00030
Sm3 -0.00004 -0.00086 0.00065
Sm4 0.00214 -0.00043 -0.00067
Sm5 0.00016 0.00072 0.00069
Sm6 -0.00115 -0.00021 0.00178
Sm7 0.00386 0.00096 0.01129
Sm8 -0.00002 0.00050 0.00072

Eu22 moved by -0.00119 -0.00358 -0.01452; energy -541683.739127
Eu1 0.00001 -0.00030 0.00053
Eu2 -0.00061 0.00137 -0.00029
Eu3 0.00079 -0.00056 -0.00008
Eu4 0.00045 0.00109 -0.00085
Eu5 -0.00056 -0.00103 0.00025
Eu6 -0.00007 0.00034 0.00005
Eu7 0.00060 -0.00079 -0.00131
Eu8 -0.00268 -0.00184 -0.01042
Eu9 0.00063 0.00074 -0.00103
Eu10 -0.00031 0.00006 0.00061
Eu11 0.00032 0.00026 -0.00045
Eu12 0.00028 -0.00087 0.00020
Eu13 -0.00017 0.00048 -0.00027
Eu14 0.00044 -0.00121 -0.00016
Eu15 0.00056 0.00074 -0.00066
Eu16 -0.00049 0.00081 0.00070
Eu17 0.00001 -0.00131 -0.00069
Eu18 -0.00107 0.00042 -0.00067
Eu19 -0.00011 0.00023 -0.00034
Eu20 -0.00102 -0.00447 -0.00066
Eu21 -0.00148 -0.00011 0.00049
Eu22 0.00133 0.00937 0.03221
Eu23 0.00122 -0.00090 0.00068
Eu24 0.00017 0.00037 0.00055
Eu25 0.00043 -0.00013 -0.00028
Eu26 -0.00013 -0.00029 -0.00065
Eu27 -0.00029 0.00037 0.00016
Eu28 -0.00086 0.00087 0.00139
Eu29 0.00034 -0.00056 0.00000
Eu30 -0.00043 0.00079 0.00033
Yb1 0.00069 -0.00757 -0.00134
Yb2 -0.00048 0.00002 -0.00074
Yb3 0.00023 -0.00031 -0.00005
Yb4 -0.00045 0.00063 0.00105
Yb5 0.00037 -0.00031 -0.00082
Yb6 0.00015 -0.00052 0.00063
Yb7 0.00032 -0.00053 0.00074
Yb8 -0.00023 0.00055 -0.00045
Yb9 0.00460 0.00184 -0.00391
Yb10 -0.00032 -0.00109 -0.00022
Yb11 -0.00109 -0.00091 -0.00093
Yb12 0.00015 0.00081 -0.00101
Yb13 0.00021 -0.00035 0.00043
Yb14 -0.00011 0.00081 0.00084
Yb15 0.00045 0.00000 0.00068
Yb16 0.00434 0.00191 -0.00327
Sm1 -0.00115 -0.00005 0.00027
Sm2 -0.00024 -0.00019 -0.00007
Sm3 0.00027 0.00157 -0.00195
Sm4 0.00002 0.00100 0.00044
Sm5 -0.00099 0.00078 0.00035
Sm6 -0.00023 -0.00117 -0.00027
Sm7 -0.00343 -0.00114 -0.01028
Sm8 -0.00035 0.00025 0.00051

Eu23 moved by 0.01500 0.00000 0.00004; energy -541683.739173
Eu1 -0.00026 -0.00012 0.00053
Eu2 -0.00035 0.00115 -0.00045
Eu3 0.00074 -0.00050 -0.00015
Eu4 0.00042 0.00109 -0.00098
Eu5 -0.00061 -0.00119 0.00026
Eu6 -0.00020 0.00030 0.00014
Eu7 0.00180 -0.00023 -0.00046
Eu8 -0.00002 -0.00019 -0.00019
Eu9 0.00037 0.00054 -0.00115
Eu10 -0.00095 0.00008 0.00033
Eu11 0.00001 0.00011 -0.00010
Eu12 -0.00015 -0.00112 0.00077
Eu13 -0.00024 -0.00004 -0.00054
Eu14 0.00004 -0.00090 -0.00099
Eu15 0.00096 0.00047 -0.00090
Eu16 0.00885 -0.00420 0.00186
Eu17 0.00371 0.00326 -0.00320
Eu18 -0.00034 -0.00030 -0.00077
Eu19 0.00018 -0.00011 0.00012
Eu20 -0.00021 0.00010 -0.00022
Eu21 0.00027 0.00103 0.00048
Eu22 -0.00024 -0.00004 -0.00120
Eu23 -0.03259 -0.00166 0.00087
Eu24 0.00031 0.00049 0.00066
Eu25 0.00053 0.00001 -0.00010
Eu26 0.00010 0.00004 -0.00077
Eu27 0.00516 0.00389 -0.00496
Eu28 -0.00071 0.00039 0.00138
Eu29 0.00026 -0.00059 0.00000
Eu30 -0.00113 0.00107 -0.00096
Yb1 0.00133 -0.00055 -0.00009
Yb2 -0.00062 0.00028 -0.00011
Yb3 -0.00006 -0.00018 -0.00004
Yb4 -0.00028 0.00170 0.00147
Yb5 0.00046 -0.00013 -0.00060
Yb6 -0.00012 0.00028 0.00065
Yb7 0.00084 -0.00100 0.00125
Yb8 -0.00005 0.00024 -0.00027
Yb9 0.00062 -0.00038 -0.00060
Yb10 -0.00021 -0.00042 -0.00008
Yb11 0.00048 -0.00054 0.00243
Yb12 -0.00003 0.00070 -0.00083
Yb13 0.00154 -0.00001 0.00344
Yb14 0.00021 0.00075 0.00073
Yb15 0.00118 -0.00009 -0.00010
Yb16 0.00189 -0.00036 -0.00081
Sm1 -0.00101 -0.00039 0.00021
Sm2 -0.00067 0.00004 0.00055
Sm3 0.00060 -0.00006 -0.00105
Sm4 0.00118 0.00037 0.00048
Sm5 0.00770 -0.00357 0.00182
Sm6 -0.00049 -0.00064 0.00038
Sm7 -0.00007 0.00001 0.00089
Sm8 -0.00020 0.00113 0.00086

Eu23 moved by -0.01500 0.00000 -0.00004; energy -541683.739077
Eu1 -0.00002 -0.00107 0.00101
Eu2 -0.00051 0.00116 -0.00023
Eu3 0.00093 -0.00021 -0.00056
Eu4 0.00061 0.00141 -0.00019
Eu5 -0.00053 -0.00127 0.00033
Eu6 0.00007 0.00039 -0.00004
Eu7 -0.00055 -0.00068 -0.00143
Eu8 0.00027 -0.00092 -0.00093
Eu9 0.00027 0.00102 -0.00093
Eu10 0.00044 -0.00015 0.00078
Eu11 0.00009 0.00047 0.00010
Eu12 0.00029 -0.00017 -0.00041
Eu13 -0.00020 0.00063 -0.00019
Eu14 -0.00012 -0.00197 -0.00045
Eu15 -0.00046 0.00092 -0.00001
Eu16 -0.00938 0.00627 -0.00148
Eu17 -0.00576 -0.00317 0.00499
Eu18 -0.00015 -0.00010 -0.00070
Eu19 -0.00007 0.00090 -0.00087
Eu20 -0.00054 0.00031 -0.00036
Eu21 -0.00330 -0.00128 -0.00020
Eu22 -0.00053 0.00008 -0.00036
Eu23 0.03410 -0.00011 0.00078
Eu24 0.00060 -0.00004 0.00049
Eu25 0.00050 0.00005 -0.00040
Eu26 -0.00009 -0.00038 -0.00065
Eu27 -0.00562 -0.00331 0.00573
Eu28 -0.00088 0.00056 0.00159
Eu29 0.00054 -0.00037 -0.00018
Eu30 -0.00024 0.00060 0.00069
Yb1 0.00132 -0.00065 -0.00018
Yb2 -0.00064 0.00022 -0.00013
Yb3 0.00015 -0.00009 -0.00019
Yb4 -0.00043 -0.00056 0.00084
Yb5 0.00042 0.00023 -0.00091
Yb6 0.00045 -0.00120 0.00051
Yb7 -0.00036 -0.00002 0.00029
Yb8 -0.00006 0.00022 -0.00043
Yb9 0.00058 -0.00047 -0.00037
Yb10 0.00071 -0.00098 0.00064
Yb11 -0.00214 -0.00143 -0.00452
Yb12 0.00044 -0.00002 -0.00044
Yb13 -0.00054 -0.00062 -0.00236
Yb14 0.00023 0.00061 0.00098
Yb15 0.00006 0.00026 0.00034
Yb16 0.00001 0.00028 0.00045
Sm1 -0.00131 -0.00005 0.00011
Sm2 0.00005 -0.00017 -0.00033
Sm3 -0.00038 0.00078 -0.00022
Sm4 0.00103 0.00018 -0.00073
Sm5 -0.00871 0.00517 -0.00080
Sm6 -0.00093 -0.00071 0.00117
Sm7 0.00041 -0.00020 -0.00014
Sm8 -0.00017 -0.00036 0.00038

Eu23 moved by 0.00420 0.01440 -0.00007; energy -541683.739078
Eu1 0.00006 -0.00010 0.00042
Eu2 -0.00059 0.00097 -0.00033
Eu3 0.00066 -0.00040 -0.00029
Eu4 0.00020 0.00042 -0.00111
Eu5 -0.00058 -0.00090 0.00036
Eu6 -0.00009 0.00017 -0.00015
Eu7 0.00067 0.00049 -0.00068
Eu8 0.00026 -0.00061 -0.00018
Eu9 0.00020 0.00284 -0.00222
Eu10 -0.00009 -0.00082 0.00038
Eu11 -0.00001 0.00035 -0.00013
Eu12 -0.00059 -0.00190 0.00071
Eu13 -0.00031 -0.00034 -0.00087
Eu14 0.00057 -0.00102 -0.00113
Eu15 0.00038 0.00158 -0.00023
Eu16 -0.00283 0.00120 -0.00015
Eu17 0.00355 0.00247 -0.00229
Eu18 -0.00040 -0.00044 -0.00052
Eu19 0.00003 0.00049 -0.00049
Eu20 -0.00038 0.00031 -0.00021
Eu21 -0.00029 0.00109 0.00050
Eu22 -0.00045 -0.00012 -0.00088
Eu23 -0.00926 -0.03617 0.00187
Eu24 0.00051 0.00090 0.00041
Eu25 0.00019 -0.00092 -0.00023
Eu26 0.00012 0.00001 -0.00080
Eu27 0.00403 0.00299 -0.00407
Eu28 -0.00074 0.00039 0.00159
Eu29 0.00047 -0.00034 0.00015
Eu30 -0.00040 0.00098 -0.00022
Yb1 0.00132 -0.00044 -0.00012
Yb2 -0.00058 0.00030 -0.00012
Yb3 0.00010 -0.00019 -0.00008
Yb4 0.00071 0.01294 0.00372
Yb5 0.00035 -0.00007 -0.00065
Yb6 0.00102 0.01069 0.00261
Yb7 0.00035 0.00017 0.00059
Yb8 0.00021 0.00067 -0.00038
Yb9 0.00060 -0.00043 -0.00049
Yb10 0.00030 -0.00074 0.00018
Yb11 -0.00020 -0.00029 0.00089
Yb12 0.00061 0.00054 -0.00077
Yb13 0.00119 0.00055 0.00242
Yb14 0.00016 0.00052 0.00073
Yb15 0.00053 0.00026 0.00017
Yb16 0.00120 0.00077 -0.00007
Sm1 -0.00129 -0.00015 -0.00008
Sm2 -0.00016 -0.00012 0.00032
Sm3 -0.00002 0.00053 -0.00072
Sm4 0.00127 0.00020 0.00045
Sm5 -0.00211 0.00184 0.00018
Sm6 -0.00061 -0.00070 0.00092
Sm7 0.00021 -0.00024 0.00041
Sm8 -0.00006 -0.00016 0.00057

Eu23 moved by -0.00420 -0.01440 0.00007; energy -541683.739123
Eu1 -0.00035 -0.00109 0.00112
Eu2 -0.00027 0.00134 -0.00035
Eu3 0.00102 -0.00031 -0.00040
Eu4 0.00084 0.00209 -0.00005
Eu5 -0.00056 -0.00156 0.00024
Eu6 -0.00005 0.00054 0.00026
Eu7 0.00055 -0.00144 -0.00120
Eu8 -0.00001 -0.00050 -0.00095
Eu9 0.00039 -0.00123 0.00006
Eu10 -0.00045 0.00074 0.00071
Eu11 0.00010 0.00022 0.00013
Eu12 0.00074 0.00063 -0.00034
Eu13 -0.00011 0.00091 0.00013
Eu14 -0.00067 -0.00185 -0.00029
Eu15 0.00012 -0.00021 -0.00070
Eu16 0.00209 0.00102 0.00048
Eu17 -0.00562 -0.00240 0.00411
Eu18 -0.00009 0.00004 -0.00095
Eu19 0.00008 0.00029 -0.00026
Eu20 -0.00037 0.00010 -0.00035
Eu21 -0.00272 -0.00129 -0.00022
Eu22 -0.00030 0.00016 -0.00067
Eu23 0.01090 0.03432 -0.00023
Eu24 0.00038 -0.00045 0.00073
Eu25 0.00085 0.00098 -0.00026
Eu26 -0.00012 -0.00036 -0.00061
Eu27 -0.00453 -0.00240 0.00483
Eu28 -0.00084 0.00056 0.00137
Eu29 0.00031 -0.00061 -0.00032
Eu30 -0.00095 0.00069 -0.00004
Yb1 0.00135 -0.00076 -0.00015
Yb2 -0.00068 0.00020 -0.00013
Yb3 -0.00002 -0.00008 -0.00015
Yb4 -0.00138 -0.01142 -0.00132
Yb5 0.00054 0.00017 -0.00085
Yb6 -0.00070 -0.01194 -0.00154
Yb7 0.00014 -0.00125 0.00100
Yb8 -0.00031 -0.00020 -0.00031
Yb9 0.00061 -0.00042 -0.00048
Yb10 0.00018 -0.00065 0.00036
Yb11 -0.00146 -0.00167 -0.00296
Yb12 -0.00019 0.00013 -0.00050
Yb13 -0.00018 -0.00117 -0.00137
Yb14 0.00028 0.00085 0.00099
Yb15 0.00073 -0.00008 0.00006
Yb16 0.00069 -0.00084 -0.00027
Sm1 -0.00103 -0.00030 0.00042
Sm2 -0.00045 0.00000 -0.00009
Sm3 0.00026 0.00017 -0.00057
Sm4 0.00094 0.00034 -0.00069
Sm5 0.00132 -0.00034 0.00088
Sm6 -0.00082 -0.00064 0.00062
Sm7 0.00012 0.00004 0.00033
Sm8 -0.00032 0.00094 0.00067

Eu23 moved by 0.00119 0.00358 0.01452; energy -541683.739089
Eu1 -0.00030 -0.00065 0.00073
Eu2 -0.00050 0.00119 -0.00043
Eu3 0.00085 -0.00047 -0.00005
Eu4 0.00023 0.00060 -0.00153
Eu5 -0.00052 -0.00126 0.00035
Eu6 0.00009 0.00011 0.00045
Eu7 0.00054 -0.00006 -0.00030
Eu8 0.00046 -0.00048 -0.00030
Eu9 0.00041 0.00009 0.00033
Eu10 -0.00039 -0.00052 0.00070
Eu11 -0.00009 0.00016 0.00025
Eu12 0.00018 -0.00088 0.00006
Eu13 -0.00026 -0.00035 -0.00122
Eu14 -0.00021 -0.00146 -0.00046
Eu15 -0.00035 0.00127 0.00034
Eu16 0.00012 0.00045 -0.00041
Eu17 -0.00414 -0.00151 0.00365
Eu18 0.00000 -0.00024 -0.00193
Eu19 0.00024 0.00020 -0.00046
Eu20 -0.00040 0.00038 -0.00039
Eu21 -0.00074 0.00059 0.00106
Eu22 -0.00061 0.00001 -0.00065
Eu23 -0.00189 -0.00884 -0.03088
Eu24 0.00061 0.00040 0.00030
Eu25 0.00064 0.00001 -0.00025
Eu26 -0.00004 -0.00024 -0.00078
Eu27 -0.00377 -0.00241 0.00337
Eu28 -0.00088 0.00042 0.00149
Eu29 0.00061 -0.00016 -0.00004
Eu30 -0.00103 0.00093 -0.00063
Yb1 0.00129 -0.00053 -0.00001
Yb2 -0.00075 0.00028 0.00002
Yb3 0.00025 -0.00018 -0.00054
Yb4 0.00030 0.00619 0.00247
Yb5 0.00042 0.00025 -0.00084
Yb6 0.00035 0.00449 0.00200
Yb7 0.00026 -0.00051 0.00171
Yb8 -0.00007 0.00036 -0.00045
Yb9 0.00048 -0.00036 -0.00042
Yb10 -0.00033 -0.00056 0.00003
Yb11 0.00249 0.00055 0.00979
Yb12 0.00012 0.00036 -0.00064
Yb13 0.00332 0.00100 0.01041
Yb14 0.00009 0.00082 0.00083
Yb15 0.00072 0.00021 0.00005
Yb16 0.00099 0.00024 0.00083
Sm1 -0.00084 -0.00044 0.00031
Sm2 0.00002 -0.00007 0.00034
Sm3 0.00000 0.00061 -0.00062
Sm4 0.00168 0.00031 0.00019
Sm5 0.00069 0.00036 0.00044
Sm6 -0.00089 -0.00075 0.00084
Sm7 0.00052 -0.00030 0.00024
Sm8 0.00000 0.00038 0.00057

Eu23 moved by -0.00119 -0.00358 -0.01452; energy -541683.739170
Eu1 0.00003 -0.00053 0.00081
Eu2 -0.00037 0.00112 -0.00025
Eu3 0.00083 -0.00024 -0.00064
Eu4 0.00080 0.00191 0.00038
Eu5 -0.00061 -0.00120 0.00024
Eu6 -0.00023 0.00059 -0.00035
Eu7 0.00064 -0.00088 -0.00161
Eu8 -0.00020 -0.00062 -0.00082
Eu9 0.00023 0.00151 -0.00242
Eu10 -0.00013 0.00046 0.00040
Eu11 0.00018 0.00041 -0.00025
Eu12 -0.00005 -0.00042 0.00029
Eu13 -0.00017 0.00092 0.00047
Eu14 0.00013 -0.00141 -0.00097
Eu15 0.00081 0.00016 -0.00122
Eu16 -0.00086 0.00176 0.00075
Eu17 0.00204 0.00159 -0.00179
Eu18 -0.00049 -0.00016 0.00047
Eu19 -0.00013 0.00059 -0.00028
Eu20 -0.00034 0.00003 -0.00018
Eu21 -0.00221 -0.00078 -0.00073
Eu22 -0.00015 0.00002 -0.00090
Eu23 0.00352 0.00697 0.03250
Eu24 0.00028 0.00003 0.00084
Eu25 0.00039 0.00004 -0.00023
Eu26 0.00005 -0.00011 -0.00063
Eu27 0.00330 0.00300 -0.00265
Eu28 -0.00070 0.00053 0.00148
Eu29 0.00017 -0.00080 -0.00013
Eu30 -0.00033 0.00074 0.00036
Yb1 0.00137 -0.00067 -0.00026
Yb2 -0.00052 0.00022 -0.00027
Yb3 -0.00016 -0.00009 0.00029
Yb4 -0.00098 -0.00496 -0.00016
Yb5 0.00046 -0.00015 -0.00066
Yb6 -0.00005 -0.00547 -0.00084
Yb7 0.00021 -0.00054 -0.00015
Yb8 -0.00003 0.00009 -0.00024
Yb9 0.00073 -0.00049 -0.00055
Yb10 0.00083 -0.00084 0.00053
Yb11 -0.00428 -0.00255 -0.01220
Yb12 0.00030 0.00032 -0.00064
Yb13 -0.00220 -0.00159 -0.00904
Yb14 0.00035 0.00054 0.00089
Yb15 0.00053 -0.00003 0.00019
Yb16 0.00094 -0.00036 -0.00123
Sm1 -0.00148 0.00000 0.00002
Sm2 -0.00064 -0.00005 -0.00010
Sm3 0.00023 0.00010 -0.00065
Sm4 0.00053 0.00024 -0.00043
Sm5 -0.00149 0.00114 0.00060
Sm6 -0.00054 -0.00059 0.00069
Sm7 -0.00018 0.00010 0.00050
Sm8 -0.00037 0.00038 0.00066

Eu24 moved by 0.01500 0.00000 0.00004; energy -541683.739197
Eu1 0.00148 -0.00137 -0.00008
Eu2 0.00020 0.00145 0.00206
Eu3 0.00082 -0.00028 -0.00056
Eu4 0.00500 0.00474 -0.00482
Eu5 -0.00060 -0.00141 0.00059
Eu6 0.00025 0.00030 -0.00035
Eu7 0.00068 -0.00078 -0.00069
Eu8 0.00001 -0.00060 -0.00086
Eu9 -0.00050 0.00142 -0.00100
Eu10 0.00407 0.00337 -0.00393
Eu11 0.00018 0.00051 0.00013
Eu12 0.00081 -0.00037 0.00314
Eu13 -0.00031 0.00027 -0.00048
Eu14 0.00015 -0.00139 -0.00094
Eu15 0.00035 0.00100 -0.00081
Eu16 -0.00031 0.00060 -0.00003
Eu17 -0.00138 -0.00003 0.00076
Eu18 -0.00046 -0.00009 -0.00075
Eu19 0.00216 0.00165 0.00045
Eu20 -0.00092 0.00012 -0.00072
Eu21 -0.00174 0.00120 0.00050
Eu22 -0.00011 -0.00037 -0.00040
Eu23 0.00065 -0.00081 0.00098
Eu24 -0.02598 -0.00005 0.00152
Eu25 0.00643 -0.00331 0.00114
Eu26 -0.00008 -0.00016 -0.00090
Eu27 -0.00008 0.00023 0.00010
Eu28 -0.00063 0.00070 0.00178
Eu29 0.00029 -0.00071 0.00036
Eu30 -0.00076 0.00103 -0.00020
Yb1 0.00100 -0.00030 -0.00059
Yb2 -0.00089 0.00011 -0.00003
Yb3 0.00019 -0.00030 0.00016
Yb4 0.00038 0.00060 0.00137
Yb5 0.00035 0.00004 -0.00085
Yb6 0.00053 -0.00055 0.00049
Yb7 0.00017 -0.00036 0.00095
Yb8 -0.00017 0.00015 -0.00049
Yb9 0.00063 -0.00040 -0.00061
Yb10 0.00034 -0.00030 0.00031
Yb11 -0.00106 -0.00110 -0.00106
Yb12 0.00120 -0.00012 -0.00127
Yb13 0.00052 -0.00021 0.00054
Yb14 0.00029 0.00076 0.00082
Yb15 0.00049 0.00001 0.00038
Yb16 0.00070 0.00037 -0.00049
Sm1 -0.00113 -0.00045 -0.00013
Sm2 -0.00037 -0.00018 0.00003
Sm3 0.00876 -0.00512 0.00120
Sm4 0.00149 -0.00035 0.00016
Sm5 -0.00014 0.00018 0.00082
Sm6 -0.00094 -0.00073 0.00088
Sm7 -0.00098 0.00037 0.00032
Sm8 -0.00107 0.00100 0.00101

Eu24 moved by -0.01500 0.00000 -0.00004; energy -541683.739156
Eu1 -0.00177 0.00019 0.00161
Eu2 -0.00106 0.00088 -0.00272
Eu3 0.00087 -0.00043 -0.00015
Eu4 -0.00393 -0.00222 0.00360
Eu5 -0.00052 -0.00103 -0.00001
Eu6 -0.00037 0.00040 0.00048
Eu7 0.00051 -0.00016 -0.00122
Eu8 0.00026 -0.00052 -0.00027
Eu9 0.00117 0.00021 -0.00108
Eu10 -0.00459 -0.00346 0.00510
Eu11 -0.00007 0.00007 -0.00012
Eu12 -0.00072 -0.00097 -0.00278
Eu13 -0.00011 0.00030 -0.00025
Eu14 -0.00023 -0.00148 -0.00048
Eu15 0.00015 0.00040 -0.00011
Eu16 -0.00041 0.00160 0.00036
Eu17 -0.00074 0.00011 0.00109
Eu18 -0.00003 -0.00033 -0.00072
Eu19 -0.00207 -0.00089 -0.00120
Eu20 0.00019 0.00028 0.00014
Eu21 -0.00124 -0.00144 -0.00022
Eu22 -0.00066 0.00041 -0.00114
Eu23 0.00094 -0.00105 0.00068
Eu24 0.02682 0.00048 -0.00039
Eu25 -0.00525 0.00328 -0.00160
Eu26 0.00009 -0.00019 -0.00048
Eu27 -0.00036 0.00040 0.00061
Eu28 -0.00097 0.00024 0.00117
Eu29 0.00048 -0.00025 -0.00054
Eu30 -0.00059 0.00065 -0.00006
Yb1 0.00167 -0.00089 0.00032
Yb2 -0.00037 0.00039 -0.00023
Yb3 -0.00011 0.00003 -0.00039
Yb4 -0.00108 0.00060 0.00093
Yb5 0.00054 0.00006 -0.00066
Yb6 -0.00012 -0.00037 0.00067
Yb7 0.00030 -0.00068 0.00060
Yb8 0.00006 0.00029 -0.00020
Yb9 0.00058 -0.00045 -0.00036
Yb10 0.00014 -0.00112 0.00023
Yb11 -0.00062 -0.00087 -0.00105
Yb12 -0.00079 0.00081 0.00003
Yb13 0.00049 -0.00040 0.00054
Yb14 0.00014 0.00059 0.00090
Yb15 0.00076 0.00017 -0.00014
Yb16 0.00118 -0.00044 0.00017
Sm1 -0.00118 0.00000 0.00047
Sm2 -0.00025 0.00005 0.00022
Sm3 -0.00873 0.00592 -0.00252
Sm4 0.00073 0.00091 -0.00040
Sm5 -0.00068 0.00134 0.00022
Sm6 -0.00048 -0.00062 0.00066
Sm7 0.00135 -0.00057 0.00041
Sm8 0.00066 -0.00024 0.00020

Eu24 moved by 0.00420 0.01440 -0.00007; energy -541683.739186
Eu1 -0.00087 -0.00022 0.00076
Eu2 0.00006 0.00083 0.00115
Eu3 0.00075 -0.00064 -0.00057
Eu4 0.00473 0.00377 -0.00444
Eu5 -0.00043 -0.00150 0.00080
Eu6 0.00014 -0.00014 0.00012
Eu7 0.00041 -0.00052 -0.00100
Eu8 -0.00003 -0.00057 -0.00042
Eu9 0.00052 0.00876 -0.00031
Eu10 0.00397 0.00235 -0.00324
Eu11 0.00024 0.00077 0.00005
Eu12 0.00078 -0.00097 0.00175
Eu13 -0.00022 -0.00011 -0.00071
Eu14 0.00032 -0.00122 -0.00069
Eu15 0.00028 0.00091 -0.00065
Eu16 -0.00065 0.00103 0.00035
Eu17 -0.00124 -0.00092 0.00065
Eu18 -0.00035 0.00007 -0.00073
Eu19 0.00164 0.00136 -0.00016
Eu20 -0.00090 0.00007 -0.00048
Eu21 0.00037 0.01060 0.00312
Eu22 -0.00042 0.00013 -0.00087
Eu23 0.00103 -0.00031 0.00090
Eu24 -0.00720 -0.02596 0.00167
Eu25 -0.00099 0.00079 0.00001
Eu26 0.00019 0.00001 -0.00063
Eu27 -0.00032 -0.00031 0.00000
Eu28 -0.00070 0.00050 0.00168
Eu29 0.00010 -0.00030 0.00015
Eu30 -0.00067 0.00083 -0.00024
Yb1 0.00141 -0.00051 -0.00014
Yb2 -0.00086 0.00021 -0.00004
Yb3 0.00016 -0.00007 0.00004
Yb4 0.00008 0.00091 0.00155
Yb5 0.00040 0.00011 -0.00068
Yb6 0.00000 -0.00002 0.00041
Yb7 0.00027 -0.00048 0.00085
Yb8 0.00002 0.00009 -0.00033
Yb9 0.00060 -0.00041 -0.00052
Yb10 0.00035 0.00006 0.00033
Yb11 -0.00110 -0.00143 -0.00089
Yb12 0.00032 0.00114 -0.00034
Yb13 0.00033 -0.00041 0.00055
Yb14 0.00052 0.00087 0.00076
Yb15 0.00059 0.00011 0.00015
Yb16 0.00136 0.00019 -0.00031
Sm1 -0.00130 -0.00042 0.00012
Sm2 -0.00029 0.00027 0.00007
Sm3 -0.00279 0.00027 -0.00129
Sm4 0.00091 0.00174 -0.00096
Sm5 -0.00078 -0.00074 0.00059
Sm6 -0.00088 -0.00059 0.00034
Sm7 0.00053 -0.00082 0.00055
Sm8 -0.00040 0.00077 0.00108

Eu24 moved by -0.00420 -0.01440 0.00007; energy -541683.739156
Eu1 0.00057 -0.00094 0.00081
Eu2 -0.00089 0.00147 -0.00179
Eu3 0.00093 -0.00008 -0.00013
Eu4 -0.00367 -0.00124 0.00324
Eu5 -0.00072 -0.00097 -0.00021
Eu6 -0.00026 0.00086 0.00003
Eu7 0.00078 -0.00043 -0.00091
Eu8 0.00029 -0.00055 -0.00071
Eu9 0.00010 -0.00738 -0.00186
Eu10 -0.00452 -0.00243 0.00437
Eu11 -0.00013 -0.00020 -0.00005
Eu12 -0.00068 -0.00031 -0.00141
Eu13 -0.00021 0.00069 -0.00003
Eu14 -0.00041 -0.00166 -0.00072
Eu15 0.00020 0.00047 -0.00027
Eu16 -0.00009 0.00117 -0.00001
Eu17 -0.00086 0.00099 0.00122
Eu18 -0.00014 -0.00048 -0.00075
Eu19 -0.00153 -0.00057 -0.00058
Eu20 0.00017 0.00032 -0.00009
Eu21 -0.00330 -0.01058 -0.00274
Eu22 -0.00034 -0.00008 -0.00069
Eu23 0.00059 -0.00158 0.00078
Eu24 0.00809 0.02630 -0.00057
Eu25 0.00199 -0.00071 -0.00052
Eu26 -0.00019 -0.00036 -0.00078
Eu27 -0.00014 0.00091 0.00071
Eu28 -0.00089 0.00044 0.00128
Eu29 0.00069 -0.00066 -0.00034
Eu30 -0.00068 0.00084 -0.00003
Yb1 0.00125 -0.00068 -0.00014
Yb2 -0.00040 0.00028 -0.00022
Yb3 -0.00008 -0.00020 -0.00026
Yb4 -0.00077 0.00025 0.00080
Yb5 0.00048 -0.00001 -0.00083
Yb6 0.00037 -0.00091 0.00076
Yb7 0.00020 -0.00055 0.00070
Yb8 -0.00013 0.00037 -0.00036
Yb9 0.00060 -0.00045 -0.00045
Yb10 0.00013 -0.00147 0.00021
Yb11 -0.00059 -0.00055 -0.00121
Yb12 0.00011 -0.00047 -0.00094
Yb13 0.00069 -0.00020 0.00053
Yb14 -0.00008 0.00049 0.00094
Yb15 0.00067 0.00006 0.00009
Yb16 0.00053 -0.00027 -0.00001
Sm1 -0.00101 -0.00003 0.00022
Sm2 -0.00034 -0.00039 0.00017
Sm3 0.00302 0.00041 0.00001
Sm4 0.00128 -0.00114 0.00067
Sm5 -0.00004 0.00226 0.00045
Sm6 -0.00054 -0.00075 0.00119
Sm7 -0.00017 0.00060 0.00018
Sm8 0.00002 0.00000 0.00015

Eu24 moved by 0.00119 0.00358 0.01452; energy -541683.739197
Eu1 -0.00103 -0.00039 0.00137
Eu2 0.00286 0.00215 0.00950
Eu3 0.00041 -0.00058 -0.00007
Eu4 -0.00236 -0.00014 0.00198
Eu5 -0.00011 -0.00085 0.00052
Eu6 -0.00037 -0.00014 -0.00053
Eu7 0.00064 -0.00065 -0.00102
Eu8 -0.00026 -0.00025 -0.00058
Eu9 -0.00012 0.00424 -0.00089
Eu10 -0.00367 -0.00220 0.00337
Eu11 0.00013 0.00030 0.00012
Eu12 0.00329 0.00011 0.00858
Eu13 -0.00005 -0.00042 -0.00016
Eu14 -0.00030 -0.00157 -0.00079
Eu15 0.00026 0.00063 -0.00058
Eu16 -0.00066 0.00095 0.00027
Eu17 -0.00111 -0.00071 0.00103
Eu18 -0.00007 0.00017 -0.00079
Eu19 0.00078 0.00066 0.00011
Eu20 -0.00088 0.00015 -0.00046
Eu21 -0.00064 0.00461 0.00067
Eu22 -0.00012 -0.00029 -0.00071
Eu23 0.00094 -0.00096 0.00062
Eu24 -0.00074 -0.00562 -0.02630
Eu25 0.00137 -0.00008 -0.00014
Eu26 -0.00009 -0.00001 -0.00047
Eu27 -0.00031 0.00029 0.00004
Eu28 -0.00015 0.00065 0.00163
Eu29 0.00054 -0.00032 -0.00074
Eu30 -0.00067 0.00083 -0.00037
Yb1 0.00093 -0.00059 -0.00055
Yb2 -0.00050 0.00027 -0.00023
Yb3 0.00031 0.00004 -0.00078
Yb4 -0.00025 0.00100 0.00177
Yb5 0.00023 0.00009 -0.00050
Yb6 -0.00014 -0.00053 0.00107
Yb7 0.00047 -0.00033 0.00073
Yb8 -0.00028 0.00019 -0.00058
Yb9 0.00041 -0.00042 -0.00035
Yb10 0.00034 -0.00044 0.00030
Yb11 -0.00074 -0.00095 -0.00088
Yb12 -0.00035 0.00123 0.00055
Yb13 0.00030 -0.00017 0.00035
Yb14 0.00025 0.00064 0.00094
Yb15 0.00088 0.00013 -0.00007
Yb16 0.00093 -0.00007 -0.00010
Sm1 -0.00128 -0.00051 0.00060
Sm2 -0.00028 0.00029 0.00001
Sm3 0.00070 -0.00017 -0.00137
Sm4 0.00124 -0.00033 0.00037
Sm5 -0.00027 0.00027 0.00099
Sm6 -0.00070 -0.00066 0.00084
Sm7 0.00011 -0.00011 0.00071
Sm8 0.00020 0.00056 0.00090

Eu24 moved by -0.00119 -0.00358 -0.01452; energy -541683.739141
Eu1 0.00078 -0.00080 0.00016
Eu2 -0.00379 0.00016 -0.01041
Eu3 0.00129 -0.00013 -0.00062
Eu4 0.00335 0.00262 -0.00314
Eu5 -0.00102 -0.00162 0.00007
Eu6 0.00024 0.00087 0.00066
Eu7 0.00055 -0.00030 -0.00090
Eu8 0.00052 -0.00085 -0.00054
Eu9 0.00076 -0.00261 -0.00123
Eu10 0.00313 0.00210 -0.00224
Eu11 -0.00003 0.00027 -0.00011
Eu12 -0.00309 -0.00139 -0.00800
Eu13 -0.00037 0.00100 -0.00056
Eu14 0.00022 -0.00130 -0.00063
Eu15 0.00023 0.00077 -0.00034
Eu16 -0.00007 0.00126 0.00006
Eu17 -0.00099 0.00079 0.00085
Eu18 -0.00041 -0.00058 -0.00069
Eu19 -0.00063 0.00012 -0.00082
Eu20 0.00014 0.00025 -0.00012
Eu21 -0.00233 -0.00478 -0.00037
Eu22 -0.00064 0.00035 -0.00085
Eu23 0.00068 -0.00090 0.00105
Eu24 0.00159 0.00596 0.02733
Eu25 -0.00036 0.00013 -0.00036
Eu26 0.00011 -0.00034 -0.00093
Eu27 -0.00015 0.00032 0.00067
Eu28 -0.00143 0.00029 0.00134
Eu29 0.00025 -0.00064 0.00055
Eu30 -0.00068 0.00084 0.00010
Yb1 0.00174 -0.00060 0.00028
Yb2 -0.00076 0.00023 -0.00003
Yb3 -0.00024 -0.00032 0.00057
Yb4 -0.00045 0.00019 0.00056
Yb5 0.00066 0.00002 -0.00100
Yb6 0.00049 -0.00042 0.00011
Yb7 0.00000 -0.00071 0.00083
Yb8 0.00018 0.00027 -0.00011
Yb9 0.00080 -0.00043 -0.00063
Yb10 0.00013 -0.00097 0.00024
Yb11 -0.00095 -0.00102 -0.00122
Yb12 0.00073 -0.00051 -0.00176
Yb13 0.00073 -0.00044 0.00073
Yb14 0.00018 0.00072 0.00077
Yb15 0.00037 0.00004 0.00032
Yb16 0.00096 -0.00001 -0.00023
Sm1 -0.00103 0.00006 -0.00028
Sm2 -0.00033 -0.00041 0.00022
Sm3 -0.00044 0.00083 0.00008
Sm4 0.00098 0.00091 -0.00058
Sm5 -0.00054 0.00124 0.00005
Sm6 -0.00072 -0.00069 0.00070
Sm7 0.00022 -0.00008 0.00003
Sm8 -0.00057 0.00020 0.00034

Eu25 moved by 0.01500 0.00000 0.00004; energy -541683.739177
Eu1 0.00023 -0.00022 0.00361
Eu2 -0.00073 0.00129 -0.00039
Eu3 0.00057 -0.00071 -0.00031
Eu4 0.00114 0.00105 -0.00062
Eu5 0.00375 0.00191 -0.00395
Eu6 -0.00041 0.00036 0.00066
Eu7 0.00100 -0.00089 -0.00077
Eu8 0.00009 -0.00040 -0.00049
Eu9 0.00131 0.00127 -0.00111
Eu10 -0.00089 -0.00008 0.00089
Eu11 -0.00029 0.00027 -0.00003
Eu12 0.00148 -0.00121 -0.00060
Eu13 -0.00027 -0.00001 0.00015
Eu14 0.00759 -0.00587 0.00102
Eu15 0.00002 0.00049 -0.00031
Eu16 -0.00031 0.00131 0.00037
Eu17 -0.00146 0.00091 0.00107
Eu18 -0.00016 -0.00028 -0.00110
Eu19 -0.00009 0.00043 -0.00037
Eu20 0.00053 -0.00035 -0.00099
Eu21 -0.00232 0.00037 0.00009
Eu22 -0.00054 0.00014 -0.00070
Eu23 0.00082 -0.00127 0.00104
Eu24 0.00623 -0.00298 0.00178
Eu25 -0.02686 -0.00129 -0.00113
Eu26 0.00004 -0.00019 -0.00091
Eu27 -0.00026 0.00011 0.00040
Eu28 -0.00065 0.00042 0.00141
Eu29 0.00037 -0.00042 -0.00072
Eu30 -0.00053 0.00081 -0.00028
Yb1 0.00125 -0.00081 0.00005
Yb2 -0.00061 0.00044 -0.00016
Yb3 0.00006 -0.00013 0.00005
Yb4 0.00455 0.00360 -0.00355
Yb5 0.00042 0.00011 -0.00078
Yb6 0.00019 0.00097 0.00097
Yb7 0.00000 -0.00065 0.00076
Yb8 0.00148 0.00116 0.00371
Yb9 0.00065 -0.00051 -0.00054
Yb10 0.00035 -0.00069 0.00016
Yb11 -0.00081 -0.00088 -0.00107
Yb12 0.00070 0.00019 -0.00073
Yb13 0.00040 -0.00028 0.00049
Yb14 0.00026 0.00075 0.00076
Yb15 0.00046 0.00023 -0.00015
Yb16 0.00085 -0.00042 -0.00015
Sm1 -0.00090 0.00001 0.00090
Sm2 -0.00037 -0.00023 0.00047
Sm3 0.00022 0.00067 -0.00109
Sm4 0.00125 0.00013 0.00014
Sm5 -0.00044 0.00112 0.00017
Sm6 -0.00066 -0.00043 0.00049
Sm7 0.00023 -0.00015 0.00040
Sm8 0.00106 0.00080 0.00088

Eu25 moved by -0.01500 0.00000 -0.00004; energy -541683.739159
Eu1 -0.00048 -0.00094 -0.00207
Eu2 -0.00013 0.00102 -0.00031
Eu3 0.00111 0.00001 -0.00039
Eu4 -0.00011 0.00141 -0.00050
Eu5 -0.00483 -0.00434 0.00446
Eu6 0.00027 0.00033 -0.00055
Eu7 0.00016 -0.00001 -0.00117
Eu8 0.00017 -0.00071 -0.00063
Eu9 -0.00070 0.00030 -0.00100
Eu10 0.00042 0.00002 0.00024
Eu11 0.00038 0.00029 0.00003
Eu12 -0.00136 -0.00014 0.00093
Eu13 -0.00015 0.00060 -0.00089
Eu14 -0.00750 0.00292 -0.00243
Eu15 0.00048 0.00092 -0.00062
Eu16 -0.00041 0.00087 -0.00004
Eu17 -0.00061 -0.00082 0.00080
Eu18 -0.00033 -0.00013 -0.00035
Eu19 0.00020 0.00038 -0.00037
Eu20 -0.00129 0.00075 0.00040
Eu21 -0.00063 -0.00056 0.00023
Eu22 -0.00023 -0.00011 -0.00086
Eu23 0.00078 -0.00057 0.00061
Eu24 -0.00547 0.00349 -0.00065
Eu25 0.02794 0.00135 0.00059
Eu26 -0.00003 -0.00015 -0.00049
Eu27 -0.00018 0.00051 0.00032
Eu28 -0.00092 0.00053 0.00154
Eu29 0.00038 -0.00055 0.00056
Eu30 -0.00082 0.00087 0.00001
Yb1 0.00140 -0.00039 -0.00033
Yb2 -0.00066 0.00006 -0.00011
Yb3 0.00002 -0.00014 -0.00030
Yb4 -0.00532 -0.00247 0.00596
Yb5 0.00047 -0.00001 -0.00074
Yb6 0.00012 -0.00194 0.00016
Yb7 0.00047 -0.00039 0.00079
Yb8 -0.00161 -0.00074 -0.00438
Yb9 0.00056 -0.00034 -0.00043
Yb10 0.00014 -0.00071 0.00039
Yb11 -0.00087 -0.00110 -0.00105
Yb12 -0.00030 0.00049 -0.00054
Yb13 0.00061 -0.00035 0.00059
Yb14 0.00018 0.00059 0.00096
Yb15 0.00077 -0.00006 0.00038
Yb16 0.00103 0.00035 -0.00017
Sm1 -0.00141 -0.00045 -0.00058
Sm2 -0.00025 0.00010 -0.00023
Sm3 0.00000 0.00005 -0.00016
Sm4 0.00095 0.00043 -0.00038
Sm5 -0.00041 0.00037 0.00088
Sm6 -0.00076 -0.00092 0.00106
Sm7 0.00013 -0.00004 0.00034
Sm8 -0.00137 0.00005 0.00038

Eu25 moved by 0.00420 0.01440 -0.00007; energy -541683.739153
Eu1 0.00002 -0.00061 0.00238
Eu2 -0.00032 0.00140 -0.00054
Eu3 0.00058 -0.00057 -0.00029
Eu4 0.00048 0.00228 -0.00077
Eu5 0.00349 0.00109 -0.00324
Eu6 -0.00027 0.00014 0.00033
Eu7 0.00060 -0.00006 -0.00146
Eu8 -0.00007 -0.00061 -0.00116
Eu9 0.00064 0.00191 -0.00112
Eu10 -0.00066 -0.00039 0.00055
Eu11 0.00016 0.00034 -0.00001
Eu12 0.00018 0.00073 0.00080
Eu13 -0.00033 0.00026 0.00014
Eu14 -0.00206 -0.00079 -0.00088
Eu15 0.00005 0.00050 -0.00060
Eu16 -0.00028 0.00156 0.00061
Eu17 -0.00030 0.00958 0.00307
Eu18 -0.00029 -0.00099 -0.00118
Eu19 0.00027 -0.00029 0.00002
Eu20 -0.00027 0.00037 -0.00022
Eu21 -0.00136 -0.00093 -0.00001
Eu22 -0.00057 0.00032 -0.00065
Eu23 0.00080 -0.00197 0.00110
Eu24 -0.00107 0.00099 0.00067
Eu25 -0.00842 -0.02983 -0.00156
Eu26 0.00007 -0.00025 -0.00081
Eu27 -0.00021 0.00068 0.00040
Eu28 -0.00085 0.00019 0.00119
Eu29 0.00028 -0.00052 -0.00022
Eu30 -0.00067 0.00077 -0.00011
Yb1 0.00115 -0.00062 0.00008
Yb2 -0.00038 0.00046 -0.00019
Yb3 -0.00004 -0.00032 -0.00033
Yb4 0.00434 0.00314 -0.00282
Yb5 0.00047 0.00015 -0.00054
Yb6 0.00178 0.01142 0.00302
Yb7 0.00011 -0.00115 0.00039
Yb8 0.00084 0.00046 0.00211
Yb9 0.00069 -0.00027 -0.00050
Yb10 0.00010 -0.00064 0.00024
Yb11 -0.00068 -0.00023 -0.00090
Yb12 0.00038 0.00039 -0.00066
Yb13 0.00067 -0.00013 0.00029
Yb14 0.00021 0.00080 0.00064
Yb15 0.00082 0.00015 0.00025
Yb16 0.00070 -0.00099 -0.00008
Sm1 -0.00087 -0.00011 0.00073
Sm2 -0.00091 0.00009 0.00018
Sm3 0.00087 0.00031 -0.00135
Sm4 0.00096 0.00001 0.00001
Sm5 0.00012 0.00103 0.00025
Sm6 -0.00053 -0.00062 0.00087
Sm7 -0.00020 -0.00043 0.00062
Sm8 -0.00024 0.00175 0.00114

Eu25 moved by -0.00420 -0.01440 0.00007; energy -541683.739128
Eu1 -0.00027 -0.00058 -0.00082
Eu2 -0.00054 0.00091 -0.00014
Eu3 0.00110 -0.00014 -0.00040
Eu4 0.00054 0.00024 -0.00039
Eu5 -0.00456 -0.00352 0.00378
Eu6 0.00013 0.00057 -0.00021
Eu7 0.00059 -0.00088 -0.00046
Eu8 0.00032 -0.00049 0.00004
Eu9 -0.00005 -0.00031 -0.00100
Eu10 0.00018 0.00034 0.00058
Eu11 -0.00007 0.00023 0.00001
Eu12 -0.00005 -0.00208 -0.00050
Eu13 -0.00008 0.00033 -0.00087
Eu14 0.00194 -0.00206 -0.00057
Eu15 0.00044 0.00089 -0.00033
Eu16 -0.00045 0.00064 -0.00028
Eu17 -0.00180 -0.00975 -0.00127
Eu18 -0.00018 0.00059 -0.00028
Eu19 -0.00015 0.00108 -0.00076
Eu20 -0.00049 0.00004 -0.00032
Eu21 -0.00159 0.00071 0.00032
Eu22 -0.00020 -0.00029 -0.00091
Eu23 0.00082 0.00011 0.00056
Eu24 0.00199 -0.00054 0.00050
Eu25 0.00944 0.02982 0.00103
Eu26 -0.00005 -0.00010 -0.00059
Eu27 -0.00025 -0.00005 0.00032
Eu28 -0.00071 0.00075 0.00176
Eu29 0.00048 -0.00043 0.00006
Eu30 -0.00069 0.00090 -0.00016
Yb1 0.00150 -0.00058 -0.00035
Yb2 -0.00088 0.00003 -0.00008
Yb3 0.00012 0.00005 0.00009
Yb4 -0.00511 -0.00197 0.00519
Yb5 0.00042 -0.00006 -0.00097
Yb6 -0.00143 -0.01205 -0.00180
Yb7 0.00034 0.00009 0.00114
Yb8 -0.00096 -0.00003 -0.00281
Yb9 0.00051 -0.00058 -0.00047
Yb10 0.00040 -0.00076 0.00031
Yb11 -0.00101 -0.00173 -0.00121
Yb12 0.00003 0.00029 -0.00061
Yb13 0.00035 -0.00050 0.00079
Yb14 0.00023 0.00055 0.00108
Yb15 0.00042 0.00003 -0.00001
Yb16 0.00117 0.00090 -0.00025
Sm1 -0.00145 -0.00034 -0.00040
Sm2 0.00030 -0.00022 0.00006
Sm3 -0.00063 0.00039 0.00008
Sm4 0.00125 0.00054 -0.00027
Sm5 -0.00092 0.00045 0.00080
Sm6 -0.00089 -0.00074 0.00067
Sm7 0.00054 0.00023 0.00012
Sm8 -0.00010 -0.00094 0.00011

Eu25 moved by 0.00119 0.00358 0.01452; energy -541683.739118
Eu1 0.00279 0.00027 0.00954
Eu2 -0.00062 0.00119 -0.00077
Eu3 0.00069 -0.00034 -0.00076
Eu4 0.00067 0.00116 -0.00007
Eu5 -0.00345 -0.00305 0.00281
Eu6 0.00011 0.00042 0.00032
Eu7 0.00071 -0.00081 0.00033
Eu8 0.00019 -0.00081 -0.00035
Eu9 0.00029 0.00113 -0.00057
Eu10 0.00011 -0.00009 0.00021
Eu11 0.00020 0.00047 0.00024
Eu12 -0.00064 0.00053 0.00184
Eu13 0.00018 0.00033 -0.00153
Eu14 0.00062 -0.00182 -0.00077
Eu15 0.00014 0.00071 -0.00072
Eu16 -0.00042 0.00117 0.00020
Eu17 -0.00073 0.00425 0.00205
Eu18 -0.00031 -0.00017 -0.00152
Eu19 0.00041 0.00042 -0.00057
Eu20 -0.00105 0.00029 0.00044
Eu21 -0.00162 -0.00027 0.00022
Eu22 -0.00030 0.00031 -0.00076
Eu23 0.00095 -0.00121 0.00088
Eu24 0.00147 0.00023 0.00065
Eu25 -0.00276 -0.00865 -0.03086
Eu26 0.00002 -0.00013 -0.00018
Eu27 -0.00009 0.00056 0.00041
Eu28 -0.00106 0.00029 0.00149
Eu29 -0.00014 -0.00029 0.00014
Eu30 -0.00068 0.00078 0.00009
Yb1 0.00137 -0.00057 -0.00005
Yb2 -0.00067 0.00017 -0.00009
Yb3 -0.00002 -0.00025 0.00005
Yb4 -0.00290 -0.00096 0.00370
Yb5 0.00040 0.00012 -0.00063
Yb6 0.00066 0.00423 0.00125
Yb7 0.00006 -0.00115 0.00014
Yb8 0.00394 0.00186 0.01144
Yb9 0.00067 -0.00047 -0.00048
Yb10 0.00011 -0.00063 0.00015
Yb11 -0.00081 -0.00081 -0.00102
Yb12 0.00009 0.00034 -0.00052
Yb13 0.00051 -0.00056 0.00059
Yb14 0.00012 0.00074 0.00085
Yb15 0.00041 0.00030 -0.00015
Yb16 0.00103 -0.00004 -0.00023
Sm1 -0.00053 0.00000 0.00064
Sm2 -0.00028 -0.00023 0.00005
Sm3 0.00030 0.00038 -0.00098
Sm4 0.00143 0.00017 -0.00007
Sm5 -0.00068 0.00074 0.00052
Sm6 -0.00078 -0.00048 0.00063
Sm7 0.00021 -0.00048 0.00013
Sm8 -0.00035 0.00067 0.00155

Eu25 moved by -0.00119 -0.00358 -0.01452; energy -541683.739152
Eu1 -0.00313 -0.00146 -0.00821
Eu2 -0.00023 0.00113 0.00008
Eu3 0.00099 -0.00037 0.00007
Eu4 0.00036 0.00133 -0.00107
Eu5 0.00233 0.00059 -0.00224
Eu6 -0.00026 0.00027 -0.00022
Eu7 0.00047 -0.00012 -0.00226
Eu8 0.00007 -0.00029 -0.00076
Eu9 0.00034 0.00049 -0.00151
Eu10 -0.00059 0.00001 0.00090
Eu11 -0.00011 0.00008 -0.00025
Eu12 0.00074 -0.00182 -0.00147
Eu13 -0.00059 0.00025 0.00079
Eu14 -0.00073 -0.00102 -0.00066
Eu15 0.00036 0.00069 -0.00021
Eu16 -0.00030 0.00102 0.00012
Eu17 -0.00137 -0.00420 -0.00019
Eu18 -0.00017 -0.00024 0.00006
Eu19 -0.00030 0.00037 -0.00017
Eu20 0.00032 0.00011 -0.00102
Eu21 -0.00134 0.00008 0.00010
Eu22 -0.00048 -0.00028 -0.00079
Eu23 0.00066 -0.00064 0.00078
Eu24 -0.00054 0.00017 0.00050
Eu25 0.00373 0.00867 0.03036
Eu26 -0.00001 -0.00021 -0.00123
Eu27 -0.00035 0.00005 0.00031
Eu28 -0.00050 0.00064 0.00145
Eu29 0.00090 -0.00068 -0.00030
Eu30 -0.00068 0.00089 -0.00035
Yb1 0.00128 -0.00062 -0.00023
Yb2 -0.00059 0.00033 -0.00017
Yb3 0.00010 -0.00003 -0.00028
Yb4 0.00219 0.00216 -0.00139
Yb5 0.00050 -0.00003 -0.00088
Yb6 -0.00034 -0.00516 -0.00011
Yb7 0.00040 0.00009 0.00140
Yb8 -0.00393 -0.00139 -0.01184
Yb9 0.00053 -0.00038 -0.00050
Yb10 0.00038 -0.00076 0.00040
Yb11 -0.00087 -0.00116 -0.00108
Yb12 0.00033 0.00034 -0.00075
Yb13 0.00051 -0.00007 0.00048
Yb14 0.00032 0.00061 0.00088
Yb15 0.00083 -0.00011 0.00038
Yb16 0.00086 -0.00003 -0.00010
Sm1 -0.00180 -0.00044 -0.00032
Sm2 -0.00034 0.00009 0.00018
Sm3 -0.00008 0.00034 -0.00029
Sm4 0.00077 0.00038 -0.00018
Sm5 -0.00013 0.00076 0.00054
Sm6 -0.00064 -0.00086 0.00090
Sm7 0.00013 0.00029 0.00060
Sm8 -0.00003 0.00010 -0.00032

Eu26 moved by 0.01500 0.00000 0.00004; energy -541683.739169
Eu1 0.00055 -0.00032 0.00350
Eu2 0.00085 0.00063 -0.00094
Eu3 0.00315 0.00044 0.00026
Eu4 0.00035 0.00119 -0.00078
Eu5 -0.00060 -0.00107 0.00077
Eu6 0.00393 0.00293 -0.00334
Eu7 0.00043 -0.00063 -0.00092
Eu8 -0.00023 -0.00038 -0.00061
Eu9 0.00021 0.00050 -0.00109
Eu10 -0.00048 0.00001 0.00129
Eu11 0.00660 -0.00312 0.00102
Eu12 0.00129 -0.00016 0.00353
Eu13 0.00004 0.00111 -0.00026
Eu14 0.00005 -0.00126 -0.00073
Eu15 0.00028 0.00107 -0.00048
Eu16 -0.00060 0.00095 0.00028
Eu17 -0.00119 -0.00003 0.00111
Eu18 0.00015 -0.00034 -0.00049
Eu19 0.00014 0.00040 -0.00067
Eu20 -0.00049 0.00052 -0.00045
Eu21 -0.00143 -0.00027 0.00039
Eu22 -0.00031 -0.00024 -0.00058
Eu23 0.00091 -0.00085 0.00076
Eu24 0.00036 0.00045 0.00042
Eu25 0.00055 0.00009 -0.00024
Eu26 -0.02988 -0.00098 -0.00213
Eu27 0.00028 0.00027 0.00030
Eu28 -0.00142 0.00043 0.00199
Eu29 0.00186 -0.00015 0.00001
Eu30 -0.00040 0.00098 -0.00021
Yb1 0.00149 -0.00079 -0.00031
Yb2 -0.00059 0.00042 -0.00004
Yb3 0.00019 0.00070 -0.00015
Yb4 -0.00026 0.00055 0.00100
Yb5 0.00771 -0.00446 0.00085
Yb6 -0.00001 -0.00058 0.00097
Yb7 0.00548 0.00236 -0.00383
Yb8 0.00068 0.00026 -0.00055
Yb9 0.00070 -0.00022 -0.00079
Yb10 0.00010 -0.00075 0.00040
Yb11 -0.00081 -0.00091 -0.00105
Yb12 -0.00027 0.00050 -0.00096
Yb13 0.00025 -0.00073 0.00061
Yb14 0.00013 0.00055 0.00083
Yb15 0.00097 -0.00002 -0.00001
Yb16 0.00099 -0.00011 -0.00017
Sm1 -0.00183 -0.00020 0.00025
Sm2 -0.00005 -0.00035 0.00039
Sm3 0.00021 0.00024 -0.00051
Sm4 0.00111 0.00038 -0.00007
Sm5 -0.00047 0.00074 0.00029
Sm6 -0.00122 0.00000 0.00085
Sm7 0.00025 0.00009 0.00017
Sm8 0.00027 0.00015 0.00002

Eu26 moved by -0.01500 0.00000 -0.00004; energy -541683.739133
Eu1 -0.00085 -0.00090 -0.00196
Eu2 -0.00171 0.00168 0.00026
Eu3 -0.00140 -0.00110 -0.00091
Eu4 0.00066 0.00130 -0.00038
Eu5 -0.00053 -0.00140 -0.00018
Eu6 -0.00411 -0.00223 0.00348
Eu7 0.00076 -0.00033 -0.00100
Eu8 0.00049 -0.00073 -0.00051
Eu9 0.00042 0.00112 -0.00104
Eu10 -0.00005 -0.00008 -0.00020
Eu11 -0.00637 0.00360 -0.00099
Eu12 -0.00115 -0.00112 -0.00316
Eu13 -0.00043 -0.00048 -0.00046
Eu14 -0.00015 -0.00162 -0.00069
Eu15 0.00020 0.00031 -0.00045
Eu16 -0.00014 0.00125 0.00006
Eu17 -0.00090 0.00009 0.00076
Eu18 -0.00063 -0.00003 -0.00102
Eu19 -0.00003 0.00038 -0.00007
Eu20 -0.00027 -0.00012 -0.00012
Eu21 -0.00154 0.00008 -0.00009
Eu22 -0.00045 0.00028 -0.00098
Eu23 0.00071 -0.00103 0.00091
Eu24 0.00053 0.00000 0.00072
Eu25 0.00049 -0.00002 -0.00024
Eu26 0.02973 0.00065 0.00078
Eu27 -0.00072 0.00030 0.00045
Eu28 -0.00012 0.00052 0.00096
Eu29 -0.00111 -0.00085 -0.00019
Eu30 -0.00096 0.00069 -0.00005
Yb1 0.00117 -0.00042 0.00004
Yb2 -0.00067 0.00007 -0.00022
Yb3 -0.00012 -0.00100 -0.00010
Yb4 -0.00044 0.00064 0.00133
Yb5 -0.00698 0.00470 -0.00240
Yb6 0.00034 -0.00038 0.00018
Yb7 -0.00492 -0.00334 0.00528
Yb8 -0.00076 0.00019 -0.00016
Yb9 0.00050 -0.00063 -0.00018
Yb10 0.00038 -0.00065 0.00015
Yb11 -0.00088 -0.00105 -0.00105
Yb12 0.00071 0.00017 -0.00031
Yb13 0.00077 0.00010 0.00047
Yb14 0.00031 0.00082 0.00088
Yb15 0.00028 0.00021 0.00025
Yb16 0.00091 0.00004 -0.00016
Sm1 -0.00049 -0.00025 0.00010
Sm2 -0.00057 0.00022 -0.00015
Sm3 0.00003 0.00046 -0.00078
Sm4 0.00111 0.00016 -0.00017
Sm5 -0.00035 0.00076 0.00077
Sm6 -0.00019 -0.00137 0.00068
Sm7 0.00008 -0.00030 0.00057
Sm8 -0.00066 0.00062 0.00120

Eu26 moved by 0.00420 0.01440 -0.00007; energy -541683.739129
Eu1 0.00027 -0.00097 0.00191
Eu2 -0.00041 0.00202 -0.00047
Eu3 0.00254 0.00085 0.00025
Eu4 0.00008 0.00062 -0.00094
Eu5 -0.00037 -0.00140 0.00052
Eu6 0.00339 0.00289 -0.00312
Eu7 0.00030 -0.00020 -0.00058
Eu8 -0.00014 -0.00098 -0.00084
Eu9 0.00016 0.00086 -0.00091
Eu10 -0.00039 -0.00036 0.00076
Eu11 -0.00166 0.00133 0.00003
Eu12 0.00101 -0.00053 0.00261
Eu13 0.00064 0.00873 0.00132
Eu14 0.00027 -0.00128 -0.00087
Eu15 0.00050 0.00165 -0.00027
Eu16 -0.00047 0.00110 0.00029
Eu17 -0.00117 -0.00014 0.00075
Eu18 0.00008 0.00038 -0.00048
Eu19 -0.00002 0.00026 -0.00055
Eu20 0.00007 0.00040 -0.00040
Eu21 -0.00152 -0.00035 0.00005
Eu22 -0.00064 0.00015 -0.00063
Eu23 0.00104 -0.00079 0.00069
Eu24 0.00042 0.00045 0.00065
Eu25 0.00051 -0.00001 -0.00019
Eu26 -0.00911 -0.03032 -0.00140
Eu27 -0.00053 0.00195 -0.00081
Eu28 -0.00088 0.00014 0.00186
Eu29 0.00107 0.00036 -0.00002
Eu30 -0.00031 0.00109 -0.00032
Yb1 0.00132 -0.00058 0.00014
Yb2 -0.00042 0.00095 0.00001
Yb3 0.00094 0.01077 0.00217
Yb4 -0.00041 0.00037 0.00089
Yb5 -0.00091 0.00079 -0.00098
Yb6 -0.00004 -0.00058 0.00080
Yb7 0.00428 0.00194 -0.00284
Yb8 -0.00009 0.00102 -0.00005
Yb9 0.00099 -0.00032 -0.00062
Yb10 0.00022 -0.00066 0.00038
Yb11 -0.00069 -0.00088 -0.00129
Yb12 0.00007 0.00028 -0.00067
Yb13 0.00003 -0.00140 0.00060
Yb14 0.00008 0.00002 0.00090
Yb15 0.00066 0.00013 0.00006
Yb16 0.00088 0.00001 -0.00024
Sm1 -0.00159 -0.00032 0.00003
Sm2 -0.00026 0.00007 -0.00016
Sm3 0.00023 0.00050 -0.00066
Sm4 0.00075 0.00077 0.00008
Sm5 -0.00072 0.00079 0.00051
Sm6 -0.00022 -0.00169 0.00085
Sm7 0.00034 -0.00021 0.00046
Sm8 -0.00019 0.00028 0.00067

Eu26 moved by -0.00420 -0.01440 0.00007; energy -541683.739146
Eu1 -0.00057 -0.00020 -0.00041
Eu2 -0.00044 0.00029 -0.00025
Eu3 -0.00082 -0.00154 -0.00092
Eu4 0.00095 0.00185 -0.00023
Eu5 -0.00076 -0.00105 0.00007
Eu6 -0.00356 -0.00221 0.00327
Eu7 0.00090 -0.00075 -0.00134
Eu8 0.00041 -0.00013 -0.00028
Eu9 0.00048 0.00074 -0.00120
Eu10 -0.00013 0.00030 0.00034
Eu11 0.00173 -0.00076 -0.00004
Eu12 -0.00087 -0.00076 -0.00222
Eu13 -0.00107 -0.00832 -0.00209
Eu14 -0.00036 -0.00159 -0.00054
Eu15 -0.00002 -0.00026 -0.00066
Eu16 -0.00027 0.00111 0.00004
Eu17 -0.00093 0.00019 0.00112
Eu18 -0.00056 -0.00079 -0.00098
Eu19 0.00013 0.00053 -0.00018
Eu20 -0.00082 0.00001 -0.00017
Eu21 -0.00145 0.00017 0.00026
Eu22 -0.00011 -0.00011 -0.00093
Eu23 0.00058 -0.00109 0.00097
Eu24 0.00046 -0.00004 0.00050
Eu25 0.00052 0.00008 -0.00030
Eu26 0.00912 0.02987 0.00003
Eu27 0.00006 -0.00132 0.00150
Eu28 -0.00070 0.00079 0.00109
Eu29 -0.00031 -0.00132 -0.00015
Eu30 -0.00104 0.00059 0.00006
Yb1 0.00133 -0.00062 -0.00041
Yb2 -0.00085 -0.00046 -0.00026
Yb3 -0.00086 -0.01075 -0.00234
Yb4 -0.00029 0.00083 0.00144
Yb5 0.00182 -0.00069 -0.00052
Yb6 0.00038 -0.00038 0.00035
Yb7 -0.00375 -0.00296 0.00434
Yb8 -0.00001 -0.00055 -0.00063
Yb9 0.00022 -0.00054 -0.00035
Yb10 0.00027 -0.00075 0.00016
Yb11 -0.00099 -0.00109 -0.00081
Yb12 0.00035 0.00039 -0.00060
Yb13 0.00098 0.00076 0.00049
Yb14 0.00036 0.00133 0.00082
Yb15 0.00059 0.00005 0.00018
Yb16 0.00101 -0.00008 -0.00009
Sm1 -0.00074 -0.00013 0.00030
Sm2 -0.00036 -0.00020 0.00039
Sm3 0.00001 0.00021 -0.00062
Sm4 0.00146 -0.00022 -0.00032
Sm5 -0.00010 0.00070 0.00054
Sm6 -0.00119 0.00033 0.00069
Sm7 -0.00001 0.00001 0.00027
Sm8 -0.00020 0.00047 0.00056

Eu26 moved by 0.00119 0.00358 0.01452; energy -541683.739072
Eu1 0.00286 0.00032 0.00933
Eu2 -0.00139 0.00195 0.00056
Eu3 0.00179 0.00008 0.00064
Eu4 0.00016 0.00092 -0.00131
Eu5 0.00006 -0.00105 0.00057
Eu6 -0.00240 -0.00086 0.00240
Eu7 0.00053 -0.00021 -0.00088
Eu8 -0.00022 -0.00066 -0.00031
Eu9 0.00035 0.00092 -0.00119
Eu10 0.00026 0.00013 0.00094
Eu11 0.00100 0.00006 0.00063
Eu12 0.00285 0.00046 0.01022
Eu13 0.00032 0.00396 0.00070
Eu14 0.00029 -0.00127 -0.00081
Eu15 0.00034 0.00099 -0.00045
Eu16 -0.00017 0.00110 -0.00003
Eu17 -0.00125 -0.00024 0.00129
Eu18 0.00025 -0.00033 -0.00028
Eu19 -0.00034 0.00033 -0.00032
Eu20 -0.00058 0.00006 -0.00098
Eu21 -0.00127 -0.00053 0.00043
Eu22 -0.00004 -0.00008 -0.00079
Eu23 0.00082 -0.00098 0.00076
Eu24 0.00023 0.00042 0.00081
Eu25 0.00031 -0.00002 0.00033
Eu26 -0.00389 -0.00812 -0.03213
Eu27 0.00009 -0.00019 0.00173
Eu28 -0.00022 0.00069 0.00139
Eu29 0.00074 -0.00010 0.00069
Eu30 -0.00064 0.00090 -0.00021
Yb1 0.00114 -0.00061 -0.00008
Yb2 -0.00059 0.00041 -0.00019
Yb3 0.00038 0.00520 0.00106
Yb4 -0.00055 0.00037 0.00071
Yb5 0.00120 -0.00049 -0.00057
Yb6 0.00041 -0.00037 -0.00014
Yb7 -0.00312 -0.00203 0.00399
Yb8 -0.00013 0.00022 0.00045
Yb9 0.00060 -0.00044 -0.00054
Yb10 0.00038 -0.00063 0.00024
Yb11 -0.00096 -0.00102 -0.00118
Yb12 -0.00003 0.00046 -0.00104
Yb13 0.00049 -0.00064 0.00056
Yb14 0.00010 0.00052 0.00078
Yb15 0.00052 0.00022 0.00008
Yb16 0.00082 -0.00009 -0.00010
Sm1 -0.00078 -0.00049 -0.00019
Sm2 -0.00023 -0.00020 0.00033
Sm3 0.00002 0.00044 -0.00050
Sm4 0.00096 0.00038 0.00009
Sm5 -0.00063 0.00080 0.00049
Sm6 -0.00037 -0.00119 0.00072
Sm7 0.00018 0.00012 0.00022
Sm8 -0.00067 0.00041 0.00102

Eu26 moved by -0.00119 -0.00358 -0.01452; energy -541683.739185
Eu1 -0.00310 -0.00146 -0.00765
Eu2 0.00049 0.00040 -0.00124
Eu3 -0.00011 -0.00080 -0.00133
Eu4 0.00087 0.00155 0.00013
Eu5 -0.00119 -0.00141 0.00002
Eu6 0.00225 0.00156 -0.00228
Eu7 0.00066 -0.00074 -0.00103
Eu8 0.00047 -0.00045 -0.00082
Eu9 0.00027 0.00068 -0.00093
Eu10 -0.00079 -0.00021 0.00015
Eu11 -0.00093 0.00053 -0.00060
Eu12 -0.00279 -0.00178 -0.01008
Eu13 -0.00075 -0.00339 -0.00142
Eu14 -0.00038 -0.00160 -0.00060
Eu15 0.00014 0.00039 -0.00047
Eu16 -0.00057 0.00111 0.00036
Eu17 -0.00085 0.00030 0.00059
Eu18 -0.00073 -0.00009 -0.00122
Eu19 0.00046 0.00045 -0.00041
Eu20 -0.00015 0.00033 0.00040
Eu21 -0.00171 0.00035 -0.00012
Eu22 -0.00072 0.00013 -0.00077
Eu23 0.00081 -0.00089 0.00091
Eu24 0.00065 0.00002 0.00034
Eu25 0.00072 0.00011 -0.00081
Eu26 0.00387 0.00782 0.03088
Eu27 -0.00054 0.00078 -0.00100
Eu28 -0.00134 0.00025 0.00156
Eu29 0.00006 -0.00084 -0.00082
Eu30 -0.00071 0.00077 -0.00005
Yb1 0.00151 -0.00058 -0.00019
Yb2 -0.00068 0.00007 -0.00007
Yb3 -0.00031 -0.00541 -0.00132
Yb4 -0.00014 0.00084 0.00161
Yb5 -0.00029 0.00057 -0.00093
Yb6 -0.00008 -0.00058 0.00131
Yb7 0.00362 0.00100 -0.00245
Yb8 0.00007 0.00020 -0.00120
Yb9 0.00061 -0.00041 -0.00043
Yb10 0.00010 -0.00077 0.00030
Yb11 -0.00073 -0.00094 -0.00092
Yb12 0.00046 0.00021 -0.00023
Yb13 0.00053 0.00002 0.00052
Yb14 0.00034 0.00085 0.00094
Yb15 0.00074 -0.00004 0.00016
Yb16 0.00108 0.00002 -0.00022
Sm1 -0.00154 0.00004 0.00052
Sm2 -0.00039 0.00008 -0.00009
Sm3 0.00024 0.00025 -0.00079
Sm4 0.00125 0.00017 -0.00033
Sm5 -0.00018 0.00069 0.00055
Sm6 -0.00104 -0.00017 0.00082
Sm7 0.00015 -0.00032 0.00052
Sm8 0.00028 0.00034 0.00021

Eu27 moved by 0.01500 0.00000 0.00004; energy -541683.739103
Eu1 -0.00029 -0.00070 0.00080
Eu2 -0.00042 0.00120 0.00002
Eu3 0.00031 -0.00014 -0.00103
Eu4 0.00051 0.00133 -0.00079
Eu5 -0.00051 -0.00123 0.00036
Eu6 -0.00023 0.00052 -0.00027
Eu7 0.00081 0.00004 -0.00106
Eu8 0.00031 -0.00090 -0.00083
Eu9 0.00009 0.00125 -0.00120
Eu10 -0.00022 0.00012 0.00047
Eu11 0.00000 0.00006 0.00034
Eu12 0.00024 0.00002 0.00051
Eu13 -0.00036 0.00053 -0.00041
Eu14 0.00011 -0.00156 -0.00041
Eu15 -0.00012 0.00148 -0.00022
Eu16 -0.00072 0.00121 0.00049
Eu17 -0.00100 -0.00022 0.00107
Eu18 -0.00014 -0.00026 -0.00076
Eu19 0.00005 0.00035 -0.00024
Eu20 -0.00052 0.00024 -0.00049
Eu21 -0.00092 0.00080 0.00356
Eu22 -0.00020 0.00015 -0.00077
Eu23 0.00621 0.00194 -0.00399
Eu24 0.00058 0.00007 0.00051
Eu25 0.00048 0.00007 -0.00013
Eu26 0.00049 -0.00062 -0.00033
Eu27 -0.03555 0.00020 0.00112
Eu28 -0.00076 0.00031 0.00163
Eu29 0.00056 -0.00105 0.00004
Eu30 -0.00112 0.00086 0.00002
Yb1 0.00169 -0.00053 -0.00031
Yb2 -0.00063 0.00038 0.00028
Yb3 0.00133 0.00025 0.00333
Yb4 -0.00045 0.00068 0.00122
Yb5 0.00754 0.00406 -0.00670
Yb6 0.00061 -0.00027 0.00075
Yb7 0.00902 -0.00467 0.00191
Yb8 -0.00039 0.00051 -0.00036
Yb9 0.00067 -0.00053 -0.00042
Yb10 0.00031 -0.00059 0.00037
Yb11 -0.00093 -0.00108 -0.00107
Yb12 0.00052 0.00017 -0.00077
Yb13 0.00210 -0.00005 0.00079
Yb14 0.00011 0.00058 0.00091
Yb15 0.00037 0.00007 0.00004
Yb16 0.00100 0.00003 -0.00029
Sm1 -0.00143 0.00039 0.00022
Sm2 0.00986 -0.00589 0.00122
Sm3 0.00011 0.00035 -0.00023
Sm4 0.00111 0.00033 -0.00062
Sm5 -0.00021 -0.00003 0.00118
Sm6 0.00004 -0.00062 -0.00003
Sm7 -0.00029 0.00026 0.00017
Sm8 0.00027 0.00008 0.00028

Eu27 moved by -0.01500 0.00000 -0.00004; energy -541683.739116
Eu1 0.00001 -0.00048 0.00076
Eu2 -0.00044 0.00112 -0.00070
Eu3 0.00137 -0.00057 0.00034
Eu4 0.00052 0.00117 -0.00038
Eu5 -0.00062 -0.00123 0.00023
Eu6 0.00010 0.00016 0.00038
Eu7 0.00039 -0.00100 -0.00085
Eu8 -0.00005 -0.00021 -0.00031
Eu9 0.00054 0.00036 -0.00091
Eu10 -0.00030 -0.00019 0.00062
Eu11 0.00010 0.00052 -0.00035
Eu12 -0.00010 -0.00129 -0.00011
Eu13 -0.00008 0.00005 -0.00032
Eu14 -0.00019 -0.00130 -0.00101
Eu15 0.00059 -0.00014 -0.00072
Eu16 -0.00002 0.00099 -0.00016
Eu17 -0.00110 0.00029 0.00079
Eu18 -0.00037 -0.00015 -0.00072
Eu19 0.00006 0.00043 -0.00049
Eu20 -0.00022 0.00017 -0.00008
Eu21 -0.00202 -0.00097 -0.00324
Eu22 -0.00057 -0.00011 -0.00080
Eu23 -0.00457 -0.00377 0.00558
Eu24 0.00030 0.00035 0.00064
Eu25 0.00055 0.00000 -0.00037
Eu26 -0.00050 0.00030 -0.00113
Eu27 0.03520 0.00039 -0.00049
Eu28 -0.00082 0.00064 0.00133
Eu29 0.00025 0.00010 -0.00022
Eu30 -0.00020 0.00081 -0.00031
Yb1 0.00097 -0.00066 0.00004
Yb2 -0.00063 0.00011 -0.00054
Yb3 -0.00127 -0.00053 -0.00358
Yb4 -0.00025 0.00051 0.00111
Yb5 -0.00675 -0.00404 0.00533
Yb6 -0.00026 -0.00070 0.00039
Yb7 -0.00833 0.00350 -0.00033
Yb8 0.00028 -0.00005 -0.00033
Yb9 0.00053 -0.00033 -0.00054
Yb10 0.00018 -0.00081 0.00018
Yb11 -0.00075 -0.00089 -0.00104
Yb12 -0.00019 0.00046 -0.00055
Yb13 -0.00099 -0.00051 0.00033
Yb14 0.00033 0.00079 0.00081
Yb15 0.00088 0.00009 0.00020
Yb16 0.00089 -0.00011 -0.00004
Sm1 -0.00090 -0.00083 0.00011
Sm2 -0.01072 0.00593 -0.00102
Sm3 0.00012 0.00034 -0.00105
Sm4 0.00110 0.00022 0.00037
Sm5 -0.00060 0.00149 -0.00012
Sm6 -0.00146 -0.00071 0.00160
Sm7 0.00063 -0.00046 0.00058
Sm8 -0.00065 0.00068 0.00097

Eu27 moved by 0.00420 0.01440 -0.00007; energy -541683.739092
Eu1 -0.00020 -0.00081 0.00044
Eu2 -0.00059 0.00116 -0.00006
Eu3 0.00080 -0.00033 -0.00034
Eu4 0.00047 0.00148 -0.00058
Eu5 -0.00033 -0.00111 0.00029
Eu6 0.00003 0.00043 -0.00019
Eu7 0.00118 -0.00014 -0.00092
Eu8 -0.00039 -0.00036 -0.00056
Eu9 0.00055 0.00095 -0.00123
Eu10 0.00021 0.00095 0.00076
Eu11 -0.00025 0.00027 -0.00010
Eu12 0.00067 0.00857 0.00184
Eu13 0.00002 0.00129 -0.00037
Eu14 -0.00021 -0.00124 -0.00088
Eu15 0.00122 0.01219 0.00204
Eu16 -0.00046 0.00093 0.00004
Eu17 -0.00135 -0.00002 0.00106
Eu18 -0.00017 -0.00014 -0.00060
Eu19 0.00007 0.00046 -0.00030
Eu20 -0.00038 0.00011 -0.00019
Eu21 -0.00080 -0.00025 0.00202
Eu22 -0.00042 0.00012 -0.00085
Eu23 0.00583 0.00155 -0.00393
Eu24 0.00041 -0.00039 0.00070
Eu25 0.00032 0.00047 -0.00004
Eu26 0.00013 0.00133 -0.00148
Eu27 -0.01021 -0.03330 0.00284
Eu28 -0.00083 0.00066 0.00157
Eu29 0.00001 -0.00168 0.00010
Eu30 -0.00086 0.00077 -0.00019
Yb1 0.00135 -0.00076 -0.00017
Yb2 -0.00049 0.00031 0.00013
Yb3 0.00082 0.00006 0.00238
Yb4 -0.00080 -0.00020 0.00125
Yb5 0.00620 0.00274 -0.00549
Yb6 0.00035 0.00018 0.00049
Yb7 -0.00148 0.00090 0.00049
Yb8 0.00015 -0.00051 -0.00036
Yb9 0.00058 0.00003 -0.00042
Yb10 0.00022 -0.00077 0.00013
Yb11 -0.00091 -0.00112 -0.00094
Yb12 0.00013 0.00070 -0.00072
Yb13 0.00153 0.00064 0.00091
Yb14 -0.00001 0.00024 0.00053
Yb15 0.00057 -0.00027 0.00001
Yb16 0.00089 -0.00011 -0.00008
Sm1 -0.00076 -0.00006 0.00003
Sm2 -0.00292 0.00084 -0.00051
Sm3 0.00026 0.00056 -0.00036
Sm4 0.00124 0.00062 -0.00007
Sm5 -0.00081 0.00191 -0.00037
Sm6 -0.00034 -0.00004 0.00104
Sm7 0.00026 -0.00027 0.00052
Sm8 -0.00050 0.00040 0.00054

Eu27 moved by -0.00420 -0.01440 0.00007; energy -541683.739131
Eu1 -0.00008 -0.00038 0.00109
Eu2 -0.00027 0.00115 -0.00062
Eu3 0.00088 -0.00039 -0.00035
Eu4 0.00056 0.00102 -0.00058
Eu5 -0.00080 -0.00136 0.00030
Eu6 -0.00017 0.00028 0.00030
Eu7 0.00001 -0.00083 -0.00099
Eu8 0.00064 -0.00074 -0.00058
Eu9 0.00005 0.00065 -0.00091
Eu10 -0.00075 -0.00102 0.00034
Eu11 0.00034 0.00030 0.00010
Eu12 -0.00055 -0.01009 -0.00154
Eu13 -0.00043 -0.00071 -0.00036
Eu14 0.00011 -0.00162 -0.00054
Eu15 -0.00073 -0.01056 -0.00289
Eu16 -0.00027 0.00128 0.00029
Eu17 -0.00075 0.00009 0.00081
Eu18 -0.00032 -0.00026 -0.00089
Eu19 0.00005 0.00032 -0.00044
Eu20 -0.00037 0.00029 -0.00038
Eu21 -0.00215 0.00007 -0.00168
Eu22 -0.00034 -0.00007 -0.00071
Eu23 -0.00417 -0.00343 0.00556
Eu24 0.00050 0.00085 0.00046
Eu25 0.00072 -0.00040 -0.00044
Eu26 -0.00012 -0.00170 0.00009
Eu27 0.00979 0.03388 -0.00215
Eu28 -0.00073 0.00028 0.00139
Eu29 0.00080 0.00075 -0.00027
Eu30 -0.00049 0.00090 -0.00008
Yb1 0.00131 -0.00044 -0.00009
Yb2 -0.00077 0.00018 -0.00038
Yb3 -0.00076 -0.00034 -0.00265
Yb4 0.00011 0.00138 0.00108
Yb5 -0.00539 -0.00264 0.00406
Yb6 -0.00003 -0.00114 0.00066
Yb7 0.00193 -0.00193 0.00105
Yb8 -0.00027 0.00098 -0.00033
Yb9 0.00063 -0.00088 -0.00056
Yb10 0.00026 -0.00062 0.00042
Yb11 -0.00077 -0.00085 -0.00116
Yb12 0.00026 -0.00004 -0.00058
Yb13 -0.00045 -0.00123 0.00019
Yb14 0.00045 0.00112 0.00118
Yb15 0.00070 0.00043 0.00023
Yb16 0.00100 0.00003 -0.00025
Sm1 -0.00155 -0.00040 0.00029
Sm2 0.00231 -0.00095 0.00076
Sm3 -0.00002 0.00015 -0.00092
Sm4 0.00097 -0.00008 -0.00019
Sm5 -0.00004 -0.00041 0.00137
Sm6 -0.00108 -0.00133 0.00048
Sm7 0.00007 0.00006 0.00022
Sm8 0.00013 0.00037 0.00071

Eu27 moved by 0.00119 0.00358 0.01452; energy -541683.739103
Eu1 -0.00006 -0.00104 0.00093
Eu2 -0.00005 0.00122 -0.00140
Eu3 0.00028 -0.00029 -0.00078
Eu4 0.00015 0.00147 -0.00042
Eu5 -0.00029 -0.00139 0.00031
Eu6 -0.00011 0.00018 0.00003
Eu7 0.00036 -0.00038 -0.00070
Eu8 -0.00005 -0.00039 -0.00059
Eu9 0.00044 0.00057 -0.00076
Eu10 -0.00020 0.00028 0.00008
Eu11 0.00020 0.00012 -0.00005
Eu12 0.00040 0.00414 0.00061
Eu13 -0.00012 0.00068 -0.00038
Eu14 0.00019 -0.00133 -0.00086
Eu15 0.00073 0.00561 0.00030
Eu16 -0.00005 0.00096 0.00007
Eu17 -0.00092 0.00016 0.00100
Eu18 -0.00029 -0.00003 -0.00045
Eu19 -0.00012 0.00029 -0.00041
Eu20 -0.00051 0.00039 -0.00041
Eu21 0.00155 0.00113 0.01042
Eu22 -0.00043 0.00004 -0.00059
Eu23 -0.00308 -0.00324 0.00378
Eu24 0.00019 -0.00022 0.00038
Eu25 0.00051 0.00017 -0.00015
Eu26 -0.00004 -0.00094 0.00076
Eu27 -0.00219 -0.00597 -0.03369
Eu28 -0.00079 0.00067 0.00151
Eu29 0.00045 -0.00073 0.00022
Eu30 -0.00034 0.00089 -0.00017
Yb1 0.00101 -0.00070 0.00012
Yb2 -0.00026 0.00040 0.00006
Yb3 0.00331 0.00118 0.01187
Yb4 -0.00035 0.00043 0.00114
Yb5 -0.00352 -0.00237 0.00287
Yb6 0.00002 -0.00028 0.00100
Yb7 0.00090 -0.00073 0.00132
Yb8 0.00007 0.00009 -0.00034
Yb9 0.00067 -0.00004 -0.00041
Yb10 0.00053 -0.00086 0.00049
Yb11 -0.00079 -0.00082 -0.00132
Yb12 0.00015 0.00037 0.00000
Yb13 0.00117 0.00027 0.00134
Yb14 -0.00002 0.00019 0.00034
Yb15 0.00047 0.00010 0.00010
Yb16 0.00080 -0.00007 -0.00009
Sm1 -0.00110 -0.00024 0.00010
Sm2 0.00112 -0.00108 -0.00078
Sm3 0.00053 0.00033 -0.00046
Sm4 0.00079 0.00049 0.00009
Sm5 0.00001 0.00007 0.00131
Sm6 -0.00040 -0.00071 0.00183
Sm7 -0.00025 0.00035 0.00007
Sm8 -0.00070 0.00058 0.00059

Eu27 moved by -0.00119 -0.00358 -0.01452; energy -541683.739127
Eu1 -0.00022 -0.00014 0.00060
Eu2 -0.00081 0.00109 0.00069
Eu3 0.00140 -0.00042 0.00008
Eu4 0.00088 0.00103 -0.00074
Eu5 -0.00084 -0.00106 0.00027
Eu6 -0.00003 0.00053 0.00007
Eu7 0.00082 -0.00057 -0.00121
Eu8 0.00030 -0.00072 -0.00053
Eu9 0.00017 0.00104 -0.00136
Eu10 -0.00032 -0.00034 0.00103
Eu11 -0.00011 0.00046 0.00005
Eu12 -0.00027 -0.00546 -0.00027
Eu13 -0.00030 -0.00010 -0.00035
Eu14 -0.00027 -0.00152 -0.00056
Eu15 -0.00023 -0.00421 -0.00124
Eu16 -0.00067 0.00124 0.00026
Eu17 -0.00117 -0.00010 0.00086
Eu18 -0.00018 -0.00038 -0.00103
Eu19 0.00024 0.00050 -0.00033
Eu20 -0.00024 0.00000 -0.00016
Eu21 -0.00459 -0.00135 -0.01033
Eu22 -0.00034 -0.00001 -0.00097
Eu23 0.00470 0.00138 -0.00211
Eu24 0.00071 0.00067 0.00078
Eu25 0.00052 -0.00010 -0.00033
Eu26 0.00004 0.00059 -0.00218
Eu27 0.00173 0.00654 0.03421
Eu28 -0.00078 0.00027 0.00144
Eu29 0.00033 -0.00022 -0.00039
Eu30 -0.00103 0.00078 -0.00009
Yb1 0.00164 -0.00050 -0.00039
Yb2 -0.00100 0.00010 -0.00032
Yb3 -0.00312 -0.00141 -0.01176
Yb4 -0.00034 0.00076 0.00118
Yb5 0.00440 0.00244 -0.00439
Yb6 0.00034 -0.00072 0.00010
Yb7 -0.00047 -0.00029 0.00023
Yb8 -0.00018 0.00036 -0.00035
Yb9 0.00053 -0.00080 -0.00056
Yb10 -0.00004 -0.00053 0.00006
Yb11 -0.00090 -0.00115 -0.00077
Yb12 0.00026 0.00030 -0.00128
Yb13 -0.00013 -0.00088 -0.00026
Yb14 0.00046 0.00116 0.00136
Yb15 0.00078 0.00008 0.00014
Yb16 0.00109 -0.00001 -0.00024
Sm1 -0.00122 -0.00021 0.00024
Sm2 -0.00170 0.00095 0.00103
Sm3 -0.00030 0.00039 -0.00081
Sm4 0.00142 0.00006 -0.00033
Sm5 -0.00084 0.00143 -0.00025
Sm6 -0.00107 -0.00060 -0.00024
Sm7 0.00061 -0.00057 0.00067
Sm8 0.00031 0.00018 0.00065

Eu28 moved by 0.01500 0.00000 0.00004; energy -541683.739097
Eu1 -0.00014 -0.00021 0.00078
Eu2 0.00126 0.00211 -0.00003
Eu3 0.00849 -0.00484 0.00088
Eu4 0.00089 0.00060 -0.00077
Eu5 0.00025 -0.00129 0.00042
Eu6 0.00635 -0.00352 0.00105
Eu7 0.00084 -0.00049 -0.00108
Eu8 0.00005 -0.00013 -0.00055
Eu9 0.00001 0.00128 -0.00113
Eu10 -0.00034 0.00011 0.00051
Eu11 0.00275 0.00180 0.00083
Eu12 0.00016 -0.00079 -0.00026
Eu13 -0.00004 -0.00013 -0.00055
Eu14 -0.00033 -0.00163 -0.00047
Eu15 0.00021 0.00058 -0.00027
Eu16 -0.00025 0.00103 0.00023
Eu17 -0.00100 0.00003 0.00100
Eu18 0.00044 0.00017 -0.00110
Eu19 0.00037 0.00054 0.00130
Eu20 0.00336 0.00288 -0.00426
Eu21 -0.00153 -0.00010 -0.00004
Eu22 -0.00034 -0.00045 -0.00059
Eu23 0.00090 -0.00091 0.00073
Eu24 0.00062 0.00028 0.00121
Eu25 0.00065 -0.00008 -0.00051
Eu26 -0.00066 -0.00006 -0.00009
Eu27 -0.00020 0.00024 0.00037
Eu28 -0.03237 -0.00011 0.00297
Eu29 0.00168 -0.00169 -0.00151
Eu30 0.00011 0.00064 0.00007
Yb1 0.00173 0.00013 -0.00011
Yb2 -0.00094 0.00040 -0.00016
Yb3 0.00019 0.00018 -0.00025
Yb4 -0.00022 0.00067 0.00128
Yb5 0.00568 0.00379 -0.00574
Yb6 0.00031 -0.00031 0.00065
Yb7 -0.00014 -0.00035 0.00043
Yb8 0.00011 0.00028 0.00010
Yb9 0.00116 0.00025 -0.00033
Yb10 0.00073 -0.00066 0.00010
Yb11 -0.00086 -0.00121 -0.00090
Yb12 0.00021 0.00018 -0.00044
Yb13 0.00053 -0.00038 0.00058
Yb14 0.00021 0.00079 0.00097
Yb15 0.00061 -0.00015 -0.00020
Yb16 0.00081 -0.00006 -0.00022
Sm1 -0.00099 0.00017 0.00353
Sm2 -0.00030 0.00029 0.00017
Sm3 -0.00001 0.00015 -0.00044
Sm4 0.00100 0.00063 -0.00023
Sm5 -0.00040 0.00068 0.00051
Sm6 -0.00141 -0.00150 0.00100
Sm7 -0.00025 -0.00018 0.00035
Sm8 0.00005 0.00028 0.00011

Eu28 moved by -0.01500 0.00000 -0.00004; energy -541683.739177
Eu1 -0.00013 -0.00097 0.00075
Eu2 -0.00207 0.00027 -0.00063
Eu3 -0.00697 0.00423 -0.00160
Eu4 0.00013 0.00189 -0.00040
Eu5 -0.00136 -0.00117 0.00017
Eu6 -0.00639 0.00412 -0.00093
Eu7 0.00034 -0.00045 -0.00083
Eu8 0.00021 -0.00098 -0.00058
Eu9 0.00061 0.00034 -0.00098
Eu10 -0.00018 -0.00017 0.00059
Eu11 -0.00270 -0.00130 -0.00086
Eu12 -0.00003 -0.00051 0.00061
Eu13 -0.00038 0.00070 -0.00018
Eu14 0.00026 -0.00123 -0.00095
Eu15 0.00027 0.00082 -0.00065
Eu16 -0.00047 0.00118 0.00010
Eu17 -0.00110 0.00001 0.00087
Eu18 -0.00092 -0.00059 -0.00038
Eu19 -0.00024 0.00023 -0.00205
Eu20 -0.00414 -0.00250 0.00372
Eu21 -0.00145 -0.00009 0.00035
Eu22 -0.00042 0.00048 -0.00097
Eu23 0.00072 -0.00096 0.00093
Eu24 0.00027 0.00016 -0.00006
Eu25 0.00038 0.00015 0.00003
Eu26 0.00064 -0.00027 -0.00131
Eu27 -0.00026 0.00036 0.00035
Eu28 0.03087 0.00103 0.00000
Eu29 -0.00093 0.00074 0.00136
Eu30 -0.00144 0.00098 -0.00028
Yb1 0.00092 -0.00137 -0.00017
Yb2 -0.00032 0.00008 -0.00010
Yb3 -0.00011 -0.00044 0.00001
Yb4 -0.00048 0.00053 0.00105
Yb5 -0.00472 -0.00362 0.00414
Yb6 0.00002 -0.00065 0.00050
Yb7 0.00062 -0.00070 0.00112
Yb8 -0.00022 0.00018 -0.00079
Yb9 0.00005 -0.00106 -0.00064
Yb10 -0.00024 -0.00075 0.00045
Yb11 -0.00083 -0.00076 -0.00119
Yb12 0.00021 0.00049 -0.00083
Yb13 0.00049 -0.00024 0.00050
Yb14 0.00023 0.00057 0.00074
Yb15 0.00065 0.00032 0.00044
Yb16 0.00108 0.00000 -0.00011
Sm1 -0.00133 -0.00062 -0.00322
Sm2 -0.00033 -0.00041 0.00007
Sm3 0.00023 0.00057 -0.00084
Sm4 0.00121 -0.00007 -0.00001
Sm5 -0.00042 0.00081 0.00053
Sm6 -0.00001 0.00013 0.00054
Sm7 0.00059 -0.00003 0.00038
Sm8 -0.00043 0.00049 0.00113

Eu28 moved by 0.00420 0.01440 -0.00007; energy -541683.739138
Eu1 0.00007 -0.00111 0.00140
Eu2 0.00001 0.00236 -0.00030
Eu3 -0.00110 0.00044 -0.00053
Eu4 0.00017 0.00132 -0.00059
Eu5 -0.00025 -0.00078 0.00021
Eu6 -0.00181 0.00150 -0.00058
Eu7 0.00063 -0.00053 -0.00105
Eu8 0.00040 0.00040 -0.00033
Eu9 0.00053 0.00093 -0.00132
Eu10 -0.00010 0.00027 0.00084
Eu11 0.00237 0.00195 0.00058
Eu12 -0.00004 -0.00092 -0.00001
Eu13 -0.00051 0.00045 -0.00049
Eu14 -0.00026 -0.00149 -0.00073
Eu15 0.00020 0.00115 -0.00044
Eu16 -0.00054 0.00127 0.00006
Eu17 -0.00115 0.00025 0.00104
Eu18 0.00039 0.00008 -0.00085
Eu19 0.00034 0.00077 0.00085
Eu20 0.00268 0.00287 -0.00428
Eu21 -0.00149 -0.00026 0.00030
Eu22 -0.00080 -0.00106 -0.00085
Eu23 0.00076 -0.00099 0.00078
Eu24 0.00072 0.00021 0.00091
Eu25 0.00050 -0.00027 -0.00042
Eu26 -0.00023 -0.00046 -0.00023
Eu27 -0.00037 0.00052 0.00051
Eu28 -0.01020 -0.02733 0.00266
Eu29 -0.00040 0.00096 0.00099
Eu30 -0.00073 0.00268 -0.00154
Yb1 0.00250 0.00738 0.00169
Yb2 -0.00061 -0.00046 -0.00023
Yb3 0.00056 0.00002 -0.00007
Yb4 -0.00033 0.00053 0.00122
Yb5 0.00515 0.00308 -0.00522
Yb6 0.00032 -0.00038 0.00062
Yb7 0.00023 -0.00032 0.00060
Yb8 0.00010 0.00024 -0.00004
Yb9 0.00148 0.00847 0.00074
Yb10 0.00066 -0.00114 0.00138
Yb11 -0.00102 -0.00088 -0.00107
Yb12 0.00019 0.00030 -0.00035
Yb13 0.00029 -0.00021 0.00046
Yb14 0.00043 0.00007 0.00087
Yb15 0.00036 -0.00060 -0.00042
Yb16 0.00088 0.00032 0.00014
Sm1 -0.00085 -0.00109 0.00205
Sm2 0.00009 0.00044 -0.00033
Sm3 -0.00028 -0.00051 -0.00088
Sm4 0.00156 0.00136 -0.00024
Sm5 -0.00034 0.00050 0.00049
Sm6 -0.00170 -0.00275 0.00120
Sm7 0.00067 -0.00012 0.00012
Sm8 -0.00015 0.00056 0.00059

Eu28 moved by -0.00420 -0.01440 0.00007; energy -541683.739169
Eu1 -0.00035 -0.00009 0.00013
Eu2 -0.00086 -0.00004 -0.00038
Eu3 0.00281 -0.00117 -0.00014
Eu4 0.00082 0.00118 -0.00057
Eu5 -0.00087 -0.00170 0.00035
Eu6 0.00165 -0.00078 0.00067
Eu7 0.00056 -0.00043 -0.00085
Eu8 -0.00016 -0.00150 -0.00081
Eu9 0.00008 0.00068 -0.00082
Eu10 -0.00042 -0.00035 0.00027
Eu11 -0.00231 -0.00140 -0.00059
Eu12 0.00018 -0.00039 0.00037
Eu13 0.00011 0.00013 -0.00023
Eu14 0.00017 -0.00137 -0.00067
Eu15 0.00029 0.00023 -0.00049
Eu16 -0.00019 0.00094 0.00027
Eu17 -0.00097 -0.00019 0.00083
Eu18 -0.00088 -0.00048 -0.00064
Eu19 -0.00023 0.00003 -0.00163
Eu20 -0.00347 -0.00247 0.00372
Eu21 -0.00148 0.00007 0.00000
Eu22 0.00003 0.00111 -0.00071
Eu23 0.00087 -0.00088 0.00089
Eu24 0.00019 0.00024 0.00023
Eu25 0.00054 0.00033 -0.00005
Eu26 0.00023 0.00010 -0.00116
Eu27 -0.00007 0.00009 0.00020
Eu28 0.00861 0.02832 0.00031
Eu29 0.00118 -0.00187 -0.00114
Eu30 -0.00064 -0.00098 0.00126
Yb1 0.00019 -0.00836 -0.00190
Yb2 -0.00064 0.00094 -0.00003
Yb3 -0.00048 -0.00029 -0.00016
Yb4 -0.00037 0.00065 0.00111
Yb5 -0.00419 -0.00296 0.00367
Yb6 0.00001 -0.00058 0.00054
Yb7 0.00023 -0.00071 0.00094
Yb8 -0.00021 0.00022 -0.00065
Yb9 -0.00030 -0.00959 -0.00175
Yb10 -0.00016 -0.00029 -0.00081
Yb11 -0.00066 -0.00109 -0.00102
Yb12 0.00023 0.00037 -0.00093
Yb13 0.00073 -0.00040 0.00062
Yb14 0.00001 0.00130 0.00085
Yb15 0.00090 0.00080 0.00068
Yb16 0.00101 -0.00039 -0.00047
Sm1 -0.00146 0.00062 -0.00173
Sm2 -0.00070 -0.00056 0.00056
Sm3 0.00052 0.00120 -0.00039
Sm4 0.00066 -0.00080 0.00000
Sm5 -0.00047 0.00100 0.00055
Sm6 0.00026 0.00140 0.00033
Sm7 -0.00033 -0.00008 0.00062
Sm8 -0.00022 0.00020 0.00065

Eu28 moved by 0.00119 0.00358 0.01452; energy -541683.739177
Eu1 -0.00027 -0.00034 0.00076
Eu2 0.00036 0.00202 0.00040
Eu3 0.00122 -0.00081 -0.00048
Eu4 -0.00008 0.00108 -0.00076
Eu5 -0.00041 -0.00084 0.00154
Eu6 0.00083 -0.00032 0.00015
Eu7 0.00040 -0.00065 -0.00081
Eu8 0.00020 -0.00041 -0.00082
Eu9 0.00042 0.00080 -0.00132
Eu10 -0.00051 0.00029 0.00112
Eu11 0.00096 0.00096 0.00023
Eu12 -0.00025 -0.00092 0.00048
Eu13 -0.00065 0.00039 -0.00035
Eu14 -0.00030 -0.00135 -0.00091
Eu15 0.00048 0.00110 -0.00032
Eu16 -0.00024 0.00104 0.00036
Eu17 -0.00111 0.00017 0.00116
Eu18 0.00007 0.00000 -0.00071
Eu19 0.00198 0.00095 0.00662
Eu20 -0.00251 -0.00136 0.00228
Eu21 -0.00166 0.00006 -0.00006
Eu22 -0.00020 -0.00050 -0.00066
Eu23 0.00070 -0.00083 0.00081
Eu24 0.00082 0.00034 0.00076
Eu25 0.00045 -0.00030 -0.00020
Eu26 0.00043 0.00001 -0.00077
Eu27 -0.00011 0.00041 0.00040
Eu28 -0.00193 -0.00584 -0.02579
Eu29 -0.00123 0.00150 0.00192
Eu30 -0.00046 0.00004 0.00081
Yb1 0.00180 0.00323 0.00091
Yb2 -0.00062 0.00017 -0.00010
Yb3 0.00013 -0.00007 -0.00018
Yb4 -0.00031 0.00055 0.00120
Yb5 -0.00318 -0.00243 0.00192
Yb6 0.00051 -0.00054 0.00083
Yb7 -0.00029 -0.00039 0.00037
Yb8 0.00066 0.00049 -0.00018
Yb9 0.00095 0.00258 0.00021
Yb10 0.00024 -0.00031 0.00047
Yb11 -0.00066 -0.00104 -0.00110
Yb12 0.00042 0.00032 -0.00156
Yb13 0.00060 -0.00045 0.00052
Yb14 0.00020 0.00061 0.00086
Yb15 0.00031 -0.00035 -0.00057
Yb16 0.00098 0.00027 -0.00007
Sm1 0.00232 0.00098 0.00997
Sm2 -0.00066 -0.00040 0.00021
Sm3 -0.00046 -0.00012 -0.00123
Sm4 0.00098 0.00055 -0.00025
Sm5 -0.00009 0.00052 0.00050
Sm6 -0.00079 -0.00100 0.00084
Sm7 -0.00007 -0.00015 0.00050
Sm8 -0.00039 0.00024 -0.00007

Eu28 moved by -0.00119 -0.00358 -0.01452; energy -541683.739154
Eu1 0.00001 -0.00084 0.00079
Eu2 -0.00124 0.00030 -0.00111
Eu3 0.00051 0.00007 -0.00023
Eu4 0.00110 0.00142 -0.00041
Eu5 -0.00074 -0.00162 -0.00093
Eu6 -0.00098 0.00102 -0.00005
Eu7 0.00080 -0.00030 -0.00110
Eu8 0.00006 -0.00069 -0.00031
Eu9 0.00017 0.00080 -0.00082
Eu10 -0.00003 -0.00035 -0.00004
Eu11 -0.00084 -0.00038 -0.00019
Eu12 0.00040 -0.00036 -0.00010
Eu13 0.00023 0.00019 -0.00038
Eu14 0.00021 -0.00153 -0.00052
Eu15 -0.00001 0.00028 -0.00060
Eu16 -0.00048 0.00115 -0.00002
Eu17 -0.00099 -0.00012 0.00072
Eu18 -0.00057 -0.00041 -0.00077
Eu19 -0.00180 -0.00016 -0.00716
Eu20 0.00172 0.00174 -0.00284
Eu21 -0.00133 -0.00024 0.00037
Eu22 -0.00056 0.00055 -0.00091
Eu23 0.00092 -0.00106 0.00086
Eu24 0.00008 0.00010 0.00039
Eu25 0.00058 0.00039 -0.00029
Eu26 -0.00045 -0.00035 -0.00064
Eu27 -0.00033 0.00020 0.00031
Eu28 0.00034 0.00678 0.02856
Eu29 0.00206 -0.00249 -0.00210
Eu30 -0.00088 0.00162 -0.00102
Yb1 0.00087 -0.00438 -0.00116
Yb2 -0.00064 0.00031 -0.00016
Yb3 -0.00006 -0.00020 -0.00005
Yb4 -0.00039 0.00065 0.00113
Yb5 0.00411 0.00255 -0.00341
Yb6 -0.00018 -0.00042 0.00031
Yb7 0.00078 -0.00066 0.00118
Yb8 -0.00077 -0.00002 -0.00052
Yb9 0.00024 -0.00345 -0.00119
Yb10 0.00025 -0.00110 0.00009
Yb11 -0.00102 -0.00093 -0.00099
Yb12 0.00000 0.00035 0.00030
Yb13 0.00041 -0.00017 0.00056
Yb14 0.00024 0.00075 0.00086
Yb15 0.00096 0.00054 0.00083
Yb16 0.00092 -0.00034 -0.00026
Sm1 -0.00476 -0.00146 -0.00987
Sm2 0.00002 0.00029 0.00000
Sm3 0.00069 0.00084 -0.00004
Sm4 0.00124 0.00001 -0.00001
Sm5 -0.00071 0.00098 0.00054
Sm6 -0.00062 -0.00036 0.00070
Sm7 0.00042 -0.00007 0.00024
Sm8 0.00003 0.00052 0.00130

Eu29 moved by 0.01500 0.00000 0.00004; energy -541683.739131
Eu1 -0.00035 -0.00064 0.00127
Eu2 -0.00039 0.00102 -0.00061
Eu3 0.00104 -0.00098 -0.00058
Eu4 0.00044 0.00124 -0.00070
Eu5 -0.00039 -0.00115 0.00061
Eu6 0.00089 0.00047 0.00348
Eu7 0.00049 -0.00094 -0.00128
Eu8 0.00063 -0.00047 -0.00079
Eu9 0.00052 0.00103 -0.00114
Eu10 -0.00003 0.00059 0.00328
Eu11 -0.00101 0.00034 0.00073
Eu12 0.00477 0.00179 -0.00398
Eu13 0.00572 -0.00298 0.00088
Eu14 -0.00021 -0.00146 -0.00033
Eu15 0.00037 0.00185 -0.00044
Eu16 -0.00040 0.00089 0.00027
Eu17 -0.00090 0.00040 0.00124
Eu18 -0.00047 0.00039 -0.00095
Eu19 -0.00012 0.00036 -0.00074
Eu20 -0.00002 0.00014 -0.00084
Eu21 -0.00167 0.00028 -0.00007
Eu22 -0.00045 -0.00015 -0.00067
Eu23 0.00067 -0.00081 0.00104
Eu24 0.00035 -0.00007 0.00080
Eu25 0.00052 -0.00007 -0.00075
Eu26 0.00151 0.00013 -0.00053
Eu27 -0.00008 -0.00016 0.00052
Eu28 0.00053 -0.00073 -0.00003
Eu29 -0.03052 -0.00097 -0.00053
Eu30 -0.00091 0.00137 -0.00018
Yb1 0.00136 -0.00070 -0.00017
Yb2 -0.00068 0.00028 0.00015
Yb3 0.00008 0.00013 -0.00008
Yb4 0.00019 0.00027 0.00109
Yb5 0.00039 0.00169 -0.00031
Yb6 0.00027 -0.00077 0.00083
Yb7 0.00009 -0.00002 0.00065
Yb8 0.00045 0.00058 -0.00021
Yb9 0.00513 0.00254 -0.00463
Yb10 0.00008 -0.00079 0.00045
Yb11 -0.00085 -0.00101 -0.00111
Yb12 0.00053 0.00026 -0.00081
Yb13 0.00040 -0.00006 0.00037
Yb14 0.00096 0.00048 0.00101
Yb15 0.00267 0.00118 0.00044
Yb16 0.00095 0.00001 -0.00026
Sm1 0.00817 -0.00560 0.00194
Sm2 -0.00034 0.00028 0.00021
Sm3 0.00027 0.00041 -0.00078
Sm4 0.00098 0.00033 -0.00020
Sm5 -0.00003 0.00053 0.00054
Sm6 -0.00126 -0.00110 0.00138
Sm7 0.00016 -0.00021 0.00036
Sm8 -0.00056 0.00056 0.00005

Eu29 moved by -0.01500 0.00000 -0.00004; energy -541683.739153
Eu1 0.00007 -0.00055 0.00027
Eu2 -0.00048 0.00129 -0.00008
Eu3 0.00064 0.00026 -0.00012
Eu4 0.00059 0.00126 -0.00045
Eu5 -0.00073 -0.00131 -0.00004
Eu6 -0.00106 0.00023 -0.00337
Eu7 0.00070 0.00000 -0.00064
Eu8 -0.00036 -0.00064 -0.00034
Eu9 0.00010 0.00057 -0.00098
Eu10 -0.00046 -0.00063 -0.00215
Eu11 0.00114 0.00023 -0.00073
Eu12 -0.00457 -0.00307 0.00425
Eu13 -0.00601 0.00348 -0.00160
Eu14 0.00013 -0.00142 -0.00109
Eu15 0.00015 -0.00042 -0.00047
Eu16 -0.00032 0.00131 0.00006
Eu17 -0.00120 -0.00034 0.00063
Eu18 -0.00002 -0.00078 -0.00053
Eu19 0.00025 0.00044 -0.00002
Eu20 -0.00074 0.00025 0.00027
Eu21 -0.00130 -0.00047 0.00039
Eu22 -0.00031 0.00019 -0.00088
Eu23 0.00094 -0.00105 0.00062
Eu24 0.00053 0.00050 0.00036
Eu25 0.00052 0.00013 0.00027
Eu26 -0.00147 -0.00045 -0.00086
Eu27 -0.00038 0.00076 0.00020
Eu28 -0.00207 0.00168 0.00298
Eu29 0.03130 0.00000 0.00038
Eu30 -0.00045 0.00029 -0.00009
Yb1 0.00130 -0.00051 -0.00010
Yb2 -0.00058 0.00022 -0.00041
Yb3 0.00000 -0.00040 -0.00015
Yb4 -0.00089 0.00091 0.00122
Yb5 0.00049 -0.00162 -0.00120
Yb6 0.00006 -0.00018 0.00031
Yb7 0.00039 -0.00102 0.00089
Yb8 -0.00056 -0.00012 -0.00047
Yb9 -0.00398 -0.00344 0.00375
Yb10 0.00041 -0.00060 0.00010
Yb11 -0.00083 -0.00096 -0.00099
Yb12 -0.00010 0.00041 -0.00046
Yb13 0.00062 -0.00055 0.00071
Yb14 -0.00052 0.00089 0.00070
Yb15 -0.00153 -0.00109 -0.00024
Yb16 0.00094 -0.00008 -0.00006
Sm1 -0.01070 0.00531 -0.00167
Sm2 -0.00028 -0.00041 0.00002
Sm3 -0.00003 0.00030 -0.00049
Sm4 0.00123 0.00022 -0.00004
Sm5 -0.00077 0.00097 0.00051
Sm6 -0.00015 -0.00023 0.00016
Sm7 0.00017 0.00001 0.00037
Sm8 0.00017 0.00021 0.00119

Eu29 moved by 0.00420 0.01440 -0.00007; energy -541683.739123
Eu1 0.00005 -0.00085 0.00113
Eu2 -0.00062 0.00037 -0.00084
Eu3 0.00074 -0.00028 -0.00029
Eu4 0.00052 0.00120 -0.00062
Eu5 -0.00054 -0.00125 0.00012
Eu6 0.00035 0.00002 0.00158
Eu7 0.00027 -0.00051 -0.00095
Eu8 0.00050 -0.00030 -0.00053
Eu9 0.00015 0.00105 -0.00122
Eu10 0.00066 -0.00005 0.00287
Eu11 -0.00013 0.00013 0.00043
Eu12 0.00384 0.00102 -0.00314
Eu13 -0.00188 0.00108 -0.00061
Eu14 -0.00027 -0.00142 -0.00034
Eu15 0.00126 0.00941 0.00168
Eu16 -0.00064 0.00134 -0.00002
Eu17 -0.00085 0.00010 0.00078
Eu18 -0.00012 -0.00004 -0.00091
Eu19 0.00007 0.00052 -0.00033
Eu20 -0.00053 0.00001 -0.00035
Eu21 -0.00135 0.00013 -0.00002
Eu22 -0.00070 0.00011 -0.00069
Eu23 0.00066 -0.00074 0.00117
Eu24 0.00020 0.00038 0.00076
Eu25 0.00058 -0.00006 -0.00018
Eu26 0.00076 0.00064 -0.00052
Eu27 -0.00074 -0.00089 0.00045
Eu28 -0.00159 0.00187 0.00266
Eu29 -0.00870 -0.02802 -0.00185
Eu30 -0.00033 -0.00003 -0.00004
Yb1 0.00132 -0.00038 0.00008
Yb2 -0.00069 0.00015 -0.00011
Yb3 0.00030 0.00052 0.00004
Yb4 -0.00026 0.00124 0.00128
Yb5 0.00145 0.01000 0.00110
Yb6 0.00001 -0.00068 0.00069
Yb7 0.00073 -0.00022 0.00065
Yb8 -0.00008 0.00017 -0.00037
Yb9 0.00498 0.00265 -0.00469
Yb10 0.00028 -0.00073 0.00054
Yb11 -0.00078 -0.00106 -0.00125
Yb12 0.00012 0.00086 -0.00054
Yb13 0.00061 -0.00055 0.00054
Yb14 0.00085 0.00087 0.00130
Yb15 0.00219 0.00113 0.00038
Yb16 0.00104 -0.00010 -0.00009
Sm1 -0.00322 0.00042 -0.00054
Sm2 -0.00001 0.00113 -0.00003
Sm3 0.00011 0.00012 -0.00108
Sm4 0.00132 0.00073 -0.00072
Sm5 -0.00060 0.00020 0.00058
Sm6 -0.00136 -0.00189 0.00081
Sm7 0.00016 -0.00026 0.00053
Sm8 -0.00011 0.00072 0.00058

Eu29 moved by -0.00420 -0.01440 0.00007; energy -541683.739193
Eu1 -0.00033 -0.00034 0.00043
Eu2 -0.00024 0.00192 0.00016
Eu3 0.00094 -0.00044 -0.00040
Eu4 0.00052 0.00131 -0.00054
Eu5 -0.00060 -0.00122 0.00046
Eu6 -0.00051 0.00071 -0.00150
Eu7 0.00093 -0.00044 -0.00096
Eu8 -0.00023 -0.00080 -0.00059
Eu9 0.00046 0.00056 -0.00090
Eu10 -0.00116 -0.00001 -0.00176
Eu11 0.00024 0.00043 -0.00043
Eu12 -0.00368 -0.00229 0.00348
Eu13 0.00145 -0.00049 -0.00014
Eu14 0.00019 -0.00145 -0.00107
Eu15 -0.00080 -0.00823 -0.00265
Eu16 -0.00009 0.00086 0.00035
Eu17 -0.00125 -0.00004 0.00110
Eu18 -0.00037 -0.00036 -0.00057
Eu19 0.00005 0.00026 -0.00041
Eu20 -0.00023 0.00040 -0.00023
Eu21 -0.00162 -0.00032 0.00033
Eu22 -0.00007 -0.00007 -0.00088
Eu23 0.00096 -0.00115 0.00049
Eu24 0.00069 0.00006 0.00040
Eu25 0.00046 0.00012 -0.00031
Eu26 -0.00075 -0.00100 -0.00091
Eu27 0.00027 0.00148 0.00026
Eu28 0.00003 -0.00097 0.00026
Eu29 0.00951 0.02706 0.00166
Eu30 -0.00102 0.00169 -0.00022
Yb1 0.00134 -0.00082 -0.00034
Yb2 -0.00057 0.00034 -0.00014
Yb3 -0.00022 -0.00079 -0.00026
Yb4 -0.00043 -0.00004 0.00105
Yb5 -0.00053 -0.00959 -0.00255
Yb6 0.00032 -0.00028 0.00047
Yb7 -0.00024 -0.00082 0.00090
Yb8 -0.00003 0.00029 -0.00032
Yb9 -0.00384 -0.00352 0.00377
Yb10 0.00020 -0.00067 0.00001
Yb11 -0.00090 -0.00091 -0.00085
Yb12 0.00030 -0.00016 -0.00078
Yb13 0.00041 -0.00005 0.00054
Yb14 -0.00040 0.00047 0.00043
Yb15 -0.00100 -0.00098 -0.00015
Yb16 0.00086 0.00003 -0.00025
Sm1 0.00090 -0.00085 0.00090
Sm2 -0.00061 -0.00125 0.00026
Sm3 0.00012 0.00059 -0.00019
Sm4 0.00090 -0.00018 0.00048
Sm5 -0.00021 0.00131 0.00047
Sm6 -0.00006 0.00052 0.00071
Sm7 0.00017 0.00006 0.00021
Sm8 -0.00026 0.00004 0.00066

Eu29 moved by 0.00119 0.00358 0.01452; energy -541683.739104
Eu1 0.00068 -0.00022 0.00093
Eu2 -0.00109 0.00083 -0.00114
Eu3 0.00066 -0.00023 -0.00039
Eu4 0.00045 0.00112 -0.00050
Eu5 -0.00025 -0.00138 0.00041
Eu6 0.00292 0.00083 0.00927
Eu7 0.00022 -0.00040 -0.00091
Eu8 0.00019 -0.00055 -0.00037
Eu9 0.00013 0.00104 -0.00032
Eu10 0.00297 0.00136 0.01039
Eu11 0.00055 0.00028 0.00025
Eu12 -0.00289 -0.00242 0.00253
Eu13 0.00032 0.00022 -0.00022
Eu14 0.00049 -0.00148 -0.00059
Eu15 0.00061 0.00453 0.00039
Eu16 -0.00023 0.00078 0.00019
Eu17 -0.00061 -0.00014 0.00090
Eu18 -0.00024 -0.00034 -0.00114
Eu19 -0.00011 0.00064 -0.00018
Eu20 -0.00081 0.00009 -0.00026
Eu21 -0.00160 -0.00042 0.00025
Eu22 -0.00022 0.00001 -0.00085
Eu23 0.00085 -0.00067 0.00090
Eu24 0.00081 0.00037 -0.00008
Eu25 -0.00009 0.00005 0.00003
Eu26 0.00028 0.00007 0.00008
Eu27 -0.00022 0.00015 0.00064
Eu28 -0.00237 0.00231 0.00353
Eu29 -0.00251 -0.00914 -0.03159
Eu30 -0.00045 0.00062 0.00024
Yb1 0.00130 -0.00039 -0.00006
Yb2 -0.00056 0.00028 -0.00019
Yb3 0.00002 0.00006 -0.00019
Yb4 -0.00034 0.00112 0.00166
Yb5 0.00093 0.00428 0.00007
Yb6 0.00042 -0.00025 0.00039
Yb7 0.00024 -0.00051 0.00074
Yb8 0.00028 0.00011 -0.00029
Yb9 -0.00261 -0.00251 0.00269
Yb10 0.00057 -0.00064 -0.00020
Yb11 -0.00079 -0.00120 -0.00107
Yb12 0.00039 0.00041 0.00002
Yb13 0.00059 -0.00055 0.00050
Yb14 0.00007 0.00112 0.00130
Yb15 0.00139 0.00071 0.00100
Yb16 0.00079 0.00014 -0.00020
Sm1 0.00019 -0.00147 -0.00037
Sm2 -0.00044 0.00009 0.00005
Sm3 0.00024 0.00039 -0.00038
Sm4 0.00100 0.00017 0.00000
Sm5 -0.00051 0.00062 0.00013
Sm6 -0.00084 -0.00077 0.00090
Sm7 0.00004 -0.00006 0.00034
Sm8 -0.00085 0.00086 0.00062

Eu29 moved by -0.00119 -0.00358 -0.01452; energy -541683.739153
Eu1 -0.00095 -0.00094 0.00062
Eu2 0.00020 0.00146 0.00044
Eu3 0.00102 -0.00047 -0.00031
Eu4 0.00059 0.00136 -0.00066
Eu5 -0.00086 -0.00109 0.00017
Eu6 -0.00301 -0.00012 -0.00899
Eu7 0.00097 -0.00054 -0.00101
Eu8 0.00008 -0.00057 -0.00074
Eu9 0.00049 0.00057 -0.00177
Eu10 -0.00356 -0.00145 -0.00951
Eu11 -0.00044 0.00029 -0.00023
Eu12 0.00303 0.00111 -0.00220
Eu13 -0.00077 0.00038 -0.00051
Eu14 -0.00057 -0.00140 -0.00084
Eu15 -0.00012 -0.00315 -0.00131
Eu16 -0.00049 0.00142 0.00014
Eu17 -0.00147 0.00020 0.00097
Eu18 -0.00023 -0.00007 -0.00035
Eu19 0.00023 0.00015 -0.00056
Eu20 0.00004 0.00030 -0.00031
Eu21 -0.00137 0.00023 0.00006
Eu22 -0.00055 0.00002 -0.00070
Eu23 0.00076 -0.00120 0.00077
Eu24 0.00007 0.00006 0.00124
Eu25 0.00112 0.00000 -0.00051
Eu26 -0.00031 -0.00042 -0.00150
Eu27 -0.00023 0.00045 0.00008
Eu28 0.00078 -0.00134 -0.00058
Eu29 0.00333 0.00819 0.03145
Eu30 -0.00091 0.00105 -0.00049
Yb1 0.00136 -0.00080 -0.00021
Yb2 -0.00070 0.00021 -0.00008
Yb3 0.00006 -0.00032 -0.00004
Yb4 -0.00031 0.00003 0.00061
Yb5 -0.00003 -0.00415 -0.00159
Yb6 -0.00009 -0.00070 0.00076
Yb7 0.00023 -0.00053 0.00080
Yb8 -0.00038 0.00033 -0.00040
Yb9 0.00377 0.00163 -0.00366
Yb10 -0.00008 -0.00075 0.00074
Yb11 -0.00090 -0.00076 -0.00104
Yb12 0.00003 0.00028 -0.00130
Yb13 0.00043 -0.00007 0.00057
Yb14 0.00038 0.00022 0.00043
Yb15 -0.00016 -0.00054 -0.00075
Yb16 0.00110 -0.00021 -0.00013
Sm1 -0.00252 0.00102 0.00071
Sm2 -0.00019 -0.00022 0.00019
Sm3 -0.00001 0.00033 -0.00089
Sm4 0.00121 0.00039 -0.00025
Sm5 -0.00031 0.00089 0.00093
Sm6 -0.00057 -0.00057 0.00064
Sm7 0.00030 -0.00014 0.00039
Sm8 0.00047 -0.00009 0.00061

Eu30 moved by 0.01500 0.00000 0.00004; energy -541683.739078
Eu1 -0.00012 -0.00061 0.00062
Eu2 -0.00128 0.00118 -0.00111
Eu3 0.00645 0.00270 -0.00496
Eu4 0.00055 0.00132 -0.00102
Eu5 -0.00077 -0.00139 0.00031
Eu6 -0.00018 0.00028 0.00034
Eu7 0.00078 -0.00119 -0.00058
Eu8 0.00001 0.00109 -0.00030
Eu9 0.00036 0.00086 -0.00104
Eu10 -0.00027 -0.00008 0.00058
Eu11 -0.00004 0.00003 0.00031
Eu12 0.00036 -0.00080 0.00000
Eu13 -0.00058 0.00043 -0.00036
Eu14 0.00000 -0.00106 -0.00099
Eu15 0.00049 0.00110 -0.00085
Eu16 -0.00011 0.00162 0.00395
Eu17 -0.00111 -0.00002 0.00109
Eu18 -0.00013 -0.00036 -0.00068
Eu19 -0.00005 0.00024 -0.00042
Eu20 -0.00027 0.00054 -0.00043
Eu21 -0.00127 -0.00010 -0.00018
Eu22 -0.00051 -0.00029 -0.00095
Eu23 0.00036 -0.00052 0.00040
Eu24 0.00035 0.00024 0.00058
Eu25 0.00066 -0.00001 -0.00025
Eu26 0.00029 0.00012 -0.00077
Eu27 -0.00070 0.00025 0.00076
Eu28 -0.00002 0.00022 0.00168
Eu29 0.00015 -0.00004 0.00007
Eu30 -0.03723 0.00138 -0.00067
Yb1 0.00244 -0.00036 0.00264
Yb2 0.00002 0.00049 0.00002
Yb3 0.00034 -0.00021 -0.00003
Yb4 -0.00023 0.00028 0.00139
Yb5 0.01251 -0.00621 0.00085
Yb6 0.00029 -0.00041 0.00091
Yb7 0.00154 -0.00022 0.00094
Yb8 0.00010 0.00052 -0.00022
Yb9 0.00060 -0.00015 -0.00050
Yb10 0.00024 -0.00077 0.00026
Yb11 -0.00080 -0.00096 -0.00104
Yb12 0.00092 0.00003 -0.00071
Yb13 0.00865 -0.00409 0.00150
Yb14 0.00047 0.00050 0.00077
Yb15 0.00053 -0.00006 0.00019
Yb16 0.00097 0.00003 -0.00035
Sm1 -0.00129 0.00095 0.00034
Sm2 0.00529 0.00344 -0.00467
Sm3 0.00024 0.00010 -0.00089
Sm4 0.00110 0.00061 0.00050
Sm5 -0.00069 0.00039 0.00065
Sm6 0.00033 -0.00118 0.00147
Sm7 0.00029 -0.00005 0.00030
Sm8 -0.00008 0.00022 0.00044

Eu30 moved by -0.01500 0.00000 -0.00004; energy -541683.739124
Eu1 -0.00015 -0.00058 0.00093
Eu2 0.00040 0.00113 0.00042
Eu3 -0.00482 -0.00345 0.00436
Eu4 0.00048 0.00119 -0.00014
Eu5 -0.00037 -0.00107 0.00028
Eu6 0.00004 0.00041 -0.00023
Eu7 0.00041 0.00022 -0.00129
Eu8 0.00022 -0.00223 -0.00085
Eu9 0.00026 0.00075 -0.00108
Eu10 -0.00026 0.00001 0.00051
Eu11 0.00014 0.00055 -0.00031
Eu12 -0.00022 -0.00049 0.00036
Eu13 0.00015 0.00014 -0.00038
Eu14 -0.00008 -0.00180 -0.00043
Eu15 0.00001 0.00029 -0.00008
Eu16 -0.00059 0.00059 -0.00361
Eu17 -0.00099 0.00008 0.00077
Eu18 -0.00036 -0.00005 -0.00079
Eu19 0.00017 0.00055 -0.00032
Eu20 -0.00048 -0.00013 -0.00014
Eu21 -0.00171 -0.00009 0.00049
Eu22 -0.00025 0.00033 -0.00061
Eu23 0.00125 -0.00135 0.00126
Eu24 0.00054 0.00019 0.00058
Eu25 0.00037 0.00007 -0.00024
Eu26 -0.00028 -0.00047 -0.00065
Eu27 0.00022 0.00036 -0.00005
Eu28 -0.00157 0.00077 0.00123
Eu29 0.00062 -0.00091 -0.00023
Eu30 0.03578 0.00034 0.00041
Yb1 0.00020 -0.00084 -0.00293
Yb2 -0.00130 0.00001 -0.00026
Yb3 -0.00024 -0.00006 -0.00021
Yb4 -0.00046 0.00091 0.00094
Yb5 -0.01136 0.00615 -0.00233
Yb6 0.00004 -0.00055 0.00024
Yb7 -0.00117 -0.00087 0.00057
Yb8 -0.00021 -0.00005 -0.00047
Yb9 0.00061 -0.00071 -0.00048
Yb10 0.00024 -0.00063 0.00029
Yb11 -0.00088 -0.00101 -0.00106
Yb12 -0.00049 0.00063 -0.00057
Yb13 -0.00784 0.00361 -0.00045
Yb14 -0.00003 0.00085 0.00094
Yb15 0.00073 0.00024 0.00005
Yb16 0.00092 -0.00011 0.00001
Sm1 -0.00101 -0.00138 0.00001
Sm2 -0.00581 -0.00352 0.00481
Sm3 -0.00001 0.00060 -0.00038
Sm4 0.00111 -0.00006 -0.00074
Sm5 -0.00013 0.00111 0.00039
Sm6 -0.00166 -0.00010 0.00012
Sm7 0.00006 -0.00013 0.00045
Sm8 -0.00030 0.00053 0.00079

Eu30 moved by 0.00420 0.01440 -0.00007; energy -541683.739117
Eu1 -0.00033 -0.00052 0.00070
Eu2 -0.00033 0.00108 -0.00049
Eu3 0.00571 0.00198 -0.00420
Eu4 0.00039 0.00106 -0.00080
Eu5 -0.00074 -0.00124 0.00045
Eu6 -0.00015 0.00051 0.00004
Eu7 0.00028 0.00145 -0.00173
Eu8 0.00152 0.01095 0.00184
Eu9 0.00041 0.00075 -0.00082
Eu10 -0.00039 0.00025 0.00072
Eu11 -0.00057 -0.00043 0.00024
Eu12 0.00010 -0.00052 0.00028
Eu13 -0.00044 -0.00049 -0.00051
Eu14 0.00021 -0.00123 -0.00088
Eu15 0.00083 0.00099 -0.00086
Eu16 0.00007 0.00014 0.00294
Eu17 -0.00122 -0.00003 0.00062
Eu18 -0.00013 0.00032 -0.00052
Eu19 -0.00033 0.00004 -0.00093
Eu20 0.00003 0.00055 -0.00046
Eu21 -0.00141 -0.00027 -0.00020
Eu22 -0.00050 -0.00071 -0.00062
Eu23 0.00092 -0.00075 0.00077
Eu24 0.00061 0.00017 0.00057
Eu25 0.00053 -0.00003 -0.00028
Eu26 0.00022 0.00012 -0.00072
Eu27 -0.00034 0.00022 0.00054
Eu28 -0.00073 0.00226 0.00032
Eu29 0.00084 -0.00136 -0.00005
Eu30 -0.01039 -0.03383 0.00055
Yb1 0.00186 -0.00017 0.00217
Yb2 -0.00032 0.00104 -0.00010
Yb3 0.00008 -0.00036 -0.00032
Yb4 -0.00064 0.00062 0.00113
Yb5 -0.00183 0.00097 -0.00098
Yb6 0.00032 -0.00041 0.00070
Yb7 0.00109 0.00012 0.00093
Yb8 0.00020 0.00108 -0.00019
Yb9 0.00062 0.00049 -0.00067
Yb10 0.00020 -0.00072 0.00021
Yb11 -0.00079 -0.00090 -0.00101
Yb12 0.00002 0.00087 -0.00028
Yb13 -0.00157 0.00098 0.00051
Yb14 0.00026 0.00070 0.00089
Yb15 0.00019 -0.00067 0.00023
Yb16 0.00093 0.00007 -0.00036
Sm1 -0.00043 0.01021 0.00217
Sm2 0.00503 0.00247 -0.00434
Sm3 -0.00001 0.00040 -0.00067
Sm4 0.00117 0.00019 0.00026
Sm5 -0.00083 0.00098 0.00064
Sm6 -0.00015 0.00025 0.00147
Sm7 0.00008 0.00007 0.00049
Sm8 -0.00020 0.00021 0.00046

Eu30 moved by -0.00420 -0.01440 0.00007; energy -541683.739093
Eu1 0.00005 -0.00068 0.00085
Eu2 -0.00054 0.00124 -0.00019
Eu3 -0.00407 -0.00269 0.00354
Eu4 0.00064 0.00145 -0.00037
Eu5 -0.00040 -0.00122 0.00014
Eu6 0.00002 0.00020 0.00006
Eu7 0.00089 -0.00237 -0.00022
Eu8 -0.00125 -0.01183 -0.00288
Eu9 0.00021 0.00086 -0.00131
Eu10 -0.00014 -0.00031 0.00036
Eu11 0.00067 0.00102 -0.00025
Eu12 0.00004 -0.00077 0.00009
Eu13 0.00003 0.00106 -0.00022
Eu14 -0.00030 -0.00164 -0.00054
Eu15 -0.00034 0.00040 -0.00007
Eu16 -0.00078 0.00208 -0.00259
Eu17 -0.00088 0.00009 0.00124
Eu18 -0.00037 -0.00073 -0.00095
Eu19 0.00044 0.00075 0.00020
Eu20 -0.00079 -0.00015 -0.00010
Eu21 -0.00157 0.00008 0.00050
Eu22 -0.00027 0.00076 -0.00095
Eu23 0.00069 -0.00113 0.00089
Eu24 0.00028 0.00027 0.00058
Eu25 0.00050 0.00010 -0.00021
Eu26 -0.00021 -0.00047 -0.00069
Eu27 -0.00012 0.00039 0.00018
Eu28 -0.00083 -0.00134 0.00267
Eu29 -0.00006 0.00042 -0.00012
Eu30 0.00904 0.03541 -0.00079
Yb1 0.00078 -0.00104 -0.00248
Yb2 -0.00094 -0.00054 -0.00015
Yb3 0.00000 0.00008 0.00009
Yb4 -0.00005 0.00058 0.00120
Yb5 0.00269 -0.00085 -0.00053
Yb6 0.00000 -0.00055 0.00045
Yb7 -0.00068 -0.00118 0.00059
Yb8 -0.00030 -0.00061 -0.00051
Yb9 0.00059 -0.00136 -0.00030
Yb10 0.00028 -0.00068 0.00033
Yb11 -0.00090 -0.00107 -0.00109
Yb12 0.00040 -0.00020 -0.00099
Yb13 0.00262 -0.00162 0.00057
Yb14 0.00018 0.00067 0.00082
Yb15 0.00106 0.00084 0.00001
Yb16 0.00096 -0.00015 0.00003
Sm1 -0.00190 -0.01094 -0.00189
Sm2 -0.00556 -0.00257 0.00449
Sm3 0.00025 0.00030 -0.00061
Sm4 0.00104 0.00035 -0.00051
Sm5 0.00001 0.00052 0.00040
Sm6 -0.00122 -0.00159 0.00009
Sm7 0.00025 -0.00026 0.00027
Sm8 -0.00018 0.00056 0.00079

Eu30 moved by 0.00119 0.00358 0.01452; energy -541683.739117
Eu1 -0.00018 -0.00043 0.00074
Eu2 -0.00113 0.00115 -0.00116
Eu3 -0.00312 -0.00242 0.00242
Eu4 0.00020 0.00111 -0.00034
Eu5 -0.00033 -0.00118 -0.00040
Eu6 0.00028 0.00023 0.00000
Eu7 0.00089 -0.00186 -0.00001
Eu8 0.00080 0.00513 0.00032
Eu9 0.00021 0.00096 -0.00095
Eu10 -0.00035 0.00006 0.00067
Eu11 0.00025 0.00032 0.00027
Eu12 0.00005 -0.00049 0.00020
Eu13 -0.00033 0.00029 -0.00038
Eu14 0.00000 -0.00150 -0.00037
Eu15 0.00011 0.00067 -0.00049
Eu16 0.00341 0.00244 0.01215
Eu17 -0.00110 -0.00007 0.00100
Eu18 -0.00018 0.00016 -0.00067
Eu19 0.00022 0.00002 -0.00003
Eu20 -0.00033 0.00003 -0.00017
Eu21 -0.00171 -0.00008 0.00031
Eu22 -0.00043 -0.00046 -0.00113
Eu23 0.00004 -0.00075 0.00035
Eu24 0.00041 0.00012 0.00037
Eu25 0.00038 0.00008 -0.00005
Eu26 -0.00002 -0.00027 -0.00074
Eu27 -0.00010 0.00018 0.00038
Eu28 -0.00061 -0.00052 0.00242
Eu29 0.00046 -0.00059 0.00027
Eu30 -0.00387 -0.00713 -0.03359
Yb1 0.00452 0.00091 0.01070
Yb2 -0.00048 0.00039 0.00029
Yb3 0.00031 -0.00030 -0.00018
Yb4 -0.00020 0.00059 0.00117
Yb5 0.00168 -0.00046 -0.00064
Yb6 0.00033 -0.00035 0.00068
Yb7 0.00088 -0.00015 0.00138
Yb8 0.00001 0.00048 -0.00030
Yb9 0.00056 0.00005 -0.00063
Yb10 0.00014 -0.00071 0.00030
Yb11 -0.00096 -0.00095 -0.00094
Yb12 -0.00012 0.00098 0.00064
Yb13 0.00129 -0.00037 0.00092
Yb14 0.00015 0.00072 0.00086
Yb15 0.00045 -0.00016 0.00018
Yb16 0.00066 0.00004 -0.00042
Sm1 -0.00067 0.00479 0.00092
Sm2 -0.00379 -0.00204 0.00201
Sm3 0.00016 0.00043 -0.00054
Sm4 0.00177 0.00049 0.00011
Sm5 -0.00008 0.00113 0.00034
Sm6 -0.00061 -0.00070 0.00161
Sm7 0.00044 0.00005 -0.00032
Sm8 -0.00037 -0.00012 0.00041

Eu30 moved by -0.00119 -0.00358 -0.01452; energy -541683.739113
Eu1 -0.00010 -0.00075 0.00080
Eu2 0.00026 0.00116 0.00046
Eu3 0.00480 0.00171 -0.00315
Eu4 0.00083 0.00138 -0.00082
Eu5 -0.00080 -0.00127 0.00096
Eu6 -0.00041 0.00047 0.00010
Eu7 0.00029 0.00091 -0.00189
Eu8 -0.00054 -0.00624 -0.00146
Eu9 0.00042 0.00065 -0.00116
Eu10 -0.00016 -0.00013 0.00044
Eu11 -0.00015 0.00026 -0.00027
Eu12 0.00008 -0.00081 0.00015
Eu13 -0.00010 0.00029 -0.00036
Eu14 -0.00009 -0.00136 -0.00105
Eu15 0.00038 0.00072 -0.00044
Eu16 -0.00424 -0.00026 -0.01211
Eu17 -0.00099 0.00012 0.00087
Eu18 -0.00030 -0.00057 -0.00081
Eu19 -0.00009 0.00077 -0.00070
Eu20 -0.00043 0.00037 -0.00039
Eu21 -0.00126 -0.00011 0.00001
Eu22 -0.00034 0.00049 -0.00044
Eu23 0.00159 -0.00112 0.00131
Eu24 0.00048 0.00032 0.00079
Eu25 0.00065 -0.00002 -0.00044
Eu26 0.00003 -0.00008 -0.00067
Eu27 -0.00035 0.00042 0.00034
Eu28 -0.00097 0.00149 0.00048
Eu29 0.00032 -0.00036 -0.00044
Eu30 0.00253 0.00880 0.03345
Yb1 -0.00175 -0.00206 -0.01066
Yb2 -0.00081 0.00013 -0.00049
Yb3 -0.00024 0.00003 -0.00005
Yb4 -0.00050 0.00060 0.00115
Yb5 -0.00085 0.00059 -0.00087
Yb6 0.00000 -0.00061 0.00047
Yb7 -0.00042 -0.00090 0.00016
Yb8 -0.00012 -0.00002 -0.00039
Yb9 0.00065 -0.00091 -0.00034
Yb10 0.00034 -0.00068 0.00024
Yb11 -0.00072 -0.00102 -0.00116
Yb12 0.00059 -0.00036 -0.00198
Yb13 -0.00024 -0.00027 0.00015
Yb14 0.00029 0.00063 0.00086
Yb15 0.00080 0.00034 0.00006
Yb16 0.00123 -0.00011 0.00009
Sm1 -0.00167 -0.00529 -0.00055
Sm2 0.00320 0.00196 -0.00177
Sm3 0.00007 0.00026 -0.00075
Sm4 0.00044 0.00005 -0.00034
Sm5 -0.00075 0.00037 0.00069
Sm6 -0.00080 -0.00064 -0.00008
Sm7 -0.00011 -0.00026 0.00108
Sm8 0.00000 0.00091 0.00084

Yb1 moved by 0.01500 0.00000 0.00004; energy -541683.739126
Eu1 -0.00008 -0.00025 0.00065
Eu2 0.01044 -0.00523 0.00083
Eu3 0.00150 -0.00063 -0.00040
Eu4 0.00059 0.00113 -0.00027
Eu5 0.00498 0.00190 -0.00508
Eu6 -0.00018 0.00055 0.00014
Eu7 0.00055 -0.00058 -0.00067
Eu8 0.00054 -0.00090 -0.00021
Eu9 0.00027 0.00063 -0.00092
Eu10 -0.00017 -0.00011 0.00069
Eu11 0.00009 0.00059 -0.00008
Eu12 0.00016 -0.00061 0.00018
Eu13 -0.00002 0.00004 -0.00020
Eu14 0.00000 -0.00135 -0.00077
Eu15 0.00002 0.00045 -0.00017
Eu16 -0.00046 0.00115 -0.00001
Eu17 -0.00100 0.00000 0.00097
Eu18 -0.00060 0.00007 -0.00068
Eu19 0.00053 0.00049 -0.00057
Eu20 -0.00047 -0.00021 -0.00012
Eu21 -0.00143 -0.00003 0.00068
Eu22 -0.00065 0.00182 -0.00055
Eu23 0.00081 -0.00094 0.00079
Eu24 0.00010 0.00038 0.00014
Eu25 0.00043 -0.00014 -0.00016
Eu26 0.00016 -0.00022 -0.00089
Eu27 0.00014 0.00021 0.00003
Eu28 -0.00038 0.00157 0.00167
Eu29 0.00042 -0.00050 -0.00011
Eu30 0.00045 0.00110 0.00299
Yb1 -0.03317 -0.00039 0.00044
Yb2 0.00706 -0.00343 0.00067
Yb3 0.00003 -0.00028 0.00011
Yb4 -0.00031 0.00063 0.00111
Yb5 0.00070 0.00053 0.00017
Yb6 0.00024 -0.00045 0.00033
Yb7 0.00025 -0.00035 0.00098
Yb8 -0.00008 0.00025 -0.00042
Yb9 0.00046 -0.00035 -0.00040
Yb10 0.00023 -0.00032 0.00026
Yb11 -0.00028 -0.00101 -0.00111
Yb12 0.00020 0.00039 -0.00066
Yb13 0.00009 -0.00034 0.00027
Yb14 0.00045 0.00119 0.00058
Yb15 0.00062 0.00036 -0.00017
Yb16 0.00130 0.00045 0.00024
Sm1 -0.00130 -0.00027 0.00018
Sm2 -0.00045 -0.00008 -0.00017
Sm3 0.00135 0.00021 0.00254
Sm4 0.00117 -0.00059 -0.00010
Sm5 -0.00052 0.00056 0.00042
Sm6 0.00513 0.00230 -0.00449
Sm7 0.00020 -0.00002 0.00036
Sm8 -0.00011 0.00059 0.00089

Yb1 moved by -0.01500 0.00000 -0.00004; energy -541683.739106
Eu1 -0.00020 -0.00093 0.00088
Eu2 -0.01108 0.00736 -0.00148
Eu3 0.00012 -0.00010 -0.00032
Eu4 0.00046 0.00135 -0.00090
Eu5 -0.00618 -0.00442 0.00576
Eu6 0.00003 0.00016 -0.00003
Eu7 0.00063 -0.00036 -0.00125
Eu8 -0.00027 -0.00024 -0.00089
Eu9 0.00035 0.00097 -0.00118
Eu10 -0.00034 0.00004 0.00042
Eu11 0.00001 -0.00002 0.00008
Eu12 -0.00003 -0.00070 0.00017
Eu13 -0.00040 0.00054 -0.00054
Eu14 -0.00009 -0.00153 -0.00065
Eu15 0.00047 0.00094 -0.00074
Eu16 -0.00026 0.00106 0.00034
Eu17 -0.00109 0.00006 0.00090
Eu18 0.00012 -0.00049 -0.00079
Eu19 -0.00041 0.00032 -0.00020
Eu20 -0.00028 0.00061 -0.00045
Eu21 -0.00153 -0.00016 -0.00036
Eu22 -0.00014 -0.00183 -0.00102
Eu23 0.00080 -0.00092 0.00087
Eu24 0.00078 0.00005 0.00100
Eu25 0.00060 0.00019 -0.00033
Eu26 -0.00015 -0.00012 -0.00051
Eu27 -0.00059 0.00039 0.00068
Eu28 -0.00118 -0.00060 0.00131
Eu29 0.00036 -0.00046 -0.00006
Eu30 -0.00179 0.00058 -0.00324
Yb1 0.03583 -0.00077 -0.00070
Yb2 -0.00858 0.00406 -0.00097
Yb3 0.00002 0.00001 -0.00034
Yb4 -0.00039 0.00057 0.00121
Yb5 0.00021 -0.00044 -0.00169
Yb6 0.00008 -0.00051 0.00082
Yb7 0.00022 -0.00069 0.00057
Yb8 -0.00003 0.00020 -0.00027
Yb9 0.00075 -0.00051 -0.00057
Yb10 0.00026 -0.00108 0.00028
Yb11 -0.00141 -0.00096 -0.00099
Yb12 0.00022 0.00029 -0.00061
Yb13 0.00094 -0.00028 0.00081
Yb14 -0.00001 0.00017 0.00115
Yb15 0.00063 -0.00018 0.00040
Yb16 0.00056 -0.00050 -0.00055
Sm1 -0.00101 -0.00017 0.00015
Sm2 -0.00017 -0.00004 0.00041
Sm3 -0.00114 0.00048 -0.00383
Sm4 0.00116 0.00120 -0.00010
Sm5 -0.00030 0.00094 0.00062
Sm6 -0.00646 -0.00357 0.00589
Sm7 0.00013 -0.00017 0.00037
Sm8 -0.00027 0.00017 0.00034

Yb1 moved by 0.00420 0.01440 -0.00007; energy -541683.739102
Eu1 0.00005 -0.00029 0.00077
Eu2 -0.00326 0.00217 -0.00056
Eu3 0.00113 -0.00001 -0.00026
Eu4 0.00047 0.00103 -0.00059
Eu5 0.00449 0.00130 -0.00436
Eu6 0.00000 -0.00007 0.00012
Eu7 0.00055 -0.00061 -0.00107
Eu8 0.00001 0.00147 -0.00199
Eu9 0.00026 0.00080 -0.00106
Eu10 -0.00033 -0.00037 0.00033
Eu11 0.00029 0.00104 -0.00012
Eu12 0.00026 -0.00063 0.00003
Eu13 -0.00024 0.00036 -0.00038
Eu14 0.00021 -0.00135 -0.00070
Eu15 -0.00019 0.00075 -0.00019
Eu16 -0.00034 0.00129 0.00020
Eu17 -0.00100 0.00047 0.00109
Eu18 -0.00005 -0.00119 -0.00082
Eu19 0.00012 0.00110 -0.00045
Eu20 -0.00071 -0.00085 -0.00008
Eu21 -0.00155 -0.00004 0.00039
Eu22 0.00125 0.01428 0.00272
Eu23 0.00086 -0.00079 0.00085
Eu24 0.00064 0.00027 0.00043
Eu25 0.00030 0.00002 -0.00019
Eu26 -0.00013 -0.00012 -0.00077
Eu27 -0.00006 0.00010 0.00020
Eu28 0.00004 0.00832 0.00332
Eu29 0.00031 -0.00024 0.00005
Eu30 -0.00015 0.00128 0.00206
Yb1 -0.00815 -0.03525 0.00110
Yb2 -0.00185 0.00144 -0.00017
Yb3 -0.00004 -0.00025 -0.00008
Yb4 -0.00029 0.00063 0.00123
Yb5 0.00094 0.00011 -0.00113
Yb6 0.00003 -0.00047 0.00050
Yb7 0.00035 -0.00045 0.00097
Yb8 -0.00016 0.00029 -0.00044
Yb9 0.00005 -0.00107 -0.00037
Yb10 0.00030 0.00005 0.00025
Yb11 -0.00067 -0.00087 -0.00102
Yb12 0.00018 0.00064 -0.00056
Yb13 0.00045 -0.00041 0.00054
Yb14 0.00065 0.00092 0.00074
Yb15 0.00072 0.00040 -0.00007
Yb16 0.00151 0.00070 -0.00049
Sm1 -0.00134 -0.00025 0.00034
Sm2 -0.00044 -0.00007 -0.00005
Sm3 0.00041 0.00029 0.00143
Sm4 0.00045 0.00072 0.00002
Sm5 -0.00060 0.00067 0.00047
Sm6 0.00420 0.00239 -0.00357
Sm7 0.00015 -0.00011 0.00024
Sm8 -0.00012 0.00041 0.00105

Yb1 moved by -0.00420 -0.01440 0.00007; energy -541683.739108
Eu1 -0.00034 -0.00091 0.00079
Eu2 0.00236 0.00017 -0.00012
Eu3 0.00052 -0.00072 -0.00045
Eu4 0.00056 0.00147 -0.00058
Eu5 -0.00570 -0.00378 0.00501
Eu6 -0.00015 0.00078 0.00000
Eu7 0.00064 -0.00034 -0.00085
Eu8 0.00024 -0.00253 0.00081
Eu9 0.00036 0.00080 -0.00107
Eu10 -0.00019 0.00030 0.00078
Eu11 -0.00019 -0.00047 0.00012
Eu12 -0.00013 -0.00066 0.00034
Eu13 -0.00019 0.00022 -0.00035
Eu14 -0.00030 -0.00153 -0.00071
Eu15 0.00067 0.00064 -0.00074
Eu16 -0.00040 0.00091 0.00012
Eu17 -0.00110 -0.00041 0.00078
Eu18 -0.00042 0.00077 -0.00065
Eu19 0.00000 -0.00034 -0.00027
Eu20 -0.00004 0.00127 -0.00049
Eu21 -0.00142 -0.00015 -0.00008
Eu22 -0.00199 -0.01390 -0.00418
Eu23 0.00076 -0.00109 0.00082
Eu24 0.00026 0.00017 0.00071
Eu25 0.00074 0.00004 -0.00030
Eu26 0.00014 -0.00023 -0.00063
Eu27 -0.00039 0.00051 0.00051
Eu28 -0.00162 -0.00761 -0.00042
Eu29 0.00047 -0.00072 -0.00023
Eu30 -0.00120 0.00040 -0.00230
Yb1 0.01081 0.03396 -0.00136
Yb2 0.00061 -0.00097 -0.00008
Yb3 0.00011 -0.00002 -0.00015
Yb4 -0.00041 0.00057 0.00109
Yb5 -0.00006 -0.00002 -0.00038
Yb6 0.00029 -0.00048 0.00065
Yb7 0.00012 -0.00059 0.00057
Yb8 0.00005 0.00016 -0.00024
Yb9 0.00114 0.00020 -0.00059
Yb10 0.00019 -0.00145 0.00030
Yb11 -0.00101 -0.00111 -0.00108
Yb12 0.00024 0.00004 -0.00071
Yb13 0.00056 -0.00021 0.00053
Yb14 -0.00021 0.00044 0.00098
Yb15 0.00054 -0.00022 0.00031
Yb16 0.00038 -0.00077 0.00016
Sm1 -0.00098 -0.00019 0.00000
Sm2 -0.00018 -0.00005 0.00029
Sm3 -0.00019 0.00040 -0.00274
Sm4 0.00183 -0.00013 -0.00024
Sm5 -0.00022 0.00084 0.00058
Sm6 -0.00555 -0.00373 0.00502
Sm7 0.00018 -0.00010 0.00048
Sm8 -0.00025 0.00034 0.00018

Yb1 moved by 0.00119 0.00358 0.01452; energy -541683.739129
Eu1 -0.00033 -0.00054 0.00059
Eu2 0.00064 0.00051 -0.00029
Eu3 0.00076 -0.00035 0.00019
Eu4 0.00073 0.00103 -0.00055
Eu5 -0.00406 -0.00332 0.00340
Eu6 -0.00006 0.00030 0.00004
Eu7 0.00064 -0.00062 -0.00064
Eu8 0.00043 -0.00157 0.00071
Eu9 0.00053 0.00075 -0.00117
Eu10 -0.00031 -0.00028 0.00070
Eu11 0.00021 0.00053 -0.00004
Eu12 0.00015 -0.00063 0.00018
Eu13 0.00000 0.00015 -0.00038
Eu14 0.00005 -0.00129 -0.00062
Eu15 0.00036 0.00086 -0.00042
Eu16 -0.00073 0.00140 0.00027
Eu17 -0.00114 0.00038 0.00101
Eu18 -0.00018 -0.00046 -0.00074
Eu19 -0.00002 0.00031 -0.00005
Eu20 -0.00032 -0.00010 -0.00022
Eu21 -0.00111 -0.00001 0.00032
Eu22 0.00023 0.00679 0.00047
Eu23 0.00086 -0.00090 0.00096
Eu24 0.00005 0.00036 0.00013
Eu25 0.00065 0.00019 -0.00020
Eu26 -0.00020 0.00016 -0.00074
Eu27 -0.00035 0.00026 0.00058
Eu28 -0.00056 0.00425 0.00253
Eu29 0.00034 -0.00020 -0.00003
Eu30 0.00209 0.00253 0.01037
Yb1 -0.00071 -0.00833 -0.03440
Yb2 0.00021 0.00007 0.00089
Yb3 0.00006 -0.00019 -0.00015
Yb4 -0.00046 0.00063 0.00112
Yb5 0.00143 -0.00076 -0.00134
Yb6 -0.00014 -0.00052 0.00071
Yb7 0.00054 -0.00042 0.00091
Yb8 -0.00014 0.00008 -0.00031
Yb9 0.00055 -0.00070 -0.00040
Yb10 0.00022 -0.00035 0.00033
Yb11 -0.00087 -0.00083 -0.00096
Yb12 0.00007 0.00046 -0.00066
Yb13 0.00004 -0.00026 0.00022
Yb14 0.00021 0.00072 0.00066
Yb15 0.00071 0.00009 0.00022
Yb16 0.00168 -0.00032 -0.00022
Sm1 -0.00122 -0.00042 0.00038
Sm2 -0.00013 -0.00011 0.00004
Sm3 0.00270 0.00177 0.01065
Sm4 0.00085 0.00046 -0.00009
Sm5 -0.00058 0.00042 0.00064
Sm6 -0.00449 -0.00221 0.00434
Sm7 0.00013 -0.00009 0.00049
Sm8 -0.00001 0.00027 0.00051

Yb1 moved by -0.00119 -0.00358 -0.01452; energy -541683.739093
Eu1 0.00005 -0.00064 0.00096
Eu2 -0.00156 0.00183 -0.00039
Eu3 0.00093 -0.00036 -0.00088
Eu4 0.00030 0.00147 -0.00062
Eu5 0.00289 0.00082 -0.00283
Eu6 -0.00008 0.00041 0.00008
Eu7 0.00055 -0.00034 -0.00127
Eu8 -0.00018 0.00047 -0.00183
Eu9 0.00009 0.00085 -0.00096
Eu10 -0.00021 0.00022 0.00041
Eu11 -0.00012 0.00004 0.00004
Eu12 -0.00002 -0.00066 0.00018
Eu13 -0.00042 0.00043 -0.00036
Eu14 -0.00013 -0.00158 -0.00079
Eu15 0.00013 0.00054 -0.00051
Eu16 0.00000 0.00081 0.00008
Eu17 -0.00097 -0.00032 0.00085
Eu18 -0.00030 0.00005 -0.00073
Eu19 0.00014 0.00047 -0.00070
Eu20 -0.00042 0.00050 -0.00035
Eu21 -0.00186 -0.00018 0.00000
Eu22 -0.00099 -0.00670 -0.00207
Eu23 0.00075 -0.00098 0.00072
Eu24 0.00083 0.00007 0.00101
Eu25 0.00039 -0.00013 -0.00029
Eu26 0.00021 -0.00052 -0.00068
Eu27 -0.00010 0.00035 0.00013
Eu28 -0.00103 -0.00334 0.00044
Eu29 0.00045 -0.00077 -0.00015
Eu30 -0.00355 -0.00091 -0.01093
Yb1 0.00338 0.00709 0.03409
Yb2 -0.00144 0.00041 -0.00115
Yb3 0.00002 -0.00009 -0.00008
Yb4 -0.00023 0.00056 0.00120
Yb5 -0.00051 0.00084 -0.00022
Yb6 0.00046 -0.00044 0.00045
Yb7 -0.00007 -0.00062 0.00064
Yb8 0.00003 0.00038 -0.00039
Yb9 0.00066 -0.00015 -0.00057
Yb10 0.00026 -0.00105 0.00022
Yb11 -0.00081 -0.00114 -0.00113
Yb12 0.00034 0.00022 -0.00063
Yb13 0.00099 -0.00036 0.00086
Yb14 0.00023 0.00064 0.00106
Yb15 0.00054 0.00008 0.00002
Yb16 0.00017 0.00028 -0.00004
Sm1 -0.00110 0.00000 -0.00004
Sm2 -0.00050 -0.00001 0.00022
Sm3 -0.00235 -0.00103 -0.01153
Sm4 0.00138 0.00011 -0.00015
Sm5 -0.00024 0.00108 0.00040
Sm6 0.00311 0.00091 -0.00282
Sm7 0.00021 -0.00013 0.00024
Sm8 -0.00035 0.00050 0.00070

Yb2 moved by 0.01500 0.00000 0.00004; energy -541683.739118
Eu1 -0.00033 -0.00094 0.00090
Eu2 -0.00032 0.00157 -0.00049
Eu3 0.00100 0.00079 -0.00016
Eu4 0.00673 0.00503 -0.00571
Eu5 0.00013 -0.00140 0.00063
Eu6 -0.00041 0.00075 0.00008
Eu7 0.00054 -0.00054 -0.00066
Eu8 0.00568 0.00250 -0.00501
Eu9 0.00031 0.00090 -0.00108
Eu10 -0.00034 -0.00005 0.00048
Eu11 -0.00003 -0.00003 -0.00007
Eu12 0.00024 -0.00067 0.00016
Eu13 0.00038 0.00035 -0.00042
Eu14 0.00004 -0.00152 -0.00087
Eu15 -0.00003 0.00072 -0.00080
Eu16 -0.00049 0.00106 0.00022
Eu17 -0.00116 -0.00027 0.00079
Eu18 -0.00015 0.00157 -0.00048
Eu19 0.00015 0.00019 -0.00010
Eu20 -0.00036 0.00045 -0.00033
Eu21 -0.00135 -0.00013 -0.00015
Eu22 -0.00027 -0.00081 -0.00072
Eu23 0.00081 -0.00088 0.00069
Eu24 0.00018 0.00004 0.00077
Eu25 0.00054 0.00028 -0.00035
Eu26 0.00004 0.00005 -0.00072
Eu27 -0.00023 0.00045 0.00071
Eu28 -0.00110 0.00058 0.00148
Eu29 0.00034 -0.00053 0.00001
Eu30 -0.00001 0.00096 -0.00006
Yb1 0.00928 -0.00423 0.00097
Yb2 -0.03492 -0.00136 0.00019
Yb3 -0.00071 -0.00131 -0.00072
Yb4 -0.00035 0.00049 0.00125
Yb5 0.00083 0.00000 -0.00082
Yb6 0.00015 -0.00048 0.00073
Yb7 0.00009 -0.00059 0.00072
Yb8 -0.00010 0.00034 -0.00042
Yb9 0.00060 -0.00005 -0.00075
Yb10 0.00073 -0.00075 0.00011
Yb11 -0.00002 -0.00079 -0.00068
Yb12 0.00032 0.00029 -0.00061
Yb13 0.00223 0.00012 0.00315
Yb14 0.00955 -0.00344 0.00233
Yb15 0.00044 -0.00004 0.00026
Yb16 0.00296 0.00029 0.00330
Sm1 -0.00118 -0.00024 0.00026
Sm2 -0.00015 0.00000 -0.00015
Sm3 -0.00045 0.00044 -0.00129
Sm4 0.00112 0.00031 0.00026
Sm5 -0.00046 0.00078 0.00046
Sm6 -0.00065 -0.00070 0.00086
Sm7 0.00015 0.00017 0.00093
Sm8 -0.00003 0.00024 0.00085

Yb2 moved by -0.01500 0.00000 -0.00004; energy -541683.739117
Eu1 0.00005 -0.00023 0.00065
Eu2 -0.00055 0.00075 -0.00020
Eu3 0.00071 -0.00146 -0.00052
Eu4 -0.00577 -0.00261 0.00467
Eu5 -0.00126 -0.00103 -0.00006
Eu6 0.00027 -0.00006 0.00003
Eu7 0.00064 -0.00040 -0.00126
Eu8 -0.00534 -0.00356 0.00378
Eu9 0.00032 0.00070 -0.00102
Eu10 -0.00018 -0.00002 0.00063
Eu11 0.00013 0.00060 0.00007
Eu12 -0.00011 -0.00064 0.00020
Eu13 -0.00080 0.00021 -0.00030
Eu14 -0.00012 -0.00136 -0.00055
Eu15 0.00053 0.00067 -0.00011
Eu16 -0.00024 0.00114 0.00012
Eu17 -0.00093 0.00033 0.00108
Eu18 -0.00036 -0.00202 -0.00100
Eu19 -0.00003 0.00060 -0.00064
Eu20 -0.00039 -0.00006 -0.00023
Eu21 -0.00162 -0.00006 0.00047
Eu22 -0.00043 0.00088 -0.00081
Eu23 0.00080 -0.00099 0.00096
Eu24 0.00071 0.00038 0.00038
Eu25 0.00049 -0.00022 -0.00014
Eu26 -0.00003 -0.00039 -0.00069
Eu27 -0.00022 0.00016 0.00001
Eu28 -0.00048 0.00037 0.00147
Eu29 0.00044 -0.00043 -0.00018
Eu30 -0.00133 0.00070 -0.00022
Yb1 -0.00636 0.00288 -0.00121
Yb2 0.03370 0.00184 -0.00045
Yb3 0.00070 0.00101 0.00046
Yb4 -0.00034 0.00070 0.00107
Yb5 0.00007 0.00010 -0.00069
Yb6 0.00019 -0.00047 0.00042
Yb7 0.00038 -0.00045 0.00083
Yb8 0.00000 0.00012 -0.00027
Yb9 0.00061 -0.00081 -0.00023
Yb10 -0.00025 -0.00065 0.00043
Yb11 -0.00169 -0.00117 -0.00139
Yb12 0.00010 0.00039 -0.00065
Yb13 -0.00120 -0.00073 -0.00208
Yb14 -0.00939 0.00496 -0.00065
Yb15 0.00080 0.00021 -0.00002
Yb16 -0.00109 -0.00036 -0.00361
Sm1 -0.00114 -0.00020 0.00007
Sm2 -0.00047 -0.00012 0.00037
Sm3 0.00066 0.00027 0.00000
Sm4 0.00113 0.00024 -0.00052
Sm5 -0.00036 0.00073 0.00059
Sm6 -0.00079 -0.00065 0.00069
Sm7 0.00018 -0.00037 -0.00020
Sm8 -0.00036 0.00052 0.00038

Yb2 moved by 0.00420 0.01440 -0.00007; energy -541683.739101
Eu1 -0.00045 -0.00155 0.00067
Eu2 -0.00018 0.00138 -0.00050
Eu3 0.00205 0.01130 0.00263
Eu4 0.00581 0.00451 -0.00502
Eu5 -0.00049 -0.00040 -0.00008
Eu6 0.00023 -0.00071 -0.00005
Eu7 0.00057 -0.00063 -0.00068
Eu8 0.00447 0.00192 -0.00404
Eu9 0.00039 0.00123 -0.00096
Eu10 -0.00026 -0.00019 0.00064
Eu11 -0.00038 -0.00031 0.00016
Eu12 0.00011 -0.00072 0.00015
Eu13 -0.00032 0.00123 -0.00061
Eu14 0.00002 -0.00136 -0.00081
Eu15 0.00041 0.00072 -0.00044
Eu16 -0.00034 0.00101 0.00022
Eu17 -0.00123 -0.00064 0.00057
Eu18 0.00137 0.01279 0.00182
Eu19 -0.00008 0.00045 -0.00046
Eu20 -0.00021 0.00106 -0.00043
Eu21 -0.00141 -0.00014 -0.00005
Eu22 -0.00064 0.00016 -0.00061
Eu23 0.00084 -0.00089 0.00081
Eu24 0.00023 0.00017 0.00066
Eu25 0.00071 0.00026 -0.00042
Eu26 0.00019 0.00054 -0.00073
Eu27 -0.00009 0.00037 0.00059
Eu28 -0.00073 -0.00024 0.00158
Eu29 0.00041 -0.00061 0.00000
Eu30 -0.00026 0.00159 -0.00018
Yb1 -0.00009 0.00067 -0.00027
Yb2 -0.01178 -0.03671 -0.00042
Yb3 -0.00062 -0.00009 -0.00045
Yb4 -0.00051 0.00059 0.00104
Yb5 0.00043 0.00023 -0.00065
Yb6 0.00018 -0.00059 0.00083
Yb7 0.00006 -0.00067 0.00060
Yb8 0.00002 0.00035 -0.00049
Yb9 0.00076 -0.00020 -0.00059
Yb10 0.00047 -0.00052 0.00026
Yb11 -0.00043 -0.00018 -0.00114
Yb12 0.00014 0.00041 -0.00057
Yb13 0.00129 0.00058 0.00245
Yb14 -0.00142 0.00236 0.00079
Yb15 0.00041 -0.00001 0.00019
Yb16 0.00181 0.00086 0.00187
Sm1 -0.00124 0.00009 0.00025
Sm2 -0.00027 -0.00033 0.00006
Sm3 0.00012 0.00030 -0.00062
Sm4 0.00114 0.00021 -0.00007
Sm5 -0.00046 0.00087 0.00048
Sm6 -0.00068 -0.00089 0.00072
Sm7 0.00008 -0.00002 0.00067
Sm8 -0.00020 0.00036 0.00056

Yb2 moved by -0.00420 -0.01440 0.00007; energy -541683.739070
Eu1 0.00018 0.00039 0.00088
Eu2 -0.00068 0.00094 -0.00018
Eu3 -0.00036 -0.01230 -0.00342
Eu4 -0.00484 -0.00201 0.00392
Eu5 -0.00063 -0.00210 0.00070
Eu6 -0.00036 0.00139 0.00016
Eu7 0.00062 -0.00032 -0.00123
Eu8 -0.00417 -0.00302 0.00286
Eu9 0.00023 0.00038 -0.00115
Eu10 -0.00026 0.00013 0.00047
Eu11 0.00047 0.00086 -0.00016
Eu12 0.00002 -0.00059 0.00022
Eu13 -0.00011 -0.00061 -0.00016
Eu14 -0.00011 -0.00150 -0.00061
Eu15 0.00008 0.00068 -0.00050
Eu16 -0.00039 0.00119 0.00011
Eu17 -0.00087 0.00069 0.00129
Eu18 -0.00182 -0.01288 -0.00321
Eu19 0.00020 0.00034 -0.00028
Eu20 -0.00054 -0.00067 -0.00013
Eu21 -0.00157 -0.00004 0.00036
Eu22 -0.00009 -0.00010 -0.00093
Eu23 0.00077 -0.00099 0.00084
Eu24 0.00065 0.00026 0.00049
Eu25 0.00032 -0.00020 -0.00007
Eu26 -0.00018 -0.00088 -0.00069
Eu27 -0.00036 0.00024 0.00012
Eu28 -0.00086 0.00119 0.00137
Eu29 0.00037 -0.00036 -0.00017
Eu30 -0.00110 0.00008 -0.00009
Yb1 0.00273 -0.00185 -0.00001
Yb2 0.01050 0.03717 0.00016
Yb3 0.00064 -0.00021 0.00020
Yb4 -0.00019 0.00060 0.00128
Yb5 0.00047 -0.00013 -0.00086
Yb6 0.00015 -0.00037 0.00032
Yb7 0.00042 -0.00036 0.00096
Yb8 -0.00012 0.00011 -0.00020
Yb9 0.00044 -0.00065 -0.00039
Yb10 0.00001 -0.00089 0.00029
Yb11 -0.00126 -0.00178 -0.00095
Yb12 0.00028 0.00026 -0.00070
Yb13 -0.00025 -0.00119 -0.00136
Yb14 0.00188 -0.00101 0.00094
Yb15 0.00084 0.00019 0.00005
Yb16 0.00008 -0.00094 -0.00222
Sm1 -0.00107 -0.00054 0.00007
Sm2 -0.00035 0.00021 0.00017
Sm3 0.00011 0.00041 -0.00067
Sm4 0.00106 0.00034 -0.00016
Sm5 -0.00037 0.00063 0.00057
Sm6 -0.00073 -0.00046 0.00082
Sm7 0.00025 -0.00018 0.00006
Sm8 -0.00018 0.00040 0.00068

Yb2 moved by 0.00119 0.00358 0.01452; energy -541683.739123
Eu1 -0.00023 -0.00067 0.00067
Eu2 -0.00043 0.00120 -0.00037
Eu3 0.00146 0.00529 0.00108
Eu4 -0.00327 -0.00088 0.00286
Eu5 -0.00037 -0.00123 0.00119
Eu6 -0.00009 0.00009 0.00006
Eu7 0.00079 -0.00052 -0.00152
Eu8 -0.00330 -0.00217 0.00211
Eu9 0.00035 0.00103 -0.00106
Eu10 -0.00044 -0.00001 0.00045
Eu11 -0.00024 0.00006 0.00003
Eu12 0.00016 -0.00070 0.00026
Eu13 -0.00011 0.00044 0.00055
Eu14 -0.00012 -0.00146 -0.00062
Eu15 -0.00016 0.00072 -0.00087
Eu16 -0.00050 0.00127 0.00020
Eu17 -0.00126 -0.00053 0.00035
Eu18 0.00054 0.00579 0.00032
Eu19 0.00017 0.00023 -0.00042
Eu20 -0.00016 0.00056 -0.00044
Eu21 -0.00178 -0.00003 0.00025
Eu22 -0.00089 -0.00019 -0.00003
Eu23 0.00083 -0.00092 0.00097
Eu24 0.00049 0.00027 0.00047
Eu25 0.00054 0.00005 -0.00023
Eu26 0.00013 0.00012 -0.00080
Eu27 0.00020 0.00046 0.00054
Eu28 -0.00081 0.00020 0.00156
Eu29 0.00066 -0.00058 -0.00013
Eu30 -0.00042 0.00099 0.00022
Yb1 0.00184 -0.00059 0.00087
Yb2 -0.00333 -0.00952 -0.03445
Yb3 -0.00080 -0.00059 0.00045
Yb4 -0.00022 0.00046 0.00143
Yb5 0.00041 0.00022 -0.00070
Yb6 0.00032 -0.00046 -0.00020
Yb7 0.00023 -0.00056 0.00063
Yb8 -0.00013 0.00019 -0.00037
Yb9 0.00057 -0.00041 -0.00057
Yb10 0.00039 -0.00055 0.00027
Yb11 -0.00048 -0.00104 -0.00053
Yb12 0.00006 0.00048 -0.00041
Yb13 0.00382 0.00117 0.01109
Yb14 0.00134 0.00076 0.00203
Yb15 0.00079 0.00021 0.00002
Yb16 0.00451 0.00143 0.01086
Sm1 -0.00116 -0.00012 0.00020
Sm2 -0.00058 -0.00038 0.00017
Sm3 -0.00038 0.00048 -0.00113
Sm4 0.00136 0.00017 -0.00020
Sm5 -0.00048 0.00085 0.00061
Sm6 -0.00029 -0.00096 0.00073
Sm7 0.00039 -0.00010 0.00053
Sm8 0.00005 -0.00005 0.00095

Yb2 moved by -0.00119 -0.00358 -0.01452; energy -541683.739091
Eu1 -0.00005 -0.00053 0.00087
Eu2 -0.00044 0.00111 -0.00031
Eu3 0.00022 -0.00605 -0.00175
Eu4 0.00428 0.00336 -0.00403
Eu5 -0.00076 -0.00125 -0.00060
Eu6 -0.00006 0.00063 0.00005
Eu7 0.00039 -0.00045 -0.00037
Eu8 0.00358 0.00110 -0.00324
Eu9 0.00026 0.00057 -0.00108
Eu10 -0.00009 -0.00006 0.00065
Eu11 0.00033 0.00050 -0.00003
Eu12 -0.00002 -0.00059 0.00010
Eu13 -0.00030 0.00016 -0.00129
Eu14 0.00002 -0.00141 -0.00079
Eu15 0.00065 0.00066 -0.00005
Eu16 -0.00024 0.00093 0.00013
Eu17 -0.00085 0.00057 0.00150
Eu18 -0.00100 -0.00616 -0.00181
Eu19 -0.00006 0.00055 -0.00033
Eu20 -0.00059 -0.00017 -0.00013
Eu21 -0.00119 -0.00016 0.00006
Eu22 0.00013 0.00024 -0.00152
Eu23 0.00080 -0.00097 0.00069
Eu24 0.00041 0.00018 0.00068
Eu25 0.00050 0.00003 -0.00025
Eu26 -0.00013 -0.00047 -0.00061
Eu27 -0.00066 0.00014 0.00017
Eu28 -0.00076 0.00075 0.00140
Eu29 0.00012 -0.00037 -0.00005
Eu30 -0.00091 0.00064 -0.00053
Yb1 0.00080 -0.00060 -0.00113
Yb2 0.00208 0.01003 0.03420
Yb3 0.00086 0.00031 -0.00069
Yb4 -0.00047 0.00073 0.00090
Yb5 0.00048 -0.00012 -0.00081
Yb6 0.00001 -0.00049 0.00134
Yb7 0.00025 -0.00046 0.00093
Yb8 0.00003 0.00027 -0.00032
Yb9 0.00063 -0.00044 -0.00039
Yb10 0.00010 -0.00085 0.00028
Yb11 -0.00126 -0.00087 -0.00148
Yb12 0.00036 0.00019 -0.00086
Yb13 -0.00292 -0.00183 -0.01038
Yb14 -0.00086 0.00059 -0.00031
Yb15 0.00047 -0.00003 0.00022
Yb16 -0.00249 -0.00147 -0.01084
Sm1 -0.00116 -0.00033 0.00013
Sm2 -0.00004 0.00026 0.00006
Sm3 0.00062 0.00023 -0.00016
Sm4 0.00086 0.00038 -0.00005
Sm5 -0.00033 0.00066 0.00044
Sm6 -0.00113 -0.00039 0.00080
Sm7 -0.00006 -0.00010 0.00022
Sm8 -0.00042 0.00081 0.00029

Yb3 moved by 0.01500 0.00000 0.00004; energy -541683.739100
Eu1 0.00038 -0.00089 0.00093
Eu2 0.00614 0.00479 -0.00576
Eu3 0.00996 -0.00492 0.00047
Eu4 0.00138 0.00189 0.00286
Eu5 -0.00090 -0.00132 0.00023
Eu6 -0.00010 0.00018 0.00008
Eu7 0.00047 -0.00074 -0.00081
Eu8 -0.00009 0.00001 -0.00077
Eu9 0.00022 0.00100 -0.00117
Eu10 -0.00031 -0.00003 0.00045
Eu11 -0.00012 0.00053 -0.00004
Eu12 -0.00007 -0.00066 0.00020
Eu13 -0.00040 0.00000 -0.00022
Eu14 -0.00017 -0.00139 -0.00086
Eu15 0.00079 0.00055 -0.00045
Eu16 -0.00011 0.00099 -0.00019
Eu17 -0.00093 -0.00002 0.00086
Eu18 -0.00016 0.00013 -0.00077
Eu19 -0.00018 0.00022 -0.00035
Eu20 -0.00047 0.00009 -0.00006
Eu21 -0.00155 -0.00014 -0.00024
Eu22 0.00006 -0.00026 -0.00094
Eu23 0.00070 -0.00085 0.00103
Eu24 0.00059 0.00030 0.00083
Eu25 0.00054 -0.00005 -0.00029
Eu26 0.00017 0.00074 -0.00057
Eu27 0.00109 0.00077 0.00350
Eu28 -0.00064 0.00097 0.00144
Eu29 0.00043 -0.00023 -0.00017
Eu30 -0.00040 0.00079 0.00014
Yb1 0.00135 -0.00068 -0.00010
Yb2 -0.00129 -0.00019 -0.00080
Yb3 -0.03688 -0.00029 0.00047
Yb4 -0.00039 0.00070 0.00106
Yb5 -0.00026 -0.00085 -0.00136
Yb6 0.00011 -0.00049 0.00033
Yb7 -0.00001 0.00051 0.00197
Yb8 -0.00004 0.00020 -0.00035
Yb9 0.00042 -0.00054 -0.00051
Yb10 0.00023 -0.00080 0.00034
Yb11 -0.00099 -0.00117 -0.00114
Yb12 0.00028 0.00030 -0.00039
Yb13 0.00723 0.00333 -0.00466
Yb14 0.00105 0.00201 0.00119
Yb15 0.00081 -0.00026 0.00050
Yb16 0.00099 0.00014 0.00010
Sm1 -0.00078 -0.00056 -0.00002
Sm2 -0.00028 0.00012 0.00021
Sm3 0.00043 0.00054 -0.00082
Sm4 0.00135 0.00093 0.00019
Sm5 -0.00036 0.00073 0.00064
Sm6 0.01047 -0.00612 0.00273
Sm7 0.00037 -0.00038 0.00031
Sm8 -0.00016 0.00033 0.00066

Yb3 moved by -0.01500 0.00000 -0.00004; energy -541683.739095
Eu1 -0.00066 -0.00027 0.00060
Eu2 -0.00707 -0.00255 0.00520
Eu3 -0.00806 0.00407 -0.00113
Eu4 -0.00037 0.00060 -0.00403
Eu5 -0.00025 -0.00113 0.00035
Eu6 -0.00004 0.00052 0.00003
Eu7 0.00072 -0.00021 -0.00110
Eu8 0.00035 -0.00113 -0.00035
Eu9 0.00039 0.00059 -0.00094
Eu10 -0.00022 -0.00003 0.00065
Eu11 0.00021 0.00005 0.00003
Eu12 0.00020 -0.00064 0.00016
Eu13 -0.00003 0.00058 -0.00051
Eu14 0.00009 -0.00148 -0.00056
Eu15 -0.00029 0.00082 -0.00046
Eu16 -0.00062 0.00121 0.00052
Eu17 -0.00117 0.00008 0.00100
Eu18 -0.00033 -0.00055 -0.00070
Eu19 0.00030 0.00056 -0.00039
Eu20 -0.00027 0.00031 -0.00051
Eu21 -0.00143 -0.00004 0.00055
Eu22 -0.00082 0.00030 -0.00062
Eu23 0.00091 -0.00102 0.00064
Eu24 0.00030 0.00013 0.00033
Eu25 0.00050 0.00013 -0.00020
Eu26 -0.00015 -0.00105 -0.00082
Eu27 -0.00152 -0.00016 -0.00277
Eu28 -0.00094 -0.00003 0.00150
Eu29 0.00035 -0.00074 0.00000
Eu30 -0.00098 0.00088 -0.00040
Yb1 0.00133 -0.00052 -0.00018
Yb2 0.00013 0.00072 0.00057
Yb3 0.03697 -0.00001 -0.00067
Yb4 -0.00030 0.00049 0.00126
Yb5 0.00107 0.00092 -0.00018
Yb6 0.00022 -0.00047 0.00083
Yb7 0.00051 -0.00155 -0.00043
Yb8 -0.00006 0.00026 -0.00034
Yb9 0.00078 -0.00032 -0.00047
Yb10 0.00025 -0.00061 0.00021
Yb11 -0.00069 -0.00080 -0.00095
Yb12 0.00015 0.00037 -0.00089
Yb13 -0.00610 -0.00386 0.00560
Yb14 -0.00062 -0.00070 0.00051
Yb15 0.00044 0.00044 -0.00026
Yb16 0.00091 -0.00021 -0.00044
Sm1 -0.00153 0.00011 0.00035
Sm2 -0.00032 -0.00024 0.00004
Sm3 -0.00020 0.00017 -0.00045
Sm4 0.00084 -0.00037 -0.00041
Sm5 -0.00046 0.00077 0.00041
Sm6 -0.01219 0.00496 -0.00125
Sm7 -0.00004 0.00018 0.00042
Sm8 -0.00021 0.00043 0.00058

Yb3 moved by 0.00420 0.01440 -0.00007; energy -541683.739081
Eu1 0.00006 0.00022 0.00075
Eu2 0.00517 0.00394 -0.00472
Eu3 -0.00085 0.00063 -0.00039
Eu4 0.00112 0.00114 0.00139
Eu5 -0.00052 -0.00119 0.00037
Eu6 -0.00046 -0.00044 0.00017
Eu7 0.00040 -0.00055 -0.00096
Eu8 0.00064 -0.00022 -0.00047
Eu9 0.00030 0.00087 -0.00105
Eu10 -0.00023 0.00004 0.00044
Eu11 0.00017 -0.00012 0.00008
Eu12 -0.00012 -0.00090 0.00012
Eu13 -0.00077 -0.00068 -0.00009
Eu14 -0.00008 -0.00145 -0.00066
Eu15 0.00032 0.00195 -0.00076
Eu16 -0.00029 0.00097 0.00003
Eu17 -0.00095 0.00010 0.00092
Eu18 0.00002 0.00017 -0.00089
Eu19 0.00002 0.00033 -0.00032
Eu20 -0.00033 0.00013 -0.00034
Eu21 -0.00145 0.00009 0.00025
Eu22 -0.00054 0.00015 -0.00068
Eu23 0.00073 -0.00095 0.00086
Eu24 0.00032 0.00035 0.00081
Eu25 0.00053 -0.00017 -0.00032
Eu26 0.00085 0.01046 0.00189
Eu27 0.00050 0.00053 0.00242
Eu28 -0.00045 0.00067 0.00149
Eu29 0.00065 0.00017 -0.00008
Eu30 -0.00067 0.00062 -0.00017
Yb1 0.00119 -0.00070 -0.00014
Yb2 -0.00192 0.00052 -0.00077
Yb3 -0.01044 -0.03735 0.00094
Yb4 -0.00018 0.00082 0.00099
Yb5 -0.00018 -0.00014 -0.00118
Yb6 0.00018 -0.00041 0.00056
Yb7 0.00097 -0.00036 0.00027
Yb8 -0.00008 0.00042 -0.00023
Yb9 0.00085 -0.00097 -0.00055
Yb10 0.00022 -0.00030 0.00036
Yb11 -0.00105 -0.00139 -0.00137
Yb12 0.00035 0.00040 -0.00052
Yb13 0.00584 0.00332 -0.00350
Yb14 0.00183 0.01541 0.00422
Yb15 0.00055 0.00009 0.00005
Yb16 0.00100 0.00002 0.00013
Sm1 -0.00141 -0.00008 0.00015
Sm2 -0.00053 0.00000 0.00007
Sm3 -0.00004 0.00036 -0.00085
Sm4 0.00202 0.00091 -0.00082
Sm5 -0.00055 0.00049 0.00046
Sm6 -0.00283 0.00164 0.00053
Sm7 0.00023 -0.00001 0.00049
Sm8 -0.00014 0.00042 0.00053

Yb3 moved by -0.00420 -0.01440 0.00007; energy -541683.739089
Eu1 -0.00033 -0.00141 0.00080
Eu2 -0.00609 -0.00164 0.00411
Eu3 0.00251 -0.00133 -0.00031
Eu4 -0.00011 0.00134 -0.00259
Eu5 -0.00061 -0.00127 0.00023
Eu6 0.00032 0.00115 -0.00007
Eu7 0.00079 -0.00040 -0.00095
Eu8 -0.00038 -0.00088 -0.00066
Eu9 0.00031 0.00073 -0.00105
Eu10 -0.00029 -0.00011 0.00066
Eu11 -0.00008 0.00071 -0.00008
Eu12 0.00026 -0.00039 0.00025
Eu13 0.00032 0.00124 -0.00064
Eu14 0.00000 -0.00142 -0.00076
Eu15 0.00015 -0.00051 -0.00020
Eu16 -0.00043 0.00123 0.00030
Eu17 -0.00114 -0.00005 0.00095
Eu18 -0.00051 -0.00059 -0.00059
Eu19 0.00010 0.00045 -0.00042
Eu20 -0.00041 0.00027 -0.00023
Eu21 -0.00153 -0.00028 0.00006
Eu22 -0.00022 -0.00011 -0.00087
Eu23 0.00088 -0.00091 0.00080
Eu24 0.00056 0.00008 0.00034
Eu25 0.00050 0.00025 -0.00017
Eu26 -0.00086 -0.01109 -0.00337
Eu27 -0.00094 0.00008 -0.00168
Eu28 -0.00113 0.00026 0.00146
Eu29 0.00012 -0.00113 -0.00008
Eu30 -0.00069 0.00104 -0.00010
Yb1 0.00147 -0.00050 -0.00013
Yb2 0.00070 0.00000 0.00053
Yb3 0.01050 0.03699 -0.00118
Yb4 -0.00052 0.00037 0.00133
Yb5 0.00102 0.00021 -0.00034
Yb6 0.00015 -0.00055 0.00059
Yb7 -0.00050 -0.00070 0.00127
Yb8 -0.00002 0.00003 -0.00046
Yb9 0.00037 0.00010 -0.00042
Yb10 0.00027 -0.00110 0.00019
Yb11 -0.00064 -0.00058 -0.00074
Yb12 0.00007 0.00028 -0.00075
Yb13 -0.00474 -0.00393 0.00451
Yb14 -0.00136 -0.01362 -0.00236
Yb15 0.00070 0.00009 0.00019
Yb16 0.00089 -0.00009 -0.00046
Sm1 -0.00091 -0.00037 0.00018
Sm2 -0.00008 -0.00012 0.00016
Sm3 0.00028 0.00035 -0.00043
Sm4 0.00019 -0.00036 0.00056
Sm5 -0.00027 0.00102 0.00058
Sm6 0.00143 -0.00301 0.00101
Sm7 0.00010 -0.00019 0.00024
Sm8 -0.00023 0.00033 0.00071

Yb3 moved by 0.00119 0.00358 0.01452; energy -541683.739086
Eu1 -0.00011 -0.00060 0.00147
Eu2 -0.00450 -0.00114 0.00317
Eu3 0.00173 -0.00066 -0.00008
Eu4 0.00417 0.00267 0.01108
Eu5 -0.00092 -0.00129 -0.00003
Eu6 -0.00001 0.00014 0.00009
Eu7 0.00073 -0.00046 -0.00118
Eu8 0.00003 -0.00042 -0.00052
Eu9 0.00033 0.00084 -0.00116
Eu10 -0.00033 -0.00005 0.00062
Eu11 0.00003 0.00022 -0.00012
Eu12 -0.00016 -0.00093 0.00003
Eu13 -0.00015 0.00023 -0.00036
Eu14 -0.00024 -0.00141 -0.00071
Eu15 0.00038 0.00020 0.00062
Eu16 -0.00053 0.00116 0.00020
Eu17 -0.00109 0.00007 0.00104
Eu18 -0.00024 0.00008 -0.00089
Eu19 0.00023 0.00055 -0.00040
Eu20 -0.00047 0.00025 -0.00022
Eu21 -0.00146 0.00004 0.00028
Eu22 -0.00059 0.00018 -0.00085
Eu23 0.00086 -0.00092 0.00042
Eu24 0.00069 0.00032 -0.00009
Eu25 0.00068 -0.00027 -0.00004
Eu26 0.00019 0.00479 0.00059
Eu27 0.00322 0.00196 0.01189
Eu28 -0.00083 0.00061 0.00139
Eu29 0.00049 -0.00018 -0.00019
Eu30 -0.00058 0.00055 -0.00015
Yb1 0.00151 -0.00065 -0.00018
Yb2 -0.00153 0.00015 0.00037
Yb3 -0.00228 -0.00867 -0.03533
Yb4 -0.00036 0.00051 0.00131
Yb5 -0.00024 -0.00035 -0.00015
Yb6 -0.00007 -0.00039 0.00034
Yb7 0.00163 -0.00144 -0.00013
Yb8 -0.00007 0.00042 -0.00027
Yb9 0.00063 -0.00061 -0.00051
Yb10 0.00020 -0.00004 0.00047
Yb11 -0.00099 -0.00154 -0.00139
Yb12 0.00048 0.00044 -0.00058
Yb13 -0.00338 -0.00216 0.00464
Yb14 0.00093 0.00767 0.00274
Yb15 0.00076 0.00008 0.00009
Yb16 0.00121 -0.00001 -0.00001
Sm1 -0.00154 -0.00008 0.00027
Sm2 -0.00100 0.00035 -0.00011
Sm3 -0.00039 0.00012 -0.00036
Sm4 0.00201 0.00011 -0.00091
Sm5 -0.00024 0.00047 0.00084
Sm6 0.00074 -0.00105 0.00138
Sm7 0.00025 -0.00016 0.00078
Sm8 0.00014 0.00030 0.00071

Yb3 moved by -0.00119 -0.00358 -0.01452; energy -541683.739119
Eu1 -0.00017 -0.00055 0.00007
Eu2 0.00362 0.00343 -0.00386
Eu3 -0.00008 -0.00003 -0.00060
Eu4 -0.00301 -0.00016 -0.01194
Eu5 -0.00022 -0.00117 0.00061
Eu6 -0.00014 0.00057 0.00001
Eu7 0.00046 -0.00048 -0.00074
Eu8 0.00022 -0.00069 -0.00061
Eu9 0.00029 0.00077 -0.00095
Eu10 -0.00019 -0.00002 0.00048
Eu11 0.00006 0.00034 0.00013
Eu12 0.00029 -0.00036 0.00033
Eu13 -0.00027 0.00036 -0.00037
Eu14 0.00015 -0.00146 -0.00071
Eu15 0.00010 0.00121 -0.00155
Eu16 -0.00020 0.00104 0.00013
Eu17 -0.00101 -0.00001 0.00083
Eu18 -0.00024 -0.00050 -0.00059
Eu19 -0.00011 0.00023 -0.00034
Eu20 -0.00027 0.00015 -0.00035
Eu21 -0.00151 -0.00023 0.00003
Eu22 -0.00018 -0.00014 -0.00070
Eu23 0.00075 -0.00095 0.00126
Eu24 0.00021 0.00011 0.00122
Eu25 0.00035 0.00034 -0.00044
Eu26 -0.00018 -0.00516 -0.00198
Eu27 -0.00378 -0.00141 -0.01151
Eu28 -0.00075 0.00033 0.00156
Eu29 0.00029 -0.00078 0.00003
Eu30 -0.00077 0.00112 -0.00011
Yb1 0.00115 -0.00055 -0.00009
Yb2 0.00028 0.00035 -0.00061
Yb3 0.00235 0.00838 0.03510
Yb4 -0.00034 0.00069 0.00102
Yb5 0.00110 0.00045 -0.00138
Yb6 0.00039 -0.00057 0.00081
Yb7 -0.00114 0.00037 0.00164
Yb8 -0.00004 0.00003 -0.00042
Yb9 0.00057 -0.00024 -0.00047
Yb10 0.00029 -0.00136 0.00007
Yb11 -0.00070 -0.00044 -0.00072
Yb12 -0.00006 0.00024 -0.00070
Yb13 0.00444 0.00156 -0.00357
Yb14 -0.00048 -0.00625 -0.00104
Yb15 0.00050 0.00010 0.00015
Yb16 0.00068 -0.00006 -0.00033
Sm1 -0.00077 -0.00036 0.00006
Sm2 0.00040 -0.00048 0.00037
Sm3 0.00062 0.00059 -0.00091
Sm4 0.00015 0.00047 0.00073
Sm5 -0.00059 0.00103 0.00020
Sm6 -0.00212 -0.00032 0.00016
Sm7 0.00008 -0.00004 -0.00005
Sm8 -0.00052 0.00046 0.00053

Yb4 moved by 0.01500 0.00000 0.00004; energy -541683.739139
Eu1 -0.00024 -0.00074 0.00070
Eu2 -0.00043 0.00110 -0.00020
Eu3 0.00079 -0.00031 -0.00041
Eu4 0.00045 0.00146 -0.00070
Eu5 -0.00070 -0.00130 0.00050
Eu6 -0.00024 0.00039 -0.00009
Eu7 0.00913 -0.00462 0.00080
Eu8 -0.00002 -0.00050 -0.00080
Eu9 0.00089 0.00140 0.00246
Eu10 0.00799 -0.00444 0.00216
Eu11 0.00009 0.00036 0.00045
Eu12 0.00042 0.00012 0.00038
Eu13 0.00072 0.00085 0.00315
Eu14 0.00009 -0.00154 -0.00039
Eu15 0.00621 0.00424 -0.00582
Eu16 -0.00051 0.00151 0.00042
Eu17 -0.00010 -0.00023 0.00099
Eu18 -0.00040 -0.00020 -0.00111
Eu19 -0.00029 0.00040 -0.00057
Eu20 -0.00037 0.00009 -0.00062
Eu21 -0.00161 0.00021 0.00021
Eu22 -0.00010 0.00006 -0.00070
Eu23 0.00090 0.00016 0.00123
Eu24 0.00117 0.00044 0.00056
Eu25 0.00549 0.00351 -0.00419
Eu26 0.00009 -0.00027 -0.00091
Eu27 -0.00032 -0.00014 0.00047
Eu28 -0.00066 0.00046 0.00151
Eu29 0.00093 -0.00055 -0.00012
Eu30 -0.00056 0.00049 0.00009
Yb1 0.00137 -0.00055 -0.00027
Yb2 -0.00063 0.00008 0.00005
Yb3 0.00000 0.00005 -0.00017
Yb4 -0.02995 0.00081 0.00152
Yb5 0.00038 0.00000 -0.00070
Yb6 0.00015 -0.00073 0.00051
Yb7 0.00034 -0.00024 0.00070
Yb8 -0.00174 -0.00097 -0.00103
Yb9 0.00072 -0.00051 -0.00079
Yb10 0.00025 -0.00063 0.00066
Yb11 -0.00087 -0.00106 -0.00106
Yb12 0.00005 0.00032 -0.00058
Yb13 0.00132 -0.00005 0.00025
Yb14 0.00021 0.00073 0.00117
Yb15 0.00047 0.00005 0.00032
Yb16 0.00083 0.00001 -0.00015
Sm1 -0.00097 -0.00048 -0.00015
Sm2 -0.00053 0.00077 -0.00069
Sm3 0.00035 0.00018 -0.00044
Sm4 0.00106 0.00017 -0.00041
Sm5 -0.00095 -0.00003 -0.00001
Sm6 -0.00098 -0.00095 0.00122
Sm7 0.00054 -0.00031 0.00021
Sm8 -0.00026 0.00086 0.00027

Yb4 moved by -0.01500 0.00000 -0.00004; energy -541683.739166
Eu1 -0.00004 -0.00044 0.00084
Eu2 -0.00044 0.00122 -0.00048
Eu3 0.00089 -0.00041 -0.00029
Eu4 0.00058 0.00105 -0.00047
Eu5 -0.00044 -0.00116 0.00008
Eu6 0.00010 0.00031 0.00020
Eu7 -0.00772 0.00353 -0.00267
Eu8 0.00027 -0.00061 -0.00034
Eu9 -0.00024 0.00021 -0.00457
Eu10 -0.00870 0.00452 -0.00110
Eu11 0.00001 0.00021 -0.00045
Eu12 -0.00032 -0.00146 -0.00003
Eu13 -0.00117 -0.00028 -0.00388
Eu14 -0.00019 -0.00133 -0.00103
Eu15 -0.00578 -0.00290 0.00502
Eu16 -0.00021 0.00070 -0.00009
Eu17 -0.00197 0.00029 0.00087
Eu18 -0.00010 -0.00021 -0.00036
Eu19 0.00042 0.00038 -0.00016
Eu20 -0.00036 0.00032 0.00005
Eu21 -0.00137 -0.00040 0.00010
Eu22 -0.00066 -0.00002 -0.00085
Eu23 0.00074 -0.00198 0.00044
Eu24 -0.00029 -0.00003 0.00059
Eu25 -0.00438 -0.00339 0.00359
Eu26 -0.00009 -0.00008 -0.00050
Eu27 -0.00013 0.00075 0.00024
Eu28 -0.00092 0.00049 0.00144
Eu29 -0.00015 -0.00041 -0.00004
Eu30 -0.00080 0.00118 -0.00036
Yb1 0.00129 -0.00065 0.00000
Yb2 -0.00063 0.00041 -0.00030
Yb3 0.00008 -0.00032 -0.00006
Yb4 0.02923 0.00038 0.00080
Yb5 0.00052 0.00010 -0.00081
Yb6 0.00017 -0.00024 0.00065
Yb7 0.00013 -0.00080 0.00085
Yb8 0.00167 0.00145 0.00034
Yb9 0.00048 -0.00034 -0.00019
Yb10 0.00023 -0.00077 -0.00011
Yb11 -0.00081 -0.00091 -0.00104
Yb12 0.00038 0.00035 -0.00069
Yb13 -0.00030 -0.00057 0.00083
Yb14 0.00023 0.00062 0.00054
Yb15 0.00081 0.00012 -0.00009
Yb16 0.00106 -0.00008 -0.00018
Sm1 -0.00135 0.00004 0.00047
Sm2 -0.00010 -0.00089 0.00092
Sm3 -0.00012 0.00053 -0.00083
Sm4 0.00115 0.00037 0.00018
Sm5 0.00005 0.00148 0.00103
Sm6 -0.00043 -0.00040 0.00031
Sm7 -0.00020 0.00011 0.00053
Sm8 -0.00011 -0.00010 0.00097

Yb4 moved by 0.00420 0.01440 -0.00007; energy -541683.739146
Eu1 -0.00041 -0.00057 0.00080
Eu2 -0.00028 0.00094 -0.00043
Eu3 0.00081 -0.00024 -0.00047
Eu4 0.00079 0.00133 -0.00072
Eu5 -0.00078 -0.00112 0.00050
Eu6 -0.00008 0.00047 0.00008
Eu7 -0.00072 0.00064 -0.00101
Eu8 0.00007 -0.00056 -0.00068
Eu9 0.00091 0.00086 0.00123
Eu10 -0.00232 0.00070 0.00019
Eu11 0.00018 0.00029 0.00026
Eu12 0.00194 0.00956 0.00184
Eu13 0.00062 0.00034 0.00209
Eu14 0.00006 -0.00175 -0.00044
Eu15 0.00495 0.00347 -0.00464
Eu16 0.00010 0.00060 0.00037
Eu17 -0.00069 0.00045 0.00072
Eu18 -0.00028 -0.00010 -0.00065
Eu19 0.00004 0.00034 -0.00048
Eu20 -0.00035 0.00010 -0.00047
Eu21 -0.00133 0.00078 0.00030
Eu22 -0.00023 0.00021 -0.00085
Eu23 0.00189 0.01108 0.00340
Eu24 0.00064 0.00061 0.00088
Eu25 0.00487 0.00271 -0.00359
Eu26 -0.00002 -0.00042 -0.00094
Eu27 -0.00017 -0.00063 0.00042
Eu28 -0.00069 0.00039 0.00145
Eu29 0.00024 0.00022 0.00028
Eu30 -0.00095 0.00085 -0.00007
Yb1 0.00137 -0.00056 -0.00015
Yb2 -0.00073 0.00022 -0.00021
Yb3 0.00013 0.00011 -0.00028
Yb4 -0.00843 -0.02938 0.00007
Yb5 0.00035 0.00032 -0.00054
Yb6 -0.00023 -0.00124 0.00041
Yb7 0.00037 0.00014 0.00089
Yb8 -0.00174 -0.00018 -0.00088
Yb9 0.00067 -0.00047 -0.00062
Yb10 0.00035 -0.00074 0.00047
Yb11 -0.00102 -0.00140 -0.00132
Yb12 0.00018 -0.00003 -0.00053
Yb13 0.00093 -0.00062 0.00131
Yb14 0.00028 0.00068 0.00101
Yb15 0.00056 0.00002 0.00016
Yb16 0.00086 0.00028 -0.00009
Sm1 -0.00144 -0.00018 0.00015
Sm2 0.00016 -0.00001 -0.00044
Sm3 0.00006 0.00021 -0.00061
Sm4 0.00112 0.00032 -0.00035
Sm5 -0.00195 0.00098 0.00024
Sm6 -0.00115 -0.00082 0.00104
Sm7 0.00009 0.00003 0.00031
Sm8 0.00036 0.00076 0.00049

Yb4 moved by -0.00420 -0.01440 0.00007; energy -541683.739139
Eu1 0.00013 -0.00060 0.00076
Eu2 -0.00059 0.00137 -0.00026
Eu3 0.00088 -0.00046 -0.00023
Eu4 0.00026 0.00117 -0.00045
Eu5 -0.00035 -0.00133 0.00008
Eu6 -0.00006 0.00022 0.00003
Eu7 0.00188 -0.00156 -0.00092
Eu8 0.00019 -0.00056 -0.00044
Eu9 -0.00025 0.00077 -0.00329
Eu10 0.00184 -0.00077 0.00093
Eu11 -0.00009 0.00028 -0.00027
Eu12 -0.00180 -0.01057 -0.00142
Eu13 -0.00108 0.00024 -0.00285
Eu14 -0.00014 -0.00111 -0.00098
Eu15 -0.00450 -0.00207 0.00379
Eu16 -0.00084 0.00161 -0.00004
Eu17 -0.00141 -0.00037 0.00116
Eu18 -0.00021 -0.00031 -0.00082
Eu19 0.00008 0.00045 -0.00025
Eu20 -0.00039 0.00031 -0.00011
Eu21 -0.00165 -0.00096 0.00002
Eu22 -0.00054 -0.00017 -0.00071
Eu23 -0.00030 -0.01326 -0.00183
Eu24 0.00023 -0.00019 0.00025
Eu25 -0.00378 -0.00265 0.00302
Eu26 0.00003 0.00006 -0.00049
Eu27 -0.00027 0.00125 0.00029
Eu28 -0.00090 0.00056 0.00151
Eu29 0.00055 -0.00120 -0.00047
Eu30 -0.00041 0.00083 -0.00020
Yb1 0.00129 -0.00063 -0.00013
Yb2 -0.00053 0.00027 -0.00004
Yb3 -0.00005 -0.00038 0.00005
Yb4 0.00772 0.03057 0.00227
Yb5 0.00054 -0.00022 -0.00097
Yb6 0.00056 0.00028 0.00075
Yb7 0.00010 -0.00118 0.00066
Yb8 0.00165 0.00066 0.00019
Yb9 0.00054 -0.00039 -0.00036
Yb10 0.00014 -0.00066 0.00008
Yb11 -0.00066 -0.00057 -0.00078
Yb12 0.00025 0.00070 -0.00074
Yb13 0.00010 -0.00005 -0.00020
Yb14 0.00016 0.00067 0.00070
Yb15 0.00068 0.00016 0.00008
Yb16 0.00103 -0.00034 -0.00024
Sm1 -0.00088 -0.00027 0.00016
Sm2 -0.00076 -0.00011 0.00067
Sm3 0.00016 0.00051 -0.00066
Sm4 0.00109 0.00023 0.00012
Sm5 0.00109 0.00049 0.00080
Sm6 -0.00028 -0.00053 0.00050
Sm7 0.00027 -0.00023 0.00044
Sm8 -0.00074 -0.00001 0.00074

Yb4 moved by 0.00119 0.00358 0.01452; energy -541683.739130
Eu1 -0.00011 -0.00041 0.00024
Eu2 -0.00034 0.00077 -0.00032
Eu3 0.00073 -0.00050 -0.00019
Eu4 0.00042 0.00120 -0.00041
Eu5 -0.00055 -0.00124 0.00019
Eu6 -0.00007 0.00048 0.00054
Eu7 0.00149 -0.00085 -0.00077
Eu8 -0.00006 -0.00051 -0.00081
Eu9 0.00443 0.00261 0.01030
Eu10 0.00080 -0.00054 0.00050
Eu11 0.00050 0.00048 0.00014
Eu12 0.00081 0.00379 0.00067
Eu13 0.00354 0.00148 0.01105
Eu14 0.00027 -0.00148 -0.00068
Eu15 -0.00364 -0.00149 0.00263
Eu16 -0.00021 0.00092 0.00009
Eu17 -0.00128 0.00025 0.00121
Eu18 -0.00041 -0.00008 -0.00061
Eu19 -0.00032 0.00038 -0.00067
Eu20 -0.00061 0.00012 -0.00012
Eu21 -0.00148 0.00020 0.00007
Eu22 -0.00016 -0.00013 -0.00064
Eu23 0.00139 0.00455 0.00218
Eu24 0.00071 0.00064 0.00116
Eu25 -0.00297 -0.00194 0.00249
Eu26 -0.00016 -0.00047 -0.00115
Eu27 -0.00016 0.00014 0.00034
Eu28 -0.00065 0.00047 0.00149
Eu29 0.00028 -0.00015 0.00052
Eu30 -0.00053 0.00074 -0.00010
Yb1 0.00129 -0.00051 -0.00019
Yb2 -0.00057 0.00009 0.00015
Yb3 -0.00003 -0.00021 0.00003
Yb4 -0.00221 -0.00823 -0.03191
Yb5 0.00041 0.00022 -0.00067
Yb6 0.00015 -0.00059 0.00060
Yb7 0.00032 -0.00034 0.00069
Yb8 -0.00128 -0.00036 0.00005
Yb9 0.00030 -0.00048 -0.00030
Yb10 0.00047 -0.00063 0.00051
Yb11 -0.00093 -0.00112 -0.00125
Yb12 0.00026 0.00032 -0.00074
Yb13 0.00034 0.00069 0.00092
Yb14 0.00036 0.00080 0.00028
Yb15 0.00087 -0.00002 0.00008
Yb16 0.00085 0.00014 -0.00013
Sm1 -0.00136 -0.00021 0.00016
Sm2 -0.00035 -0.00004 -0.00006
Sm3 0.00035 0.00019 -0.00063
Sm4 0.00097 0.00024 -0.00006
Sm5 -0.00141 0.00059 0.00111
Sm6 -0.00042 -0.00049 0.00074
Sm7 0.00014 0.00006 0.00062
Sm8 -0.00022 0.00043 0.00056

Yb4 moved by -0.00119 -0.00358 -0.01452; energy -541683.739106
Eu1 -0.00018 -0.00078 0.00132
Eu2 -0.00052 0.00155 -0.00037
Eu3 0.00096 -0.00022 -0.00050
Eu4 0.00061 0.00130 -0.00076
Eu5 -0.00059 -0.00122 0.00039
Eu6 -0.00007 0.00023 -0.00043
Eu7 -0.00034 -0.00009 -0.00115
Eu8 0.00030 -0.00060 -0.00033
Eu9 -0.00392 -0.00104 -0.01272
Eu10 -0.00128 0.00046 0.00062
Eu11 -0.00041 0.00009 -0.00014
Eu12 -0.00069 -0.00506 -0.00033
Eu13 -0.00384 -0.00087 -0.01149
Eu14 -0.00036 -0.00139 -0.00074
Eu15 0.00411 0.00287 -0.00355
Eu16 -0.00052 0.00128 0.00023
Eu17 -0.00078 -0.00022 0.00062
Eu18 -0.00008 -0.00033 -0.00087
Eu19 0.00045 0.00041 -0.00007
Eu20 -0.00013 0.00029 -0.00045
Eu21 -0.00150 -0.00039 0.00024
Eu22 -0.00060 0.00016 -0.00091
Eu23 0.00023 -0.00645 -0.00050
Eu24 0.00017 -0.00021 -0.00002
Eu25 0.00402 0.00201 -0.00298
Eu26 0.00016 0.00011 -0.00027
Eu27 -0.00029 0.00048 0.00038
Eu28 -0.00092 0.00047 0.00147
Eu29 0.00048 -0.00078 -0.00066
Eu30 -0.00083 0.00094 -0.00017
Yb1 0.00136 -0.00070 -0.00008
Yb2 -0.00069 0.00040 -0.00041
Yb3 0.00011 -0.00006 -0.00026
Yb4 0.00151 0.00945 0.03423
Yb5 0.00049 -0.00012 -0.00084
Yb6 0.00017 -0.00038 0.00055
Yb7 0.00015 -0.00070 0.00086
Yb8 0.00118 0.00083 -0.00073
Yb9 0.00091 -0.00037 -0.00067
Yb10 0.00001 -0.00076 0.00004
Yb11 -0.00075 -0.00083 -0.00084
Yb12 0.00016 0.00036 -0.00053
Yb13 0.00068 -0.00132 0.00018
Yb14 0.00009 0.00056 0.00142
Yb15 0.00039 0.00019 0.00016
Yb16 0.00104 -0.00021 -0.00021
Sm1 -0.00095 -0.00023 0.00017
Sm2 -0.00027 -0.00009 0.00030
Sm3 -0.00012 0.00053 -0.00064
Sm4 0.00125 0.00030 -0.00018
Sm5 0.00058 0.00091 -0.00007
Sm6 -0.00100 -0.00086 0.00080
Sm7 0.00020 -0.00026 0.00012
Sm8 -0.00016 0.00032 0.00067

Yb5 moved by 0.01500 0.00000 0.00004; energy -541683.739110
Eu1 -0.00046 -0.00052 0.00071
Eu2 0.00068 0.00149 0.00302
Eu3 0.00092 -0.00032 -0.00027
Eu4 0.00044 0.00129 -0.00014
Eu5 -0.00034 -0.00131 -0.00014
Eu6 0.00049 0.00045 -0.00002
Eu7 0.00082 -0.00064 -0.00073
Eu8 -0.00015 -0.00044 -0.00058
Eu9 0.00043 0.00077 -0.00087
Eu10 -0.00044 -0.00018 0.00039
Eu11 0.00051 0.00072 -0.00042
Eu12 0.00072 -0.00075 0.00019
Eu13 -0.00031 0.00033 -0.00033
Eu14 0.00017 -0.00148 -0.00082
Eu15 -0.00002 0.00035 -0.00034
Eu16 -0.00092 0.00109 -0.00032
Eu17 -0.00105 0.00002 0.00080
Eu18 -0.00033 -0.00051 -0.00052
Eu19 0.00006 0.00040 -0.00030
Eu20 -0.00051 0.00003 -0.00015
Eu21 -0.00166 -0.00023 0.00042
Eu22 -0.00042 -0.00008 -0.00067
Eu23 0.00083 -0.00103 0.00084
Eu24 0.00035 0.00020 0.00036
Eu25 0.00050 0.00006 -0.00030
Eu26 0.00744 -0.00379 0.00036
Eu27 0.00697 0.00426 -0.00534
Eu28 0.00438 0.00376 -0.00348
Eu29 0.00036 0.00058 0.00016
Eu30 0.01113 -0.00491 0.00161
Yb1 0.00156 -0.00014 0.00074
Yb2 -0.00025 0.00012 -0.00016
Yb3 -0.00058 -0.00055 -0.00063
Yb4 -0.00042 0.00051 0.00115
Yb5 -0.03587 0.00033 0.00070
Yb6 0.00026 -0.00045 0.00023
Yb7 0.00052 -0.00066 0.00083
Yb8 0.00039 0.00019 -0.00037
Yb9 0.00060 -0.00063 -0.00060
Yb10 0.00020 -0.00058 0.00024
Yb11 -0.00084 -0.00102 -0.00113
Yb12 0.00193 0.00085 0.00249
Yb13 0.00045 0.00002 0.00040
Yb14 0.00026 0.00097 0.00084
Yb15 0.00048 0.00051 0.00015
Yb16 0.00097 -0.00003 -0.00016
Sm1 -0.00209 -0.00158 -0.00013
Sm2 0.00061 -0.00001 -0.00018
Sm3 -0.00007 0.00030 -0.00105
Sm4 0.00108 0.00032 -0.00008
Sm5 -0.00038 0.00102 0.00051
Sm6 0.00053 0.00046 0.00102
Sm7 0.00018 -0.00011 0.00063
Sm8 -0.00014 0.00053 0.00136

Yb5 moved by -0.01500 0.00000 -0.00004; energy -541683.739095
Eu1 0.00017 -0.00066 0.00084
Eu2 -0.00156 0.00082 -0.00371
Eu3 0.00078 -0.00039 -0.00043
Eu4 0.00059 0.00121 -0.00103
Eu5 -0.00079 -0.00115 0.00073
Eu6 -0.00063 0.00026 0.00013
Eu7 0.00037 -0.00031 -0.00119
Eu8 0.00041 -0.00068 -0.00055
Eu9 0.00019 0.00083 -0.00125
Eu10 -0.00008 0.00012 0.00071
Eu11 -0.00042 -0.00016 0.00042
Eu12 -0.00058 -0.00056 0.00017
Eu13 -0.00011 0.00025 -0.00040
Eu14 -0.00026 -0.00139 -0.00059
Eu15 0.00051 0.00104 -0.00060
Eu16 0.00019 0.00111 0.00067
Eu17 -0.00106 0.00004 0.00107
Eu18 -0.00016 0.00010 -0.00096
Eu19 0.00006 0.00038 -0.00045
Eu20 -0.00024 0.00037 -0.00042
Eu21 -0.00131 0.00005 -0.00011
Eu22 -0.00035 0.00012 -0.00089
Eu23 0.00078 -0.00084 0.00083
Eu24 0.00054 0.00023 0.00079
Eu25 0.00054 0.00001 -0.00019
Eu26 -0.00726 0.00332 -0.00174
Eu27 -0.00731 -0.00357 0.00592
Eu28 -0.00602 -0.00287 0.00652
Eu29 0.00045 -0.00151 -0.00033
Eu30 -0.01275 0.00674 -0.00192
Yb1 0.00107 -0.00104 -0.00099
Yb2 -0.00101 0.00038 -0.00010
Yb3 0.00074 0.00032 0.00043
Yb4 -0.00028 0.00067 0.00118
Yb5 0.03678 -0.00024 -0.00217
Yb6 0.00007 -0.00051 0.00092
Yb7 -0.00007 -0.00037 0.00073
Yb8 -0.00049 0.00028 -0.00032
Yb9 0.00060 -0.00022 -0.00037
Yb10 0.00028 -0.00082 0.00031
Yb11 -0.00084 -0.00094 -0.00097
Yb12 -0.00149 -0.00018 -0.00377
Yb13 0.00058 -0.00063 0.00068
Yb14 0.00018 0.00039 0.00089
Yb15 0.00078 -0.00033 0.00009
Yb16 0.00092 -0.00005 -0.00017
Sm1 -0.00030 0.00110 0.00043
Sm2 -0.00122 -0.00012 0.00044
Sm3 0.00031 0.00041 -0.00022
Sm4 0.00113 0.00023 -0.00016
Sm5 -0.00044 0.00048 0.00053
Sm6 -0.00197 -0.00185 0.00050
Sm7 0.00016 -0.00009 0.00011
Sm8 -0.00025 0.00022 -0.00013

Yb5 moved by 0.00420 0.01440 -0.00007; energy -541683.739115
Eu1 -0.00004 -0.00056 0.00085
Eu2 -0.00004 0.00123 0.00129
Eu3 0.00085 -0.00056 -0.00038
Eu4 0.00068 0.00131 -0.00045
Eu5 -0.00056 -0.00139 0.00024
Eu6 0.00018 0.00020 0.00049
Eu7 0.00050 -0.00038 -0.00107
Eu8 0.00039 -0.00111 -0.00063
Eu9 0.00024 0.00062 -0.00106
Eu10 -0.00052 -0.00071 0.00030
Eu11 0.00036 0.00054 -0.00026
Eu12 0.00018 0.00026 0.00049
Eu13 -0.00016 0.00018 -0.00037
Eu14 -0.00012 -0.00142 -0.00077
Eu15 -0.00028 -0.00014 -0.00042
Eu16 -0.00036 0.00091 0.00022
Eu17 -0.00099 0.00001 0.00112
Eu18 -0.00036 -0.00020 -0.00075
Eu19 0.00001 0.00032 -0.00021
Eu20 -0.00048 0.00015 -0.00010
Eu21 -0.00161 -0.00007 0.00025
Eu22 -0.00041 0.00034 -0.00048
Eu23 0.00064 -0.00104 0.00107
Eu24 0.00041 0.00027 0.00054
Eu25 0.00057 0.00013 -0.00021
Eu26 -0.00236 0.00085 -0.00108
Eu27 0.00573 0.00295 -0.00437
Eu28 0.00423 0.00337 -0.00315
Eu29 0.00196 0.00900 0.00170
Eu30 -0.00325 0.00183 -0.00032
Yb1 0.00186 -0.00055 -0.00070
Yb2 -0.00057 0.00040 -0.00001
Yb3 -0.00097 -0.00018 -0.00060
Yb4 -0.00042 0.00086 0.00126
Yb5 -0.00946 -0.03180 0.00108
Yb6 0.00020 -0.00054 0.00038
Yb7 0.00014 -0.00075 0.00065
Yb8 0.00015 0.00039 -0.00034
Yb9 0.00048 -0.00091 -0.00059
Yb10 0.00025 -0.00070 0.00034
Yb11 -0.00094 -0.00097 -0.00111
Yb12 0.00142 0.00129 0.00183
Yb13 0.00084 -0.00016 0.00047
Yb14 0.00073 0.00141 0.00101
Yb15 0.00062 0.00126 0.00007
Yb16 0.00096 0.00002 -0.00017
Sm1 -0.00273 -0.00006 -0.00013
Sm2 -0.00038 0.00123 -0.00049
Sm3 0.00011 0.00050 -0.00075
Sm4 0.00113 0.00034 0.00005
Sm5 0.00021 0.00110 0.00019
Sm6 0.00113 0.01092 0.00415
Sm7 -0.00013 -0.00053 -0.00026
Sm8 -0.00004 0.00048 0.00108

Yb5 moved by -0.00420 -0.01440 0.00007; energy -541683.739135
Eu1 -0.00024 -0.00063 0.00071
Eu2 -0.00083 0.00107 -0.00201
Eu3 0.00084 -0.00016 -0.00031
Eu4 0.00036 0.00120 -0.00073
Eu5 -0.00058 -0.00107 0.00035
Eu6 -0.00032 0.00047 -0.00037
Eu7 0.00069 -0.00058 -0.00085
Eu8 -0.00012 -0.00001 -0.00051
Eu9 0.00037 0.00098 -0.00106
Eu10 0.00000 0.00065 0.00081
Eu11 -0.00026 0.00002 0.00026
Eu12 -0.00005 -0.00154 -0.00011
Eu13 -0.00028 0.00041 -0.00037
Eu14 0.00003 -0.00146 -0.00064
Eu15 0.00075 0.00151 -0.00050
Eu16 -0.00038 0.00130 0.00011
Eu17 -0.00112 0.00005 0.00075
Eu18 -0.00014 -0.00020 -0.00072
Eu19 0.00010 0.00046 -0.00054
Eu20 -0.00026 0.00025 -0.00047
Eu21 -0.00137 -0.00011 0.00006
Eu22 -0.00035 -0.00030 -0.00108
Eu23 0.00098 -0.00084 0.00060
Eu24 0.00048 0.00016 0.00062
Eu25 0.00047 -0.00006 -0.00028
Eu26 0.00234 -0.00120 -0.00035
Eu27 -0.00612 -0.00235 0.00502
Eu28 -0.00587 -0.00244 0.00618
Eu29 -0.00119 -0.01025 -0.00193
Eu30 0.00194 -0.00019 0.00007
Yb1 0.00079 -0.00065 0.00043
Yb2 -0.00069 0.00009 -0.00024
Yb3 0.00109 -0.00007 0.00039
Yb4 -0.00028 0.00034 0.00106
Yb5 0.01035 0.03186 -0.00260
Yb6 0.00013 -0.00043 0.00077
Yb7 0.00033 -0.00028 0.00090
Yb8 -0.00025 0.00007 -0.00036
Yb9 0.00074 0.00006 -0.00039
Yb10 0.00023 -0.00070 0.00021
Yb11 -0.00074 -0.00100 -0.00099
Yb12 -0.00098 -0.00061 -0.00308
Yb13 0.00018 -0.00045 0.00061
Yb14 -0.00028 -0.00005 0.00071
Yb15 0.00064 -0.00107 0.00017
Yb16 0.00093 -0.00010 -0.00016
Sm1 0.00038 -0.00042 0.00044
Sm2 -0.00026 -0.00127 0.00065
Sm3 0.00012 0.00020 -0.00053
Sm4 0.00109 0.00020 -0.00031
Sm5 -0.00102 0.00040 0.00085
Sm6 -0.00252 -0.01190 -0.00249
Sm7 0.00046 0.00033 0.00100
Sm8 -0.00034 0.00027 0.00016

Yb5 moved by 0.00119 0.00358 0.01452; energy -541683.739104
Eu1 -0.00060 -0.00052 0.00046
Eu2 0.00279 0.00288 0.01086
Eu3 0.00099 -0.00045 -0.00048
Eu4 0.00082 0.00139 -0.00044
Eu5 -0.00080 -0.00132 0.00048
Eu6 -0.00019 0.00081 0.00022
Eu7 0.00083 -0.00074 -0.00097
Eu8 0.00026 -0.00058 -0.00056
Eu9 0.00025 0.00057 -0.00100
Eu10 -0.00052 -0.00050 0.00007
Eu11 0.00001 0.00038 -0.00013
Eu12 0.00017 -0.00040 0.00075
Eu13 -0.00016 0.00021 -0.00027
Eu14 -0.00011 -0.00149 -0.00054
Eu15 0.00012 0.00060 -0.00044
Eu16 -0.00074 0.00117 -0.00028
Eu17 -0.00122 0.00010 0.00091
Eu18 -0.00012 -0.00015 -0.00074
Eu19 0.00021 0.00036 -0.00059
Eu20 -0.00021 0.00018 -0.00027
Eu21 -0.00121 -0.00007 -0.00070
Eu22 -0.00034 0.00033 -0.00069
Eu23 0.00092 -0.00091 0.00077
Eu24 0.00035 0.00035 0.00079
Eu25 0.00051 0.00028 -0.00016
Eu26 0.00104 -0.00063 -0.00057
Eu27 -0.00452 -0.00209 0.00402
Eu28 -0.00429 -0.00185 0.00409
Eu29 0.00121 0.00364 0.00074
Eu30 0.00036 0.00034 -0.00001
Yb1 0.00236 -0.00121 -0.00071
Yb2 -0.00067 0.00041 -0.00007
Yb3 -0.00078 -0.00040 0.00049
Yb4 -0.00031 0.00086 0.00122
Yb5 -0.00090 -0.00662 -0.03453
Yb6 -0.00009 -0.00052 0.00064
Yb7 0.00049 -0.00082 0.00071
Yb8 0.00004 0.00032 -0.00038
Yb9 0.00049 -0.00049 -0.00046
Yb10 0.00026 -0.00071 0.00034
Yb11 -0.00088 -0.00106 -0.00102
Yb12 0.00344 0.00174 0.01023
Yb13 0.00042 -0.00023 0.00051
Yb14 0.00043 0.00099 0.00095
Yb15 0.00071 0.00035 -0.00005
Yb16 0.00091 0.00002 -0.00003
Sm1 -0.00261 -0.00086 0.00095
Sm2 -0.00052 0.00057 0.00090
Sm3 0.00020 0.00053 -0.00074
Sm4 0.00114 0.00008 -0.00003
Sm5 -0.00075 0.00038 0.00085
Sm6 -0.00007 0.00469 0.00268
Sm7 0.00042 -0.00053 0.00101
Sm8 0.00040 0.00058 0.00111

Yb5 moved by -0.00119 -0.00358 -0.01452; energy -541683.739130
Eu1 0.00031 -0.00066 0.00107
Eu2 -0.00355 -0.00055 -0.01124
Eu3 0.00069 -0.00027 -0.00021
Eu4 0.00021 0.00112 -0.00073
Eu5 -0.00033 -0.00115 0.00011
Eu6 0.00005 -0.00011 -0.00010
Eu7 0.00036 -0.00022 -0.00094
Eu8 -0.00001 -0.00052 -0.00057
Eu9 0.00036 0.00103 -0.00111
Eu10 0.00000 0.00045 0.00105
Eu11 0.00008 0.00018 0.00013
Eu12 0.00001 -0.00093 -0.00042
Eu13 -0.00026 0.00037 -0.00047
Eu14 0.00002 -0.00139 -0.00088
Eu15 0.00037 0.00079 -0.00048
Eu16 0.00001 0.00103 0.00061
Eu17 -0.00089 -0.00004 0.00095
Eu18 -0.00037 -0.00026 -0.00073
Eu19 -0.00009 0.00043 -0.00017
Eu20 -0.00054 0.00023 -0.00029
Eu21 -0.00177 -0.00012 0.00103
Eu22 -0.00043 -0.00029 -0.00086
Eu23 0.00070 -0.00097 0.00089
Eu24 0.00055 0.00010 0.00035
Eu25 0.00053 -0.00020 -0.00032
Eu26 -0.00108 0.00030 -0.00085
Eu27 0.00408 0.00271 -0.00329
Eu28 0.00269 0.00277 -0.00114
Eu29 -0.00042 -0.00462 -0.00090
Eu30 -0.00166 0.00131 -0.00025
Yb1 0.00028 0.00004 0.00050
Yb2 -0.00059 0.00009 -0.00019
Yb3 0.00088 0.00014 -0.00071
Yb4 -0.00038 0.00033 0.00110
Yb5 0.00178 0.00669 0.03303
Yb6 0.00042 -0.00044 0.00051
Yb7 -0.00002 -0.00022 0.00084
Yb8 -0.00015 0.00014 -0.00031
Yb9 0.00072 -0.00037 -0.00051
Yb10 0.00022 -0.00068 0.00021
Yb11 -0.00080 -0.00091 -0.00107
Yb12 -0.00315 -0.00112 -0.01187
Yb13 0.00060 -0.00038 0.00057
Yb14 0.00002 0.00038 0.00077
Yb15 0.00055 -0.00017 0.00029
Yb16 0.00099 -0.00010 -0.00030
Sm1 0.00028 0.00040 -0.00062
Sm2 -0.00011 -0.00067 -0.00068
Sm3 0.00005 0.00018 -0.00052
Sm4 0.00106 0.00044 -0.00024
Sm5 -0.00007 0.00113 0.00019
Sm6 -0.00133 -0.00595 -0.00115
Sm7 -0.00010 0.00033 -0.00026
Sm8 -0.00078 0.00018 0.00011

Yb6 moved by 0.01500 0.00000 0.00004; energy -541683.739112
Eu1 0.00000 -0.00064 0.00053
Eu2 -0.00054 0.00114 -0.00012
Eu3 0.00078 -0.00034 -0.00040
Eu4 0.00177 0.00143 0.00267
Eu5 0.00056 -0.00163 -0.00082
Eu6 -0.00004 0.00026 -0.00006
Eu7 0.00049 -0.00022 -0.00097
Eu8 0.00018 -0.00064 -0.00057
Eu9 0.00035 0.00089 -0.00092
Eu10 -0.00014 0.00064 0.00058
Eu11 0.00005 0.00014 0.00009
Eu12 0.00497 0.00226 -0.00395
Eu13 -0.00042 0.00053 -0.00064
Eu14 -0.00012 -0.00125 -0.00095
Eu15 0.00016 0.00074 -0.00048
Eu16 0.00084 0.00179 0.00038
Eu17 -0.00137 -0.00053 0.00120
Eu18 -0.00021 -0.00010 -0.00062
Eu19 0.00040 0.00023 -0.00060
Eu20 -0.00039 0.00024 -0.00032
Eu21 0.00528 -0.00374 0.00122
Eu22 -0.00056 -0.00033 -0.00066
Eu23 0.00052 0.00002 0.00082
Eu24 0.00075 -0.00008 0.00028
Eu25 0.00056 0.00172 -0.00014
Eu26 -0.00017 -0.00034 -0.00040
Eu27 0.00020 0.00038 0.00014
Eu28 -0.00064 0.00059 0.00180
Eu29 0.00049 -0.00067 0.00023
Eu30 -0.00056 0.00097 -0.00001
Yb1 0.00140 -0.00076 -0.00041
Yb2 -0.00065 0.00027 0.00002
Yb3 -0.00001 -0.00010 -0.00035
Yb4 -0.00036 0.00019 0.00125
Yb5 0.00054 0.00006 -0.00103
Yb6 -0.03471 -0.00108 0.00163
Yb7 0.00157 0.00008 0.00429
Yb8 0.00032 0.00016 -0.00027
Yb9 0.00054 -0.00033 -0.00055
Yb10 0.00039 -0.00087 0.00047
Yb11 -0.00008 -0.00080 -0.00120
Yb12 0.00035 0.00055 -0.00065
Yb13 0.00045 -0.00048 0.00050
Yb14 0.00022 0.00063 0.00086
Yb15 0.00071 -0.00025 0.00051
Yb16 0.00706 0.00346 -0.00516
Sm1 -0.00138 -0.00036 -0.00016
Sm2 0.00014 -0.00011 0.00017
Sm3 -0.00020 0.00061 -0.00044
Sm4 0.00110 0.00024 0.00005
Sm5 -0.00017 0.00055 0.00059
Sm6 -0.00055 -0.00078 0.00078
Sm7 -0.00003 0.00052 0.00007
Sm8 0.01014 -0.00494 0.00165

Yb6 moved by -0.01500 0.00000 -0.00004; energy -541683.739116
Eu1 -0.00028 -0.00055 0.00103
Eu2 -0.00033 0.00117 -0.00056
Eu3 0.00091 -0.00037 -0.00029
Eu4 -0.00074 0.00107 -0.00385
Eu5 -0.00169 -0.00084 0.00138
Eu6 -0.00009 0.00044 0.00017
Eu7 0.00070 -0.00074 -0.00093
Eu8 0.00008 -0.00048 -0.00056
Eu9 0.00027 0.00071 -0.00120
Eu10 -0.00041 -0.00071 0.00051
Eu11 0.00005 0.00043 -0.00011
Eu12 -0.00492 -0.00360 0.00440
Eu13 -0.00001 0.00005 -0.00009
Eu14 0.00004 -0.00162 -0.00046
Eu15 0.00033 0.00065 -0.00045
Eu16 -0.00146 0.00048 -0.00001
Eu17 -0.00073 0.00057 0.00067
Eu18 -0.00029 -0.00032 -0.00085
Eu19 -0.00028 0.00055 -0.00014
Eu20 -0.00035 0.00017 -0.00025
Eu21 -0.00844 0.00366 -0.00093
Eu22 -0.00021 0.00037 -0.00090
Eu23 0.00109 -0.00195 0.00083
Eu24 0.00010 0.00051 0.00085
Eu25 0.00049 -0.00160 -0.00035
Eu26 0.00017 -0.00002 -0.00102
Eu27 -0.00066 0.00024 0.00058
Eu28 -0.00094 0.00035 0.00115
Eu29 0.00030 -0.00029 -0.00039
Eu30 -0.00080 0.00070 -0.00025
Yb1 0.00125 -0.00044 0.00014
Yb2 -0.00060 0.00023 -0.00028
Yb3 0.00010 -0.00017 0.00012
Yb4 -0.00033 0.00101 0.00107
Yb5 0.00035 0.00004 -0.00048
Yb6 0.03496 0.00015 -0.00045
Yb7 -0.00113 -0.00113 -0.00275
Yb8 -0.00043 0.00031 -0.00042
Yb9 0.00067 -0.00052 -0.00043
Yb10 0.00009 -0.00053 0.00008
Yb11 -0.00160 -0.00117 -0.00089
Yb12 0.00010 0.00012 -0.00063
Yb13 0.00057 -0.00013 0.00058
Yb14 0.00023 0.00073 0.00086
Yb15 0.00055 0.00043 -0.00027
Yb16 -0.00509 -0.00345 0.00471
Sm1 -0.00094 -0.00008 0.00049
Sm2 -0.00075 -0.00001 0.00006
Sm3 0.00040 0.00009 -0.00082
Sm4 0.00111 0.00030 -0.00030
Sm5 -0.00064 0.00094 0.00045
Sm6 -0.00087 -0.00057 0.00075
Sm7 0.00036 -0.00072 0.00068
Sm8 -0.01025 0.00551 -0.00035

Yb6 moved by 0.00420 0.01440 -0.00007; energy -541683.739090
Eu1 -0.00019 -0.00111 0.00046
Eu2 -0.00049 0.00119 -0.00031
Eu3 0.00084 -0.00030 -0.00019
Eu4 0.00113 0.00167 0.00132
Eu5 -0.00077 -0.00041 0.00104
Eu6 -0.00011 0.00035 -0.00001
Eu7 0.00065 0.00024 -0.00102
Eu8 0.00018 -0.00046 -0.00045
Eu9 0.00043 0.00143 -0.00105
Eu10 0.00027 0.00027 0.00070
Eu11 0.00004 0.00022 -0.00021
Eu12 0.00419 0.00174 -0.00342
Eu13 -0.00015 0.00042 -0.00080
Eu14 0.00023 -0.00189 -0.00081
Eu15 0.00021 0.00114 -0.00022
Eu16 0.00065 0.00166 0.00028
Eu17 -0.00157 -0.00123 0.00114
Eu18 0.00001 0.00003 -0.00084
Eu19 -0.00012 0.00055 -0.00034
Eu20 -0.00054 0.00036 -0.00013
Eu21 -0.00316 0.00095 -0.00039
Eu22 -0.00056 -0.00024 -0.00066
Eu23 0.00143 0.01060 0.00300
Eu24 0.00044 0.00060 0.00033
Eu25 0.00190 0.01167 0.00150
Eu26 -0.00015 -0.00029 -0.00049
Eu27 0.00011 0.00092 0.00034
Eu28 -0.00059 0.00055 0.00148
Eu29 0.00013 -0.00065 0.00028
Eu30 -0.00058 0.00092 0.00001
Yb1 0.00138 -0.00065 -0.00026
Yb2 -0.00065 0.00015 -0.00004
Yb3 0.00001 -0.00005 -0.00011
Yb4 -0.00058 -0.00020 0.00127
Yb5 0.00050 -0.00001 -0.00086
Yb6 -0.01017 -0.03568 -0.00042
Yb7 0.00109 0.00047 0.00323
Yb8 0.00020 0.00040 0.00025
Yb9 0.00057 -0.00045 -0.00045
Yb10 0.00026 -0.00061 0.00023
Yb11 -0.00024 -0.00124 -0.00007
Yb12 0.00009 0.00019 -0.00081
Yb13 0.00040 -0.00075 0.00014
Yb14 0.00015 0.00061 0.00069
Yb15 0.00047 0.00012 0.00006
Yb16 0.00610 0.00377 -0.00479
Sm1 -0.00126 -0.00017 0.00009
Sm2 -0.00029 0.00010 0.00023
Sm3 -0.00012 0.00046 -0.00032
Sm4 0.00089 0.00026 -0.00012
Sm5 -0.00027 0.00047 0.00068
Sm6 -0.00073 -0.00057 0.00071
Sm7 0.00072 0.00022 0.00014
Sm8 -0.00245 0.00218 -0.00007

Yb6 moved by -0.00420 -0.01440 0.00007; energy -541683.739109
Eu1 -0.00009 -0.00006 0.00110
Eu2 -0.00038 0.00113 -0.00037
Eu3 0.00085 -0.00040 -0.00050
Eu4 -0.00009 0.00082 -0.00245
Eu5 -0.00037 -0.00204 -0.00044
Eu6 -0.00003 0.00034 0.00012
Eu7 0.00054 -0.00120 -0.00089
Eu8 0.00008 -0.00066 -0.00068
Eu9 0.00019 0.00017 -0.00106
Eu10 -0.00080 -0.00035 0.00040
Eu11 0.00006 0.00035 0.00021
Eu12 -0.00412 -0.00306 0.00384
Eu13 -0.00029 0.00015 0.00006
Eu14 -0.00032 -0.00097 -0.00061
Eu15 0.00028 0.00026 -0.00071
Eu16 -0.00130 0.00057 0.00008
Eu17 -0.00054 0.00126 0.00073
Eu18 -0.00051 -0.00045 -0.00064
Eu19 0.00023 0.00024 -0.00040
Eu20 -0.00020 0.00005 -0.00044
Eu21 0.00020 -0.00116 0.00072
Eu22 -0.00020 0.00028 -0.00089
Eu23 0.00018 -0.01216 -0.00126
Eu24 0.00043 -0.00017 0.00081
Eu25 -0.00091 -0.01192 -0.00206
Eu26 0.00015 -0.00006 -0.00092
Eu27 -0.00055 -0.00031 0.00036
Eu28 -0.00100 0.00039 0.00148
Eu29 0.00065 -0.00032 -0.00044
Eu30 -0.00077 0.00075 -0.00028
Yb1 0.00128 -0.00055 -0.00002
Yb2 -0.00061 0.00035 -0.00022
Yb3 0.00007 -0.00022 -0.00012
Yb4 -0.00011 0.00140 0.00105
Yb5 0.00039 0.00011 -0.00065
Yb6 0.01051 0.03477 0.00157
Yb7 -0.00064 -0.00153 -0.00171
Yb8 -0.00028 0.00000 -0.00090
Yb9 0.00063 -0.00040 -0.00052
Yb10 0.00022 -0.00079 0.00032
Yb11 -0.00145 -0.00069 -0.00206
Yb12 0.00033 0.00048 -0.00046
Yb13 0.00062 0.00013 0.00093
Yb14 0.00029 0.00075 0.00103
Yb15 0.00078 0.00006 0.00018
Yb16 -0.00413 -0.00382 0.00438
Sm1 -0.00106 -0.00028 0.00025
Sm2 -0.00033 -0.00023 0.00000
Sm3 0.00035 0.00024 -0.00095
Sm4 0.00131 0.00029 -0.00013
Sm5 -0.00053 0.00102 0.00036
Sm6 -0.00069 -0.00077 0.00083
Sm7 -0.00039 -0.00042 0.00060
Sm8 0.00204 -0.00138 0.00130

Yb6 moved by 0.00119 0.00358 0.01452; energy -541683.739110
Eu1 -0.00026 -0.00075 0.00018
Eu2 -0.00027 0.00126 -0.00031
Eu3 0.00068 -0.00023 -0.00021
Eu4 0.00386 0.00184 0.00875
Eu5 -0.00189 -0.00006 0.00229
Eu6 -0.00014 0.00031 0.00016
Eu7 0.00059 -0.00028 -0.00105
Eu8 0.00012 -0.00050 -0.00051
Eu9 0.00013 0.00087 -0.00109
Eu10 -0.00042 0.00010 0.00077
Eu11 0.00011 -0.00003 0.00019
Eu12 -0.00317 -0.00257 0.00307
Eu13 -0.00025 0.00014 -0.00040
Eu14 0.00010 -0.00161 -0.00066
Eu15 0.00031 0.00087 -0.00039
Eu16 0.00011 0.00118 0.00078
Eu17 -0.00113 -0.00009 0.00101
Eu18 -0.00013 -0.00037 -0.00056
Eu19 0.00004 0.00029 -0.00037
Eu20 -0.00021 0.00034 -0.00026
Eu21 -0.00109 -0.00060 0.00035
Eu22 -0.00025 0.00010 -0.00085
Eu23 0.00103 0.00400 0.00226
Eu24 0.00036 0.00017 0.00104
Eu25 0.00125 0.00530 0.00029
Eu26 0.00035 -0.00009 -0.00145
Eu27 0.00002 0.00033 0.00085
Eu28 -0.00067 0.00051 0.00172
Eu29 0.00058 -0.00049 -0.00019
Eu30 -0.00033 0.00089 -0.00002
Yb1 0.00111 -0.00061 -0.00002
Yb2 -0.00049 0.00043 -0.00093
Yb3 -0.00021 -0.00006 -0.00034
Yb4 -0.00048 0.00025 0.00126
Yb5 0.00012 -0.00006 -0.00067
Yb6 -0.00168 -0.01075 -0.03346
Yb7 0.00397 0.00110 0.01320
Yb8 -0.00019 0.00100 0.00027
Yb9 0.00052 -0.00034 -0.00056
Yb10 0.00036 -0.00084 0.00031
Yb11 -0.00114 0.00025 -0.00089
Yb12 0.00030 0.00025 -0.00085
Yb13 0.00044 -0.00055 0.00000
Yb14 0.00041 0.00066 0.00100
Yb15 0.00082 -0.00008 0.00021
Yb16 -0.00263 -0.00234 0.00366
Sm1 -0.00150 -0.00016 -0.00017
Sm2 -0.00038 0.00015 0.00015
Sm3 0.00046 0.00032 -0.00064
Sm4 0.00096 0.00015 0.00002
Sm5 -0.00024 0.00071 0.00042
Sm6 -0.00062 -0.00054 0.00083
Sm7 -0.00001 0.00015 0.00053
Sm8 0.00065 0.00004 0.00121

Yb6 moved by -0.00119 -0.00358 -0.01452; energy -541683.739107
Eu1 -0.00001 -0.00041 0.00137
Eu2 -0.00059 0.00105 -0.00038
Eu3 0.00100 -0.00048 -0.00049
Eu4 -0.00293 0.00064 -0.01017
Eu5 0.00080 -0.00244 -0.00177
Eu6 0.00000 0.00039 -0.00006
Eu7 0.00060 -0.00067 -0.00086
Eu8 0.00014 -0.00061 -0.00062
Eu9 0.00048 0.00073 -0.00102
Eu10 -0.00010 -0.00017 0.00034
Eu11 -0.00001 0.00061 -0.00020
Eu12 0.00329 0.00126 -0.00271
Eu13 -0.00018 0.00044 -0.00033
Eu14 -0.00018 -0.00126 -0.00076
Eu15 0.00018 0.00053 -0.00053
Eu16 -0.00082 0.00102 -0.00044
Eu17 -0.00096 0.00015 0.00085
Eu18 -0.00035 -0.00005 -0.00092
Eu19 0.00009 0.00050 -0.00037
Eu20 -0.00055 0.00005 -0.00030
Eu21 -0.00186 0.00039 -0.00004
Eu22 -0.00052 -0.00005 -0.00070
Eu23 0.00059 -0.00584 -0.00061
Eu24 0.00053 0.00027 0.00011
Eu25 -0.00023 -0.00524 -0.00075
Eu26 -0.00034 -0.00025 0.00001
Eu27 -0.00050 0.00030 -0.00009
Eu28 -0.00091 0.00043 0.00122
Eu29 0.00020 -0.00048 0.00003
Eu30 -0.00103 0.00077 -0.00024
Yb1 0.00155 -0.00059 -0.00025
Yb2 -0.00078 0.00006 0.00069
Yb3 0.00030 -0.00021 0.00012
Yb4 -0.00022 0.00095 0.00106
Yb5 0.00077 0.00016 -0.00084
Yb6 0.00195 0.00975 0.03453
Yb7 -0.00336 -0.00210 -0.01125
Yb8 0.00009 -0.00056 -0.00094
Yb9 0.00069 -0.00051 -0.00042
Yb10 0.00013 -0.00056 0.00024
Yb11 -0.00055 -0.00221 -0.00123
Yb12 0.00012 0.00042 -0.00042
Yb13 0.00058 -0.00009 0.00106
Yb14 0.00004 0.00070 0.00072
Yb15 0.00044 0.00026 0.00002
Yb16 0.00456 0.00230 -0.00400
Sm1 -0.00084 -0.00028 0.00049
Sm2 -0.00023 -0.00028 0.00008
Sm3 -0.00023 0.00039 -0.00063
Sm4 0.00126 0.00039 -0.00027
Sm5 -0.00057 0.00079 0.00062
Sm6 -0.00080 -0.00081 0.00070
Sm7 0.00033 -0.00035 0.00021
Sm8 -0.00107 0.00074 0.00004

Yb7 moved by 0.01500 0.00000 0.00004; energy -541683.739093
Eu1 -0.00010 -0.00076 0.00105
Eu2 -0.00048 0.00109 -0.00059
Eu3 0.00201 0.00004 0.00291
Eu4 0.00040 0.00129 -0.00070
Eu5 -0.00064 -0.00119 -0.00023
Eu6 0.00008 0.00021 0.00038
Eu7 0.00042 -0.00098 -0.00086
Eu8 0.00023 -0.00047 -0.00057
Eu9 0.00022 0.00068 -0.00121
Eu10 0.00020 -0.00015 0.00071
Eu11 0.00040 0.00036 0.00001
Eu12 0.00068 -0.00038 0.00020
Eu13 -0.00043 0.00019 -0.00027
Eu14 -0.00002 -0.00161 -0.00072
Eu15 0.00003 0.00076 -0.00042
Eu16 0.00542 0.00493 -0.00520
Eu17 -0.00101 0.00011 0.00090
Eu18 -0.00050 -0.00002 -0.00099
Eu19 0.00029 0.00031 -0.00037
Eu20 -0.00052 0.00016 -0.00031
Eu21 -0.00183 0.00001 -0.00015
Eu22 -0.00036 -0.00012 -0.00084
Eu23 0.00141 -0.00101 0.00083
Eu24 0.00038 0.00027 0.00080
Eu25 0.00028 -0.00003 -0.00039
Eu26 0.00517 0.00243 -0.00521
Eu27 0.00835 -0.00393 0.00140
Eu28 -0.00117 0.00059 0.00092
Eu29 0.00024 0.00007 -0.00020
Eu30 0.00073 0.00140 0.00032
Yb1 0.00134 -0.00048 0.00015
Yb2 -0.00078 0.00010 -0.00009
Yb3 -0.00023 0.00071 0.00113
Yb4 -0.00025 0.00071 0.00122
Yb5 0.00074 -0.00013 -0.00047
Yb6 0.00153 0.00006 0.00415
Yb7 -0.03711 -0.00085 -0.00093
Yb8 0.00069 0.00148 -0.00010
Yb9 0.00078 -0.00086 -0.00024
Yb10 0.00026 -0.00058 0.00015
Yb11 -0.00073 -0.00105 -0.00092
Yb12 0.00038 0.00054 -0.00061
Yb13 0.00148 0.00036 0.00053
Yb14 0.00009 0.00066 0.00079
Yb15 0.00045 -0.00019 0.00009
Yb16 0.00085 -0.00003 0.00007
Sm1 0.01034 -0.00613 0.00189
Sm2 -0.00079 0.00057 -0.00031
Sm3 0.00028 0.00049 -0.00091
Sm4 0.00117 0.00027 -0.00028
Sm5 -0.00028 0.00054 0.00079
Sm6 0.00005 -0.00079 0.00080
Sm7 -0.00013 -0.00049 0.00088
Sm8 -0.00003 0.00083 0.00092

Yb7 moved by -0.01500 0.00000 -0.00004; energy -541683.739098
Eu1 -0.00018 -0.00043 0.00050
Eu2 -0.00038 0.00123 -0.00009
Eu3 -0.00036 -0.00076 -0.00363
Eu4 0.00064 0.00122 -0.00047
Eu5 -0.00050 -0.00127 0.00082
Eu6 -0.00021 0.00048 -0.00028
Eu7 0.00077 0.00003 -0.00105
Eu8 0.00003 -0.00064 -0.00056
Eu9 0.00040 0.00093 -0.00090
Eu10 -0.00073 0.00008 0.00038
Eu11 -0.00031 0.00023 -0.00002
Eu12 -0.00062 -0.00095 0.00014
Eu13 -0.00001 0.00040 -0.00047
Eu14 -0.00006 -0.00126 -0.00071
Eu15 0.00047 0.00063 -0.00051
Eu16 -0.00608 -0.00265 0.00542
Eu17 -0.00108 -0.00005 0.00097
Eu18 0.00001 -0.00039 -0.00048
Eu19 -0.00017 0.00048 -0.00036
Eu20 -0.00023 0.00025 -0.00025
Eu21 -0.00114 -0.00020 0.00048
Eu22 -0.00041 0.00016 -0.00072
Eu23 0.00021 -0.00089 0.00084
Eu24 0.00051 0.00016 0.00035
Eu25 0.00075 0.00010 -0.00010
Eu26 -0.00524 -0.00284 0.00389
Eu27 -0.00900 0.00467 -0.00072
Eu28 -0.00042 0.00036 0.00200
Eu29 0.00054 -0.00103 0.00004
Eu30 -0.00198 0.00033 -0.00053
Yb1 0.00132 -0.00071 -0.00042
Yb2 -0.00048 0.00039 -0.00016
Yb3 0.00029 -0.00098 -0.00135
Yb4 -0.00045 0.00048 0.00110
Yb5 0.00016 0.00023 -0.00104
Yb6 -0.00118 -0.00101 -0.00300
Yb7 0.03751 -0.00014 0.00248
Yb8 -0.00078 -0.00096 -0.00058
Yb9 0.00044 0.00000 -0.00073
Yb10 0.00022 -0.00081 0.00040
Yb11 -0.00095 -0.00092 -0.00118
Yb12 0.00002 0.00014 -0.00065
Yb13 -0.00047 -0.00102 0.00053
Yb14 0.00035 0.00071 0.00093
Yb15 0.00080 0.00038 0.00015
Yb16 0.00104 -0.00004 -0.00040
Sm1 -0.01238 0.00550 -0.00150
Sm2 0.00017 -0.00070 0.00054
Sm3 -0.00005 0.00022 -0.00036
Sm4 0.00104 0.00028 0.00003
Sm5 -0.00054 0.00096 0.00026
Sm6 -0.00148 -0.00055 0.00074
Sm7 0.00046 0.00029 -0.00014
Sm8 -0.00032 -0.00010 0.00029

Yb7 moved by 0.00420 0.01440 -0.00007; energy -541683.739093
Eu1 -0.00015 -0.00106 0.00106
Eu2 -0.00047 0.00102 -0.00039
Eu3 0.00123 0.00024 0.00186
Eu4 0.00056 0.00138 -0.00043
Eu5 -0.00051 -0.00114 0.00043
Eu6 -0.00003 0.00035 0.00028
Eu7 0.00006 -0.00169 -0.00101
Eu8 0.00037 -0.00011 -0.00055
Eu9 0.00019 0.00083 -0.00135
Eu10 -0.00041 0.00008 0.00063
Eu11 0.00003 0.00080 -0.00001
Eu12 -0.00008 -0.00008 0.00036
Eu13 -0.00061 -0.00024 -0.00024
Eu14 -0.00009 -0.00118 -0.00057
Eu15 0.00020 0.00039 -0.00034
Eu16 0.00474 0.00408 -0.00432
Eu17 -0.00080 0.00003 0.00083
Eu18 -0.00028 0.00015 -0.00089
Eu19 0.00010 0.00050 -0.00044
Eu20 -0.00049 0.00012 -0.00035
Eu21 -0.00144 -0.00004 0.00015
Eu22 -0.00038 -0.00005 -0.00078
Eu23 0.00049 -0.00008 0.00065
Eu24 0.00058 0.00021 0.00082
Eu25 0.00033 -0.00058 -0.00074
Eu26 0.00420 0.00222 -0.00410
Eu27 -0.00171 0.00165 0.00012
Eu28 -0.00073 0.00065 0.00142
Eu29 0.00082 -0.00018 -0.00019
Eu30 0.00004 0.00156 0.00021
Yb1 0.00150 -0.00054 0.00002
Yb2 -0.00074 0.00007 -0.00014
Yb3 0.00095 -0.00001 -0.00072
Yb4 -0.00005 0.00121 0.00119
Yb5 0.00039 -0.00019 -0.00091
Yb6 0.00111 0.00050 0.00286
Yb7 -0.01053 -0.03667 -0.00031
Yb8 0.00112 0.01374 0.00243
Yb9 0.00045 -0.00036 -0.00048
Yb10 0.00030 -0.00066 0.00031
Yb11 -0.00080 -0.00109 -0.00116
Yb12 0.00000 0.00023 -0.00046
Yb13 0.00143 0.01000 0.00287
Yb14 0.00010 0.00093 0.00102
Yb15 0.00066 -0.00013 0.00011
Yb16 0.00092 -0.00011 0.00018
Sm1 -0.00293 0.00158 -0.00007
Sm2 0.00018 0.00007 -0.00020
Sm3 -0.00006 0.00013 -0.00062
Sm4 0.00106 0.00030 -0.00040
Sm5 -0.00054 0.00079 0.00065
Sm6 -0.00074 -0.00054 0.00089
Sm7 -0.00022 -0.00013 0.00070
Sm8 0.00067 0.00098 0.00006

Yb7 moved by -0.00420 -0.01440 0.00007; energy -541683.739091
Eu1 -0.00012 -0.00011 0.00048
Eu2 -0.00039 0.00130 -0.00030
Eu3 0.00044 -0.00096 -0.00259
Eu4 0.00047 0.00112 -0.00074
Eu5 -0.00061 -0.00132 0.00016
Eu6 -0.00012 0.00035 -0.00017
Eu7 0.00112 0.00073 -0.00089
Eu8 -0.00011 -0.00100 -0.00057
Eu9 0.00043 0.00078 -0.00074
Eu10 -0.00010 -0.00015 0.00048
Eu11 0.00007 -0.00027 0.00003
Eu12 0.00017 -0.00126 -0.00002
Eu13 0.00019 0.00083 -0.00050
Eu14 0.00001 -0.00168 -0.00085
Eu15 0.00030 0.00101 -0.00058
Eu16 -0.00541 -0.00188 0.00459
Eu17 -0.00129 0.00002 0.00104
Eu18 -0.00019 -0.00057 -0.00059
Eu19 0.00001 0.00029 -0.00030
Eu20 -0.00026 0.00027 -0.00022
Eu21 -0.00153 -0.00015 0.00017
Eu22 -0.00038 0.00009 -0.00077
Eu23 0.00110 -0.00174 0.00098
Eu24 0.00031 0.00022 0.00033
Eu25 0.00071 0.00064 0.00026
Eu26 -0.00424 -0.00257 0.00275
Eu27 0.00128 -0.00106 0.00059
Eu28 -0.00085 0.00030 0.00154
Eu29 -0.00005 -0.00079 0.00002
Eu30 -0.00134 0.00014 -0.00044
Yb1 0.00116 -0.00066 -0.00029
Yb2 -0.00052 0.00042 -0.00013
Yb3 -0.00088 -0.00025 0.00049
Yb4 -0.00064 -0.00002 0.00113
Yb5 0.00050 0.00029 -0.00060
Yb6 -0.00077 -0.00145 -0.00168
Yb7 0.01101 0.03570 0.00186
Yb8 -0.00124 -0.01372 -0.00322
Yb9 0.00076 -0.00049 -0.00049
Yb10 0.00019 -0.00074 0.00024
Yb11 -0.00088 -0.00088 -0.00094
Yb12 0.00041 0.00045 -0.00081
Yb13 -0.00040 -0.01028 -0.00170
Yb14 0.00034 0.00043 0.00070
Yb15 0.00058 0.00032 0.00013
Yb16 0.00097 0.00004 -0.00050
Sm1 0.00058 -0.00201 0.00039
Sm2 -0.00080 -0.00019 0.00043
Sm3 0.00028 0.00059 -0.00065
Sm4 0.00115 0.00025 0.00016
Sm5 -0.00029 0.00071 0.00040
Sm6 -0.00068 -0.00081 0.00065
Sm7 0.00056 -0.00007 0.00004
Sm8 -0.00104 -0.00023 0.00117

Yb7 moved by 0.00119 0.00358 0.01452; energy -541683.739111
Eu1 -0.00011 -0.00037 0.00031
Eu2 -0.00057 0.00100 -0.00013
Eu3 0.00412 0.00170 0.01168
Eu4 0.00043 0.00117 -0.00060
Eu5 -0.00067 -0.00102 0.00073
Eu6 0.00006 0.00053 0.00000
Eu7 0.00069 -0.00056 -0.00096
Eu8 0.00016 -0.00033 -0.00058
Eu9 0.00019 0.00067 -0.00093
Eu10 -0.00051 0.00010 0.00068
Eu11 0.00008 0.00026 0.00074
Eu12 -0.00010 -0.00032 0.00102
Eu13 -0.00021 0.00014 -0.00046
Eu14 -0.00011 -0.00109 -0.00052
Eu15 0.00031 0.00068 -0.00055
Eu16 -0.00397 -0.00097 0.00351
Eu17 -0.00108 0.00012 0.00077
Eu18 -0.00024 -0.00033 -0.00074
Eu19 0.00019 0.00054 -0.00024
Eu20 -0.00036 -0.00006 -0.00025
Eu21 -0.00175 0.00010 -0.00013
Eu22 -0.00038 0.00008 -0.00076
Eu23 0.00120 -0.00106 0.00176
Eu24 0.00065 0.00024 0.00056
Eu25 0.00046 -0.00049 -0.00090
Eu26 -0.00333 -0.00188 0.00256
Eu27 0.00059 -0.00001 0.00091
Eu28 -0.00112 0.00045 0.00109
Eu29 0.00038 -0.00049 -0.00011
Eu30 -0.00030 0.00115 0.00052
Yb1 0.00157 -0.00044 -0.00001
Yb2 -0.00072 0.00003 -0.00024
Yb3 0.00142 -0.00094 -0.00100
Yb4 -0.00034 0.00089 0.00106
Yb5 0.00048 -0.00015 -0.00082
Yb6 0.00372 0.00131 0.01256
Yb7 -0.00436 -0.01033 -0.03563
Yb8 0.00057 0.00629 0.00134
Yb9 0.00070 -0.00040 -0.00048
Yb10 0.00022 -0.00070 0.00019
Yb11 -0.00076 -0.00114 -0.00085
Yb12 0.00032 0.00020 -0.00074
Yb13 0.00069 0.00441 0.00260
Yb14 0.00017 0.00091 0.00098
Yb15 0.00059 0.00017 -0.00001
Yb16 0.00106 -0.00010 -0.00051
Sm1 -0.00016 -0.00027 0.00090
Sm2 -0.00035 -0.00001 0.00009
Sm3 -0.00053 0.00013 -0.00025
Sm4 0.00116 0.00020 -0.00024
Sm5 -0.00043 0.00061 0.00052
Sm6 -0.00086 -0.00060 0.00086
Sm7 0.00032 -0.00005 0.00035
Sm8 0.00080 -0.00001 0.00026

Yb7 moved by -0.00119 -0.00358 -0.01452; energy -541683.739069
Eu1 -0.00017 -0.00080 0.00123
Eu2 -0.00029 0.00132 -0.00055
Eu3 -0.00234 -0.00237 -0.01205
Eu4 0.00061 0.00133 -0.00056
Eu5 -0.00047 -0.00144 -0.00014
Eu6 -0.00020 0.00016 0.00010
Eu7 0.00050 -0.00038 -0.00095
Eu8 0.00010 -0.00078 -0.00055
Eu9 0.00043 0.00094 -0.00118
Eu10 -0.00002 -0.00017 0.00041
Eu11 0.00003 0.00030 -0.00074
Eu12 0.00023 -0.00099 -0.00067
Eu13 -0.00023 0.00043 -0.00028
Eu14 0.00003 -0.00179 -0.00090
Eu15 0.00019 0.00072 -0.00037
Eu16 0.00327 0.00320 -0.00317
Eu17 -0.00101 -0.00007 0.00110
Eu18 -0.00025 -0.00009 -0.00073
Eu19 -0.00007 0.00025 -0.00050
Eu20 -0.00038 0.00047 -0.00031
Eu21 -0.00121 -0.00029 0.00045
Eu22 -0.00038 -0.00004 -0.00080
Eu23 0.00041 -0.00080 -0.00011
Eu24 0.00024 0.00019 0.00059
Eu25 0.00058 0.00058 0.00042
Eu26 0.00331 0.00151 -0.00397
Eu27 -0.00100 0.00059 -0.00019
Eu28 -0.00048 0.00050 0.00184
Eu29 0.00040 -0.00048 -0.00005
Eu30 -0.00103 0.00053 -0.00078
Yb1 0.00108 -0.00076 -0.00026
Yb2 -0.00055 0.00045 -0.00003
Yb3 -0.00136 0.00069 0.00082
Yb4 -0.00035 0.00031 0.00127
Yb5 0.00041 0.00026 -0.00069
Yb6 -0.00353 -0.00231 -0.01179
Yb7 0.00484 0.00928 0.03724
Yb8 -0.00068 -0.00587 -0.00202
Yb9 0.00051 -0.00046 -0.00049
Yb10 0.00026 -0.00070 0.00036
Yb11 -0.00092 -0.00083 -0.00125
Yb12 0.00010 0.00048 -0.00053
Yb13 0.00034 -0.00496 -0.00152
Yb14 0.00027 0.00045 0.00074
Yb15 0.00066 0.00000 0.00025
Yb16 0.00083 0.00002 0.00019
Sm1 -0.00221 -0.00015 -0.00057
Sm2 -0.00027 -0.00011 0.00013
Sm3 0.00077 0.00057 -0.00102
Sm4 0.00105 0.00035 -0.00001
Sm5 -0.00038 0.00089 0.00052
Sm6 -0.00056 -0.00075 0.00067
Sm7 0.00001 -0.00014 0.00039
Sm8 -0.00113 0.00071 0.00090

Yb8 moved by 0.01500 0.00000 0.00004; energy -541683.739105
Eu1 -0.00008 -0.00050 0.00078
Eu2 -0.00040 0.00125 -0.00041
Eu3 0.00069 -0.00063 -0.00051
Eu4 0.00045 0.00122 -0.00035
Eu5 -0.00049 -0.00142 0.00033
Eu6 0.00000 0.00033 -0.00037
Eu7 0.00113 0.00032 -0.00078
Eu8 0.00102 -0.00003 -0.00082
Eu9 0.00031 0.00089 -0.00056
Eu10 -0.00082 -0.00038 0.00087
Eu11 0.00063 0.00035 0.00387
Eu12 0.00882 -0.00458 0.00201
Eu13 0.00355 0.00251 -0.00312
Eu14 0.00111 -0.00214 -0.00096
Eu15 0.00043 0.00102 -0.00057
Eu16 -0.00048 0.00108 0.00021
Eu17 -0.00101 0.00005 0.00085
Eu18 -0.00023 -0.00011 -0.00072
Eu19 0.00007 0.00032 -0.00072
Eu20 -0.00054 0.00033 -0.00051
Eu21 -0.00138 -0.00022 0.00040
Eu22 -0.00023 -0.00011 -0.00058
Eu23 0.00081 -0.00068 0.00075
Eu24 0.00033 0.00033 0.00032
Eu25 0.00207 0.00055 0.00360
Eu26 0.00071 -0.00043 -0.00080
Eu27 -0.00056 0.00062 0.00043
Eu28 -0.00062 0.00059 0.00218
Eu29 0.00091 -0.00065 0.00025
Eu30 -0.00052 0.00105 -0.00014
Yb1 0.00130 -0.00070 -0.00020
Yb2 -0.00068 0.00034 -0.00022
Yb3 0.00005 -0.00017 -0.00012
Yb4 -0.00207 -0.00068 0.00034
Yb5 0.00088 0.00013 -0.00071
Yb6 0.00054 -0.00034 0.00037
Yb7 0.00096 0.00047 0.00110
Yb8 -0.03432 0.00146 -0.00206
Yb9 0.00031 -0.00046 -0.00064
Yb10 0.00029 -0.00072 0.00019
Yb11 -0.00083 -0.00100 -0.00118
Yb12 0.00032 0.00086 -0.00089
Yb13 0.00044 -0.00046 0.00046
Yb14 0.00004 0.00053 0.00107
Yb15 0.00917 -0.00460 0.00195
Yb16 0.00092 0.00030 -0.00033
Sm1 0.00032 0.00011 0.00037
Sm2 -0.00049 0.00034 0.00012
Sm3 -0.00015 -0.00005 -0.00040
Sm4 0.00113 0.00039 -0.00025
Sm5 -0.00003 0.00045 0.00021
Sm6 -0.00055 -0.00108 0.00117
Sm7 -0.00004 -0.00050 0.00028
Sm8 0.00678 0.00443 -0.00565

Yb8 moved by -0.01500 0.00000 -0.00004; energy -541683.739132
Eu1 -0.00021 -0.00070 0.00077
Eu2 -0.00046 0.00106 -0.00026
Eu3 0.00099 -0.00009 -0.00017
Eu4 0.00057 0.00129 -0.00082
Eu5 -0.00065 -0.00105 0.00025
Eu6 -0.00013 0.00037 0.00048
Eu7 0.00007 -0.00125 -0.00112
Eu8 -0.00076 -0.00107 -0.00033
Eu9 0.00032 0.00072 -0.00157
Eu10 0.00026 0.00030 0.00024
Eu11 -0.00057 0.00021 -0.00389
Eu12 -0.00892 0.00341 -0.00168
Eu13 -0.00405 -0.00197 0.00246
Eu14 -0.00119 -0.00076 -0.00048
Eu15 0.00005 0.00037 -0.00037
Eu16 -0.00024 0.00112 0.00012
Eu17 -0.00110 0.00001 0.00102
Eu18 -0.00027 -0.00029 -0.00075
Eu19 0.00003 0.00047 -0.00003
Eu20 -0.00020 0.00008 -0.00006
Eu21 -0.00159 0.00003 -0.00009
Eu22 -0.00052 0.00015 -0.00098
Eu23 0.00080 -0.00121 0.00092
Eu24 0.00057 0.00011 0.00083
Eu25 -0.00101 -0.00048 -0.00409
Eu26 -0.00073 0.00007 -0.00060
Eu27 0.00011 -0.00001 0.00028
Eu28 -0.00095 0.00036 0.00078
Eu29 -0.00010 -0.00031 -0.00043
Eu30 -0.00083 0.00062 -0.00013
Yb1 0.00135 -0.00050 -0.00007
Yb2 -0.00058 0.00016 -0.00003
Yb3 0.00003 -0.00010 -0.00011
Yb4 0.00134 0.00186 0.00198
Yb5 0.00000 -0.00003 -0.00080
Yb6 -0.00022 -0.00061 0.00078
Yb7 -0.00051 -0.00157 0.00043
Yb8 0.03417 -0.00102 0.00139
Yb9 0.00089 -0.00038 -0.00033
Yb10 0.00019 -0.00068 0.00036
Yb11 -0.00085 -0.00097 -0.00091
Yb12 0.00011 -0.00018 -0.00038
Yb13 0.00058 -0.00015 0.00062
Yb14 0.00041 0.00084 0.00066
Yb15 -0.00769 0.00460 -0.00165
Yb16 0.00098 -0.00037 0.00000
Sm1 -0.00249 -0.00046 0.00000
Sm2 -0.00013 -0.00045 0.00012
Sm3 0.00039 0.00075 -0.00087
Sm4 0.00108 0.00015 0.00000
Sm5 -0.00078 0.00106 0.00083
Sm6 -0.00087 -0.00027 0.00037
Sm7 0.00036 0.00030 0.00046
Sm8 -0.00708 -0.00358 0.00675

Yb8 moved by 0.00420 0.01440 -0.00007; energy -541683.739140
Eu1 -0.00010 -0.00057 0.00103
Eu2 -0.00036 0.00122 -0.00030
Eu3 0.00060 -0.00100 -0.00086
Eu4 0.00037 0.00122 -0.00073
Eu5 -0.00065 -0.00124 0.00033
Eu6 -0.00018 0.00026 -0.00004
Eu7 0.00194 0.00895 0.00079
Eu8 0.00043 -0.00080 0.00028
Eu9 0.00029 0.00095 -0.00096
Eu10 -0.00007 -0.00045 0.00053
Eu11 0.00025 0.00004 0.00206
Eu12 -0.00136 0.00064 0.00030
Eu13 0.00287 0.00270 -0.00272
Eu14 -0.00056 -0.00059 -0.00022
Eu15 0.00061 0.00083 -0.00060
Eu16 -0.00058 0.00039 0.00016
Eu17 -0.00114 -0.00009 0.00079
Eu18 -0.00029 -0.00003 -0.00062
Eu19 0.00006 0.00004 -0.00063
Eu20 -0.00020 0.00030 -0.00031
Eu21 -0.00167 -0.00009 0.00016
Eu22 -0.00040 -0.00014 -0.00100
Eu23 0.00081 -0.00041 0.00083
Eu24 0.00034 0.00011 0.00050
Eu25 0.00183 0.00016 0.00233
Eu26 0.00024 0.00053 -0.00091
Eu27 -0.00005 -0.00044 0.00043
Eu28 -0.00069 0.00049 0.00192
Eu29 0.00086 -0.00069 -0.00008
Eu30 -0.00036 0.00166 -0.00010
Yb1 0.00135 -0.00057 -0.00032
Yb2 -0.00054 0.00036 -0.00022
Yb3 0.00001 0.00006 0.00003
Yb4 -0.00199 0.00015 0.00046
Yb5 0.00053 0.00024 -0.00069
Yb6 0.00019 -0.00019 0.00122
Yb7 0.00161 0.01336 0.00354
Yb8 -0.00846 -0.03299 -0.00277
Yb9 0.00054 -0.00052 -0.00045
Yb10 0.00019 -0.00067 0.00035
Yb11 -0.00088 -0.00081 -0.00117
Yb12 0.00065 0.00056 -0.00080
Yb13 0.00047 -0.00059 0.00048
Yb14 0.00000 0.00062 0.00115
Yb15 -0.00142 0.00191 -0.00031
Yb16 0.00110 0.00033 -0.00051
Sm1 -0.00088 0.00101 0.00020
Sm2 -0.00006 -0.00095 -0.00006
Sm3 -0.00038 0.00014 -0.00033
Sm4 0.00127 0.00011 0.00006
Sm5 -0.00047 0.00085 0.00057
Sm6 -0.00080 -0.00048 0.00081
Sm7 -0.00003 0.00033 0.00046
Sm8 0.00515 0.00375 -0.00419

Yb8 moved by -0.00420 -0.01440 0.00007; energy -541683.739098
Eu1 -0.00017 -0.00059 0.00051
Eu2 -0.00050 0.00109 -0.00039
Eu3 0.00108 0.00029 0.00015
Eu4 0.00067 0.00127 -0.00043
Eu5 -0.00047 -0.00121 0.00025
Eu6 0.00003 0.00044 0.00015
Eu7 -0.00078 -0.01017 -0.00275
Eu8 -0.00017 -0.00034 -0.00139
Eu9 0.00033 0.00067 -0.00113
Eu10 -0.00044 0.00037 0.00057
Eu11 -0.00018 0.00051 -0.00210
Eu12 0.00153 -0.00198 0.00007
Eu13 -0.00335 -0.00216 0.00202
Eu14 0.00048 -0.00228 -0.00119
Eu15 -0.00010 0.00057 -0.00032
Eu16 -0.00015 0.00180 0.00018
Eu17 -0.00094 0.00016 0.00108
Eu18 -0.00018 -0.00040 -0.00086
Eu19 0.00006 0.00075 -0.00012
Eu20 -0.00055 0.00010 -0.00026
Eu21 -0.00129 -0.00010 0.00016
Eu22 -0.00037 0.00018 -0.00055
Eu23 0.00080 -0.00145 0.00083
Eu24 0.00054 0.00030 0.00065
Eu25 -0.00079 -0.00008 -0.00279
Eu26 -0.00023 -0.00087 -0.00050
Eu27 -0.00040 0.00103 0.00029
Eu28 -0.00088 0.00045 0.00103
Eu29 -0.00008 -0.00028 -0.00008
Eu30 -0.00100 0.00001 -0.00017
Yb1 0.00131 -0.00063 0.00004
Yb2 -0.00072 0.00013 -0.00003
Yb3 0.00007 -0.00033 -0.00026
Yb4 0.00128 0.00102 0.00186
Yb5 0.00036 -0.00014 -0.00082
Yb6 0.00012 -0.00072 -0.00011
Yb7 -0.00113 -0.01398 -0.00189
Yb8 0.00829 0.03332 0.00207
Yb9 0.00067 -0.00033 -0.00053
Yb10 0.00029 -0.00073 0.00020
Yb11 -0.00081 -0.00116 -0.00094
Yb12 -0.00023 0.00012 -0.00047
Yb13 0.00056 -0.00002 0.00058
Yb14 0.00044 0.00074 0.00058
Yb15 0.00265 -0.00172 0.00054
Yb16 0.00079 -0.00040 0.00018
Sm1 -0.00135 -0.00141 0.00014
Sm2 -0.00057 0.00083 0.00029
Sm3 0.00060 0.00057 -0.00093
Sm4 0.00094 0.00044 -0.00031
Sm5 -0.00035 0.00065 0.00047
Sm6 -0.00062 -0.00087 0.00073
Sm7 0.00036 -0.00053 0.00027
Sm8 -0.00547 -0.00298 0.00535

Yb8 moved by 0.00119 0.00358 0.01452; energy -541683.739084
Eu1 -0.00017 -0.00061 0.00111
Eu2 -0.00043 0.00110 -0.00037
Eu3 0.00068 -0.00099 -0.00105
Eu4 0.00048 0.00100 -0.00019
Eu5 -0.00037 -0.00091 -0.00033
Eu6 -0.00028 0.00042 0.00019
Eu7 0.00111 0.00342 -0.00010
Eu8 0.00039 0.00007 -0.00027
Eu9 0.00081 0.00102 -0.00108
Eu10 0.00020 -0.00003 0.00060
Eu11 0.00422 0.00160 0.01265
Eu12 0.00129 -0.00091 0.00050
Eu13 -0.00292 -0.00103 0.00210
Eu14 -0.00071 -0.00031 0.00035
Eu15 0.00024 0.00084 -0.00044
Eu16 -0.00043 0.00084 0.00016
Eu17 -0.00117 -0.00030 0.00058
Eu18 0.00004 0.00002 -0.00098
Eu19 -0.00027 0.00026 -0.00019
Eu20 -0.00054 0.00022 -0.00015
Eu21 -0.00109 -0.00028 0.00018
Eu22 -0.00037 -0.00026 -0.00067
Eu23 0.00089 -0.00086 0.00073
Eu24 0.00029 0.00025 0.00033
Eu25 0.00468 0.00145 0.01128
Eu26 -0.00014 0.00037 0.00003
Eu27 -0.00020 0.00011 0.00039
Eu28 -0.00033 0.00066 0.00168
Eu29 0.00064 -0.00059 -0.00002
Eu30 -0.00048 0.00117 -0.00011
Yb1 0.00126 -0.00067 -0.00011
Yb2 -0.00068 0.00016 -0.00015
Yb3 0.00003 0.00003 -0.00004
Yb4 -0.00144 0.00013 0.00151
Yb5 0.00044 0.00011 -0.00077
Yb6 0.00024 0.00016 0.00119
Yb7 0.00081 0.00570 0.00242
Yb8 -0.00405 -0.01018 -0.03796
Yb9 0.00036 -0.00041 -0.00069
Yb10 0.00027 -0.00066 0.00040
Yb11 -0.00097 -0.00104 -0.00111
Yb12 -0.00003 0.00026 -0.00065
Yb13 0.00047 -0.00043 0.00048
Yb14 0.00023 0.00073 0.00080
Yb15 0.00160 -0.00037 0.00097
Yb16 0.00085 -0.00029 0.00003
Sm1 -0.00089 0.00036 0.00063
Sm2 -0.00019 -0.00031 -0.00006
Sm3 0.00037 0.00048 -0.00062
Sm4 0.00088 0.00040 -0.00020
Sm5 -0.00074 0.00064 0.00059
Sm6 -0.00049 -0.00074 0.00088
Sm7 0.00036 0.00015 0.00032
Sm8 -0.00476 -0.00196 0.00513

Yb8 moved by -0.00119 -0.00358 -0.01452; energy -541683.739078
Eu1 -0.00011 -0.00057 0.00044
Eu2 -0.00043 0.00121 -0.00032
Eu3 0.00100 0.00026 0.00034
Eu4 0.00056 0.00150 -0.00098
Eu5 -0.00077 -0.00156 0.00094
Eu6 0.00014 0.00027 -0.00009
Eu7 0.00008 -0.00438 -0.00180
Eu8 -0.00013 -0.00118 -0.00084
Eu9 -0.00019 0.00058 -0.00103
Eu10 -0.00074 -0.00005 0.00050
Eu11 -0.00402 -0.00101 -0.01232
Eu12 -0.00111 -0.00041 -0.00013
Eu13 0.00247 0.00161 -0.00283
Eu14 0.00068 -0.00261 -0.00183
Eu15 0.00025 0.00055 -0.00049
Eu16 -0.00030 0.00136 0.00018
Eu17 -0.00092 0.00036 0.00130
Eu18 -0.00052 -0.00043 -0.00052
Eu19 0.00039 0.00052 -0.00055
Eu20 -0.00020 0.00019 -0.00043
Eu21 -0.00189 0.00010 0.00013
Eu22 -0.00039 0.00030 -0.00088
Eu23 0.00073 -0.00102 0.00093
Eu24 0.00061 0.00019 0.00083
Eu25 -0.00378 -0.00141 -0.01206
Eu26 0.00010 -0.00069 -0.00139
Eu27 -0.00025 0.00050 0.00032
Eu28 -0.00125 0.00028 0.00126
Eu29 0.00015 -0.00037 -0.00014
Eu30 -0.00088 0.00050 -0.00015
Yb1 0.00140 -0.00052 -0.00016
Yb2 -0.00058 0.00034 -0.00011
Yb3 0.00005 -0.00030 -0.00019
Yb4 0.00074 0.00106 0.00081
Yb5 0.00044 -0.00001 -0.00073
Yb6 0.00008 -0.00110 -0.00006
Yb7 -0.00033 -0.00669 -0.00089
Yb8 0.00393 0.01061 0.03727
Yb9 0.00084 -0.00043 -0.00029
Yb10 0.00021 -0.00073 0.00016
Yb11 -0.00071 -0.00093 -0.00098
Yb12 0.00045 0.00042 -0.00062
Yb13 0.00055 -0.00018 0.00060
Yb14 0.00021 0.00064 0.00092
Yb15 -0.00039 0.00057 -0.00074
Yb16 0.00105 0.00021 -0.00037
Sm1 -0.00142 -0.00080 -0.00030
Sm2 -0.00043 0.00018 0.00030
Sm3 -0.00014 0.00023 -0.00066
Sm4 0.00134 0.00015 -0.00006
Sm5 -0.00007 0.00087 0.00045
Sm6 -0.00093 -0.00061 0.00065
Sm7 -0.00004 -0.00035 0.00042
Sm8 0.00443 0.00275 -0.00390

Yb9 moved by 0.01500 0.00000 0.00004; energy -541683.739113
Eu1 -0.00004 -0.00071 0.00057
Eu2 -0.00048 0.00125 -0.00025
Eu3 0.00076 -0.00037 -0.00041
Eu4 0.00069 0.00096 -0.00043
Eu5 -0.00070 -0.00133 0.00034
Eu6 0.00146 0.00072 0.00040
Eu7 0.00067 -0.00038 -0.00054
Eu8 0.00151 -0.00009 -0.00024
Eu9 0.00010 0.00101 -0.00091
Eu10 -0.00040 -0.00008 0.00079
Eu11 0.00741 -0.00410 0.00198
Eu12 0.00008 -0.00072 0.00042
Eu13 -0.00066 0.00025 -0.00010
Eu14 -0.00004 -0.00149 -0.00083
Eu15 0.00120 0.00018 -0.00085
Eu16 -0.00042 0.00108 0.00024
Eu17 -0.00091 0.00001 0.00070
Eu18 -0.00048 -0.00023 -0.00056
Eu19 0.00005 0.00029 -0.00058
Eu20 0.00059 -0.00024 -0.00077
Eu21 -0.00149 -0.00016 0.00048
Eu22 0.00503 0.00355 -0.00616
Eu23 0.00083 -0.00095 0.00071
Eu24 0.00047 0.00021 0.00037
Eu25 0.00056 0.00012 -0.00020
Eu26 0.00010 0.00019 -0.00082
Eu27 -0.00015 0.00025 0.00044
Eu28 -0.00025 0.00123 0.00160
Eu29 0.00497 0.00277 -0.00458
Eu30 -0.00068 0.00085 -0.00018
Yb1 0.00118 -0.00111 -0.00005
Yb2 -0.00064 0.00042 -0.00020
Yb3 -0.00014 0.00017 -0.00014
Yb4 -0.00023 0.00062 0.00083
Yb5 0.00045 -0.00009 -0.00084
Yb6 0.00010 -0.00049 0.00050
Yb7 0.00041 -0.00073 0.00091
Yb8 -0.00033 0.00025 -0.00057
Yb9 -0.03777 0.00013 0.00046
Yb10 0.00200 -0.00056 0.00324
Yb11 -0.00115 -0.00094 -0.00134
Yb12 0.00012 0.00047 -0.00064
Yb13 0.00088 -0.00057 0.00045
Yb14 0.01105 -0.00489 0.00266
Yb15 0.00225 0.00044 0.00302
Yb16 0.00074 -0.00014 0.00001
Sm1 -0.00028 0.00055 -0.00051
Sm2 -0.00029 -0.00025 -0.00014
Sm3 0.00004 0.00039 -0.00095
Sm4 0.00234 0.00037 -0.00050
Sm5 -0.00036 0.00068 0.00046
Sm6 -0.00010 0.00087 0.00114
Sm7 0.00001 -0.00006 0.00059
Sm8 -0.00009 0.00037 0.00088

Yb9 moved by -0.01500 0.00000 -0.00004; energy -541683.739062
Eu1 -0.00025 -0.00047 0.00097
Eu2 -0.00039 0.00107 -0.00043
Eu3 0.00092 -0.00035 -0.00028
Eu4 0.00033 0.00156 -0.00075
Eu5 -0.00044 -0.00113 0.00026
Eu6 -0.00150 0.00003 -0.00026
Eu7 0.00052 -0.00058 -0.00137
Eu8 -0.00134 -0.00107 -0.00091
Eu9 0.00052 0.00060 -0.00121
Eu10 -0.00013 0.00001 0.00030
Eu11 -0.00748 0.00479 -0.00203
Eu12 0.00007 -0.00057 -0.00006
Eu13 0.00020 0.00034 -0.00063
Eu14 -0.00005 -0.00138 -0.00059
Eu15 -0.00070 0.00120 -0.00010
Eu16 -0.00031 0.00112 0.00010
Eu17 -0.00119 0.00004 0.00117
Eu18 0.00000 -0.00019 -0.00093
Eu19 0.00007 0.00050 -0.00015
Eu20 -0.00132 0.00066 0.00021
Eu21 -0.00149 -0.00002 -0.00017
Eu22 -0.00587 -0.00358 0.00470
Eu23 0.00079 -0.00092 0.00096
Eu24 0.00042 0.00023 0.00078
Eu25 0.00047 -0.00004 -0.00029
Eu26 -0.00010 -0.00055 -0.00060
Eu27 -0.00030 0.00035 0.00028
Eu28 -0.00135 -0.00032 0.00134
Eu29 -0.00413 -0.00369 0.00433
Eu30 -0.00068 0.00082 -0.00008
Yb1 0.00148 -0.00007 -0.00022
Yb2 -0.00062 0.00007 -0.00005
Yb3 0.00021 -0.00044 -0.00009
Yb4 -0.00047 0.00057 0.00150
Yb5 0.00044 0.00019 -0.00067
Yb6 0.00023 -0.00047 0.00066
Yb7 0.00007 -0.00031 0.00064
Yb8 0.00023 0.00022 -0.00011
Yb9 0.03891 -0.00096 -0.00145
Yb10 -0.00153 -0.00084 -0.00268
Yb11 -0.00055 -0.00103 -0.00077
Yb12 0.00030 0.00020 -0.00063
Yb13 0.00015 -0.00004 0.00063
Yb14 -0.01033 0.00608 -0.00089
Yb15 -0.00098 -0.00025 -0.00278
Yb16 0.00116 0.00007 -0.00034
Sm1 -0.00206 -0.00098 0.00082
Sm2 -0.00033 0.00013 0.00037
Sm3 0.00020 0.00033 -0.00033
Sm4 -0.00013 0.00020 0.00023
Sm5 -0.00045 0.00083 0.00059
Sm6 -0.00129 -0.00220 0.00041
Sm7 0.00031 -0.00014 0.00015
Sm8 -0.00028 0.00039 0.00036

Yb9 moved by 0.00420 0.01440 -0.00007; energy -541683.739131
Eu1 -0.00015 -0.00067 0.00077
Eu2 -0.00026 0.00202 -0.00041
Eu3 0.00100 -0.00067 -0.00030
Eu4 0.00032 0.00142 -0.00065
Eu5 -0.00073 -0.00105 0.00046
Eu6 0.00092 0.00146 0.00016
Eu7 0.00060 -0.00041 -0.00078
Eu8 0.00088 0.00023 -0.00029
Eu9 0.00019 0.00092 -0.00096
Eu10 -0.00044 -0.00018 0.00070
Eu11 -0.00192 0.00147 -0.00015
Eu12 0.00015 -0.00060 0.00029
Eu13 -0.00023 0.00001 -0.00026
Eu14 -0.00003 -0.00140 -0.00085
Eu15 0.00007 0.00122 -0.00014
Eu16 -0.00038 0.00110 -0.00001
Eu17 -0.00101 -0.00009 0.00058
Eu18 -0.00037 -0.00028 -0.00061
Eu19 -0.00005 -0.00032 -0.00059
Eu20 -0.00062 0.00117 0.00004
Eu21 -0.00142 -0.00032 -0.00014
Eu22 0.00423 0.00278 -0.00521
Eu23 0.00086 -0.00096 0.00086
Eu24 0.00047 0.00023 0.00052
Eu25 0.00045 0.00024 -0.00032
Eu26 0.00023 -0.00002 -0.00079
Eu27 -0.00030 0.00077 0.00064
Eu28 0.00000 0.00967 0.00228
Eu29 0.00461 0.00268 -0.00422
Eu30 -0.00041 0.00169 0.00010
Yb1 0.00137 -0.00139 -0.00023
Yb2 -0.00026 0.00041 -0.00019
Yb3 -0.00012 -0.00055 -0.00017
Yb4 -0.00039 0.00059 0.00102
Yb5 0.00025 -0.00041 -0.00071
Yb6 0.00024 -0.00054 0.00064
Yb7 -0.00013 -0.00039 0.00083
Yb8 -0.00017 0.00016 -0.00038
Yb9 -0.00962 -0.03332 -0.00121
Yb10 0.00095 -0.00003 0.00221
Yb11 -0.00090 -0.00097 -0.00104
Yb12 0.00041 0.00035 -0.00072
Yb13 0.00054 -0.00022 0.00058
Yb14 -0.00211 0.00241 0.00045
Yb15 0.00140 0.00099 0.00159
Yb16 0.00067 -0.00012 0.00000
Sm1 -0.00038 -0.00131 0.00179
Sm2 -0.00031 -0.00040 0.00024
Sm3 0.00038 0.00057 -0.00091
Sm4 0.00145 0.00043 0.00012
Sm5 -0.00037 0.00077 0.00070
Sm6 0.00069 0.01061 0.00358
Sm7 -0.00003 -0.00013 0.00054
Sm8 -0.00024 0.00034 0.00042

Yb9 moved by -0.00420 -0.01440 0.00007; energy -541683.739102
Eu1 -0.00014 -0.00050 0.00077
Eu2 -0.00060 0.00029 -0.00029
Eu3 0.00068 -0.00004 -0.00039
Eu4 0.00072 0.00108 -0.00052
Eu5 -0.00040 -0.00140 0.00013
Eu6 -0.00101 -0.00073 -0.00003
Eu7 0.00059 -0.00054 -0.00113
Eu8 -0.00068 -0.00137 -0.00084
Eu9 0.00043 0.00068 -0.00115
Eu10 -0.00008 0.00011 0.00040
Eu11 0.00204 -0.00092 0.00016
Eu12 -0.00001 -0.00070 0.00006
Eu13 -0.00020 0.00057 -0.00048
Eu14 -0.00005 -0.00147 -0.00057
Eu15 0.00042 0.00020 -0.00078
Eu16 -0.00035 0.00110 0.00034
Eu17 -0.00108 0.00015 0.00129
Eu18 -0.00010 -0.00014 -0.00086
Eu19 0.00016 0.00109 -0.00017
Eu20 -0.00011 -0.00078 -0.00062
Eu21 -0.00156 0.00014 0.00045
Eu22 -0.00505 -0.00275 0.00371
Eu23 0.00075 -0.00090 0.00080
Eu24 0.00042 0.00020 0.00064
Eu25 0.00058 -0.00017 -0.00017
Eu26 -0.00022 -0.00033 -0.00062
Eu27 -0.00015 -0.00017 0.00007
Eu28 -0.00156 -0.00846 0.00071
Eu29 -0.00376 -0.00362 0.00400
Eu30 -0.00095 -0.00002 -0.00037
Yb1 0.00130 0.00021 -0.00005
Yb2 -0.00100 0.00008 -0.00007
Yb3 0.00019 0.00029 -0.00006
Yb4 -0.00031 0.00061 0.00130
Yb5 0.00064 0.00052 -0.00079
Yb6 0.00008 -0.00042 0.00051
Yb7 0.00060 -0.00065 0.00072
Yb8 0.00006 0.00030 -0.00032
Yb9 0.01080 0.03252 0.00025
Yb10 -0.00048 -0.00137 -0.00169
Yb11 -0.00078 -0.00101 -0.00106
Yb12 0.00002 0.00033 -0.00055
Yb13 0.00048 -0.00040 0.00050
Yb14 0.00253 -0.00102 0.00126
Yb15 -0.00013 -0.00080 -0.00132
Yb16 0.00122 0.00005 -0.00034
Sm1 -0.00194 0.00090 -0.00149
Sm2 -0.00031 0.00028 0.00001
Sm3 -0.00014 0.00014 -0.00036
Sm4 0.00078 0.00006 -0.00030
Sm5 -0.00045 0.00073 0.00034
Sm6 -0.00214 -0.01234 -0.00215
Sm7 0.00036 -0.00007 0.00020
Sm8 -0.00014 0.00042 0.00082

Yb9 moved by 0.00119 0.00358 0.01452; energy -541683.739102
Eu1 -0.00003 -0.00083 0.00073
Eu2 -0.00031 0.00120 -0.00026
Eu3 0.00086 -0.00048 -0.00045
Eu4 0.00077 0.00108 -0.00059
Eu5 -0.00053 -0.00117 0.00034
Eu6 0.00051 0.00057 0.00081
Eu7 0.00083 -0.00032 -0.00093
Eu8 0.00069 -0.00037 0.00014
Eu9 0.00061 0.00086 -0.00099
Eu10 -0.00005 0.00009 -0.00013
Eu11 0.00117 -0.00032 0.00066
Eu12 0.00019 -0.00052 0.00014
Eu13 0.00003 0.00037 -0.00052
Eu14 -0.00037 -0.00131 -0.00063
Eu15 -0.00031 0.00128 0.00114
Eu16 -0.00037 0.00094 0.00011
Eu17 -0.00128 0.00008 0.00092
Eu18 0.00004 -0.00013 -0.00063
Eu19 -0.00009 0.00007 -0.00098
Eu20 -0.00109 0.00089 0.00121
Eu21 -0.00142 -0.00033 0.00057
Eu22 -0.00416 -0.00207 0.00257
Eu23 0.00071 -0.00092 0.00091
Eu24 0.00033 0.00022 0.00070
Eu25 0.00045 0.00009 -0.00026
Eu26 -0.00023 -0.00018 -0.00076
Eu27 -0.00018 0.00047 0.00049
Eu28 -0.00044 0.00396 0.00206
Eu29 -0.00257 -0.00272 0.00311
Eu30 -0.00062 0.00086 -0.00017
Yb1 0.00142 -0.00071 -0.00010
Yb2 -0.00079 0.00026 -0.00020
Yb3 -0.00002 -0.00030 -0.00013
Yb4 -0.00064 0.00055 0.00134
Yb5 0.00028 -0.00013 -0.00069
Yb6 0.00013 -0.00044 0.00051
Yb7 0.00038 -0.00055 0.00080
Yb8 -0.00023 0.00030 -0.00056
Yb9 -0.00128 -0.00978 -0.03419
Yb10 0.00326 0.00047 0.01063
Yb11 -0.00105 -0.00084 -0.00132
Yb12 0.00015 0.00028 -0.00052
Yb13 0.00041 -0.00012 0.00062
Yb14 0.00132 0.00040 0.00157
Yb15 0.00373 0.00119 0.00994
Yb16 0.00111 -0.00001 -0.00025
Sm1 -0.00163 0.00220 -0.00046
Sm2 -0.00042 -0.00047 -0.00001
Sm3 -0.00016 0.00003 -0.00033
Sm4 0.00106 0.00070 0.00035
Sm5 -0.00049 0.00066 0.00062
Sm6 -0.00002 0.00459 0.00240
Sm7 0.00047 0.00019 -0.00047
Sm8 -0.00017 0.00013 0.00105

Yb9 moved by -0.00119 -0.00358 -0.01452; energy -541683.739124
Eu1 -0.00027 -0.00037 0.00083
Eu2 -0.00055 0.00113 -0.00042
Eu3 0.00082 -0.00023 -0.00023
Eu4 0.00025 0.00145 -0.00059
Eu5 -0.00062 -0.00130 0.00025
Eu6 -0.00062 0.00012 -0.00068
Eu7 0.00037 -0.00065 -0.00098
Eu8 -0.00044 -0.00074 -0.00127
Eu9 0.00001 0.00074 -0.00115
Eu10 -0.00050 -0.00016 0.00124
Eu11 -0.00104 0.00086 -0.00067
Eu12 -0.00004 -0.00077 0.00025
Eu13 -0.00047 0.00023 -0.00021
Eu14 0.00028 -0.00157 -0.00078
Eu15 0.00084 0.00006 -0.00215
Eu16 -0.00036 0.00126 0.00022
Eu17 -0.00083 -0.00003 0.00096
Eu18 -0.00055 -0.00027 -0.00085
Eu19 0.00019 0.00070 0.00022
Eu20 0.00032 -0.00043 -0.00171
Eu21 -0.00157 0.00016 -0.00026
Eu22 0.00337 0.00209 -0.00414
Eu23 0.00091 -0.00097 0.00076
Eu24 0.00056 0.00022 0.00044
Eu25 0.00059 -0.00001 -0.00025
Eu26 0.00024 -0.00018 -0.00067
Eu27 -0.00026 0.00013 0.00022
Eu28 -0.00113 -0.00300 0.00089
Eu29 0.00340 0.00177 -0.00330
Eu30 -0.00073 0.00080 -0.00009
Yb1 0.00124 -0.00048 -0.00017
Yb2 -0.00047 0.00023 -0.00005
Yb3 0.00010 0.00002 -0.00010
Yb4 -0.00004 0.00063 0.00098
Yb5 0.00061 0.00024 -0.00081
Yb6 0.00021 -0.00052 0.00064
Yb7 0.00009 -0.00048 0.00076
Yb8 0.00013 0.00017 -0.00013
Yb9 0.00251 0.00897 0.03323
Yb10 -0.00266 -0.00184 -0.00972
Yb11 -0.00063 -0.00112 -0.00078
Yb12 0.00028 0.00040 -0.00076
Yb13 0.00061 -0.00049 0.00046
Yb14 -0.00092 0.00099 0.00014
Yb15 -0.00260 -0.00104 -0.01005
Yb16 0.00078 -0.00006 -0.00008
Sm1 -0.00069 -0.00265 0.00077
Sm2 -0.00019 0.00038 0.00027
Sm3 0.00040 0.00067 -0.00096
Sm4 0.00116 -0.00017 -0.00059
Sm5 -0.00031 0.00084 0.00041
Sm6 -0.00142 -0.00600 -0.00085
Sm7 -0.00015 -0.00039 0.00119
Sm8 -0.00021 0.00064 0.00019

Yb10 moved by 0.01500 0.00000 0.00004; energy -541683.739083
Eu1 -0.00004 -0.00044 0.00071
Eu2 -0.00032 0.00086 -0.00048
Eu3 0.00085 -0.00053 -0.00019
Eu4 0.00018 0.00170 -0.00037
Eu5 -0.00056 -0.00120 0.00031
Eu6 0.00539 0.00368 -0.00501
Eu7 0.00073 -0.00036 -0.00109
Eu8 0.00009 -0.00055 -0.00022
Eu9 0.00260 0.00133 -0.00048
Eu10 -0.00025 -0.00023 0.00036
Eu11 -0.00016 0.00028 -0.00031
Eu12 0.00013 -0.00076 -0.00003
Eu13 -0.00020 0.00018 -0.00064
Eu14 0.00043 -0.00109 -0.00052
Eu15 0.00043 0.00082 -0.00057
Eu16 -0.00026 0.00084 0.00032
Eu17 -0.00179 -0.00011 0.00100
Eu18 -0.00095 -0.00018 -0.00032
Eu19 0.00031 0.00106 -0.00047
Eu20 0.00860 -0.00487 0.00114
Eu21 -0.00100 -0.00055 0.00004
Eu22 0.00079 0.00030 -0.00037
Eu23 0.00034 -0.00074 0.00021
Eu24 0.00054 0.00030 0.00066
Eu25 0.00062 -0.00016 -0.00035
Eu26 -0.00014 -0.00015 -0.00056
Eu27 -0.00016 0.00026 0.00065
Eu28 -0.00030 0.00076 0.00137
Eu29 0.00022 -0.00039 0.00024
Eu30 -0.00068 0.00080 -0.00022
Yb1 0.00131 -0.00054 -0.00017
Yb2 -0.00014 0.00035 -0.00004
Yb3 0.00003 -0.00016 -0.00016
Yb4 -0.00034 0.00071 0.00137
Yb5 0.00041 0.00007 -0.00074
Yb6 0.00031 -0.00050 0.00069
Yb7 0.00025 -0.00047 0.00074
Yb8 -0.00001 0.00016 -0.00030
Yb9 0.00237 -0.00017 0.00239
Yb10 -0.03978 -0.00150 0.00036
Yb11 0.01053 -0.00675 0.00040
Yb12 0.00028 0.00059 -0.00073
Yb13 0.00052 -0.00032 0.00056
Yb14 0.00077 0.00094 0.00152
Yb15 0.00049 0.00019 0.00019
Yb16 0.00091 0.00024 -0.00039
Sm1 -0.00114 -0.00014 0.00009
Sm2 -0.00036 -0.00004 -0.00007
Sm3 0.00013 0.00069 -0.00022
Sm4 0.00169 0.00254 0.00031
Sm5 0.00104 0.00077 0.00346
Sm6 -0.00074 -0.00073 0.00059
Sm7 0.00642 0.00324 -0.00543
Sm8 -0.00040 -0.00005 0.00067

Yb10 moved by -0.01500 0.00000 -0.00004; energy -541683.739067
Eu1 -0.00023 -0.00073 0.00083
Eu2 -0.00055 0.00145 -0.00021
Eu3 0.00084 -0.00017 -0.00051
Eu4 0.00086 0.00080 -0.00080
Eu5 -0.00057 -0.00126 0.00027
Eu6 -0.00549 -0.00292 0.00501
Eu7 0.00046 -0.00058 -0.00081
Eu8 0.00016 -0.00056 -0.00090
Eu9 -0.00188 0.00034 -0.00158
Eu10 -0.00026 0.00017 0.00074
Eu11 0.00026 0.00029 0.00031
Eu12 0.00001 -0.00055 0.00038
Eu13 -0.00023 0.00040 -0.00009
Eu14 -0.00051 -0.00177 -0.00089
Eu15 0.00007 0.00058 -0.00035
Eu16 -0.00047 0.00136 0.00001
Eu17 -0.00026 0.00016 0.00086
Eu18 0.00044 -0.00024 -0.00115
Eu19 -0.00019 -0.00029 -0.00028
Eu20 -0.00953 0.00542 -0.00176
Eu21 -0.00197 0.00038 0.00026
Eu22 -0.00166 -0.00033 -0.00121
Eu23 0.00126 -0.00112 0.00143
Eu24 0.00035 0.00012 0.00050
Eu25 0.00041 0.00022 -0.00013
Eu26 0.00014 -0.00019 -0.00085
Eu27 -0.00029 0.00034 0.00006
Eu28 -0.00128 0.00018 0.00160
Eu29 0.00056 -0.00058 -0.00040
Eu30 -0.00068 0.00087 -0.00004
Yb1 0.00134 -0.00066 -0.00011
Yb2 -0.00112 0.00015 -0.00021
Yb3 0.00005 -0.00011 -0.00008
Yb4 -0.00036 0.00049 0.00095
Yb5 0.00049 0.00003 -0.00077
Yb6 0.00001 -0.00046 0.00046
Yb7 0.00021 -0.00057 0.00081
Yb8 -0.00010 0.00029 -0.00039
Yb9 -0.00115 -0.00067 -0.00337
Yb10 0.04019 0.00011 0.00018
Yb11 -0.01192 0.00458 -0.00245
Yb12 0.00014 0.00009 -0.00053
Yb13 0.00050 -0.00030 0.00051
Yb14 -0.00030 0.00041 0.00018
Yb15 0.00076 -0.00001 0.00005
Yb16 0.00097 -0.00031 0.00006
Sm1 -0.00117 -0.00030 0.00024
Sm2 -0.00026 -0.00008 0.00029
Sm3 0.00009 0.00004 -0.00106
Sm4 0.00057 -0.00195 -0.00054
Sm5 -0.00187 0.00073 -0.00242
Sm6 -0.00068 -0.00062 0.00095
Sm7 -0.00619 -0.00352 0.00631
Sm8 0.00001 0.00081 0.00057

Yb10 moved by 0.00420 0.01440 -0.00007; energy -541683.739092
Eu1 0.00008 -0.00038 0.00071
Eu2 -0.00054 0.00045 -0.00051
Eu3 0.00066 -0.00043 -0.00038
Eu4 0.00059 0.00060 -0.00052
Eu5 -0.00056 -0.00157 0.00022
Eu6 0.00494 0.00312 -0.00445
Eu7 0.00053 -0.00059 -0.00122
Eu8 0.00004 -0.00046 -0.00044
Eu9 0.00199 0.00215 -0.00045
Eu10 -0.00033 -0.00059 0.00045
Eu11 -0.00002 0.00037 -0.00003
Eu12 0.00000 -0.00074 0.00003
Eu13 -0.00027 0.00012 -0.00054
Eu14 0.00007 -0.00083 -0.00066
Eu15 0.00034 0.00094 -0.00032
Eu16 -0.00057 0.00104 0.00057
Eu17 -0.00131 -0.00022 0.00104
Eu18 -0.00046 -0.00040 -0.00068
Eu19 0.00060 0.00937 0.00089
Eu20 -0.00282 0.00139 -0.00071
Eu21 -0.00163 0.00064 -0.00069
Eu22 0.00029 0.00040 -0.00039
Eu23 0.00095 -0.00100 0.00081
Eu24 0.00086 0.00089 0.00067
Eu25 0.00055 0.00004 -0.00022
Eu26 -0.00008 -0.00010 -0.00061
Eu27 -0.00010 0.00018 0.00029
Eu28 -0.00062 0.00012 0.00193
Eu29 0.00025 -0.00046 0.00008
Eu30 -0.00075 0.00083 -0.00017
Yb1 0.00168 0.00006 0.00001
Yb2 -0.00054 0.00048 0.00000
Yb3 -0.00005 0.00029 0.00042
Yb4 -0.00028 0.00057 0.00129
Yb5 0.00055 0.00002 -0.00077
Yb6 0.00004 -0.00034 0.00045
Yb7 0.00035 -0.00050 0.00076
Yb8 -0.00006 0.00024 -0.00031
Yb9 0.00122 0.00028 0.00126
Yb10 -0.01172 -0.03630 0.00162
Yb11 -0.00322 0.00062 -0.00123
Yb12 0.00037 0.00065 -0.00067
Yb13 0.00046 -0.00030 0.00054
Yb14 0.00054 0.00106 0.00068
Yb15 0.00062 0.00013 0.00008
Yb16 0.00118 0.00021 -0.00032
Sm1 -0.00130 -0.00016 -0.00009
Sm2 -0.00031 -0.00005 -0.00011
Sm3 0.00026 0.00013 -0.00084
Sm4 0.00318 0.01389 0.00263
Sm5 0.00027 0.00112 0.00291
Sm6 -0.00083 -0.00068 0.00068
Sm7 0.00518 0.00331 -0.00461
Sm8 -0.00034 0.00038 0.00085

Yb10 moved by -0.00420 -0.01440 0.00007; energy -541683.739095
Eu1 -0.00035 -0.00080 0.00084
Eu2 -0.00033 0.00187 -0.00017
Eu3 0.00102 -0.00027 -0.00031
Eu4 0.00043 0.00191 -0.00065
Eu5 -0.00057 -0.00090 0.00036
Eu6 -0.00502 -0.00241 0.00450
Eu7 0.00066 -0.00036 -0.00069
Eu8 0.00021 -0.00065 -0.00068
Eu9 -0.00133 -0.00052 -0.00164
Eu10 -0.00021 0.00051 0.00063
Eu11 0.00011 0.00020 0.00002
Eu12 0.00014 -0.00055 0.00033
Eu13 -0.00016 0.00046 -0.00019
Eu14 -0.00014 -0.00204 -0.00076
Eu15 0.00016 0.00046 -0.00060
Eu16 -0.00016 0.00117 -0.00024
Eu17 -0.00078 0.00027 0.00083
Eu18 -0.00003 -0.00002 -0.00079
Eu19 -0.00047 -0.00832 -0.00158
Eu20 0.00210 -0.00100 0.00015
Eu21 -0.00133 -0.00087 0.00106
Eu22 -0.00111 -0.00039 -0.00118
Eu23 0.00067 -0.00087 0.00085
Eu24 0.00003 -0.00045 0.00049
Eu25 0.00047 0.00004 -0.00027
Eu26 0.00009 -0.00024 -0.00081
Eu27 -0.00035 0.00042 0.00042
Eu28 -0.00098 0.00085 0.00100
Eu29 0.00053 -0.00050 -0.00024
Eu30 -0.00061 0.00084 -0.00009
Yb1 0.00097 -0.00126 -0.00028
Yb2 -0.00072 0.00002 -0.00025
Yb3 0.00014 -0.00056 -0.00066
Yb4 -0.00041 0.00063 0.00103
Yb5 0.00034 0.00008 -0.00074
Yb6 0.00028 -0.00062 0.00071
Yb7 0.00012 -0.00054 0.00079
Yb8 -0.00005 0.00022 -0.00039
Yb9 0.00000 -0.00112 -0.00221
Yb10 0.01222 0.03500 -0.00105
Yb11 0.00151 -0.00256 -0.00088
Yb12 0.00005 0.00003 -0.00059
Yb13 0.00056 -0.00032 0.00054
Yb14 -0.00008 0.00031 0.00103
Yb15 0.00063 0.00005 0.00016
Yb16 0.00071 -0.00028 -0.00001
Sm1 -0.00101 -0.00029 0.00042
Sm2 -0.00031 -0.00007 0.00033
Sm3 -0.00001 0.00059 -0.00045
Sm4 -0.00101 -0.01376 -0.00301
Sm5 -0.00108 0.00038 -0.00188
Sm6 -0.00059 -0.00066 0.00088
Sm7 -0.00494 -0.00350 0.00543
Sm8 -0.00004 0.00038 0.00040

Yb10 moved by 0.00119 0.00358 0.01452; energy -541683.739098
Eu1 -0.00021 -0.00063 0.00072
Eu2 -0.00058 0.00099 -0.00038
Eu3 0.00094 -0.00043 -0.00041
Eu4 0.00047 0.00130 -0.00057
Eu5 -0.00049 -0.00131 0.00019
Eu6 -0.00388 -0.00218 0.00347
Eu7 0.00049 -0.00064 -0.00088
Eu8 0.00042 -0.00041 -0.00060
Eu9 0.00116 0.00135 -0.00034
Eu10 -0.00038 -0.00019 0.00022
Eu11 -0.00024 0.00036 -0.00033
Eu12 -0.00003 -0.00072 0.00019
Eu13 -0.00049 0.00028 -0.00022
Eu14 0.00010 -0.00148 -0.00068
Eu15 0.00019 0.00069 -0.00034
Eu16 -0.00026 0.00114 0.00028
Eu17 -0.00096 -0.00003 0.00111
Eu18 0.00003 -0.00031 -0.00097
Eu19 0.00010 0.00409 0.00046
Eu20 0.00059 -0.00041 -0.00002
Eu21 -0.00142 -0.00079 0.00074
Eu22 0.00019 0.00019 -0.00023
Eu23 0.00048 -0.00093 0.00059
Eu24 0.00059 0.00043 0.00061
Eu25 0.00041 0.00003 -0.00035
Eu26 0.00010 -0.00008 -0.00073
Eu27 -0.00011 0.00010 0.00060
Eu28 -0.00090 0.00153 0.00151
Eu29 0.00052 -0.00026 -0.00057
Eu30 -0.00071 0.00078 -0.00010
Yb1 0.00141 -0.00046 -0.00003
Yb2 -0.00076 0.00033 -0.00009
Yb3 0.00008 0.00004 0.00020
Yb4 0.00004 0.00069 0.00138
Yb5 0.00044 0.00012 -0.00071
Yb6 0.00033 -0.00055 0.00059
Yb7 0.00014 -0.00045 0.00068
Yb8 -0.00013 0.00033 -0.00024
Yb9 0.00355 0.00092 0.00945
Yb10 -0.00293 -0.00842 -0.03608
Yb11 0.00049 -0.00139 -0.00017
Yb12 0.00018 0.00037 -0.00062
Yb13 0.00044 -0.00028 0.00065
Yb14 0.00072 0.00061 0.00123
Yb15 0.00043 0.00014 0.00041
Yb16 0.00069 -0.00011 -0.00027
Sm1 -0.00106 -0.00030 0.00041
Sm2 -0.00076 -0.00019 0.00113
Sm3 0.00023 0.00003 -0.00085
Sm4 0.00200 0.00627 0.00118
Sm5 0.00296 0.00209 0.01245
Sm6 -0.00101 -0.00059 0.00046
Sm7 -0.00366 -0.00223 0.00516
Sm8 0.00003 0.00055 0.00065

Yb10 moved by -0.00119 -0.00358 -0.01452; energy -541683.739093
Eu1 -0.00007 -0.00055 0.00083
Eu2 -0.00028 0.00133 -0.00030
Eu3 0.00074 -0.00027 -0.00028
Eu4 0.00057 0.00121 -0.00060
Eu5 -0.00065 -0.00115 0.00040
Eu6 0.00378 0.00291 -0.00337
Eu7 0.00070 -0.00031 -0.00102
Eu8 -0.00016 -0.00070 -0.00053
Eu9 -0.00053 0.00026 -0.00178
Eu10 -0.00016 0.00010 0.00086
Eu11 0.00035 0.00021 0.00032
Eu12 0.00017 -0.00058 0.00018
Eu13 0.00006 0.00031 -0.00051
Eu14 -0.00022 -0.00135 -0.00069
Eu15 0.00030 0.00070 -0.00060
Eu16 -0.00046 0.00106 0.00006
Eu17 -0.00113 0.00009 0.00076
Eu18 -0.00052 -0.00010 -0.00050
Eu19 0.00002 -0.00328 -0.00122
Eu20 -0.00130 0.00079 -0.00055
Eu21 -0.00156 0.00060 -0.00043
Eu22 -0.00095 -0.00016 -0.00132
Eu23 0.00112 -0.00093 0.00107
Eu24 0.00030 -0.00001 0.00054
Eu25 0.00062 0.00004 -0.00014
Eu26 -0.00010 -0.00027 -0.00069
Eu27 -0.00034 0.00051 0.00012
Eu28 -0.00067 -0.00060 0.00144
Eu29 0.00026 -0.00071 0.00042
Eu30 -0.00064 0.00089 -0.00016
Yb1 0.00125 -0.00074 -0.00024
Yb2 -0.00050 0.00016 -0.00016
Yb3 0.00000 -0.00031 -0.00043
Yb4 -0.00073 0.00051 0.00095
Yb5 0.00045 -0.00002 -0.00080
Yb6 0.00000 -0.00041 0.00057
Yb7 0.00033 -0.00059 0.00087
Yb8 0.00003 0.00013 -0.00046
Yb9 -0.00247 -0.00181 -0.01079
Yb10 0.00344 0.00707 0.03662
Yb11 -0.00222 -0.00056 -0.00194
Yb12 0.00023 0.00031 -0.00065
Yb13 0.00058 -0.00033 0.00042
Yb14 -0.00024 0.00070 0.00041
Yb15 0.00082 0.00004 -0.00016
Yb16 0.00120 0.00003 -0.00006
Sm1 -0.00127 -0.00014 -0.00009
Sm2 0.00015 0.00007 -0.00090
Sm3 0.00001 0.00068 -0.00043
Sm4 0.00021 -0.00579 -0.00140
Sm5 -0.00365 -0.00054 -0.01101
Sm6 -0.00041 -0.00074 0.00110
Sm7 0.00392 0.00199 -0.00442
Sm8 -0.00040 0.00021 0.00059

Yb11 moved by 0.01500 0.00000 0.00004; energy -541683.739117
Eu1 -0.00014 -0.00116 0.00090
Eu2 -0.00048 0.00161 -0.00035
Eu3 0.00079 -0.00026 -0.00027
Eu4 0.00058 0.00317 -0.00008
Eu5 -0.00091 -0.00094 0.00033
Eu6 0.00068 0.00034 -0.00007
Eu7 0.00052 -0.00046 -0.00074
Eu8 0.00022 -0.00058 -0.00091
Eu9 0.00034 0.00204 -0.00098
Eu10 -0.00035 -0.00013 0.00056
Eu11 -0.00020 0.00017 -0.00002
Eu12 0.00011 -0.00047 0.00012
Eu13 -0.00024 0.00033 -0.00005
Eu14 0.00042 -0.00154 -0.00081
Eu15 0.00012 0.00069 -0.00067
Eu16 -0.00079 0.00117 -0.00016
Eu17 -0.00081 -0.00073 0.00087
Eu18 0.00535 0.00347 -0.00573
Eu19 -0.00018 0.00051 -0.00050
Eu20 -0.00032 0.00053 -0.00032
Eu21 0.00429 0.00347 -0.00522
Eu22 -0.00039 -0.00020 -0.00046
Eu23 0.00211 -0.00064 0.00417
Eu24 0.00023 0.00002 0.00075
Eu25 0.00054 0.00021 -0.00025
Eu26 0.00004 -0.00003 -0.00086
Eu27 -0.00032 0.00026 0.00043
Eu28 -0.00081 0.00029 0.00170
Eu29 0.00038 -0.00041 -0.00004
Eu30 -0.00064 0.00088 -0.00027
Yb1 0.00190 -0.00059 -0.00021
Yb2 0.00023 0.00043 0.00015
Yb3 -0.00011 -0.00031 -0.00021
Yb4 -0.00038 0.00042 0.00112
Yb5 0.00044 -0.00005 -0.00077
Yb6 0.00092 -0.00007 0.00010
Yb7 0.00035 -0.00051 0.00085
Yb8 -0.00004 0.00019 -0.00047
Yb9 0.00031 -0.00040 -0.00068
Yb10 0.01132 -0.00633 0.00215
Yb11 -0.03676 -0.00227 -0.00158
Yb12 0.00012 0.00019 -0.00041
Yb13 0.00052 -0.00027 0.00032
Yb14 0.00252 0.00111 0.00410
Yb15 0.00070 -0.00003 -0.00009
Yb16 0.01019 -0.00420 0.00115
Sm1 -0.00109 -0.00025 0.00025
Sm2 -0.00019 0.00024 -0.00034
Sm3 -0.00012 0.00094 -0.00125
Sm4 0.00023 -0.00105 -0.00075
Sm5 -0.00007 0.00168 0.00208
Sm6 -0.00063 -0.00061 0.00162
Sm7 -0.00047 0.00002 0.00068
Sm8 -0.00007 0.00010 0.00103

Yb11 moved by -0.01500 0.00000 -0.00004; energy -541683.739093
Eu1 -0.00015 -0.00003 0.00065
Eu2 -0.00039 0.00071 -0.00034
Eu3 0.00089 -0.00045 -0.00042
Eu4 0.00048 -0.00061 -0.00107
Eu5 -0.00023 -0.00152 0.00026
Eu6 -0.00081 0.00035 0.00018
Eu7 0.00067 -0.00050 -0.00117
Eu8 0.00004 -0.00053 -0.00022
Eu9 0.00027 -0.00048 -0.00116
Eu10 -0.00018 0.00006 0.00053
Eu11 0.00029 0.00040 0.00001
Eu12 0.00003 -0.00082 0.00024
Eu13 -0.00018 0.00027 -0.00069
Eu14 -0.00051 -0.00134 -0.00061
Eu15 0.00037 0.00071 -0.00026
Eu16 0.00005 0.00103 0.00048
Eu17 -0.00123 0.00080 0.00101
Eu18 -0.00576 -0.00381 0.00416
Eu19 0.00029 0.00027 -0.00024
Eu20 -0.00042 -0.00012 -0.00024
Eu21 -0.00733 -0.00371 0.00563
Eu22 -0.00040 0.00023 -0.00109
Eu23 -0.00051 -0.00124 -0.00251
Eu24 0.00067 0.00043 0.00040
Eu25 0.00049 -0.00012 -0.00024
Eu26 -0.00004 -0.00032 -0.00056
Eu27 -0.00014 0.00035 0.00028
Eu28 -0.00077 0.00065 0.00124
Eu29 0.00041 -0.00055 -0.00012
Eu30 -0.00072 0.00079 0.00001
Yb1 0.00076 -0.00060 -0.00006
Yb2 -0.00146 0.00005 -0.00043
Yb3 0.00019 0.00004 -0.00002
Yb4 -0.00032 0.00077 0.00121
Yb5 0.00045 0.00016 -0.00074
Yb6 -0.00060 -0.00089 0.00105
Yb7 0.00013 -0.00052 0.00070
Yb8 -0.00007 0.00028 -0.00022
Yb9 0.00091 -0.00045 -0.00028
Yb10 -0.01113 0.00512 -0.00165
Yb11 0.03510 0.00027 -0.00047
Yb12 0.00031 0.00048 -0.00085
Yb13 0.00050 -0.00034 0.00076
Yb14 -0.00206 0.00026 -0.00239
Yb15 0.00055 0.00021 0.00032
Yb16 -0.00802 0.00397 -0.00143
Sm1 -0.00123 -0.00020 0.00009
Sm2 -0.00043 -0.00036 0.00057
Sm3 0.00035 -0.00023 -0.00003
Sm4 0.00188 0.00155 0.00047
Sm5 -0.00078 -0.00017 -0.00102
Sm6 -0.00079 -0.00074 -0.00009
Sm7 0.00083 -0.00022 0.00005
Sm8 -0.00031 0.00065 0.00021

Yb11 moved by 0.00420 0.01440 -0.00007; energy -541683.739075
Eu1 -0.00037 -0.00150 0.00083
Eu2 -0.00023 0.00203 -0.00031
Eu3 0.00082 0.00003 -0.00016
Eu4 0.00214 0.01562 0.00242
Eu5 -0.00013 -0.00208 0.00029
Eu6 0.00012 0.00085 0.00016
Eu7 0.00074 -0.00052 -0.00089
Eu8 0.00005 -0.00055 -0.00080
Eu9 0.00125 0.01263 0.00163
Eu10 -0.00037 0.00036 0.00069
Eu11 -0.00012 0.00020 0.00007
Eu12 0.00030 -0.00040 0.00007
Eu13 -0.00029 0.00021 -0.00007
Eu14 -0.00012 -0.00131 -0.00075
Eu15 0.00036 0.00065 -0.00050
Eu16 -0.00057 0.00093 0.00019
Eu17 -0.00101 0.00018 0.00117
Eu18 0.00477 0.00290 -0.00516
Eu19 0.00013 -0.00041 -0.00038
Eu20 -0.00016 0.00034 -0.00042
Eu21 0.00342 0.00277 -0.00456
Eu22 -0.00029 -0.00026 -0.00072
Eu23 0.00158 -0.00028 0.00306
Eu24 0.00028 -0.00023 0.00076
Eu25 0.00063 0.00079 -0.00026
Eu26 0.00009 -0.00006 -0.00082
Eu27 -0.00034 0.00019 0.00057
Eu28 -0.00101 0.00060 0.00148
Eu29 0.00038 -0.00053 -0.00028
Eu30 -0.00064 0.00093 -0.00016
Yb1 0.00146 -0.00047 -0.00003
Yb2 -0.00021 0.00104 -0.00033
Yb3 -0.00017 -0.00054 -0.00058
Yb4 -0.00043 0.00015 0.00111
Yb5 0.00041 0.00005 -0.00084
Yb6 0.00056 -0.00071 0.00174
Yb7 0.00020 -0.00060 0.00067
Yb8 -0.00007 0.00040 -0.00048
Yb9 0.00056 -0.00041 -0.00041
Yb10 -0.00205 0.00086 0.00006
Yb11 -0.01211 -0.03955 -0.00159
Yb12 0.00003 0.00031 -0.00049
Yb13 0.00050 -0.00015 0.00050
Yb14 0.00114 0.00158 0.00285
Yb15 0.00066 0.00022 0.00023
Yb16 -0.00044 0.00180 -0.00049
Sm1 -0.00105 -0.00033 0.00036
Sm2 -0.00033 -0.00018 -0.00005
Sm3 0.00061 0.00059 -0.00115
Sm4 -0.00017 0.00041 -0.00037
Sm5 0.00051 0.00157 -0.00011
Sm6 -0.00051 -0.00045 0.00116
Sm7 -0.00009 -0.00015 0.00043
Sm8 -0.00043 0.00047 0.00055

Yb11 moved by -0.00420 -0.01440 0.00007; energy -541683.739072
Eu1 0.00008 0.00030 0.00072
Eu2 -0.00063 0.00030 -0.00038
Eu3 0.00087 -0.00074 -0.00053
Eu4 -0.00114 -0.01347 -0.00367
Eu5 -0.00101 -0.00037 0.00030
Eu6 -0.00027 -0.00010 -0.00007
Eu7 0.00044 -0.00043 -0.00101
Eu8 0.00020 -0.00055 -0.00033
Eu9 -0.00060 -0.01073 -0.00365
Eu10 -0.00016 -0.00043 0.00042
Eu11 0.00021 0.00037 -0.00007
Eu12 -0.00016 -0.00090 0.00029
Eu13 -0.00013 0.00037 -0.00067
Eu14 0.00004 -0.00155 -0.00067
Eu15 0.00014 0.00075 -0.00043
Eu16 -0.00016 0.00127 0.00014
Eu17 -0.00106 -0.00010 0.00071
Eu18 -0.00517 -0.00329 0.00363
Eu19 -0.00001 0.00119 -0.00038
Eu20 -0.00059 0.00007 -0.00015
Eu21 -0.00645 -0.00296 0.00494
Eu22 -0.00047 0.00030 -0.00084
Eu23 0.00003 -0.00158 -0.00143
Eu24 0.00063 0.00068 0.00038
Eu25 0.00040 -0.00073 -0.00022
Eu26 -0.00007 -0.00029 -0.00059
Eu27 -0.00011 0.00042 0.00014
Eu28 -0.00056 0.00035 0.00149
Eu29 0.00041 -0.00044 0.00011
Eu30 -0.00071 0.00075 -0.00011
Yb1 0.00120 -0.00073 -0.00023
Yb2 -0.00105 -0.00055 0.00007
Yb3 0.00026 0.00027 0.00036
Yb4 -0.00027 0.00104 0.00121
Yb5 0.00049 0.00005 -0.00067
Yb6 -0.00022 -0.00030 -0.00056
Yb7 0.00026 -0.00043 0.00088
Yb8 -0.00004 0.00006 -0.00021
Yb9 0.00064 -0.00044 -0.00057
Yb10 0.00256 -0.00229 0.00050
Yb11 0.01043 0.03760 -0.00050
Yb12 0.00039 0.00036 -0.00079
Yb13 0.00052 -0.00046 0.00058
Yb14 -0.00068 -0.00020 -0.00111
Yb15 0.00059 -0.00005 0.00000
Yb16 0.00232 -0.00186 0.00015
Sm1 -0.00127 -0.00011 -0.00004
Sm2 -0.00029 0.00005 0.00028
Sm3 -0.00037 0.00012 -0.00013
Sm4 0.00233 0.00010 0.00011
Sm5 -0.00134 -0.00006 0.00116
Sm6 -0.00091 -0.00089 0.00038
Sm7 0.00041 -0.00005 0.00031
Sm8 0.00005 0.00029 0.00068

Yb11 moved by 0.00119 0.00358 0.01452; energy -541683.739089
Eu1 -0.00026 -0.00075 0.00080
Eu2 -0.00035 0.00158 -0.00034
Eu3 0.00085 -0.00024 -0.00019
Eu4 0.00141 0.00760 0.00082
Eu5 -0.00058 -0.00149 0.00025
Eu6 0.00004 0.00089 0.00089
Eu7 0.00090 -0.00042 -0.00072
Eu8 -0.00012 -0.00043 -0.00048
Eu9 0.00069 0.00654 -0.00018
Eu10 -0.00030 0.00031 0.00050
Eu11 0.00002 0.00029 -0.00020
Eu12 0.00010 -0.00062 0.00029
Eu13 0.00009 0.00036 -0.00145
Eu14 -0.00032 -0.00138 -0.00073
Eu15 0.00037 0.00074 -0.00026
Eu16 -0.00098 0.00124 -0.00013
Eu17 -0.00150 -0.00023 0.00166
Eu18 -0.00356 -0.00215 0.00216
Eu19 0.00005 0.00006 -0.00036
Eu20 -0.00044 0.00020 -0.00018
Eu21 -0.00537 -0.00257 0.00339
Eu22 -0.00001 -0.00019 -0.00087
Eu23 0.00440 0.00026 0.01206
Eu24 0.00039 0.00026 0.00076
Eu25 0.00053 0.00039 -0.00026
Eu26 0.00003 -0.00039 -0.00081
Eu27 -0.00026 0.00039 0.00010
Eu28 -0.00071 0.00043 0.00142
Eu29 0.00033 -0.00068 -0.00009
Eu30 -0.00066 0.00089 -0.00004
Yb1 0.00132 -0.00051 -0.00003
Yb2 -0.00015 0.00023 0.00028
Yb3 -0.00010 -0.00052 -0.00048
Yb4 -0.00038 0.00021 0.00101
Yb5 0.00036 0.00001 -0.00074
Yb6 0.00013 0.00052 0.00080
Yb7 0.00036 -0.00068 0.00097
Yb8 -0.00018 0.00020 -0.00041
Yb9 0.00032 -0.00034 -0.00073
Yb10 0.00118 -0.00095 0.00115
Yb11 -0.00443 -0.01116 -0.03481
Yb12 0.00038 0.00040 -0.00062
Yb13 0.00027 -0.00003 0.00033
Yb14 0.00381 0.00232 0.01180
Yb15 0.00059 0.00032 0.00029
Yb16 0.00212 -0.00042 0.00102
Sm1 -0.00109 -0.00018 0.00027
Sm2 -0.00059 -0.00033 0.00018
Sm3 0.00019 0.00044 -0.00091
Sm4 -0.00003 -0.00017 0.00058
Sm5 0.00078 0.00035 0.00008
Sm6 -0.00032 -0.00045 0.00102
Sm7 0.00051 -0.00027 0.00031
Sm8 0.00017 0.00011 0.00076

Yb11 moved by -0.00119 -0.00358 -0.01452; energy -541683.739130
Eu1 -0.00002 -0.00044 0.00075
Eu2 -0.00052 0.00074 -0.00034
Eu3 0.00084 -0.00046 -0.00050
Eu4 -0.00038 -0.00512 -0.00196
Eu5 -0.00055 -0.00097 0.00033
Eu6 -0.00018 -0.00019 -0.00078
Eu7 0.00029 -0.00053 -0.00118
Eu8 0.00038 -0.00068 -0.00065
Eu9 -0.00005 -0.00489 -0.00195
Eu10 -0.00022 -0.00037 0.00060
Eu11 0.00007 0.00028 0.00020
Eu12 0.00004 -0.00068 0.00007
Eu13 -0.00052 0.00022 0.00074
Eu14 0.00024 -0.00149 -0.00069
Eu15 0.00012 0.00066 -0.00065
Eu16 0.00025 0.00097 0.00046
Eu17 -0.00060 0.00030 0.00020
Eu18 0.00308 0.00176 -0.00363
Eu19 0.00006 0.00073 -0.00039
Eu20 -0.00030 0.00020 -0.00039
Eu21 0.00237 0.00236 -0.00307
Eu22 -0.00075 0.00023 -0.00068
Eu23 -0.00269 -0.00210 -0.01008
Eu24 0.00049 0.00017 0.00039
Eu25 0.00050 -0.00032 -0.00023
Eu26 -0.00002 0.00004 -0.00060
Eu27 -0.00018 0.00022 0.00059
Eu28 -0.00087 0.00051 0.00154
Eu29 0.00046 -0.00029 -0.00007
Eu30 -0.00070 0.00078 -0.00022
Yb1 0.00135 -0.00068 -0.00024
Yb2 -0.00106 0.00022 -0.00062
Yb3 0.00019 0.00027 0.00026
Yb4 -0.00032 0.00097 0.00130
Yb5 0.00053 0.00009 -0.00077
Yb6 0.00021 -0.00149 0.00038
Yb7 0.00012 -0.00035 0.00057
Yb8 0.00008 0.00026 -0.00028
Yb9 0.00089 -0.00052 -0.00024
Yb10 -0.00065 -0.00048 -0.00060
Yb11 0.00277 0.00922 0.03276
Yb12 0.00004 0.00027 -0.00065
Yb13 0.00074 -0.00058 0.00074
Yb14 -0.00351 -0.00101 -0.01046
Yb15 0.00066 -0.00015 -0.00005
Yb16 -0.00026 0.00036 -0.00135
Sm1 -0.00123 -0.00027 0.00006
Sm2 -0.00003 0.00021 0.00005
Sm3 0.00004 0.00026 -0.00037
Sm4 0.00223 0.00071 -0.00084
Sm5 -0.00164 0.00118 0.00102
Sm6 -0.00110 -0.00089 0.00052
Sm7 -0.00018 0.00007 0.00044
Sm8 -0.00055 0.00065 0.00047

Yb12 moved by 0.01500 0.00000 0.00004; energy -541683.739098
Eu1 -0.00008 -0.00046 0.00077
Eu2 -0.00051 0.00126 -0.00033
Eu3 0.00097 -0.00045 -0.00052
Eu4 0.00060 0.00129 -0.00074
Eu5 -0.00049 -0.00121 0.00084
Eu6 -0.00006 0.00033 0.00006
Eu7 0.00032 -0.00018 -0.00100
Eu8 0.00014 -0.00047 -0.00041
Eu9 0.00031 0.00067 -0.00114
Eu10 -0.00015 0.00099 0.00076
Eu11 -0.00012 0.00012 0.00030
Eu12 0.00756 -0.00435 0.00132
Eu13 -0.00023 0.00009 -0.00022
Eu14 -0.00022 -0.00121 -0.00071
Eu15 0.00034 0.00089 -0.00049
Eu16 0.01130 -0.00534 0.00188
Eu17 -0.00091 -0.00004 0.00107
Eu18 -0.00020 -0.00019 -0.00083
Eu19 -0.00003 0.00019 -0.00060
Eu20 -0.00027 0.00008 -0.00043
Eu21 0.00475 0.00341 -0.00509
Eu22 -0.00044 -0.00007 -0.00068
Eu23 0.00058 -0.00046 0.00063
Eu24 0.00144 0.00003 -0.00002
Eu25 0.00101 0.00007 -0.00042
Eu26 -0.00049 -0.00018 -0.00093
Eu27 0.00017 0.00015 0.00033
Eu28 -0.00079 0.00045 0.00169
Eu29 0.00071 -0.00065 0.00012
Eu30 0.00002 0.00043 -0.00044
Yb1 0.00132 -0.00063 -0.00027
Yb2 -0.00052 0.00014 -0.00026
Yb3 0.00011 -0.00001 0.00012
Yb4 -0.00051 0.00061 0.00122
Yb5 0.00215 0.00082 0.00235
Yb6 0.00028 -0.00064 0.00070
Yb7 0.00043 -0.00078 0.00094
Yb8 0.00005 0.00065 -0.00071
Yb9 0.00051 -0.00020 -0.00060
Yb10 0.00031 -0.00055 0.00021
Yb11 -0.00093 -0.00115 -0.00083
Yb12 -0.03891 0.00155 0.00053
Yb13 0.00090 -0.00027 0.00047
Yb14 0.00021 0.00065 0.00080
Yb15 0.00064 0.00023 0.00003
Yb16 0.00098 -0.00020 -0.00033
Sm1 0.00560 0.00339 -0.00506
Sm2 0.00047 0.00050 0.00065
Sm3 0.00154 0.00038 0.00316
Sm4 0.00084 0.00024 -0.00008
Sm5 -0.00039 0.00046 0.00056
Sm6 -0.00080 -0.00070 0.00073
Sm7 0.00096 0.00000 0.00036
Sm8 -0.00049 0.00027 0.00042

Yb12 moved by -0.01500 0.00000 -0.00004; energy -541683.739065
Eu1 -0.00020 -0.00072 0.00078
Eu2 -0.00035 0.00106 -0.00035
Eu3 0.00072 -0.00026 -0.00017
Eu4 0.00043 0.00121 -0.00043
Eu5 -0.00065 -0.00125 -0.00025
Eu6 -0.00007 0.00037 0.00006
Eu7 0.00087 -0.00078 -0.00091
Eu8 0.00011 -0.00064 -0.00071
Eu9 0.00031 0.00093 -0.00098
Eu10 -0.00036 -0.00102 0.00034
Eu11 0.00022 0.00046 -0.00032
Eu12 -0.00725 0.00294 -0.00092
Eu13 -0.00019 0.00048 -0.00052
Eu14 0.00013 -0.00166 -0.00071
Eu15 0.00016 0.00050 -0.00043
Eu16 -0.01228 0.00772 -0.00161
Eu17 -0.00118 0.00009 0.00080
Eu18 -0.00030 -0.00022 -0.00064
Eu19 0.00015 0.00060 -0.00015
Eu20 -0.00048 0.00033 -0.00014
Eu21 -0.00764 -0.00354 0.00529
Eu22 -0.00032 0.00012 -0.00088
Eu23 0.00105 -0.00142 0.00103
Eu24 -0.00056 0.00039 0.00116
Eu25 0.00002 0.00000 -0.00007
Eu26 0.00049 -0.00017 -0.00050
Eu27 -0.00054 0.00049 0.00041
Eu28 -0.00079 0.00049 0.00126
Eu29 0.00008 -0.00029 -0.00030
Eu30 -0.00139 0.00125 0.00020
Yb1 0.00134 -0.00057 0.00000
Yb2 -0.00074 0.00036 0.00001
Yb3 -0.00002 -0.00026 -0.00035
Yb4 -0.00018 0.00058 0.00110
Yb5 -0.00127 -0.00072 -0.00386
Yb6 0.00003 -0.00031 0.00046
Yb7 0.00007 -0.00025 0.00060
Yb8 -0.00016 -0.00019 0.00001
Yb9 0.00069 -0.00066 -0.00037
Yb10 0.00017 -0.00085 0.00034
Yb11 -0.00074 -0.00082 -0.00127
Yb12 0.03945 -0.00087 -0.00179
Yb13 0.00012 -0.00034 0.00060
Yb14 0.00023 0.00071 0.00091
Yb15 0.00061 -0.00005 0.00021
Yb16 0.00092 0.00013 0.00001
Sm1 -0.00800 -0.00391 0.00551
Sm2 -0.00110 -0.00065 -0.00044
Sm3 -0.00128 0.00033 -0.00444
Sm4 0.00137 0.00030 -0.00016
Sm5 -0.00044 0.00104 0.00049
Sm6 -0.00062 -0.00064 0.00080
Sm7 -0.00062 -0.00022 0.00039
Sm8 -0.00001 0.00042 0.00079

Yb12 moved by 0.00420 0.01440 -0.00007; energy -541683.739134
Eu1 -0.00008 -0.00036 0.00067
Eu2 -0.00052 0.00129 -0.00044
Eu3 0.00093 -0.00051 -0.00051
Eu4 0.00050 0.00107 -0.00061
Eu5 -0.00039 -0.00120 0.00057
Eu6 -0.00006 0.00011 -0.00007
Eu7 0.00060 -0.00092 -0.00104
Eu8 0.00007 -0.00023 -0.00016
Eu9 0.00045 0.00095 -0.00096
Eu10 0.00090 0.01013 0.00235
Eu11 -0.00014 0.00037 0.00012
Eu12 -0.00168 0.00031 -0.00017
Eu13 -0.00052 0.00037 -0.00046
Eu14 0.00040 -0.00054 -0.00079
Eu15 0.00048 0.00161 -0.00036
Eu16 -0.00334 0.00223 -0.00033
Eu17 -0.00133 0.00009 0.00107
Eu18 -0.00013 -0.00037 -0.00057
Eu19 -0.00011 -0.00016 -0.00065
Eu20 -0.00044 0.00035 -0.00044
Eu21 0.00386 0.00269 -0.00417
Eu22 -0.00049 -0.00023 -0.00117
Eu23 0.00109 -0.00070 0.00074
Eu24 0.00028 0.00110 0.00108
Eu25 0.00051 0.00014 -0.00030
Eu26 0.00003 -0.00028 -0.00062
Eu27 -0.00024 0.00067 0.00030
Eu28 -0.00094 0.00047 0.00154
Eu29 0.00041 -0.00002 -0.00007
Eu30 -0.00077 0.00134 0.00031
Yb1 0.00137 -0.00033 -0.00013
Yb2 -0.00065 0.00031 -0.00004
Yb3 0.00003 -0.00004 0.00003
Yb4 -0.00041 0.00024 0.00125
Yb5 0.00139 0.00107 0.00122
Yb6 0.00040 -0.00073 0.00056
Yb7 0.00048 -0.00076 0.00071
Yb8 0.00048 0.00042 -0.00058
Yb9 0.00071 -0.00039 -0.00058
Yb10 0.00050 -0.00042 0.00020
Yb11 -0.00101 -0.00102 -0.00091
Yb12 -0.00959 -0.03200 0.00032
Yb13 0.00063 -0.00021 0.00048
Yb14 0.00010 0.00075 0.00057
Yb15 0.00049 -0.00009 0.00009
Yb16 0.00089 -0.00011 -0.00002
Sm1 0.00408 0.00324 -0.00439
Sm2 0.00100 0.00897 0.00286
Sm3 0.00046 0.00074 0.00141
Sm4 0.00107 0.00021 0.00004
Sm5 -0.00034 -0.00019 0.00041
Sm6 -0.00068 -0.00090 0.00116
Sm7 0.00037 0.00072 -0.00007
Sm8 -0.00111 0.00071 0.00049

Yb12 moved by -0.00420 -0.01440 0.00007; energy -541683.739109
Eu1 -0.00020 -0.00082 0.00087
Eu2 -0.00034 0.00102 -0.00025
Eu3 0.00076 -0.00019 -0.00019
Eu4 0.00054 0.00143 -0.00056
Eu5 -0.00074 -0.00125 0.00002
Eu6 -0.00009 0.00059 0.00017
Eu7 0.00059 -0.00003 -0.00087
Eu8 0.00018 -0.00087 -0.00096
Eu9 0.00017 0.00066 -0.00115
Eu10 -0.00143 -0.01050 -0.00131
Eu11 0.00024 0.00020 -0.00013
Eu12 0.00180 -0.00160 0.00051
Eu13 0.00009 0.00020 -0.00027
Eu14 -0.00048 -0.00233 -0.00064
Eu15 0.00003 -0.00021 -0.00056
Eu16 0.00265 -0.00007 0.00066
Eu17 -0.00076 -0.00003 0.00078
Eu18 -0.00034 -0.00006 -0.00090
Eu19 0.00023 0.00095 -0.00008
Eu20 -0.00031 0.00005 -0.00012
Eu21 -0.00676 -0.00288 0.00442
Eu22 -0.00028 0.00026 -0.00038
Eu23 0.00053 -0.00117 0.00092
Eu24 0.00061 -0.00067 0.00008
Eu25 0.00052 -0.00006 -0.00017
Eu26 -0.00002 -0.00007 -0.00078
Eu27 -0.00016 -0.00005 0.00043
Eu28 -0.00064 0.00047 0.00141
Eu29 0.00037 -0.00098 -0.00006
Eu30 -0.00059 0.00032 -0.00057
Yb1 0.00128 -0.00088 -0.00014
Yb2 -0.00061 0.00019 -0.00022
Yb3 0.00006 -0.00024 -0.00027
Yb4 -0.00029 0.00096 0.00107
Yb5 -0.00051 -0.00098 -0.00275
Yb6 -0.00008 -0.00023 0.00059
Yb7 -0.00001 -0.00028 0.00084
Yb8 -0.00058 0.00003 -0.00011
Yb9 0.00050 -0.00046 -0.00039
Yb10 -0.00002 -0.00098 0.00034
Yb11 -0.00068 -0.00096 -0.00119
Yb12 0.01003 0.03268 -0.00162
Yb13 0.00039 -0.00041 0.00060
Yb14 0.00034 0.00061 0.00115
Yb15 0.00077 0.00027 0.00014
Yb16 0.00100 0.00004 -0.00031
Sm1 -0.00648 -0.00371 0.00481
Sm2 -0.00158 -0.00876 -0.00251
Sm3 -0.00021 -0.00001 -0.00264
Sm4 0.00114 0.00034 -0.00028
Sm5 -0.00050 0.00168 0.00065
Sm6 -0.00074 -0.00045 0.00036
Sm7 -0.00005 -0.00085 0.00075
Sm8 0.00065 0.00001 0.00073

Yb12 moved by 0.00119 0.00358 0.01452; energy -541683.739104
Eu1 -0.00002 -0.00072 0.00087
Eu2 -0.00067 0.00143 -0.00019
Eu3 0.00067 -0.00039 -0.00028
Eu4 0.00041 0.00119 -0.00042
Eu5 -0.00014 -0.00120 0.00052
Eu6 -0.00005 0.00016 0.00010
Eu7 0.00080 -0.00067 -0.00091
Eu8 0.00005 -0.00035 -0.00041
Eu9 0.00034 0.00092 -0.00100
Eu10 0.00026 0.00441 0.00146
Eu11 0.00033 0.00043 -0.00017
Eu12 0.00111 -0.00110 0.00071
Eu13 -0.00007 0.00030 -0.00045
Eu14 0.00006 -0.00106 -0.00087
Eu15 0.00035 0.00105 -0.00035
Eu16 0.00066 0.00048 0.00000
Eu17 -0.00066 -0.00009 0.00090
Eu18 -0.00047 -0.00017 -0.00074
Eu19 -0.00017 0.00015 -0.00069
Eu20 -0.00063 0.00017 -0.00005
Eu21 -0.00497 -0.00221 0.00330
Eu22 -0.00026 -0.00022 -0.00048
Eu23 0.00069 -0.00096 0.00084
Eu24 -0.00020 0.00091 0.00175
Eu25 0.00043 0.00008 -0.00015
Eu26 -0.00032 -0.00015 -0.00110
Eu27 -0.00034 0.00036 0.00100
Eu28 -0.00064 0.00071 0.00047
Eu29 0.00024 -0.00020 0.00056
Eu30 -0.00078 0.00137 0.00123
Yb1 0.00131 -0.00044 -0.00017
Yb2 -0.00062 0.00033 0.00010
Yb3 0.00028 -0.00006 -0.00004
Yb4 -0.00030 0.00059 0.00105
Yb5 0.00377 0.00200 0.01036
Yb6 0.00022 -0.00072 0.00040
Yb7 0.00032 -0.00041 0.00061
Yb8 -0.00016 0.00020 -0.00038
Yb9 0.00062 -0.00050 -0.00037
Yb10 0.00021 -0.00064 0.00028
Yb11 -0.00067 -0.00090 -0.00103
Yb12 -0.00141 -0.00726 -0.03571
Yb13 0.00046 -0.00029 0.00049
Yb14 0.00015 0.00061 0.00091
Yb15 0.00051 0.00004 0.00001
Yb16 0.00113 -0.00016 -0.00009
Sm1 -0.00498 -0.00244 0.00430
Sm2 0.00059 0.00349 0.00159
Sm3 0.00326 0.00135 0.00994
Sm4 0.00096 0.00025 -0.00043
Sm5 -0.00054 0.00067 0.00069
Sm6 -0.00068 -0.00084 0.00087
Sm7 0.00016 -0.00002 0.00046
Sm8 -0.00061 0.00054 0.00062

Yb12 moved by -0.00119 -0.00358 -0.01452; energy -541683.739109
Eu1 -0.00027 -0.00047 0.00069
Eu2 -0.00019 0.00089 -0.00050
Eu3 0.00101 -0.00032 -0.00041
Eu4 0.00062 0.00132 -0.00075
Eu5 -0.00100 -0.00126 0.00006
Eu6 -0.00008 0.00053 0.00002
Eu7 0.00039 -0.00029 -0.00100
Eu8 0.00021 -0.00076 -0.00072
Eu9 0.00028 0.00069 -0.00112
Eu10 -0.00079 -0.00449 -0.00036
Eu11 -0.00022 0.00014 0.00016
Eu12 -0.00100 -0.00017 -0.00035
Eu13 -0.00037 0.00028 -0.00028
Eu14 -0.00015 -0.00182 -0.00054
Eu15 0.00014 0.00034 -0.00058
Eu16 -0.00133 0.00169 0.00034
Eu17 -0.00143 0.00015 0.00097
Eu18 -0.00003 -0.00025 -0.00074
Eu19 0.00028 0.00065 -0.00004
Eu20 -0.00010 0.00024 -0.00051
Eu21 0.00201 0.00206 -0.00297
Eu22 -0.00050 0.00026 -0.00109
Eu23 0.00093 -0.00092 0.00082
Eu24 0.00113 -0.00052 -0.00066
Eu25 0.00060 0.00001 -0.00035
Eu26 0.00030 -0.00020 -0.00033
Eu27 -0.00011 0.00025 -0.00028
Eu28 -0.00094 0.00024 0.00244
Eu29 0.00055 -0.00077 -0.00070
Eu30 -0.00061 0.00035 -0.00142
Yb1 0.00134 -0.00075 -0.00009
Yb2 -0.00064 0.00016 -0.00036
Yb3 -0.00020 -0.00021 -0.00018
Yb4 -0.00039 0.00060 0.00127
Yb5 -0.00275 -0.00184 -0.01150
Yb6 0.00011 -0.00024 0.00075
Yb7 0.00016 -0.00063 0.00094
Yb8 0.00006 0.00027 -0.00031
Yb9 0.00059 -0.00036 -0.00060
Yb10 0.00027 -0.00076 0.00027
Yb11 -0.00101 -0.00106 -0.00106
Yb12 0.00180 0.00788 0.03438
Yb13 0.00056 -0.00032 0.00059
Yb14 0.00029 0.00076 0.00081
Yb15 0.00075 0.00014 0.00023
Yb16 0.00078 0.00008 -0.00024
Sm1 0.00265 0.00197 -0.00395
Sm2 -0.00120 -0.00354 -0.00136
Sm3 -0.00315 -0.00067 -0.01159
Sm4 0.00125 0.00029 0.00020
Sm5 -0.00028 0.00084 0.00036
Sm6 -0.00075 -0.00051 0.00065
Sm7 0.00017 -0.00016 0.00029
Sm8 0.00022 0.00020 0.00063

Yb13 moved by 0.01500 0.00000 0.00004; energy -541683.739144
Eu1 -0.00005 -0.00058 0.00078
Eu2 -0.00071 0.00101 -0.00013
Eu3 0.00160 -0.00056 -0.00016
Eu4 0.00053 0.00125 -0.00028
Eu5 -0.00052 -0.00126 0.00039
Eu6 -0.00006 0.00032 0.00005
Eu7 0.00560 0.00251 -0.00495
Eu8 0.00056 -0.00086 -0.00047
Eu9 0.00027 0.00070 -0.00094
Eu10 -0.00022 -0.00013 0.00077
Eu11 0.00006 0.00050 0.00009
Eu12 0.00001 -0.00050 0.00015
Eu13 -0.00017 0.00176 -0.00001
Eu14 -0.00006 -0.00164 -0.00043
Eu15 0.00821 -0.00374 0.00092
Eu16 0.00005 0.00118 0.00039
Eu17 -0.00115 -0.00020 0.00116
Eu18 -0.00031 -0.00037 -0.00094
Eu19 0.00013 0.00048 -0.00041
Eu20 -0.00036 0.00006 -0.00045
Eu21 -0.00150 0.00002 0.00050
Eu22 -0.00031 0.00007 -0.00048
Eu23 0.00185 -0.00050 0.00352
Eu24 0.00046 0.00001 0.00040
Eu25 0.00041 0.00022 -0.00028
Eu26 -0.00026 -0.00058 -0.00059
Eu27 0.00127 0.00086 0.00074
Eu28 -0.00077 0.00024 0.00163
Eu29 0.00028 -0.00035 -0.00002
Eu30 0.00767 -0.00380 0.00113
Yb1 0.00090 -0.00054 -0.00062
Yb2 0.00108 0.00057 0.00316
Yb3 0.00665 0.00335 -0.00549
Yb4 0.00045 0.00080 0.00087
Yb5 0.00038 0.00041 -0.00093
Yb6 0.00010 -0.00058 0.00053
Yb7 0.00122 0.00017 0.00072
Yb8 -0.00013 0.00019 -0.00038
Yb9 0.00097 -0.00050 -0.00061
Yb10 0.00026 -0.00075 0.00022
Yb11 -0.00083 -0.00100 -0.00130
Yb12 0.00060 0.00035 -0.00072
Yb13 -0.03422 -0.00143 -0.00019
Yb14 0.00061 0.00136 0.00151
Yb15 0.00046 0.00038 -0.00007
Yb16 0.00082 0.00003 -0.00012
Sm1 -0.00138 0.00002 0.00017
Sm2 0.00000 -0.00011 0.00011
Sm3 0.00021 0.00037 -0.00078
Sm4 0.00132 0.00018 -0.00061
Sm5 -0.00040 0.00070 0.00046
Sm6 -0.00149 -0.00058 0.00123
Sm7 0.00021 0.00002 0.00000
Sm8 -0.00032 0.00044 0.00066

Yb13 moved by -0.01500 0.00000 -0.00004; energy -541683.739084
Eu1 -0.00022 -0.00059 0.00075
Eu2 -0.00015 0.00130 -0.00056
Eu3 0.00008 -0.00013 -0.00055
Eu4 0.00051 0.00124 -0.00087
Eu5 -0.00061 -0.00119 0.00019
Eu6 -0.00009 0.00038 0.00005
Eu7 -0.00434 -0.00339 0.00296
Eu8 -0.00023 -0.00022 -0.00063
Eu9 0.00036 0.00091 -0.00115
Eu10 -0.00029 0.00006 0.00035
Eu11 0.00003 0.00008 -0.00010
Eu12 0.00013 -0.00082 0.00020
Eu13 -0.00028 -0.00122 -0.00074
Eu14 -0.00002 -0.00122 -0.00099
Eu15 -0.00790 0.00529 -0.00187
Eu16 -0.00076 0.00100 -0.00008
Eu17 -0.00093 0.00026 0.00071
Eu18 -0.00017 -0.00005 -0.00053
Eu19 -0.00001 0.00032 -0.00034
Eu20 -0.00039 0.00034 -0.00013
Eu21 -0.00147 -0.00021 -0.00018
Eu22 -0.00046 -0.00004 -0.00107
Eu23 -0.00022 -0.00136 -0.00186
Eu24 0.00043 0.00040 0.00076
Eu25 0.00062 -0.00016 -0.00020
Eu26 0.00026 0.00025 -0.00081
Eu27 -0.00182 -0.00031 -0.00007
Eu28 -0.00081 0.00071 0.00132
Eu29 0.00050 -0.00063 -0.00014
Eu30 -0.00881 0.00535 -0.00137
Yb1 0.00174 -0.00066 0.00034
Yb2 -0.00235 -0.00008 -0.00341
Yb3 -0.00668 -0.00371 0.00540
Yb4 -0.00116 0.00040 0.00145
Yb5 0.00052 -0.00031 -0.00058
Yb6 0.00022 -0.00038 0.00062
Yb7 -0.00074 -0.00117 0.00084
Yb8 0.00002 0.00025 -0.00031
Yb9 0.00024 -0.00035 -0.00037
Yb10 0.00023 -0.00064 0.00033
Yb11 -0.00085 -0.00098 -0.00081
Yb12 -0.00018 0.00033 -0.00054
Yb13 0.03529 0.00083 0.00125
Yb14 -0.00019 0.00002 0.00023
Yb15 0.00079 -0.00021 0.00031
Yb16 0.00107 -0.00009 -0.00021
Sm1 -0.00095 -0.00046 0.00016
Sm2 -0.00062 -0.00002 0.00013
Sm3 0.00001 0.00034 -0.00049
Sm4 0.00089 0.00038 0.00037
Sm5 -0.00042 0.00079 0.00060
Sm6 0.00010 -0.00078 0.00030
Sm7 0.00012 -0.00021 0.00072
Sm8 -0.00007 0.00032 0.00057

Yb13 moved by 0.00420 0.01440 -0.00007; energy -541683.739113
Eu1 -0.00007 -0.00041 0.00075
Eu2 -0.00062 0.00100 -0.00032
Eu3 0.00062 0.00138 -0.00119
Eu4 0.00044 0.00125 -0.00032
Eu5 -0.00067 -0.00126 0.00026
Eu6 -0.00011 0.00067 0.00037
Eu7 0.00440 0.00222 -0.00403
Eu8 0.00006 -0.00011 -0.00074
Eu9 0.00020 0.00077 -0.00129
Eu10 -0.00036 0.00016 0.00046
Eu11 0.00027 0.00094 -0.00004
Eu12 -0.00006 0.00009 0.00000
Eu13 0.00107 0.01114 0.00142
Eu14 -0.00026 -0.00151 -0.00046
Eu15 -0.00130 0.00162 -0.00106
Eu16 0.00015 0.00128 -0.00042
Eu17 -0.00137 -0.00005 0.00097
Eu18 -0.00045 -0.00078 -0.00112
Eu19 0.00012 0.00024 -0.00035
Eu20 -0.00045 0.00019 -0.00032
Eu21 -0.00142 -0.00013 0.00036
Eu22 -0.00018 -0.00007 -0.00063
Eu23 0.00138 -0.00003 0.00261
Eu24 0.00054 0.00003 0.00069
Eu25 0.00052 0.00026 -0.00054
Eu26 -0.00046 -0.00124 -0.00073
Eu27 0.00040 0.00132 0.00079
Eu28 -0.00085 0.00052 0.00136
Eu29 0.00059 -0.00077 -0.00025
Eu30 -0.00209 0.00194 -0.00012
Yb1 0.00119 -0.00068 -0.00019
Yb2 0.00024 0.00109 0.00199
Yb3 0.00535 0.00346 -0.00440
Yb4 0.00012 0.00032 0.00213
Yb5 0.00074 0.00020 -0.00077
Yb6 -0.00002 -0.00089 0.00045
Yb7 0.00117 0.00944 0.00284
Yb8 -0.00022 -0.00003 -0.00040
Yb9 0.00046 -0.00029 -0.00036
Yb10 0.00024 -0.00070 0.00028
Yb11 -0.00080 -0.00084 -0.00089
Yb12 0.00035 0.00043 -0.00067
Yb13 -0.01030 -0.03396 0.00125
Yb14 0.00072 0.00138 0.00065
Yb15 0.00097 0.00018 0.00008
Yb16 0.00095 -0.00009 -0.00015
Sm1 -0.00070 -0.00077 0.00015
Sm2 -0.00021 -0.00001 0.00014
Sm3 0.00019 0.00044 -0.00052
Sm4 0.00125 0.00014 -0.00014
Sm5 -0.00025 0.00075 0.00062
Sm6 -0.00126 -0.00070 0.00087
Sm7 0.00006 -0.00014 0.00009
Sm8 -0.00034 0.00059 0.00079

Yb13 moved by -0.00420 -0.01440 0.00007; energy -541683.739106
Eu1 -0.00021 -0.00076 0.00079
Eu2 -0.00025 0.00131 -0.00036
Eu3 0.00109 -0.00215 0.00056
Eu4 0.00059 0.00125 -0.00084
Eu5 -0.00046 -0.00119 0.00032
Eu6 -0.00003 0.00003 -0.00026
Eu7 -0.00316 -0.00314 0.00207
Eu8 0.00023 -0.00098 -0.00038
Eu9 0.00042 0.00084 -0.00081
Eu10 -0.00016 -0.00024 0.00064
Eu11 -0.00017 -0.00037 0.00003
Eu12 0.00020 -0.00139 0.00035
Eu13 -0.00147 -0.01025 -0.00210
Eu14 0.00018 -0.00135 -0.00096
Eu15 0.00182 -0.00023 0.00015
Eu16 -0.00087 0.00092 0.00075
Eu17 -0.00072 0.00011 0.00089
Eu18 -0.00003 0.00035 -0.00036
Eu19 0.00000 0.00055 -0.00039
Eu20 -0.00031 0.00022 -0.00025
Eu21 -0.00155 -0.00006 -0.00004
Eu22 -0.00059 0.00011 -0.00092
Eu23 0.00025 -0.00183 -0.00092
Eu24 0.00035 0.00040 0.00046
Eu25 0.00051 -0.00019 0.00005
Eu26 0.00048 0.00092 -0.00069
Eu27 -0.00090 -0.00075 -0.00010
Eu28 -0.00073 0.00043 0.00159
Eu29 0.00019 -0.00020 0.00008
Eu30 0.00070 -0.00025 -0.00015
Yb1 0.00147 -0.00052 -0.00008
Yb2 -0.00151 -0.00061 -0.00227
Yb3 -0.00535 -0.00375 0.00425
Yb4 -0.00082 0.00092 0.00017
Yb5 0.00015 -0.00010 -0.00074
Yb6 0.00034 -0.00006 0.00071
Yb7 -0.00070 -0.01082 -0.00139
Yb8 0.00011 0.00047 -0.00028
Yb9 0.00075 -0.00056 -0.00062
Yb10 0.00025 -0.00070 0.00027
Yb11 -0.00088 -0.00113 -0.00122
Yb12 0.00007 0.00025 -0.00059
Yb13 0.01132 0.03336 -0.00018
Yb14 -0.00028 -0.00001 0.00108
Yb15 0.00027 0.00001 0.00015
Yb16 0.00094 0.00002 -0.00018
Sm1 -0.00164 0.00034 0.00017
Sm2 -0.00040 -0.00011 0.00010
Sm3 0.00004 0.00027 -0.00075
Sm4 0.00096 0.00041 -0.00011
Sm5 -0.00058 0.00075 0.00043
Sm6 -0.00017 -0.00065 0.00067
Sm7 0.00027 -0.00006 0.00064
Sm8 -0.00005 0.00017 0.00045

Yb13 moved by 0.00119 0.00358 0.01452; energy -541683.739131
Eu1 -0.00015 -0.00064 0.00067
Eu2 -0.00050 0.00111 -0.00054
Eu3 0.00118 -0.00093 0.00120
Eu4 0.00079 0.00122 -0.00161
Eu5 -0.00052 -0.00148 0.00056
Eu6 0.00006 0.00068 0.00027
Eu7 -0.00222 -0.00220 0.00176
Eu8 -0.00007 -0.00054 0.00004
Eu9 0.00052 0.00052 -0.00084
Eu10 -0.00013 -0.00007 0.00065
Eu11 0.00022 0.00061 0.00004
Eu12 0.00008 -0.00037 0.00013
Eu13 0.00045 0.00522 0.00066
Eu14 0.00004 -0.00123 -0.00070
Eu15 0.00136 0.00006 -0.00030
Eu16 -0.00002 0.00117 0.00005
Eu17 -0.00094 0.00015 0.00017
Eu18 -0.00049 -0.00059 -0.00130
Eu19 0.00001 0.00041 -0.00047
Eu20 -0.00041 0.00012 -0.00024
Eu21 -0.00106 0.00001 0.00050
Eu22 -0.00006 0.00004 -0.00067
Eu23 0.00369 0.00043 0.01038
Eu24 0.00047 0.00018 0.00041
Eu25 0.00047 -0.00015 -0.00020
Eu26 -0.00005 -0.00042 -0.00071
Eu27 0.00017 0.00087 0.00117
Eu28 -0.00077 0.00039 0.00146
Eu29 0.00028 -0.00050 -0.00016
Eu30 -0.00002 0.00077 0.00026
Yb1 0.00102 -0.00054 -0.00048
Yb2 0.00217 0.00172 0.01085
Yb3 -0.00356 -0.00178 0.00391
Yb4 -0.00051 0.00137 0.00158
Yb5 0.00038 0.00006 -0.00077
Yb6 0.00009 -0.00097 0.00011
Yb7 0.00048 0.00429 0.00279
Yb8 -0.00017 0.00014 -0.00041
Yb9 0.00048 -0.00033 -0.00039
Yb10 0.00026 -0.00071 0.00039
Yb11 -0.00104 -0.00093 -0.00120
Yb12 0.00018 0.00032 -0.00068
Yb13 -0.00313 -0.00793 -0.03136
Yb14 0.00098 -0.00003 0.00075
Yb15 0.00059 0.00010 0.00012
Yb16 0.00082 0.00003 -0.00022
Sm1 -0.00104 -0.00048 -0.00009
Sm2 -0.00004 -0.00008 0.00014
Sm3 0.00010 0.00029 -0.00048
Sm4 0.00072 0.00033 0.00027
Sm5 -0.00058 0.00073 0.00049
Sm6 -0.00034 -0.00070 0.00078
Sm7 -0.00015 -0.00036 0.00034
Sm8 -0.00014 0.00060 0.00079

Yb13 moved by -0.00119 -0.00358 -0.01452; energy -541683.739125
Eu1 -0.00013 -0.00055 0.00087
Eu2 -0.00036 0.00121 -0.00014
Eu3 0.00051 0.00019 -0.00187
Eu4 0.00024 0.00129 0.00042
Eu5 -0.00062 -0.00098 0.00002
Eu6 -0.00019 0.00002 -0.00016
Eu7 0.00343 0.00126 -0.00367
Eu8 0.00034 -0.00056 -0.00116
Eu9 0.00009 0.00108 -0.00129
Eu10 -0.00040 0.00000 0.00046
Eu11 -0.00012 -0.00004 -0.00005
Eu12 0.00006 -0.00093 0.00024
Eu13 -0.00087 -0.00460 -0.00141
Eu14 -0.00013 -0.00163 -0.00073
Eu15 -0.00084 0.00132 -0.00062
Eu16 -0.00068 0.00100 0.00024
Eu17 -0.00117 -0.00010 0.00172
Eu18 0.00000 0.00017 -0.00019
Eu19 0.00010 0.00038 -0.00027
Eu20 -0.00034 0.00029 -0.00032
Eu21 -0.00192 -0.00019 -0.00019
Eu22 -0.00071 -0.00001 -0.00089
Eu23 -0.00217 -0.00233 -0.00900
Eu24 0.00043 0.00026 0.00074
Eu25 0.00057 0.00022 -0.00029
Eu26 0.00005 0.00006 -0.00071
Eu27 -0.00063 -0.00026 -0.00047
Eu28 -0.00081 0.00056 0.00150
Eu29 0.00051 -0.00046 -0.00001
Eu30 -0.00138 0.00092 -0.00053
Yb1 0.00163 -0.00066 0.00020
Yb2 -0.00331 -0.00118 -0.01074
Yb3 0.00361 0.00148 -0.00413
Yb4 -0.00019 -0.00016 0.00073
Yb5 0.00051 0.00004 -0.00074
Yb6 0.00024 0.00003 0.00105
Yb7 0.00000 -0.00539 -0.00124
Yb8 0.00007 0.00032 -0.00028
Yb9 0.00073 -0.00053 -0.00059
Yb10 0.00022 -0.00069 0.00016
Yb11 -0.00063 -0.00104 -0.00089
Yb12 0.00024 0.00036 -0.00059
Yb13 0.00415 0.00734 0.03235
Yb14 -0.00057 0.00143 0.00103
Yb15 0.00066 0.00008 0.00012
Yb16 0.00107 -0.00010 -0.00012
Sm1 -0.00128 0.00003 0.00041
Sm2 -0.00059 -0.00004 0.00009
Sm3 0.00013 0.00042 -0.00080
Sm4 0.00149 0.00022 -0.00052
Sm5 -0.00022 0.00077 0.00057
Sm6 -0.00108 -0.00065 0.00075
Sm7 0.00048 0.00016 0.00040
Sm8 -0.00024 0.00016 0.00046

Yb14 moved by 0.01500 0.00000 0.00004; energy -541683.739079
Eu1 0.00000 -0.00045 0.00062
Eu2 -0.00074 0.00105 -0.00029
Eu3 0.00039 0.00006 -0.00024
Eu4 0.00098 0.00110 -0.00045
Eu5 -0.00045 -0.00140 0.00058
Eu6 0.00012 0.00150 0.00034
Eu7 0.00071 -0.00057 -0.00124
Eu8 0.00021 -0.00056 -0.00040
Eu9 0.00008 0.00053 -0.00118
Eu10 -0.00033 -0.00002 0.00062
Eu11 -0.00002 0.00057 -0.00002
Eu12 0.00003 -0.00050 0.00008
Eu13 0.00454 0.00266 -0.00407
Eu14 -0.00016 -0.00138 -0.00074
Eu15 0.00128 0.00080 0.00268
Eu16 -0.00029 0.00101 0.00005
Eu17 -0.00101 0.00008 0.00124
Eu18 -0.00008 -0.00078 -0.00085
Eu19 -0.00002 0.00029 -0.00031
Eu20 -0.00020 0.00009 -0.00044
Eu21 -0.00150 -0.00001 0.00005
Eu22 -0.00061 0.00012 -0.00046
Eu23 0.00080 -0.00100 0.00072
Eu24 0.00052 0.00051 0.00053
Eu25 0.00056 0.00002 -0.00036
Eu26 -0.00009 -0.00031 -0.00080
Eu27 -0.00033 0.00010 0.00016
Eu28 -0.00081 0.00069 0.00140
Eu29 0.00114 -0.00006 -0.00041
Eu30 -0.00042 0.00080 -0.00021
Yb1 0.00156 -0.00022 -0.00026
Yb2 0.00899 -0.00431 0.00136
Yb3 0.00089 0.00132 0.00020
Yb4 -0.00035 0.00066 0.00129
Yb5 0.00049 0.00057 -0.00068
Yb6 0.00016 -0.00056 0.00079
Yb7 0.00011 -0.00060 0.00075
Yb8 -0.00024 0.00007 -0.00028
Yb9 0.01116 -0.00585 0.00114
Yb10 0.00077 -0.00052 0.00070
Yb11 0.00144 -0.00069 0.00251
Yb12 0.00020 0.00022 -0.00068
Yb13 0.00092 0.00010 0.00120
Yb14 -0.03715 0.00190 -0.00102
Yb15 0.00036 0.00007 -0.00017
Yb16 0.00081 0.00005 -0.00034
Sm1 -0.00099 -0.00049 0.00059
Sm2 -0.00021 -0.00004 0.00104
Sm3 -0.00013 0.00018 -0.00027
Sm4 0.00712 0.00326 -0.00593
Sm5 -0.00011 0.00082 0.00025
Sm6 -0.00032 -0.00104 0.00089
Sm7 0.00035 -0.00028 -0.00035
Sm8 -0.00013 0.00040 0.00057

Yb14 moved by -0.01500 0.00000 -0.00004; energy -541683.739110
Eu1 -0.00028 -0.00074 0.00093
Eu2 -0.00013 0.00127 -0.00039
Eu3 0.00129 -0.00077 -0.00045
Eu4 0.00005 0.00143 -0.00074
Eu5 -0.00070 -0.00106 0.00001
Eu6 -0.00025 -0.00084 -0.00025
Eu7 0.00048 -0.00039 -0.00066
Eu8 0.00003 -0.00055 -0.00071
Eu9 0.00053 0.00108 -0.00094
Eu10 -0.00021 -0.00005 0.00046
Eu11 0.00013 0.00000 0.00000
Eu12 0.00012 -0.00077 0.00030
Eu13 -0.00491 -0.00202 0.00325
Eu14 0.00008 -0.00149 -0.00068
Eu15 -0.00076 0.00060 -0.00361
Eu16 -0.00044 0.00119 0.00028
Eu17 -0.00109 -0.00003 0.00063
Eu18 -0.00035 0.00039 -0.00061
Eu19 0.00014 0.00049 -0.00042
Eu20 -0.00054 0.00032 -0.00012
Eu21 -0.00149 -0.00017 0.00026
Eu22 -0.00012 -0.00009 -0.00112
Eu23 0.00081 -0.00087 0.00095
Eu24 0.00037 -0.00007 0.00062
Eu25 0.00048 0.00007 -0.00014
Eu26 0.00009 -0.00006 -0.00062
Eu27 -0.00012 0.00051 0.00054
Eu28 -0.00078 0.00025 0.00154
Eu29 -0.00035 -0.00092 0.00026
Eu30 -0.00093 0.00087 -0.00005
Yb1 0.00109 -0.00097 -0.00001
Yb2 -0.00995 0.00464 -0.00157
Yb3 -0.00078 -0.00153 -0.00041
Yb4 -0.00034 0.00053 0.00104
Yb5 0.00040 -0.00047 -0.00084
Yb6 0.00017 -0.00041 0.00037
Yb7 0.00037 -0.00043 0.00080
Yb8 0.00013 0.00040 -0.00041
Yb9 -0.01022 0.00519 -0.00216
Yb10 -0.00031 -0.00086 -0.00012
Yb11 -0.00314 -0.00129 -0.00459
Yb12 0.00022 0.00046 -0.00059
Yb13 0.00012 -0.00072 -0.00014
Yb14 0.03763 -0.00056 0.00272
Yb15 0.00090 0.00011 0.00042
Yb16 0.00108 -0.00012 0.00000
Sm1 -0.00133 0.00005 -0.00026
Sm2 -0.00041 -0.00008 -0.00082
Sm3 0.00037 0.00052 -0.00101
Sm4 -0.00499 -0.00279 0.00582
Sm5 -0.00071 0.00069 0.00079
Sm6 -0.00123 -0.00037 0.00061
Sm7 -0.00002 0.00008 0.00110
Sm8 -0.00025 0.00035 0.00067

Yb14 moved by 0.00420 0.01440 -0.00007; energy -541683.739097
Eu1 -0.00002 -0.00027 0.00078
Eu2 -0.00093 0.00031 -0.00029
Eu3 0.00109 -0.00109 -0.00043
Eu4 0.00027 0.00293 -0.00138
Eu5 -0.00054 -0.00124 0.00027
Eu6 0.00100 0.01099 0.00216
Eu7 0.00064 -0.00053 -0.00102
Eu8 0.00006 -0.00059 -0.00051
Eu9 0.00000 0.00023 -0.00155
Eu10 -0.00039 -0.00013 0.00039
Eu11 0.00017 0.00027 -0.00006
Eu12 0.00022 -0.00045 0.00013
Eu13 0.00372 0.00281 -0.00352
Eu14 -0.00011 -0.00140 -0.00059
Eu15 0.00043 0.00079 0.00127
Eu16 -0.00027 0.00111 0.00027
Eu17 -0.00109 0.00001 0.00092
Eu18 -0.00036 0.00016 -0.00063
Eu19 -0.00011 0.00067 -0.00016
Eu20 -0.00043 0.00027 -0.00034
Eu21 -0.00153 -0.00004 0.00018
Eu22 -0.00062 0.00007 -0.00080
Eu23 0.00088 -0.00113 0.00098
Eu24 0.00055 0.00046 0.00047
Eu25 0.00060 0.00012 -0.00024
Eu26 -0.00015 -0.00083 -0.00073
Eu27 -0.00035 -0.00016 -0.00006
Eu28 -0.00069 -0.00011 0.00154
Eu29 0.00039 -0.00009 0.00021
Eu30 -0.00077 0.00089 -0.00011
Yb1 0.00189 -0.00040 -0.00020
Yb2 -0.00203 0.00187 -0.00002
Yb3 0.00155 0.01419 0.00320
Yb4 -0.00030 0.00060 0.00132
Yb5 0.00074 0.00084 -0.00061
Yb6 0.00012 -0.00055 0.00063
Yb7 0.00018 -0.00029 0.00094
Yb8 -0.00025 0.00017 -0.00027
Yb9 -0.00166 0.00127 -0.00069
Yb10 0.00065 -0.00034 0.00025
Yb11 0.00018 -0.00014 0.00130
Yb12 0.00018 0.00038 -0.00074
Yb13 0.00126 0.00031 -0.00018
Yb14 -0.00905 -0.03661 0.00028
Yb15 0.00065 0.00004 0.00019
Yb16 0.00097 -0.00027 -0.00011
Sm1 -0.00132 -0.00018 0.00013
Sm2 -0.00020 -0.00022 0.00071
Sm3 -0.00004 0.00058 -0.00038
Sm4 0.00608 0.00331 -0.00511
Sm5 -0.00019 0.00102 0.00053
Sm6 -0.00106 0.00018 0.00088
Sm7 -0.00001 -0.00025 -0.00003
Sm8 -0.00004 0.00043 0.00071

Yb14 moved by -0.00420 -0.01440 0.00007; energy -541683.739077
Eu1 -0.00025 -0.00090 0.00076
Eu2 0.00008 0.00203 -0.00041
Eu3 0.00059 0.00039 -0.00026
Eu4 0.00079 -0.00048 0.00027
Eu5 -0.00060 -0.00121 0.00031
Eu6 -0.00112 -0.00999 -0.00200
Eu7 0.00054 -0.00042 -0.00089
Eu8 0.00019 -0.00052 -0.00062
Eu9 0.00062 0.00136 -0.00058
Eu10 -0.00014 0.00006 0.00070
Eu11 -0.00008 0.00030 0.00006
Eu12 -0.00007 -0.00084 0.00023
Eu13 -0.00409 -0.00220 0.00273
Eu14 0.00003 -0.00147 -0.00083
Eu15 0.00008 0.00061 -0.00217
Eu16 -0.00046 0.00109 0.00006
Eu17 -0.00101 0.00004 0.00094
Eu18 -0.00010 -0.00055 -0.00083
Eu19 0.00022 0.00012 -0.00057
Eu20 -0.00032 0.00013 -0.00023
Eu21 -0.00144 -0.00015 0.00013
Eu22 -0.00014 -0.00003 -0.00075
Eu23 0.00074 -0.00074 0.00069
Eu24 0.00034 -0.00003 0.00069
Eu25 0.00043 -0.00004 -0.00025
Eu26 0.00015 0.00047 -0.00068
Eu27 -0.00009 0.00077 0.00078
Eu28 -0.00089 0.00105 0.00141
Eu29 0.00039 -0.00085 -0.00039
Eu30 -0.00058 0.00078 -0.00014
Yb1 0.00077 -0.00080 -0.00007
Yb2 0.00075 -0.00135 -0.00024
Yb3 -0.00150 -0.01489 -0.00356
Yb4 -0.00040 0.00059 0.00101
Yb5 0.00015 -0.00074 -0.00089
Yb6 0.00021 -0.00041 0.00052
Yb7 0.00029 -0.00075 0.00061
Yb8 0.00014 0.00030 -0.00043
Yb9 0.00290 -0.00214 -0.00028
Yb10 -0.00016 -0.00104 0.00030
Yb11 -0.00187 -0.00184 -0.00342
Yb12 0.00025 0.00029 -0.00052
Yb13 -0.00025 -0.00093 0.00125
Yb14 0.00951 0.03808 0.00147
Yb15 0.00059 0.00014 0.00005
Yb16 0.00093 0.00020 -0.00022
Sm1 -0.00100 -0.00026 0.00020
Sm2 -0.00042 0.00010 -0.00047
Sm3 0.00028 0.00012 -0.00090
Sm4 -0.00393 -0.00277 0.00493
Sm5 -0.00063 0.00048 0.00051
Sm6 -0.00042 -0.00157 0.00063
Sm7 0.00033 0.00006 0.00076
Sm8 -0.00035 0.00032 0.00053

Yb14 moved by 0.00119 0.00358 0.01452; energy -541683.739110
Eu1 0.00002 -0.00049 0.00059
Eu2 -0.00045 0.00094 -0.00035
Eu3 0.00089 -0.00049 -0.00043
Eu4 0.00102 0.00085 0.00081
Eu5 -0.00041 -0.00129 0.00032
Eu6 0.00033 0.00476 0.00082
Eu7 0.00043 -0.00039 -0.00090
Eu8 0.00047 -0.00069 -0.00057
Eu9 0.00013 0.00051 -0.00164
Eu10 -0.00025 -0.00030 0.00069
Eu11 -0.00003 0.00021 -0.00011
Eu12 0.00017 -0.00082 0.00022
Eu13 -0.00327 -0.00124 0.00251
Eu14 -0.00002 -0.00132 -0.00062
Eu15 0.00360 0.00213 0.01002
Eu16 -0.00039 0.00116 0.00010
Eu17 -0.00073 0.00016 0.00103
Eu18 -0.00066 -0.00029 0.00006
Eu19 -0.00011 0.00062 -0.00037
Eu20 -0.00044 0.00026 -0.00035
Eu21 -0.00126 0.00000 -0.00039
Eu22 -0.00030 0.00008 -0.00078
Eu23 0.00070 -0.00107 0.00086
Eu24 0.00044 0.00019 0.00066
Eu25 0.00043 -0.00013 -0.00020
Eu26 -0.00006 -0.00029 -0.00080
Eu27 -0.00020 -0.00016 -0.00017
Eu28 -0.00066 0.00030 0.00148
Eu29 0.00054 0.00002 0.00032
Eu30 -0.00079 0.00091 -0.00013
Yb1 0.00119 -0.00059 -0.00032
Yb2 0.00054 0.00013 0.00108
Yb3 0.00075 0.00670 0.00180
Yb4 -0.00004 0.00067 0.00060
Yb5 0.00050 0.00041 -0.00067
Yb6 0.00015 -0.00067 0.00077
Yb7 0.00015 -0.00028 0.00090
Yb8 0.00009 0.00044 -0.00046
Yb9 0.00188 -0.00097 0.00028
Yb10 0.00097 -0.00095 0.00077
Yb11 0.00262 0.00039 0.01037
Yb12 0.00015 0.00007 -0.00054
Yb13 0.00134 -0.00057 0.00024
Yb14 -0.00417 -0.00884 -0.03442
Yb15 0.00027 0.00020 -0.00009
Yb16 0.00073 -0.00003 -0.00033
Sm1 -0.00114 -0.00027 0.00024
Sm2 0.00016 0.00005 0.00056
Sm3 0.00038 0.00069 -0.00057
Sm4 -0.00293 -0.00147 0.00420
Sm5 -0.00102 0.00083 0.00037
Sm6 -0.00106 -0.00049 0.00113
Sm7 -0.00041 -0.00004 0.00072
Sm8 -0.00027 0.00044 0.00058

Yb14 moved by -0.00119 -0.00358 -0.01452; energy -541683.739088
Eu1 -0.00029 -0.00067 0.00094
Eu2 -0.00041 0.00137 -0.00034
Eu3 0.00080 -0.00021 -0.00027
Eu4 0.00003 0.00163 -0.00196
Eu5 -0.00072 -0.00115 0.00026
Eu6 -0.00047 -0.00404 -0.00074
Eu7 0.00076 -0.00055 -0.00100
Eu8 -0.00021 -0.00042 -0.00055
Eu9 0.00049 0.00109 -0.00046
Eu10 -0.00027 0.00022 0.00041
Eu11 0.00012 0.00036 0.00010
Eu12 -0.00003 -0.00049 0.00013
Eu13 0.00287 0.00184 -0.00325
Eu14 -0.00005 -0.00154 -0.00081
Eu15 -0.00320 -0.00075 -0.01124
Eu16 -0.00033 0.00104 0.00023
Eu17 -0.00135 -0.00010 0.00083
Eu18 0.00019 -0.00013 -0.00153
Eu19 0.00023 0.00016 -0.00037
Eu20 -0.00031 0.00013 -0.00022
Eu21 -0.00170 -0.00018 0.00068
Eu22 -0.00048 -0.00004 -0.00078
Eu23 0.00091 -0.00079 0.00079
Eu24 0.00045 0.00022 0.00050
Eu25 0.00059 0.00020 -0.00028
Eu26 0.00007 -0.00005 -0.00061
Eu27 -0.00024 0.00077 0.00091
Eu28 -0.00093 0.00064 0.00146
Eu29 0.00023 -0.00099 -0.00047
Eu30 -0.00057 0.00077 -0.00013
Yb1 0.00147 -0.00061 0.00004
Yb2 -0.00184 0.00039 -0.00135
Yb3 -0.00068 -0.00702 -0.00202
Yb4 -0.00067 0.00053 0.00174
Yb5 0.00040 -0.00031 -0.00084
Yb6 0.00018 -0.00029 0.00038
Yb7 0.00032 -0.00076 0.00065
Yb8 -0.00020 0.00002 -0.00023
Yb9 -0.00063 0.00009 -0.00124
Yb10 -0.00054 -0.00040 -0.00013
Yb11 -0.00417 -0.00232 -0.01209
Yb12 0.00027 0.00060 -0.00073
Yb13 -0.00028 -0.00009 0.00077
Yb14 0.00461 0.01024 0.03603
Yb15 0.00099 -0.00003 0.00033
Yb16 0.00115 -0.00004 -0.00001
Sm1 -0.00117 -0.00017 0.00009
Sm2 -0.00078 -0.00018 -0.00033
Sm3 -0.00015 0.00003 -0.00069
Sm4 0.00510 0.00198 -0.00443
Sm5 0.00019 0.00068 0.00070
Sm6 -0.00038 -0.00088 0.00040
Sm7 0.00073 -0.00015 0.00002
Sm8 -0.00013 0.00031 0.00066

Yb15 moved by 0.01500 0.00000 0.00004; energy -541683.739099
Eu1 -0.00021 -0.00050 0.00070
Eu2 -0.00032 0.00110 -0.00035
Eu3 0.00086 -0.00033 -0.00031
Eu4 0.00038 0.00137 -0.00073
Eu5 -0.00052 -0.00125 0.00047
Eu6 -0.00013 0.00043 0.00046
Eu7 0.00232 -0.00004 -0.00036
Eu8 0.00556 0.00301 -0.00591
Eu9 0.00021 0.00080 -0.00153
Eu10 0.00506 0.00325 -0.00457
Eu11 0.00133 -0.00057 -0.00091
Eu12 0.00017 -0.00032 0.00017
Eu13 -0.00069 0.00006 0.00000
Eu14 0.00073 -0.00093 0.00288
Eu15 0.01035 -0.00496 0.00115
Eu16 -0.00028 0.00125 0.00021
Eu17 -0.00119 0.00004 0.00126
Eu18 -0.00009 -0.00035 -0.00115
Eu19 0.00001 0.00022 -0.00027
Eu20 -0.00032 0.00015 -0.00039
Eu21 -0.00151 -0.00017 0.00021
Eu22 -0.00044 0.00013 -0.00061
Eu23 0.00137 -0.00120 0.00094
Eu24 0.00031 0.00021 0.00086
Eu25 0.00035 0.00028 -0.00050
Eu26 0.00034 -0.00024 -0.00083
Eu27 -0.00049 0.00031 0.00022
Eu28 -0.00080 0.00019 0.00120
Eu29 0.00254 0.00060 0.00032
Eu30 -0.00078 0.00041 -0.00020
Yb1 0.00133 -0.00050 -0.00007
Yb2 -0.00080 0.00007 0.00009
Yb3 0.00022 -0.00027 0.00003
Yb4 -0.00054 0.00059 0.00143
Yb5 0.00030 0.00008 -0.00067
Yb6 0.00024 -0.00066 0.00081
Yb7 0.00006 -0.00044 0.00074
Yb8 0.00826 -0.00427 0.00110
Yb9 0.00221 -0.00008 0.00260
Yb10 0.00011 -0.00066 0.00008
Yb11 -0.00077 -0.00097 -0.00109
Yb12 0.00023 0.00018 -0.00073
Yb13 0.00034 0.00010 0.00041
Yb14 -0.00006 0.00079 0.00047
Yb15 -0.03856 -0.00091 0.00034
Yb16 0.00098 -0.00010 -0.00017
Sm1 -0.00039 0.00111 0.00062
Sm2 0.00013 0.00099 0.00025
Sm3 0.00012 0.00049 -0.00088
Sm4 0.00114 0.00012 0.00008
Sm5 0.00036 0.00087 0.00122
Sm6 0.00047 0.00011 0.00009
Sm7 -0.00014 -0.00014 0.00054
Sm8 0.00061 0.00050 0.00019

Yb15 moved by -0.01500 0.00000 -0.00004; energy -541683.739063
Eu1 -0.00007 -0.00068 0.00084
Eu2 -0.00054 0.00121 -0.00033
Eu3 0.00083 -0.00038 -0.00037
Eu4 0.00065 0.00113 -0.00044
Eu5 -0.00061 -0.00121 0.00011
Eu6 -0.00002 0.00028 -0.00036
Eu7 -0.00121 -0.00096 -0.00158
Eu8 -0.00538 -0.00418 0.00488
Eu9 0.00042 0.00080 -0.00058
Eu10 -0.00552 -0.00326 0.00556
Eu11 -0.00123 0.00115 0.00092
Eu12 -0.00002 -0.00097 0.00019
Eu13 0.00029 0.00052 -0.00074
Eu14 -0.00079 -0.00193 -0.00428
Eu15 -0.00964 0.00621 -0.00203
Eu16 -0.00045 0.00096 0.00013
Eu17 -0.00091 0.00001 0.00060
Eu18 -0.00039 -0.00006 -0.00032
Eu19 0.00011 0.00057 -0.00047
Eu20 -0.00042 0.00026 -0.00018
Eu21 -0.00147 -0.00002 0.00010
Eu22 -0.00033 -0.00009 -0.00095
Eu23 0.00026 -0.00068 0.00072
Eu24 0.00057 0.00022 0.00030
Eu25 0.00069 -0.00021 0.00002
Eu26 -0.00034 -0.00012 -0.00059
Eu27 0.00004 0.00030 0.00050
Eu28 -0.00077 0.00075 0.00175
Eu29 -0.00165 -0.00150 -0.00044
Eu30 -0.00058 0.00126 -0.00006
Yb1 0.00133 -0.00069 -0.00020
Yb2 -0.00045 0.00042 -0.00035
Yb3 -0.00014 0.00000 -0.00027
Yb4 -0.00019 0.00061 0.00090
Yb5 0.00059 0.00002 -0.00084
Yb6 0.00008 -0.00030 0.00034
Yb7 0.00042 -0.00062 0.00082
Yb8 -0.00860 0.00489 -0.00185
Yb9 -0.00102 -0.00077 -0.00357
Yb10 0.00037 -0.00074 0.00047
Yb11 -0.00091 -0.00100 -0.00100
Yb12 0.00020 0.00049 -0.00054
Yb13 0.00067 -0.00072 0.00066
Yb14 0.00049 0.00058 0.00123
Yb15 0.03980 0.00107 -0.00010
Yb16 0.00091 0.00002 -0.00016
Sm1 -0.00195 -0.00158 -0.00029
Sm2 -0.00073 -0.00110 -0.00001
Sm3 0.00010 0.00022 -0.00040
Sm4 0.00107 0.00043 -0.00032
Sm5 -0.00118 0.00061 -0.00020
Sm6 -0.00187 -0.00146 0.00143
Sm7 0.00046 -0.00006 0.00020
Sm8 -0.00099 0.00026 0.00106

Yb15 moved by 0.00420 0.01440 -0.00007; energy -541683.739136
Eu1 -0.00033 -0.00053 0.00075
Eu2 -0.00034 0.00122 -0.00040
Eu3 0.00072 0.00000 -0.00008
Eu4 0.00058 0.00127 -0.00048
Eu5 -0.00066 -0.00147 0.00004
Eu6 -0.00007 0.00044 0.00003
Eu7 0.00171 0.00021 -0.00056
Eu8 0.00509 0.00251 -0.00546
Eu9 0.00014 0.00067 -0.00119
Eu10 0.00429 0.00255 -0.00409
Eu11 -0.00064 0.00122 0.00104
Eu12 0.00050 -0.00058 0.00023
Eu13 -0.00041 0.00012 -0.00024
Eu14 0.00055 -0.00131 0.00179
Eu15 -0.00267 0.00193 -0.00094
Eu16 -0.00019 0.00188 0.00017
Eu17 -0.00103 0.00002 0.00098
Eu18 -0.00013 -0.00024 -0.00102
Eu19 0.00004 0.00023 -0.00026
Eu20 -0.00046 0.00025 -0.00042
Eu21 -0.00161 0.00019 0.00035
Eu22 -0.00034 0.00003 -0.00064
Eu23 0.00080 -0.00080 0.00095
Eu24 0.00033 0.00027 0.00070
Eu25 0.00061 0.00012 -0.00013
Eu26 -0.00001 -0.00013 -0.00063
Eu27 -0.00031 -0.00003 0.00041
Eu28 -0.00102 -0.00024 0.00113
Eu29 0.00210 0.00057 0.00036
Eu30 -0.00085 0.00001 -0.00022
Yb1 0.00159 -0.00034 -0.00019
Yb2 -0.00080 0.00013 0.00008
Yb3 -0.00025 -0.00008 -0.00008
Yb4 -0.00043 0.00053 0.00115
Yb5 0.00081 0.00111 -0.00076
Yb6 -0.00014 -0.00040 0.00047
Yb7 -0.00008 -0.00064 0.00091
Yb8 -0.00211 0.00204 -0.00081
Yb9 0.00136 0.00047 0.00119
Yb10 0.00030 -0.00067 0.00025
Yb11 -0.00093 -0.00081 -0.00086
Yb12 0.00035 0.00007 -0.00067
Yb13 0.00075 -0.00019 0.00049
Yb14 0.00013 0.00067 0.00088
Yb15 -0.01128 -0.03168 -0.00050
Yb16 0.00094 0.00019 -0.00043
Sm1 0.00055 0.01132 0.00242
Sm2 0.00096 0.00940 0.00178
Sm3 0.00048 0.00054 -0.00070
Sm4 0.00102 -0.00029 -0.00050
Sm5 0.00014 0.00068 -0.00015
Sm6 -0.00013 -0.00117 0.00142
Sm7 0.00011 -0.00015 0.00066
Sm8 0.00021 -0.00114 0.00167

Yb15 moved by -0.00420 -0.01440 0.00007; energy -541683.739108
Eu1 0.00003 -0.00068 0.00081
Eu2 -0.00052 0.00109 -0.00028
Eu3 0.00096 -0.00071 -0.00060
Eu4 0.00044 0.00125 -0.00069
Eu5 -0.00049 -0.00100 0.00055
Eu6 -0.00006 0.00026 0.00009
Eu7 -0.00056 -0.00120 -0.00136
Eu8 -0.00491 -0.00363 0.00439
Eu9 0.00048 0.00093 -0.00096
Eu10 -0.00477 -0.00262 0.00510
Eu11 0.00074 -0.00066 -0.00105
Eu12 -0.00035 -0.00070 0.00015
Eu13 -0.00002 0.00047 -0.00049
Eu14 -0.00063 -0.00154 -0.00317
Eu15 0.00311 -0.00052 0.00000
Eu16 -0.00054 0.00032 0.00016
Eu17 -0.00108 0.00003 0.00089
Eu18 -0.00037 -0.00015 -0.00045
Eu19 0.00007 0.00055 -0.00048
Eu20 -0.00028 0.00016 -0.00014
Eu21 -0.00137 -0.00038 -0.00005
Eu22 -0.00042 0.00001 -0.00092
Eu23 0.00082 -0.00109 0.00072
Eu24 0.00055 0.00017 0.00046
Eu25 0.00042 -0.00004 -0.00037
Eu26 0.00001 -0.00024 -0.00080
Eu27 -0.00015 0.00065 0.00030
Eu28 -0.00057 0.00118 0.00180
Eu29 -0.00125 -0.00150 -0.00052
Eu30 -0.00050 0.00167 -0.00006
Yb1 0.00107 -0.00086 -0.00008
Yb2 -0.00046 0.00036 -0.00033
Yb3 0.00033 -0.00020 -0.00015
Yb4 -0.00026 0.00066 0.00117
Yb5 0.00009 -0.00100 -0.00074
Yb6 0.00047 -0.00056 0.00068
Yb7 0.00057 -0.00040 0.00064
Yb8 0.00202 -0.00160 0.00012
Yb9 -0.00017 -0.00133 -0.00220
Yb10 0.00018 -0.00073 0.00030
Yb11 -0.00075 -0.00116 -0.00123
Yb12 0.00007 0.00060 -0.00060
Yb13 0.00027 -0.00042 0.00059
Yb14 0.00032 0.00070 0.00084
Yb15 0.01254 0.03182 0.00075
Yb16 0.00096 -0.00027 0.00010
Sm1 -0.00284 -0.01137 -0.00201
Sm2 -0.00160 -0.00987 -0.00165
Sm3 -0.00023 0.00017 -0.00058
Sm4 0.00120 0.00084 0.00026
Sm5 -0.00096 0.00083 0.00119
Sm6 -0.00128 -0.00022 0.00015
Sm7 0.00021 -0.00005 0.00011
Sm8 -0.00058 0.00193 -0.00046

Yb15 moved by 0.00119 0.00358 0.01452; energy -541683.739100
Eu1 -0.00023 -0.00059 0.00082
Eu2 -0.00045 0.00104 -0.00019
Eu3 0.00081 -0.00018 -0.00024
Eu4 0.00035 0.00137 -0.00061
Eu5 -0.00047 -0.00132 0.00050
Eu6 0.00019 0.00055 0.00014
Eu7 0.00124 -0.00012 -0.00012
Eu8 -0.00354 -0.00284 0.00279
Eu9 -0.00008 0.00064 -0.00082
Eu10 -0.00425 -0.00234 0.00385
Eu11 -0.00111 0.00144 0.00232
Eu12 0.00014 -0.00065 0.00003
Eu13 0.00015 0.00025 -0.00045
Eu14 0.00358 0.00034 0.01146
Eu15 0.00098 0.00011 -0.00038
Eu16 -0.00039 0.00115 0.00001
Eu17 -0.00081 0.00003 0.00100
Eu18 -0.00050 -0.00014 -0.00067
Eu19 0.00020 0.00033 -0.00070
Eu20 -0.00054 0.00024 -0.00034
Eu21 -0.00138 0.00002 0.00014
Eu22 -0.00006 0.00007 -0.00135
Eu23 0.00061 -0.00080 0.00078
Eu24 0.00066 0.00019 0.00040
Eu25 0.00029 0.00026 -0.00051
Eu26 -0.00013 -0.00019 -0.00072
Eu27 -0.00032 0.00013 0.00038
Eu28 -0.00116 -0.00018 0.00082
Eu29 0.00116 -0.00003 0.00084
Eu30 -0.00066 0.00071 -0.00012
Yb1 0.00111 -0.00064 0.00000
Yb2 -0.00054 0.00024 -0.00019
Yb3 0.00034 -0.00030 -0.00012
Yb4 -0.00017 0.00056 0.00111
Yb5 0.00057 0.00025 -0.00091
Yb6 0.00046 -0.00063 0.00066
Yb7 0.00013 -0.00055 0.00068
Yb8 0.00128 -0.00030 0.00050
Yb9 0.00365 0.00051 0.00974
Yb10 0.00032 -0.00075 0.00056
Yb11 -0.00106 -0.00077 -0.00086
Yb12 0.00016 0.00027 -0.00075
Yb13 0.00038 -0.00025 0.00054
Yb14 -0.00010 0.00084 0.00063
Yb15 -0.00239 -0.00870 -0.03514
Yb16 0.00093 -0.00013 -0.00002
Sm1 -0.00038 0.00412 0.00174
Sm2 0.00023 0.00419 0.00100
Sm3 -0.00021 0.00048 -0.00055
Sm4 0.00150 -0.00016 0.00047
Sm5 0.00049 0.00005 0.00024
Sm6 -0.00093 0.00103 0.00081
Sm7 0.00037 -0.00023 0.00029
Sm8 -0.00044 0.00135 0.00041

Yb15 moved by -0.00119 -0.00358 -0.01452; energy -541683.739104
Eu1 -0.00006 -0.00060 0.00073
Eu2 -0.00041 0.00128 -0.00049
Eu3 0.00088 -0.00053 -0.00045
Eu4 0.00069 0.00115 -0.00056
Eu5 -0.00067 -0.00114 0.00008
Eu6 -0.00032 0.00015 -0.00003
Eu7 -0.00005 -0.00084 -0.00179
Eu8 0.00377 0.00171 -0.00392
Eu9 0.00070 0.00096 -0.00130
Eu10 0.00375 0.00230 -0.00276
Eu11 0.00115 -0.00082 -0.00226
Eu12 0.00000 -0.00064 0.00034
Eu13 -0.00058 0.00034 -0.00029
Eu14 -0.00377 -0.00324 -0.01321
Eu15 -0.00054 0.00131 -0.00055
Eu16 -0.00034 0.00105 0.00032
Eu17 -0.00130 0.00002 0.00086
Eu18 0.00000 -0.00027 -0.00080
Eu19 -0.00010 0.00045 -0.00002
Eu20 -0.00020 0.00017 -0.00021
Eu21 -0.00159 -0.00020 0.00017
Eu22 -0.00070 -0.00003 -0.00024
Eu23 0.00102 -0.00108 0.00088
Eu24 0.00022 0.00024 0.00075
Eu25 0.00076 -0.00019 0.00003
Eu26 0.00013 -0.00016 -0.00070
Eu27 -0.00012 0.00047 0.00034
Eu28 -0.00043 0.00111 0.00211
Eu29 -0.00037 -0.00093 -0.00100
Eu30 -0.00070 0.00096 -0.00015
Yb1 0.00154 -0.00055 -0.00027
Yb2 -0.00072 0.00025 -0.00007
Yb3 -0.00025 0.00003 -0.00011
Yb4 -0.00052 0.00063 0.00122
Yb5 0.00033 -0.00015 -0.00060
Yb6 -0.00014 -0.00032 0.00049
Yb7 0.00035 -0.00049 0.00087
Yb8 -0.00135 0.00074 -0.00118
Yb9 -0.00232 -0.00134 -0.01037
Yb10 0.00016 -0.00065 -0.00002
Yb11 -0.00062 -0.00120 -0.00124
Yb12 0.00026 0.00041 -0.00052
Yb13 0.00063 -0.00036 0.00054
Yb14 0.00053 0.00053 0.00108
Yb15 0.00367 0.00889 0.03539
Yb16 0.00096 0.00006 -0.00030
Sm1 -0.00193 -0.00454 -0.00141
Sm2 -0.00085 -0.00438 -0.00077
Sm3 0.00044 0.00023 -0.00073
Sm4 0.00072 0.00071 -0.00071
Sm5 -0.00129 0.00140 0.00074
Sm6 -0.00048 -0.00238 0.00074
Sm7 -0.00003 0.00005 0.00047
Sm8 0.00006 -0.00058 0.00081

Yb16 moved by 0.01500 0.00000 0.00004; energy -541683.739111
Eu1 -0.00015 -0.00031 0.00088
Eu2 0.00000 0.00106 -0.00041
Eu3 0.00069 -0.00056 -0.00038
Eu4 0.00119 0.00099 -0.00091
Eu5 -0.00054 0.00055 0.00061
Eu6 0.00007 0.00024 0.00023
Eu7 0.00055 -0.00062 -0.00105
Eu8 -0.00001 -0.00049 -0.00041
Eu9 0.00002 0.00103 -0.00092
Eu10 -0.00005 -0.00025 0.00064
Eu11 -0.00003 0.00034 -0.00016
Eu12 -0.00003 -0.00075 0.00028
Eu13 -0.00018 0.00021 -0.00026
Eu14 -0.00026 -0.00101 -0.00080
Eu15 0.00029 0.00061 -0.00076
Eu16 0.00092 0.00187 0.00415
Eu17 -0.00079 0.00160 0.00102
Eu18 0.00042 -0.00029 -0.00061
Eu19 -0.00004 0.00038 -0.00037
Eu20 -0.00061 -0.00018 -0.00028
Eu21 -0.00195 -0.00037 0.00024
Eu22 0.00604 0.00370 -0.00577
Eu23 0.00174 -0.00094 0.00079
Eu24 0.00021 0.00072 0.00046
Eu25 0.00043 -0.00017 -0.00010
Eu26 0.00004 -0.00026 -0.00083
Eu27 -0.00017 0.00023 0.00022
Eu28 -0.00093 0.00044 0.00152
Eu29 0.00040 -0.00039 -0.00027
Eu30 -0.00065 0.00081 -0.00042
Yb1 0.00171 -0.00013 0.00048
Yb2 0.00140 0.00058 0.00327
Yb3 0.00008 -0.00009 0.00015
Yb4 -0.00046 0.00054 0.00109
Yb5 0.00047 0.00006 -0.00080
Yb6 0.00619 0.00300 -0.00443
Yb7 0.00014 -0.00051 0.00090
Yb8 -0.00009 0.00041 -0.00049
Yb9 0.00040 -0.00066 -0.00024
Yb10 0.00021 -0.00045 -0.00005
Yb11 0.00813 -0.00499 0.00042
Yb12 0.00024 0.00027 -0.00045
Yb13 0.00038 -0.00026 0.00041
Yb14 0.00009 0.00075 0.00065
Yb15 0.00066 0.00007 0.00011
Yb16 -0.03665 -0.00017 -0.00010
Sm1 -0.00100 -0.00015 0.00025
Sm2 -0.00027 -0.00017 0.00063
Sm3 0.01205 -0.00592 0.00082
Sm4 0.00142 0.00022 -0.00024
Sm5 0.00030 0.00076 0.00035
Sm6 -0.00047 -0.00056 0.00068
Sm7 -0.00202 -0.00116 -0.00052
Sm8 0.00044 0.00034 0.00070

Yb16 moved by -0.01500 0.00000 -0.00004; energy -541683.739074
Eu1 -0.00013 -0.00086 0.00067
Eu2 -0.00086 0.00125 -0.00028
Eu3 0.00100 -0.00014 -0.00031
Eu4 -0.00023 0.00147 -0.00028
Eu5 -0.00060 -0.00297 -0.00002
Eu6 -0.00020 0.00045 -0.00013
Eu7 0.00065 -0.00033 -0.00085
Eu8 0.00027 -0.00062 -0.00071
Eu9 0.00061 0.00057 -0.00119
Eu10 -0.00048 0.00018 0.00045
Eu11 0.00012 0.00024 0.00015
Eu12 0.00017 -0.00055 0.00008
Eu13 -0.00025 0.00038 -0.00047
Eu14 0.00017 -0.00186 -0.00062
Eu15 0.00021 0.00079 -0.00016
Eu16 -0.00167 0.00033 -0.00382
Eu17 -0.00133 -0.00159 0.00083
Eu18 -0.00090 -0.00016 -0.00084
Eu19 0.00016 0.00041 -0.00036
Eu20 -0.00013 0.00058 -0.00029
Eu21 -0.00100 0.00019 0.00007
Eu22 -0.00673 -0.00358 0.00409
Eu23 -0.00014 -0.00092 0.00089
Eu24 0.00068 -0.00028 0.00070
Eu25 0.00060 0.00027 -0.00040
Eu26 -0.00004 -0.00010 -0.00059
Eu27 -0.00028 0.00037 0.00050
Eu28 -0.00066 0.00050 0.00142
Eu29 0.00039 -0.00058 0.00011
Eu30 -0.00070 0.00086 0.00016
Yb1 0.00097 -0.00108 -0.00078
Yb2 -0.00265 -0.00008 -0.00353
Yb3 0.00000 -0.00018 -0.00037
Yb4 -0.00023 0.00065 0.00123
Yb5 0.00042 0.00004 -0.00071
Yb6 -0.00596 -0.00404 0.00571
Yb7 0.00033 -0.00052 0.00065
Yb8 -0.00002 0.00006 -0.00021
Yb9 0.00081 -0.00020 -0.00073
Yb10 0.00027 -0.00095 0.00060
Yb11 -0.01009 0.00318 -0.00256
Yb12 0.00018 0.00041 -0.00083
Yb13 0.00064 -0.00035 0.00066
Yb14 0.00037 0.00062 0.00108
Yb15 0.00059 0.00011 0.00013
Yb16 0.03854 0.00014 -0.00023
Sm1 -0.00132 -0.00030 0.00009
Sm2 -0.00035 0.00005 -0.00039
Sm3 -0.01152 0.00644 -0.00205
Sm4 0.00077 0.00033 0.00000
Sm5 -0.00111 0.00074 0.00069
Sm6 -0.00095 -0.00078 0.00086
Sm7 0.00240 0.00098 0.00127
Sm8 -0.00083 0.00042 0.00054

Yb16 moved by 0.00420 0.01440 -0.00007; energy -541683.739076
Eu1 -0.00004 0.00012 0.00088
Eu2 -0.00054 0.00136 -0.00031
Eu3 0.00074 -0.00077 -0.00049
Eu4 0.00070 0.00179 -0.00071
Eu5 0.00052 0.01253 0.00298
Eu6 -0.00016 0.00030 0.00009
Eu7 0.00036 -0.00104 -0.00128
Eu8 -0.00001 -0.00056 -0.00033
Eu9 0.00047 0.00013 -0.00097
Eu10 -0.00046 -0.00007 0.00050
Eu11 0.00009 0.00034 -0.00014
Eu12 -0.00009 -0.00077 0.00014
Eu13 -0.00018 0.00013 -0.00045
Eu14 0.00012 -0.00041 -0.00058
Eu15 0.00025 0.00079 -0.00047
Eu16 0.00064 0.00159 0.00277
Eu17 0.00071 0.01198 0.00371
Eu18 -0.00022 0.00095 -0.00139
Eu19 0.00019 -0.00024 -0.00047
Eu20 -0.00059 -0.00051 -0.00018
Eu21 -0.00178 -0.00043 0.00009
Eu22 0.00513 0.00330 -0.00500
Eu23 0.00077 -0.00004 0.00090
Eu24 0.00078 0.00047 0.00045
Eu25 0.00012 -0.00085 0.00003
Eu26 -0.00006 -0.00012 -0.00080
Eu27 -0.00014 0.00019 0.00031
Eu28 -0.00086 0.00082 0.00170
Eu29 0.00043 -0.00054 0.00006
Eu30 -0.00060 0.00092 -0.00016
Yb1 0.00189 0.00013 -0.00044
Yb2 0.00023 0.00116 0.00198
Yb3 0.00022 -0.00011 -0.00004
Yb4 -0.00034 0.00088 0.00124
Yb5 0.00046 0.00011 -0.00072
Yb6 0.00517 0.00332 -0.00409
Yb7 0.00021 -0.00060 0.00077
Yb8 0.00025 0.00054 -0.00073
Yb9 0.00045 -0.00054 -0.00037
Yb10 0.00050 -0.00046 0.00005
Yb11 -0.00221 0.00084 -0.00144
Yb12 0.00006 0.00029 -0.00068
Yb13 0.00053 -0.00037 0.00058
Yb14 0.00027 0.00043 0.00087
Yb15 0.00058 0.00033 -0.00003
Yb16 -0.00972 -0.03830 -0.00054
Sm1 -0.00128 -0.00038 -0.00034
Sm2 -0.00023 0.00002 0.00040
Sm3 -0.00223 0.00159 -0.00051
Sm4 0.00078 0.00020 -0.00017
Sm5 -0.00051 0.00083 0.00058
Sm6 -0.00076 -0.00062 0.00080
Sm7 -0.00145 -0.00053 -0.00037
Sm8 0.00081 -0.00015 0.00223

Yb16 moved by -0.00420 -0.01440 0.00007; energy -541683.739077
Eu1 -0.00024 -0.00127 0.00065
Eu2 -0.00032 0.00095 -0.00037
Eu3 0.00095 0.00007 -0.00019
Eu4 0.00029 0.00067 -0.00047
Eu5 -0.00166 -0.01532 -0.00250
Eu6 0.00001 0.00040 0.00001
Eu7 0.00083 0.00009 -0.00064
Eu8 0.00026 -0.00055 -0.00079
Eu9 0.00016 0.00147 -0.00113
Eu10 -0.00005 0.00000 0.00062
Eu11 0.00000 0.00023 0.00014
Eu12 0.00023 -0.00053 0.00021
Eu13 -0.00024 0.00045 -0.00028
Eu14 -0.00019 -0.00246 -0.00084
Eu15 0.00026 0.00061 -0.00044
Eu16 -0.00138 0.00059 -0.00249
Eu17 -0.00279 -0.01161 -0.00177
Eu18 -0.00026 -0.00133 -0.00013
Eu19 -0.00007 0.00105 -0.00027
Eu20 -0.00018 0.00089 -0.00039
Eu21 -0.00119 0.00024 0.00023
Eu22 -0.00585 -0.00326 0.00338
Eu23 0.00084 -0.00183 0.00074
Eu24 0.00012 -0.00004 0.00070
Eu25 0.00092 0.00094 -0.00052
Eu26 0.00007 -0.00022 -0.00060
Eu27 -0.00031 0.00041 0.00041
Eu28 -0.00072 0.00012 0.00125
Eu29 0.00034 -0.00043 -0.00022
Eu30 -0.00075 0.00075 -0.00009
Yb1 0.00077 -0.00134 0.00017
Yb2 -0.00148 -0.00065 -0.00222
Yb3 -0.00013 -0.00016 -0.00019
Yb4 -0.00036 0.00032 0.00108
Yb5 0.00043 -0.00001 -0.00079
Yb6 -0.00493 -0.00430 0.00534
Yb7 0.00025 -0.00044 0.00078
Yb8 -0.00037 -0.00009 0.00004
Yb9 0.00076 -0.00031 -0.00060
Yb10 -0.00002 -0.00094 0.00049
Yb11 0.00054 -0.00282 -0.00065
Yb12 0.00036 0.00038 -0.00059
Yb13 0.00049 -0.00025 0.00049
Yb14 0.00018 0.00093 0.00085
Yb15 0.00067 -0.00015 0.00027
Yb16 0.01163 0.03826 0.00022
Sm1 -0.00105 -0.00006 0.00067
Sm2 -0.00039 -0.00014 -0.00016
Sm3 0.00242 -0.00083 -0.00076
Sm4 0.00143 0.00035 -0.00007
Sm5 -0.00032 0.00067 0.00046
Sm6 -0.00066 -0.00072 0.00073
Sm7 0.00183 0.00036 0.00112
Sm8 -0.00119 0.00087 -0.00096

Yb16 moved by 0.00119 0.00358 0.01452; energy -541683.739081
Eu1 -0.00005 -0.00027 0.00081
Eu2 -0.00068 0.00139 -0.00036
Eu3 0.00089 -0.00074 -0.00078
Eu4 0.00050 0.00131 0.00024
Eu5 -0.00005 0.00522 0.00133
Eu6 0.00004 0.00019 0.00008
Eu7 0.00036 -0.00098 -0.00143
Eu8 0.00032 -0.00040 -0.00115
Eu9 0.00039 0.00060 -0.00111
Eu10 -0.00004 -0.00008 0.00056
Eu11 0.00014 0.00015 0.00001
Eu12 0.00006 -0.00067 0.00006
Eu13 -0.00019 0.00007 -0.00008
Eu14 0.00014 -0.00110 -0.00070
Eu15 0.00019 0.00081 -0.00042
Eu16 0.00352 0.00234 0.01284
Eu17 -0.00002 0.00570 0.00216
Eu18 -0.00015 -0.00058 0.00024
Eu19 0.00024 0.00017 -0.00043
Eu20 -0.00044 0.00006 -0.00029
Eu21 -0.00122 -0.00027 0.00018
Eu22 -0.00426 -0.00177 0.00233
Eu23 0.00017 -0.00041 0.00189
Eu24 0.00020 0.00022 0.00065
Eu25 0.00042 -0.00010 -0.00027
Eu26 -0.00002 -0.00024 -0.00066
Eu27 -0.00032 0.00040 0.00040
Eu28 -0.00086 0.00088 0.00155
Eu29 0.00031 -0.00039 -0.00010
Eu30 -0.00084 0.00071 -0.00035
Yb1 0.00187 -0.00087 -0.00025
Yb2 0.00286 0.00160 0.01056
Yb3 0.00034 0.00009 -0.00001
Yb4 -0.00033 0.00074 0.00120
Yb5 0.00046 0.00006 -0.00061
Yb6 -0.00334 -0.00272 0.00438
Yb7 0.00047 -0.00026 0.00033
Yb8 -0.00014 0.00002 -0.00016
Yb9 0.00073 -0.00034 -0.00059
Yb10 0.00008 -0.00073 0.00016
Yb11 0.00016 -0.00125 0.00012
Yb12 0.00001 0.00052 -0.00061
Yb13 0.00056 -0.00032 0.00050
Yb14 0.00007 0.00073 0.00069
Yb15 0.00061 -0.00011 0.00029
Yb16 -0.00188 -0.01016 -0.03645
Sm1 -0.00086 -0.00039 0.00052
Sm2 -0.00025 0.00005 0.00021
Sm3 0.00171 -0.00016 -0.00007
Sm4 0.00148 0.00015 -0.00021
Sm5 -0.00038 0.00089 0.00065
Sm6 -0.00098 -0.00077 0.00111
Sm7 -0.00141 -0.00059 0.00040
Sm8 -0.00062 0.00155 0.00057

Yb16 moved by -0.00119 -0.00358 -0.01452; energy -541683.739103
Eu1 -0.00024 -0.00091 0.00074
Eu2 -0.00018 0.00093 -0.00033
Eu3 0.00080 0.00005 0.00011
Eu4 0.00054 0.00120 -0.00142
Eu5 -0.00111 -0.00772 -0.00072
Eu6 -0.00017 0.00049 0.00002
Eu7 0.00083 0.00001 -0.00049
Eu8 -0.00008 -0.00072 0.00004
Eu9 0.00023 0.00100 -0.00100
Eu10 -0.00050 0.00001 0.00052
Eu11 -0.00004 0.00042 -0.00002
Eu12 0.00009 -0.00062 0.00031
Eu13 -0.00025 0.00052 -0.00065
Eu14 -0.00022 -0.00177 -0.00072
Eu15 0.00029 0.00059 -0.00050
Eu16 -0.00412 -0.00012 -0.01219
Eu17 -0.00206 -0.00561 -0.00032
Eu18 -0.00036 0.00017 -0.00172
Eu19 -0.00012 0.00061 -0.00030
Eu20 -0.00029 0.00035 -0.00027
Eu21 -0.00176 0.00009 0.00014
Eu22 0.00352 0.00184 -0.00389
Eu23 0.00139 -0.00142 -0.00016
Eu24 0.00069 0.00021 0.00051
Eu25 0.00060 0.00019 -0.00024
Eu26 0.00002 -0.00012 -0.00076
Eu27 -0.00012 0.00020 0.00031
Eu28 -0.00072 0.00006 0.00139
Eu29 0.00049 -0.00058 -0.00006
Eu30 -0.00052 0.00095 0.00009
Yb1 0.00083 -0.00037 -0.00009
Yb2 -0.00425 -0.00115 -0.01117
Yb3 -0.00026 -0.00036 -0.00022
Yb4 -0.00036 0.00046 0.00112
Yb5 0.00044 0.00004 -0.00090
Yb6 0.00363 0.00172 -0.00321
Yb7 0.00002 -0.00077 0.00121
Yb8 0.00003 0.00045 -0.00054
Yb9 0.00047 -0.00051 -0.00039
Yb10 0.00040 -0.00067 0.00039
Yb11 -0.00182 -0.00073 -0.00221
Yb12 0.00040 0.00016 -0.00067
Yb13 0.00047 -0.00029 0.00058
Yb14 0.00038 0.00064 0.00103
Yb15 0.00064 0.00029 -0.00005
Yb16 0.00384 0.01009 0.03614
Sm1 -0.00146 -0.00006 -0.00018
Sm2 -0.00037 -0.00018 0.00002
Sm3 -0.00152 0.00088 -0.00121
Sm4 0.00073 0.00040 -0.00004
Sm5 -0.00043 0.00062 0.00039
Sm6 -0.00044 -0.00058 0.00042
Sm7 0.00175 0.00040 0.00035
Sm8 0.00026 -0.00082 0.00070

Sm1 moved by 0.01500 0.00000 0.00004; energy -541683.739070
Eu1 -0.00020 -0.00040 0.00046
Eu2 -0.00037 0.00119 0.00009
Eu3 0.00172 -0.00004 0.00034
Eu4 0.00079 0.00133 -0.00052
Eu5 -0.00059 -0.00110 -0.00010
Eu6 -0.00019 0.00056 -0.00035
Eu7 0.00049 -0.00018 -0.00103
Eu8 -0.00012 -0.00111 -0.00066
Eu9 0.00035 0.00083 -0.00094
Eu10 0.00107 -0.00079 -0.00109
Eu11 0.00549 0.00368 -0.00564
Eu12 -0.00056 -0.00033 0.00059
Eu13 0.00013 0.00070 -0.00063
Eu14 -0.00006 -0.00168 -0.00097
Eu15 -0.00021 0.00075 -0.00047
Eu16 0.00017 0.00054 0.00011
Eu17 -0.00106 -0.00005 0.00078
Eu18 -0.00052 -0.00051 -0.00037
Eu19 0.00009 0.00041 -0.00052
Eu20 -0.00018 0.00016 0.00016
Eu21 -0.00184 -0.00038 0.00034
Eu22 -0.00043 0.00033 -0.00087
Eu23 0.00095 -0.00112 0.00119
Eu24 0.00047 0.00006 0.00049
Eu25 0.00077 0.00028 0.00033
Eu26 -0.00066 -0.00043 -0.00021
Eu27 -0.00049 0.00078 0.00032
Eu28 -0.00063 0.00076 0.00506
Eu29 0.00994 -0.00545 0.00178
Eu30 -0.00083 0.00161 0.00018
Yb1 0.00118 -0.00074 -0.00015
Yb2 -0.00065 0.00016 -0.00011
Yb3 0.00042 -0.00050 -0.00045
Yb4 -0.00016 0.00025 0.00102
Yb5 -0.00041 -0.00129 -0.00182
Yb6 -0.00005 -0.00052 0.00027
Yb7 0.01146 -0.00556 0.00216
Yb8 0.00128 0.00003 -0.00017
Yb9 0.00150 0.00013 -0.00118
Yb10 0.00025 -0.00086 0.00042
Yb11 -0.00077 -0.00089 -0.00100
Yb12 0.00706 0.00386 -0.00604
Yb13 0.00030 0.00024 0.00054
Yb14 0.00039 0.00047 0.00091
Yb15 0.00142 0.00165 0.00048
Yb16 0.00111 -0.00021 0.00017
Sm1 -0.03880 0.00131 0.00070
Sm2 -0.00074 -0.00039 0.00031
Sm3 0.00000 0.00036 -0.00019
Sm4 0.00116 0.00024 -0.00015
Sm5 -0.00041 0.00068 0.00046
Sm6 -0.00060 -0.00018 0.00070
Sm7 0.00027 0.00058 -0.00012
Sm8 0.00126 0.00075 0.00533

Sm1 moved by -0.01500 0.00000 -0.00004; energy -541683.739115
Eu1 -0.00009 -0.00078 0.00110
Eu2 -0.00049 0.00113 -0.00077
Eu3 -0.00004 -0.00067 -0.00102
Eu4 0.00025 0.00117 -0.00066
Eu5 -0.00056 -0.00135 0.00070
Eu6 0.00005 0.00013 0.00045
Eu7 0.00072 -0.00077 -0.00088
Eu8 0.00039 0.00000 -0.00046
Eu9 0.00027 0.00078 -0.00117
Eu10 -0.00160 0.00072 0.00217
Eu11 -0.00546 -0.00315 0.00571
Eu12 0.00069 -0.00094 -0.00020
Eu13 -0.00058 -0.00011 -0.00010
Eu14 -0.00003 -0.00121 -0.00045
Eu15 0.00070 0.00065 -0.00046
Eu16 -0.00087 0.00164 0.00026
Eu17 -0.00103 0.00011 0.00110
Eu18 0.00001 0.00010 -0.00111
Eu19 0.00002 0.00036 -0.00021
Eu20 -0.00055 0.00027 -0.00073
Eu21 -0.00115 0.00021 -0.00003
Eu22 -0.00033 -0.00029 -0.00070
Eu23 0.00066 -0.00077 0.00048
Eu24 0.00041 0.00036 0.00067
Eu25 0.00026 -0.00019 -0.00083
Eu26 0.00068 0.00006 -0.00123
Eu27 0.00004 -0.00019 0.00039
Eu28 -0.00096 0.00017 -0.00213
Eu29 -0.00894 0.00434 -0.00189
Eu30 -0.00054 -0.00001 -0.00048
Yb1 0.00147 -0.00045 -0.00012
Yb2 -0.00061 0.00033 -0.00015
Yb3 -0.00033 0.00023 0.00022
Yb4 -0.00054 0.00094 0.00130
Yb5 0.00137 0.00143 0.00033
Yb6 0.00039 -0.00045 0.00090
Yb7 -0.01126 0.00470 -0.00064
Yb8 -0.00153 0.00036 -0.00057
Yb9 -0.00028 -0.00098 0.00022
Yb10 0.00023 -0.00055 0.00013
Yb11 -0.00091 -0.00108 -0.00109
Yb12 -0.00655 -0.00310 0.00465
Yb13 0.00073 -0.00087 0.00054
Yb14 0.00005 0.00090 0.00080
Yb15 -0.00014 -0.00145 -0.00023
Yb16 0.00079 0.00013 -0.00050
Sm1 0.03654 -0.00171 -0.00034
Sm2 0.00012 0.00024 -0.00007
Sm3 0.00022 0.00033 -0.00107
Sm4 0.00106 0.00031 -0.00012
Sm5 -0.00039 0.00082 0.00059
Sm6 -0.00081 -0.00116 0.00086
Sm7 0.00006 -0.00076 0.00085
Sm8 -0.00162 0.00002 -0.00408

Sm1 moved by 0.00420 0.01440 -0.00007; energy -541683.739117
Eu1 -0.00017 -0.00044 0.00075
Eu2 -0.00022 0.00115 0.00004
Eu3 0.00128 0.00039 -0.00056
Eu4 0.00088 0.00125 -0.00062
Eu5 -0.00062 -0.00082 0.00018
Eu6 -0.00017 0.00046 0.00005
Eu7 0.00079 0.00053 -0.00110
Eu8 -0.00052 -0.00218 -0.00029
Eu9 0.00014 0.00082 -0.00100
Eu10 -0.00056 0.00147 0.00145
Eu11 0.00509 0.00269 -0.00515
Eu12 -0.00014 -0.00077 0.00024
Eu13 0.00045 0.00050 -0.00050
Eu14 -0.00023 -0.00204 -0.00146
Eu15 0.00075 -0.00026 -0.00025
Eu16 -0.00032 0.00242 -0.00078
Eu17 -0.00116 -0.00010 0.00084
Eu18 -0.00058 -0.00063 -0.00036
Eu19 0.00011 0.00059 -0.00045
Eu20 -0.00034 -0.00002 -0.00011
Eu21 -0.00181 -0.00011 0.00041
Eu22 -0.00037 0.00039 -0.00104
Eu23 0.00068 -0.00085 0.00069
Eu24 0.00024 0.00003 0.00032
Eu25 0.00080 0.00015 0.00011
Eu26 -0.00016 -0.00034 -0.00079
Eu27 0.00028 0.00044 0.00029
Eu28 -0.00039 -0.00041 0.00383
Eu29 -0.00224 0.00031 -0.00091
Eu30 0.00042 0.01144 0.00237
Yb1 0.00123 -0.00067 -0.00034
Yb2 -0.00066 0.00054 -0.00009
Yb3 -0.00017 0.00000 -0.00011
Yb4 -0.00054 0.00062 0.00112
Yb5 -0.00107 0.00025 -0.00171
Yb6 -0.00003 -0.00040 0.00054
Yb7 -0.00216 0.00145 0.00072
Yb8 0.00057 0.00129 -0.00003
Yb9 0.00158 -0.00159 0.00198
Yb10 0.00033 -0.00070 0.00022
Yb11 -0.00085 -0.00106 -0.00097
Yb12 0.00569 0.00377 -0.00527
Yb13 0.00069 -0.00079 0.00043
Yb14 0.00001 0.00073 0.00082
Yb15 0.00211 0.01130 0.00167
Yb16 0.00106 -0.00026 -0.00020
Sm1 -0.01023 -0.03307 -0.00015
Sm2 -0.00111 -0.00157 0.00042
Sm3 -0.00011 0.00034 -0.00029
Sm4 0.00118 0.00025 -0.00008
Sm5 -0.00084 0.00138 0.00082
Sm6 -0.00029 0.00083 0.00049
Sm7 0.00045 0.00058 -0.00045
Sm8 0.00122 0.00070 0.00420

Sm1 moved by -0.00420 -0.01440 0.00007; energy -541683.739120
Eu1 -0.00011 -0.00072 0.00079
Eu2 -0.00065 0.00115 -0.00074
Eu3 0.00042 -0.00110 -0.00016
Eu4 0.00017 0.00125 -0.00055
Eu5 -0.00051 -0.00162 0.00041
Eu6 0.00003 0.00024 0.00005
Eu7 0.00039 -0.00147 -0.00080
Eu8 0.00078 0.00111 -0.00084
Eu9 0.00048 0.00078 -0.00110
Eu10 0.00003 -0.00151 -0.00033
Eu11 -0.00506 -0.00216 0.00521
Eu12 0.00028 -0.00053 0.00011
Eu13 -0.00088 0.00007 -0.00023
Eu14 0.00016 -0.00081 0.00005
Eu15 -0.00026 0.00169 -0.00066
Eu16 -0.00043 -0.00017 0.00104
Eu17 -0.00093 0.00015 0.00103
Eu18 0.00010 0.00021 -0.00111
Eu19 0.00001 0.00020 -0.00029
Eu20 -0.00040 0.00042 -0.00048
Eu21 -0.00116 -0.00008 -0.00009
Eu22 -0.00040 -0.00035 -0.00051
Eu23 0.00092 -0.00101 0.00096
Eu24 0.00066 0.00039 0.00084
Eu25 0.00023 -0.00008 -0.00059
Eu26 0.00017 0.00000 -0.00061
Eu27 -0.00074 0.00017 0.00043
Eu28 -0.00120 0.00136 -0.00091
Eu29 0.00298 -0.00127 0.00073
Eu30 -0.00173 -0.00952 -0.00256
Yb1 0.00142 -0.00054 0.00006
Yb2 -0.00061 -0.00004 -0.00016
Yb3 0.00026 -0.00028 -0.00013
Yb4 -0.00015 0.00058 0.00120
Yb5 0.00200 -0.00010 0.00021
Yb6 0.00036 -0.00056 0.00061
Yb7 0.00266 -0.00252 0.00084
Yb8 -0.00075 -0.00088 -0.00068
Yb9 -0.00038 0.00073 -0.00297
Yb10 0.00016 -0.00070 0.00033
Yb11 -0.00084 -0.00091 -0.00114
Yb12 -0.00520 -0.00308 0.00393
Yb13 0.00035 0.00016 0.00065
Yb14 0.00044 0.00062 0.00090
Yb15 -0.00089 -0.01150 -0.00147
Yb16 0.00083 0.00019 -0.00013
Sm1 0.00795 0.03260 0.00054
Sm2 0.00047 0.00148 -0.00018
Sm3 0.00034 0.00038 -0.00097
Sm4 0.00103 0.00030 -0.00015
Sm5 0.00004 0.00010 0.00021
Sm6 -0.00113 -0.00217 0.00106
Sm7 -0.00012 -0.00078 0.00119
Sm8 -0.00158 0.00011 -0.00292

Sm1 moved by 0.00119 0.00358 0.01452; energy -541683.739095
Eu1 -0.00050 -0.00053 0.00085
Eu2 0.00041 0.00139 -0.00004
Eu3 0.00058 0.00042 0.00073
Eu4 0.00089 0.00112 -0.00070
Eu5 -0.00099 -0.00122 -0.00009
Eu6 -0.00020 0.00033 -0.00005
Eu7 0.00079 -0.00041 -0.00112
Eu8 -0.00009 -0.00092 -0.00027
Eu9 0.00050 0.00068 -0.00087
Eu10 -0.00168 0.00145 0.00204
Eu11 -0.00406 -0.00224 0.00251
Eu12 0.00083 -0.00051 0.00013
Eu13 -0.00016 0.00052 -0.00044
Eu14 -0.00076 -0.00199 -0.00146
Eu15 0.00059 0.00033 -0.00045
Eu16 -0.00043 -0.00020 0.00095
Eu17 -0.00120 0.00003 0.00107
Eu18 -0.00002 -0.00036 -0.00095
Eu19 -0.00027 0.00055 -0.00042
Eu20 -0.00002 0.00041 -0.00035
Eu21 -0.00131 0.00023 0.00020
Eu22 -0.00063 -0.00001 -0.00091
Eu23 0.00083 -0.00119 0.00101
Eu24 0.00010 0.00021 0.00098
Eu25 0.00131 0.00044 0.00017
Eu26 0.00003 -0.00039 -0.00105
Eu27 -0.00006 0.00020 0.00030
Eu28 0.00260 0.00128 0.01164
Eu29 0.00157 -0.00156 -0.00067
Eu30 -0.00024 0.00546 0.00070
Yb1 0.00131 -0.00045 -0.00003
Yb2 -0.00054 0.00038 -0.00010
Yb3 -0.00020 -0.00007 -0.00001
Yb4 -0.00069 0.00067 0.00115
Yb5 -0.00021 -0.00012 -0.00013
Yb6 -0.00019 -0.00046 0.00026
Yb7 0.00144 -0.00080 0.00156
Yb8 0.00029 0.00047 0.00020
Yb9 0.00022 0.00113 -0.00088
Yb10 0.00019 -0.00093 0.00058
Yb11 -0.00076 -0.00083 -0.00097
Yb12 -0.00350 -0.00189 0.00350
Yb13 0.00056 -0.00043 0.00027
Yb14 0.00058 0.00055 0.00093
Yb15 0.00145 0.00504 0.00154
Yb16 0.00106 -0.00063 0.00030
Sm1 -0.00321 -0.00911 -0.03827
Sm2 -0.00017 -0.00036 0.00025
Sm3 -0.00007 0.00056 -0.00075
Sm4 0.00090 0.00033 -0.00027
Sm5 -0.00044 0.00103 0.00040
Sm6 -0.00071 -0.00023 0.00022
Sm7 0.00013 -0.00012 0.00060
Sm8 0.00415 0.00268 0.01616

Sm1 moved by -0.00119 -0.00358 -0.01452; energy -541683.739063
Eu1 0.00021 -0.00067 0.00070
Eu2 -0.00127 0.00093 -0.00064
Eu3 0.00109 -0.00110 -0.00137
Eu4 0.00014 0.00139 -0.00048
Eu5 -0.00014 -0.00124 0.00068
Eu6 0.00006 0.00036 0.00016
Eu7 0.00040 -0.00055 -0.00079
Eu8 0.00035 -0.00017 -0.00085
Eu9 0.00011 0.00092 -0.00125
Eu10 0.00124 -0.00158 -0.00099
Eu11 0.00414 0.00279 -0.00251
Eu12 -0.00069 -0.00078 0.00024
Eu13 -0.00028 0.00005 -0.00030
Eu14 0.00068 -0.00085 0.00005
Eu15 -0.00010 0.00107 -0.00049
Eu16 -0.00031 0.00245 -0.00062
Eu17 -0.00090 0.00001 0.00080
Eu18 -0.00049 -0.00005 -0.00050
Eu19 0.00038 0.00025 -0.00028
Eu20 -0.00073 -0.00001 -0.00024
Eu21 -0.00166 -0.00042 0.00011
Eu22 -0.00013 0.00005 -0.00064
Eu23 0.00079 -0.00069 0.00066
Eu24 0.00080 0.00023 0.00020
Eu25 -0.00027 -0.00035 -0.00067
Eu26 -0.00002 0.00004 -0.00037
Eu27 -0.00041 0.00041 0.00041
Eu28 -0.00409 -0.00030 -0.00844
Eu29 -0.00083 0.00062 0.00046
Eu30 -0.00111 -0.00378 -0.00100
Yb1 0.00134 -0.00076 -0.00025
Yb2 -0.00072 0.00011 -0.00015
Yb3 0.00027 -0.00021 -0.00022
Yb4 0.00000 0.00051 0.00118
Yb5 0.00112 0.00024 -0.00135
Yb6 0.00053 -0.00051 0.00090
Yb7 -0.00088 -0.00027 0.00000
Yb8 -0.00043 -0.00003 -0.00089
Yb9 0.00099 -0.00196 -0.00007
Yb10 0.00029 -0.00047 -0.00002
Yb11 -0.00092 -0.00114 -0.00112
Yb12 0.00393 0.00258 -0.00475
Yb13 0.00046 -0.00018 0.00081
Yb14 -0.00014 0.00081 0.00079
Yb15 -0.00019 -0.00489 -0.00128
Yb16 0.00084 0.00055 -0.00063
Sm1 0.00083 0.00860 0.03857
Sm2 -0.00045 0.00024 -0.00002
Sm3 0.00030 0.00013 -0.00052
Sm4 0.00132 0.00021 0.00002
Sm5 -0.00037 0.00047 0.00066
Sm6 -0.00071 -0.00111 0.00132
Sm7 0.00020 -0.00008 0.00015
Sm8 -0.00464 -0.00192 -0.01524

Sm2 moved by 0.01500 0.00000 0.00004; energy -541683.739088
Eu1 -0.00031 -0.00058 0.00053
Eu2 -0.00052 0.00077 -0.00012
Eu3 0.00058 -0.00081 0.00014
Eu4 0.00073 0.00124 -0.00054
Eu5 -0.00055 -0.00108 0.00034
Eu6 0.00016 0.00043 -0.00004
Eu7 0.00888 -0.00475 0.00044
Eu8 0.00078 -0.00057 -0.00110
Eu9 0.00028 0.00058 -0.00064
Eu10 -0.00033 -0.00077 0.00066
Eu11 -0.00011 0.00027 -0.00029
Eu12 -0.00049 -0.00025 0.00029
Eu13 0.00014 -0.00023 -0.00070
Eu14 0.00023 -0.00160 -0.00035
Eu15 0.00361 0.00225 0.00064
Eu16 0.00069 0.00116 0.00011
Eu17 -0.00147 0.00045 0.00012
Eu18 -0.00016 0.00010 -0.00042
Eu19 -0.00003 0.00043 -0.00040
Eu20 -0.00038 0.00014 -0.00001
Eu21 -0.00106 -0.00053 -0.00049
Eu22 -0.00009 0.00000 -0.00088
Eu23 0.00042 -0.00067 0.00114
Eu24 0.00040 0.00026 0.00059
Eu25 0.00046 -0.00057 -0.00006
Eu26 0.00026 -0.00019 -0.00064
Eu27 0.01017 -0.00549 0.00239
Eu28 -0.00077 0.00087 0.00102
Eu29 0.00037 -0.00015 -0.00028
Eu30 0.00483 0.00466 -0.00509
Yb1 0.00118 -0.00068 0.00008
Yb2 -0.00047 0.00024 -0.00042
Yb3 0.00006 -0.00037 -0.00079
Yb4 -0.00056 0.00114 0.00100
Yb5 0.00136 -0.00027 -0.00097
Yb6 0.00060 -0.00059 0.00049
Yb7 -0.00025 0.00013 0.00062
Yb8 -0.00023 0.00054 -0.00029
Yb9 0.00063 -0.00043 -0.00061
Yb10 0.00019 -0.00068 -0.00019
Yb11 -0.00073 -0.00104 -0.00134
Yb12 0.00101 0.00149 -0.00004
Yb13 0.00083 -0.00030 0.00079
Yb14 0.00033 0.00078 0.00132
Yb15 0.00105 0.00128 0.00034
Yb16 0.00099 0.00004 -0.00013
Sm1 -0.00159 -0.00092 0.00051
Sm2 -0.03734 -0.00090 0.00146
Sm3 -0.00010 0.00004 -0.00041
Sm4 0.00150 0.00012 -0.00030
Sm5 0.00513 0.00445 -0.00508
Sm6 -0.00123 -0.00027 0.00359
Sm7 0.00090 0.00006 0.00328
Sm8 -0.00002 0.00074 0.00061

Sm2 moved by -0.01500 0.00000 -0.00004; energy -541683.739105
Eu1 0.00004 -0.00060 0.00101
Eu2 -0.00035 0.00153 -0.00056
Eu3 0.00110 0.00010 -0.00083
Eu4 0.00031 0.00127 -0.00062
Eu5 -0.00059 -0.00138 0.00024
Eu6 -0.00030 0.00026 0.00013
Eu7 -0.00792 0.00391 -0.00237
Eu8 -0.00053 -0.00054 -0.00001
Eu9 0.00034 0.00102 -0.00147
Eu10 -0.00020 0.00070 0.00046
Eu11 0.00020 0.00030 0.00030
Eu12 0.00062 -0.00104 0.00006
Eu13 -0.00057 0.00081 -0.00003
Eu14 -0.00030 -0.00130 -0.00105
Eu15 -0.00299 -0.00076 -0.00150
Eu16 -0.00150 0.00098 0.00017
Eu17 -0.00060 -0.00041 0.00174
Eu18 -0.00033 -0.00053 -0.00107
Eu19 0.00016 0.00036 -0.00034
Eu20 -0.00037 0.00027 -0.00058
Eu21 -0.00190 0.00035 0.00079
Eu22 -0.00070 0.00005 -0.00069
Eu23 0.00115 -0.00118 0.00052
Eu24 0.00050 0.00017 0.00056
Eu25 0.00057 0.00065 -0.00043
Eu26 -0.00026 -0.00015 -0.00077
Eu27 -0.01040 0.00595 -0.00164
Eu28 -0.00081 0.00007 0.00192
Eu29 0.00042 -0.00080 0.00013
Eu30 -0.00627 -0.00305 0.00493
Yb1 0.00147 -0.00050 -0.00037
Yb2 -0.00079 0.00025 0.00016
Yb3 0.00002 0.00011 0.00054
Yb4 -0.00013 0.00006 0.00132
Yb5 -0.00047 0.00040 -0.00056
Yb6 -0.00028 -0.00037 0.00066
Yb7 0.00072 -0.00116 0.00094
Yb8 0.00013 -0.00010 -0.00040
Yb9 0.00058 -0.00042 -0.00037
Yb10 0.00029 -0.00071 0.00075
Yb11 -0.00097 -0.00093 -0.00077
Yb12 -0.00057 -0.00076 -0.00122
Yb13 0.00022 -0.00032 0.00028
Yb14 0.00012 0.00060 0.00041
Yb15 0.00019 -0.00115 -0.00011
Yb16 0.00090 -0.00011 -0.00021
Sm1 -0.00074 0.00048 -0.00019
Sm2 0.03665 0.00078 -0.00127
Sm3 0.00032 0.00067 -0.00084
Sm4 0.00072 0.00042 0.00005
Sm5 -0.00583 -0.00292 0.00604
Sm6 -0.00018 -0.00110 -0.00207
Sm7 -0.00054 -0.00025 -0.00249
Sm8 -0.00037 0.00002 0.00063

Sm2 moved by 0.00420 0.01440 -0.00007; energy -541683.739114
Eu1 -0.00014 -0.00055 0.00078
Eu2 -0.00065 0.00088 -0.00058
Eu3 0.00030 -0.00022 0.00008
Eu4 0.00082 0.00118 -0.00065
Eu5 -0.00073 -0.00108 0.00017
Eu6 0.00009 0.00039 0.00024
Eu7 -0.00177 -0.00001 -0.00122
Eu8 0.00052 0.00000 -0.00069
Eu9 -0.00034 0.00102 -0.00105
Eu10 -0.00089 -0.00124 0.00091
Eu11 -0.00001 0.00076 0.00007
Eu12 0.00019 -0.00166 0.00004
Eu13 -0.00050 0.00015 -0.00051
Eu14 -0.00008 -0.00003 -0.00071
Eu15 0.00247 0.00285 0.00050
Eu16 -0.00024 0.00157 -0.00031
Eu17 -0.00108 0.00022 0.00093
Eu18 -0.00025 -0.00007 -0.00063
Eu19 0.00027 0.00028 -0.00045
Eu20 -0.00038 -0.00006 -0.00017
Eu21 -0.00141 0.00054 0.00050
Eu22 0.00000 0.00035 -0.00078
Eu23 0.00080 -0.00095 0.00092
Eu24 0.00032 0.00059 0.00084
Eu25 0.00034 0.00006 -0.00039
Eu26 -0.00020 0.00003 -0.00086
Eu27 -0.00304 0.00126 -0.00026
Eu28 -0.00044 0.00099 0.00088
Eu29 0.00072 0.00070 -0.00028
Eu30 0.00421 0.00345 -0.00416
Yb1 0.00127 -0.00063 -0.00013
Yb2 -0.00053 -0.00005 -0.00046
Yb3 0.00022 -0.00020 0.00010
Yb4 0.00039 0.00057 0.00112
Yb5 0.00077 0.00116 -0.00049
Yb6 0.00025 -0.00033 0.00073
Yb7 0.00072 -0.00038 0.00074
Yb8 0.00028 -0.00069 -0.00036
Yb9 0.00042 -0.00073 -0.00086
Yb10 0.00025 -0.00069 0.00001
Yb11 -0.00052 -0.00120 -0.00137
Yb12 0.00095 0.00919 0.00077
Yb13 0.00055 -0.00024 0.00058
Yb14 0.00026 0.00054 0.00114
Yb15 0.00176 0.00995 0.00208
Yb16 0.00085 0.00010 -0.00006
Sm1 -0.00158 -0.00186 0.00034
Sm2 -0.01150 -0.03058 0.00236
Sm3 -0.00002 -0.00037 -0.00037
Sm4 0.00113 0.00099 -0.00022
Sm5 0.00457 0.00407 -0.00431
Sm6 -0.00049 -0.00129 0.00232
Sm7 0.00090 -0.00071 0.00245
Sm8 0.00018 0.00192 0.00059

Sm2 moved by -0.00420 -0.01440 0.00007; energy -541683.739147
Eu1 -0.00014 -0.00064 0.00078
Eu2 -0.00022 0.00144 -0.00011
Eu3 0.00139 -0.00049 -0.00078
Eu4 0.00022 0.00132 -0.00051
Eu5 -0.00041 -0.00138 0.00042
Eu6 -0.00022 0.00030 -0.00013
Eu7 0.00301 -0.00094 -0.00068
Eu8 -0.00025 -0.00114 -0.00048
Eu9 0.00095 0.00059 -0.00107
Eu10 0.00034 0.00115 0.00019
Eu11 0.00010 -0.00019 -0.00006
Eu12 -0.00005 0.00037 0.00032
Eu13 0.00006 0.00044 -0.00023
Eu14 -0.00002 -0.00281 -0.00074
Eu15 -0.00190 -0.00144 -0.00140
Eu16 -0.00052 0.00059 0.00062
Eu17 -0.00100 -0.00016 0.00094
Eu18 -0.00025 -0.00034 -0.00085
Eu19 -0.00015 0.00051 -0.00030
Eu20 -0.00037 0.00046 -0.00039
Eu21 -0.00156 -0.00072 -0.00018
Eu22 -0.00076 -0.00031 -0.00077
Eu23 0.00080 -0.00093 0.00074
Eu24 0.00057 -0.00016 0.00030
Eu25 0.00069 0.00002 -0.00011
Eu26 0.00019 -0.00039 -0.00056
Eu27 0.00255 -0.00063 0.00095
Eu28 -0.00113 -0.00004 0.00206
Eu29 0.00008 -0.00166 0.00013
Eu30 -0.00564 -0.00180 0.00396
Yb1 0.00139 -0.00057 -0.00016
Yb2 -0.00073 0.00054 0.00021
Yb3 -0.00014 -0.00008 -0.00032
Yb4 -0.00108 0.00063 0.00120
Yb5 0.00014 -0.00112 -0.00097
Yb6 0.00009 -0.00063 0.00043
Yb7 -0.00024 -0.00065 0.00081
Yb8 -0.00038 0.00112 -0.00034
Yb9 0.00077 -0.00014 -0.00013
Yb10 0.00024 -0.00071 0.00054
Yb11 -0.00117 -0.00077 -0.00073
Yb12 -0.00058 -0.00884 -0.00214
Yb13 0.00047 -0.00037 0.00050
Yb14 0.00019 0.00083 0.00058
Yb15 -0.00048 -0.00941 -0.00176
Yb16 0.00104 -0.00017 -0.00028
Sm1 -0.00073 0.00140 0.00000
Sm2 0.01084 0.03045 -0.00215
Sm3 0.00026 0.00110 -0.00088
Sm4 0.00110 -0.00043 -0.00004
Sm5 -0.00531 -0.00253 0.00529
Sm6 -0.00093 -0.00004 -0.00082
Sm7 -0.00057 0.00050 -0.00163
Sm8 -0.00057 -0.00116 0.00063

Sm2 moved by 0.00119 0.00358 0.01452; energy -541683.739108
Eu1 -0.00034 -0.00023 0.00078
Eu2 -0.00033 0.00046 0.00012
Eu3 0.00096 0.00002 -0.00025
Eu4 0.00102 0.00107 -0.00054
Eu5 -0.00067 -0.00111 0.00028
Eu6 -0.00023 0.00053 0.00015
Eu7 0.00179 -0.00094 -0.00096
Eu8 -0.00078 0.00007 0.00048
Eu9 0.00065 0.00120 -0.00112
Eu10 0.00003 -0.00018 0.00089
Eu11 -0.00003 0.00058 0.00012
Eu12 0.00008 -0.00097 0.00025
Eu13 -0.00044 0.00048 -0.00034
Eu14 0.00025 -0.00217 -0.00007
Eu15 0.00220 0.00203 -0.00024
Eu16 -0.00038 0.00101 0.00040
Eu17 -0.00180 0.00008 0.00044
Eu18 -0.00019 -0.00039 -0.00079
Eu19 0.00016 0.00026 -0.00033
Eu20 -0.00029 -0.00025 0.00015
Eu21 -0.00187 0.00091 0.00116
Eu22 -0.00078 0.00039 -0.00063
Eu23 0.00122 -0.00086 0.00102
Eu24 0.00032 0.00029 0.00057
Eu25 0.00081 0.00002 -0.00037
Eu26 0.00021 -0.00048 -0.00048
Eu27 0.00024 -0.00048 -0.00053
Eu28 -0.00065 0.00014 0.00153
Eu29 0.00058 -0.00036 -0.00016
Eu30 -0.00400 -0.00158 0.00184
Yb1 0.00104 -0.00069 -0.00018
Yb2 -0.00085 0.00020 -0.00014
Yb3 0.00016 -0.00022 -0.00030
Yb4 -0.00095 0.00026 0.00112
Yb5 0.00023 -0.00016 0.00024
Yb6 0.00024 -0.00035 0.00062
Yb7 -0.00006 -0.00068 0.00082
Yb8 0.00003 -0.00017 -0.00049
Yb9 0.00031 -0.00032 -0.00075
Yb10 0.00005 -0.00086 0.00129
Yb11 -0.00120 -0.00108 -0.00102
Yb12 0.00092 0.00513 0.00053
Yb13 0.00052 -0.00026 0.00057
Yb14 0.00114 0.00099 0.00122
Yb15 0.00104 0.00423 0.00106
Yb16 0.00142 0.00013 -0.00012
Sm1 -0.00108 -0.00039 0.00028
Sm2 -0.00207 -0.00595 -0.03267
Sm3 0.00020 0.00024 -0.00136
Sm4 0.00035 0.00057 -0.00014
Sm5 -0.00421 -0.00178 0.00392
Sm6 0.00252 0.00009 0.00926
Sm7 0.00238 0.00047 0.01193
Sm8 0.00006 0.00104 0.00083

Sm2 moved by -0.00119 -0.00358 -0.01452; energy -541683.739141
Eu1 0.00006 -0.00093 0.00077
Eu2 -0.00053 0.00186 -0.00080
Eu3 0.00072 -0.00074 -0.00044
Eu4 0.00002 0.00142 -0.00063
Eu5 -0.00047 -0.00135 0.00031
Eu6 0.00009 0.00017 -0.00004
Eu7 -0.00055 -0.00004 -0.00094
Eu8 0.00099 -0.00114 -0.00156
Eu9 -0.00004 0.00042 -0.00100
Eu10 -0.00056 0.00011 0.00022
Eu11 0.00012 -0.00001 -0.00013
Eu12 0.00005 -0.00034 0.00010
Eu13 0.00000 0.00010 -0.00040
Eu14 -0.00035 -0.00069 -0.00134
Eu15 -0.00171 -0.00062 -0.00071
Eu16 -0.00035 0.00119 -0.00006
Eu17 -0.00027 -0.00002 0.00143
Eu18 -0.00030 -0.00003 -0.00070
Eu19 -0.00004 0.00053 -0.00042
Eu20 -0.00046 0.00065 -0.00071
Eu21 -0.00106 -0.00113 -0.00091
Eu22 0.00003 -0.00035 -0.00092
Eu23 0.00038 -0.00101 0.00064
Eu24 0.00058 0.00014 0.00060
Eu25 0.00021 0.00006 -0.00012
Eu26 -0.00021 0.00014 -0.00094
Eu27 -0.00074 0.00109 0.00124
Eu28 -0.00091 0.00080 0.00142
Eu29 0.00022 -0.00060 0.00000
Eu30 0.00264 0.00325 -0.00211
Yb1 0.00163 -0.00050 -0.00010
Yb2 -0.00041 0.00030 -0.00011
Yb3 -0.00009 -0.00004 0.00006
Yb4 0.00025 0.00094 0.00121
Yb5 0.00067 0.00024 -0.00175
Yb6 0.00009 -0.00061 0.00053
Yb7 0.00054 -0.00037 0.00073
Yb8 -0.00014 0.00062 -0.00021
Yb9 0.00088 -0.00056 -0.00024
Yb10 0.00041 -0.00054 -0.00071
Yb11 -0.00048 -0.00089 -0.00108
Yb12 -0.00053 -0.00450 -0.00181
Yb13 0.00050 -0.00034 0.00050
Yb14 -0.00069 0.00038 0.00050
Yb15 0.00022 -0.00401 -0.00082
Yb16 0.00047 -0.00020 -0.00022
Sm1 -0.00123 -0.00005 0.00005
Sm2 0.00140 0.00583 0.03301
Sm3 0.00005 0.00049 0.00008
Sm4 0.00184 -0.00003 -0.00015
Sm5 0.00347 0.00334 -0.00291
Sm6 -0.00383 -0.00140 -0.00738
Sm7 -0.00217 -0.00074 -0.01155
Sm8 -0.00045 -0.00029 0.00041

Sm3 moved by 0.01500 0.00000 0.00004; energy -541683.739157
Eu1 -0.00044 -0.00069 0.00034
Eu2 0.00095 0.00112 -0.00032
Eu3 0.00067 -0.00025 -0.00002
Eu4 0.00036 0.00126 -0.00036
Eu5 0.00144 -0.00139 0.00112
Eu6 -0.00023 0.00038 0.00014
Eu7 0.00040 -0.00051 -0.00097
Eu8 0.00014 -0.00046 -0.00046
Eu9 0.00026 0.00088 -0.00126
Eu10 -0.00053 0.00035 0.00067
Eu11 0.00020 0.00020 -0.00014
Eu12 -0.00053 -0.00043 -0.00027
Eu13 -0.00015 0.00042 -0.00063
Eu14 0.00023 -0.00127 -0.00034
Eu15 -0.00004 0.00050 -0.00055
Eu16 0.00047 0.00001 -0.00085
Eu17 -0.00167 0.00078 0.00108
Eu18 -0.00010 -0.00033 -0.00041
Eu19 -0.00065 0.00118 -0.00018
Eu20 -0.00018 0.00030 -0.00011
Eu21 -0.00042 0.00056 0.00087
Eu22 -0.00005 0.00003 -0.00095
Eu23 0.00130 -0.00123 0.00074
Eu24 0.00929 -0.00543 0.00183
Eu25 0.00062 0.00078 -0.00025
Eu26 0.00008 -0.00009 -0.00085
Eu27 -0.00023 0.00045 0.00075
Eu28 -0.00091 0.00009 0.00098
Eu29 0.00055 -0.00054 0.00004
Eu30 -0.00055 0.00066 -0.00005
Yb1 0.00258 -0.00063 0.00242
Yb2 -0.00118 0.00041 -0.00063
Yb3 0.00036 -0.00040 -0.00060
Yb4 -0.00011 0.00048 0.00141
Yb5 0.00026 0.00010 -0.00068
Yb6 -0.00011 -0.00064 0.00099
Yb7 0.00040 -0.00074 0.00015
Yb8 -0.00032 -0.00019 0.00004
Yb9 0.00052 -0.00014 -0.00084
Yb10 0.00026 -0.00057 0.00036
Yb11 -0.00107 -0.00041 -0.00109
Yb12 0.00161 0.00029 0.00258
Yb13 0.00061 -0.00025 0.00050
Yb14 -0.00003 0.00060 0.00118
Yb15 0.00064 0.00045 -0.00031
Yb16 0.01258 -0.00579 0.00195
Sm1 -0.00127 -0.00042 0.00003
Sm2 -0.00052 -0.00014 0.00022
Sm3 -0.03632 0.00078 -0.00058
Sm4 0.00626 0.00402 -0.00502
Sm5 -0.00001 0.00090 0.00045
Sm6 -0.00115 -0.00106 0.00071
Sm7 0.00114 0.00249 0.00120
Sm8 0.00457 0.00350 -0.00414

Sm3 moved by -0.01500 0.00000 -0.00004; energy -541683.739045
Eu1 0.00017 -0.00050 0.00123
Eu2 -0.00182 0.00121 -0.00036
Eu3 0.00103 -0.00045 -0.00066
Eu4 0.00066 0.00126 -0.00081
Eu5 -0.00273 -0.00114 -0.00059
Eu6 0.00011 0.00030 -0.00004
Eu7 0.00080 -0.00044 -0.00094
Eu8 0.00012 -0.00066 -0.00068
Eu9 0.00036 0.00073 -0.00086
Eu10 0.00000 -0.00039 0.00037
Eu11 -0.00009 0.00037 0.00014
Eu12 0.00066 -0.00085 0.00066
Eu13 -0.00029 0.00017 -0.00010
Eu14 -0.00031 -0.00161 -0.00108
Eu15 0.00053 0.00088 -0.00038
Eu16 -0.00118 0.00223 0.00123
Eu17 -0.00042 -0.00073 0.00079
Eu18 -0.00041 -0.00007 -0.00106
Eu19 0.00075 -0.00036 -0.00053
Eu20 -0.00056 0.00012 -0.00045
Eu21 -0.00246 -0.00068 -0.00052
Eu22 -0.00071 -0.00004 -0.00058
Eu23 0.00032 -0.00067 0.00092
Eu24 -0.00821 0.00572 -0.00065
Eu25 0.00042 -0.00070 -0.00025
Eu26 -0.00010 -0.00027 -0.00057
Eu27 -0.00022 0.00015 -0.00004
Eu28 -0.00067 0.00085 0.00196
Eu29 0.00026 -0.00043 -0.00021
Eu30 -0.00080 0.00101 -0.00022
Yb1 0.00008 -0.00055 -0.00266
Yb2 -0.00007 0.00008 0.00039
Yb3 -0.00027 0.00012 0.00036
Yb4 -0.00058 0.00072 0.00091
Yb5 0.00064 0.00000 -0.00083
Yb6 0.00048 -0.00034 0.00015
Yb7 0.00007 -0.00029 0.00141
Yb8 0.00021 0.00067 -0.00074
Yb9 0.00068 -0.00071 -0.00013
Yb10 0.00022 -0.00085 0.00020
Yb11 -0.00060 -0.00156 -0.00100
Yb12 -0.00122 0.00038 -0.00388
Yb13 0.00041 -0.00036 0.00057
Yb14 0.00047 0.00078 0.00054
Yb15 0.00061 -0.00028 0.00055
Yb16 -0.01098 0.00590 -0.00235
Sm1 -0.00106 -0.00002 0.00029
Sm2 -0.00010 0.00002 0.00000
Sm3 0.03669 -0.00013 -0.00070
Sm4 -0.00397 -0.00342 0.00463
Sm5 -0.00080 0.00060 0.00060
Sm6 -0.00026 -0.00028 0.00087
Sm7 -0.00089 -0.00274 -0.00045
Sm8 -0.00503 -0.00278 0.00546

Sm3 moved by 0.00420 0.01440 -0.00007; energy -541683.739114
Eu1 0.00003 -0.00099 0.00075
Eu2 -0.00039 0.00209 -0.00005
Eu3 0.00090 -0.00026 -0.00033
Eu4 0.00018 0.00149 -0.00033
Eu5 0.00151 0.00002 0.00119
Eu6 -0.00015 0.00056 0.00010
Eu7 0.00024 0.00008 -0.00053
Eu8 0.00011 -0.00053 -0.00074
Eu9 0.00036 0.00021 -0.00096
Eu10 -0.00028 0.00052 0.00048
Eu11 0.00007 0.00011 0.00004
Eu12 0.00009 -0.00082 0.00018
Eu13 -0.00009 0.00026 -0.00032
Eu14 -0.00020 -0.00181 -0.00087
Eu15 0.00027 0.00086 -0.00041
Eu16 -0.00100 0.00079 0.00105
Eu17 -0.00051 -0.00120 0.00080
Eu18 -0.00022 0.00012 -0.00098
Eu19 0.00036 0.00944 0.00139
Eu20 -0.00014 0.00079 -0.00060
Eu21 -0.00093 0.00026 0.00050
Eu22 -0.00129 0.00292 -0.00271
Eu23 0.00053 -0.00071 0.00101
Eu24 -0.00243 0.00014 0.00050
Eu25 0.00084 0.00011 -0.00021
Eu26 -0.00009 0.00004 -0.00068
Eu27 -0.00022 0.00055 0.00038
Eu28 -0.00102 -0.00043 0.00110
Eu29 0.00048 -0.00074 0.00003
Eu30 -0.00088 0.00090 -0.00005
Yb1 0.00154 -0.00063 0.00194
Yb2 -0.00071 0.00022 -0.00014
Yb3 0.00031 -0.00026 -0.00049
Yb4 -0.00045 0.00046 0.00110
Yb5 0.00034 0.00023 -0.00059
Yb6 0.00033 -0.00049 0.00062
Yb7 0.00041 -0.00085 0.00044
Yb8 -0.00051 0.00000 -0.00005
Yb9 0.00061 -0.00013 -0.00097
Yb10 0.00055 -0.00099 0.00004
Yb11 -0.00034 -0.00075 -0.00104
Yb12 0.00059 0.00069 0.00109
Yb13 0.00055 -0.00022 0.00044
Yb14 -0.00002 0.00093 0.00122
Yb15 0.00076 0.00034 0.00008
Yb16 -0.00168 0.00125 -0.00031
Sm1 -0.00117 -0.00031 0.00034
Sm2 -0.00069 -0.00072 0.00020
Sm3 -0.00969 -0.03140 0.00037
Sm4 0.00584 0.00338 -0.00422
Sm5 0.00074 0.00200 0.00103
Sm6 -0.00103 -0.00115 0.00068
Sm7 0.00301 0.01116 0.00303
Sm8 0.00451 0.00246 -0.00464

Sm3 moved by -0.00420 -0.01440 0.00007; energy -541683.739139
Eu1 -0.00029 -0.00020 0.00079
Eu2 -0.00052 0.00023 -0.00063
Eu3 0.00080 -0.00044 -0.00037
Eu4 0.00085 0.00102 -0.00084
Eu5 -0.00270 -0.00250 -0.00064
Eu6 0.00002 0.00014 -0.00001
Eu7 0.00094 -0.00102 -0.00139
Eu8 0.00015 -0.00058 -0.00039
Eu9 0.00026 0.00140 -0.00114
Eu10 -0.00022 -0.00059 0.00064
Eu11 0.00004 0.00046 -0.00005
Eu12 0.00003 -0.00049 0.00020
Eu13 -0.00034 0.00031 -0.00042
Eu14 0.00013 -0.00106 -0.00057
Eu15 0.00023 0.00055 -0.00051
Eu16 0.00027 0.00140 -0.00070
Eu17 -0.00157 0.00125 0.00106
Eu18 -0.00027 -0.00054 -0.00049
Eu19 -0.00024 -0.00892 -0.00218
Eu20 -0.00062 -0.00041 0.00004
Eu21 -0.00198 -0.00044 -0.00015
Eu22 0.00048 -0.00281 0.00107
Eu23 0.00107 -0.00116 0.00064
Eu24 0.00328 0.00031 0.00065
Eu25 0.00019 -0.00005 -0.00027
Eu26 0.00008 -0.00037 -0.00072
Eu27 -0.00022 0.00005 0.00033
Eu28 -0.00056 0.00139 0.00187
Eu29 0.00030 -0.00022 -0.00020
Eu30 -0.00047 0.00077 -0.00023
Yb1 0.00113 -0.00057 -0.00217
Yb2 -0.00057 0.00028 -0.00012
Yb3 -0.00022 -0.00001 0.00025
Yb4 -0.00024 0.00073 0.00122
Yb5 0.00055 -0.00012 -0.00091
Yb6 0.00000 -0.00047 0.00052
Yb7 0.00006 -0.00019 0.00112
Yb8 0.00041 0.00045 -0.00064
Yb9 0.00060 -0.00072 -0.00002
Yb10 -0.00008 -0.00042 0.00052
Yb11 -0.00134 -0.00123 -0.00107
Yb12 -0.00021 -0.00002 -0.00242
Yb13 0.00047 -0.00040 0.00063
Yb14 0.00045 0.00043 0.00050
Yb15 0.00049 -0.00016 0.00017
Yb16 0.00361 -0.00136 0.00001
Sm1 -0.00114 -0.00014 -0.00002
Sm2 0.00004 0.00061 0.00001
Sm3 0.00988 0.03201 -0.00161
Sm4 -0.00358 -0.00276 0.00390
Sm5 -0.00156 -0.00052 0.00001
Sm6 -0.00037 -0.00021 0.00089
Sm7 -0.00258 -0.01104 -0.00219
Sm8 -0.00495 -0.00165 0.00592

Sm3 moved by 0.00119 0.00358 0.01452; energy -541683.739122
Eu1 0.00003 -0.00049 0.00056
Eu2 -0.00009 0.00111 0.00094
Eu3 0.00106 -0.00041 -0.00040
Eu4 0.00076 0.00135 -0.00049
Eu5 -0.00001 -0.00081 0.00066
Eu6 -0.00010 0.00062 -0.00005
Eu7 0.00049 -0.00007 -0.00080
Eu8 0.00040 -0.00088 -0.00020
Eu9 0.00068 0.00086 -0.00106
Eu10 -0.00031 0.00047 0.00101
Eu11 -0.00015 0.00048 0.00019
Eu12 -0.00061 -0.00036 -0.00030
Eu13 -0.00032 0.00048 -0.00061
Eu14 0.00004 -0.00165 -0.00028
Eu15 0.00016 0.00078 -0.00022
Eu16 -0.00112 0.00260 0.00230
Eu17 -0.00110 -0.00010 0.00101
Eu18 0.00014 -0.00035 -0.00052
Eu19 0.00018 0.00459 -0.00050
Eu20 -0.00033 0.00074 -0.00038
Eu21 -0.00117 0.00013 0.00052
Eu22 -0.00008 -0.00144 0.00055
Eu23 0.00034 -0.00084 0.00092
Eu24 0.00160 -0.00103 -0.00001
Eu25 0.00015 -0.00052 -0.00041
Eu26 0.00010 -0.00018 -0.00055
Eu27 0.00017 0.00053 0.00048
Eu28 -0.00064 -0.00006 0.00085
Eu29 0.00028 -0.00096 0.00032
Eu30 -0.00097 0.00090 0.00002
Yb1 0.00439 0.00064 0.01074
Yb2 -0.00127 0.00045 -0.00062
Yb3 -0.00007 -0.00033 0.00012
Yb4 -0.00018 0.00053 0.00115
Yb5 0.00001 0.00010 -0.00080
Yb6 0.00039 -0.00022 0.00051
Yb7 0.00001 -0.00051 0.00107
Yb8 0.00005 0.00041 -0.00033
Yb9 0.00031 -0.00053 -0.00022
Yb10 0.00074 -0.00109 0.00004
Yb11 -0.00132 -0.00126 -0.00119
Yb12 0.00405 0.00146 0.01025
Yb13 0.00038 -0.00012 0.00065
Yb14 0.00052 0.00090 0.00094
Yb15 0.00042 0.00016 0.00022
Yb16 0.00181 -0.00006 0.00033
Sm1 -0.00073 -0.00003 0.00000
Sm2 -0.00020 -0.00004 -0.00066
Sm3 -0.00250 -0.00677 -0.03171
Sm4 -0.00237 -0.00134 0.00179
Sm5 -0.00040 0.00158 0.00095
Sm6 -0.00056 -0.00091 0.00031
Sm7 0.00120 0.00485 0.00058
Sm8 -0.00430 -0.00336 0.00228

Sm3 moved by -0.00119 -0.00358 -0.01452; energy -541683.739148
Eu1 -0.00030 -0.00067 0.00097
Eu2 -0.00075 0.00116 -0.00169
Eu3 0.00062 -0.00031 -0.00030
Eu4 0.00027 0.00113 -0.00067
Eu5 -0.00109 -0.00165 -0.00007
Eu6 -0.00004 0.00006 0.00015
Eu7 0.00069 -0.00087 -0.00111
Eu8 -0.00014 -0.00022 -0.00092
Eu9 -0.00005 0.00076 -0.00104
Eu10 -0.00021 -0.00053 0.00009
Eu11 0.00023 0.00008 -0.00020
Eu12 0.00071 -0.00093 0.00065
Eu13 -0.00011 0.00010 -0.00013
Eu14 -0.00012 -0.00122 -0.00113
Eu15 0.00035 0.00062 -0.00071
Eu16 0.00033 -0.00033 -0.00192
Eu17 -0.00099 0.00017 0.00086
Eu18 -0.00062 -0.00006 -0.00095
Eu19 -0.00010 -0.00378 -0.00025
Eu20 -0.00042 -0.00033 -0.00019
Eu21 -0.00180 -0.00032 -0.00020
Eu22 -0.00068 0.00149 -0.00209
Eu23 0.00127 -0.00102 0.00075
Eu24 -0.00075 0.00149 0.00116
Eu25 0.00089 0.00059 -0.00008
Eu26 -0.00010 -0.00017 -0.00085
Eu27 -0.00062 0.00007 0.00025
Eu28 -0.00091 0.00102 0.00214
Eu29 0.00051 -0.00002 -0.00049
Eu30 -0.00037 0.00078 -0.00027
Yb1 -0.00185 -0.00188 -0.01141
Yb2 0.00002 0.00005 0.00037
Yb3 0.00016 0.00005 -0.00035
Yb4 -0.00052 0.00066 0.00118
Yb5 0.00087 0.00000 -0.00073
Yb6 -0.00005 -0.00074 0.00064
Yb7 0.00045 -0.00053 0.00049
Yb8 -0.00016 0.00005 -0.00036
Yb9 0.00090 -0.00032 -0.00075
Yb10 -0.00024 -0.00031 0.00050
Yb11 -0.00038 -0.00071 -0.00091
Yb12 -0.00349 -0.00077 -0.01115
Yb13 0.00064 -0.00049 0.00042
Yb14 -0.00009 0.00046 0.00077
Yb15 0.00083 0.00002 0.00002
Yb16 0.00012 -0.00003 -0.00067
Sm1 -0.00158 -0.00041 0.00031
Sm2 -0.00043 -0.00008 0.00086
Sm3 0.00279 0.00737 0.03048
Sm4 0.00455 0.00192 -0.00203
Sm5 -0.00039 -0.00006 0.00009
Sm6 -0.00087 -0.00044 0.00126
Sm7 -0.00093 -0.00504 0.00016
Sm8 0.00392 0.00411 -0.00104

Sm4 moved by 0.01500 0.00000 0.00004; energy -541683.739128
Eu1 -0.00051 -0.00064 0.00090
Eu2 -0.00119 0.00254 0.00038
Eu3 0.00126 -0.00104 -0.00082
Eu4 0.00946 -0.00330 0.00075
Eu5 -0.00046 -0.00030 0.00028
Eu6 -0.00020 -0.00024 0.00027
Eu7 0.00089 -0.00060 -0.00079
Eu8 -0.00037 -0.00031 -0.00085
Eu9 0.00049 0.00126 -0.00112
Eu10 -0.00035 0.00045 0.00020
Eu11 0.00020 0.00004 0.00037
Eu12 0.00004 -0.00055 0.00046
Eu13 -0.00032 0.00006 -0.00023
Eu14 -0.00011 -0.00164 -0.00074
Eu15 0.00026 0.00066 -0.00025
Eu16 -0.00028 0.00101 -0.00057
Eu17 -0.00065 -0.00033 0.00059
Eu18 -0.00006 0.00085 -0.00112
Eu19 0.00003 0.00020 -0.00007
Eu20 -0.00099 0.00105 -0.00047
Eu21 -0.00090 0.00041 0.00354
Eu22 0.01191 -0.00697 0.00103
Eu23 0.00089 -0.00078 0.00139
Eu24 0.00081 -0.00008 0.00072
Eu25 0.00067 -0.00017 0.00014
Eu26 0.00001 -0.00054 -0.00077
Eu27 -0.00022 0.00044 0.00000
Eu28 -0.00089 0.00096 0.00124
Eu29 0.00026 -0.00023 -0.00025
Eu30 -0.00069 0.00091 0.00053
Yb1 0.00127 -0.00135 -0.00025
Yb2 -0.00065 0.00029 0.00013
Yb3 0.00031 0.00075 0.00060
Yb4 -0.00039 0.00062 0.00101
Yb5 0.00041 0.00008 -0.00071
Yb6 0.00016 -0.00069 0.00047
Yb7 0.00030 -0.00059 0.00084
Yb8 -0.00002 0.00039 -0.00062
Yb9 0.00184 -0.00045 -0.00063
Yb10 0.00079 0.00129 0.00064
Yb11 -0.00161 -0.00204 -0.00187
Yb12 -0.00006 0.00038 -0.00078
Yb13 0.00072 -0.00022 0.00010
Yb14 0.00631 0.00413 -0.00467
Yb15 0.00066 -0.00001 0.00055
Yb16 0.00128 -0.00046 0.00030
Sm1 -0.00111 -0.00016 -0.00007
Sm2 0.00008 -0.00016 -0.00066
Sm3 0.00520 0.00371 -0.00541
Sm4 -0.03519 0.00227 -0.00032
Sm5 -0.00049 0.00052 0.00048
Sm6 0.00040 -0.00066 0.00401
Sm7 0.00101 -0.00060 0.00089
Sm8 -0.00028 -0.00019 0.00118

Sm4 moved by -0.01500 0.00000 -0.00004; energy -541683.739078
Eu1 0.00021 -0.00052 0.00064
Eu2 0.00035 -0.00018 -0.00103
Eu3 0.00043 0.00033 0.00012
Eu4 -0.00823 0.00570 -0.00189
Eu5 -0.00068 -0.00216 0.00031
Eu6 0.00005 0.00093 -0.00016
Eu7 0.00030 -0.00035 -0.00113
Eu8 0.00064 -0.00080 -0.00026
Eu9 0.00013 0.00035 -0.00099
Eu10 -0.00018 -0.00052 0.00089
Eu11 -0.00010 0.00053 -0.00038
Eu12 0.00011 -0.00075 -0.00008
Eu13 -0.00012 0.00052 -0.00050
Eu14 0.00003 -0.00124 -0.00066
Eu15 0.00023 0.00074 -0.00066
Eu16 -0.00045 0.00120 0.00091
Eu17 -0.00144 0.00040 0.00128
Eu18 -0.00043 -0.00127 -0.00036
Eu19 0.00009 0.00060 -0.00067
Eu20 0.00026 -0.00065 -0.00010
Eu21 -0.00211 -0.00060 -0.00324
Eu22 -0.01291 0.00715 -0.00262
Eu23 0.00073 -0.00109 0.00028
Eu24 0.00005 0.00053 0.00038
Eu25 0.00038 0.00024 -0.00062
Eu26 0.00001 0.00019 -0.00065
Eu27 -0.00023 0.00016 0.00071
Eu28 -0.00069 -0.00004 0.00172
Eu29 0.00052 -0.00074 0.00008
Eu30 -0.00067 0.00075 -0.00080
Yb1 0.00126 0.00010 -0.00006
Yb2 -0.00065 0.00021 -0.00037
Yb3 -0.00020 -0.00102 -0.00084
Yb4 -0.00031 0.00057 0.00131
Yb5 0.00047 0.00002 -0.00079
Yb6 0.00016 -0.00027 0.00068
Yb7 0.00018 -0.00045 0.00071
Yb8 -0.00008 0.00007 -0.00007
Yb9 -0.00062 -0.00042 -0.00033
Yb10 -0.00034 -0.00277 -0.00011
Yb11 0.00003 0.00010 -0.00020
Yb12 0.00047 0.00029 -0.00050
Yb13 0.00029 -0.00040 0.00097
Yb14 -0.00578 -0.00269 0.00627
Yb15 0.00059 0.00019 -0.00030
Yb16 0.00064 0.00039 -0.00064
Sm1 -0.00121 -0.00028 0.00041
Sm2 -0.00070 0.00004 0.00089
Sm3 -0.00502 -0.00306 0.00424
Sm4 0.03740 -0.00177 0.00007
Sm5 -0.00033 0.00099 0.00056
Sm6 -0.00178 -0.00067 -0.00244
Sm7 -0.00067 0.00043 -0.00015
Sm8 -0.00009 0.00095 0.00005

Sm4 moved by 0.00420 0.01440 -0.00007; energy -541683.739090
Eu1 -0.00001 -0.00114 0.00082
Eu2 0.00096 0.01317 0.00339
Eu3 0.00056 -0.00019 -0.00048
Eu4 -0.00187 0.00150 -0.00100
Eu5 0.00014 -0.00106 0.00007
Eu6 -0.00079 -0.00143 0.00045
Eu7 0.00064 -0.00034 -0.00118
Eu8 0.00017 -0.00032 -0.00049
Eu9 0.00100 0.00134 -0.00076
Eu10 0.00008 0.00010 0.00055
Eu11 -0.00022 0.00023 -0.00021
Eu12 0.00005 -0.00075 0.00025
Eu13 -0.00049 0.00023 -0.00032
Eu14 -0.00008 -0.00091 -0.00018
Eu15 0.00017 0.00109 -0.00028
Eu16 -0.00029 0.00088 0.00000
Eu17 -0.00151 0.00007 0.00078
Eu18 0.00048 0.00021 -0.00068
Eu19 -0.00026 -0.00036 -0.00050
Eu20 0.00022 -0.00067 -0.00030
Eu21 -0.00103 -0.00054 0.00195
Eu22 -0.00349 0.00099 -0.00116
Eu23 0.00091 -0.00099 0.00104
Eu24 -0.00004 0.00173 -0.00034
Eu25 0.00042 -0.00026 -0.00017
Eu26 0.00011 0.00019 -0.00074
Eu27 -0.00016 0.00068 0.00038
Eu28 -0.00047 0.00160 0.00141
Eu29 0.00040 0.00003 -0.00036
Eu30 -0.00036 0.00069 0.00028
Yb1 0.00044 -0.00014 -0.00010
Yb2 -0.00061 0.00018 -0.00015
Yb3 0.00073 0.00057 -0.00025
Yb4 -0.00046 0.00068 0.00107
Yb5 0.00048 0.00012 -0.00093
Yb6 0.00014 -0.00054 0.00043
Yb7 0.00024 -0.00051 0.00072
Yb8 0.00007 0.00007 -0.00026
Yb9 0.00103 -0.00023 -0.00017
Yb10 0.00258 0.01327 0.00298
Yb11 -0.00229 -0.00076 -0.00174
Yb12 0.00011 0.00029 -0.00068
Yb13 0.00047 -0.00039 0.00050
Yb14 0.00488 0.00384 -0.00321
Yb15 0.00048 -0.00046 -0.00006
Yb16 0.00099 -0.00021 -0.00014
Sm1 -0.00118 -0.00022 0.00017
Sm2 -0.00035 0.00066 0.00003
Sm3 0.00513 0.00331 -0.00438
Sm4 -0.00714 -0.03499 -0.00049
Sm5 -0.00046 0.00020 -0.00001
Sm6 -0.00034 -0.00100 0.00327
Sm7 0.00062 0.00018 0.00005
Sm8 -0.00086 0.00030 0.00106

Sm4 moved by -0.00420 -0.01440 0.00007; energy -541683.739117
Eu1 -0.00028 -0.00002 0.00072
Eu2 -0.00186 -0.01115 -0.00417
Eu3 0.00113 -0.00053 -0.00022
Eu4 0.00285 0.00101 -0.00017
Eu5 -0.00127 -0.00142 0.00052
Eu6 0.00064 0.00212 -0.00035
Eu7 0.00055 -0.00061 -0.00074
Eu8 0.00008 -0.00078 -0.00064
Eu9 -0.00037 0.00025 -0.00134
Eu10 -0.00060 -0.00017 0.00056
Eu11 0.00032 0.00034 0.00021
Eu12 0.00009 -0.00054 0.00012
Eu13 0.00007 0.00035 -0.00042
Eu14 -0.00001 -0.00197 -0.00124
Eu15 0.00033 0.00030 -0.00063
Eu16 -0.00044 0.00133 0.00033
Eu17 -0.00060 0.00000 0.00109
Eu18 -0.00098 -0.00063 -0.00079
Eu19 0.00039 0.00116 -0.00024
Eu20 -0.00097 0.00106 -0.00027
Eu21 -0.00198 0.00035 -0.00170
Eu22 0.00276 -0.00100 -0.00038
Eu23 0.00070 -0.00088 0.00063
Eu24 0.00095 -0.00132 0.00151
Eu25 0.00062 0.00032 -0.00031
Eu26 -0.00011 -0.00054 -0.00067
Eu27 -0.00028 -0.00007 0.00033
Eu28 -0.00110 -0.00066 0.00153
Eu29 0.00038 -0.00099 0.00019
Eu30 -0.00100 0.00098 -0.00055
Yb1 0.00217 -0.00109 -0.00020
Yb2 -0.00066 0.00031 -0.00011
Yb3 -0.00065 -0.00084 0.00003
Yb4 -0.00025 0.00052 0.00124
Yb5 0.00042 -0.00001 -0.00056
Yb6 0.00019 -0.00041 0.00072
Yb7 0.00023 -0.00053 0.00084
Yb8 -0.00018 0.00039 -0.00043
Yb9 0.00017 -0.00055 -0.00085
Yb10 -0.00203 -0.01426 -0.00231
Yb11 0.00065 -0.00119 -0.00034
Yb12 0.00031 0.00038 -0.00060
Yb13 0.00054 -0.00023 0.00057
Yb14 -0.00439 -0.00245 0.00487
Yb15 0.00076 0.00064 0.00029
Yb16 0.00091 0.00014 -0.00020
Sm1 -0.00114 -0.00023 0.00017
Sm2 -0.00028 -0.00079 0.00021
Sm3 -0.00493 -0.00266 0.00317
Sm4 0.00930 0.03546 0.00026
Sm5 -0.00036 0.00131 0.00103
Sm6 -0.00105 -0.00031 -0.00170
Sm7 -0.00026 -0.00037 0.00068
Sm8 0.00049 0.00046 0.00018

Sm4 moved by 0.00119 0.00358 0.01452; energy -541683.739108
Eu1 -0.00052 -0.00071 0.00084
Eu2 0.00016 0.00696 0.00069
Eu3 0.00062 -0.00020 -0.00054
Eu4 0.00083 0.00102 -0.00119
Eu5 -0.00072 -0.00109 0.00051
Eu6 -0.00008 0.00013 0.00055
Eu7 0.00055 -0.00042 -0.00039
Eu8 -0.00010 -0.00034 -0.00047
Eu9 0.00064 0.00141 -0.00120
Eu10 -0.00026 -0.00018 0.00052
Eu11 0.00036 0.00019 0.00006
Eu12 0.00028 -0.00091 0.00043
Eu13 0.00016 0.00029 -0.00042
Eu14 0.00018 -0.00089 -0.00066
Eu15 0.00053 0.00086 -0.00123
Eu16 -0.00099 0.00086 0.00047
Eu17 -0.00160 0.00023 0.00071
Eu18 -0.00033 -0.00013 -0.00070
Eu19 0.00037 0.00014 -0.00040
Eu20 -0.00005 -0.00013 -0.00048
Eu21 0.00236 0.00112 0.01068
Eu22 0.00065 -0.00082 -0.00131
Eu23 0.00142 -0.00055 0.00105
Eu24 0.00059 -0.00031 0.00102
Eu25 0.00075 0.00004 -0.00021
Eu26 0.00007 0.00009 -0.00057
Eu27 -0.00069 0.00060 0.00055
Eu28 -0.00083 0.00066 0.00136
Eu29 0.00033 -0.00094 0.00013
Eu30 0.00000 0.00101 0.00010
Yb1 0.00110 -0.00037 -0.00013
Yb2 -0.00025 0.00017 -0.00023
Yb3 0.00054 -0.00076 -0.00083
Yb4 -0.00066 0.00047 0.00126
Yb5 0.00050 0.00025 -0.00074
Yb6 0.00032 -0.00054 0.00068
Yb7 0.00009 -0.00075 0.00071
Yb8 -0.00015 0.00041 -0.00045
Yb9 0.00036 -0.00005 0.00001
Yb10 0.00123 0.00548 0.00152
Yb11 -0.00180 -0.00100 -0.00045
Yb12 0.00023 0.00047 -0.00101
Yb13 0.00002 -0.00020 0.00093
Yb14 -0.00426 -0.00187 0.00542
Yb15 0.00077 -0.00048 0.00076
Yb16 0.00084 -0.00010 -0.00023
Sm1 -0.00118 -0.00019 0.00002
Sm2 -0.00048 0.00007 0.00014
Sm3 -0.00326 -0.00161 0.00136
Sm4 -0.00140 -0.00899 -0.03275
Sm5 -0.00048 0.00000 -0.00036
Sm6 0.00277 0.00014 0.01192
Sm7 0.00053 0.00078 0.00150
Sm8 -0.00012 0.00064 0.00096

Sm4 moved by -0.00119 -0.00358 -0.01452; energy -541683.739131
Eu1 0.00022 -0.00048 0.00071
Eu2 -0.00101 -0.00468 -0.00135
Eu3 0.00107 -0.00051 -0.00016
Eu4 0.00015 0.00153 0.00004
Eu5 -0.00042 -0.00138 0.00008
Eu6 -0.00006 0.00056 -0.00044
Eu7 0.00064 -0.00054 -0.00153
Eu8 0.00038 -0.00077 -0.00065
Eu9 -0.00002 0.00019 -0.00092
Eu10 -0.00027 0.00010 0.00057
Eu11 -0.00026 0.00038 -0.00006
Eu12 -0.00013 -0.00038 -0.00005
Eu13 -0.00060 0.00030 -0.00031
Eu14 -0.00028 -0.00198 -0.00075
Eu15 -0.00004 0.00052 0.00033
Eu16 0.00026 0.00135 -0.00014
Eu17 -0.00051 -0.00017 0.00116
Eu18 -0.00017 -0.00028 -0.00078
Eu19 -0.00025 0.00066 -0.00034
Eu20 -0.00069 0.00054 -0.00009
Eu21 -0.00522 -0.00127 -0.01012
Eu22 -0.00137 0.00085 -0.00026
Eu23 0.00020 -0.00133 0.00062
Eu24 0.00029 0.00074 0.00011
Eu25 0.00029 0.00003 -0.00028
Eu26 -0.00007 -0.00046 -0.00086
Eu27 0.00023 0.00001 0.00015
Eu28 -0.00076 0.00027 0.00159
Eu29 0.00047 -0.00003 -0.00029
Eu30 -0.00136 0.00065 -0.00036
Yb1 0.00153 -0.00085 -0.00014
Yb2 -0.00101 0.00033 -0.00003
Yb3 -0.00040 0.00045 0.00053
Yb4 -0.00004 0.00074 0.00106
Yb5 0.00040 -0.00012 -0.00077
Yb6 0.00000 -0.00042 0.00047
Yb7 0.00039 -0.00028 0.00084
Yb8 0.00004 0.00005 -0.00025
Yb9 0.00084 -0.00077 -0.00099
Yb10 -0.00074 -0.00685 -0.00097
Yb11 0.00013 -0.00096 -0.00163
Yb12 0.00021 0.00020 -0.00028
Yb13 0.00100 -0.00042 0.00015
Yb14 0.00473 0.00326 -0.00370
Yb15 0.00047 0.00066 -0.00053
Yb16 0.00105 0.00003 -0.00011
Sm1 -0.00115 -0.00026 0.00032
Sm2 -0.00013 -0.00020 0.00013
Sm3 0.00350 0.00228 -0.00260
Sm4 0.00360 0.00950 0.03252
Sm5 -0.00034 0.00147 0.00138
Sm6 -0.00430 -0.00152 -0.01072
Sm7 -0.00027 -0.00089 -0.00068
Sm8 -0.00024 0.00012 0.00028

Sm5 moved by 0.01500 0.00000 0.00004; energy -541683.739093
Eu1 -0.00014 -0.00069 0.00087
Eu2 -0.00050 0.00153 -0.00040
Eu3 0.00072 -0.00033 -0.00044
Eu4 0.00027 0.00117 -0.00060
Eu5 -0.00035 -0.00174 0.00048
Eu6 -0.00017 0.00005 0.00022
Eu7 0.00043 -0.00071 -0.00077
Eu8 0.00055 -0.00063 -0.00134
Eu9 0.00580 0.00450 -0.00664
Eu10 -0.00131 0.00144 0.00084
Eu11 0.00003 0.00055 0.00020
Eu12 0.00001 -0.00028 0.00028
Eu13 -0.00029 0.00065 0.00012
Eu14 0.01086 -0.00851 0.00071
Eu15 0.00098 0.00089 0.00272
Eu16 -0.00089 0.00188 -0.00003
Eu17 -0.00073 -0.00005 0.00170
Eu18 -0.00035 -0.00024 -0.00148
Eu19 0.00101 0.00076 -0.00061
Eu20 -0.00123 0.00043 -0.00115
Eu21 -0.00254 0.00101 0.00037
Eu22 -0.00034 0.00022 -0.00023
Eu23 0.00910 -0.00515 0.00232
Eu24 0.00071 -0.00026 0.00080
Eu25 0.00050 0.00058 -0.00065
Eu26 -0.00005 -0.00048 -0.00086
Eu27 -0.00003 -0.00013 0.00089
Eu28 -0.00078 0.00054 0.00178
Eu29 0.00076 -0.00079 -0.00014
Eu30 -0.00095 0.00048 0.00033
Yb1 0.00122 -0.00077 -0.00026
Yb2 -0.00067 0.00021 -0.00019
Yb3 0.00009 -0.00029 0.00010
Yb4 -0.00081 -0.00083 0.00054
Yb5 0.00048 0.00068 -0.00126
Yb6 0.00040 -0.00041 0.00072
Yb7 0.00037 -0.00068 0.00078
Yb8 0.00033 0.00005 -0.00067
Yb9 0.00065 -0.00040 -0.00059
Yb10 0.00171 -0.00039 0.00354
Yb11 -0.00047 -0.00013 -0.00005
Yb12 0.00023 0.00041 -0.00078
Yb13 0.00053 -0.00014 0.00031
Yb14 0.00052 0.00082 0.00018
Yb15 0.00139 0.00045 0.00089
Yb16 0.00164 -0.00034 -0.00012
Sm1 -0.00117 -0.00068 0.00024
Sm2 0.00512 0.00343 -0.00513
Sm3 0.00051 0.00146 -0.00093
Sm4 0.00103 0.00024 -0.00018
Sm5 -0.03605 0.00047 0.00045
Sm6 -0.00075 -0.00070 0.00065
Sm7 0.00292 0.00058 0.00153
Sm8 -0.00034 0.00025 0.00085

Sm5 moved by -0.01500 0.00000 -0.00004; energy -541683.739122
Eu1 -0.00014 -0.00047 0.00067
Eu2 -0.00037 0.00079 -0.00029
Eu3 0.00096 -0.00038 -0.00025
Eu4 0.00077 0.00133 -0.00058
Eu5 -0.00077 -0.00071 0.00011
Eu6 0.00003 0.00064 -0.00011
Eu7 0.00080 -0.00027 -0.00114
Eu8 -0.00030 -0.00047 0.00023
Eu9 -0.00509 -0.00285 0.00443
Eu10 0.00073 -0.00155 0.00023
Eu11 0.00006 0.00002 -0.00021
Eu12 0.00012 -0.00103 0.00009
Eu13 -0.00014 -0.00007 -0.00085
Eu14 -0.01110 0.00582 -0.00215
Eu15 -0.00050 0.00051 -0.00365
Eu16 0.00016 0.00032 0.00035
Eu17 -0.00138 0.00010 0.00016
Eu18 -0.00013 -0.00018 0.00000
Eu19 -0.00089 0.00001 -0.00010
Eu20 0.00049 -0.00003 0.00059
Eu21 -0.00040 -0.00112 -0.00005
Eu22 -0.00044 -0.00019 -0.00132
Eu23 -0.00731 0.00319 -0.00064
Eu24 0.00017 0.00068 0.00034
Eu25 0.00054 -0.00049 0.00017
Eu26 0.00006 0.00012 -0.00056
Eu27 -0.00042 0.00079 -0.00020
Eu28 -0.00080 0.00040 0.00116
Eu29 0.00003 -0.00016 -0.00002
Eu30 -0.00040 0.00119 -0.00059
Yb1 0.00144 -0.00044 0.00000
Yb2 -0.00058 0.00029 -0.00007
Yb3 -0.00001 0.00002 -0.00033
Yb4 0.00020 0.00205 0.00180
Yb5 0.00042 -0.00058 -0.00024
Yb6 -0.00008 -0.00054 0.00044
Yb7 0.00011 -0.00036 0.00077
Yb8 -0.00043 0.00041 -0.00002
Yb9 0.00055 -0.00044 -0.00039
Yb10 -0.00120 -0.00100 -0.00296
Yb11 -0.00119 -0.00185 -0.00206
Yb12 0.00019 0.00027 -0.00047
Yb13 0.00050 -0.00048 0.00076
Yb14 -0.00008 0.00054 0.00155
Yb15 -0.00015 -0.00025 -0.00063
Yb16 0.00024 0.00027 -0.00020
Sm1 -0.00114 0.00022 0.00010
Sm2 -0.00583 -0.00360 0.00542
Sm3 -0.00029 -0.00072 -0.00033
Sm4 0.00119 0.00029 -0.00006
Sm5 0.03518 0.00101 0.00060
Sm6 -0.00066 -0.00066 0.00087
Sm7 -0.00270 -0.00092 -0.00085
Sm8 -0.00005 0.00050 0.00039

Sm5 moved by 0.00420 0.01440 -0.00007; energy -541683.739165
Eu1 -0.00031 -0.00088 0.00109
Eu2 -0.00045 0.00136 -0.00026
Eu3 0.00089 -0.00045 -0.00023
Eu4 0.00048 0.00195 -0.00030
Eu5 -0.00060 -0.00142 0.00044
Eu6 -0.00027 0.00033 0.00035
Eu7 0.00066 -0.00068 -0.00096
Eu8 0.00032 -0.00064 -0.00086
Eu9 0.00606 0.00309 -0.00569
Eu10 0.00050 0.00882 0.00239
Eu11 0.00043 0.00035 -0.00005
Eu12 0.00037 0.00042 0.00028
Eu13 0.00003 0.00023 -0.00014
Eu14 -0.00340 -0.00151 -0.00089
Eu15 0.00067 0.00047 0.00130
Eu16 0.00067 0.00114 0.00005
Eu17 -0.00112 -0.00013 0.00125
Eu18 -0.00054 -0.00022 -0.00070
Eu19 0.00030 0.00126 -0.00092
Eu20 -0.00009 0.00008 -0.00002
Eu21 -0.00061 0.01236 0.00305
Eu22 -0.00014 -0.00005 -0.00064
Eu23 -0.00115 0.00021 0.00062
Eu24 -0.00005 -0.00126 0.00053
Eu25 0.00088 0.00038 -0.00046
Eu26 -0.00003 -0.00023 -0.00071
Eu27 -0.00088 0.00156 -0.00043
Eu28 -0.00084 0.00026 0.00140
Eu29 0.00029 -0.00107 -0.00009
Eu30 -0.00110 0.00106 0.00032
Yb1 0.00112 -0.00068 -0.00047
Yb2 -0.00062 0.00035 -0.00008
Yb3 0.00003 -0.00044 -0.00026
Yb4 -0.00119 0.00067 0.00078
Yb5 0.00071 0.00050 -0.00135
Yb6 0.00005 -0.00068 0.00065
Yb7 0.00007 -0.00046 0.00063
Yb8 -0.00024 0.00037 -0.00057
Yb9 0.00054 -0.00038 -0.00060
Yb10 0.00066 -0.00026 0.00237
Yb11 0.00014 -0.00019 -0.00140
Yb12 -0.00006 -0.00048 -0.00054
Yb13 0.00048 -0.00025 0.00046
Yb14 0.00037 0.00097 0.00068
Yb15 0.00097 0.00008 -0.00032
Yb16 0.00115 -0.00005 -0.00004
Sm1 -0.00123 0.00031 0.00031
Sm2 0.00476 0.00319 -0.00475
Sm3 0.00037 0.00188 -0.00023
Sm4 0.00087 -0.00021 -0.00071
Sm5 -0.01064 -0.03277 0.00271
Sm6 -0.00073 -0.00072 0.00051
Sm7 0.00171 0.00233 0.00161
Sm8 -0.00028 0.00006 0.00082

Sm5 moved by -0.00420 -0.01440 0.00007; energy -541683.739057
Eu1 0.00002 -0.00026 0.00046
Eu2 -0.00040 0.00096 -0.00043
Eu3 0.00080 -0.00026 -0.00047
Eu4 0.00057 0.00053 -0.00089
Eu5 -0.00054 -0.00103 0.00015
Eu6 0.00013 0.00036 -0.00024
Eu7 0.00057 -0.00028 -0.00094
Eu8 -0.00007 -0.00045 -0.00026
Eu9 -0.00538 -0.00147 0.00354
Eu10 -0.00102 -0.00862 -0.00123
Eu11 -0.00033 0.00021 0.00004
Eu12 -0.00023 -0.00172 0.00009
Eu13 -0.00047 0.00035 -0.00059
Eu14 0.00335 -0.00136 -0.00053
Eu15 -0.00018 0.00094 -0.00224
Eu16 -0.00139 0.00105 0.00028
Eu17 -0.00098 0.00020 0.00061
Eu18 0.00005 -0.00021 -0.00079
Eu19 -0.00020 -0.00043 0.00018
Eu20 -0.00065 0.00033 -0.00055
Eu21 -0.00233 -0.01280 -0.00282
Eu22 -0.00063 0.00009 -0.00091
Eu23 0.00267 -0.00208 0.00102
Eu24 0.00091 0.00167 0.00062
Eu25 0.00016 -0.00030 -0.00004
Eu26 0.00003 -0.00013 -0.00071
Eu27 0.00048 -0.00094 0.00118
Eu28 -0.00072 0.00068 0.00157
Eu29 0.00049 0.00010 -0.00007
Eu30 -0.00025 0.00060 -0.00059
Yb1 0.00154 -0.00052 0.00020
Yb2 -0.00064 0.00015 -0.00018
Yb3 0.00005 0.00017 0.00003
Yb4 0.00053 0.00056 0.00156
Yb5 0.00017 -0.00040 -0.00015
Yb6 0.00028 -0.00027 0.00051
Yb7 0.00040 -0.00058 0.00092
Yb8 0.00013 0.00009 -0.00012
Yb9 0.00066 -0.00046 -0.00037
Yb10 -0.00015 -0.00115 -0.00176
Yb11 -0.00183 -0.00179 -0.00072
Yb12 0.00048 0.00118 -0.00074
Yb13 0.00055 -0.00037 0.00062
Yb14 0.00007 0.00039 0.00105
Yb15 0.00028 0.00011 0.00056
Yb16 0.00074 -0.00002 -0.00029
Sm1 -0.00109 -0.00075 0.00002
Sm2 -0.00546 -0.00331 0.00503
Sm3 -0.00015 -0.00116 -0.00105
Sm4 0.00136 0.00078 0.00050
Sm5 0.00980 0.03409 -0.00168
Sm6 -0.00069 -0.00064 0.00102
Sm7 -0.00147 -0.00254 -0.00092
Sm8 -0.00007 0.00070 0.00041

Sm5 moved by 0.00119 0.00358 0.01452; energy -541683.739159
Eu1 0.00012 -0.00071 0.00067
Eu2 -0.00045 0.00119 -0.00040
Eu3 0.00081 -0.00033 -0.00031
Eu4 0.00046 0.00170 -0.00031
Eu5 -0.00036 -0.00133 0.00016
Eu6 0.00037 0.00051 -0.00104
Eu7 0.00089 -0.00058 -0.00125
Eu8 -0.00007 -0.00072 -0.00016
Eu9 -0.00345 -0.00132 0.00171
Eu10 0.00031 0.00423 0.00086
Eu11 0.00021 0.00035 -0.00001
Eu12 0.00023 -0.00017 0.00003
Eu13 0.00012 0.00033 -0.00015
Eu14 0.00080 -0.00232 -0.00083
Eu15 0.00309 0.00184 0.01007
Eu16 -0.00049 0.00114 -0.00013
Eu17 -0.00069 0.00012 0.00087
Eu18 -0.00081 -0.00027 -0.00025
Eu19 0.00002 0.00096 0.00043
Eu20 -0.00129 0.00042 -0.00106
Eu21 -0.00136 0.00507 0.00118
Eu22 0.00013 0.00001 -0.00061
Eu23 0.00165 -0.00140 0.00079
Eu24 0.00061 -0.00017 0.00102
Eu25 0.00025 -0.00005 -0.00024
Eu26 -0.00024 -0.00013 -0.00073
Eu27 0.00024 -0.00044 0.00115
Eu28 -0.00081 0.00039 0.00144
Eu29 0.00039 -0.00058 -0.00050
Eu30 -0.00066 0.00097 -0.00021
Yb1 0.00117 -0.00065 -0.00008
Yb2 -0.00069 0.00024 -0.00002
Yb3 0.00014 -0.00030 0.00018
Yb4 -0.00107 0.00047 0.00173
Yb5 0.00050 -0.00016 -0.00050
Yb6 0.00020 -0.00039 0.00046
Yb7 0.00045 -0.00046 0.00070
Yb8 -0.00040 0.00040 -0.00035
Yb9 0.00053 -0.00022 -0.00045
Yb10 0.00312 0.00103 0.01173
Yb11 0.00092 -0.00187 -0.00148
Yb12 0.00017 0.00001 -0.00042
Yb13 0.00043 -0.00018 0.00045
Yb14 0.00000 0.00084 0.00063
Yb15 0.00139 -0.00078 -0.00003
Yb16 0.00084 0.00007 -0.00002
Sm1 -0.00124 0.00022 0.00000
Sm2 -0.00441 -0.00249 0.00352
Sm3 0.00011 0.00128 -0.00024
Sm4 0.00101 -0.00036 -0.00100
Sm5 -0.00330 -0.00550 -0.03008
Sm6 -0.00055 -0.00043 0.00113
Sm7 0.00083 0.00072 0.00120
Sm8 -0.00023 -0.00024 0.00066

Sm5 moved by -0.00119 -0.00358 -0.01452; energy -541683.739120
Eu1 -0.00040 -0.00046 0.00086
Eu2 -0.00040 0.00113 -0.00029
Eu3 0.00087 -0.00037 -0.00038
Eu4 0.00057 0.00080 -0.00086
Eu5 -0.00077 -0.00112 0.00043
Eu6 -0.00052 0.00018 0.00117
Eu7 0.00031 -0.00037 -0.00065
Eu8 0.00031 -0.00037 -0.00096
Eu9 0.00403 0.00291 -0.00381
Eu10 -0.00082 -0.00428 0.00023
Eu11 -0.00012 0.00021 0.00001
Eu12 -0.00009 -0.00113 0.00033
Eu13 -0.00053 0.00026 -0.00057
Eu14 -0.00082 -0.00057 -0.00061
Eu15 -0.00249 -0.00040 -0.01072
Eu16 -0.00024 0.00106 0.00048
Eu17 -0.00141 -0.00006 0.00100
Eu18 0.00033 -0.00014 -0.00123
Eu19 0.00011 -0.00019 -0.00116
Eu20 0.00056 -0.00002 0.00051
Eu21 -0.00162 -0.00526 -0.00086
Eu22 -0.00088 0.00002 -0.00095
Eu23 -0.00009 -0.00045 0.00089
Eu24 0.00027 0.00059 0.00014
Eu25 0.00077 0.00012 -0.00025
Eu26 0.00025 -0.00022 -0.00068
Eu27 -0.00068 0.00106 -0.00045
Eu28 -0.00076 0.00055 0.00152
Eu29 0.00040 -0.00039 0.00032
Eu30 -0.00070 0.00070 -0.00004
Yb1 0.00148 -0.00056 -0.00018
Yb2 -0.00057 0.00025 -0.00023
Yb3 -0.00007 0.00004 -0.00041
Yb4 0.00038 0.00073 0.00061
Yb5 0.00039 0.00026 -0.00101
Yb6 0.00013 -0.00057 0.00070
Yb7 0.00002 -0.00059 0.00085
Yb8 0.00029 0.00006 -0.00035
Yb9 0.00068 -0.00064 -0.00051
Yb10 -0.00274 -0.00249 -0.01157
Yb11 -0.00257 -0.00013 -0.00068
Yb12 0.00025 0.00068 -0.00085
Yb13 0.00058 -0.00043 0.00062
Yb14 0.00044 0.00052 0.00107
Yb15 -0.00017 0.00099 0.00035
Yb16 0.00105 -0.00014 -0.00031
Sm1 -0.00108 -0.00067 0.00033
Sm2 0.00374 0.00232 -0.00327
Sm3 0.00012 -0.00057 -0.00105
Sm4 0.00121 0.00093 0.00078
Sm5 0.00247 0.00701 0.03113
Sm6 -0.00086 -0.00091 0.00038
Sm7 -0.00048 -0.00091 -0.00045
Sm8 -0.00015 0.00100 0.00059

Sm6 moved by 0.01500 0.00000 0.00004; energy -541683.739044
Eu1 -0.00010 -0.00083 0.00127
Eu2 0.00085 0.00089 -0.00025
Eu3 0.00071 0.00031 -0.00054
Eu4 -0.00012 0.00130 -0.00125
Eu5 -0.00073 -0.00150 0.00022
Eu6 0.00001 0.00069 0.00024
Eu7 0.00050 -0.00049 -0.00134
Eu8 0.01046 -0.00657 0.00135
Eu9 0.00048 0.00103 -0.00132
Eu10 -0.00022 0.00010 0.00054
Eu11 -0.00031 0.00040 0.00001
Eu12 0.00007 -0.00064 0.00019
Eu13 0.00002 0.00109 -0.00062
Eu14 0.00002 -0.00169 -0.00043
Eu15 0.00595 0.00452 -0.00668
Eu16 -0.00053 0.00123 0.00041
Eu17 -0.00099 -0.00004 0.00106
Eu18 0.00009 -0.00072 -0.00107
Eu19 0.00028 0.00061 -0.00067
Eu20 -0.00041 0.00026 -0.00027
Eu21 -0.00130 -0.00010 0.00001
Eu22 0.00014 0.00000 -0.00129
Eu23 0.00103 -0.00089 0.00062
Eu24 0.00022 0.00011 0.00064
Eu25 0.00057 0.00021 -0.00036
Eu26 -0.00051 0.00049 -0.00048
Eu27 0.00052 0.00047 0.00061
Eu28 -0.00149 -0.00033 0.00165
Eu29 -0.00016 -0.00100 -0.00005
Eu30 0.00028 0.00109 -0.00020
Yb1 0.00708 0.00271 -0.00529
Yb2 -0.00055 0.00025 0.00029
Yb3 0.01151 -0.00572 0.00182
Yb4 -0.00062 0.00022 0.00158
Yb5 0.00171 0.00162 -0.00056
Yb6 0.00033 -0.00055 0.00068
Yb7 0.00101 -0.00078 0.00062
Yb8 0.00011 0.00009 -0.00009
Yb9 0.00119 0.00086 -0.00014
Yb10 0.00021 -0.00081 -0.00001
Yb11 -0.00076 -0.00079 -0.00069
Yb12 0.00012 0.00040 -0.00060
Yb13 -0.00030 -0.00064 0.00107
Yb14 0.00074 0.00025 0.00061
Yb15 0.00179 0.00034 -0.00027
Yb16 0.00119 -0.00016 -0.00044
Sm1 -0.00106 0.00018 0.00005
Sm2 -0.00084 0.00035 0.00337
Sm3 -0.00032 0.00015 -0.00040
Sm4 0.00218 0.00033 0.00344
Sm5 -0.00046 0.00074 0.00069
Sm6 -0.03994 0.00051 0.00147
Sm7 0.00053 0.00008 0.00012
Sm8 -0.00018 0.00036 0.00057

Sm6 moved by -0.01500 0.00000 -0.00004; energy -541683.739116
Eu1 -0.00019 -0.00036 0.00027
Eu2 -0.00173 0.00148 -0.00048
Eu3 0.00096 -0.00101 -0.00015
Eu4 0.00114 0.00122 0.00007
Eu5 -0.00040 -0.00096 0.00036
Eu6 -0.00015 0.00000 -0.00013
Eu7 0.00069 -0.00047 -0.00056
Eu8 -0.01043 0.00559 -0.00251
Eu9 0.00015 0.00058 -0.00080
Eu10 -0.00030 -0.00016 0.00056
Eu11 0.00041 0.00015 -0.00001
Eu12 0.00006 -0.00066 0.00017
Eu13 -0.00045 -0.00052 -0.00012
Eu14 -0.00010 -0.00117 -0.00099
Eu15 -0.00540 -0.00309 0.00568
Eu16 -0.00020 0.00097 -0.00008
Eu17 -0.00111 0.00010 0.00080
Eu18 -0.00058 0.00032 -0.00041
Eu19 -0.00017 0.00016 -0.00008
Eu20 -0.00034 0.00015 -0.00030
Eu21 -0.00166 -0.00010 0.00031
Eu22 -0.00090 0.00004 -0.00027
Eu23 0.00059 -0.00099 0.00104
Eu24 0.00067 0.00032 0.00052
Eu25 0.00046 -0.00014 -0.00013
Eu26 0.00052 -0.00083 -0.00094
Eu27 -0.00097 0.00013 0.00011
Eu28 -0.00009 0.00129 0.00130
Eu29 0.00095 0.00003 -0.00011
Eu30 -0.00171 0.00055 -0.00010
Yb1 -0.00452 -0.00398 0.00515
Yb2 -0.00068 0.00023 -0.00056
Yb3 -0.01115 0.00530 -0.00200
Yb4 -0.00007 0.00097 0.00075
Yb5 -0.00079 -0.00148 -0.00091
Yb6 0.00001 -0.00041 0.00048
Yb7 -0.00053 -0.00026 0.00093
Yb8 -0.00021 0.00037 -0.00060
Yb9 0.00000 -0.00176 -0.00085
Yb10 0.00027 -0.00058 0.00055
Yb11 -0.00092 -0.00117 -0.00140
Yb12 0.00030 0.00028 -0.00066
Yb13 0.00129 0.00003 0.00001
Yb14 -0.00017 0.00118 0.00115
Yb15 -0.00055 -0.00018 0.00052
Yb16 0.00070 0.00008 0.00010
Sm1 -0.00127 -0.00064 0.00028
Sm2 0.00022 -0.00046 -0.00312
Sm3 0.00056 0.00057 -0.00090
Sm4 0.00000 0.00018 -0.00371
Sm5 -0.00037 0.00075 0.00036
Sm6 0.03850 -0.00183 0.00003
Sm7 -0.00019 -0.00026 0.00062
Sm8 -0.00020 0.00040 0.00066

Sm6 moved by 0.00420 0.01440 -0.00007; energy -541683.739090
Eu1 -0.00036 -0.00032 0.00060
Eu2 -0.00012 0.00369 -0.00162
Eu3 0.00131 -0.00021 -0.00039
Eu4 0.00067 0.00138 -0.00048
Eu5 -0.00089 -0.00128 0.00028
Eu6 0.00027 0.00136 0.00018
Eu7 0.00055 -0.00050 -0.00085
Eu8 -0.00249 -0.00008 -0.00109
Eu9 0.00003 0.00068 -0.00111
Eu10 -0.00004 0.00021 0.00033
Eu11 0.00041 -0.00039 0.00017
Eu12 0.00004 -0.00006 0.00045
Eu13 0.00054 0.00052 -0.00058
Eu14 -0.00018 -0.00174 -0.00088
Eu15 0.00557 0.00326 -0.00596
Eu16 -0.00038 0.00102 0.00034
Eu17 -0.00092 -0.00009 0.00090
Eu18 -0.00036 -0.00049 -0.00081
Eu19 0.00020 0.00050 -0.00059
Eu20 -0.00043 0.00041 -0.00002
Eu21 -0.00143 0.00026 0.00026
Eu22 -0.00022 0.00119 -0.00075
Eu23 0.00090 -0.00095 0.00069
Eu24 0.00033 0.00027 0.00059
Eu25 0.00076 0.00008 -0.00010
Eu26 0.00051 -0.00118 -0.00090
Eu27 0.00002 0.00099 0.00021
Eu28 -0.00176 -0.00159 0.00172
Eu29 -0.00020 -0.00172 0.00014
Eu30 -0.00094 0.00198 -0.00041
Yb1 0.00577 0.00256 -0.00392
Yb2 -0.00063 0.00004 -0.00024
Yb3 -0.00213 0.00220 -0.00047
Yb4 -0.00070 0.00042 0.00151
Yb5 0.00187 0.01138 0.00169
Yb6 0.00011 -0.00037 0.00071
Yb7 0.00034 -0.00042 0.00077
Yb8 -0.00040 0.00049 -0.00038
Yb9 0.00226 0.01116 0.00206
Yb10 0.00018 -0.00073 0.00027
Yb11 -0.00076 -0.00073 -0.00079
Yb12 0.00016 0.00014 -0.00073
Yb13 0.00038 -0.00045 0.00066
Yb14 0.00005 0.00154 0.00078
Yb15 0.00170 -0.00051 0.00180
Yb16 0.00112 -0.00005 -0.00035
Sm1 -0.00067 0.00125 0.00019
Sm2 -0.00008 -0.00069 0.00189
Sm3 -0.00038 -0.00007 -0.00068
Sm4 0.00139 -0.00006 0.00171
Sm5 -0.00045 0.00072 0.00082
Sm6 -0.01058 -0.03605 0.00143
Sm7 0.00013 0.00075 0.00033
Sm8 -0.00009 0.00023 0.00054

Sm6 moved by -0.00420 -0.01440 0.00007; energy -541683.739109
Eu1 0.00007 -0.00087 0.00095
Eu2 -0.00072 -0.00143 0.00098
Eu3 0.00038 -0.00051 -0.00029
Eu4 0.00035 0.00112 -0.00068
Eu5 -0.00024 -0.00119 0.00030
Eu6 -0.00040 -0.00067 -0.00007
Eu7 0.00064 -0.00046 -0.00106
Eu8 0.00279 -0.00105 -0.00002
Eu9 0.00059 0.00094 -0.00101
Eu10 -0.00049 -0.00027 0.00076
Eu11 -0.00031 0.00093 -0.00018
Eu12 0.00010 -0.00124 -0.00009
Eu13 -0.00098 0.00006 -0.00016
Eu14 0.00009 -0.00113 -0.00053
Eu15 -0.00502 -0.00184 0.00497
Eu16 -0.00035 0.00119 -0.00001
Eu17 -0.00118 0.00014 0.00097
Eu18 -0.00013 0.00009 -0.00066
Eu19 -0.00008 0.00028 -0.00015
Eu20 -0.00031 0.00001 -0.00055
Eu21 -0.00154 -0.00045 0.00004
Eu22 -0.00053 -0.00117 -0.00082
Eu23 0.00072 -0.00092 0.00097
Eu24 0.00056 0.00016 0.00056
Eu25 0.00027 0.00000 -0.00039
Eu26 -0.00052 0.00084 -0.00051
Eu27 -0.00048 -0.00037 0.00052
Eu28 0.00020 0.00256 0.00123
Eu29 0.00098 0.00073 -0.00030
Eu30 -0.00045 -0.00031 0.00013
Yb1 -0.00318 -0.00380 0.00371
Yb2 -0.00063 0.00046 -0.00001
Yb3 0.00219 -0.00247 0.00024
Yb4 0.00000 0.00076 0.00082
Yb5 -0.00103 -0.01165 -0.00330
Yb6 0.00022 -0.00059 0.00044
Yb7 0.00014 -0.00061 0.00078
Yb8 0.00030 -0.00003 -0.00031
Yb9 -0.00101 -0.01165 -0.00294
Yb10 0.00030 -0.00068 0.00026
Yb11 -0.00092 -0.00123 -0.00131
Yb12 0.00027 0.00054 -0.00053
Yb13 0.00063 -0.00015 0.00041
Yb14 0.00044 -0.00013 0.00097
Yb15 -0.00045 0.00073 -0.00157
Yb16 0.00078 -0.00002 0.00002
Sm1 -0.00166 -0.00170 0.00013
Sm2 -0.00055 0.00055 -0.00162
Sm3 0.00062 0.00077 -0.00061
Sm4 0.00081 0.00060 -0.00199
Sm5 -0.00036 0.00078 0.00024
Sm6 0.00912 0.03473 0.00007
Sm7 0.00020 -0.00095 0.00040
Sm8 -0.00029 0.00053 0.00070

Sm6 moved by 0.00119 0.00358 0.01452; energy -541683.739086
Eu1 0.00010 -0.00098 0.00103
Eu2 -0.00022 -0.00039 0.00122
Eu3 0.00073 -0.00036 -0.00053
Eu4 -0.00015 0.00103 -0.00103
Eu5 -0.00034 -0.00103 0.00028
Eu6 0.00020 0.00074 0.00005
Eu7 0.00029 -0.00068 -0.00121
Eu8 0.00153 -0.00185 -0.00118
Eu9 0.00018 0.00100 -0.00093
Eu10 -0.00040 -0.00014 0.00063
Eu11 0.00017 0.00014 0.00031
Eu12 -0.00015 -0.00049 0.00046
Eu13 -0.00058 0.00050 -0.00049
Eu14 -0.00003 -0.00188 -0.00012
Eu15 -0.00378 -0.00234 0.00264
Eu16 0.00021 0.00111 0.00043
Eu17 -0.00047 -0.00001 0.00108
Eu18 -0.00037 0.00001 -0.00085
Eu19 -0.00002 0.00021 -0.00040
Eu20 -0.00034 0.00032 -0.00042
Eu21 -0.00188 0.00004 0.00025
Eu22 -0.00083 0.00062 0.00024
Eu23 0.00045 -0.00069 0.00084
Eu24 0.00052 -0.00022 0.00076
Eu25 0.00031 0.00024 -0.00037
Eu26 0.00020 -0.00037 -0.00083
Eu27 -0.00092 0.00097 0.00126
Eu28 -0.00082 0.00032 0.00150
Eu29 0.00083 -0.00092 0.00010
Eu30 -0.00008 0.00163 0.00047
Yb1 -0.00257 -0.00264 0.00357
Yb2 -0.00055 0.00012 -0.00017
Yb3 0.00152 -0.00039 0.00045
Yb4 0.00000 0.00070 0.00115
Yb5 0.00106 0.00618 0.00096
Yb6 0.00017 -0.00052 0.00069
Yb7 0.00031 -0.00039 0.00084
Yb8 0.00025 0.00022 -0.00025
Yb9 0.00137 0.00524 0.00104
Yb10 0.00004 -0.00077 -0.00002
Yb11 0.00001 -0.00077 -0.00083
Yb12 0.00016 0.00071 -0.00064
Yb13 0.00092 -0.00038 0.00056
Yb14 0.00033 0.00098 0.00117
Yb15 0.00025 0.00078 0.00042
Yb16 0.00090 0.00002 0.00012
Sm1 -0.00111 -0.00013 -0.00030
Sm2 0.00242 0.00060 0.00832
Sm3 -0.00008 0.00016 -0.00111
Sm4 0.00432 0.00186 0.01120
Sm5 -0.00053 0.00051 0.00103
Sm6 -0.00273 -0.00915 -0.03413
Sm7 -0.00036 0.00013 0.00034
Sm8 -0.00047 0.00037 0.00032

Sm6 moved by -0.00119 -0.00358 -0.01452; energy -541683.739123
Eu1 -0.00038 -0.00019 0.00052
Eu2 -0.00064 0.00270 -0.00193
Eu3 0.00096 -0.00035 -0.00016
Eu4 0.00117 0.00148 -0.00015
Eu5 -0.00080 -0.00144 0.00031
Eu6 -0.00033 -0.00005 0.00005
Eu7 0.00091 -0.00029 -0.00070
Eu8 -0.00123 0.00072 0.00007
Eu9 0.00044 0.00062 -0.00120
Eu10 -0.00014 0.00008 0.00045
Eu11 -0.00008 0.00043 -0.00032
Eu12 0.00029 -0.00080 -0.00008
Eu13 0.00014 0.00010 -0.00025
Eu14 -0.00006 -0.00099 -0.00130
Eu15 0.00429 0.00376 -0.00357
Eu16 -0.00094 0.00111 -0.00010
Eu17 -0.00162 0.00006 0.00079
Eu18 -0.00013 -0.00042 -0.00063
Eu19 0.00014 0.00057 -0.00034
Eu20 -0.00039 0.00009 -0.00015
Eu21 -0.00110 -0.00022 0.00005
Eu22 0.00002 -0.00055 -0.00175
Eu23 0.00117 -0.00120 0.00083
Eu24 0.00037 0.00066 0.00040
Eu25 0.00072 -0.00015 -0.00012
Eu26 -0.00021 0.00001 -0.00060
Eu27 0.00053 -0.00041 -0.00061
Eu28 -0.00076 0.00063 0.00145
Eu29 -0.00004 -0.00005 -0.00024
Eu30 -0.00127 0.00003 -0.00072
Yb1 0.00518 0.00140 -0.00382
Yb2 -0.00071 0.00037 -0.00008
Yb3 -0.00149 0.00015 -0.00070
Yb4 -0.00069 0.00050 0.00117
Yb5 -0.00019 -0.00615 -0.00246
Yb6 0.00016 -0.00044 0.00047
Yb7 0.00018 -0.00065 0.00071
Yb8 -0.00035 0.00024 -0.00045
Yb9 -0.00015 -0.00604 -0.00202
Yb10 0.00043 -0.00065 0.00056
Yb11 -0.00169 -0.00120 -0.00125
Yb12 0.00027 -0.00002 -0.00062
Yb13 0.00009 -0.00024 0.00051
Yb14 0.00015 0.00040 0.00055
Yb15 0.00098 -0.00058 -0.00019
Yb16 0.00099 -0.00009 -0.00046
Sm1 -0.00121 -0.00034 0.00064
Sm2 -0.00314 -0.00075 -0.00842
Sm3 0.00034 0.00054 -0.00020
Sm4 -0.00204 -0.00129 -0.01112
Sm5 -0.00029 0.00098 0.00001
Sm6 0.00134 0.00784 0.03571
Sm7 0.00070 -0.00033 0.00044
Sm8 0.00009 0.00039 0.00093

Sm7 moved by 0.01500 0.00000 0.00004; energy -541683.739036
Eu1 -0.00011 -0.00061 0.00068
Eu2 -0.00055 0.00074 -0.00046
Eu3 0.00102 -0.00044 -0.00030
Eu4 0.00100 0.00084 -0.00064
Eu5 -0.00053 -0.00079 -0.00013
Eu6 -0.00016 -0.00006 0.00053
Eu7 0.00103 -0.00035 -0.00178
Eu8 -0.00011 -0.00053 -0.00032
Eu9 0.00065 0.00137 -0.00131
Eu10 -0.00016 0.00024 0.00083
Eu11 0.00005 0.00037 0.00005
Eu12 0.00049 -0.00090 0.00054
Eu13 0.00015 0.00024 -0.00030
Eu14 -0.00010 -0.00032 -0.00093
Eu15 0.00025 0.00107 0.00014
Eu16 0.00556 0.00461 -0.00445
Eu17 0.00699 -0.00388 0.00237
Eu18 -0.00020 -0.00071 -0.00080
Eu19 0.00014 0.00025 -0.00005
Eu20 0.00073 -0.00029 0.00037
Eu21 0.01046 -0.00722 0.00217
Eu22 0.00006 0.00073 0.00283
Eu23 0.00057 -0.00082 0.00118
Eu24 -0.00073 0.00092 0.00045
Eu25 0.00057 -0.00037 -0.00010
Eu26 0.00008 -0.00001 -0.00074
Eu27 -0.00069 0.00054 -0.00012
Eu28 -0.00120 0.00111 0.00110
Eu29 0.00038 -0.00048 -0.00022
Eu30 -0.00056 0.00071 0.00016
Yb1 0.00136 -0.00062 -0.00017
Yb2 -0.00064 0.00016 0.00012
Yb3 0.00025 -0.00012 -0.00004
Yb4 0.00002 0.00039 0.00115
Yb5 0.00046 -0.00025 -0.00041
Yb6 -0.00004 0.00015 0.00026
Yb7 -0.00006 -0.00084 0.00103
Yb8 -0.00025 0.00008 -0.00009
Yb9 0.00046 -0.00058 -0.00012
Yb10 0.00658 0.00272 -0.00503
Yb11 -0.00151 -0.00105 -0.00062
Yb12 0.00100 0.00032 -0.00070
Yb13 0.00055 -0.00044 0.00023
Yb14 0.00041 0.00044 0.00032
Yb15 0.00032 0.00013 0.00034
Yb16 -0.00129 -0.00112 -0.00136
Sm1 -0.00106 0.00004 0.00005
Sm2 0.00041 0.00050 0.00228
Sm3 0.00117 0.00301 -0.00027
Sm4 0.00194 0.00046 0.00014
Sm5 0.00248 0.00166 0.00080
Sm6 -0.00035 -0.00082 0.00023
Sm7 -0.03747 -0.00087 0.00085
Sm8 0.00016 0.00065 0.00015

Sm7 moved by -0.01500 0.00000 -0.00004; energy -541683.739149
Eu1 -0.00019 -0.00057 0.00087
Eu2 -0.00030 0.00158 -0.00022
Eu3 0.00067 -0.00027 -0.00040
Eu4 0.00004 0.00167 -0.00053
Eu5 -0.00061 -0.00167 0.00072
Eu6 0.00001 0.00076 -0.00041
Eu7 0.00013 -0.00058 -0.00012
Eu8 0.00036 -0.00058 -0.00081
Eu9 -0.00004 0.00023 -0.00079
Eu10 -0.00034 -0.00031 0.00026
Eu11 0.00004 0.00020 -0.00008
Eu12 -0.00036 -0.00040 -0.00017
Eu13 -0.00058 0.00033 -0.00044
Eu14 0.00003 -0.00260 -0.00052
Eu15 0.00025 0.00033 -0.00107
Eu16 -0.00636 -0.00246 0.00489
Eu17 -0.00927 0.00406 -0.00055
Eu18 -0.00029 0.00029 -0.00067
Eu19 -0.00003 0.00053 -0.00068
Eu20 -0.00147 0.00065 -0.00089
Eu21 -0.01324 0.00688 -0.00182
Eu22 -0.00077 -0.00068 -0.00435
Eu23 0.00105 -0.00106 0.00048
Eu24 0.00159 -0.00049 0.00071
Eu25 0.00047 0.00043 -0.00038
Eu26 -0.00008 -0.00033 -0.00068
Eu27 0.00023 0.00007 0.00082
Eu28 -0.00037 -0.00016 0.00185
Eu29 0.00040 -0.00048 0.00004
Eu30 -0.00079 0.00095 -0.00044
Yb1 0.00130 -0.00058 -0.00010
Yb2 -0.00062 0.00033 -0.00038
Yb3 -0.00017 -0.00014 -0.00019
Yb4 -0.00072 0.00080 0.00117
Yb5 0.00043 0.00036 -0.00110
Yb6 0.00036 -0.00111 0.00089
Yb7 0.00053 -0.00020 0.00051
Yb8 0.00015 0.00038 -0.00060
Yb9 0.00075 -0.00027 -0.00085
Yb10 -0.00602 -0.00407 0.00548
Yb11 -0.00020 -0.00092 -0.00147
Yb12 -0.00058 0.00034 -0.00056
Yb13 0.00047 -0.00018 0.00084
Yb14 0.00003 0.00092 0.00141
Yb15 0.00092 0.00005 -0.00010
Yb16 0.00313 0.00104 0.00102
Sm1 -0.00127 -0.00048 0.00027
Sm2 -0.00104 -0.00063 -0.00210
Sm3 -0.00086 -0.00224 -0.00101
Sm4 0.00026 0.00005 -0.00045
Sm5 -0.00315 -0.00003 0.00031
Sm6 -0.00107 -0.00052 0.00132
Sm7 0.03767 0.00062 -0.00009
Sm8 -0.00052 0.00014 0.00110

Sm7 moved by 0.00420 0.01440 -0.00007; energy -541683.739136
Eu1 0.00016 -0.00067 0.00063
Eu2 -0.00025 0.00149 -0.00010
Eu3 0.00090 -0.00029 -0.00018
Eu4 0.00031 0.00119 -0.00068
Eu5 -0.00010 -0.00063 0.00019
Eu6 -0.00046 0.00003 0.00026
Eu7 0.00068 0.00033 -0.00074
Eu8 -0.00004 -0.00025 -0.00033
Eu9 0.00093 0.00106 -0.00103
Eu10 0.00005 0.00113 0.00060
Eu11 0.00022 -0.00005 0.00005
Eu12 -0.00041 -0.00032 -0.00005
Eu13 0.00008 0.00013 -0.00032
Eu14 0.00147 0.00979 0.00160
Eu15 0.00045 0.00043 -0.00030
Eu16 0.00451 0.00374 -0.00413
Eu17 -0.00317 -0.00009 0.00079
Eu18 -0.00040 -0.00047 -0.00047
Eu19 -0.00047 -0.00131 -0.00007
Eu20 0.00024 0.00174 -0.00124
Eu21 -0.00493 0.00094 -0.00045
Eu22 -0.00008 -0.00010 0.00131
Eu23 0.00084 -0.00107 0.00077
Eu24 0.00056 -0.00044 0.00070
Eu25 0.00048 -0.00040 -0.00050
Eu26 0.00021 -0.00028 -0.00047
Eu27 -0.00001 0.00010 0.00072
Eu28 -0.00098 0.00065 0.00133
Eu29 0.00028 -0.00061 -0.00004
Eu30 -0.00061 0.00095 0.00007
Yb1 0.00141 -0.00063 -0.00012
Yb2 -0.00038 0.00023 -0.00009
Yb3 -0.00017 0.00004 -0.00018
Yb4 -0.00045 0.00073 0.00128
Yb5 0.00044 -0.00046 -0.00099
Yb6 0.00070 -0.00015 0.00065
Yb7 -0.00022 -0.00053 0.00090
Yb8 -0.00049 0.00072 -0.00014
Yb9 0.00060 -0.00050 -0.00009
Yb10 0.00532 0.00271 -0.00423
Yb11 -0.00092 -0.00109 -0.00110
Yb12 0.00055 0.00104 -0.00073
Yb13 0.00063 -0.00042 0.00020
Yb14 0.00010 0.00051 0.00080
Yb15 0.00049 0.00006 0.00005
Yb16 -0.00072 -0.00049 -0.00088
Sm1 -0.00049 0.00035 -0.00006
Sm2 0.00003 -0.00055 0.00140
Sm3 0.00286 0.01129 0.00156
Sm4 0.00083 0.00076 0.00070
Sm5 0.00112 0.00322 0.00079
Sm6 -0.00043 0.00010 0.00064
Sm7 -0.01105 -0.03371 0.00140
Sm8 -0.00025 0.00003 0.00018

Sm7 moved by -0.00420 -0.01440 0.00007; energy -541683.739082
Eu1 -0.00046 -0.00051 0.00092
Eu2 -0.00062 0.00083 -0.00059
Eu3 0.00080 -0.00040 -0.00051
Eu4 0.00075 0.00132 -0.00050
Eu5 -0.00104 -0.00182 0.00039
Eu6 0.00032 0.00065 -0.00015
Eu7 0.00052 -0.00129 -0.00119
Eu8 0.00029 -0.00087 -0.00079
Eu9 -0.00031 0.00055 -0.00108
Eu10 -0.00056 -0.00120 0.00048
Eu11 -0.00012 0.00062 -0.00006
Eu12 0.00054 -0.00098 0.00042
Eu13 -0.00052 0.00045 -0.00040
Eu14 -0.00157 -0.01236 -0.00295
Eu15 0.00006 0.00096 -0.00061
Eu16 -0.00529 -0.00153 0.00453
Eu17 0.00114 0.00017 0.00108
Eu18 -0.00009 0.00005 -0.00101
Eu19 0.00057 0.00209 -0.00066
Eu20 -0.00100 -0.00130 0.00065
Eu21 0.00193 -0.00107 0.00076
Eu22 -0.00065 0.00017 -0.00280
Eu23 0.00077 -0.00080 0.00090
Eu24 0.00030 0.00085 0.00047
Eu25 0.00055 0.00047 0.00002
Eu26 -0.00021 -0.00007 -0.00095
Eu27 -0.00044 0.00050 -0.00001
Eu28 -0.00061 0.00029 0.00161
Eu29 0.00051 -0.00036 -0.00013
Eu30 -0.00075 0.00071 -0.00034
Yb1 0.00125 -0.00057 -0.00014
Yb2 -0.00088 0.00027 -0.00017
Yb3 0.00025 -0.00031 -0.00005
Yb4 -0.00025 0.00047 0.00103
Yb5 0.00045 0.00056 -0.00053
Yb6 -0.00038 -0.00081 0.00050
Yb7 0.00070 -0.00051 0.00064
Yb8 0.00039 -0.00026 -0.00056
Yb9 0.00061 -0.00035 -0.00089
Yb10 -0.00478 -0.00410 0.00471
Yb11 -0.00077 -0.00089 -0.00101
Yb12 -0.00011 -0.00046 -0.00045
Yb13 0.00038 -0.00020 0.00087
Yb14 0.00033 0.00086 0.00092
Yb15 0.00074 0.00011 0.00017
Yb16 0.00257 0.00040 0.00053
Sm1 -0.00183 -0.00079 0.00041
Sm2 -0.00065 0.00044 -0.00120
Sm3 -0.00271 -0.01092 -0.00293
Sm4 0.00136 -0.00021 -0.00098
Sm5 -0.00187 -0.00169 0.00027
Sm6 -0.00097 -0.00143 0.00090
Sm7 0.01141 0.03354 -0.00071
Sm8 -0.00010 0.00072 0.00105

Sm7 moved by 0.00119 0.00358 0.01452; energy -541683.739130
Eu1 -0.00009 -0.00068 0.00073
Eu2 -0.00036 0.00168 -0.00028
Eu3 0.00062 -0.00036 -0.00008
Eu4 0.00012 0.00141 -0.00071
Eu5 -0.00037 -0.00080 0.00022
Eu6 0.00012 0.00043 0.00006
Eu7 0.00032 -0.00025 0.00001
Eu8 -0.00046 -0.00031 -0.00057
Eu9 0.00003 0.00069 -0.00127
Eu10 -0.00039 0.00036 0.00035
Eu11 0.00029 -0.00009 0.00006
Eu12 0.00043 -0.00076 0.00032
Eu13 0.00009 0.00009 -0.00030
Eu14 0.00056 0.00369 0.00004
Eu15 0.00087 0.00088 -0.00015
Eu16 -0.00379 -0.00107 0.00341
Eu17 -0.00010 -0.00076 0.00025
Eu18 -0.00052 -0.00022 -0.00086
Eu19 0.00007 0.00011 -0.00035
Eu20 -0.00045 0.00012 0.00080
Eu21 -0.00073 -0.00103 -0.00039
Eu22 0.00282 0.00160 0.00978
Eu23 0.00131 -0.00107 0.00067
Eu24 0.00043 0.00026 0.00090
Eu25 0.00054 0.00017 -0.00060
Eu26 -0.00014 -0.00005 -0.00082
Eu27 -0.00038 0.00046 0.00011
Eu28 -0.00085 0.00027 0.00162
Eu29 0.00036 -0.00035 -0.00014
Eu30 -0.00073 0.00099 -0.00081
Yb1 0.00135 -0.00071 0.00003
Yb2 -0.00001 0.00039 -0.00004
Yb3 -0.00006 0.00005 0.00025
Yb4 -0.00053 0.00061 0.00146
Yb5 0.00070 -0.00078 -0.00002
Yb6 0.00000 -0.00054 0.00082
Yb7 0.00062 -0.00033 0.00071
Yb8 -0.00025 0.00047 -0.00036
Yb9 0.00081 -0.00034 -0.00125
Yb10 -0.00413 -0.00317 0.00522
Yb11 -0.00056 -0.00104 -0.00114
Yb12 0.00028 0.00010 -0.00048
Yb13 0.00019 -0.00051 0.00049
Yb14 -0.00050 0.00045 0.00129
Yb15 0.00076 0.00030 -0.00006
Yb16 -0.00037 -0.00066 -0.00015
Sm1 -0.00146 -0.00077 0.00055
Sm2 0.00262 0.00115 0.01186
Sm3 0.00163 0.00552 -0.00053
Sm4 0.00157 -0.00011 0.00120
Sm5 0.00117 0.00232 0.00107
Sm6 -0.00089 -0.00045 0.00068
Sm7 -0.00250 -0.00774 -0.03487
Sm8 -0.00010 0.00035 0.00117

Sm7 moved by -0.00119 -0.00358 -0.01452; energy -541683.739077
Eu1 -0.00020 -0.00051 0.00083
Eu2 -0.00049 0.00063 -0.00041
Eu3 0.00106 -0.00035 -0.00061
Eu4 0.00091 0.00110 -0.00047
Eu5 -0.00078 -0.00167 0.00037
Eu6 -0.00025 0.00027 0.00005
Eu7 0.00082 -0.00066 -0.00186
Eu8 0.00072 -0.00079 -0.00056
Eu9 0.00058 0.00092 -0.00086
Eu10 -0.00013 -0.00042 0.00074
Eu11 -0.00020 0.00066 -0.00009
Eu12 -0.00029 -0.00053 0.00006
Eu13 -0.00052 0.00049 -0.00044
Eu14 -0.00066 -0.00655 -0.00147
Eu15 -0.00038 0.00051 -0.00077
Eu16 0.00307 0.00326 -0.00309
Eu17 -0.00195 0.00081 0.00161
Eu18 0.00004 -0.00020 -0.00060
Eu19 0.00004 0.00068 -0.00040
Eu20 -0.00031 0.00028 -0.00135
Eu21 -0.00229 0.00087 0.00069
Eu22 -0.00368 -0.00159 -0.01159
Eu23 0.00031 -0.00081 0.00099
Eu24 0.00047 0.00018 0.00026
Eu25 0.00050 -0.00009 0.00011
Eu26 0.00014 -0.00030 -0.00060
Eu27 -0.00009 0.00015 0.00060
Eu28 -0.00072 0.00067 0.00133
Eu29 0.00043 -0.00061 -0.00004
Eu30 -0.00062 0.00069 0.00053
Yb1 0.00131 -0.00047 -0.00028
Yb2 -0.00124 0.00011 -0.00021
Yb3 0.00015 -0.00032 -0.00048
Yb4 -0.00017 0.00058 0.00087
Yb5 0.00019 0.00089 -0.00149
Yb6 0.00033 -0.00042 0.00034
Yb7 -0.00014 -0.00071 0.00085
Yb8 0.00014 -0.00001 -0.00033
Yb9 0.00039 -0.00051 0.00030
Yb10 0.00465 0.00180 -0.00466
Yb11 -0.00112 -0.00092 -0.00096
Yb12 0.00014 0.00055 -0.00078
Yb13 0.00082 -0.00010 0.00058
Yb14 0.00096 0.00092 0.00042
Yb15 0.00049 -0.00014 0.00029
Yb16 0.00224 0.00058 -0.00021
Sm1 -0.00085 0.00032 -0.00020
Sm2 -0.00310 -0.00122 -0.01123
Sm3 -0.00138 -0.00485 -0.00075
Sm4 0.00069 0.00057 -0.00155
Sm5 -0.00194 -0.00080 -0.00006
Sm6 -0.00056 -0.00090 0.00082
Sm7 0.00272 0.00752 0.03561
Sm8 -0.00027 0.00041 0.00007

Sm8 moved by 0.01500 0.00000 0.00004; energy -541683.739101
Eu1 -0.00036 -0.00065 0.00112
Eu2 -0.00029 0.00139 -0.00058
Eu3 0.00084 -0.00032 -0.00063
Eu4 0.00038 0.00141 -0.00137
Eu5 -0.00033 -0.00107 0.00439
Eu6 0.00009 0.00026 0.00036
Eu7 0.00058 -0.00086 -0.00097
Eu8 -0.00024 -0.00027 -0.00077
Eu9 0.00034 0.00065 -0.00131
Eu10 0.00992 -0.00650 0.00247
Eu11 -0.00004 0.00021 0.00042
Eu12 -0.00039 -0.00047 0.00091
Eu13 -0.00024 0.00009 -0.00004
Eu14 -0.00069 -0.00019 -0.00071
Eu15 0.00054 0.00032 -0.00021
Eu16 -0.00009 0.00322 0.00110
Eu17 -0.00105 0.00025 0.00095
Eu18 -0.00018 -0.00019 -0.00107
Eu19 0.00087 -0.00009 -0.00081
Eu20 -0.00030 -0.00008 -0.00025
Eu21 -0.00154 0.00054 -0.00019
Eu22 -0.00006 0.00015 -0.00067
Eu23 0.00079 -0.00079 0.00099
Eu24 -0.00042 0.00026 0.00104
Eu25 0.00169 -0.00041 -0.00041
Eu26 0.00046 -0.00031 -0.00121
Eu27 0.00023 -0.00017 -0.00009
Eu28 -0.00055 0.00044 0.00124
Eu29 0.00002 -0.00030 -0.00079
Eu30 -0.00057 0.00080 -0.00033
Yb1 0.00141 -0.00055 0.00003
Yb2 -0.00046 0.00019 0.00012
Yb3 0.00006 -0.00010 0.00021
Yb4 -0.00043 0.00119 0.00099
Yb5 0.00051 0.00020 -0.00018
Yb6 0.01022 -0.00569 0.00192
Yb7 0.00037 0.00034 0.00156
Yb8 0.00684 0.00366 -0.00644
Yb9 0.00070 -0.00051 -0.00045
Yb10 0.00003 -0.00079 0.00054
Yb11 -0.00072 -0.00127 -0.00061
Yb12 0.00003 -0.00047 -0.00082
Yb13 0.00038 -0.00042 0.00063
Yb14 0.00028 0.00083 0.00075
Yb15 0.00143 0.00027 -0.00025
Yb16 0.00158 0.00081 -0.00088
Sm1 0.00027 0.00084 0.00436
Sm2 -0.00014 0.00028 0.00028
Sm3 0.00496 0.00388 -0.00617
Sm4 0.00101 -0.00040 0.00011
Sm5 -0.00055 0.00069 0.00051
Sm6 -0.00070 -0.00057 0.00045
Sm7 0.00051 -0.00028 0.00048
Sm8 -0.03704 0.00060 0.00021

Sm8 moved by -0.01500 0.00000 -0.00004; energy -541683.739095
Eu1 0.00008 -0.00054 0.00043
Eu2 -0.00057 0.00093 -0.00011
Eu3 0.00085 -0.00038 -0.00004
Eu4 0.00067 0.00109 0.00021
Eu5 -0.00079 -0.00139 -0.00381
Eu6 -0.00022 0.00044 -0.00025
Eu7 0.00060 -0.00008 -0.00094
Eu8 0.00049 -0.00083 -0.00035
Eu9 0.00028 0.00096 -0.00081
Eu10 -0.01029 0.00627 -0.00133
Eu11 0.00014 0.00035 -0.00043
Eu12 0.00055 -0.00082 -0.00056
Eu13 -0.00018 0.00050 -0.00069
Eu14 0.00061 -0.00263 -0.00070
Eu15 -0.00004 0.00108 -0.00071
Eu16 -0.00065 -0.00110 -0.00079
Eu17 -0.00105 -0.00020 0.00090
Eu18 -0.00031 -0.00023 -0.00040
Eu19 -0.00077 0.00088 0.00009
Eu20 -0.00046 0.00049 -0.00033
Eu21 -0.00143 -0.00072 0.00050
Eu22 -0.00071 -0.00012 -0.00089
Eu23 0.00083 -0.00108 0.00067
Eu24 0.00130 0.00019 0.00013
Eu25 -0.00074 0.00045 -0.00010
Eu26 -0.00047 -0.00004 -0.00021
Eu27 -0.00068 0.00077 0.00080
Eu28 -0.00103 0.00051 0.00170
Eu29 0.00075 -0.00066 0.00062
Eu30 -0.00079 0.00088 0.00007
Yb1 0.00125 -0.00065 -0.00028
Yb2 -0.00080 0.00031 -0.00038
Yb3 0.00001 -0.00018 -0.00044
Yb4 -0.00027 -0.00001 0.00133
Yb5 0.00040 -0.00009 -0.00132
Yb6 -0.01017 0.00490 -0.00081
Yb7 0.00009 -0.00136 0.00001
Yb8 -0.00702 -0.00329 0.00587
Yb9 0.00051 -0.00034 -0.00052
Yb10 0.00045 -0.00061 0.00001
Yb11 -0.00096 -0.00070 -0.00148
Yb12 0.00051 0.00123 -0.00041
Yb13 0.00064 -0.00019 0.00045
Yb14 0.00016 0.00054 0.00097
Yb15 -0.00017 -0.00009 0.00049
Yb16 0.00031 -0.00091 0.00055
Sm1 -0.00261 -0.00130 -0.00404
Sm2 -0.00049 -0.00040 -0.00005
Sm3 -0.00465 -0.00310 0.00481
Sm4 0.00119 0.00095 -0.00037
Sm5 -0.00026 0.00083 0.00054
Sm6 -0.00072 -0.00077 0.00109
Sm7 -0.00017 0.00007 0.00026
Sm8 0.03673 0.00017 0.00098

Sm8 moved by 0.00420 0.01440 -0.00007; energy -541683.739117
Eu1 -0.00012 -0.00073 0.00080
Eu2 -0.00016 0.00126 -0.00079
Eu3 0.00089 -0.00015 -0.00024
Eu4 0.00034 0.00135 -0.00057
Eu5 0.00007 -0.00182 0.00287
Eu6 0.00012 0.00027 -0.00011
Eu7 0.00030 -0.00200 -0.00118
Eu8 0.00022 -0.00038 -0.00068
Eu9 -0.00002 0.00109 -0.00093
Eu10 -0.00349 0.00050 -0.00009
Eu11 0.00009 0.00050 0.00061
Eu12 -0.00012 -0.00057 0.00025
Eu13 -0.00034 0.00002 0.00011
Eu14 0.00074 0.00878 0.00073
Eu15 -0.00012 0.00064 -0.00065
Eu16 0.00073 0.01611 0.00407
Eu17 -0.00075 0.00052 0.00118
Eu18 -0.00048 -0.00014 -0.00093
Eu19 -0.00043 0.00102 0.00095
Eu20 -0.00048 -0.00040 -0.00063
Eu21 -0.00098 -0.00006 0.00001
Eu22 0.00021 0.00049 -0.00078
Eu23 0.00153 -0.00165 0.00100
Eu24 0.00080 0.00044 0.00079
Eu25 0.00119 0.00115 -0.00035
Eu26 -0.00009 -0.00023 -0.00079
Eu27 -0.00038 0.00027 0.00043
Eu28 -0.00083 0.00068 0.00122
Eu29 0.00046 -0.00013 0.00010
Eu30 -0.00080 0.00068 -0.00066
Yb1 0.00156 -0.00061 -0.00021
Yb2 -0.00072 0.00025 -0.00048
Yb3 -0.00001 -0.00007 -0.00011
Yb4 0.00010 0.00102 0.00107
Yb5 0.00061 0.00015 -0.00043
Yb6 -0.00199 0.00126 0.00021
Yb7 0.00072 0.00020 0.00048
Yb8 0.00574 0.00344 -0.00527
Yb9 0.00063 -0.00049 -0.00072
Yb10 -0.00023 -0.00060 0.00053
Yb11 -0.00108 -0.00090 -0.00121
Yb12 0.00011 0.00049 -0.00059
Yb13 0.00053 -0.00014 0.00073
Yb14 0.00026 0.00077 0.00088
Yb15 0.00097 -0.00144 0.00137
Yb16 0.00107 -0.00027 0.00091
Sm1 -0.00045 0.00024 0.00345
Sm2 0.00008 0.00148 0.00044
Sm3 0.00456 0.00249 -0.00647
Sm4 0.00052 0.00017 0.00022
Sm5 -0.00057 0.00043 -0.00001
Sm6 -0.00072 -0.00079 0.00071
Sm7 0.00050 -0.00057 0.00045
Sm8 -0.01031 -0.03403 -0.00176

Sm8 moved by -0.00420 -0.01440 0.00007; energy -541683.739095
Eu1 -0.00017 -0.00046 0.00075
Eu2 -0.00069 0.00105 0.00010
Eu3 0.00079 -0.00056 -0.00046
Eu4 0.00069 0.00116 -0.00061
Eu5 -0.00120 -0.00065 -0.00223
Eu6 -0.00025 0.00042 0.00023
Eu7 0.00089 0.00102 -0.00073
Eu8 0.00003 -0.00072 -0.00045
Eu9 0.00065 0.00052 -0.00120
Eu10 0.00291 -0.00053 0.00117
Eu11 0.00002 0.00007 -0.00063
Eu12 0.00027 -0.00071 0.00012
Eu13 -0.00009 0.00055 -0.00084
Eu14 -0.00084 -0.01190 -0.00217
Eu15 0.00061 0.00076 -0.00028
Eu16 -0.00144 -0.01358 -0.00366
Eu17 -0.00136 -0.00048 0.00070
Eu18 -0.00003 -0.00027 -0.00054
Eu19 0.00053 -0.00022 -0.00166
Eu20 -0.00025 0.00082 0.00008
Eu21 -0.00200 -0.00012 0.00031
Eu22 -0.00098 -0.00044 -0.00080
Eu23 0.00011 -0.00024 0.00066
Eu24 0.00009 0.00000 0.00037
Eu25 -0.00020 -0.00109 -0.00016
Eu26 0.00009 -0.00011 -0.00064
Eu27 -0.00006 0.00033 0.00029
Eu28 -0.00076 0.00027 0.00172
Eu29 0.00034 -0.00083 -0.00028
Eu30 -0.00056 0.00098 0.00037
Yb1 0.00110 -0.00058 -0.00005
Yb2 -0.00054 0.00024 0.00022
Yb3 0.00008 -0.00021 -0.00011
Yb4 -0.00078 0.00018 0.00126
Yb5 0.00028 -0.00004 -0.00107
Yb6 0.00235 -0.00226 0.00094
Yb7 -0.00025 -0.00123 0.00108
Yb8 -0.00591 -0.00298 0.00463
Yb9 0.00058 -0.00037 -0.00025
Yb10 0.00072 -0.00079 0.00003
Yb11 -0.00060 -0.00108 -0.00088
Yb12 0.00038 0.00022 -0.00064
Yb13 0.00049 -0.00046 0.00035
Yb14 0.00018 0.00060 0.00084
Yb15 0.00030 0.00160 -0.00110
Yb16 0.00081 0.00025 -0.00129
Sm1 -0.00189 -0.00074 -0.00315
Sm2 -0.00071 -0.00159 -0.00021
Sm3 -0.00423 -0.00181 0.00509
Sm4 0.00169 0.00039 -0.00047
Sm5 -0.00024 0.00104 0.00106
Sm6 -0.00070 -0.00055 0.00083
Sm7 -0.00018 0.00036 0.00030
Sm8 0.00991 0.03473 0.00297

Sm8 moved by 0.00119 0.00358 0.01452; energy -541683.739108
Eu1 0.00035 -0.00054 0.00098
Eu2 -0.00095 0.00106 -0.00025
Eu3 0.00063 -0.00005 -0.00001
Eu4 0.00012 0.00150 -0.00104
Eu5 0.00327 -0.00105 0.01168
Eu6 0.00035 0.00018 0.00024
Eu7 0.00051 -0.00107 -0.00079
Eu8 0.00003 -0.00077 -0.00049
Eu9 -0.00004 0.00067 -0.00113
Eu10 0.00059 -0.00106 -0.00001
Eu11 0.00068 0.00065 -0.00086
Eu12 0.00059 -0.00052 -0.00005
Eu13 0.00012 0.00006 -0.00027
Eu14 0.00037 0.00301 -0.00047
Eu15 0.00035 0.00059 -0.00039
Eu16 0.00052 0.00865 0.00123
Eu17 -0.00102 -0.00012 0.00089
Eu18 -0.00066 -0.00025 -0.00073
Eu19 -0.00081 0.00149 0.00201
Eu20 -0.00058 -0.00020 -0.00065
Eu21 -0.00177 -0.00022 -0.00009
Eu22 -0.00059 -0.00021 -0.00056
Eu23 0.00122 -0.00123 0.00084
Eu24 0.00092 0.00063 0.00080
Eu25 0.00094 0.00079 0.00053
Eu26 -0.00060 0.00003 -0.00034
Eu27 -0.00060 0.00030 0.00036
Eu28 -0.00129 0.00063 0.00074
Eu29 -0.00015 -0.00027 -0.00002
Eu30 -0.00088 0.00067 -0.00044
Yb1 0.00164 -0.00024 -0.00034
Yb2 -0.00042 0.00011 0.00013
Yb3 0.00007 -0.00022 0.00000
Yb4 -0.00058 0.00068 0.00111
Yb5 0.00121 0.00033 -0.00029
Yb6 0.00071 -0.00109 0.00125
Yb7 0.00065 -0.00095 0.00057
Yb8 -0.00458 -0.00198 0.00412
Yb9 0.00086 -0.00071 -0.00006
Yb10 0.00017 -0.00046 0.00031
Yb11 -0.00050 -0.00114 -0.00093
Yb12 0.00000 0.00030 -0.00060
Yb13 0.00056 -0.00011 0.00071
Yb14 0.00018 0.00082 0.00080
Yb15 0.00030 0.00090 -0.00002
Yb16 0.00107 0.00149 -0.00038
Sm1 0.00361 0.00226 0.01596
Sm2 -0.00021 0.00031 0.00041
Sm3 -0.00337 -0.00304 0.00088
Sm4 0.00151 0.00053 0.00018
Sm5 -0.00022 0.00082 0.00037
Sm6 -0.00076 -0.00077 0.00047
Sm7 -0.00022 -0.00053 0.00106
Sm8 -0.00334 -0.01067 -0.03750

Sm8 moved by -0.00119 -0.00358 -0.01452; energy -541683.739046
Eu1 -0.00065 -0.00065 0.00058
Eu2 0.00009 0.00126 -0.00043
Eu3 0.00106 -0.00066 -0.00067
Eu4 0.00093 0.00100 -0.00012
Eu5 -0.00453 -0.00143 -0.01138
Eu6 -0.00046 0.00051 -0.00013
Eu7 0.00069 0.00012 -0.00112
Eu8 0.00023 -0.00033 -0.00064
Eu9 0.00066 0.00095 -0.00100
Eu10 -0.00117 0.00101 0.00107
Eu11 -0.00057 -0.00006 0.00082
Eu12 -0.00043 -0.00077 0.00042
Eu13 -0.00056 0.00054 -0.00046
Eu14 -0.00046 -0.00588 -0.00094
Eu15 0.00013 0.00080 -0.00055
Eu16 -0.00124 -0.00642 -0.00096
Eu17 -0.00108 0.00016 0.00097
Eu18 0.00014 -0.00016 -0.00074
Eu19 0.00097 -0.00075 -0.00275
Eu20 -0.00015 0.00061 0.00010
Eu21 -0.00123 0.00004 0.00040
Eu22 -0.00017 0.00026 -0.00101
Eu23 0.00040 -0.00065 0.00082
Eu24 -0.00004 -0.00019 0.00037
Eu25 0.00009 -0.00067 -0.00103
Eu26 0.00059 -0.00039 -0.00109
Eu27 0.00015 0.00030 0.00034
Eu28 -0.00030 0.00031 0.00220
Eu29 0.00093 -0.00068 -0.00015
Eu30 -0.00048 0.00098 0.00016
Yb1 0.00100 -0.00096 0.00010
Yb2 -0.00083 0.00038 -0.00038
Yb3 0.00001 -0.00005 -0.00023
Yb4 -0.00012 0.00051 0.00121
Yb5 -0.00032 -0.00023 -0.00122
Yb6 -0.00034 0.00009 -0.00009
Yb7 -0.00021 -0.00003 0.00107
Yb8 0.00444 0.00241 -0.00483
Yb9 0.00035 -0.00014 -0.00090
Yb10 0.00031 -0.00094 0.00024
Yb11 -0.00118 -0.00083 -0.00116
Yb12 0.00044 0.00039 -0.00066
Yb13 0.00046 -0.00050 0.00037
Yb14 0.00026 0.00056 0.00092
Yb15 0.00095 -0.00075 0.00029
Yb16 0.00082 -0.00156 0.00002
Sm1 -0.00582 -0.00270 -0.01529
Sm2 -0.00039 -0.00043 -0.00018
Sm3 0.00366 0.00374 -0.00217
Sm4 0.00070 0.00003 -0.00044
Sm5 -0.00059 0.00069 0.00068
Sm6 -0.00067 -0.00057 0.00109
Sm7 0.00053 0.00031 -0.00030
Sm8 0.00294 0.01140 0.03869
```

The force constants are Φ(iα, jβ) = −ΔF(jβ)/Δu(iα), with the forces at rest taken off. In the first cell the force on Eu1 changes by -0.02191 eV/Å along its shift, so its spring that way is 0.02191/0.015 = 1.461 eV/Å² from this one sense. The two senses are averaged, and symmetry supplies the other atoms.

An exact Φ is symmetric, and each row sums to zero over the atoms, since moving the whole crystal costs nothing. The raw one is asymmetric by 0.0002 eV/Å² in root mean square and 0.0011 at most, and its sums miss zero by up to 0.00042. Both faults were taken out. That repair, weighted by the masses and applied to a mode's eigenvector, measures the mode's noise, which is taken as no less than the root-mean-square asymmetry divided by the mode's mean mass, weighted by the squared displacements. For the lowest mode its size is 3.68e-06 eV/Å²/amu, which is worth 521.47 × √3.68e-06 = 1.0 cm⁻¹. A mode whose frequency is under its own noise can't be told from zero.

Each site's own block of Φ gives the springs that hold it when all other atoms stand still, and the frequencies at which it would rattle alone:

| Site | Atoms | Principal springs (eV/Å²) | Lone frequencies (cm⁻¹) |
| --- | --- | --- | --- |
| Eu1 | 1 | 1.45 1.51 1.82 | 51 52 57 |
| Eu2 | 1 | 2.05 2.20 2.31 | 61 63 64 |
| Eu3 | 1 | 2.07 2.17 2.26 | 61 62 64 |
| Eu4 | 1 | 2.16 2.28 2.46 | 62 64 66 |
| Eu5 | 1 | 1.97 2.06 2.18 | 59 61 62 |
| Eu6 | 1 | 1.79 1.95 2.02 | 57 59 60 |
| Eu7 | 1 | 2.05 2.16 2.24 | 61 62 63 |
| Eu8 | 1 | 2.06 2.13 2.18 | 61 62 62 |
| Eu9 | 1 | 1.79 1.91 2.08 | 57 59 61 |
| Eu10 | 1 | 2.01 2.12 2.32 | 60 62 64 |
| Eu11 | 1 | 1.90 1.96 2.14 | 58 59 62 |
| Eu12 | 1 | 1.90 1.97 2.11 | 58 59 61 |
| Eu13 | 1 | 1.70 1.89 2.24 | 55 58 63 |
| Eu14 | 1 | 2.05 2.20 2.38 | 61 63 65 |
| Eu15 | 1 | 2.19 2.37 2.47 | 63 65 66 |
| Eu16 | 1 | 2.33 2.40 2.62 | 65 66 68 |
| Eu17 | 1 | 1.91 2.06 2.11 | 58 61 61 |
| Eu18 | 1 | 1.84 1.94 2.07 | 57 59 61 |
| Eu19 | 1 | 1.82 1.84 2.04 | 57 57 60 |
| Eu20 | 1 | 1.69 1.79 1.84 | 55 57 57 |
| Eu21 | 1 | 2.23 2.38 2.51 | 63 65 67 |
| Eu22 | 1 | 2.24 2.41 2.62 | 63 66 68 |
| Eu23 | 1 | 2.18 2.21 2.46 | 63 63 66 |
| Eu24 | 1 | 1.73 1.79 1.92 | 56 57 59 |
| Eu25 | 1 | 1.79 1.98 2.18 | 57 60 62 |
| Eu26 | 1 | 1.94 2.06 2.21 | 59 61 63 |
| Eu27 | 1 | 2.20 2.35 2.52 | 63 65 67 |
| Eu28 | 1 | 1.84 1.92 2.16 | 57 59 62 |
| Eu29 | 1 | 1.85 2.05 2.20 | 58 61 63 |
| Eu30 | 1 | 2.30 2.39 2.48 | 64 65 67 |
| Yb1 | 1 | 2.27 2.36 2.46 | 60 61 62 |
| Yb2 | 1 | 2.23 2.37 2.58 | 59 61 64 |
| Yb3 | 1 | 2.40 2.48 2.60 | 61 62 64 |
| Yb4 | 1 | 1.97 2.04 2.30 | 56 57 60 |
| Yb5 | 1 | 2.16 2.33 2.50 | 58 61 63 |
| Yb6 | 1 | 2.20 2.38 2.49 | 59 61 63 |
| Yb7 | 1 | 2.38 2.48 2.62 | 61 62 64 |
| Yb8 | 1 | 2.14 2.38 2.63 | 58 61 64 |
| Yb9 | 1 | 2.22 2.36 2.59 | 59 61 64 |
| Yb10 | 1 | 2.40 2.56 2.69 | 61 63 65 |
| Yb11 | 1 | 2.30 2.37 2.69 | 60 61 65 |
| Yb12 | 1 | 2.24 2.42 2.66 | 59 62 65 |
| Yb13 | 1 | 2.15 2.29 2.39 | 58 60 61 |
| Yb14 | 1 | 2.31 2.54 2.66 | 60 63 65 |
| Yb15 | 1 | 2.16 2.43 2.62 | 58 62 64 |
| Yb16 | 1 | 2.48 2.51 2.67 | 62 63 65 |
| Sm1 | 1 | 2.27 2.52 2.67 | 64 68 69 |
| Sm2 | 1 | 2.05 2.29 2.54 | 61 64 68 |
| Sm3 | 1 | 2.12 2.24 2.44 | 62 64 66 |
| Sm4 | 1 | 2.23 2.32 2.59 | 63 65 68 |
| Sm5 | 1 | 2.06 2.37 2.40 | 61 65 66 |
| Sm6 | 1 | 2.38 2.47 2.66 | 66 67 69 |
| Sm7 | 1 | 2.30 2.43 2.54 | 64 66 68 |
| Sm8 | 1 | 2.29 2.46 2.68 | 64 67 70 |

#### The modes

Dividing Φ by the square roots of the two masses gives the dynamical matrix, whose eigenvalues are the squared frequencies. Three are the crystal's rigid translations, which leaves 159 optical modes. The matrix was first split by the point group's representations, so that each mode has a label however close two frequencies lie. By symmetry the optical modes are 159A, allowed in both Raman and infrared spectra.

For the highest mode the eigenvalue is 0.0306 eV/Å²/amu, and 521.47 × √0.0306 = 91.2 cm⁻¹. The number of atoms that take part is the inverse of the sum of the squares of their shares of the kinetic energy.

| Mode | cm⁻¹ | THz | Symmetry | Allowed in | Atoms taking part | Kinetic energy and motion |
| --- | --- | --- | --- | --- | --- | --- |
| 1 | 20.9 | 0.63 | A | Raman and infrared | 35.9 | Eu 45%, Yb 39%, Sm 17% |
| 2 | 21.3 | 0.64 | A | Raman and infrared | 38.1 | Eu 54%, Yb 35% |
| 3 | 21.9 | 0.66 | A | Raman and infrared | 33.5 | Eu 55%, Yb 28%, Sm 17% |
| 4 | 23.2 | 0.69 | A | Raman and infrared | 33.9 | Eu 53%, Yb 35% |
| 5 | 24.2 | 0.73 | A | Raman and infrared | 34.3 | Eu 49%, Yb 36% |
| 6 | 25.9 | 0.78 | A | Raman and infrared | 41.0 | Eu 57%, Yb 34% |
| 7 | 26.1 | 0.78 | A | Raman and infrared | 36.0 | Eu 61%, Yb 25% |
| 8 | 26.9 | 0.81 | A | Raman and infrared | 35.1 | Eu 56%, Yb 28%, Sm 17% |
| 9 | 27.5 | 0.83 | A | Raman and infrared | 32.3 | Eu 59%, Yb 26%, Sm 15% |
| 10 | 27.8 | 0.83 | A | Raman and infrared | 36.0 | Eu 44%, Yb 43% |
| 11 | 28.5 | 0.86 | A | Raman and infrared | 36.0 | Eu 58%, Yb 31% |
| 12 | 29.7 | 0.89 | A | Raman and infrared | 28.9 | Eu 44%, Yb 42% |
| 13 | 30.3 | 0.91 | A | Raman and infrared | 28.9 | Eu 64%, Yb 26% |
| 14 | 30.8 | 0.92 | A | Raman and infrared | 32.9 | Eu 62%, Yb 22%, Sm 16% |
| 15 | 32.3 | 0.97 | A | Raman and infrared | 35.4 | Eu 60%, Yb 29% |
| 16 | 34.1 | 1.02 | A | Raman and infrared | 37.5 | Eu 58%, Yb 27%, Sm 15% |
| 17 | 34.5 | 1.03 | A | Raman and infrared | 31.8 | Eu 48%, Yb 31%, Sm 20% |
| 18 | 34.8 | 1.04 | A | Raman and infrared | 32.2 | Eu 56%, Yb 30% |
| 19 | 35.3 | 1.06 | A | Raman and infrared | 32.5 | Yb 45%, Eu 40%, Sm 15% |
| 20 | 35.9 | 1.08 | A | Raman and infrared | 34.8 | Eu 53%, Yb 29%, Sm 18% |
| 21 | 36.3 | 1.09 | A | Raman and infrared | 30.3 | Eu 55%, Yb 34% |
| 22 | 36.8 | 1.10 | A | Raman and infrared | 29.8 | Eu 46%, Yb 37%, Sm 17% |
| 23 | 37.1 | 1.11 | A | Raman and infrared | 38.8 | Eu 59%, Yb 29% |
| 24 | 37.6 | 1.13 | A | Raman and infrared | 32.0 | Eu 43%, Yb 36%, Sm 22% |
| 25 | 37.8 | 1.13 | A | Raman and infrared | 42.3 | Eu 57%, Yb 27%, Sm 16% |
| 26 | 38.1 | 1.14 | A | Raman and infrared | 39.5 | Eu 63%, Yb 21%, Sm 16% |
| 27 | 38.4 | 1.15 | A | Raman and infrared | 34.8 | Eu 59%, Yb 26% |
| 28 | 38.7 | 1.16 | A | Raman and infrared | 36.5 | Eu 54%, Yb 33% |
| 29 | 39.1 | 1.17 | A | Raman and infrared | 31.7 | Eu 59%, Yb 29% |
| 30 | 39.3 | 1.18 | A | Raman and infrared | 34.5 | Eu 53%, Yb 34% |
| 31 | 39.7 | 1.19 | A | Raman and infrared | 33.0 | Eu 51%, Yb 40% |
| 32 | 40.2 | 1.20 | A | Raman and infrared | 35.3 | Eu 60%, Yb 30% |
| 33 | 40.5 | 1.22 | A | Raman and infrared | 32.8 | Eu 55%, Yb 29%, Sm 16% |
| 34 | 40.8 | 1.22 | A | Raman and infrared | 32.7 | Eu 66%, Yb 23% |
| 35 | 41.0 | 1.23 | A | Raman and infrared | 32.4 | Eu 57%, Yb 25%, Sm 18% |
| 36 | 41.2 | 1.23 | A | Raman and infrared | 32.8 | Eu 64%, Yb 28% |
| 37 | 41.6 | 1.25 | A | Raman and infrared | 28.2 | Eu 61%, Yb 21%, Sm 17% |
| 38 | 42.0 | 1.26 | A | Raman and infrared | 27.9 | Eu 58%, Yb 31% |
| 39 | 42.4 | 1.27 | A | Raman and infrared | 34.0 | Eu 47%, Yb 33%, Sm 20% |
| 40 | 43.0 | 1.29 | A | Raman and infrared | 32.1 | Eu 65%, Yb 26% |
| 41 | 43.4 | 1.30 | A | Raman and infrared | 32.5 | Eu 59%, Yb 21%, Sm 20% |
| 42 | 43.8 | 1.31 | A | Raman and infrared | 32.8 | Eu 58%, Yb 30% |
| 43 | 44.1 | 1.32 | A | Raman and infrared | 33.6 | Eu 55%, Yb 37% |
| 44 | 44.8 | 1.34 | A | Raman and infrared | 34.6 | Eu 62%, Yb 27% |
| 45 | 44.9 | 1.35 | A | Raman and infrared | 32.2 | Eu 59%, Yb 33% |
| 46 | 45.1 | 1.35 | A | Raman and infrared | 36.5 | Eu 60%, Yb 28% |
| 47 | 45.7 | 1.37 | A | Raman and infrared | 34.5 | Eu 52%, Yb 36% |
| 48 | 46.1 | 1.38 | A | Raman and infrared | 35.0 | Eu 60%, Yb 23%, Sm 16% |
| 49 | 46.8 | 1.40 | A | Raman and infrared | 34.8 | Eu 54%, Yb 34% |
| 50 | 47.2 | 1.42 | A | Raman and infrared | 32.3 | Eu 51%, Yb 34%, Sm 15% |
| 51 | 47.4 | 1.42 | A | Raman and infrared | 30.1 | Eu 59%, Yb 29% |
| 52 | 48.1 | 1.44 | A | Raman and infrared | 29.1 | Eu 65%, Yb 24% |
| 53 | 48.3 | 1.45 | A | Raman and infrared | 33.9 | Eu 59%, Yb 28% |
| 54 | 48.6 | 1.46 | A | Raman and infrared | 35.6 | Eu 69%, Yb 23% |
| 55 | 48.9 | 1.47 | A | Raman and infrared | 28.0 | Eu 59%, Yb 28% |
| 56 | 50.4 | 1.51 | A | Raman and infrared | 30.9 | Eu 60%, Yb 29% |
| 57 | 51.1 | 1.53 | A | Raman and infrared | 38.7 | Eu 54%, Yb 34% |
| 58 | 52.6 | 1.58 | A | Raman and infrared | 29.7 | Eu 64%, Yb 30% |
| 59 | 53.1 | 1.59 | A | Raman and infrared | 33.1 | Eu 62%, Yb 31% |
| 60 | 53.3 | 1.60 | A | Raman and infrared | 32.1 | Eu 60%, Yb 26% |
| 61 | 53.8 | 1.61 | A | Raman and infrared | 33.0 | Eu 61%, Yb 31% |
| 62 | 54.2 | 1.63 | A | Raman and infrared | 31.0 | Eu 63%, Yb 25% |
| 63 | 54.4 | 1.63 | A | Raman and infrared | 30.7 | Eu 63%, Yb 24% |
| 64 | 54.8 | 1.64 | A | Raman and infrared | 32.8 | Eu 59%, Yb 30% |
| 65 | 54.9 | 1.65 | A | Raman and infrared | 35.9 | Eu 61%, Yb 29% |
| 66 | 55.2 | 1.66 | A | Raman and infrared | 34.8 | Eu 50%, Yb 40% |
| 67 | 55.6 | 1.67 | A | Raman and infrared | 29.9 | Eu 59%, Sm 20%, Yb 20% |
| 68 | 56.2 | 1.68 | A | Raman and infrared | 36.9 | Eu 62%, Yb 22%, Sm 17% |
| 69 | 56.6 | 1.70 | A | Raman and infrared | 34.7 | Eu 62%, Yb 24% |
| 70 | 57.0 | 1.71 | A | Raman and infrared | 32.7 | Eu 57%, Yb 30% |
| 71 | 57.3 | 1.72 | A | Raman and infrared | 31.8 | Eu 67%, Yb 23% |
| 72 | 57.8 | 1.73 | A | Raman and infrared | 43.9 | Eu 56%, Yb 30% |
| 73 | 58.4 | 1.75 | A | Raman and infrared | 33.5 | Eu 59%, Yb 32% |
| 74 | 58.9 | 1.77 | A | Raman and infrared | 27.9 | Eu 64%, Yb 22% |
| 75 | 59.2 | 1.78 | A | Raman and infrared | 38.8 | Eu 57%, Yb 31% |
| 76 | 59.6 | 1.79 | A | Raman and infrared | 33.4 | Eu 55%, Yb 31% |
| 77 | 59.9 | 1.79 | A | Raman and infrared | 28.7 | Eu 64%, Yb 27% |
| 78 | 60.3 | 1.81 | A | Raman and infrared | 34.0 | Eu 58%, Yb 34% |
| 79 | 60.6 | 1.82 | A | Raman and infrared | 26.6 | Eu 52%, Yb 32%, Sm 17% |
| 80 | 60.9 | 1.83 | A | Raman and infrared | 25.8 | Eu 60%, Yb 29% |
| 81 | 61.5 | 1.84 | A | Raman and infrared | 33.1 | Eu 60%, Yb 34% |
| 82 | 61.9 | 1.86 | A | Raman and infrared | 32.4 | Eu 63%, Yb 27% |
| 83 | 62.6 | 1.88 | A | Raman and infrared | 35.9 | Eu 62%, Yb 23% |
| 84 | 62.8 | 1.88 | A | Raman and infrared | 30.2 | Eu 59%, Yb 30% |
| 85 | 63.0 | 1.89 | A | Raman and infrared | 33.3 | Eu 56%, Yb 29% |
| 86 | 63.7 | 1.91 | A | Raman and infrared | 36.0 | Eu 53%, Yb 36% |
| 87 | 64.2 | 1.93 | A | Raman and infrared | 32.5 | Eu 62%, Yb 28% |
| 88 | 64.4 | 1.93 | A | Raman and infrared | 40.0 | Eu 62%, Yb 27% |
| 89 | 64.6 | 1.94 | A | Raman and infrared | 32.8 | Eu 56%, Yb 31% |
| 90 | 64.9 | 1.94 | A | Raman and infrared | 35.4 | Eu 50%, Yb 29%, Sm 21% |
| 91 | 65.6 | 1.97 | A | Raman and infrared | 32.9 | Eu 57%, Yb 29% |
| 92 | 65.8 | 1.97 | A | Raman and infrared | 35.3 | Eu 61%, Yb 24% |
| 93 | 66.2 | 1.99 | A | Raman and infrared | 35.6 | Eu 57%, Yb 30% |
| 94 | 66.5 | 1.99 | A | Raman and infrared | 36.3 | Eu 62%, Yb 22%, Sm 15% |
| 95 | 66.5 | 1.99 | A | Raman and infrared | 32.5 | Eu 64%, Yb 24% |
| 96 | 67.2 | 2.01 | A | Raman and infrared | 33.7 | Eu 73%, Yb 21% |
| 97 | 67.2 | 2.02 | A | Raman and infrared | 33.0 | Eu 57%, Yb 30% |
| 98 | 67.6 | 2.03 | A | Raman and infrared | 37.0 | Eu 63%, Yb 22% |
| 99 | 68.0 | 2.04 | A | Raman and infrared | 37.6 | Eu 57%, Yb 31% |
| 100 | 68.3 | 2.05 | A | Raman and infrared | 34.2 | Eu 60%, Yb 31% |
| 101 | 68.8 | 2.06 | A | Raman and infrared | 31.5 | Eu 57%, Yb 30% |
| 102 | 69.2 | 2.07 | A | Raman and infrared | 34.8 | Eu 52%, Yb 34% |
| 103 | 69.7 | 2.09 | A | Raman and infrared | 34.4 | Eu 52%, Yb 32%, Sm 16% |
| 104 | 70.0 | 2.10 | A | Raman and infrared | 28.6 | Eu 66%, Yb 25% |
| 105 | 70.0 | 2.10 | A | Raman and infrared | 37.1 | Eu 48%, Yb 40% |
| 106 | 70.2 | 2.11 | A | Raman and infrared | 33.3 | Eu 57%, Yb 31% |
| 107 | 70.7 | 2.12 | A | Raman and infrared | 32.3 | Eu 62%, Yb 23% |
| 108 | 70.9 | 2.13 | A | Raman and infrared | 33.1 | Eu 62%, Yb 29% |
| 109 | 71.3 | 2.14 | A | Raman and infrared | 32.9 | Eu 60%, Yb 29% |
| 110 | 71.5 | 2.14 | A | Raman and infrared | 38.4 | Eu 54%, Yb 30%, Sm 16% |
| 111 | 71.9 | 2.16 | A | Raman and infrared | 33.0 | Eu 48%, Yb 36%, Sm 16% |
| 112 | 72.1 | 2.16 | A | Raman and infrared | 34.6 | Eu 57%, Yb 28% |
| 113 | 72.7 | 2.18 | A | Raman and infrared | 32.3 | Eu 61%, Yb 28% |
| 114 | 73.2 | 2.19 | A | Raman and infrared | 36.6 | Eu 59%, Yb 28% |
| 115 | 73.5 | 2.20 | A | Raman and infrared | 32.8 | Eu 66%, Yb 19%, Sm 15% |
| 116 | 74.1 | 2.22 | A | Raman and infrared | 33.0 | Eu 52%, Yb 33% |
| 117 | 74.9 | 2.24 | A | Raman and infrared | 31.0 | Eu 61%, Yb 32% |
| 118 | 74.9 | 2.25 | A | Raman and infrared | 30.4 | Eu 56%, Yb 31% |
| 119 | 76.6 | 2.30 | A | Raman and infrared | 32.3 | Eu 54%, Yb 37% |
| 120 | 76.7 | 2.30 | A | Raman and infrared | 28.5 | Eu 60%, Yb 33% |
| 121 | 77.6 | 2.32 | A | Raman and infrared | 29.8 | Eu 67%, Yb 28% |
| 122 | 78.3 | 2.35 | A | Raman and infrared | 31.2 | Eu 49%, Yb 38% |
| 123 | 78.4 | 2.35 | A | Raman and infrared | 34.4 | Eu 62%, Yb 29% |
| 124 | 79.1 | 2.37 | A | Raman and infrared | 33.3 | Eu 46%, Yb 38%, Sm 17% |
| 125 | 79.2 | 2.38 | A | Raman and infrared | 34.9 | Eu 53%, Yb 36% |
| 126 | 79.7 | 2.39 | A | Raman and infrared | 37.3 | Eu 59%, Yb 29% |
| 127 | 80.0 | 2.40 | A | Raman and infrared | 28.2 | Eu 55%, Yb 37% |
| 128 | 80.5 | 2.41 | A | Raman and infrared | 30.6 | Eu 57%, Yb 30% |
| 129 | 80.6 | 2.42 | A | Raman and infrared | 27.0 | Eu 64%, Yb 29% |
| 130 | 80.9 | 2.43 | A | Raman and infrared | 35.5 | Eu 52%, Yb 37% |
| 131 | 81.2 | 2.43 | A | Raman and infrared | 34.4 | Eu 51%, Yb 38% |
| 132 | 81.2 | 2.43 | A | Raman and infrared | 32.0 | Eu 43%, Yb 34%, Sm 23% |
| 133 | 81.6 | 2.45 | A | Raman and infrared | 26.4 | Eu 49%, Yb 40% |
| 134 | 82.0 | 2.46 | A | Raman and infrared | 32.5 | Eu 51%, Yb 29%, Sm 20% |
| 135 | 82.1 | 2.46 | A | Raman and infrared | 33.3 | Eu 59%, Yb 31% |
| 136 | 82.4 | 2.47 | A | Raman and infrared | 25.5 | Yb 44%, Eu 43% |
| 137 | 82.9 | 2.48 | A | Raman and infrared | 32.0 | Eu 57%, Yb 30% |
| 138 | 82.9 | 2.49 | A | Raman and infrared | 25.1 | Eu 46%, Yb 40% |
| 139 | 83.2 | 2.49 | A | Raman and infrared | 31.1 | Yb 38%, Eu 36%, Sm 26% |
| 140 | 83.3 | 2.50 | A | Raman and infrared | 29.2 | Eu 42%, Yb 37%, Sm 21% |
| 141 | 83.7 | 2.51 | A | Raman and infrared | 29.6 | Eu 48%, Yb 31%, Sm 21% |
| 142 | 83.8 | 2.51 | A | Raman and infrared | 22.5 | Eu 43%, Yb 34%, Sm 23% |
| 143 | 84.0 | 2.52 | A | Raman and infrared | 24.8 | Eu 49%, Yb 29%, Sm 22% |
| 144 | 84.4 | 2.53 | A | Raman and infrared | 33.4 | Eu 50%, Yb 32%, Sm 18% |
| 145 | 84.8 | 2.54 | A | Raman and infrared | 30.1 | Eu 46%, Yb 33%, Sm 20% |
| 146 | 85.0 | 2.55 | A | Raman and infrared | 21.8 | Eu 52%, Yb 27%, Sm 20% |
| 147 | 85.5 | 2.56 | A | Raman and infrared | 30.0 | Eu 47%, Sm 30%, Yb 22% |
| 148 | 86.0 | 2.58 | A | Raman and infrared | 25.7 | Eu 57%, Yb 27%, Sm 16% |
| 149 | 86.2 | 2.59 | A | Raman and infrared | 23.5 | Eu 45%, Sm 31%, Yb 24% |
| 150 | 86.4 | 2.59 | A | Raman and infrared | 34.6 | Eu 48%, Yb 30%, Sm 22% |
| 151 | 87.0 | 2.61 | A | Raman and infrared | 17.3 | Eu 39%, Sm 34%, Yb 27% |
| 152 | 87.2 | 2.61 | A | Raman and infrared | 19.9 | Eu 39%, Sm 38%, Yb 24% |
| 153 | 88.1 | 2.64 | A | Raman and infrared | 22.4 | Eu 56%, Sm 25%, Yb 19% |
| 154 | 88.5 | 2.65 | A | Raman and infrared | 18.3 | Eu 49%, Sm 36% |
| 155 | 88.7 | 2.66 | A | Raman and infrared | 15.8 | Eu 46%, Sm 29%, Yb 24% |
| 156 | 89.1 | 2.67 | A | Raman and infrared | 21.8 | Eu 50%, Sm 28%, Yb 21% |
| 157 | 89.3 | 2.68 | A | Raman and infrared | 17.9 | Sm 49%, Eu 31%, Yb 19% |
| 158 | 90.0 | 2.70 | A | Raman and infrared | 20.7 | Eu 47%, Sm 40% |
| 159 | 91.2 | 2.74 | A | Raman and infrared | 6.6 | Sm 53%, Eu 40% |

The eigenvectors of the lowest and highest modes follow, weighted by mass and of unit length, with one partner of any degenerate set:

| Atom | 21 cm⁻¹ (A) | 21 cm⁻¹ (A) | 22 cm⁻¹ (A) | 90 cm⁻¹ (A) | 91 cm⁻¹ (A) |
| --- | --- | --- | --- | --- | --- |
| Eu1 | 0.115 -0.099 -0.033 | -0.056 0.141 0.005 | 0.000 0.204 -0.030 | 0.033 0.068 -0.023 | -0.011 -0.007 -0.006 |
| Eu2 | 0.061 -0.231 -0.018 | -0.041 -0.092 -0.001 | -0.142 -0.046 -0.002 | -0.010 -0.041 0.030 | -0.005 -0.032 0.023 |
| Eu3 | 0.045 -0.022 -0.007 | 0.094 -0.045 0.069 | 0.003 0.182 0.038 | -0.092 -0.069 0.080 | 0.011 0.039 0.045 |
| Eu4 | 0.068 -0.063 -0.031 | -0.008 0.126 0.026 | 0.087 0.111 -0.034 | -0.090 -0.077 0.030 | 0.061 -0.004 -0.005 |
| Eu5 | 0.047 -0.059 -0.001 | 0.001 0.197 0.053 | 0.027 -0.031 0.074 | 0.032 0.101 -0.096 | -0.080 -0.022 -0.162 |
| Eu6 | 0.017 -0.194 -0.041 | -0.022 -0.127 0.014 | -0.034 -0.036 0.071 | -0.008 0.016 -0.005 | 0.001 0.035 -0.022 |
| Eu7 | -0.113 0.100 0.038 | 0.019 -0.082 0.023 | -0.046 -0.123 0.008 | 0.050 0.017 -0.001 | 0.046 0.175 0.024 |
| Eu8 | 0.076 0.033 0.013 | 0.073 -0.063 -0.015 | 0.030 0.190 -0.050 | -0.016 -0.107 -0.009 | -0.008 0.027 -0.014 |
| Eu9 | 0.003 -0.013 -0.077 | -0.071 0.147 -0.002 | 0.114 0.048 0.020 | -0.109 -0.099 0.058 | 0.038 0.020 -0.015 |
| Eu10 | -0.081 0.182 -0.079 | -0.005 -0.008 -0.042 | 0.138 0.019 -0.011 | -0.058 -0.089 0.025 | 0.018 0.058 0.036 |
| Eu11 | 0.062 0.016 -0.017 | 0.055 -0.050 -0.015 | 0.048 0.224 -0.055 | -0.002 0.053 -0.044 | -0.044 -0.051 0.046 |
| Eu12 | -0.058 0.133 -0.037 | 0.036 0.043 -0.010 | 0.006 -0.062 -0.019 | -0.009 -0.044 0.017 | 0.040 0.002 0.010 |
| Eu13 | -0.034 -0.013 -0.009 | 0.017 -0.188 0.046 | -0.065 -0.025 0.054 | -0.009 0.014 -0.012 | -0.002 0.022 -0.014 |
| Eu14 | -0.083 0.032 0.017 | -0.090 0.010 -0.024 | -0.013 -0.175 0.008 | -0.075 0.012 -0.004 | -0.087 -0.194 -0.024 |
| Eu15 | -0.056 0.074 0.009 | 0.079 -0.079 -0.081 | -0.080 -0.007 0.002 | -0.014 -0.060 0.080 | 0.006 0.027 -0.024 |
| Eu16 | -0.062 0.085 0.061 | -0.073 -0.006 0.056 | -0.010 -0.157 -0.028 | 0.097 -0.112 0.055 | -0.013 -0.418 0.028 |
| Eu17 | -0.025 0.023 0.000 | -0.036 0.205 0.023 | 0.044 -0.087 0.012 | 0.120 0.090 -0.043 | -0.028 0.036 -0.059 |
| Eu18 | 0.100 -0.064 -0.031 | 0.039 0.072 0.006 | 0.124 0.204 -0.041 | -0.009 -0.077 0.022 | 0.026 0.029 0.002 |
| Eu19 | -0.010 -0.136 -0.034 | -0.092 0.009 0.004 | -0.005 -0.148 0.067 | 0.031 -0.004 -0.018 | 0.047 0.006 -0.084 |
| Eu20 | 0.089 -0.129 0.008 | -0.077 0.158 -0.046 | -0.030 -0.020 0.000 | -0.024 -0.109 0.043 | 0.006 0.030 0.015 |
| Eu21 | 0.005 0.074 -0.031 | -0.058 0.103 -0.008 | 0.129 0.017 -0.053 | 0.033 -0.237 -0.059 | 0.038 0.128 0.007 |
| Eu22 | 0.067 -0.102 0.021 | 0.015 0.079 -0.025 | 0.025 -0.020 -0.005 | -0.003 0.192 0.053 | -0.004 -0.041 0.003 |
| Eu23 | -0.057 0.116 0.045 | -0.008 0.134 -0.004 | 0.024 -0.078 -0.015 | -0.147 -0.058 0.013 | -0.080 0.046 -0.007 |
| Eu24 | 0.046 0.005 -0.039 | -0.058 0.137 0.003 | 0.085 0.064 -0.066 | 0.014 0.139 -0.035 | -0.019 -0.057 -0.008 |
| Eu25 | -0.024 0.069 0.000 | -0.006 0.207 -0.019 | 0.006 -0.106 0.035 | -0.021 -0.108 0.015 | 0.006 0.014 0.019 |
| Eu26 | -0.035 -0.064 -0.017 | 0.029 -0.175 0.023 | -0.100 -0.005 0.030 | 0.010 -0.005 -0.007 | -0.020 -0.034 0.014 |
| Eu27 | -0.099 0.098 0.002 | 0.090 -0.053 -0.018 | -0.025 -0.035 -0.012 | 0.136 0.036 -0.006 | -0.041 0.012 -0.027 |
| Eu28 | 0.037 -0.085 -0.025 | 0.085 -0.045 0.001 | -0.013 0.058 0.058 | 0.067 0.067 0.015 | 0.040 -0.005 0.143 |
| Eu29 | -0.048 0.057 -0.058 | 0.091 -0.110 -0.036 | 0.016 -0.001 0.047 | 0.026 0.038 -0.019 | 0.040 -0.059 -0.004 |
| Eu30 | 0.000 0.093 0.049 | 0.091 -0.081 0.010 | -0.034 0.138 -0.024 | 0.174 0.159 -0.097 | -0.011 -0.026 0.031 |
| Yb1 | 0.130 -0.105 0.051 | 0.046 0.034 -0.004 | -0.097 0.048 -0.019 | -0.087 -0.116 0.017 | -0.011 0.008 -0.002 |
| Yb2 | 0.134 -0.063 0.030 | 0.040 0.028 0.013 | 0.016 0.211 -0.045 | 0.086 0.065 0.017 | -0.020 -0.033 -0.002 |
| Yb3 | 0.003 -0.139 -0.012 | 0.036 -0.175 0.011 | -0.125 -0.009 0.033 | 0.056 0.002 -0.017 | 0.012 0.027 -0.008 |
| Yb4 | -0.125 0.159 -0.038 | 0.092 0.113 -0.015 | 0.015 -0.109 0.078 | 0.041 0.061 -0.012 | -0.006 -0.036 0.007 |
| Yb5 | -0.035 0.012 -0.008 | 0.097 -0.106 -0.044 | -0.091 0.037 -0.039 | -0.077 -0.043 0.041 | 0.005 0.026 -0.014 |
| Yb6 | -0.033 0.110 -0.020 | 0.006 0.164 0.042 | 0.077 -0.106 0.015 | -0.007 0.099 -0.012 | -0.016 -0.030 -0.002 |
| Yb7 | -0.107 0.100 0.025 | 0.053 -0.150 0.082 | -0.015 -0.080 0.059 | -0.028 0.020 -0.017 | 0.109 0.035 -0.025 |
| Yb8 | -0.099 0.106 0.024 | -0.033 -0.128 0.034 | -0.081 -0.120 0.061 | 0.016 -0.016 0.022 | -0.021 -0.059 -0.040 |
| Yb9 | 0.055 -0.103 0.013 | 0.021 -0.043 -0.088 | -0.056 0.054 -0.023 | 0.005 -0.060 0.026 | -0.019 0.036 -0.050 |
| Yb10 | 0.063 -0.199 0.006 | -0.164 -0.010 -0.042 | -0.034 -0.102 0.004 | -0.033 0.012 -0.020 | -0.035 -0.047 0.059 |
| Yb11 | 0.141 -0.073 -0.002 | -0.068 0.158 -0.013 | 0.099 0.114 -0.083 | 0.083 0.076 0.026 | -0.028 -0.013 0.019 |
| Yb12 | -0.013 0.173 0.009 | -0.030 -0.023 -0.028 | 0.094 0.052 -0.079 | -0.035 0.087 -0.038 | -0.145 -0.009 0.056 |
| Yb13 | -0.061 0.036 0.073 | 0.048 -0.165 0.020 | -0.116 -0.010 0.019 | -0.045 -0.007 0.002 | -0.020 -0.028 0.018 |
| Yb14 | 0.048 -0.181 0.020 | -0.056 -0.144 -0.008 | -0.088 -0.005 -0.012 | -0.056 -0.002 -0.040 | 0.014 -0.029 0.014 |
| Yb15 | -0.033 0.188 -0.038 | 0.050 -0.078 -0.065 | 0.025 0.157 -0.081 | 0.026 0.105 -0.025 | 0.020 0.020 0.045 |
| Yb16 | 0.104 -0.044 0.050 | -0.017 0.232 0.024 | 0.013 -0.015 -0.053 | -0.104 -0.092 -0.051 | 0.049 0.013 0.011 |
| Sm1 | -0.036 0.165 -0.031 | 0.082 -0.099 0.048 | 0.125 0.106 0.020 | -0.056 -0.143 -0.097 | -0.085 0.023 -0.408 |
| Sm2 | -0.064 0.160 0.011 | 0.056 -0.059 -0.016 | 0.025 0.065 -0.015 | -0.217 -0.111 0.250 | 0.068 0.002 -0.062 |
| Sm3 | 0.021 -0.114 0.095 | -0.122 0.003 0.012 | -0.059 -0.146 -0.005 | 0.062 -0.025 0.062 | -0.035 -0.009 0.027 |
| Sm4 | 0.000 -0.201 0.004 | -0.086 -0.077 0.024 | -0.024 -0.091 0.006 | 0.121 -0.023 0.105 | -0.028 0.047 -0.040 |
| Sm5 | -0.049 0.124 -0.008 | -0.069 0.050 -0.065 | 0.069 0.000 -0.047 | 0.232 0.204 -0.100 | -0.031 -0.123 0.027 |
| Sm6 | 0.044 -0.080 0.017 | 0.079 -0.071 -0.032 | -0.081 0.018 0.007 | -0.014 0.089 -0.158 | 0.004 -0.031 0.027 |
| Sm7 | -0.046 -0.009 0.017 | -0.137 0.006 0.015 | 0.012 -0.162 0.007 | -0.151 0.024 -0.153 | 0.131 0.124 -0.029 |
| Sm8 | -0.111 0.065 0.021 | -0.044 -0.006 0.089 | 0.013 -0.215 0.126 | 0.066 0.075 0.124 | 0.126 0.340 0.396 |

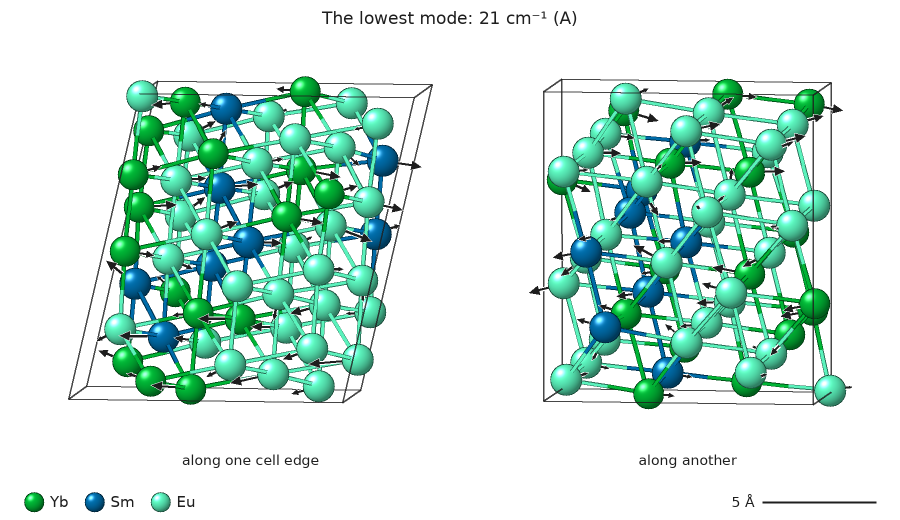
The lowest mode of ordering F3-596 (P1), at 21 cm⁻¹ (A). Its kinetic energy and motion: Eu 45%, Yb 39%, Sm 17%. The arrows give the atoms' displacements, much enlarged and seen along two edges of the cell. Those under 15% of the largest are left out.

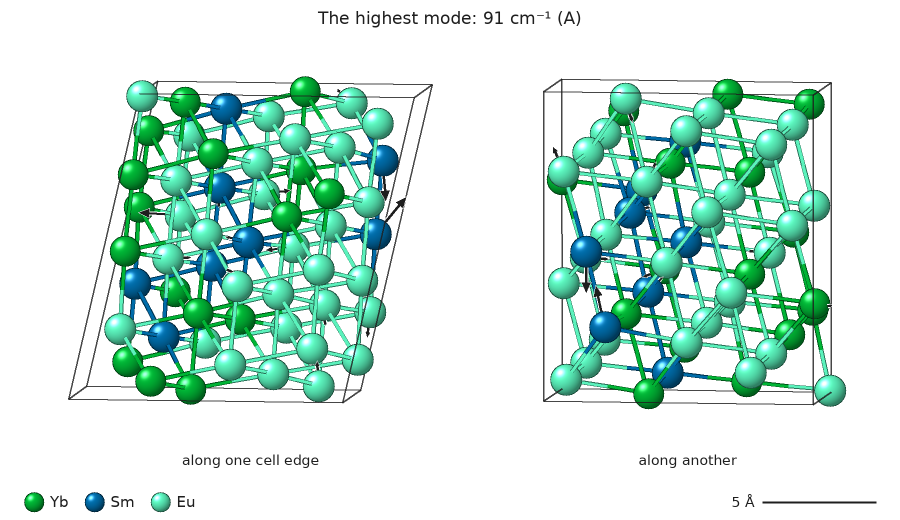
The highest mode of ordering F3-596 (P1), at 91 cm⁻¹ (A). Its kinetic energy and motion: Sm 53%, Eu 40%. The arrows give the atoms' displacements, much enlarged and seen along two edges of the cell. Those under 15% of the largest are left out.

#### Convergence and error bars

To test the settings, a mode was frozen in, by 0.03 Å for the atom that moves most, in both senses. The table has its normal coordinate Q in Å √amu, and the returned forces projected on it, in eV/(Å √amu). The frequency is 521.47 times the root of (F₋ − F₊)/2Q.

| Mode | k-mesh | Cutoff (eV) | Q | F₊ | F₋ | cm⁻¹ |
| --- | --- | --- | --- | --- | --- | --- |
| 21 cm⁻¹ (A) | 3×3×3 | 500 | 1.54140 | -0.002526 | 0.002443 | 20.94 |
| 21 cm⁻¹ (A) | 5×5×4 | 500 | 1.54140 | -0.002605 | 0.002403 | 21.02 |
| 21 cm⁻¹ (A) | 3×3×3 | 650 | 1.54140 | -0.002529 | 0.002440 | 20.93 |
| 91 cm⁻¹ (A) | 3×3×3 | 500 | 0.68440 | -0.021097 | 0.020797 | 91.23 |
| 91 cm⁻¹ (A) | 5×5×4 | 500 | 0.68440 | -0.020785 | 0.021049 | 91.16 |
| 91 cm⁻¹ (A) | 3×3×3 | 650 | 0.68440 | -0.021126 | 0.020783 | 91.25 |

So the mode at 21 cm⁻¹ (A) moves by 0.08 for the finer mesh, 0.00 for the higher cutoff, 0.01 for freezing the mode in place of single atoms and 0.02 for the noise in the force constants, which add in quadrature to ±0.1 cm⁻¹.

So the mode at 91 cm⁻¹ (A) moves by 0.06 for the finer mesh, 0.02 for the higher cutoff, 0.01 for freezing the mode in place of single atoms and 0.01 for the noise in the force constants, which add in quadrature to ±0.1 cm⁻¹.

The error bars are numerical, and rounded up. They leave out the functional's own error, which is usually the larger, and all effects of temperature.

#### Against the learned potential

The search kept no frequencies for this cell, so they can't be compared.
